# Simulated properties of TiSi3PbSe9, polymorph F2 (part 1 of 2)

The nominal charges in TiSi3PbSe9 are Ti +4, Si +4, Pb +2 and Se -2. A structure search gave the polymorphs and their orderings their names. “The learned potential” is the interatomic potential of that search. PET-MAD and PET-OMat are open learned potentials, and are named wherever they're used. Our DFT code, like VASP, is a plane-wave DFT code. These logs supplement a report on the compound, whose other calculations supply the inputs that aren't derived here.

F2-1, one ordering of polymorph F2, as relaxed in r²SCAN+rVV10 with no U, in fractional coordinates:
P-1; a 6.136, b 14.655, c 16.666, α 84.2, β 88.1, γ 87.7
Ti 2i 0.190 0.702 0.450
Ti 2i 0.615 0.778 0.541
Si 2i 0.481 0.843 0.945
Si 2i 0.295 0.679 0.032
Si 2i 0.965 0.919 0.837
Si 2i 0.812 0.596 0.140
Si 2i 0.757 0.690 0.331
Si 2i 0.041 0.800 0.659
Pb 2i 0.509 0.000 0.678
Pb 2i 0.269 0.492 0.295
Se 2i 0.476 0.625 0.529
Se 2i 0.323 0.856 0.464
Se 2i 0.408 0.800 0.676
Se 2i 0.332 0.822 0.073
Se 2i 0.951 0.676 0.597
Se 2i 0.816 0.897 0.965
Se 2i 0.447 0.700 0.904
Se 2i 0.319 0.957 0.860
Se 2i 0.389 0.687 0.314
Se 2i 0.908 0.781 0.790
Se 2i 0.847 0.808 0.399
Se 2i 0.883 0.725 0.200
Se 2i 0.111 0.537 0.790
Se 2i 0.861 0.912 0.578
Se 2i 0.942 0.573 0.406
Se 2i 0.456 0.562 0.113
Se 2i 0.122 0.954 0.242
Se 2i 0.956 0.630 0.012
Ti has 6 Se at 2.41–2.82 Å; Si has 4 Se at 2.21–2.33 Å; Pb has 5 Se at 2.81–3.28 Å.
By those neighbours, the Ti polyhedra share edges with one another and form chains; the Si polyhedra share corners and edges with one another and form chains; no two Pb share an anion. All the bonds between cations and anions together form a three-dimensional network.

A calculation below may use another cell or other axes, or relax the structure again.

## Charges and bonding of TiSi3PbSe9 in polymorph F2

Values are for ordering F2-1 (P-1) alone. It stands for 100% of this polymorph's weight at 300 K, which includes any orderings that have no DFT of their own.

Bader's analysis divides space at the surfaces across which the electron density has no gradient, so that each nucleus has a basin. The basins were found in the density of all electrons, rebuilt from the projector-augmented waves, with the weights of Yu and Trinkle in critic2. The smooth valence density was then added up in them, since a grid can't resolve the cusps at the nuclei.

The cell has 56 atoms, and these vectors in Å, which fix the axes x, y and z and all fractional coordinates: a₁ = (6.1358, 0.0130, -0.0010); a₂ = (0.5585, 14.6448, -0.0139); a₃ = (0.5617, 1.6803, 16.5720). The density is that of r²SCAN+rVV10 in VASP at 600 eV, on a 3×1×1 mesh of k-points, and is tabulated on a grid of 90×216×240 points.

```
       N       E                     dE             d eps       ncg     rms          rms(c)
DAV:   1    -0.934253783051E+03   -0.93425E+03   -0.12439E+01  1576   0.241E+01    0.905E+00
DAV:   2    -0.934732084638E+03   -0.47830E+00   -0.68899E+00  1584   0.263E+01    0.142E+01
DAV:   3    -0.932156522650E+03    0.25756E+01   -0.72932E+00  1528   0.258E+01    0.469E+00
DAV:   4    -0.932119227381E+03    0.37295E-01   -0.61524E-01  1680   0.379E+00    0.341E+00
DAV:   5    -0.932089373016E+03    0.29854E-01   -0.38376E-01  1672   0.425E+00    0.150E+00
DAV:   6    -0.932065757937E+03    0.23615E-01   -0.14767E-01  1544   0.269E+00    0.411E-01
DAV:   7    -0.932067216160E+03   -0.14582E-02   -0.21001E-02  1704   0.749E-01    0.141E-01
DAV:   8    -0.932067124003E+03    0.92157E-04   -0.25027E-03  1520   0.363E-01    0.716E-02
DAV:   9    -0.932067130950E+03   -0.69469E-05   -0.85127E-04  1624   0.908E-02    0.330E-02
DAV:  10    -0.932067124579E+03    0.63713E-05   -0.16776E-04  1296   0.720E-02
   1 F= -.93206712E+03 E0= -.93206712E+03  d E =-.648480E-69
```

This is critic2's table, with the atoms in order of atomic number. Volumes are in bohr³, each of 0.14818 Å³. The last column has the valence electrons in each basin, and the columns cp, ncp and mult, which label the sites, aren't used. Nor are Pop and Lap, the sums of the whole density and its Laplacian, which the cusps spoil.

```
* Integrated atomic properties
# Integrable properties 1 to 4
# Id   cp   ncp   Name  Z   mult     Volume            Pop             Lap          electrons
  1    1    1      Si   14  --   6.03684487E+01  1.21888992E+01  3.47530425E-03  1.91744088E+00
  2    2    2      Si   14  --   6.02874085E+01  1.15974700E+01 -9.07655923E-02  1.91125516E+00
  3    3    3      Si   14  --   6.07439444E+01  1.17547646E+01 -1.21899101E-01  1.91153747E+00
  4    4    4      Si   14  --   6.17027268E+01  1.18068080E+01 -2.32031482E-02  1.92477918E+00
  5    5    5      Si   14  --   6.15125754E+01  1.21346881E+01 -4.39957070E-01  1.95503573E+00
  6    6    6      Si   14  --   6.06092680E+01  1.19220166E+01 -1.46641986E-01  1.94446930E+00
  7    7    2      Si   14  --   6.02874085E+01  1.15974700E+01 -9.07655923E-02  1.91125516E+00
  8    8    1      Si   14  --   6.03684487E+01  1.21888992E+01  3.47530443E-03  1.91744088E+00
  9    9    4      Si   14  --   6.17027268E+01  1.18068080E+01 -2.32031482E-02  1.92477918E+00
  10   10   3      Si   14  --   6.07439444E+01  1.17547646E+01 -1.21899101E-01  1.91153747E+00
  11   11   6      Si   14  --   6.06092680E+01  1.19220166E+01 -1.46641986E-01  1.94446930E+00
  12   12   5      Si   14  --   6.15125754E+01  1.21346881E+01 -4.39957070E-01  1.95503573E+00
  13   13   7      Ti   22  --   6.96419593E+01  2.11391825E+01  2.50683862E-01  1.03112767E+01
  14   14   8      Ti   22  --   6.85100264E+01  2.03597775E+01  2.64741487E-01  1.03073898E+01
  15   15   8      Ti   22  --   6.85100264E+01  2.03597775E+01  2.64741487E-01  1.03073898E+01
  16   16   7      Ti   22  --   6.96419593E+01  2.11391825E+01  2.50683862E-01  1.03112767E+01
  17   17   9      Se   34  --   2.21444755E+02  4.21927058E+01  1.82918577E-02  6.79010040E+00
  18   18   10     Se   34  --   2.06068876E+02  3.49591999E+01 -5.05951058E-01  6.81446367E+00
  19   19   11     Se   34  --   2.23832168E+02  3.55725567E+01  1.57888284E+00  6.97131930E+00
  20   20   12     Se   34  --   2.47048815E+02  3.35060626E+01  3.01733195E-01  7.02831451E+00
  21   21   13     Se   34  --   1.98457136E+02  3.37770858E+01  2.26534400E-01  7.03782671E+00
  22   22   14     Se   34  --   2.39911809E+02  3.35226803E+01  3.89725716E-01  7.03956386E+00
  23   23   15     Se   34  --   2.39316390E+02  3.52970745E+01 -1.41102259E-01  7.03764575E+00
  24   24   16     Se   34  --   2.34390619E+02  3.36930863E+01 -1.88065472E-01  7.04982323E+00
  25   25   17     Se   34  --   2.24948988E+02  3.35075871E+01  9.61632422E-01  6.96918190E+00
  26   26   18     Se   34  --   2.27128351E+02  3.34844058E+01 -5.40389861E-02  7.05427662E+00
  27   27   19     Se   34  --   2.05387704E+02  3.38340604E+01  7.21500537E-02  7.02370696E+00
  28   28   20     Se   34  --   2.43481697E+02  3.36180490E+01  2.99189029E-01  7.04178449E+00
  29   29   21     Se   34  --   2.54950346E+02  3.42933576E+01  1.06352808E-01  6.98123961E+00
  30   30   22     Se   34  --   2.17867013E+02  3.39442783E+01  4.56005318E-01  6.95628518E+00
  31   31   23     Se   34  --   2.13938279E+02  3.36895265E+01  1.47674342E-02  6.94978872E+00
  32   32   24     Se   34  --   2.35127061E+02  3.47775041E+01 -3.13687250E-01  7.05408163E+00
  33   33   25     Se   34  --   2.46384413E+02  4.95145188E+01 -3.97922850E-01  6.96923657E+00
  34   34   26     Se   34  --   2.38373310E+02  4.13688346E+01 -2.57335878E-01  7.03406514E+00
  35   35   10     Se   34  --   2.06068876E+02  3.49591999E+01 -5.05951061E-01  6.81446367E+00
  36   36   9      Se   34  --   2.21444755E+02  4.21927058E+01  1.82918576E-02  6.79010040E+00
  37   37   17     Se   34  --   2.24948988E+02  3.35075871E+01  9.61632422E-01  6.96918190E+00
  38   38   15     Se   34  --   2.39316390E+02  3.52970745E+01 -1.41102258E-01  7.03764575E+00
  39   39   19     Se   34  --   2.05387704E+02  3.38340604E+01  7.21500537E-02  7.02370696E+00
  40   40   26     Se   34  --   2.38373310E+02  4.13688346E+01 -2.57335878E-01  7.03406514E+00
  41   41   12     Se   34  --   2.47048815E+02  3.35060626E+01  3.01733184E-01  7.02831451E+00
  42   42   24     Se   34  --   2.35127061E+02  3.47775041E+01 -3.13687250E-01  7.05408163E+00
  43   43   11     Se   34  --   2.23832168E+02  3.55725567E+01  1.57888284E+00  6.97131930E+00
  44   44   20     Se   34  --   2.43481697E+02  3.36180490E+01  2.99189029E-01  7.04178449E+00
  45   45   13     Se   34  --   1.98457136E+02  3.37770858E+01  2.26534400E-01  7.03782671E+00
  46   46   18     Se   34  --   2.27128351E+02  3.34844058E+01 -5.40389862E-02  7.05427662E+00
  47   47   25     Se   34  --   2.46384413E+02  4.95145188E+01 -3.97922850E-01  6.96923657E+00
  48   48   23     Se   34  --   2.13938279E+02  3.36895265E+01  1.47674343E-02  6.94978872E+00
  49   49   22     Se   34  --   2.17867013E+02  3.39442783E+01  4.56005316E-01  6.95628518E+00
  50   50   16     Se   34  --   2.34390619E+02  3.36930863E+01 -1.88065471E-01  7.04982323E+00
  51   51   21     Se   34  --   2.54950346E+02  3.42933576E+01  1.06352806E-01  6.98123961E+00
  52   52   14     Se   34  --   2.39911809E+02  3.35226803E+01  3.89725707E-01  7.03956386E+00
  53   53   27     Pb   82  --   2.00607363E+02  8.07242661E+01 -1.83355078E+00  1.50123148E+01
  54   54   28     Pb   82  --   2.02589090E+02  7.66995411E+01 -4.30044283E-01  1.50017970E+01
  55   55   28     Pb   82  --   2.02589090E+02  7.66995411E+01 -4.30044283E-01  1.50017970E+01
  56   56   27     Pb   82  --   2.00607363E+02  8.07242661E+01 -1.83355078E+00  1.50123148E+01
------------------------------------------------------------------------------------------------
  Sum                            1.00492611E+04  1.82975998E+03 -1.62143632E-11  3.76000001E+02
```

critic2 took 24.3 s, reading the grids included, with 16 threads (Intel(R) Xeon(R) Processor).

The basins hold 376.000 of the cell's 376 valence electrons, and fill 1489.15 of its 1489.15 Å³. An atom's charge is the valence count that the calculation gives it, less the electrons N in its basin. Its radius is that of a sphere of the basin's volume.

| Site | Atoms | Fractional position | Valence | N | Charge (e) | Volume (Å³) | Radius (Å) |
| --- | --- | --- | --- | --- | --- | --- | --- |
| Ti1 | 2 | 0.190 0.702 0.450 | 12 | 10.311 | +1.689 | 10.32 | 1.35 |
| Ti2 | 2 | 0.615 0.778 0.541 | 12 | 10.307 | +1.693 | 10.15 | 1.34 |
| Si1 | 2 | 0.481 0.843 0.945 | 4 | 1.917 | +2.083 | 8.95 | 1.29 |
| Si2 | 2 | 0.295 0.679 0.032 | 4 | 1.911 | +2.089 | 8.93 | 1.29 |
| Si3 | 2 | 0.965 0.919 0.837 | 4 | 1.911 | +2.088 | 9.00 | 1.29 |
| Si4 | 2 | 0.812 0.596 0.140 | 4 | 1.925 | +2.075 | 9.14 | 1.30 |
| Si5 | 2 | 0.757 0.690 0.331 | 4 | 1.955 | +2.045 | 9.12 | 1.30 |
| Si6 | 2 | 0.041 0.800 0.659 | 4 | 1.944 | +2.056 | 8.98 | 1.29 |
| Pb1 | 2 | 0.509 0.000 0.678 | 16 | 15.012 | +0.988 | 29.73 | 1.92 |
| Pb2 | 2 | 0.269 0.492 0.295 | 16 | 15.002 | +0.998 | 30.02 | 1.93 |
| Se1 | 2 | 0.476 0.625 0.529 | 6 | 6.790 | -0.790 | 32.81 | 1.99 |
| Se2 | 2 | 0.323 0.856 0.464 | 6 | 6.814 | -0.814 | 30.54 | 1.94 |
| Se3 | 2 | 0.408 0.800 0.676 | 6 | 6.971 | -0.971 | 33.17 | 1.99 |
| Se4 | 2 | 0.332 0.822 0.073 | 6 | 7.028 | -1.028 | 36.61 | 2.06 |
| Se5 | 2 | 0.951 0.676 0.597 | 6 | 7.038 | -1.038 | 29.41 | 1.91 |
| Se6 | 2 | 0.816 0.897 0.965 | 6 | 7.040 | -1.040 | 35.55 | 2.04 |
| Se7 | 2 | 0.447 0.700 0.904 | 6 | 7.038 | -1.038 | 35.46 | 2.04 |
| Se8 | 2 | 0.319 0.957 0.860 | 6 | 7.050 | -1.050 | 34.73 | 2.02 |
| Se9 | 2 | 0.389 0.687 0.314 | 6 | 6.969 | -0.969 | 33.33 | 2.00 |
| Se10 | 2 | 0.908 0.781 0.790 | 6 | 7.054 | -1.054 | 33.66 | 2.00 |
| Se11 | 2 | 0.847 0.808 0.399 | 6 | 7.024 | -1.024 | 30.44 | 1.94 |
| Se12 | 2 | 0.883 0.725 0.200 | 6 | 7.042 | -1.042 | 36.08 | 2.05 |
| Se13 | 2 | 0.111 0.537 0.790 | 6 | 6.981 | -0.981 | 37.78 | 2.08 |
| Se14 | 2 | 0.861 0.912 0.578 | 6 | 6.956 | -0.956 | 32.28 | 1.98 |
| Se15 | 2 | 0.942 0.573 0.406 | 6 | 6.950 | -0.950 | 31.70 | 1.96 |
| Se16 | 2 | 0.456 0.562 0.113 | 6 | 7.054 | -1.054 | 34.84 | 2.03 |
| Se17 | 2 | 0.122 0.954 0.242 | 6 | 6.969 | -0.969 | 36.51 | 2.06 |
| Se18 | 2 | 0.956 0.630 0.012 | 6 | 7.034 | -1.034 | 35.32 | 2.04 |

For an error bar the charges were found again in r²SCAN with lighter settings: 500 eV, a 2×1×1 mesh, a grid of 80×180×200 points and no rVV10.

```
* Integrated atomic properties
# Integrable properties 1 to 4
# Id   cp   ncp   Name  Z   mult     Volume            Pop             Lap          electrons
  1    1    1      Si   14  --   6.05321514E+01  1.17405127E+01 -2.19425196E-01  1.92432073E+00
  2    2    2      Si   14  --   6.04620521E+01  1.14581937E+01  3.38311704E-02  1.91786757E+00
  3    3    3      Si   14  --   6.08565580E+01  1.15004384E+01  5.78580909E-02  1.91893523E+00
  4    4    4      Si   14  --   6.17503193E+01  1.22813304E+01  2.17506865E-01  1.93014736E+00
  5    5    5      Si   14  --   6.19915536E+01  1.19345924E+01 -1.86764460E-01  1.96615130E+00
  6    6    6      Si   14  --   6.11069798E+01  1.26806684E+01  3.02469209E-01  1.95697876E+00
  7    7    2      Si   14  --   6.04620521E+01  1.14581937E+01  3.38311704E-02  1.91786757E+00
  8    8    1      Si   14  --   6.05321514E+01  1.17405127E+01 -2.19425196E-01  1.92432073E+00
  9    9    4      Si   14  --   6.17503193E+01  1.22813304E+01  2.17506865E-01  1.93014736E+00
  10   10   3      Si   14  --   6.08565580E+01  1.15004384E+01  5.78580909E-02  1.91893523E+00
  11   11   6      Si   14  --   6.11069798E+01  1.26806684E+01  3.02469209E-01  1.95697876E+00
  12   12   5      Si   14  --   6.19915536E+01  1.19345924E+01 -1.86764460E-01  1.96615130E+00
  13   13   7      Ti   22  --   6.97823636E+01  1.96766276E+01 -6.51108122E-03  1.03084037E+01
  14   14   8      Ti   22  --   6.86315720E+01  2.42689521E+01 -5.94984373E-01  1.03043108E+01
  15   15   8      Ti   22  --   6.86315720E+01  2.42689521E+01 -5.94984373E-01  1.03043108E+01
  16   16   7      Ti   22  --   6.97823636E+01  1.96766276E+01 -6.51108122E-03  1.03084037E+01
  17   17   9      Se   34  --   2.21566583E+02  3.33849190E+01  5.81021131E-01  6.79240619E+00
  18   18   10     Se   34  --   2.06027288E+02  3.67149667E+01  2.49955259E-01  6.81634824E+00
  19   19   11     Se   34  --   2.24124883E+02  3.54365817E+01  8.12128324E-01  6.97106714E+00
  20   20   12     Se   34  --   2.46657411E+02  3.34109932E+01  3.60446064E-01  7.02331614E+00
  21   21   13     Se   34  --   1.98084975E+02  3.35779323E+01 -3.79281953E-01  7.03562583E+00
  22   22   14     Se   34  --   2.40127708E+02  3.36023971E+01 -1.63153113E-01  7.03896041E+00
  23   23   15     Se   34  --   2.39013642E+02  3.79088132E+01  6.88243215E-02  7.03256525E+00
  24   24   16     Se   34  --   2.34659975E+02  3.35557767E+01 -1.80916757E-01  7.04961014E+00
  25   25   17     Se   34  --   2.25323152E+02  3.43049335E+01  3.89464044E-02  6.97095615E+00
  26   26   18     Se   34  --   2.26751295E+02  3.34581558E+01 -6.51226432E-02  7.04873737E+00
  27   27   19     Se   34  --   2.05195590E+02  3.34916433E+01  2.58210038E-01  7.02092011E+00
  28   28   20     Se   34  --   2.43114337E+02  3.34927348E+01 -2.77201381E-02  7.03762254E+00
  29   29   21     Se   34  --   2.54663436E+02  3.58010821E+01 -3.50662195E-01  6.97862293E+00
  30   30   22     Se   34  --   2.17433176E+02  3.42880430E+01 -2.71446295E-02  6.95199637E+00
  31   31   23     Se   34  --   2.13504783E+02  3.37880588E+01  2.58600792E-01  6.94552393E+00
  32   32   24     Se   34  --   2.35332551E+02  3.34808339E+01 -5.72204913E-01  7.05394773E+00
  33   33   25     Se   34  --   2.46034094E+02  3.38036193E+01  2.20681625E-01  6.96721154E+00
  34   34   26     Se   34  --   2.38595704E+02  3.33789943E+01  4.44788116E-01  7.03397793E+00
  35   35   10     Se   34  --   2.06027288E+02  3.67149667E+01  2.49955259E-01  6.81634824E+00
  36   36   9      Se   34  --   2.21566583E+02  3.33849190E+01  5.81021131E-01  6.79240619E+00
  37   37   17     Se   34  --   2.25323152E+02  3.43049335E+01  3.89464044E-02  6.97095615E+00
  38   38   15     Se   34  --   2.39013642E+02  3.79088132E+01  6.88243215E-02  7.03256525E+00
  39   39   19     Se   34  --   2.05195590E+02  3.34916433E+01  2.58210038E-01  7.02092011E+00
  40   40   26     Se   34  --   2.38595704E+02  3.33789943E+01  4.44788116E-01  7.03397793E+00
  41   41   12     Se   34  --   2.46657411E+02  3.34109932E+01  3.60446065E-01  7.02331614E+00
  42   42   24     Se   34  --   2.35332551E+02  3.34808339E+01 -5.72204913E-01  7.05394773E+00
  43   43   11     Se   34  --   2.24124883E+02  3.54365817E+01  8.12128324E-01  6.97106714E+00
  44   44   20     Se   34  --   2.43114337E+02  3.34927348E+01 -2.77201381E-02  7.03762254E+00
  45   45   13     Se   34  --   1.98084975E+02  3.35779323E+01 -3.79281953E-01  7.03562583E+00
  46   46   18     Se   34  --   2.26751295E+02  3.34581558E+01 -6.51226432E-02  7.04873737E+00
  47   47   25     Se   34  --   2.46034094E+02  3.38036193E+01  2.20681625E-01  6.96721154E+00
  48   48   23     Se   34  --   2.13504783E+02  3.37880588E+01  2.58600791E-01  6.94552393E+00
  49   49   22     Se   34  --   2.17433176E+02  3.42880430E+01 -2.71446295E-02  6.95199637E+00
  50   50   16     Se   34  --   2.34659975E+02  3.35557767E+01 -1.80916757E-01  7.04961014E+00
  51   51   21     Se   34  --   2.54663436E+02  3.58010821E+01 -3.50662195E-01  6.97862293E+00
  52   52   14     Se   34  --   2.40127708E+02  3.36023971E+01 -1.63153113E-01  7.03896041E+00
  53   53   27     Pb   82  --   2.00678567E+02  7.49676097E+01 -1.14305842E+00  1.50073313E+01
  54   54   28     Pb   82  --   2.02627842E+02  7.40178251E+01  1.16824562E-02  1.49961387E+01
  55   55   28     Pb   82  --   2.02627842E+02  7.40178251E+01  1.16824563E-02  1.49961387E+01
  56   56   27     Pb   82  --   2.00678567E+02  7.49676097E+01 -1.14305842E+00  1.50073313E+01
------------------------------------------------------------------------------------------------
  Sum                            1.00492611E+04  1.76281446E+03 -1.07647224E-12  3.76000003E+02
```

critic2 took 10.9 s, reading the grids included, with 16 threads (AMD EPYC).

Then they were found with those settings in the hybrid HSE06.

```
       N       E                     dE             d eps       ncg     rms          rms(c)
DAV:   1    -0.334167879327E+03   -0.33417E+03   -0.17276E+01  1568   0.275E+01    0.422E+00
DAV:   2    -0.333912408167E+03    0.25547E+00   -0.82352E-01  1624   0.659E+00    0.305E+00
DAV:   3    -0.333835927654E+03    0.76481E-01   -0.37531E-01  1616   0.370E+00    0.233E+00
DAV:   4    -0.333787472473E+03    0.48455E-01   -0.95755E-02  1592   0.195E+00    0.167E+00
DAV:   5    -0.333773684800E+03    0.13788E-01   -0.44168E-02  1544   0.112E+00    0.121E+00
DAV:   6    -0.333770230957E+03    0.34538E-02   -0.12756E-02  1216   0.676E-01    0.895E-01
DAV:   7    -0.333767758845E+03    0.24721E-02   -0.44469E-03   936   0.487E-01    0.659E-01
DAV:   8    -0.333767106860E+03    0.65199E-03   -0.21771E-03   712   0.265E-01    0.491E-01
DAV:   9    -0.333766652278E+03    0.45458E-03   -0.95700E-04   568   0.325E-01    0.362E-01
DAV:  10    -0.333766492228E+03    0.16005E-03   -0.80168E-04   576   0.185E-01    0.268E-01
DAV:  11    -0.333766438221E+03    0.54008E-04   -0.53567E-04   560   0.229E-01    0.198E-01
DAV:  12    -0.333766427513E+03    0.10708E-04   -0.41249E-04   544   0.162E-01    0.147E-01
DAV:  13    -0.333766438101E+03   -0.10588E-04   -0.33238E-04   544   0.194E-01    0.108E-01
DAV:  14    -0.333766456546E+03   -0.18446E-04   -0.27092E-04   544   0.132E-01
   1 F= -.33376646E+03 E0= -.33376646E+03  d E =-.999448E-34
```

```
* Integrated atomic properties
# Integrable properties 1 to 4
# Id   cp   ncp   Name  Z   mult     Volume            Pop             Lap          electrons
  1    1    1      Si   14  --   6.05761658E+01  1.17537566E+01 -1.86070150E-01  1.93742441E+00
  2    2    2      Si   14  --   6.05247179E+01  1.14716368E+01  3.00705760E-02  1.93117079E+00
  3    3    3      Si   14  --   6.08545825E+01  1.15125818E+01  5.54658637E-02  1.93094032E+00
  4    4    4      Si   14  --   6.17348586E+01  1.22935213E+01  2.13536693E-01  1.94222688E+00
  5    5    5      Si   14  --   6.19311379E+01  1.19451892E+01 -1.59715974E-01  1.97677370E+00
  6    6    6      Si   14  --   6.10772946E+01  1.26919545E+01  3.52276435E-01  1.96820881E+00
  7    7    2      Si   14  --   6.05247208E+01  1.14716369E+01  3.00710102E-02  1.93117080E+00
  8    8    1      Si   14  --   6.05761758E+01  1.17537572E+01 -1.86068597E-01  1.93742469E+00
  9    9    4      Si   14  --   6.17348497E+01  1.22935207E+01  2.13536304E-01  1.94222648E+00
  10   10   3      Si   14  --   6.08545894E+01  1.15125826E+01  5.54657609E-02  1.93094061E+00
  11   11   6      Si   14  --   6.10773085E+01  1.26919553E+01  3.52274245E-01  1.96820929E+00
  12   12   5      Si   14  --   6.19311185E+01  1.19451880E+01 -1.59716066E-01  1.97677287E+00
  13   13   7      Ti   22  --   6.97103780E+01  1.96310525E+01 -7.49796001E-03  1.02604942E+01
  14   14   8      Ti   22  --   6.85338020E+01  2.42205102E+01 -6.01180556E-01  1.02557247E+01
  15   15   8      Ti   22  --   6.85338071E+01  2.42205105E+01 -6.01181768E-01  1.02557250E+01
  16   16   7      Ti   22  --   6.97103831E+01  1.96310526E+01 -7.49850273E-03  1.02604945E+01
  17   17   9      Se   34  --   2.21983931E+02  3.34079767E+01  6.00149009E-01  6.81588092E+00
  18   18   10     Se   34  --   2.06454769E+02  3.67387255E+01  2.51245473E-01  6.84057543E+00
  19   19   11     Se   34  --   2.24676260E+02  3.54487586E+01  7.42026563E-01  6.98344019E+00
  20   20   12     Se   34  --   2.46525528E+02  3.34021450E+01  3.64824128E-01  7.01434959E+00
  21   21   13     Se   34  --   1.98074265E+02  3.35859493E+01 -3.76499306E-01  7.04363801E+00
  22   22   14     Se   34  --   2.40093878E+02  3.35961653E+01 -1.56055082E-01  7.03254029E+00
  23   23   15     Se   34  --   2.38942219E+02  3.79010194E+01  4.49992300E-02  7.02461034E+00
  24   24   16     Se   34  --   2.35141655E+02  3.35582710E+01 -2.10701110E-01  7.05197602E+00
  25   25   17     Se   34  --   2.25756275E+02  3.43149315E+01  1.71495292E-01  6.98100053E+00
  26   26   18     Se   34  --   2.26834605E+02  3.34548293E+01 -6.62069456E-02  7.04535992E+00
  27   27   19     Se   34  --   2.05160555E+02  3.34987098E+01  2.09719388E-01  7.02810023E+00
  28   28   20     Se   34  --   2.43255761E+02  3.34889813E+01 -4.29326657E-02  7.03392862E+00
  29   29   21     Se   34  --   2.55653997E+02  3.58108624E+01 -3.04002942E-01  6.98846709E+00
  30   30   22     Se   34  --   2.17832974E+02  3.42997160E+01 -2.45885184E-02  6.96383899E+00
  31   31   23     Se   34  --   2.13874577E+02  3.38004860E+01  2.11454469E-01  6.95803408E+00
  32   32   24     Se   34  --   2.35788846E+02  3.34827350E+01 -5.45238592E-01  7.05567246E+00
  33   33   25     Se   34  --   2.46897385E+02  3.38134720E+01  2.16339765E-01  6.97708123E+00
  34   34   26     Se   34  --   2.38508777E+02  3.33720938E+01  4.27265165E-01  7.02689423E+00
  35   35   10     Se   34  --   2.06454775E+02  3.67387253E+01  2.51244078E-01  6.84057555E+00
  36   36   9      Se   34  --   2.21983943E+02  3.34079767E+01  6.00149332E-01  6.81588121E+00
  37   37   17     Se   34  --   2.25756297E+02  3.43149308E+01  1.71500316E-01  6.98100114E+00
  38   38   15     Se   34  --   2.38942219E+02  3.79010203E+01  4.50001280E-02  7.02461020E+00
  39   39   19     Se   34  --   2.05160571E+02  3.34987093E+01  2.09721531E-01  7.02810099E+00
  40   40   26     Se   34  --   2.38508821E+02  3.33720946E+01  4.27261897E-01  7.02689515E+00
  41   41   12     Se   34  --   2.46525464E+02  3.34021442E+01  3.64826979E-01  7.01434845E+00
  42   42   24     Se   34  --   2.35788824E+02  3.34827348E+01 -5.45241148E-01  7.05567213E+00
  43   43   11     Se   34  --   2.24676257E+02  3.54487590E+01  7.42028906E-01  6.98343988E+00
  44   44   20     Se   34  --   2.43255800E+02  3.34889801E+01 -4.29318317E-02  7.03392963E+00
  45   45   13     Se   34  --   1.98074268E+02  3.35859491E+01 -3.76497718E-01  7.04363785E+00
  46   46   18     Se   34  --   2.26834548E+02  3.34548307E+01 -6.62056807E-02  7.04535861E+00
  47   47   25     Se   34  --   2.46897417E+02  3.38134699E+01  2.16340430E-01  6.97708225E+00
  48   48   23     Se   34  --   2.13874620E+02  3.38004856E+01  2.11456877E-01  6.95803521E+00
  49   49   22     Se   34  --   2.17832939E+02  3.42997156E+01 -2.45897356E-02  6.96383814E+00
  50   50   16     Se   34  --   2.35141602E+02  3.35582723E+01 -2.10699899E-01  7.05197504E+00
  51   51   21     Se   34  --   2.55653970E+02  3.58108635E+01 -3.04000351E-01  6.98846688E+00
  52   52   14     Se   34  --   2.40093812E+02  3.35961659E+01 -1.56059077E-01  7.03253907E+00
  53   53   27     Pb   82  --   1.98152363E+02  7.49308688E+01 -1.12949337E+00  1.49713169E+01
  54   54   28     Pb   82  --   2.00079050E+02  7.39813518E+01 -8.06910163E-02  1.49603328E+01
  55   55   28     Pb   82  --   2.00079062E+02  7.39813511E+01 -8.06903812E-02  1.49603333E+01
  56   56   27     Pb   82  --   1.98152317E+02  7.49308701E+01 -1.12949090E+00  1.49713160E+01
------------------------------------------------------------------------------------------------
  Sum                            1.00492611E+04  1.76281650E+03 -2.02147188E-11  3.76000003E+02
```

The error bar is the root of the sum of the squares of the two changes in each element's mean. It covers the settings and the choice between these two functionals, and not the choice of how to divide space.

| Element | First run (e) | Lighter settings (e) | HSE06 (e) | ± |
| --- | --- | --- | --- | --- |
| Ti | +1.691 | +1.694 | +1.742 | 0.048 |
| Si | +2.073 | +2.064 | +2.052 | 0.015 |
| Pb | +0.993 | +0.998 | +1.034 | 0.036 |
| Se | -0.989 | -0.987 | -0.993 | 0.006 |

Hirshfeld's rule divides space otherwise. It shares the density at each point among the atoms in proportion to their free, neutral densities, and usually gives smaller charges. Here it was applied to the smooth valence density of the first run.

```
* Integrated atomic properties
# Integrable properties 1 to 4
# Id   cp   ncp   Name  Z   mult     Volume            Pop             Lap          electrons
  1    1    1      Si   14  --   1.39942270E+02  1.41097583E+01  1.79896539E+00  3.80182370E+00
  2    2    2      Si   14  --   1.41577410E+02  1.35239129E+01  1.81366265E+00  3.80111156E+00
  3    3    3      Si   14  --   1.40515334E+02  1.36974135E+01  1.82492518E+00  3.81707351E+00
  4    4    4      Si   14  --   1.42504489E+02  1.37359391E+01  1.81155252E+00  3.81724614E+00
  5    5    5      Si   14  --   1.35852032E+02  1.40108585E+01  1.75639674E+00  3.79715891E+00
  6    6    6      Si   14  --   1.33243362E+02  1.38085604E+01  1.77076945E+00  3.79658358E+00
  7    7    2      Si   14  --   1.41577410E+02  1.35239129E+01  1.81366265E+00  3.80111156E+00
  8    8    1      Si   14  --   1.39942270E+02  1.41097583E+01  1.79896539E+00  3.80182370E+00
  9    9    4      Si   14  --   1.42504489E+02  1.37359391E+01  1.81155252E+00  3.81724614E+00
  10   10   3      Si   14  --   1.40515334E+02  1.36974135E+01  1.82492518E+00  3.81707351E+00
  11   11   6      Si   14  --   1.33243362E+02  1.38085604E+01  1.77076945E+00  3.79658358E+00
  12   12   5      Si   14  --   1.35852032E+02  1.40108585E+01  1.75639674E+00  3.79715891E+00
  13   13   7      Ti   22  --   1.46017746E+02  2.26412462E+01  1.90572092E+00  1.17357196E+01
  14   14   8      Ti   22  --   1.44627673E+02  2.18790996E+01  1.90722425E+00  1.17480052E+01
  15   15   8      Ti   22  --   1.44627673E+02  2.18790996E+01  1.90722425E+00  1.17480052E+01
  16   16   7      Ti   22  --   1.46017746E+02  2.26412462E+01  1.90572092E+00  1.17357196E+01
  17   17   9      Se   34  --   1.83409760E+02  4.15477007E+01 -7.93702552E-01  6.17987022E+00
  18   18   10     Se   34  --   1.68842014E+02  3.42914982E+01 -8.22167931E-01  6.18230395E+00
  19   19   11     Se   34  --   1.80150756E+02  3.47314073E+01 -9.48618275E-01  6.15465645E+00
  20   20   12     Se   34  --   2.09432197E+02  3.25449061E+01 -8.57615260E-01  6.08522257E+00
  21   21   13     Se   34  --   1.59352245E+02  3.28350763E+01 -1.07328232E+00  6.12526486E+00
  22   22   14     Se   34  --   1.99341506E+02  3.25660883E+01 -9.05417558E-01  6.10132576E+00
  23   23   15     Se   34  --   2.01756683E+02  3.43302610E+01 -8.74265626E-01  6.08901237E+00
  24   24   16     Se   34  --   1.90211027E+02  3.27276611E+01 -9.87688258E-01  6.10347581E+00
  25   25   17     Se   34  --   1.80674471E+02  3.26640311E+01 -9.45716955E-01  6.15087883E+00
  26   26   18     Se   34  --   1.86925838E+02  3.25114621E+01 -9.50528849E-01  6.09993065E+00
  27   27   19     Se   34  --   1.65846217E+02  3.29067795E+01 -1.03856887E+00  6.12601187E+00
  28   28   20     Se   34  --   2.00454428E+02  3.26586291E+01 -9.32766468E-01  6.10058236E+00
  29   29   21     Se   34  --   2.07063044E+02  3.35179923E+01 -7.84401969E-01  6.22110380E+00
  30   30   22     Se   34  --   1.78974869E+02  3.31131653E+01 -9.15516634E-01  6.14773157E+00
  31   31   23     Se   34  --   1.75645238E+02  3.28577439E+01 -9.25972757E-01  6.14081155E+00
  32   32   24     Se   34  --   1.89869021E+02  3.38127488E+01 -9.96594275E-01  6.10826041E+00
  33   33   25     Se   34  --   2.02064051E+02  4.87387871E+01 -7.91912780E-01  6.20907461E+00
  34   34   26     Se   34  --   1.98971404E+02  4.04165537E+01 -9.10038208E-01  6.10018155E+00
  35   35   10     Se   34  --   1.68842014E+02  3.42914982E+01 -8.22167931E-01  6.18230395E+00
  36   36   9      Se   34  --   1.83409760E+02  4.15477007E+01 -7.93702552E-01  6.17987022E+00
  37   37   17     Se   34  --   1.80674471E+02  3.26640311E+01 -9.45716955E-01  6.15087883E+00
  38   38   15     Se   34  --   2.01756683E+02  3.43302610E+01 -8.74265626E-01  6.08901237E+00
  39   39   19     Se   34  --   1.65846217E+02  3.29067795E+01 -1.03856887E+00  6.12601187E+00
  40   40   26     Se   34  --   1.98971404E+02  4.04165537E+01 -9.10038208E-01  6.10018155E+00
  41   41   12     Se   34  --   2.09432197E+02  3.25449061E+01 -8.57615260E-01  6.08522257E+00
  42   42   24     Se   34  --   1.89869021E+02  3.38127488E+01 -9.96594275E-01  6.10826041E+00
  43   43   11     Se   34  --   1.80150756E+02  3.47314073E+01 -9.48618276E-01  6.15465645E+00
  44   44   20     Se   34  --   2.00454428E+02  3.26586291E+01 -9.32766468E-01  6.10058236E+00
  45   45   13     Se   34  --   1.59352245E+02  3.28350763E+01 -1.07328232E+00  6.12526486E+00
  46   46   18     Se   34  --   1.86925838E+02  3.25114621E+01 -9.50528849E-01  6.09993065E+00
  47   47   25     Se   34  --   2.02064051E+02  4.87387871E+01 -7.91912782E-01  6.20907461E+00
  48   48   23     Se   34  --   1.75645238E+02  3.28577439E+01 -9.25972757E-01  6.14081155E+00
  49   49   22     Se   34  --   1.78974869E+02  3.31131653E+01 -9.15516634E-01  6.14773157E+00
  50   50   16     Se   34  --   1.90211027E+02  3.27276611E+01 -9.87688258E-01  6.10347581E+00
  51   51   21     Se   34  --   2.07063044E+02  3.35179923E+01 -7.84401969E-01  6.22110380E+00
  52   52   14     Se   34  --   1.99341506E+02  3.25660883E+01 -9.05417558E-01  6.10132576E+00
  53   53   27     Pb   82  --   2.58842419E+02  8.13605077E+01  9.24603641E-01  1.56326446E+01
  54   54   28     Pb   82  --   2.62523037E+02  7.73402000E+01  9.40954814E-01  1.56269343E+01
  55   55   28     Pb   82  --   2.62523037E+02  7.73402000E+01  9.40954814E-01  1.56269343E+01
  56   56   27     Pb   82  --   2.58842419E+02  8.13605077E+01  9.24603641E-01  1.56326446E+01
------------------------------------------------------------------------------------------------
  Sum                            1.00492611E+04  1.82975998E+03  5.00877517E-09  3.76000001E+02
```

critic2 took 33.8 s, reading the grids included, with 16 threads (Intel(R) Xeon(R) Processor).

| Element | Valence | Mean N | Hirshfeld charge (e) | Bader charge (e) |
| --- | --- | --- | --- | --- |
| Ti | 12 | 11.742 | +0.258 | +1.691 |
| Si | 4 | 3.805 | +0.195 | +2.073 |
| Pb | 16 | 15.630 | +0.370 | +0.993 |
| Se | 6 | 6.135 | -0.135 | -0.989 |

The nominal charges are oxidation states that were assumed with the composition, and not calculated, so they need not be this structure's. Against them the mean Bader charges are Ti +1.69 for +4 (42%), Si +2.07 for +4 (52%), Pb +0.99 for +2 (50%) and Se -0.99 for -2 (49%).

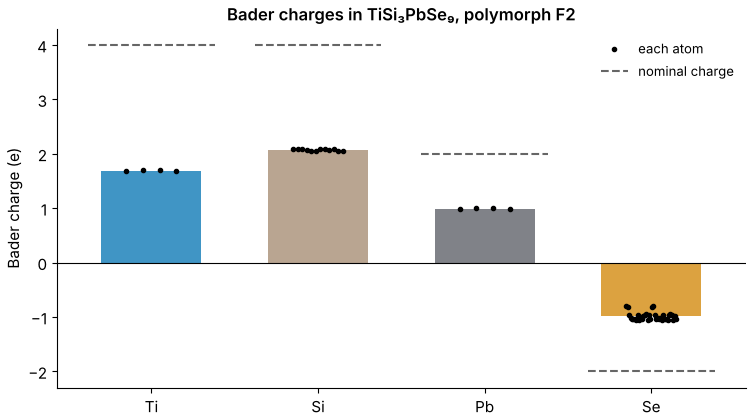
The Bader charge of each atom (dots) and each element's mean (bars), with the assumed nominal charges (dashed).

Neighbours are pairs with no third atom in the sphere that they span, and within 1.2 times either atom's nearest distance, with each distance scaled by the two covalent radii. A contact with under a fifth of the density of the densest one between the same elements is left out, as is one whose line dips twice. Along each pair's straight line the density of all electrons was interpolated, and its least value found. That lies close to the bond critical point of an unbent bond. It is low where closed shells touch, and higher where electrons are shared. Its place divides the distance into two radii.

| Pair | Distance (Å) | In the cell | Least density (e/Å³) | First radius (Å) | Second radius (Å) |
| --- | --- | --- | --- | --- | --- |
| Si3–Se17 | 2.214 | 2 | 0.691 | 0.80 | 1.42 |
| Si4–Se13 | 2.222 | 2 | 0.686 | 0.80 | 1.42 |
| Si5–Se11 | 2.271 | 2 | 0.644 | 0.82 | 1.45 |
| Si2–Se18 | 2.273 | 2 | 0.639 | 0.82 | 1.45 |
| Si1–Se6 | 2.277 | 2 | 0.635 | 0.82 | 1.46 |
| Si1–Se7 | 2.280 | 2 | 0.636 | 0.84 | 1.44 |
| Si5–Se9 | 2.282 | 2 | 0.629 | 0.84 | 1.44 |
| Si6–Se5 | 2.282 | 2 | 0.628 | 0.82 | 1.46 |
| Si6–Se3 | 2.282 | 2 | 0.632 | 0.84 | 1.44 |
| Si1–Se4 | 2.283 | 2 | 0.633 | 0.82 | 1.46 |
| Si2–Se4 | 2.284 | 2 | 0.633 | 0.85 | 1.44 |
| Si2–Se7 | 2.285 | 2 | 0.629 | 0.82 | 1.46 |
| Si6–Se10 | 2.287 | 2 | 0.629 | 0.82 | 1.46 |
| Si6–Se14 | 2.289 | 2 | 0.623 | 0.85 | 1.44 |
| Si3–Se6 | 2.290 | 2 | 0.624 | 0.82 | 1.47 |
| Si3–Se10 | 2.292 | 2 | 0.612 | 0.83 | 1.47 |
| Si4–Se18 | 2.292 | 2 | 0.622 | 0.83 | 1.47 |
| Si4–Se12 | 2.293 | 2 | 0.615 | 0.83 | 1.47 |
| Si2–Se16 | 2.294 | 2 | 0.618 | 0.83 | 1.47 |
| Si5–Se12 | 2.296 | 2 | 0.621 | 0.85 | 1.45 |
| Si5–Se15 | 2.300 | 2 | 0.613 | 0.85 | 1.45 |
| Si1–Se8 | 2.301 | 2 | 0.611 | 0.83 | 1.47 |
| Si3–Se8 | 2.322 | 2 | 0.585 | 0.84 | 1.49 |
| Si4–Se16 | 2.328 | 2 | 0.579 | 0.84 | 1.49 |
| Ti1–Se1 | 2.408 | 2 | 0.542 | 1.11 | 1.30 |
| Ti2–Se2 | 2.420 | 2 | 0.534 | 1.11 | 1.31 |
| Ti2–Se1 | 2.459 | 2 | 0.480 | 1.13 | 1.33 |
| Ti1–Se2 | 2.463 | 2 | 0.469 | 1.13 | 1.33 |
| Ti1–Se9 | 2.555 | 2 | 0.419 | 1.15 | 1.41 |
| Ti2–Se3 | 2.588 | 2 | 0.392 | 1.16 | 1.42 |
| Ti2–Se5 | 2.638 | 2 | 0.355 | 1.19 | 1.45 |
| Ti1–Se15 | 2.650 | 2 | 0.353 | 1.19 | 1.46 |
| Ti2–Se14 | 2.667 | 2 | 0.341 | 1.20 | 1.47 |
| Ti1–Se11 | 2.675 | 2 | 0.327 | 1.20 | 1.47 |
| Ti2–Se11 | 2.723 | 2 | 0.289 | 1.20 | 1.52 |
| Ti1–Se5 | 2.822 | 2 | 0.229 | 1.24 | 1.58 |
| Pb1–Se17 | 2.807 | 2 | 0.342 | 1.38 | 1.43 |
| Pb2–Se13 | 2.834 | 2 | 0.327 | 1.39 | 1.45 |
| Pb2–Se15 | 2.983 | 2 | 0.247 | 1.43 | 1.55 |
| Pb1–Se14 | 3.000 | 2 | 0.238 | 1.44 | 1.56 |
| Pb1–Se3 | 3.024 | 2 | 0.227 | 1.45 | 1.57 |
| Pb2–Se9 | 3.029 | 2 | 0.223 | 1.45 | 1.58 |
| Pb1–Se2 | 3.174 | 2 | 0.164 | 1.56 | 1.62 |
| Pb2–Se5 | 3.220 | 2 | 0.149 | 1.58 | 1.64 |
| Pb1–Se8 | 3.231 | 2 | 0.151 | 1.55 | 1.68 |
| Pb2–Se16 | 3.276 | 2 | 0.137 | 1.57 | 1.70 |

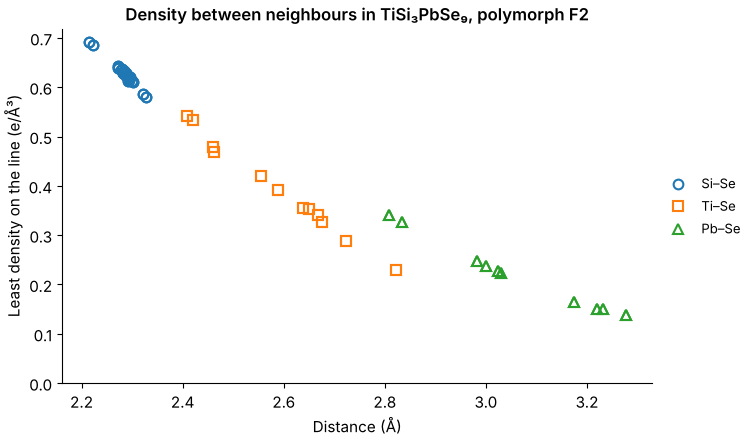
The least electron density on the straight line between each pair of neighbours, against their distance.

This is the density in e/Å³ along the densest contact of each pair of elements, against the share of the way from the first atom to the second.

| Share | Si–Se, 2.21 Å | Ti–Se, 2.41 Å | Pb–Se, 2.81 Å |
| --- | --- | --- | --- |
| 0.15 | 13.3 | 10.5 | 22.6 |
| 0.20 | 3.73 | 6.83 | 9.52 |
| 0.25 | 1.31 | 3.62 | 3.82 |
| 0.30 | 0.777 | 1.81 | 1.62 |
| 0.35 | 0.693 | 0.971 | 0.796 |
| 0.40 | 0.699 | 0.639 | 0.479 |
| 0.45 | 0.727 | 0.544 | 0.362 |
| 0.50 | 0.777 | 0.564 | 0.344 |
| 0.55 | 0.857 | 0.65 | 0.388 |
| 0.60 | 0.976 | 0.794 | 0.488 |
| 0.65 | 1.18 | 1 | 0.657 |
| 0.70 | 1.66 | 1.36 | 0.915 |
| 0.75 | 3.37 | 2.39 | 1.4 |
| 0.80 | 10.2 | 6.73 | 3.18 |
| 0.85 | 35.8 | 25.9 | 13.1 |

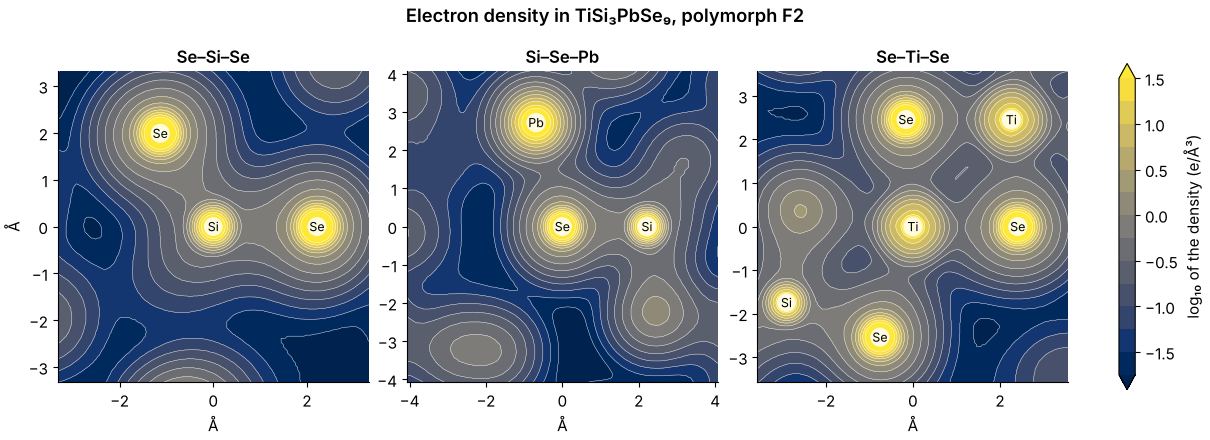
The density of all electrons in planes through Se–Si–Se, Si–Se–Pb and Se–Ti–Se, with contours a quarter of a decade apart. Atoms within 0.35 Å of a plane are labelled.

The electron localisation function, ELF, is near 1 where electrons pair, 0.5 in a uniform gas, and near 0 between closed shells. It was found from the smooth valence orbitals on a grid of 40×90×100 points, so it is only qualitative near a nucleus, and means nothing inside the cores. These are its values along the same lines.

| Share | Si–Se | Ti–Se | Pb–Se |
| --- | --- | --- | --- |
| 0.25 | 0.72 | 0.79 | 0.20 |
| 0.30 | 0.83 | 0.63 | 0.33 |
| 0.35 | 0.87 | 0.40 | 0.39 |
| 0.40 | 0.89 | 0.29 | 0.32 |
| 0.45 | 0.88 | 0.38 | 0.30 |
| 0.50 | 0.87 | 0.58 | 0.44 |
| 0.55 | 0.85 | 0.75 | 0.64 |
| 0.60 | 0.83 | 0.83 | 0.79 |
| 0.65 | 0.79 | 0.84 | 0.85 |
| 0.70 | 0.74 | 0.83 | 0.86 |
| 0.75 | 0.66 | 0.78 | 0.85 |

| Pair | Mean ELF where the density is least |
| --- | --- |
| Si–Se | 0.89 |
| Ti–Se | 0.36 |
| Pb–Se | 0.27 |

Only the outer shell of Si counts in this ELF, which raises it beside that element even where a bond is ionic. A high value there doesn't show covalent bonding.

Its maxima above 0.6 that lie over 0.45 Å from every nucleus mark bonding pairs, lone pairs, or the closed outer shell of an anion or a cation. One this close to a heavy atom can lie inside its core. In a void with almost no density the function is unreliable. Those over 0.5 Å beyond the nearest atom's covalent radius aren't listed. This is the highest beside each site.

| Nearest site | ELF | Fractional position | Distance (Å) | Next nearest | Its distance (Å) |
| --- | --- | --- | --- | --- | --- |
| Se8 | 0.94 | 0.675 0.989 0.120 | 0.89 | Si1 | 2.74 |
| Se12 | 0.94 | 0.200 0.222 0.820 | 0.95 | Si5 | 2.71 |
| Se16 | 0.94 | 0.525 0.489 0.910 | 0.87 | Si4 | 2.66 |
| Se10 | 0.94 | 0.025 0.267 0.180 | 0.91 | Si3 | 2.76 |
| Se18 | 0.94 | 0.975 0.578 0.990 | 0.89 | Si2 | 2.67 |
| Se6 | 0.94 | 0.100 0.144 0.010 | 0.87 | Si3 | 2.65 |
| Se4 | 0.94 | 0.575 0.178 0.890 | 0.86 | Si2 | 2.73 |
| Se7 | 0.94 | 0.425 0.333 0.100 | 0.92 | Si2 | 2.76 |
| Se11 | 0.93 | 0.825 0.867 0.380 | 0.89 | Si5 | 2.85 |
| Se9 | 0.93 | 0.650 0.278 0.730 | 0.89 | Si5 | 2.73 |
| Se3 | 0.93 | 0.575 0.233 0.280 | 0.85 | Si6 | 2.61 |
| Se14 | 0.93 | 0.050 0.056 0.450 | 0.84 | Si6 | 2.70 |
| Se15 | 0.93 | 0.850 0.533 0.430 | 0.89 | Si5 | 2.74 |
| Se17 | 0.93 | 0.150 0.911 0.210 | 0.87 | Si3 | 2.61 |
| Se13 | 0.92 | 0.925 0.422 0.180 | 0.83 | Si4 | 2.64 |
| Se5 | 0.92 | 0.050 0.378 0.380 | 0.84 | Pb2 | 2.50 |
| Se1 | 0.91 | 0.500 0.578 0.560 | 0.83 | Pb2 | 2.92 |
| Si5 | 0.90 | 0.825 0.700 0.280 | 0.93 | Se12 | 1.38 |
| Si6 | 0.90 | 0.025 0.200 0.290 | 0.92 | Se10 | 1.38 |
| Se2 | 0.90 | 0.750 0.100 0.520 | 0.83 | Se14 | 2.86 |
| Si4 | 0.90 | 0.875 0.611 0.090 | 0.91 | Se18 | 1.38 |
| Si3 | 0.90 | 0.100 0.089 0.110 | 0.96 | Se6 | 1.33 |
| Si1 | 0.90 | 0.400 0.889 0.910 | 0.98 | Se8 | 1.33 |
| Si2 | 0.90 | 0.625 0.367 0.930 | 1.00 | Se16 | 1.30 |
| Ti1 | 0.85 | 0.150 0.722 0.430 | 0.48 | Se11 | 2.25 |
| Ti2 | 0.85 | 0.325 0.233 0.440 | 0.51 | Se5 | 2.18 |

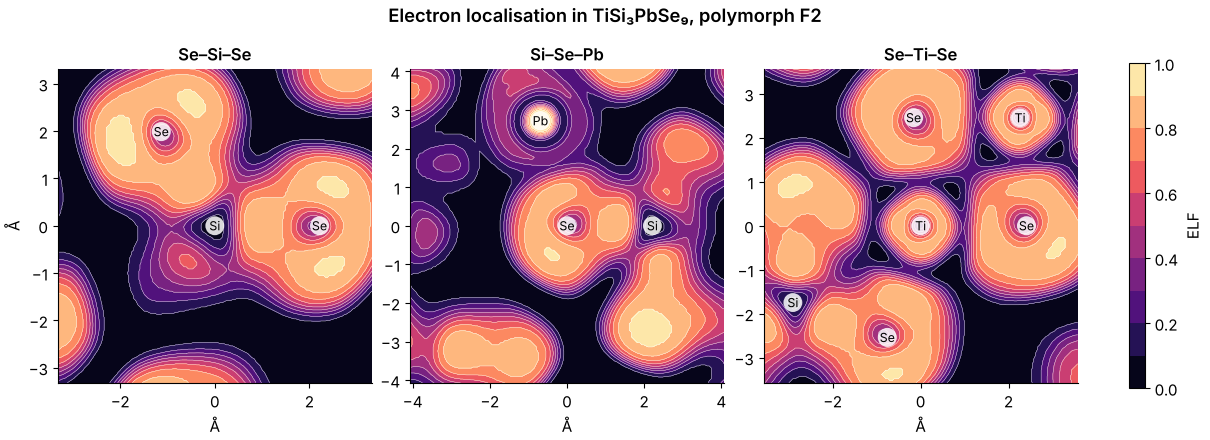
The electron localisation function of the valence electrons in planes through Se–Si–Se, Si–Se–Pb and Se–Ti–Se. Atoms within 0.35 Å of a plane are labelled, and values inside their cores mean nothing. Any specks or ragged edges where the density is low are numerical noise.

VASP averages an electron's electrostatic energy in the smooth density over a small sphere round each nucleus. Between atoms of one element, a lower energy tends to bind the core electrons more tightly. It isn't a core level, which also feels exchange and correlation, and the true shape of the atom's own shells inside its sphere. So calculated core levels can split by more or less. These are VASP's values in eV, with the atoms in order of atomic number.

```
 average (electrostatic) potential at core
       1 -90.5665       2 -90.5359       3 -90.4549       4 -90.4180       5 -90.5885
       6 -90.6181       7 -90.5359       8 -90.5665       9 -90.4180      10 -90.4549
      11 -90.6181      12 -90.5885      13-107.6389      14-107.5956      15-107.5956
      16-107.6389      17 -59.4010      18 -59.4848      19 -59.5687      20 -59.5845
      21 -59.7704      22 -59.5483      23 -59.6012      24 -59.7917      25 -59.5913
      26 -59.6767      27 -59.6541      28 -59.6505      29 -58.9805      30 -59.5303
      31 -59.5980      32 -59.7555      33 -59.0103      34 -59.4851      35 -59.4848
      36 -59.4010      37 -59.5913      38 -59.6012      39 -59.6541      40 -59.4851
      41 -59.5845      42 -59.7555      43 -59.5687      44 -59.6505      45 -59.7704
      46 -59.6767      47 -59.0103      48 -59.5980      49 -59.5303      50 -59.7917
      51 -58.9805      52 -59.5483      53 -58.7942      54 -58.8309      55 -58.8309
      56 -58.7942
```

| Site | Energy at the core (eV) | Below the element's mean (eV) | Madelung potential of the Bader charges (V) | Of the nominal charges (V) |
| --- | --- | --- | --- | --- |
| Ti1 | -107.639 | +0.02 | -12.72 | -28.75 |
| Ti2 | -107.596 | -0.02 | -12.42 | -28.01 |
| Si1 | -90.567 | +0.04 | -16.07 | -31.54 |
| Si2 | -90.536 | +0.01 | -16.14 | -31.59 |
| Si3 | -90.455 | -0.08 | -16.87 | -33.04 |
| Si4 | -90.418 | -0.11 | -16.67 | -32.75 |
| Si5 | -90.588 | +0.06 | -15.91 | -30.72 |
| Si6 | -90.618 | +0.09 | -16.10 | -30.83 |
| Pb1 | -58.794 | -0.02 | -7.95 | -16.29 |
| Pb2 | -58.831 | +0.02 | -8.30 | -16.72 |
| Se1 | -59.401 | -0.14 | +7.97 | +20.54 |
| Se2 | -59.485 | -0.05 | +8.21 | +20.80 |
| Se3 | -59.569 | +0.03 | +10.73 | +22.56 |
| Se4 | -59.584 | +0.05 | +10.54 | +19.68 |
| Se5 | -59.770 | +0.23 | +10.82 | +22.66 |
| Se6 | -59.548 | +0.01 | +10.87 | +20.18 |
| Se7 | -59.601 | +0.06 | +10.53 | +19.70 |
| Se8 | -59.792 | +0.25 | +11.32 | +21.01 |
| Se9 | -59.591 | +0.05 | +10.70 | +22.47 |
| Se10 | -59.677 | +0.14 | +11.25 | +21.26 |
| Se11 | -59.654 | +0.12 | +10.68 | +22.61 |
| Se12 | -59.651 | +0.11 | +11.06 | +21.01 |
| Se13 | -58.980 | -0.56 | +7.99 | +15.76 |
| Se14 | -59.530 | -0.01 | +9.36 | +19.92 |
| Se15 | -59.598 | +0.06 | +9.22 | +19.86 |
| Se16 | -59.755 | +0.22 | +11.46 | +21.31 |
| Se17 | -59.010 | -0.53 | +7.68 | +15.18 |
| Se18 | -59.485 | -0.05 | +10.97 | +20.53 |

The Madelung potentials are Ewald sums over point charges at the other nuclei. A higher one binds electrons more tightly, but it leaves out the atom's own charge and the shapes of its neighbours, so it need not follow small shifts. Their energy, E = ½ Σ qV, is -7.89 eV per atom with the Bader charges and -31.95 with the nominal ones.

## Elastic constants of TiSi3PbSe9, polymorph F2

The elastic tensor says how hard the crystal is to deform in each way, and so whether it is mechanically stable, how stiff a polycrystal or a film of it would be, and how fast sound travels in it. It is found here by straining the cell a little, relaxing the atoms and reading the stress.

The values are for this polymorph's structure F2-1.

### The set-up

The calculations are in VASP, with the projector augmented-wave method, plane waves up to 600 eV and r²SCAN+rVV10. The cell has 56 atoms, and its k-mesh is 3×2×1, centred on Γ. There is no spin polarisation or spin–orbit coupling. Every distorted cell keeps that mesh and the same Fourier grids, of which the finer is 90×216×240, so that the errors of the grids cancel between cells. VASP calculates one fixed geometry at a time, which is called a point, and a quasi-Newton optimiser outside it moves the atoms between points, with a first guess at the curvatures that it corrects as it goes. The first point of a run starts from rough orbitals in PBE.

These settings move the minimum a little, so the cell was relaxed again, from where an earlier relaxation had ended, and then the atoms alone. The points' volumes were 1489.15, 1519.11, 1489.01, 1489.01, 1489.01, 1489.01, 1489.01, 1489.01, 1489.01, 1489.01 and 1489.01 Å³. The second is a deliberate change, which tests the stress against the energy. A soft crystal's stress depends strongly on where its atoms sit, so the limit on forces is 3 meV/Å, or 6 after eight points. VASP's input for the last of these points was:

```
ENCUT = 600
PREC = Normal
LASPH = True
GGA_COMPAT = False
LMAXMIX = 6
LREAL = False
ISIF = 2
ALGO = Normal
EDIFF = 2.8e-06
NELM = 100
NELMIN = 14
NBANDS = 239
ISMEAR = 0
SIGMA = 0.03
NGXF = 90
NGYF = 216
NGZF = 240
NGX = 40
NGY = 96
NGZ = 108
AMIX = 0.4
AMIX_MAG = 0.6
BMIX_MAG = 0.3
AMIN = 0.1
METAGGA = R2SCAN
LUSE_VDW = True
IVDW_NL = 2
BPARAM = 11.95
CPARAM = 0.0093
```

At the first point the electrons settled in these cycles, whose columns are the step, the energy in eV, its change, the change of the band energy, the number of evaluations, and the residuals of the orbitals and of the density:

```
DAV:   1    -0.934864098776E+03   -0.93486E+03   -0.13257E+01  3272   0.250E+01    0.106E+01
DAV:   2    -0.936453827893E+03   -0.15897E+01   -0.11904E+01  3240   0.369E+01    0.161E+01
DAV:   3    -0.932536676164E+03    0.39172E+01   -0.92623E+00  3088   0.293E+01    0.598E+00
DAV:   4    -0.932284990952E+03    0.25169E+00   -0.88381E-01  3264   0.380E+00    0.423E+00
DAV:   5    -0.932182120408E+03    0.10287E+00   -0.79693E-01  3496   0.565E+00    0.205E+00
DAV:   6    -0.932156848473E+03    0.25272E-01   -0.14164E-01  3184   0.266E+00    0.596E-01
DAV:   7    -0.932154998878E+03    0.18496E-02   -0.38604E-02  3472   0.116E+00    0.189E-01
DAV:   8    -0.932155132997E+03   -0.13412E-03   -0.53480E-03  3208   0.342E-01    0.679E-02
DAV:   9    -0.932155130778E+03    0.22192E-05   -0.66562E-04  3280   0.127E-01    0.232E-02
DAV:  10    -0.932155140171E+03   -0.93934E-05   -0.97888E-05  3016   0.388E-02    0.956E-03
DAV:  11    -0.932155143072E+03   -0.29008E-05   -0.99853E-06  1976   0.182E-02    0.691E-03
DAV:  12    -0.932155142936E+03    0.13621E-06   -0.30241E-06  1552   0.208E-02
```

For each point the next listing has VASP's last cycle, its energy in eV and its stress, and then the largest force. The stress is in kbar, in the order xx, yy, zz, xy, yz, zx, and is positive in compression. Below, stresses are multiplied by −0.1, to be in GPa and positive in tension, and are put in the order xx, yy, zz, yz, xz, xy.

```
point 1
DAV:  12    -0.932155142936E+03    0.13621E-06   -0.30241E-06  1552   0.208E-02
   1 F= -.93215514E+03 E0= -.93215514E+03  d E =-.619384E-74
  in kB      -1.12413    -0.93224    -0.74434     0.01567     0.15525     0.06121
  largest force 35.8 meV/Å
point 2
DAV:  10    -0.932119761152E+03    0.26278E-05   -0.14483E-05  2192   0.253E-02
   1 F= -.93211976E+03 E0= -.93211976E+03  d E =-.909233E-90
  in kB      -4.61451    -4.05390    -4.43419     0.02695     0.11741     0.13636
  largest force 61.8 meV/Å
point 3
DAV:  11    -0.932156931483E+03    0.89910E-06   -0.56740E-06  1712   0.195E-02
   1 F= -.93215693E+03 E0= -.93215693E+03  d E =-.226387E-86
  in kB      -0.92694    -0.97914    -0.93965     0.00540     0.00636     0.00130
  largest force 8.4 meV/Å
point 4
DAV:   5    -0.932156931409E+03   -0.17848E-06   -0.13645E-06  1376   0.863E-03
   1 F= -.93215693E+03 E0= -.93215693E+03  d E =-.618420E-87
  in kB      -0.88901    -0.93706    -0.90211     0.00399     0.00940     0.00355
  largest force 10.6 meV/Å
point 5
DAV:   8    -0.932157048606E+03    0.88181E-06   -0.47821E-06  1672   0.143E-02
   1 F= -.93215705E+03 E0= -.93215705E+03  d E =-.472636E-89
  in kB      -0.81377    -0.93207    -0.81640     0.02086     0.00766    -0.02689
  largest force 7.9 meV/Å
point 6
DAV:   7    -0.932157093566E+03    0.47571E-06   -0.31719E-06  1576   0.200E-02
   1 F= -.93215709E+03 E0= -.93215709E+03  d E =-.645933E-89
  in kB      -0.84047    -0.95380    -0.81922     0.03972     0.02475    -0.01511
  largest force 4.5 meV/Å
point 7
DAV:   8    -0.932157088104E+03    0.13645E-05   -0.40987E-06  1392   0.212E-02
   1 F= -.93215709E+03 E0= -.93215709E+03  d E =-.988147E-89
  in kB      -0.91019    -1.01081    -0.86108     0.05215     0.04474    -0.03202
  largest force 5.0 meV/Å
point 8
DAV:  14    -0.932157109861E+03   -0.65440E-07   -0.49554E-07  1056   0.586E-03
   1 F= -.93215711E+03 E0= -.93215711E+03  d E =-.191263E-88
  in kB      -0.88079    -0.96748    -0.85729     0.04085     0.02462    -0.02890
  largest force 2.8 meV/Å
point 9
DAV:  14    -0.932157106789E+03   -0.56971E-07   -0.58211E-07  1056   0.716E-03
   1 F= -.93215711E+03 E0= -.93215711E+03  d E =-.235246E-88
  in kB      -0.88121    -0.98668    -0.82648     0.00083     0.02435    -0.01678
  largest force 5.2 meV/Å
point 10
DAV:  14    -0.932157120450E+03   -0.75561E-08   -0.23696E-07  1056   0.469E-03
   1 F= -.93215712E+03 E0= -.93215712E+03  d E =-.439690E-88
  in kB      -0.84408    -0.95665    -0.82403     0.02711     0.02611    -0.01037
  largest force 2.7 meV/Å
point 11
DAV:  14    -0.932157120530E+03   -0.38017E-08   -0.18095E-08  1056   0.124E-03
   1 F= -.93215712E+03 E0= -.93215712E+03  d E =-.559093E-88
  in kB      -0.84639    -0.95895    -0.82575     0.02700     0.02617    -0.01050
  largest force 1.8 meV/Å
```

The last point's cell, and its atoms' positions in Å and forces in eV/Å, follow. The atoms are in the order 12 Si, 4 Ti, 36 Se and 4 Pb.

```
  volume of cell :     1489.01
      direct lattice vectors                 reciprocal lattice vectors
     6.133026371 -0.001766269  0.002593933     0.163051850 -0.006518547 -0.004938885
     0.585073212 14.636618961 -0.002474807     0.000022567  0.068319732 -0.006835714
     0.568777194  1.659454154 16.587336709    -0.000025495  0.000011213  0.060286706

 POSITION                                       TOTAL-FORCE (eV/Angst)
 -----------------------------------------------------------------------------------
      3.97987     13.91515     15.67787         0.000083     -0.000020      0.000038
      2.23256     10.00304      0.53049         0.000135     -0.000048      0.000146
      6.92987     14.85093     13.87631         0.000166      0.000063      0.000079
      5.41373      8.96279      2.32126         0.000028     -0.000056      0.000057
      5.24328     10.64254      5.48891         0.000058     -0.000199     -0.000030
      1.09648     12.81193     10.94218        -0.000001      0.000012     -0.000234
      5.05432      6.29127     16.05697        -0.000135      0.000048     -0.000146
      3.30701      2.37916      0.90959        -0.000083      0.000020     -0.000038
      1.87314      7.33152     14.26619        -0.000028      0.000056     -0.000057
      0.35701      1.44337      2.71115        -0.000166     -0.000063     -0.000079
      6.19040      3.48237      5.64527         0.000001     -0.000012      0.000234
      2.04360      5.65176     11.09855        -0.000058      0.000199      0.000030
      1.84527     11.02811      7.46221         0.000830      0.000270      0.000124
      4.53646     12.27745      8.97587         0.000951      0.000169     -0.000347
      2.75042      4.01685      7.61159        -0.000951     -0.000169      0.000347
      5.44161      5.26620      9.12525        -0.000830     -0.000270     -0.000124
      3.58744     10.01691      8.77880         0.000403      0.000010     -0.000188
      2.75400     13.30319      7.70398         0.000134      0.001127      0.001410
      3.36064     12.82626     11.22081         0.000582     -0.000288     -0.000063
      2.56293     12.15918      1.20882        -0.000050      0.000108      0.000004
      6.56918     10.88613      9.91239         0.000518     -0.000063     -0.000029
      6.07381     14.75346     15.99669         0.000332     -0.000245      0.000112
      3.66390     11.75994     15.00312        -0.000041      0.000043     -0.000112
      3.00668     15.44958     14.26555         0.000461      0.000012     -0.000226
      2.97922     10.58113      5.21502         0.000208     -0.000434     -0.000433
      6.46567     12.74590     13.09927         0.000517     -0.000046     -0.000014
      5.90369     12.49108      6.63155         0.000260     -0.000018     -0.000173
      5.96364     10.94768      3.32988         0.000104     -0.000183     -0.000188
      1.44233      9.17298     13.10249         0.000541      0.000286      0.000154
      6.14505     14.31261      9.59898         0.000890      0.000089     -0.000212
      6.35175      9.06140      6.73791         0.000135      0.000006     -0.000098
      3.19565      8.41423      1.87642        -0.000168      0.000194     -0.000157
      1.43726     14.36155      4.01380        -0.000062      0.000092     -0.000592
      6.24560      9.24919      0.20608        -0.000098     -0.000044     -0.000086
      4.53288      2.99112      8.88348        -0.000134     -0.001127     -0.001410
      3.69944      6.27739      7.80866        -0.000403     -0.000010      0.000188
      4.30766      5.71318     11.37244        -0.000208      0.000434      0.000433
      3.62298      4.53437      1.58434         0.000041     -0.000043      0.000112
      1.38319      3.80323      9.95591        -0.000260      0.000018      0.000173
      1.04127      7.04512     16.38138         0.000098      0.000044      0.000086
      4.72395      4.13513     15.37863         0.000050     -0.000108     -0.000004
      4.09122      7.88008     14.71104         0.000168     -0.000194      0.000157
      3.92624      3.46804      5.36665        -0.000582      0.000288      0.000063
      1.32324      5.34662     13.25758        -0.000104      0.000183      0.000188
      0.71770      5.40817      6.67507        -0.000518      0.000063      0.000029
      0.82120      3.54840      3.48819        -0.000517      0.000046      0.000014
      5.84962      1.93276     12.57366         0.000062     -0.000092      0.000592
      0.93513      7.23291      9.84955        -0.000135     -0.000006      0.000098
      1.14183      1.98169      6.98847        -0.000890     -0.000089      0.000212
      4.28020      0.84473      2.32191        -0.000461     -0.000012      0.000226
      5.84455      7.12133      3.48497        -0.000541     -0.000286     -0.000154
      1.21307      1.54085      0.59076        -0.000332      0.000245     -0.000112
      4.09768     15.76014     11.24105        -0.000158     -0.000473     -0.000746
      2.11016      7.69804      4.88052         0.000133      0.000242      0.000197
      5.17672      8.59627     11.70693        -0.000133     -0.000242     -0.000197
      3.18920      0.53417      5.34641         0.000158      0.000473      0.000746
 -----------------------------------------------------------------------------------
    total drift:                                0.000000      0.000000      0.000000
```

This is the unstrained structure of polymorph F2. Reduced by its symmetry, with the conventional cell in Å and degrees and one atom of each site, it is:

```
P-1; a 6.133, b 14.648, c 16.680, α 84.2, β 88.0, γ 87.7
Ti 2i 0.192 0.702 0.450
Ti 2i 0.615 0.778 0.541
Si 2i 0.481 0.844 0.945
Si 2i 0.296 0.680 0.032
Si 2i 0.965 0.920 0.837
Si 2i 0.813 0.597 0.140
Si 2i 0.758 0.690 0.331
Si 2i 0.041 0.801 0.660
Pb 2i 0.510 0.000 0.678
Pb 2i 0.270 0.493 0.294
Se 2i 0.476 0.624 0.529
Se 2i 0.324 0.856 0.465
Se 2i 0.409 0.800 0.677
Se 2i 0.333 0.823 0.073
Se 2i 0.951 0.676 0.598
Se 2i 0.815 0.899 0.964
Se 2i 0.447 0.701 0.905
Se 2i 0.319 0.958 0.860
Se 2i 0.391 0.687 0.314
Se 2i 0.906 0.781 0.790
Se 2i 0.848 0.808 0.400
Se 2i 0.885 0.725 0.201
Se 2i 0.111 0.537 0.790
Se 2i 0.861 0.912 0.579
Se 2i 0.943 0.573 0.406
Se 2i 0.457 0.562 0.113
Se 2i 0.121 0.954 0.242
Se 2i 0.957 0.631 0.012
Ti has 6 Se at 2.41–2.83 Å; Si has 4 Se at 2.21–2.33 Å; Pb has 5 Se at 2.81–3.27 Å.
```

Tensors and directions refer to the frame that has x along a and y in the plane of a and b. In it the conventional cell's vectors, in Å, are:

```
a = 6.1330 -0.0018 0.0026
b = 0.5851 14.6366 -0.0025
c = 0.5688 1.6595 16.5873
```

### The strained cells

Hooke's law in Voigt's notation is σ = C ε, where the indices 1 to 6 stand for xx, yy, zz, yz, xz and xy, and a shear is the engineering strain, twice the tensor's entry. The symmetry of this cell leaves 21 independent constants. Each strain gives six stresses, and 6 strains fix them all. Each is taken with both signs, and half the difference of the two stresses is used, which cancels the stress at rest and the term of second order. In each run the first point has the atoms carried along by the strain, and the later ones relax them at a fixed cell. The last geometry is calculated again, from its own orbitals, since the stress settles later than the energy. The forces' change between such repeats is their noise, and can take them a little over the limit.

Strain 1 is ε₁ = 1%.

```
point 1
DAV:  12    -0.932097461265E+03    0.14428E-05   -0.72111E-06  1816   0.225E-02
   1 F= -.93209746E+03 E0= -.93209746E+03  d E =-.297836E-57
  in kB     -13.67963    -3.76215    -4.40556    -1.08040     0.72293    -1.19894
  largest force 174.6 meV/Å
point 2
DAV:  10    -0.932124075594E+03    0.24152E-05   -0.97288E-06  1880   0.146E-02
   1 F= -.93212408E+03 E0= -.93212408E+03  d E =-.274572E-79
  in kB      -6.71815    -1.46848    -1.76182     0.24968     0.47499     0.38036
  largest force 70.7 meV/Å
point 3
DAV:  11    -0.932123392977E+03    0.46796E-06   -0.84072E-06  1880   0.162E-02
   1 F= -.93212339E+03 E0= -.93212339E+03  d E =-.521336E-78
  in kB      -6.99463    -1.36682    -1.72169    -0.13758     0.13372     0.25740
  largest force 87.8 meV/Å
point 4
DAV:  11    -0.932126360388E+03    0.17870E-06   -0.66350E-06  1568   0.181E-02
   1 F= -.93212636E+03 E0= -.93212636E+03  d E =-.312658E-86
  in kB      -7.30276    -1.63689    -1.91034     0.05089     0.37460     0.24034
  largest force 21.9 meV/Å
point 5
DAV:  14    -0.932126561565E+03   -0.10871E-06   -0.89549E-07  1208   0.883E-03
   1 F= -.93212656E+03 E0= -.93212656E+03  d E =-.140250E-85
  in kB      -7.51551    -1.57446    -1.98096    -0.18622     0.33625     0.15275
  largest force 17.4 meV/Å
point 6
DAV:  14    -0.932126917312E+03   -0.70482E-07   -0.61984E-07  1024   0.596E-03
   1 F= -.93212692E+03 E0= -.93212692E+03  d E =-.253805E-87
  in kB      -7.41744    -1.57981    -1.98684    -0.05433     0.37720     0.21447
  largest force 1.9 meV/Å
point 7
DAV:  14    -0.932126933463E+03   -0.46781E-07   -0.48217E-07  1048   0.565E-03
   1 F= -.93212693E+03 E0= -.93212693E+03  d E =-.957483E-88
  in kB      -7.41310    -1.55052    -1.97519    -0.07266     0.37648     0.20324
  largest force 2.8 meV/Å
point 8
DAV:  14    -0.932126935659E+03   -0.26084E-07   -0.30894E-07  1040   0.472E-03
   1 F= -.93212694E+03 E0= -.93212694E+03  d E =-.104106E-87
  in kB      -7.41480    -1.56650    -1.97789    -0.07131     0.37402     0.21387
  largest force 2.0 meV/Å
point 9
DAV:  14    -0.932126935805E+03   -0.25211E-08   -0.20898E-08  1040   0.140E-03
   1 F= -.93212694E+03 E0= -.93212694E+03  d E =-.984282E-88
  in kB      -7.41255    -1.56437    -1.97562    -0.07142     0.37397     0.21386
  largest force 0.9 meV/Å
```

The last point's cell, positions and forces are:

```
  volume of cell :     1503.91
      direct lattice vectors                 reciprocal lattice vectors
     6.194356700 -0.001766300  0.002593900     0.161437474 -0.006518547 -0.004938885
     0.590923900 14.636619000 -0.002474800     0.000022344  0.068319731 -0.006835715
     0.574465000  1.659454200 16.587336700    -0.000025242  0.000011213  0.060286706

 POSITION                                       TOTAL-FORCE (eV/Angst)
 -----------------------------------------------------------------------------------
      4.00502     13.91629     15.67033         0.000064      0.000080      0.000037
      2.25872     10.00505      0.53363        -0.000109     -0.000000     -0.000093
      6.98620     14.84299     13.87708         0.000120      0.000139      0.000042
      5.46874      8.97374      2.31872        -0.000104     -0.000050     -0.000113
      5.29323     10.64632      5.49382        -0.000025     -0.000074     -0.000118
      1.09396     12.81080     10.93820         0.000052      0.000159     -0.000059
      5.10103      6.28926     16.05383         0.000109      0.000000      0.000093
      3.35473      2.37802      0.91713        -0.000064     -0.000080     -0.000037
      1.89100      7.32056     14.26874         0.000104      0.000050      0.000113
      0.37354      1.45131      2.71038        -0.000120     -0.000139     -0.000042
      6.26579      3.48351      5.64926        -0.000052     -0.000159      0.000059
      2.06652      5.64799     11.09364         0.000025      0.000074      0.000118
      1.86784     11.02725      7.45676        -0.000774     -0.000187      0.000239
      4.56366     12.28270      8.97914        -0.000278      0.000050     -0.000859
      2.79609      4.01160      7.60832         0.000278     -0.000050      0.000859
      5.49190      5.26706      9.13070         0.000774      0.000187     -0.000239
      3.60733     10.02678      8.79257        -0.000320     -0.000329      0.000078
      2.77934     13.29890      7.69223        -0.000287     -0.000326     -0.000640
      3.36384     12.84397     11.20930        -0.000467      0.000302     -0.000473
      2.57705     12.16768      1.20009        -0.000427     -0.000045     -0.000098
      6.62094     10.89056      9.89912        -0.000096     -0.000021      0.000052
      6.10365     14.75297     15.98927        -0.000423     -0.000011     -0.000158
      3.70022     11.75575     15.00623        -0.000033     -0.000060     -0.000014
      3.00744     15.44350     14.26481        -0.000305      0.000055     -0.000013
      3.02428     10.56322      5.22739         0.000105     -0.000061     -0.000100
      6.52561     12.73757     13.09640        -0.000103     -0.000137     -0.000040
      5.95663     12.48951      6.64468        -0.000374      0.000066     -0.000221
      6.01468     10.95657      3.33516        -0.000362      0.000347     -0.000214
      1.46302      9.16754     13.11170        -0.000094     -0.000183      0.000063
      6.18328     14.30672      9.60459        -0.000491     -0.000116      0.000107
      6.42212      9.06974      6.73252        -0.000248     -0.000131     -0.000390
      3.24442      8.42622      1.87658        -0.000058      0.000079      0.000046
      1.45792     14.36770      4.01156         0.000183      0.000155      0.000239
      6.32783      9.25313      0.21088         0.000071     -0.000257     -0.000142
      4.58040      2.99541      8.89522         0.000287      0.000326      0.000640
      3.75242      6.26753      7.79489         0.000320      0.000329     -0.000078
      4.33547      5.73108     11.36006        -0.000105      0.000061      0.000100
      3.65953      4.53856      1.58122         0.000033      0.000060      0.000014
      1.40312      3.80479      9.94278         0.000374     -0.000066      0.000221
      1.03191      7.04117     16.37658        -0.000071      0.000257      0.000142
      4.78269      4.12662     15.38737         0.000427      0.000045      0.000098
      4.11533      7.86809     14.71087         0.000058     -0.000079     -0.000046
      3.99590      3.45034      5.37815         0.000467     -0.000302      0.000473
      1.34507      5.33774     13.25230         0.000362     -0.000347      0.000214
      0.73881      5.40375      6.68833         0.000096      0.000021     -0.000052
      0.83413      3.55673      3.49105         0.000103      0.000137      0.000040
      5.90182      1.92661     12.57590        -0.000183     -0.000155     -0.000239
      0.93763      7.22457      9.85494         0.000248      0.000131      0.000390
      1.17647      1.98759      6.98286         0.000491      0.000116     -0.000107
      4.35231      0.85081      2.32264         0.000305     -0.000055      0.000013
      5.89673      7.12676      3.47576         0.000094      0.000183     -0.000063
      1.25609      1.54134      0.59819         0.000423      0.000011      0.000158
      3.55375      1.13422     11.25374        -0.000671      0.000313      0.000374
      2.09700      7.68850      4.87474         0.000512     -0.000104      0.000023
      5.26274      8.60581     11.71272        -0.000512      0.000104     -0.000023
      3.80600     15.16009      5.33372         0.000671     -0.000313     -0.000374
 -----------------------------------------------------------------------------------
    total drift:                                0.000000     -0.000000     -0.000000
```

Strain 1 reversed is ε₁ = −1%.

```
point 1
DAV:  12    -0.932093074737E+03   -0.11045E-05   -0.32661E-06  1584   0.154E-02
   1 F= -.93209307E+03 E0= -.93209307E+03  d E =-.192995E-65
  in kB      12.93024     2.00214     2.97760     1.24155    -0.69179     1.33111
  largest force 195.7 meV/Å
point 2
DAV:  11    -0.932120984569E+03   -0.11531E-05   -0.26462E-06  1600   0.105E-02
   1 F= -.93212098E+03 E0= -.93212098E+03  d E =-.193685E-75
  in kB       5.53384    -0.46464     0.40264    -0.02944    -0.15611    -0.34973
  largest force 53.1 meV/Å
point 3
DAV:  10    -0.932120946081E+03    0.14551E-05   -0.10202E-05  1984   0.196E-02
   1 F= -.93212095E+03 E0= -.93212095E+03  d E =-.797175E-77
  in kB       5.57876    -0.54454     0.05151     0.07648    -0.36051    -0.26245
  largest force 58.6 meV/Å
point 4
DAV:  10    -0.932124456793E+03    0.15495E-05   -0.11430E-05  1912   0.184E-02
   1 F= -.93212446E+03 E0= -.93212446E+03  d E =-.153395E-76
  in kB       6.17116    -0.30236     0.50339     0.13000    -0.39009    -0.20942
  largest force 6.6 meV/Å
point 5
DAV:  14    -0.932124475933E+03   -0.41960E-07   -0.34825E-07  1128   0.575E-03
   1 F= -.93212448E+03 E0= -.93212448E+03  d E =-.154032E-74
  in kB       6.07193    -0.27151     0.45292     0.07908    -0.40861    -0.16518
  largest force 8.1 meV/Å
point 6
DAV:  14    -0.932124551885E+03   -0.55366E-07   -0.47222E-07  1072   0.663E-03
   1 F= -.93212455E+03 E0= -.93212455E+03  d E =-.121245E-73
  in kB       6.02881    -0.31798     0.41556     0.09685    -0.40149    -0.21296
  largest force 3.1 meV/Å
point 7
DAV:  14    -0.932124558280E+03   -0.22774E-07   -0.30243E-07  1040   0.505E-03
   1 F= -.93212456E+03 E0= -.93212456E+03  d E =-.246115E-73
  in kB       6.06997    -0.27552     0.48833     0.09008    -0.40188    -0.17626
  largest force 4.0 meV/Å
point 8
DAV:  14    -0.932124579509E+03   -0.28154E-07   -0.28044E-07  1056   0.493E-03
   1 F= -.93212458E+03 E0= -.93212458E+03  d E =-.396830E-73
  in kB       6.06538    -0.28611     0.46911     0.08282    -0.41069    -0.19560
  largest force 3.6 meV/Å
point 9
DAV:  14    -0.932124606386E+03   -0.31803E-07   -0.46836E-07  1032   0.673E-03
   1 F= -.93212461E+03 E0= -.93212461E+03  d E =-.747421E-73
  in kB       6.05001    -0.31234     0.46099     0.08289    -0.42375    -0.20600
  largest force 2.3 meV/Å
point 10
DAV:  14    -0.932124606526E+03   -0.35616E-08   -0.31085E-08  1056   0.172E-03
   1 F= -.93212461E+03 E0= -.93212461E+03  d E =-.817494E-73
  in kB       6.05069    -0.31175     0.46117     0.08297    -0.42356    -0.20594
  largest force 1.7 meV/Å
```

The last point's cell, positions and forces are:

```
  volume of cell :     1474.12
      direct lattice vectors                 reciprocal lattice vectors
     6.071696100 -0.001766300  0.002593900     0.164698839 -0.006518547 -0.004938884
     0.579222500 14.636619000 -0.002474800     0.000022795  0.068319731 -0.006835715
     0.563089400  1.659454200 16.587336700    -0.000025752  0.000011213  0.060286706

 POSITION                                       TOTAL-FORCE (eV/Angst)
 -----------------------------------------------------------------------------------
      3.96208     13.91197     15.68770         0.000062     -0.000357      0.000271
      2.21288      9.99905      0.52848         0.000179      0.000210      0.000327
      6.88164     14.85855     13.87898         0.000185     -0.000120      0.000190
      5.36347      8.94964      2.32459         0.000534     -0.000087      0.000105
      5.19866     10.63780      5.48505         0.000101     -0.000008     -0.000092
      1.10555     12.81472     10.94740        -0.000031      0.000036      0.000306
      5.00113      6.29526     16.05898        -0.000179     -0.000210     -0.000327
      3.25193      2.38233      0.89975        -0.000062      0.000357     -0.000271
      1.85054      7.34467     14.26287        -0.000534      0.000087     -0.000105
      0.33236      1.43575      2.70848        -0.000185      0.000120     -0.000190
      6.10846      3.47959      5.64006         0.000031     -0.000036     -0.000306
      2.01535      5.65650     11.10240        -0.000101      0.000008      0.000092
      1.82810     11.03025      7.46882        -0.000347      0.001408      0.000006
      4.51615     12.27367      8.97267         0.000101     -0.000768     -0.000053
      2.69786      4.02063      7.61479        -0.000101      0.000768      0.000053
      5.38591      5.26405      9.11863         0.000347     -0.001408     -0.000006
      3.57368     10.00899      8.76584        -0.000129     -0.000432      0.000339
      2.73377     13.30894      7.71755         0.000365     -0.000048     -0.000721
      3.36381     12.81082     11.23201        -0.000229     -0.000266      0.000116
      2.55816     12.14741      1.22052        -0.000528      0.000255     -0.000333
      6.52375     10.88308      9.92712         0.000029     -0.000046      0.000070
      6.05197     14.75009     16.00701         0.000126      0.000725     -0.000168
      3.63189     11.76342     15.00026         0.000782      0.000100      0.000304
      3.01418     15.45500     14.27013         0.000282     -0.000139      0.000232
      2.93981     10.59607      5.20514        -0.000005      0.000045     -0.000203
      6.41385     12.75474     13.10370         0.000368     -0.000300      0.000361
      5.85554     12.49302      6.61793        -0.000121      0.000378      0.000106
      5.91625     10.93694      3.32511         0.001423     -0.000181     -0.000044
      1.41864      9.18061     13.09198        -0.000130      0.000117      0.000620
      6.11267     14.32059      9.59577        -0.000008      0.000029      0.000328
      6.28735      9.05299      6.74471        -0.000112     -0.000208      0.000031
      3.15212      8.39940      1.87631        -0.000710      0.001153      0.000969
      1.40798     14.35464      4.01133         0.000174      0.000255      0.000024
      6.16931      9.24439      0.20285         0.000414     -0.001068     -0.000106
      4.48023      2.98537      8.86990        -0.000365      0.000048      0.000721
      3.64032      6.28532      7.82162         0.000129      0.000432     -0.000339
      4.27420      5.69823     11.38231         0.000005     -0.000045      0.000203
      3.58212      4.53089      1.58719        -0.000782     -0.000100     -0.000304
      1.35847      3.80128      9.96952         0.000121     -0.000378     -0.000106
      1.04470      7.04992     16.38460        -0.000414      0.001068      0.000106
      4.65585      4.14690     15.36694         0.000528     -0.000255      0.000333
      4.06189      7.89491     14.71114         0.000710     -0.001153     -0.000969
      3.85020      3.48348      5.35544         0.000229      0.000266     -0.000116
      1.29776      5.35737     13.26234        -0.001423      0.000181      0.000044
      0.69025      5.41123      6.66033        -0.000029      0.000046     -0.000070
      0.80016      3.53957      3.48375        -0.000368      0.000300     -0.000361
      5.80603      1.93967     12.57613        -0.000174     -0.000255     -0.000024
      0.92666      7.24132      9.84274         0.000112      0.000208     -0.000031
      1.10134      1.97371      6.99168         0.000008     -0.000029     -0.000328
      4.19983      0.83931      2.31732        -0.000282      0.000139     -0.000232
      5.79537      7.11369      3.49547         0.000130     -0.000117     -0.000620
      1.16204      1.54422      0.58045        -0.000126     -0.000725      0.000168
      4.05893     15.75149     11.23460        -0.000584     -0.000107     -0.000574
      2.12552      7.70459      4.88887         0.000370      0.000328     -0.000177
      5.08848      8.58972     11.69859        -0.000370     -0.000328      0.000177
      3.15508      0.54282      5.35286         0.000584      0.000107      0.000574
 -----------------------------------------------------------------------------------
    total drift:                                0.000000      0.000000      0.000000
```

Strain 2 is ε₂ = 1%.

```
point 1
DAV:  15    -0.932097605915E+03   -0.14882E-05   -0.11606E-05  2120   0.153E-02
   1 F= -.93209761E+03 E0= -.93209761E+03  d E =-.130547E-69
  in kB      -3.60828   -13.47423    -4.31277    -0.48565     0.01528    -1.22222
  largest force 222.1 meV/Å
point 2
DAV:  11    -0.932144655542E+03    0.78066E-06   -0.58416E-06  1576   0.153E-02
   1 F= -.93214466E+03 E0= -.93214466E+03  d E =-.136287E-53
  in kB      -1.35810    -2.66894    -2.09055     0.13011     0.33172     0.21965
  largest force 38.7 meV/Å
point 3
DAV:   9    -0.932144427575E+03    0.12403E-05   -0.23824E-05  2800   0.144E-02
   1 F= -.93214443E+03 E0= -.93214443E+03  d E =-.451897E-55
  in kB      -1.63452    -3.41789    -2.22738     0.00224     0.08705     0.13603
  largest force 45.4 meV/Å
point 4
DAV:   9    -0.932145417122E+03    0.40514E-06   -0.13127E-05  2032   0.157E-02
   1 F= -.93214542E+03 E0= -.93214542E+03  d E =-.518336E-60
  in kB      -1.50660    -3.51099    -2.22243     0.05618     0.19983     0.14402
  largest force 6.6 meV/Å
point 5
DAV:  14    -0.932145515076E+03   -0.57695E-07   -0.60616E-07  1104   0.717E-03
   1 F= -.93214552E+03 E0= -.93214552E+03  d E =-.497403E-64
  in kB      -1.53409    -3.42293    -2.24575     0.01576     0.19237     0.14574
  largest force 11.1 meV/Å
point 6
DAV:  14    -0.932145584109E+03   -0.30061E-07   -0.35687E-07  1056   0.451E-03
   1 F= -.93214558E+03 E0= -.93214558E+03  d E =-.885938E-71
  in kB      -1.49289    -3.35536    -2.24631     0.05728     0.19506     0.17717
  largest force 2.2 meV/Å
point 7
DAV:  14    -0.932145623526E+03   -0.31996E-07   -0.54627E-07  1032   0.500E-03
   1 F= -.93214562E+03 E0= -.93214562E+03  d E =-.653569E-83
  in kB      -1.46963    -3.33807    -2.24371     0.04623     0.19413     0.17062
  largest force 3.1 meV/Å
point 8
DAV:  14    -0.932145623852E+03   -0.28755E-07   -0.33480E-07  1056   0.569E-03
   1 F= -.93214562E+03 E0= -.93214562E+03  d E =-.609499E-87
  in kB      -1.49453    -3.34317    -2.24266     0.03620     0.19714     0.17910
  largest force 3.0 meV/Å
point 9
DAV:  14    -0.932145639168E+03   -0.44864E-07   -0.38340E-07  1040   0.558E-03
   1 F= -.93214564E+03 E0= -.93214564E+03  d E =-.777521E-90
  in kB      -1.48397    -3.32345    -2.25473     0.04529     0.19061     0.17621
  largest force 2.5 meV/Å
point 10
DAV:  14    -0.932145639348E+03   -0.46057E-08   -0.31531E-08  1024   0.163E-03
   1 F= -.93214564E+03 E0= -.93214564E+03  d E =-.133737E-90
  in kB      -1.48351    -3.32292    -2.25430     0.04530     0.19061     0.17620
  largest force 1.2 meV/Å
```

The last point's cell, positions and forces are:

```
  volume of cell :     1503.91
      direct lattice vectors                 reciprocal lattice vectors
     6.133026400 -0.001784000  0.002593900     0.163051849 -0.006454007 -0.004938885
     0.585073200 14.782985200 -0.002474800     0.000022567  0.067643298 -0.006835715
     0.568777200  1.676048700 16.587336700    -0.000025494  0.000011102  0.060286706

 POSITION                                       TOTAL-FORCE (eV/Angst)
 -----------------------------------------------------------------------------------
      3.97675     14.03255     15.68133        -0.000000     -0.000053     -0.000014
      2.23435     10.09674      0.53511         0.000021      0.000016     -0.000090
      6.92822     14.97849     13.87608        -0.000116     -0.000052     -0.000131
      5.41389      9.04532      2.32432        -0.000003     -0.000043     -0.000116
      5.23419     10.73206      5.49153        -0.000071      0.000046      0.000132
      1.08343     12.94364     10.92959         0.000065     -0.000063      0.000012
      5.05253      6.36051     16.05235        -0.000021     -0.000016      0.000090
      3.31013      2.42470      0.90613         0.000000      0.000053      0.000014
      1.87298      7.41193     14.26313         0.000003      0.000043      0.000116
      0.35866      1.47876      2.71137         0.000116      0.000052      0.000131
      6.20345      3.51361      5.65787        -0.000065      0.000063     -0.000012
      2.05268      5.72519     11.09593         0.000071     -0.000046     -0.000132
      1.83365     11.13741      7.45528         0.000168     -0.000461      0.000261
      4.52007     12.39658      8.96646         0.000125      0.000313      0.000361
      2.76681      4.06067      7.62100        -0.000125     -0.000313     -0.000361
      5.45323      5.31984      9.13217        -0.000168      0.000461     -0.000261
      3.57472     10.13590      8.78258        -0.000367     -0.000037     -0.000315
      2.74315     13.41604      7.67960        -0.000330     -0.000754     -0.000851
      3.34759     12.96698     11.20432        -0.000253     -0.000062      0.000094
      2.56232     12.25444      1.21393         0.000128     -0.000084      0.000086
      6.55671     11.01085      9.90977        -0.000294     -0.000012     -0.000161
      6.07091     14.87417     15.99680         0.000002     -0.000116     -0.000067
      3.66171     11.87651     15.00600        -0.000142     -0.000090      0.000114
      3.00601     15.56974     14.27021        -0.000115     -0.000148      0.000033
      2.97034     10.66658      5.21504        -0.000286      0.000197      0.000099
      6.45618     12.87792     13.08849        -0.000324      0.000045     -0.000109
      5.89275     12.59159      6.61723        -0.000381      0.000076      0.000165
      5.96222     11.02963      3.33468        -0.000388     -0.000169      0.000247
      1.44405      9.25668     13.10111         0.000061      0.000224      0.000026
      6.13043     14.43991      9.58028        -0.000332     -0.000107      0.000035
      6.34181      9.15631      6.75014        -0.000453     -0.000082     -0.000008
      3.19464      8.50460      1.88013        -0.000008     -0.000164      0.000006
      1.43166     14.53652      4.01107        -0.000064     -0.000086      0.000154
      6.24881      9.33594      0.21023        -0.000212      0.000034     -0.000004
      4.54372      3.04121      8.90786         0.000330      0.000754      0.000851
      3.71216      6.32135      7.80488         0.000367      0.000037      0.000315
      4.31654      5.79067     11.37242         0.000286     -0.000197     -0.000099
      3.62517      4.58074      1.58146         0.000142      0.000090     -0.000114
      1.39412      3.86566      9.97023         0.000381     -0.000076     -0.000165
      1.03807      7.12131     16.37723         0.000212     -0.000034      0.000004
      4.72455      4.20281     15.37352        -0.000128      0.000084     -0.000086
      4.09224      7.95265     14.70733         0.000008      0.000164     -0.000006
      3.93929      3.49027      5.38314         0.000253      0.000062     -0.000094
      1.32466      5.42762     13.25278         0.000388      0.000169     -0.000247
      0.73016      5.44640      6.67768         0.000294      0.000012      0.000161
      0.83070      3.57933      3.49897         0.000324     -0.000045      0.000109
      5.85522      1.92073     12.57639         0.000064      0.000086     -0.000154
      0.94507      7.30094      9.83732         0.000453      0.000082      0.000008
      1.15645      2.01734      7.00718         0.000332      0.000107     -0.000035
      4.28087      0.88751      2.31724         0.000115      0.000148     -0.000033
      5.84283      7.20057      3.48634        -0.000061     -0.000224     -0.000026
      1.21596      1.58308      0.59065        -0.000002      0.000116      0.000067
      4.10781     15.90110     11.23319         0.000058      0.000666      0.000603
      2.09382      7.78203      4.89686        -0.000139     -0.000085     -0.000393
      5.19306      8.67522     11.69060         0.000139      0.000085      0.000393
      3.17907      0.55615      5.35426        -0.000058     -0.000666     -0.000603
 -----------------------------------------------------------------------------------
    total drift:                                0.000000     -0.000000      0.000000
```

Strain 2 reversed is ε₂ = −1%.

```
point 1
DAV:  13    -0.932095396217E+03    0.25557E-06   -0.68634E-06  1712   0.174E-02
   1 F= -.93209540E+03 E0= -.93209540E+03  d E =-.174035E-22
  in kB       2.10021    12.54758     2.91674     0.65012     0.10192     1.32605
  largest force 240.9 meV/Å
point 2
DAV:  10    -0.932143302206E+03   -0.46185E-06   -0.12403E-05  2016   0.165E-02
   1 F= -.93214330E+03 E0= -.93214330E+03  d E =-.524000E-69
  in kB      -0.03678     1.64035     0.61568    -0.00601    -0.28474    -0.22506
  largest force 27.2 meV/Å
point 3
DAV:   9    -0.932141318402E+03    0.18905E-05   -0.19858E-05  2312   0.251E-02
   1 F= -.93214132E+03 E0= -.93214132E+03  d E =-.425876E-83
  in kB      -0.27299     1.49070     0.78314    -0.06100    -0.04627    -0.01449
  largest force 47.5 meV/Å
point 4
DAV:   9    -0.932144837710E+03    0.18474E-05   -0.10752E-05  1928   0.189E-02
   1 F= -.93214484E+03 E0= -.93214484E+03  d E =-.552660E-84
  in kB      -0.12588     1.87956     0.60313    -0.04862    -0.18902    -0.22248
  largest force 10.5 meV/Å
point 5
DAV:  14    -0.932145079795E+03   -0.43034E-07   -0.47874E-07  1144   0.575E-03
   1 F= -.93214508E+03 E0= -.93214508E+03  d E =-.719412E-87
  in kB      -0.17167     1.74338     0.66959    -0.04700    -0.18854    -0.14662
  largest force 8.9 meV/Å
point 6
DAV:  14    -0.932145294953E+03   -0.69274E-07   -0.41478E-07  1064   0.656E-03
   1 F= -.93214529E+03 E0= -.93214529E+03  d E =-.554470E-86
  in kB      -0.21572     1.68697     0.68998    -0.05614    -0.18709    -0.20334
  largest force 4.2 meV/Å
point 7
DAV:  14    -0.932145361340E+03   -0.48123E-07   -0.51097E-07  1032   0.630E-03
   1 F= -.93214536E+03 E0= -.93214536E+03  d E =-.149136E-85
  in kB      -0.16491     1.69074     0.71336    -0.06237    -0.18714    -0.20381
  largest force 4.7 meV/Å
point 8
DAV:  14    -0.932145383847E+03   -0.27303E-07   -0.40164E-07  1056   0.603E-03
   1 F= -.93214538E+03 E0= -.93214538E+03  d E =-.394560E-85
  in kB      -0.18297     1.67599     0.70838    -0.04835    -0.17954    -0.19999
  largest force 3.1 meV/Å
point 9
DAV:  14    -0.932145388427E+03   -0.28198E-07   -0.25986E-07  1056   0.477E-03
   1 F= -.93214539E+03 E0= -.93214539E+03  d E =-.537339E-85
  in kB      -0.20575     1.67557     0.69551    -0.05978    -0.18068    -0.21555
  largest force 2.5 meV/Å
point 10
DAV:  14    -0.932145388516E+03   -0.10477E-08   -0.20247E-08  1056   0.137E-03
   1 F= -.93214539E+03 E0= -.93214539E+03  d E =-.589454E-85
  in kB      -0.20498     1.67639     0.69643    -0.05990    -0.18074    -0.21548
  largest force 1.9 meV/Å
```

The last point's cell, positions and forces are:

```
  volume of cell :     1474.12
      direct lattice vectors                 reciprocal lattice vectors
     6.133026400 -0.001748600  0.002593900     0.163051849 -0.006584391 -0.004938885
     0.585073200 14.490252800 -0.002474800     0.000022567  0.069009830 -0.006835715
     0.568777200  1.642859700 16.587336700    -0.000025494  0.000011326  0.060286706

 POSITION                                       TOTAL-FORCE (eV/Angst)
 -----------------------------------------------------------------------------------
      3.98943     13.79412     15.67592        -0.000054      0.000070     -0.000125
      2.23596      9.90653      0.52712        -0.000033      0.000208      0.000131
      6.93829     14.72015     13.88006         0.000070     -0.000202     -0.000079
      5.41838      8.87977      2.32027         0.000295      0.000159      0.000287
      5.25987     10.55558      5.48749         0.000199      0.000247     -0.000033
      1.11934     12.68001     10.95719         0.000157     -0.000134      0.000033
      5.05092      6.22483     16.06033         0.000033     -0.000208     -0.000131
      3.29744      2.33724      0.91153         0.000054     -0.000070      0.000125
      1.86850      7.25159     14.26719        -0.000295     -0.000159     -0.000287
      0.34859      1.41122      2.70740        -0.000070      0.000202      0.000079
      6.16753      3.45135      5.63027        -0.000157      0.000134     -0.000033
      2.02700      5.57578     11.09997        -0.000199     -0.000247      0.000033
      1.86513     10.92336      7.47109         0.000150      0.001281      0.001408
      4.56375     12.16207      8.98552         0.000836     -0.000232      0.000566
      2.72313      3.96929      7.60193        -0.000836      0.000232     -0.000566
      5.42175      5.20800      9.11636        -0.000150     -0.001281     -0.001408
      3.60926      9.90196      8.77548         0.000035     -0.000145      0.000303
      2.77284     13.19466      7.73297         0.000138     -0.000216     -0.000053
      3.38370     12.68463     11.23960         0.000455     -0.000059      0.000508
      2.56935     12.06080      1.20483         0.000379     -0.000062      0.000130
      6.59064     10.76270      9.91540         0.000242      0.000245      0.000294
      6.08379     14.62640     15.99986         0.000060      0.000204      0.000133
      3.67163     11.64000     15.00156         0.000336      0.000153      0.000289
      3.01408     15.32679     14.26321         0.000069      0.000096      0.000076
      2.99543     10.49696      5.21728         0.000211      0.000074      0.000426
      6.48398     12.61128     13.11187         0.000025     -0.000558      0.000012
      5.92276     12.39402      6.64579         0.000172      0.000097      0.000304
      5.97122     10.86569      3.32546        -0.000162      0.000299      0.000149
      1.43594      9.08822     13.09979        -0.000059     -0.000353      0.000072
      6.17025     14.18713      9.62136         0.000342     -0.000256      0.000017
      6.36881      8.97034      6.72866         0.000438      0.000050      0.000070
      3.20150      8.32280      1.87581         0.000466     -0.000083      0.000095
      1.43930     14.18932      4.01084         0.000076      0.000094     -0.000197
      6.24736      9.16024      0.20375         0.000268      0.000229      0.000233
      4.51404      2.93671      8.85449        -0.000138      0.000216      0.000053
      3.67762      6.22940      7.81198        -0.000035      0.000145     -0.000303
      4.29144      5.63440     11.37017        -0.000211     -0.000074     -0.000426
      3.61524      4.49136      1.58590        -0.000336     -0.000153     -0.000289
      1.36411      3.73735      9.94167        -0.000172     -0.000097     -0.000304
      1.03952      6.97112     16.38371        -0.000268     -0.000229     -0.000233
      4.71753      4.07056     15.38262        -0.000379      0.000062     -0.000130
      4.08537      7.80856     14.71165        -0.000466      0.000083     -0.000095
      3.90318      3.44674      5.34786        -0.000455      0.000059     -0.000508
      1.31566      5.26567     13.26200         0.000162     -0.000299     -0.000149
      0.69624      5.36867      6.67206        -0.000242     -0.000245     -0.000294
      0.80289      3.52009      3.47559        -0.000025      0.000558     -0.000012
      5.84758      1.94204     12.57661        -0.000076     -0.000094      0.000197
      0.91807      7.16102      9.85879        -0.000438     -0.000050     -0.000070
      1.11663      1.94424      6.96609        -0.000342      0.000256     -0.000017
      4.27280      0.80458      2.32425        -0.000069     -0.000096     -0.000076
      5.85094      7.04315      3.48767         0.000059      0.000353     -0.000072
      1.20309      1.50496      0.58760        -0.000060     -0.000204     -0.000133
      3.50798      1.12675     11.25342         0.000085      0.000187      0.000118
      2.13094      7.61474      4.86980        -0.000084     -0.000095     -0.000672
      5.15594      8.51663     11.71765         0.000084      0.000095      0.000672
      3.77890     15.00462      5.33404        -0.000085     -0.000187     -0.000118
 -----------------------------------------------------------------------------------
    total drift:                                0.000000      0.000000     -0.000000
```

Strain 3 is ε₃ = 1%.

```
point 1
DAV:  12    -0.932102485622E+03   -0.25351E-05   -0.85328E-06  1848   0.141E-02
   1 F= -.93210249E+03 E0= -.93210249E+03  d E =-.163751E-51
  in kB      -4.40844    -4.46979   -12.61693     0.39652     0.09579     1.06043
  largest force 239.5 meV/Å
point 2
DAV:  11    -0.932140238486E+03    0.11504E-05   -0.53171E-06  1664   0.123E-02
   1 F= -.93214024E+03 E0= -.93214024E+03  d E =-.140367E-62
  in kB      -2.10025    -2.17535    -3.33922    -0.08411    -0.06655     0.63990
  largest force 35.8 meV/Å
point 3
DAV:  10    -0.932137710388E+03    0.13725E-05   -0.18650E-05  2464   0.192E-02
   1 F= -.93213771E+03 E0= -.93213771E+03  d E =-.189523E-72
  in kB      -1.58586    -2.28818    -3.56178     0.05362    -0.25695     0.22615
  largest force 65.4 meV/Å
point 4
DAV:  10    -0.932142309285E+03    0.95341E-06   -0.10070E-05  2016   0.134E-02
   1 F= -.93214231E+03 E0= -.93214231E+03  d E =-.151821E-79
  in kB      -2.03008    -2.27113    -4.00512    -0.00460    -0.09144     0.60651
  largest force 5.9 meV/Å
point 5
DAV:  14    -0.932142502670E+03   -0.58106E-07   -0.57877E-07  1072   0.703E-03
   1 F= -.93214250E+03 E0= -.93214250E+03  d E =-.816870E-85
  in kB      -2.03762    -2.33766    -4.09032    -0.05380    -0.11757     0.57525
  largest force 3.5 meV/Å
point 6
DAV:  14    -0.932142501781E+03   -0.36092E-07   -0.47281E-07  1040   0.749E-03
   1 F= -.93214250E+03 E0= -.93214250E+03  d E =-.207620E-87
  in kB      -2.04550    -2.33430    -4.10835    -0.03550    -0.12965     0.56024
  largest force 2.3 meV/Å
point 7
DAV:  14    -0.932142511373E+03   -0.31861E-07   -0.30734E-07  1056   0.506E-03
   1 F= -.93214251E+03 E0= -.93214251E+03  d E =-.765873E-88
  in kB      -2.04015    -2.33934    -4.09921    -0.04787    -0.11807     0.56537
  largest force 1.8 meV/Å
point 8
DAV:  14    -0.932142511493E+03   -0.18372E-08   -0.26301E-08  1048   0.158E-03
   1 F= -.93214251E+03 E0= -.93214251E+03  d E =-.314305E-88
  in kB      -2.04201    -2.34120    -4.10115    -0.04777    -0.11809     0.56536
  largest force 1.8 meV/Å
```

The last point's cell, positions and forces are:

```
  volume of cell :     1503.91
      direct lattice vectors                 reciprocal lattice vectors
     6.133026400 -0.001766300  0.002619800     0.163051849 -0.006518547 -0.004889985
     0.585073200 14.636619000 -0.002499500     0.000022567  0.068319731 -0.006768034
     0.568777200  1.659454200 16.753210100    -0.000025494  0.000011212  0.059689808

 POSITION                                       TOTAL-FORCE (eV/Angst)
 -----------------------------------------------------------------------------------
      3.97351     13.91356     15.83073         0.000077     -0.000214     -0.000048
      2.23896     10.02107      0.56380         0.000048     -0.000108     -0.000035
      6.92875     14.83959     14.00357         0.000000     -0.000104     -0.000024
      5.41612      8.98521      2.38265        -0.000049     -0.000039     -0.000132
      5.25269     10.65832      5.56628         0.000093     -0.000028     -0.000003
      1.09433     12.80928     11.05404         0.000104     -0.000102     -0.000052
      5.04792      6.27324     16.18953        -0.000048      0.000108      0.000035
      3.31337      2.38075      0.92260        -0.000077      0.000214      0.000048
      1.87076      7.30909     14.37068         0.000049      0.000039      0.000132
      0.35812      1.45471      2.74976        -0.000000      0.000104      0.000024
      6.19254      3.48502      5.69929        -0.000104      0.000102      0.000052
      2.03419      5.63599     11.18706        -0.000093      0.000028      0.000003
      1.85491     11.03902      7.54297        -0.000052     -0.000392     -0.000266
      4.53745     12.28538      9.07319        -0.000064     -0.000404     -0.000488
      2.74943      4.00893      7.68014         0.000064      0.000404      0.000488
      5.43197      5.25529      9.21036         0.000052      0.000392      0.000266
      3.58956     10.02574      8.86750         0.000118     -0.000303     -0.000249
      2.76278     13.31532      7.79455         0.000278     -0.000193     -0.000018
      3.36022     12.82846     11.32243         0.000090     -0.000053      0.000106
      2.57318     12.18821      1.20550         0.000228     -0.000538     -0.000216
      6.56903     10.88919     10.00973         0.000169     -0.000044     -0.000020
      6.07463     14.74570     16.12620        -0.000008     -0.000016      0.000019
      3.65205     11.74820     15.19141         0.000105     -0.000055     -0.000238
      3.00536     15.43480     14.40058         0.000013     -0.000076      0.000148
      2.98783     10.59130      5.29913        -0.000179      0.000161      0.000197
      6.46365     12.73689     13.21401         0.000171     -0.000118      0.000202
      5.91221     12.50154      6.72097         0.000158     -0.000212      0.000125
      5.97167     10.96431      3.40424         0.000121     -0.000114     -0.000215
      1.44700      9.15787     13.21370        -0.000212     -0.000055      0.000290
      6.14874     14.31400      9.70844         0.000172     -0.000142      0.000074
      6.35730      9.07281      6.81518         0.000256      0.000255     -0.000044
      3.19649      8.44806      1.93256         0.000123     -0.000409     -0.000174
      1.43141     14.37064      4.05462        -0.000039     -0.000004     -0.000169
      6.24627      9.26709      0.26517         0.000116     -0.000124     -0.000221
      4.52410      2.97899      8.95878        -0.000278      0.000193      0.000018
      3.69731      6.26857      7.88583        -0.000118      0.000303      0.000249
      4.29905      5.70300     11.45421         0.000179     -0.000161     -0.000197
      3.63483      4.54611      1.56192        -0.000105      0.000055      0.000238
      1.37467      3.79276     10.03236        -0.000158      0.000212     -0.000125
      1.04061      7.02722     16.48816        -0.000116      0.000124      0.000221
      4.71370      4.10610     15.54783        -0.000228      0.000538      0.000216
      4.09038      7.84625     14.82077        -0.000123      0.000409      0.000174
      3.92666      3.46585      5.43090        -0.000090      0.000053     -0.000106
      1.31521      5.33000     13.34909        -0.000121      0.000114      0.000215
      0.71785      5.40512      6.74360        -0.000169      0.000044      0.000020
      0.82323      3.55741      3.53932        -0.000171      0.000118     -0.000202
      5.85547      1.92367     12.69872         0.000039      0.000004      0.000169
      0.92958      7.22149      9.93815        -0.000256     -0.000255      0.000044
      1.13814      1.98031      7.04489        -0.000172      0.000142     -0.000074
      4.28152      0.85951      2.35275        -0.000013      0.000076     -0.000148
      5.83988      7.13644      3.53963         0.000212      0.000055     -0.000290
      1.21225      1.54861      0.62713         0.000008      0.000016     -0.000019
      3.52260      1.12419     11.35567         0.000518      0.000499      0.001631
      2.09316      7.70447      4.95174         0.000316      0.000561      0.000305
      5.19372      8.58984     11.80159        -0.000316     -0.000561     -0.000305
      3.76428     15.17011      5.39766        -0.000518     -0.000499     -0.001631
 -----------------------------------------------------------------------------------
    total drift:                               -0.000000      0.000000      0.000000
```

Strain 3 reversed is ε₃ = −1%.

```
point 1
DAV:  11    -0.932097797201E+03    0.23076E-05   -0.14016E-05  2184   0.272E-02
   1 F= -.93209780E+03 E0= -.93209780E+03  d E =-.872331E-59
  in kB       2.94423     2.77718    11.86310    -0.38313    -0.06537    -1.35149
  largest force 259.4 meV/Å
point 2
DAV:  11    -0.932137614897E+03   -0.68283E-06   -0.87687E-06  1848   0.120E-02
   1 F= -.93213761E+03 E0= -.93213761E+03  d E =-.885593E-83
  in kB       0.28777     0.48329     2.49073    -0.05750     0.17807    -0.77850
  largest force 20.5 meV/Å
point 3
DAV:  10    -0.932138366834E+03    0.27222E-06   -0.18135E-06  1440   0.106E-02
   1 F= -.93213837E+03 E0= -.93213837E+03  d E =-.202912E-85
  in kB       0.38200     0.61838     3.05041    -0.02418     0.33497    -0.66003
  largest force 10.6 meV/Å
point 4
DAV:   8    -0.932138619550E+03    0.12830E-05   -0.15619E-05  2200   0.216E-02
   1 F= -.93213862E+03 E0= -.93213862E+03  d E =-.212028E-83
  in kB       0.48696     0.65249     3.10119     0.02789     0.28588    -0.67865
  largest force 3.0 meV/Å
point 5
DAV:  14    -0.932138616601E+03   -0.53406E-07   -0.42924E-07  1048   0.601E-03
   1 F= -.93213862E+03 E0= -.93213862E+03  d E =-.519146E-82
  in kB       0.42399     0.59484     3.00820     0.01845     0.27585    -0.67398
  largest force 4.2 meV/Å
point 6
DAV:  14    -0.932138635520E+03   -0.65163E-07   -0.46420E-07  1056   0.679E-03
   1 F= -.93213864E+03 E0= -.93213864E+03  d E =-.985419E-82
  in kB       0.40235     0.61630     2.97348     0.01630     0.26723    -0.68547
  largest force 3.5 meV/Å
point 7
DAV:  14    -0.932138636831E+03   -0.11871E-07   -0.21578E-07  1040   0.421E-03
   1 F= -.93213864E+03 E0= -.93213864E+03  d E =-.987345E-82
  in kB       0.42548     0.60588     3.00282     0.02795     0.27674    -0.68098
  largest force 3.0 meV/Å
point 8
DAV:  14    -0.932138636907E+03   -0.52678E-08   -0.19211E-08  1056   0.128E-03
   1 F= -.93213864E+03 E0= -.93213864E+03  d E =-.114758E-81
  in kB       0.42557     0.60604     3.00302     0.02794     0.27683    -0.68093
  largest force 1.5 meV/Å
```

The last point's cell, positions and forces are:

```
  volume of cell :     1474.12
      direct lattice vectors                 reciprocal lattice vectors
     6.133026400 -0.001766300  0.002568000     0.163051849 -0.006518547 -0.004988772
     0.585073200 14.636619000 -0.002450100     0.000022567  0.068319731 -0.006904762
     0.568777200  1.659454200 16.421463300    -0.000025495  0.000011213  0.060895663

 POSITION                                       TOTAL-FORCE (eV/Angst)
 -----------------------------------------------------------------------------------
      3.98989     13.91308     15.52688         0.000123      0.000470      0.000210
      2.22715      9.98585      0.50269         0.000025     -0.000557     -0.000077
      6.93537     14.85879     13.75168        -0.000088      0.000077      0.000409
      5.41196      8.94215      2.26703         0.000222     -0.000234     -0.000394
      5.23736     10.62897      5.41597        -0.000028      0.000127     -0.000089
      1.10481     12.81497     10.83237        -0.000135     -0.000173      0.000284
      5.05973      6.30846     15.91889        -0.000025      0.000557      0.000077
      3.29699      2.38123      0.89470        -0.000123     -0.000470     -0.000210
      1.87492      7.35216     14.15455        -0.000222      0.000234      0.000394
      0.35151      1.43552      2.66990         0.000088     -0.000077     -0.000409
      6.18207      3.47934      5.58921         0.000135      0.000173     -0.000284
      2.04952      5.66534     11.00561         0.000028     -0.000127      0.000089
      1.84025     11.02082      7.38443        -0.000395     -0.000251     -0.001035
      4.54208     12.27233      8.87976        -0.001210     -0.000740     -0.000400
      2.74480      4.02198      7.54183         0.001210      0.000740      0.000400
      5.44663      5.27349      9.03715         0.000395      0.000251      0.001035
      3.59077     10.01110      8.69177        -0.000317     -0.000032     -0.000281
      2.74962     13.29451      7.61787         0.000075     -0.000056     -0.000064
      3.36733     12.82477     11.12098        -0.000175     -0.000402      0.000034
      2.55580     12.13127      1.21341         0.000122     -0.000388      0.000299
      6.57480     10.88429      9.81644        -0.000075      0.000270     -0.000242
      6.07756     14.75433     15.86955         0.000192      0.000133      0.000004
      3.67648     11.76771     14.82069         0.000305      0.000039     -0.000710
      3.01277     15.46010     14.13154         0.000149     -0.000035      0.000231
      2.97425     10.57215      5.13479        -0.000222      0.000079     -0.000436
      6.47345     12.75202     12.98575        -0.000126     -0.000026      0.000055
      5.89986     12.48401      6.54376        -0.000631     -0.000171      0.000143
      5.95850     10.93298      3.26020         0.000302     -0.000802      0.000275
      1.44029      9.18489     12.98104        -0.000405      0.000555      0.000823
      6.14796     14.31292      9.49254        -0.000103     -0.000392     -0.000179
      6.34951      9.05307      6.66617        -0.000317     -0.000033      0.000019
      3.19511      8.38366      1.82815        -0.000144     -0.000059     -0.000038
      1.44061     14.35495      3.96823        -0.000014      0.000016      0.000003
      6.24610      9.23128      0.15420        -0.000005     -0.000390     -0.000119
      4.53725      2.99980      8.80371        -0.000075      0.000056      0.000064
      3.69610      6.28320      7.72981         0.000317      0.000032      0.000281
      4.31262      5.72215     11.28679         0.000222     -0.000079      0.000436
      3.61040      4.52660      1.60089        -0.000305     -0.000039      0.000710
      1.38702      3.81030      9.87782         0.000631      0.000171     -0.000143
      1.04078      7.06303     16.26738         0.000005      0.000390      0.000119
      4.73107      4.16304     15.20818        -0.000122      0.000388     -0.000299
      4.09176      7.91064     14.59344         0.000144      0.000059      0.000038
      3.91955      3.46953      5.30060         0.000175      0.000402     -0.000034
      1.32838      5.36132     13.16138        -0.000302      0.000802     -0.000275
      0.71208      5.41002      6.60515         0.000075     -0.000270      0.000242
      0.81343      3.54229      3.43584         0.000126      0.000026     -0.000055
      5.84627      1.93936     12.45335         0.000014     -0.000016     -0.000003
      0.93737      7.24124      9.75541         0.000317      0.000033     -0.000019
      1.13891      1.98138      6.92904         0.000103      0.000392      0.000179
      4.27411      0.83421      2.29004        -0.000149      0.000035     -0.000231
      5.84659      7.10942      3.44055         0.000405     -0.000555     -0.000823
      1.20932      1.53998      0.55203        -0.000192     -0.000133     -0.000004
      4.09161     15.75888     11.12911         0.000152      0.000153      0.000191
      2.12786      7.69214      4.81626        -0.000090      0.000246     -0.000642
      5.15901      8.60217     11.60532         0.000090     -0.000246      0.000642
      3.19527      0.53543      5.29247        -0.000152     -0.000153     -0.000191
 -----------------------------------------------------------------------------------
    total drift:                                0.000000      0.000000     -0.000000
```

Strain 4 is ε₄ = 1.5%.

```
point 1
DAV:  11    -0.932111352544E+03   -0.11678E-05   -0.27665E-05  2848   0.245E-02
   1 F= -.93211135E+03 E0= -.93211135E+03  d E =-.277448E-20
  in kB       0.28541    -0.87220    -0.57414    -1.73176    -6.59355     0.46962
  largest force 223.8 meV/Å
point 2
DAV:  10    -0.932144191845E+03   -0.39614E-06   -0.18075E-05  2384   0.161E-02
   1 F= -.93214419E+03 E0= -.93214419E+03  d E =-.490552E-62
  in kB      -0.41338    -0.64381    -1.00413     0.16026    -1.57168    -0.02225
  largest force 21.6 meV/Å
point 3
DAV:  10    -0.932145352291E+03   -0.34148E-06   -0.11345E-05  1744   0.156E-02
   1 F= -.93214535E+03 E0= -.93214535E+03  d E =-.327912E-66
  in kB      -0.26581    -0.61441    -1.05941     0.21234    -1.74962    -0.10366
  largest force 15.1 meV/Å
point 4
DAV:   9    -0.932145586292E+03   -0.15427E-05   -0.22121E-05  2200   0.202E-02
   1 F= -.93214559E+03 E0= -.93214559E+03  d E =-.296605E-69
  in kB      -0.30011    -0.72182    -1.02801     0.16171    -1.76665    -0.08758
  largest force 10.3 meV/Å
point 5
DAV:  14    -0.932145787661E+03   -0.69802E-07   -0.66073E-07  1144   0.683E-03
   1 F= -.93214579E+03 E0= -.93214579E+03  d E =-.612253E-73
  in kB      -0.30584    -0.67391    -1.02377     0.11117    -1.72697    -0.05114
  largest force 4.4 meV/Å
point 6
DAV:  14    -0.932145944839E+03   -0.57898E-07   -0.83068E-07  1056   0.841E-03
   1 F= -.93214594E+03 E0= -.93214594E+03  d E =-.474951E-81
  in kB      -0.26988    -0.65635    -1.00393     0.15229    -1.66888    -0.07058
  largest force 2.2 meV/Å
point 7
DAV:  14    -0.932145945059E+03    0.31323E-08   -0.52449E-08  1056   0.206E-03
   1 F= -.93214595E+03 E0= -.93214595E+03  d E =-.698023E-86
  in kB      -0.27333    -0.66010    -1.00742     0.15225    -1.66885    -0.07050
  largest force 1.6 meV/Å
```

The last point's cell, positions and forces are:

```
  volume of cell :     1488.93
      direct lattice vectors                 reciprocal lattice vectors
     6.133026400 -0.001746800  0.002580700     0.163051850 -0.006481870 -0.004890271
     0.585073200 14.636600400  0.107299800     0.000022567  0.068374846 -0.007348526
     0.568777200  1.783859200 16.599782600    -0.000025495 -0.000440962  0.060290013

 POSITION                                       TOTAL-FORCE (eV/Angst)
 -----------------------------------------------------------------------------------
      3.94652     14.04314     15.77619         0.000165     -0.000272     -0.000091
      2.19981     10.01821      0.62247        -0.000326      0.000417     -0.000410
      6.89762     14.95417     13.97194        -0.000648     -0.000558     -0.000305
      5.38492      8.99290      2.41848        -0.000360      0.000637      0.000101
      5.22944     10.70092      5.58231        -0.000112      0.000274      0.000117
      1.08245     12.88310     11.04790         0.000162     -0.000051      0.000145
      5.08707      6.40050     16.08720         0.000326     -0.000417      0.000410
      3.34036      2.37557      0.93347        -0.000165      0.000272      0.000091
      1.90196      7.42582     14.29119         0.000360     -0.000637     -0.000101
      0.38926      1.46454      2.73773         0.000648      0.000558      0.000305
      6.20442      3.53562      5.66176        -0.000162      0.000051     -0.000145
      2.05743      5.71779     11.12735         0.000112     -0.000274     -0.000117
      1.83523     11.08943      7.55630        -0.000846     -0.000556     -0.000413
      4.52262     12.34423      9.07822        -0.000817     -0.000492     -0.000228
      2.76426      4.07448      7.63144         0.000817      0.000492      0.000228
      5.45165      5.32929      9.15337         0.000846      0.000556      0.000413
      3.57836     10.08069      8.87328        -0.000647     -0.000333     -0.000499
      2.73935     13.36619      7.80961        -0.000586      0.000221     -0.000040
      3.34646     12.88532     11.32683        -0.000135      0.000821     -0.000379
      2.52786     12.17610      1.29465        -0.000411     -0.000078      0.000054
      6.55792     10.95939     10.00884        -0.000804      0.000297     -0.000318
      6.04289     14.87228     16.09397        -0.000401      0.000143     -0.000028
      3.63350     11.88544     15.10938        -0.000925     -0.000070     -0.000343
      2.97038     15.57063     14.35825        -0.000628      0.000017     -0.000210
      2.96608     10.64930      5.31030        -0.000764     -0.000536      0.000210
      6.44986     12.83864     13.20702        -0.001198      0.000624     -0.000147
      5.89146     12.54927      6.72520        -0.000709     -0.000285     -0.000203
      5.94169     10.98454      3.41543        -0.000278     -0.000207     -0.000172
      1.47124      9.25869     13.11692         0.000950     -0.000021      0.000009
      6.13081     14.37891      9.69994        -0.000951     -0.000404     -0.000108
      6.34032      9.12385      6.83243        -0.000673     -0.000014     -0.000549
      3.16856      8.43591      1.97107        -0.000581     -0.000110      0.000032
      1.48627     14.38871      4.14996        -0.000118     -0.000278     -0.000654
      6.21529      9.25870      0.30065        -0.000389     -0.000366     -0.000037
      4.54753      3.05253      8.90006         0.000586     -0.000221      0.000040
      3.70851      6.33802      7.83639         0.000647      0.000333      0.000499
      4.32080      5.76941     11.39937         0.000764      0.000536     -0.000210
      3.65337      4.53327      1.60028         0.000925      0.000070      0.000343
      1.39541      3.86944      9.98446         0.000709      0.000285      0.000203
      1.07159      7.16001     16.40901         0.000389      0.000366      0.000037
      4.75902      4.24262     15.41502         0.000411      0.000078     -0.000054
      4.11831      7.98280     14.73859         0.000581      0.000110     -0.000032
      3.94042      3.53339      5.38283         0.000135     -0.000821      0.000379
      1.34519      5.43418     13.29423         0.000278      0.000207      0.000172
      0.72896      5.45933      6.70083         0.000804     -0.000297      0.000318
      0.83702      3.58008      3.50264         0.001198     -0.000624      0.000147
      5.80061      2.03000     12.55970         0.000118      0.000278      0.000654
      0.94656      7.29486      9.87723         0.000673      0.000014      0.000549
      1.15607      2.03980      7.00972         0.000951      0.000404      0.000108
      4.31649      0.84809      2.35141         0.000628     -0.000017      0.000210
      5.81564      7.16002      3.59275        -0.000950      0.000021     -0.000009
      1.24399      1.54643      0.61569         0.000401     -0.000143      0.000028
      4.06647     15.82532     11.33407        -0.001196     -0.000857     -0.000698
      2.09504      7.76282      4.96195        -0.000443      0.000168     -0.000290
      5.19183      8.65590     11.74771         0.000443     -0.000168      0.000290
      3.22041      0.59339      5.37559         0.001196      0.000857      0.000698
 -----------------------------------------------------------------------------------
    total drift:                                0.000000      0.000000      0.000000
```

Strain 4 reversed is ε₄ = −1.5%.

```
point 1
DAV:  11    -0.932110353689E+03   -0.24642E-05   -0.25348E-05  2640   0.256E-02
   1 F= -.93211035E+03 E0= -.93211035E+03  d E =-.210789E-71
  in kB      -1.85440    -0.77175    -0.83404     1.75518     6.67269    -0.44843
  largest force 212.7 meV/Å
point 2
DAV:  10    -0.932143763831E+03    0.54816E-06   -0.13739E-05  2112   0.182E-02
   1 F= -.93214376E+03 E0= -.93214376E+03  d E =-.873010E-74
  in kB      -1.28891    -1.10694    -0.48111    -0.22679     1.53683    -0.08599
  largest force 20.6 meV/Å
point 3
DAV:   9    -0.932144664770E+03    0.50837E-06   -0.22636E-05  2408   0.195E-02
   1 F= -.93214466E+03 E0= -.93214466E+03  d E =-.240063E-78
  in kB      -1.41837    -1.08537    -0.22868    -0.23907     1.77416     0.11529
  largest force 19.1 meV/Å
point 4
DAV:   9    -0.932145551634E+03    0.58841E-06   -0.55648E-06  1528   0.155E-02
   1 F= -.93214555E+03 E0= -.93214555E+03  d E =-.346982E-83
  in kB      -1.43940    -1.22107    -0.37275    -0.16667     1.86713    -0.03058
  largest force 8.5 meV/Å
point 5
DAV:  14    -0.932145995028E+03   -0.63043E-07   -0.42570E-07  1152   0.638E-03
   1 F= -.93214600E+03 E0= -.93214600E+03  d E =-.224609E-87
  in kB      -1.41284    -1.21981    -0.42293    -0.18035     1.72810    -0.01232
  largest force 4.2 meV/Å
point 6
DAV:  14    -0.932146375177E+03   -0.48611E-07   -0.35160E-07  1160   0.599E-03
   1 F= -.93214638E+03 E0= -.93214638E+03  d E =-.144000E-88
  in kB      -1.41463    -1.19201    -0.44423    -0.20429     1.58405     0.02324
  largest force 3.1 meV/Å
point 7
DAV:  14    -0.932146677996E+03   -0.14408E-06   -0.10439E-06  1232   0.850E-03
   1 F= -.93214668E+03 E0= -.93214668E+03  d E =-.700832E-89
  in kB      -1.45064    -1.17946    -0.48501    -0.26237     1.35741     0.06981
  largest force 5.8 meV/Å
point 8
DAV:  14    -0.932146730583E+03   -0.14856E-06   -0.81178E-07  1088   0.790E-03
   1 F= -.93214673E+03 E0= -.93214673E+03  d E =-.834953E-89
  in kB      -1.44097    -1.19684    -0.45582    -0.23539     1.48634     0.05033
  largest force 2.4 meV/Å
point 9
DAV:  14    -0.932146754147E+03   -0.45875E-07   -0.49301E-07  1048   0.686E-03
   1 F= -.93214675E+03 E0= -.93214675E+03  d E =-.134810E-88
  in kB      -1.46552    -1.22740    -0.46046    -0.23948     1.47052     0.05721
  largest force 3.8 meV/Å
point 10
DAV:  14    -0.932146754324E+03   -0.34743E-08   -0.25982E-08  1032   0.159E-03
   1 F= -.93214675E+03 E0= -.93214675E+03  d E =-.124865E-88
  in kB      -1.46551    -1.22676    -0.45983    -0.23949     1.47051     0.05693
  largest force 3.5 meV/Å
```

The last point's cell, positions and forces are:

```
  volume of cell :     1488.93
      direct lattice vectors                 reciprocal lattice vectors
     6.133026400 -0.001785800  0.002607100     0.163051849 -0.006555957 -0.004988054
     0.585073200 14.636637600 -0.112249400     0.000022568  0.068272304 -0.006323672
     0.568777200  1.535049200 16.574890800    -0.000025494  0.000463389  0.060290182

 POSITION                                       TOTAL-FORCE (eV/Angst)
 -----------------------------------------------------------------------------------
      4.04927     13.77744     15.59188        -0.000040     -0.000164      0.000147
      2.29541      9.98099      0.44941        -0.000043      0.000130      0.000074
      6.99738     14.74080     13.79577         0.000141      0.000292      0.000127
      5.47072      8.93045      2.23429        -0.000014      0.000050     -0.000226
      5.27951     10.58935      5.40183         0.000557     -0.000277      0.000213
      1.13711     12.74427     10.84361         0.000004     -0.000282     -0.000210
      4.99147      6.18891     16.01584         0.000043     -0.000130     -0.000074
      3.23761      2.39246      0.87336         0.000040      0.000164     -0.000147
      1.81615      7.23946     14.23095         0.000014     -0.000050      0.000226
      0.28950      1.42910      2.66948        -0.000141     -0.000292     -0.000127
      6.14977      3.42563      5.62164        -0.000004      0.000282      0.000210
      2.00737      5.58055     11.06342        -0.000557      0.000277     -0.000213
      1.87710     10.97627      7.37583        -0.003209     -0.000244     -0.001428
      4.57808     12.22016      8.87678        -0.001762     -0.000743     -0.001005
      2.70880      3.94974      7.58847         0.001762      0.000743      0.001005
      5.40978      5.19363      9.08942         0.003209      0.000244      0.001428
      3.62164      9.96178      8.68762        -0.000261      0.000512     -0.000595
      2.79072     13.24841      7.60536         0.000488      0.000956      0.003011
      3.40185     12.77275     11.11883        -0.000175     -0.000210      0.000503
      2.63248     12.13434      1.13446         0.000624      0.000035      0.000208
      6.60474     10.81883      9.81908        -0.000030     -0.000112     -0.000269
      6.14178     14.62057     15.91437         0.000160     -0.000419      0.000225
      3.72567     11.62578     14.90803        -0.000265     -0.000370     -0.000448
      3.07908     15.32069     14.18803         0.000049     -0.000251      0.000009
      3.01437     10.51885      5.12559        -0.000843     -0.000338      0.000196
      6.51274     12.65029     12.99995         0.000204      0.000416      0.000016
      5.93815     12.44118      6.54047         0.000210     -0.000223      0.000230
      6.00928     10.91141      3.25070         0.000934     -0.000447      0.000069
      1.38524      9.08639     13.07480         0.000207      0.000414      0.000931
      6.18536     14.25384      9.50983         0.000082     -0.000023      0.000019
      6.38442      9.00585      6.65326        -0.000088      0.000384      0.000087
      3.25187      8.38722      1.79368        -0.000343      0.000304      0.000124
      1.35336     14.33788      3.85724        -0.000318      0.000420     -0.000138
      6.30592      9.23485      0.12211         0.000129      0.000730     -0.000258
      4.49616      2.92149      8.85989        -0.000488     -0.000956     -0.003011
      3.66524      6.20812      7.77763         0.000261     -0.000512      0.000595
      4.27251      5.65105     11.33965         0.000843      0.000338     -0.000196
      3.56121      4.54412      1.55721         0.000265      0.000370      0.000448
      1.34872      3.72872      9.92478        -0.000210      0.000223     -0.000230
      0.98096      6.93506     16.34314        -0.000129     -0.000730      0.000258
      4.65440      4.03556     15.33079        -0.000624     -0.000035     -0.000208
      4.03500      7.78268     14.67157         0.000343     -0.000304     -0.000124
      3.88502      3.39715      5.34642         0.000175      0.000210     -0.000503
      1.27760      5.25849     13.21454        -0.000934      0.000447     -0.000069
      0.68214      5.35107      6.64617         0.000030      0.000112      0.000269
      0.77413      3.51961      3.46529        -0.000204     -0.000416     -0.000016
      5.93352      1.83202     12.60801         0.000318     -0.000420      0.000138
      0.90245      7.16405      9.81199         0.000088     -0.000384     -0.000087
      1.10151      1.91607      6.95541        -0.000082      0.000023     -0.000019
      4.20779      0.84921      2.27722        -0.000049      0.000251     -0.000009
      5.90163      7.08351      3.39045        -0.000207     -0.000414     -0.000931
      1.14510      1.54933      0.55088        -0.000160      0.000419     -0.000225
      3.57388      1.06290     11.28127        -0.000332     -0.000918     -0.001315
      2.14953      7.63893      4.81639         0.000447     -0.000078     -0.000166
      5.13735      8.53097     11.64886        -0.000447      0.000078      0.000166
      3.71300     15.10700      5.18397         0.000332      0.000918      0.001315
 -----------------------------------------------------------------------------------
    total drift:                                0.000000      0.000000     -0.000000
```

Strain 5 is ε₅ = 1.5%.

```
point 1
DAV:  12    -0.932110930524E+03   -0.50384E-06   -0.24960E-05  2464   0.148E-02
   1 F= -.93211093E+03 E0= -.93211093E+03  d E =-.163441E-62
  in kB      -2.56681    -2.79265     1.12157     1.02925     0.45187    -6.60258
  largest force 148.2 meV/Å
point 2
DAV:  11    -0.932137349038E+03   -0.13145E-05   -0.13778E-05  2048   0.142E-02
   1 F= -.93213735E+03 E0= -.93213735E+03  d E =-.220859E-74
  in kB      -0.43127    -0.61729     0.26441     0.11917    -0.08876    -2.23643
  largest force 21.2 meV/Å
point 3
DAV:   9    -0.932138349538E+03    0.11059E-05   -0.72422E-06  1696   0.201E-02
   1 F= -.93213835E+03 E0= -.93213835E+03  d E =-.247977E-80
  in kB      -0.35794    -0.50087     0.21833     0.15763    -0.07958    -2.66428
  largest force 9.8 meV/Å
point 4
DAV:   9    -0.932138543016E+03   -0.23884E-06   -0.12078E-05  1896   0.133E-02
   1 F= -.93213854E+03 E0= -.93213854E+03  d E =-.200365E-84
  in kB      -0.48740    -0.63341     0.18858     0.19035    -0.07592    -2.68930
  largest force 4.7 meV/Å
point 5
DAV:  14    -0.932138535907E+03   -0.39752E-07   -0.43635E-07  1048   0.628E-03
   1 F= -.93213854E+03 E0= -.93213854E+03  d E =-.887689E-88
  in kB      -0.47065    -0.62088     0.21155     0.16191    -0.06685    -2.65885
  largest force 3.6 meV/Å
point 6
DAV:  14    -0.932138555863E+03   -0.25499E-07   -0.27133E-07  1048   0.455E-03
   1 F= -.93213856E+03 E0= -.93213856E+03  d E =-.124714E-89
  in kB      -0.46129    -0.61783     0.20319     0.15804    -0.08272    -2.65112
  largest force 1.4 meV/Å
point 7
DAV:  14    -0.932138555973E+03   -0.41946E-08   -0.26080E-08  1056   0.152E-03
   1 F= -.93213856E+03 E0= -.93213856E+03  d E =-.144466E-90
  in kB      -0.46075    -0.61737     0.20374     0.15808    -0.08274    -2.65120
  largest force 1.6 meV/Å
```

The last point's cell, positions and forces are:

```
  volume of cell :     1488.93
      direct lattice vectors                 reciprocal lattice vectors
     6.133045900 -0.001766300  0.048591600     0.163098064 -0.006518547 -0.006162120
     0.585054600 14.636619000  0.001913200     0.000073839  0.068319731 -0.006836268
     0.693182200  1.659454200 16.591602500    -0.000477672  0.000011213  0.060290289

 POSITION                                       TOTAL-FORCE (eV/Angst)
 -----------------------------------------------------------------------------------
      4.09634     13.91397     15.71503         0.000078      0.000015      0.000213
      2.23734      9.99861      0.55890        -0.000070      0.000120      0.000262
      7.04494     14.84987     13.93417        -0.000010     -0.000084      0.000110
      5.42401      8.95433      2.37855         0.000241     -0.000091      0.000000
      5.29954     10.63636      5.54544        -0.000171      0.000025     -0.000049
      1.17015     12.82487     10.95153        -0.000063     -0.000033      0.000114
      5.17395      6.29569     16.08320         0.000070     -0.000120     -0.000262
      3.31494      2.38034      0.92707        -0.000078     -0.000015     -0.000213
      1.98727      7.33998     14.26356        -0.000241      0.000091     -0.000000
      0.36635      1.44443      2.70794         0.000010      0.000084     -0.000110
      6.24114      3.46944      5.69058         0.000063      0.000033     -0.000114
      2.11174      5.65795     11.09666         0.000171     -0.000025      0.000049
      1.90556     11.02324      7.49759        -0.000146     -0.000484     -0.000138
      4.60207     12.28145      9.00769         0.000080     -0.000015     -0.000066
      2.80921      4.01285      7.63442        -0.000080      0.000015      0.000066
      5.50572      5.27107      9.14452         0.000146      0.000484      0.000138
      3.65351     10.02449      8.82533         0.000113      0.000273      0.000273
      2.81566     13.29687      7.72760        -0.000261      0.000139     -0.000139
      3.43053     12.85134     11.23950        -0.000087     -0.000337      0.000084
      2.54842     12.15636      1.23812         0.000131      0.000221      0.000061
      6.63249     10.89750      9.97215        -0.000035     -0.000040      0.000121
      6.18322     14.76018     16.05072         0.000368      0.000224      0.000246
      3.79571     11.75776     15.03839         0.000476     -0.000190      0.000603
      3.12208     15.44194     14.29644         0.000091     -0.000073      0.000229
      3.03968     10.56406      5.26193        -0.000014      0.000372     -0.000519
      6.55169     12.75204     13.15700         0.000383     -0.000257      0.000066
      5.97200     12.48748      6.68027        -0.000185      0.000211     -0.000038
      6.00751     10.93327      3.38134         0.000264      0.000027      0.000228
      1.57424      9.17853     13.08958        -0.000282     -0.000171     -0.000069
      6.21946     14.31730      9.64674        -0.000151     -0.000086      0.000153
      6.40438      9.05963      6.80055         0.000010      0.000014      0.000071
      3.20546      8.41528      1.91013        -0.000054      0.000295      0.000346
      1.42667     14.36690      4.02637        -0.000209      0.000225      0.000346
      6.25833      9.23509      0.26476         0.000025     -0.000106      0.000038
      4.59562      2.99744      8.91451         0.000261     -0.000139      0.000139
      3.75777      6.26981      7.81678        -0.000113     -0.000273     -0.000273
      4.37160      5.73024     11.38017         0.000014     -0.000372      0.000519
      3.61557      4.53655      1.60372        -0.000476      0.000190     -0.000603
      1.43929      3.80682      9.96183         0.000185     -0.000211      0.000038
      1.15295      7.05922     16.37735        -0.000025      0.000106     -0.000038
      4.86287      4.13795     15.40399        -0.000131     -0.000221     -0.000061
      4.20582      7.87903     14.73197         0.000054     -0.000295     -0.000346
      3.98075      3.44297      5.40260         0.000087      0.000337     -0.000084
      1.40378      5.36104     13.26077        -0.000264     -0.000027     -0.000228
      0.77879      5.39681      6.66996         0.000035      0.000040     -0.000121
      0.85960      3.54226      3.48511        -0.000383      0.000257     -0.000066
      5.98462      1.92740     12.61573         0.000209     -0.000225     -0.000346
      1.00691      7.23468      9.84156        -0.000010     -0.000014     -0.000071
      1.19182      1.97700      6.99536         0.000151      0.000086     -0.000153
      4.28920      0.85236      2.34566        -0.000091      0.000073     -0.000229
      5.83704      7.11577      3.55253         0.000282      0.000171      0.000069
      1.22806      1.53412      0.59138        -0.000368     -0.000224     -0.000246
      3.62282      1.14666     11.29447        -0.000006      0.001399      0.000520
      2.12751      7.68603      4.88147        -0.000053     -0.001629     -0.000072
      5.28377      8.60828     11.76063         0.000053      0.001629      0.000072
      3.78846     15.14765      5.34764         0.000006     -0.001399     -0.000520
 -----------------------------------------------------------------------------------
    total drift:                               -0.000000      0.000000      0.000000
```

Strain 5 reversed is ε₅ = −1.5%.

```
point 1
DAV:  12    -0.932111482534E+03   -0.23769E-05   -0.11868E-05  2032   0.148E-02
   1 F= -.93211148E+03 E0= -.93211148E+03  d E =-.214047E-20
  in kB       1.21691     1.02722    -2.48561    -1.01208    -0.46465     6.51961
  largest force 143.9 meV/Å
point 2
DAV:  11    -0.932138069938E+03    0.89691E-07   -0.52584E-06  1664   0.108E-02
   1 F= -.93213807E+03 E0= -.93213807E+03  d E =-.181090E-57
  in kB      -1.15946    -1.30257    -1.56273    -0.16235     0.01030     2.14481
  largest force 20.4 meV/Å
point 3
DAV:  10    -0.932139059577E+03   -0.22499E-06   -0.79083E-06  1704   0.146E-02
   1 F= -.93213906E+03 E0= -.93213906E+03  d E =-.383085E-74
  in kB      -1.06634    -1.24106    -1.58888    -0.11082     0.03187     2.56205
  largest force 8.8 meV/Å
point 4
DAV:   7    -0.932139293035E+03    0.20801E-05   -0.10654E-05  1984   0.255E-02
   1 F= -.93213929E+03 E0= -.93213929E+03  d E =-.499313E-78
  in kB      -1.05875    -1.20053    -1.62524    -0.17333     0.01182     2.56309
  largest force 4.5 meV/Å
point 5
DAV:  14    -0.932139260672E+03   -0.70275E-07   -0.43911E-07  1056   0.636E-03
   1 F= -.93213926E+03 E0= -.93213926E+03  d E =-.107657E-83
  in kB      -1.09484    -1.20105    -1.66400    -0.15981     0.04357     2.50752
  largest force 4.9 meV/Å
point 6
DAV:  14    -0.932139295358E+03   -0.31381E-07   -0.26785E-07  1056   0.509E-03
   1 F= -.93213930E+03 E0= -.93213930E+03  d E =-.310517E-87
  in kB      -1.08708    -1.21176    -1.65819    -0.15377     0.03300     2.51371
  largest force 2.3 meV/Å
point 7
DAV:  14    -0.932139302066E+03   -0.52645E-07   -0.38071E-07  1040   0.601E-03
   1 F= -.93213930E+03 E0= -.93213930E+03  d E =-.121430E-86
  in kB      -1.08500    -1.23586    -1.66509    -0.12017    -0.00057     2.52887
  largest force 3.7 meV/Å
point 8
DAV:  14    -0.932139307027E+03   -0.24491E-07   -0.27671E-07  1048   0.449E-03
   1 F= -.93213931E+03 E0= -.93213931E+03  d E =-.322505E-86
  in kB      -1.08525    -1.21994    -1.65872    -0.13641     0.01690     2.52645
  largest force 3.3 meV/Å
point 9
DAV:  14    -0.932139306611E+03   -0.11973E-07   -0.25935E-07  1040   0.427E-03
   1 F= -.93213931E+03 E0= -.93213931E+03  d E =-.544423E-86
  in kB      -1.08283    -1.21590    -1.66498    -0.13858     0.01203     2.52975
  largest force 1.7 meV/Å
point 10
DAV:  14    -0.932139306663E+03   -0.19390E-08   -0.17145E-08  1040   0.123E-03
   1 F= -.93213931E+03 E0= -.93213931E+03  d E =-.723303E-86
  in kB      -1.08574    -1.21868    -1.66784    -0.13836     0.01217     2.52968
  largest force 0.8 meV/Å
```

The last point's cell, positions and forces are:

```
  volume of cell :     1488.93
      direct lattice vectors                 reciprocal lattice vectors
     6.133006900 -0.001766300 -0.043403800     0.163023979 -0.006518548 -0.003716205
     0.585091800 14.636619000 -0.006862800    -0.000028702  0.068319731 -0.006835930
     0.444372200  1.659454200 16.583070900     0.000426680  0.000011212  0.060289906

 POSITION                                       TOTAL-FORCE (eV/Angst)
 -----------------------------------------------------------------------------------
      3.87018     13.91471     15.64103         0.000007     -0.000085      0.000251
      2.23465     10.00641      0.50321         0.000085      0.000165     -0.000044
      6.82161     14.85104     13.82052        -0.000056      0.000000      0.000092
      5.40986      8.97030      2.26506         0.000082      0.000066     -0.000064
      5.19267     10.64939      5.43324         0.000066      0.000065     -0.000048
      1.03023     12.79960     10.93343         0.000088     -0.000006      0.000163
      4.92782      6.28790     16.02959        -0.000085     -0.000165      0.000044
      3.29229      2.37960      0.89177        -0.000007      0.000085     -0.000251
      1.75261      7.32401     14.26775        -0.000082     -0.000066      0.000064
      0.34086      1.44327      2.71228         0.000056     -0.000000     -0.000092
      6.13224      3.49471      5.59938        -0.000088      0.000006     -0.000163
      1.96980      5.64492     11.09956        -0.000066     -0.000065      0.000048
      1.79137     11.03568      7.42674        -0.000434      0.000030      0.000028
      4.47877     12.27536      8.94405        -0.000545     -0.000351      0.000484
      2.68370      4.01895      7.58876         0.000545      0.000351     -0.000484
      5.37110      5.25862      9.10606         0.000434     -0.000030     -0.000028
      3.52775     10.01141      8.73141        -0.000175     -0.000291     -0.000199
      2.69817     13.31192      7.68288        -0.000016      0.000099      0.000119
      3.29821     12.80174     11.20228        -0.000041      0.000053     -0.000097
      2.58367     12.16124      1.17944        -0.000053      0.000044     -0.000157
      6.51198     10.87577      9.85329         0.000047     -0.000023      0.000028
      5.97119     14.74377     15.94442         0.000050      0.000258     -0.000104
      3.53896     11.76033     14.96904         0.000218      0.000007      0.000176
      2.89805     15.45621     14.23588         0.000010     -0.000084     -0.000025
      2.92442     10.59826      5.16861        -0.000147      0.000051      0.000151
      6.38739     12.73969     13.04186        -0.000115      0.000007      0.000042
      5.84151     12.49608      6.58234        -0.000234      0.000137      0.000111
      5.92514     10.96113      3.27932        -0.000043      0.000159      0.000025
      1.30350      9.16845     13.11513        -0.000046     -0.000121     -0.000069
      6.07851     14.30955      9.55264        -0.000255     -0.000156      0.000148
      6.30415      9.06454      6.67737        -0.000124      0.000001     -0.000137
      3.19264      8.41245      1.84377         0.000042      0.000058      0.000009
      1.44320     14.35639      3.99684        -0.000255      0.000163      0.000233
      6.23991      9.26243      0.14879         0.000045     -0.000110      0.000080
      4.46430      2.98239      8.84992         0.000016     -0.000099     -0.000119
      3.63472      6.28289      7.80139         0.000175      0.000291      0.000199
      4.23805      5.69605     11.36420         0.000147     -0.000051     -0.000151
      3.62351      4.53398      1.56376        -0.000218     -0.000007     -0.000176
      1.32096      3.79823      9.95047         0.000234     -0.000137     -0.000111
      0.92256      7.03187     16.38402        -0.000045      0.000110     -0.000080
      4.57880      4.13307     15.35337         0.000053     -0.000044      0.000157
      3.96983      7.88186     14.68903        -0.000042     -0.000058     -0.000009
      3.86426      3.49257      5.33052         0.000041     -0.000053      0.000097
      1.23733      5.33318     13.25348         0.000043     -0.000159     -0.000025
      0.65049      5.41854      6.67951        -0.000047      0.000023     -0.000028
      0.77508      3.55462      3.49094         0.000115     -0.000007     -0.000042
      5.71927      1.93792     12.53596         0.000255     -0.000163     -0.000233
      0.85832      7.22977      9.85543         0.000124     -0.000001      0.000137
      1.08396      1.98475      6.98017         0.000255      0.000156     -0.000148
      4.26442      0.83810      2.29692        -0.000010      0.000084      0.000025
      5.85897      7.12586      3.41767         0.000046      0.000121      0.000069
      1.19128      1.55054      0.58838        -0.000050     -0.000258      0.000104
      3.99416     15.73667     11.18676        -0.000007      0.000394      0.000304
      2.09599      7.71113      4.88414         0.000342     -0.000252     -0.000110
      5.06648      8.58318     11.64866        -0.000342      0.000252      0.000110
      3.16831      0.55764      5.34604         0.000007     -0.000394     -0.000304
 -----------------------------------------------------------------------------------
    total drift:                               -0.000000      0.000000     -0.000000
```

Strain 6 is ε₆ = 1.5%.

```
point 1
DAV:  11    -0.932123437252E+03   -0.20178E-05   -0.16575E-05  2344   0.203E-02
   1 F= -.93212344E+03 E0= -.93212344E+03  d E =-.126888E-16
  in kB      -2.48066    -1.73369    -0.19030    -4.84244    -1.71214     1.03374
  largest force 132.6 meV/Å
point 2
DAV:  10    -0.932154176087E+03   -0.91083E-06   -0.22684E-05  2464   0.222E-02
   1 F= -.93215418E+03 E0= -.93215418E+03  d E =-.913184E-81
  in kB      -0.75472    -0.83677    -0.77064     0.04884     0.16367     0.13668
  largest force 16.4 meV/Å
point 3
DAV:   9    -0.932154952648E+03    0.19638E-07   -0.19734E-06  1464   0.136E-02
   1 F= -.93215495E+03 E0= -.93215495E+03  d E =-.940098E-88
  in kB      -1.02701    -0.86177    -0.87004    -0.39594     0.17149     0.13708
  largest force 8.7 meV/Å
point 4
DAV:   7    -0.932155082131E+03   -0.44415E-06   -0.40454E-06  1488   0.174E-02
   1 F= -.93215508E+03 E0= -.93215508E+03  d E =-.608484E-88
  in kB      -1.05004    -0.92026    -0.90511    -0.35097     0.16034     0.15139
  largest force 3.9 meV/Å
point 5
DAV:  14    -0.932152033250E+03   -0.33337E-06   -0.96639E-07  1296   0.101E-02
   1 F= -.93215203E+03 E0= -.93215203E+03  d E =-.674190E-87
  in kB      -1.13875    -1.09090    -1.02947     0.12455     0.12608     0.04630
  largest force 29.4 meV/Å
point 6
DAV:  14    -0.932155069981E+03   -0.25698E-06   -0.75281E-07  1296   0.970E-03
   1 F= -.93215507E+03 E0= -.93215507E+03  d E =-.313640E-88
  in kB      -1.03193    -0.90822    -0.90893    -0.23436     0.15965     0.12521
  largest force 3.8 meV/Å
point 7
DAV:  14    -0.932155092971E+03   -0.42222E-07   -0.26524E-07  1048   0.440E-03
   1 F= -.93215509E+03 E0= -.93215509E+03  d E =-.230476E-88
  in kB      -1.02155    -0.90127    -0.90482    -0.24803     0.16528     0.12645
  largest force 2.4 meV/Å
point 8
DAV:  14    -0.932154918408E+03   -0.39610E-07   -0.59585E-07  1120   0.567E-03
   1 F= -.93215492E+03 E0= -.93215492E+03  d E =-.270205E-89
  in kB      -0.95977    -0.83436    -0.86559    -0.38911     0.19287     0.15978
  largest force 12.2 meV/Å
point 9
DAV:  14    -0.932155110806E+03   -0.99641E-07   -0.49977E-07  1080   0.655E-03
   1 F= -.93215511E+03 E0= -.93215511E+03  d E =-.122725E-88
  in kB      -1.01312    -0.88889    -0.90135    -0.27197     0.17046     0.13328
  largest force 3.6 meV/Å
point 10
DAV:  14    -0.932155079438E+03   -0.37253E-07   -0.32082E-07  1048   0.541E-03
   1 F= -.93215508E+03 E0= -.93215508E+03  d E =-.610086E-89
  in kB      -0.98033    -0.85779    -0.87682    -0.32369     0.17686     0.14434
  largest force 6.7 meV/Å
point 11
DAV:  14    -0.932155112129E+03   -0.18030E-07   -0.26195E-07  1056   0.458E-03
   1 F= -.93215511E+03 E0= -.93215511E+03  d E =-.850561E-89
  in kB      -1.00127    -0.87293    -0.89147    -0.29766     0.17266     0.13939
  largest force 2.9 meV/Å
point 12
DAV:  14    -0.932155112208E+03   -0.17571E-08   -0.22218E-08  1032   0.149E-03
   1 F= -.93215511E+03 E0= -.93215511E+03  d E =-.844645E-89
  in kB      -1.00349    -0.87506    -0.89366    -0.29752     0.17264     0.13936
  largest force 1.5 meV/Å
```

The last point's cell, positions and forces are:

```
  volume of cell :     1488.93
      direct lattice vectors                 reciprocal lattice vectors
     6.133013200  0.044231400  0.002593900     0.163109912 -0.007741871 -0.004938885
     0.694847800 14.641007000 -0.002474800    -0.000489859  0.068323406 -0.006835715
     0.581223100  1.663720000 16.587336700    -0.000025580  0.000011404  0.060286706

 POSITION                                       TOTAL-FORCE (eV/Angst)
 -----------------------------------------------------------------------------------
      4.06353     13.95067     15.65524        -0.000597      0.000022      0.000116
      2.32359     10.02423      0.51289         0.000539     -0.000120     -0.000084
      7.00745     14.91302     13.85223        -0.000163      0.000285     -0.000100
      5.51367      9.00518      2.30352         0.000150     -0.000232     -0.000097
      5.34096     10.66342      5.47508        -0.000076     -0.000252     -0.000037
      1.18416     12.81602     10.92205         0.000004      0.000229     -0.000129
      5.08550      6.32473     16.07456        -0.000539      0.000120      0.000084
      3.34555      2.39829      0.93221         0.000597     -0.000022     -0.000116
      1.89542      7.34378     14.28393        -0.000150      0.000232      0.000097
      0.40164      1.43594      2.73523         0.000163     -0.000285      0.000100
      6.22493      3.53294      5.66541        -0.000004     -0.000229      0.000129
      2.06812      5.68553     11.11238         0.000076      0.000252      0.000037
      1.94265     11.02169      7.45645         0.000111      0.001227      0.000883
      4.62811     12.29668      8.96407        -0.000376     -0.000016     -0.000438
      2.78098      4.05228      7.62339         0.000376      0.000016      0.000438
      5.46644      5.32727      9.13101        -0.000111     -0.001227     -0.000883
      3.69390     10.02761      8.77487        -0.000101     -0.000077      0.000130
      2.83877     13.30021      7.68247         0.000261      0.000170      0.000146
      3.44798     12.84723     11.20333        -0.000190      0.000115      0.000062
      2.63762     12.18449      1.18733         0.000008      0.000465      0.000065
      6.66866     10.92437      9.90829        -0.000300     -0.000087     -0.000085
      6.15062     14.80810     15.97300        -0.000104     -0.000077      0.000225
      3.76587     11.79081     14.98457        -0.000183     -0.000291     -0.000063
      3.08000     15.47868     14.24253         0.000270      0.000337      0.000105
      3.07734     10.56870      5.21028         0.000129      0.000198      0.000222
      6.55457     12.80425     13.07990         0.000009     -0.000316     -0.000102
      5.99101     12.51552      6.61842         0.000267     -0.000086      0.000023
      6.05584     10.98905      3.31846        -0.000018      0.000557      0.000042
      1.45846      9.18343     13.12051         0.000219     -0.000032      0.000070
      6.22196     14.34945      9.57297         0.000200      0.000255      0.000306
      6.46161      9.09377      6.72591        -0.000130     -0.000099     -0.000138
      3.29824      8.44495      1.86130        -0.000243     -0.000060      0.000049
      1.60164     14.36255      4.03989        -0.000298      0.000000     -0.000397
      6.34316      9.29874      0.18839         0.000048      0.000096     -0.000265
      4.57031      3.04875      8.90499        -0.000261     -0.000170     -0.000146
      3.71519      6.32135      7.81259         0.000101      0.000077     -0.000130
      4.33174      5.78026     11.37717        -0.000129     -0.000198     -0.000222
      3.64321      4.55815      1.60288         0.000183      0.000291      0.000063
      1.41808      3.83343      9.96904        -0.000267      0.000086     -0.000023
      1.06593      7.05022     16.39906        -0.000048     -0.000096      0.000265
      4.77146      4.16447     15.40013        -0.000008     -0.000465     -0.000065
      4.11085      7.90401     14.72615         0.000243      0.000060     -0.000049
      3.96111      3.50173      5.38413         0.000190     -0.000115     -0.000062
      1.35324      5.35991     13.26900         0.000018     -0.000557     -0.000042
      0.74043      5.42458      6.67916         0.000300      0.000087      0.000085
      0.85451      3.54471      3.50756        -0.000009      0.000316      0.000102
      5.80744      1.98640     12.54757         0.000298     -0.000000      0.000397
      0.94747      7.25519      9.86155         0.000130      0.000099      0.000138
      1.18713      1.99951      7.01449        -0.000200     -0.000255     -0.000306
      4.32908      0.87028      2.34493        -0.000270     -0.000337     -0.000105
      5.95063      7.16552      3.46695        -0.000219      0.000032     -0.000070
      1.25846      1.54086      0.61445         0.000104      0.000077     -0.000225
      3.48150      1.14868     11.21986        -0.000629     -0.000186     -0.000278
      2.21941      7.68791      4.86749         0.000943     -0.000230      0.000283
      5.18968      8.66104     11.71996        -0.000943      0.000230     -0.000283
      3.92759     15.20028      5.36759         0.000629      0.000186      0.000278
 -----------------------------------------------------------------------------------
    total drift:                                0.000000      0.000000      0.000000
```

Strain 6 reversed is ε₆ = −1.5%.

```
point 1
DAV:  12    -0.932122691852E+03    0.42285E-06   -0.42074E-06  1648   0.135E-02
   1 F= -.93212269E+03 E0= -.93212269E+03  d E =-.209238E-54
  in kB       0.99476    -0.03807    -1.36596     4.91176     1.77555    -1.00548
  largest force 133.3 meV/Å
point 2
DAV:  11    -0.932153042274E+03   -0.12691E-05   -0.16509E-05  2416   0.118E-02
   1 F= -.93215304E+03 E0= -.93215304E+03  d E =-.400486E-84
  in kB      -0.97995    -0.91620    -0.86558     0.03240    -0.07243    -0.30490
  largest force 21.8 meV/Å
point 3
DAV:  10    -0.932153689439E+03    0.55434E-06   -0.64153E-06  1768   0.147E-02
   1 F= -.93215369E+03 E0= -.93215369E+03  d E =-.107990E-87
  in kB      -0.58828    -1.10037    -0.73091     0.24854    -0.31961     0.07367
  largest force 28.0 meV/Å
point 4
DAV:  10    -0.932154904282E+03    0.13611E-06   -0.18153E-06  1504   0.833E-03
   1 F= -.93215490E+03 E0= -.93215490E+03  d E =-.908815E-86
  in kB      -0.77382    -1.01530    -0.78795     0.43335    -0.12376    -0.16664
  largest force 7.0 meV/Å
point 5
DAV:  14    -0.932155056032E+03   -0.70580E-07   -0.45373E-07  1120   0.543E-03
   1 F= -.93215506E+03 E0= -.93215506E+03  d E =-.311238E-85
  in kB      -0.76639    -1.04594    -0.78415     0.32010    -0.17295    -0.16163
  largest force 4.6 meV/Å
point 6
DAV:  14    -0.932155149725E+03   -0.56574E-07   -0.78132E-07  1056   0.636E-03
   1 F= -.93215515E+03 E0= -.93215515E+03  d E =-.156531E-84
  in kB      -0.77008    -1.02027    -0.79860     0.29027    -0.16899    -0.13779
  largest force 3.5 meV/Å
point 7
DAV:  14    -0.932155149087E+03   -0.87894E-07   -0.68780E-07  1032   0.829E-03
   1 F= -.93215515E+03 E0= -.93215515E+03  d E =-.578147E-85
  in kB      -0.77076    -1.03311    -0.78578     0.31559    -0.18316    -0.14333
  largest force 3.1 meV/Å
point 8
DAV:  14    -0.932155182903E+03   -0.14054E-07   -0.36137E-07  1048   0.508E-03
   1 F= -.93215518E+03 E0= -.93215518E+03  d E =-.677783E-85
  in kB      -0.78371    -1.04406    -0.77845     0.29231    -0.18436    -0.15011
  largest force 3.1 meV/Å
point 9
DAV:  14    -0.932155214233E+03   -0.36023E-07   -0.33951E-07  1032   0.486E-03
   1 F= -.93215521E+03 E0= -.93215521E+03  d E =-.782016E-85
  in kB      -0.79215    -1.03139    -0.79075     0.28994    -0.19649    -0.14844
  largest force 3.9 meV/Å
point 10
DAV:  14    -0.932155214376E+03   -0.38744E-08   -0.36047E-08  1048   0.168E-03
   1 F= -.93215521E+03 E0= -.93215521E+03  d E =-.783478E-85
  in kB      -0.79062    -1.02994    -0.78955     0.28986    -0.19642    -0.14839
  largest force 2.8 meV/Å
```

The last point's cell, positions and forces are:

```
  volume of cell :     1488.93
      direct lattice vectors                 reciprocal lattice vectors
     6.133039600 -0.047764000  0.002593900     0.163012131 -0.005295957 -0.004938885
     0.475298600 14.632231000 -0.002474800     0.000534995  0.068323744 -0.006835715
     0.556331300  1.655188400 16.587336700    -0.000025412  0.000011022  0.060286706

 POSITION                                       TOTAL-FORCE (eV/Angst)
 -----------------------------------------------------------------------------------
      3.90703     13.87482     15.70508         0.000061     -0.000067      0.000095
      2.14872      9.97822      0.55115         0.000247     -0.000098      0.000155
      6.86320     14.78539     13.90679         0.000048      0.000025     -0.000086
      5.32053      8.91840      2.34223         0.000315     -0.000098      0.000035
      5.15317     10.62403      5.50404         0.000183     -0.000117     -0.000141
      1.01816     12.80935     10.96438         0.000065      0.000085     -0.000070
      5.01594      6.26143     16.03631        -0.000247      0.000098     -0.000155
      3.25764      2.36483      0.88237        -0.000061      0.000067     -0.000095
      1.84414      7.32125     14.24522        -0.000315      0.000098     -0.000035
      0.30147      1.45426      2.68066        -0.000048     -0.000025      0.000086
      6.14651      3.43031      5.62308        -0.000065     -0.000085      0.000070
      2.01150      5.61562     11.08342        -0.000183      0.000117      0.000141
      1.75601     11.03969      7.46935        -0.000130      0.001704      0.001922
      4.45490     12.26222      8.98801         0.000225      0.001634      0.002263
      2.70977      3.97743      7.59944        -0.000225     -0.001634     -0.002263
      5.40866      5.19996      9.11810         0.000130     -0.001704     -0.001922
      3.49011     10.01043      8.78231        -0.000198      0.000036     -0.000131
      2.67730     13.31067      7.72890        -0.000067      0.000358      0.000300
      3.28286     12.80661     11.23988        -0.000181      0.000033      0.000171
      2.49769     12.12941      1.23424         0.000283     -0.000039      0.000298
      6.47859     10.85052      9.91737         0.000245      0.000046      0.000092
      6.00831     14.69113     16.02667         0.000104      0.000243      0.000204
      3.56972     11.72537     15.02488         0.000544      0.000070      0.000324
      2.94438     15.41722     14.29507         0.000339      0.000199      0.000342
      2.88894     10.59655      5.22098         0.000120      0.000084      0.000423
      6.38679     12.68611     13.12099         0.000130     -0.000363      0.000026
      5.82452     12.47011      6.64435         0.000073     -0.000007      0.000343
      5.87848     10.90528      3.34220         0.000106      0.000019      0.000110
      1.41969      9.16302     13.07934        -0.000314     -0.000064     -0.000093
      6.07738     14.27876      9.62868         0.000248      0.000504      0.000211
      6.24938      9.03277      6.75299         0.000283      0.000376      0.000217
      3.10006      8.38066      1.89520         0.000155      0.000062      0.000060
      1.26258     14.36245      3.97872        -0.000104     -0.000134     -0.000296
      6.15537      9.19633      0.22691         0.000241     -0.000204      0.000213
      4.48737      2.92899      8.85855         0.000067     -0.000358     -0.000300
      3.67456      6.22923      7.80515         0.000198     -0.000036      0.000131
      4.27573      5.64311     11.36648        -0.000120     -0.000084     -0.000423
      3.59494      4.51428      1.56258        -0.000544     -0.000070     -0.000324
      1.34015      3.76955      9.94310        -0.000073      0.000007     -0.000343
      1.00930      7.04333     16.36055        -0.000241      0.000204     -0.000213
      4.66698      4.11024     15.35321        -0.000283      0.000039     -0.000298
      4.06460      7.85900     14.69225        -0.000155     -0.000062     -0.000060
      3.88181      3.43305      5.34758         0.000181     -0.000033     -0.000171
      1.28619      5.33437     13.24526        -0.000106     -0.000019     -0.000110
      0.68608      5.38913      6.67008        -0.000245     -0.000046     -0.000092
      0.77788      3.55354      3.46646        -0.000130      0.000363     -0.000026
      5.90209      1.87720     12.60873         0.000104      0.000134      0.000296
      0.91528      7.20689      9.83446        -0.000283     -0.000376     -0.000217
      1.08729      1.96089      6.95878        -0.000248     -0.000504     -0.000211
      4.22029      0.82244      2.29239        -0.000339     -0.000199     -0.000342
      5.74498      7.07663      3.50811         0.000314      0.000064      0.000093
      1.15636      1.54852      0.56079        -0.000104     -0.000243     -0.000204
      4.02832     15.73095     11.27293         0.000153      0.000094     -0.000082
      2.00686      7.71039      4.89895         0.000353     -0.000541     -0.000238
      5.15781      8.52927     11.68851        -0.000353      0.000541      0.000238
      3.13635      0.50871      5.31453        -0.000153     -0.000094      0.000082
 -----------------------------------------------------------------------------------
    total drift:                               -0.000000      0.000000     -0.000000
```

### From the stresses to their changes

With a finite basis, VASP's normal stresses carry an offset, which its energies don't, and which falls as one over the volume. It can be read from any strain that changes the volume, provided that both its cells settled and stayed in the same state. Between the two signs, Simpson's rule gives the work per volume as (σ₊ + 4σ₀ + σ₋)·ε/3, and the excess of that over the rise in energy per volume, divided by the change in relative volume, is the offset.

| strain | work (MPa) | rise in energy (MPa) | change in relative volume | offset (GPa) |
| --- | --- | --- | --- | --- |
| 1 | 1.58 | -0.25 | 0.020 | 0.092 |
| 2 | 1.83 | -0.03 | 0.020 | 0.093 |
| 3 | 1.47 | -0.42 | 0.020 | 0.094 |

Their median, 0.093 GPa, times the unstrained volume over the cell's own, is taken off every normal stress from here on. The values span 0.003 GPa. That leaves the unstrained cell with a stress of -0.008 0.003 -0.010 -0.003 0.001 -0.003 GPa.

Strain 1. Less the offset, the relaxed stress is 0.649 0.065 0.106 -0.037 -0.021 0.007 GPa, and the opposite strain's -0.699 -0.062 -0.140 0.042 0.021 -0.008. Half their difference is 0.674 0.064 0.123 -0.040 -0.021 0.008 GPa. From the first points, with the atoms clamped, it is 1.331 0.289 0.370 -0.071 0.127 0.116 GPa. The atoms relaxed away from where the strain put them. Taking half the difference between the two signs, the root mean square and the largest shift of each element are, in mÅ: Si 14.8 and 20.4; Ti 16.4 and 22.3; Se 22.3 and 39.1; Pb 27.7 and 36.9.

Strain 2. Less the offset, the relaxed stress is 0.057 0.240 0.134 -0.019 -0.018 -0.005 GPa, and the opposite strain's -0.073 -0.261 -0.163 0.018 0.022 0.006. Half their difference is 0.065 0.251 0.148 -0.019 -0.020 -0.005 GPa. From the first points, with the atoms clamped, it is 0.286 1.302 0.362 0.004 0.127 0.057 GPa. The atoms relaxed away from where the strain put them. Taking half the difference between the two signs, the root mean square and the largest shift of each element are, in mÅ: Si 18.1 and 22.9; Ti 21.4 and 24.5; Se 24.8 and 37.8; Pb 21.8 and 23.9.

Strain 3. Less the offset, the relaxed stress is 0.112 0.142 0.318 0.012 -0.057 0.005 GPa, and the opposite strain's -0.136 -0.154 -0.394 -0.028 0.068 -0.003. Half their difference is 0.124 0.148 0.356 0.020 -0.062 0.004 GPa. From the first points, with the atoms clamped, it is 0.369 0.363 1.225 -0.008 -0.121 -0.039 GPa. The atoms relaxed away from where the strain put them. Taking half the difference between the two signs, the root mean square and the largest shift of each element are, in mÅ: Si 24.9 and 40.8; Ti 11.3 and 12.6; Se 28.2 and 56.3; Pb 19.5 and 26.4.

Strain 4. Less the offset, the relaxed stress is -0.065 -0.027 0.008 0.167 0.007 -0.015 GPa, and the opposite strain's 0.054 0.030 -0.047 -0.147 -0.006 0.024. Half their difference is -0.060 -0.028 0.027 0.157 0.006 -0.020 GPa. From the first points, with the atoms clamped, it is -0.107 0.005 -0.013 0.663 -0.046 0.174 GPa. The atoms relaxed away from where the strain put them. Taking half the difference between the two signs, the root mean square and the largest shift of each element are, in mÅ: Si 47.0 and 55.1; Ti 26.1 and 29.5; Se 46.0 and 77.0; Pb 52.3 and 62.2.

Strain 5. Less the offset, the relaxed stress is -0.047 -0.031 -0.113 0.008 0.265 -0.016 GPa, and the opposite strain's 0.016 0.029 0.074 -0.001 -0.253 0.014. Half their difference is -0.031 -0.030 -0.094 0.005 0.259 -0.015 GPa. From the first points, with the atoms clamped, it is 0.189 0.191 -0.180 -0.046 0.656 -0.102 GPa. The atoms relaxed away from where the strain put them. Taking half the difference between the two signs, the root mean square and the largest shift of each element are, in mÅ: Si 15.9 and 21.8; Ti 16.6 and 22.5; Se 23.7 and 44.3; Pb 35.5 and 40.4.

Strain 6. Less the offset, the relaxed stress is 0.008 -0.005 -0.003 -0.017 -0.014 0.030 GPa, and the opposite strain's -0.014 0.010 -0.014 0.020 0.015 -0.029. Half their difference is 0.011 -0.008 0.005 -0.018 -0.014 0.029 GPa. From the first points, with the atoms clamped, it is 0.174 0.085 -0.059 0.174 -0.102 0.488 GPa. The atoms relaxed away from where the strain put them. Taking half the difference between the two signs, the root mean square and the largest shift of each element are, in mÅ: Si 34.2 and 49.3; Ti 23.8 and 26.0; Se 39.6 and 69.8; Pb 55.1 and 57.8.

### Checks

The energies give a second estimate of each strain's stiffness, ε·Cε/|ε|², which owes nothing to the stresses. It can be much noisier, since the number of plane waves changes in steps with the cell, and so is only a check against gross errors. The sag is the work done on a cell, by the trapezoid rule, less its rise in energy, as a mean over the two signs. It is near zero if the response is linear, and large if the atoms or electrons fell into another state.

| strain | stiffness from the stresses (GPa) | from the energies (GPa) | mean sag (meV/atom) | largest shift of an atom (mÅ) | largest stress that the fit misses (GPa) |
| --- | --- | --- | --- | --- | --- |
| 1 | 67.4 | 67.5 | 0.000 | 41.4 | 0.001 |
| 2 | 25.1 | 25.0 | 0.001 | 42.4 | 0.001 |
| 3 | 35.6 | 35.6 | 0.000 | 59.8 | 0.001 |
| 4 | 10.5 | 10.3 | 0.003 | 97.3 | 0.001 |
| 5 | 17.3 | 17.4 | -0.002 | 47.1 | 0.001 |
| 6 | 2.0 | 1.9 | 0.002 | 76.5 | 0.001 |

To test the k-mesh, strain 1's relaxed cells were calculated again on a 5×2×2 mesh, without relaxing further. Less the offset, the stress came out, in GPa, as:

```
strain 1          0.6485 0.0601 0.1152 -0.0236 -0.0190 0.0070
strain 1 reversed -0.7011 -0.0691 -0.1294 0.0559 0.0241 -0.0078
```

Divided by the strain's smallest component, 1%, the change in half their difference moves a constant by at most 0.10 GPa.

To test the strain's size, strain 6 was repeated at half of it.

For ε₆ = 0.75%, the points were:

```
point 1
DAV:  12    -0.932148729478E+03   -0.41340E-06   -0.38642E-06  1624   0.195E-02
   1 F= -.93214873E+03 E0= -.93214873E+03  d E =-.586107E-53
  in kB      -1.68584    -1.35672    -0.51545    -2.41133    -0.84447     0.50434
  largest force 66.2 meV/Å
point 2
DAV:   9    -0.932156174182E+03    0.94882E-07   -0.10668E-05  1952   0.258E-02
   1 F= -.93215617E+03 E0= -.93215617E+03  d E =-.212661E-55
  in kB      -0.74825    -0.89782    -0.83168     0.01530     0.07330     0.08765
  largest force 14.1 meV/Å
point 3
DAV:  10    -0.932155867264E+03    0.28509E-06   -0.30561E-06  1552   0.111E-02
   1 F= -.93215587E+03 E0= -.93215587E+03  d E =-.444915E-62
  in kB      -1.04615    -0.92404    -0.85293    -0.09110     0.15416    -0.04203
  largest force 26.7 meV/Å
point 4
DAV:   9    -0.932156568571E+03   -0.53942E-06   -0.24775E-05  2192   0.191E-02
   1 F= -.93215657E+03 E0= -.93215657E+03  d E =-.830386E-73
  in kB      -0.90124    -0.89782    -0.83484    -0.17628     0.06734     0.08687
  largest force 7.6 meV/Å
point 5
DAV:  14    -0.932156517876E+03   -0.39759E-07   -0.37603E-07  1112   0.564E-03
   1 F= -.93215652E+03 E0= -.93215652E+03  d E =-.379639E-78
  in kB      -1.01454    -0.93095    -0.85051    -0.22753     0.08018     0.04053
  largest force 10.7 meV/Å
point 6
DAV:  14    -0.932156623489E+03   -0.38675E-07   -0.44522E-07  1056   0.630E-03
   1 F= -.93215662E+03 E0= -.93215662E+03  d E =-.275902E-83
  in kB      -0.95739    -0.94477    -0.85010    -0.17207     0.07777     0.06198
  largest force 1.7 meV/Å
point 7
DAV:  14    -0.932156623700E+03   -0.66066E-08   -0.21022E-08  1056   0.135E-03
   1 F= -.93215662E+03 E0= -.93215662E+03  d E =-.108534E-87
  in kB      -0.95399    -0.94114    -0.84630    -0.17228     0.07749     0.06208
  largest force 2.0 meV/Å
```

For ε₆ = −0.75%, the points were:

```
point 1
DAV:  12    -0.932148459617E+03   -0.11645E-05   -0.29077E-06  1608   0.120E-02
   1 F= -.93214846E+03 E0= -.93214846E+03  d E =-.364489E-11
  in kB       0.04485    -0.52415    -1.11525     2.47063     0.89956    -0.51655
  largest force 66.6 meV/Å
point 2
DAV:  10    -0.932155781418E+03   -0.74722E-06   -0.88343E-06  1888   0.151E-02
   1 F= -.93215578E+03 E0= -.93215578E+03  d E =-.678329E-57
  in kB      -0.97782    -0.99858    -0.86354    -0.04412    -0.15599    -0.15451
  largest force 31.8 meV/Å
point 3
DAV:   9    -0.932156008947E+03    0.12062E-05   -0.14185E-05  2152   0.177E-02
   1 F= -.93215601E+03 E0= -.93215601E+03  d E =-.359515E-64
  in kB      -0.80786    -1.07431    -0.81951     0.12380    -0.05189    -0.02224
  largest force 27.2 meV/Å
point 4
DAV:   7    -0.932156511721E+03    0.18353E-05   -0.81115E-06  1888   0.285E-02
   1 F= -.93215651E+03 E0= -.93215651E+03  d E =-.242660E-66
  in kB      -0.79947    -0.99186    -0.78054     0.25946    -0.04021    -0.10581
  largest force 5.6 meV/Å
point 5
DAV:  14    -0.932156567737E+03   -0.28289E-07   -0.34276E-07  1120   0.633E-03
   1 F= -.93215657E+03 E0= -.93215657E+03  d E =-.154121E-73
  in kB      -0.85765    -1.02015    -0.80468     0.19118    -0.04818    -0.13045
  largest force 4.6 meV/Å
point 6
DAV:  14    -0.932156605223E+03   -0.28318E-07   -0.28929E-07  1040   0.484E-03
   1 F= -.93215661E+03 E0= -.93215661E+03  d E =-.307774E-80
  in kB      -0.84344    -1.01788    -0.80296     0.15832    -0.06422    -0.10844
  largest force 1.9 meV/Å
point 7
DAV:  14    -0.932156605340E+03   -0.26448E-08   -0.22525E-08  1048   0.155E-03
   1 F= -.93215661E+03 E0= -.93215661E+03  d E =-.906095E-88
  in kB      -0.84398    -1.01840    -0.80395     0.15839    -0.06394    -0.10842
  largest force 2.3 meV/Å
```

Less the offset, the relaxed stress is 0.003 0.001 -0.008 -0.008 -0.006 0.017 GPa, and the opposite strain's -0.008 0.009 -0.012 0.006 0.011 -0.016. Half their difference is 0.006 -0.004 0.002 -0.007 -0.009 0.017 GPa. Doubled, that is 0.011 -0.008 0.004 -0.014 -0.017 0.033 GPa, against the whole strain's 0.011 -0.008 0.005 -0.018 -0.014 0.029. The difference has a part of 0.0002 GPa that is common to the three normal stresses, and at most 0.0043 GPa besides. The first is read as noise in the pressure, which any strain would have, and over a normal strain of 1% it is 0.02 GPa in a constant. The second holds noise as well as any curvature, and over the whole strain's smallest component, 1.5%, it is 0.29 GPa.

### The tensor

A least-squares fit of a tensor with the crystal's symmetry to all these stresses has 15 to spare. It leaves at most 0.10 GPa unexplained in a constant, and a standard deviation of 0.06 GPa. With the atoms relaxed it is, in GPa:

```
    67.4      6.4     12.4     -4.0     -2.1      0.7
     6.4     25.1     14.8     -1.9     -2.0     -0.5
    12.4     14.8     35.6      1.9     -6.2      0.4
    -4.0     -1.9      1.9     10.5      0.4     -1.3
    -2.1     -2.0     -6.2      0.4     17.3     -1.0
     0.7     -0.5      0.4     -1.3     -1.0      2.0
```

With the atoms clamped it is:

```
   133.1     28.8     36.9     -7.1     12.6     11.6
    28.8    130.2     36.3      0.4     12.7      5.7
    36.9     36.3    122.5     -0.8    -12.0     -3.9
    -7.1      0.4     -0.8     44.2     -3.1     11.6
    12.6     12.7    -12.0     -3.1     43.7     -6.8
    11.6      5.7     -3.9     11.6     -6.8     32.5
```

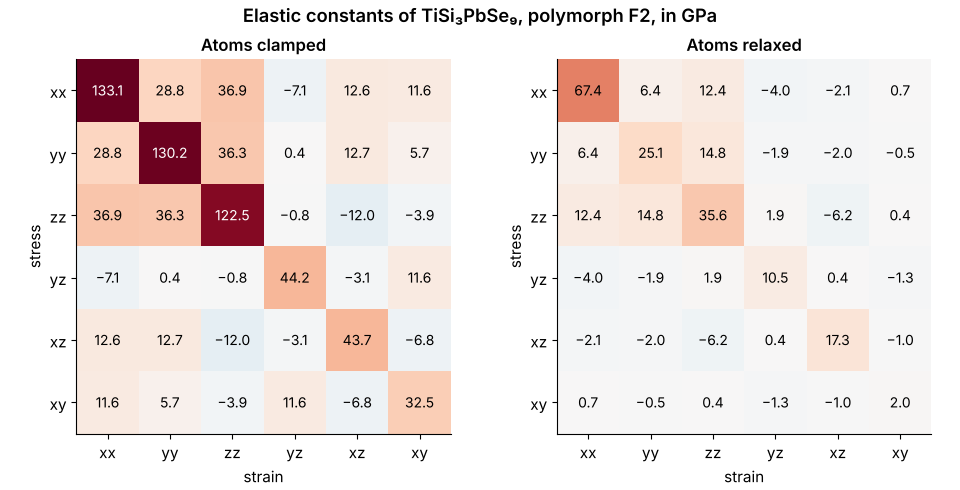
The elastic constants of polymorph F2 in GPa, with the atoms carried along by the strain (left) and after they relax (right). The atoms' own relaxation lowers the six diagonal constants by 49 to 94%.

The error bar of a constant is taken as the root of the summed squares of the fit's scatter, the change with the mesh and the change with the size of the strain, which is √(0.06² + 0.10² + 0.29²) = 0.31 GPa. A constant with an index of 1, 2 or 3 also has the noise in the pressure, which makes √(0.31² + 0.02²) = 0.31 GPa. It covers those alone, as far as the runs here test them. It leaves out the cutoff, the Fourier grids, the limit on forces, the stress left in the unstrained cell, the functional's error and the effect of temperature.

A crystal is mechanically stable if every strain costs energy, which needs all six eigenvalues to be positive in Kelvin's form, where each shear's row and column is multiplied by √2. They are 3.3, 12.4, 22.2, 30.0, 43.9 and 75.8 GPa. It is mechanically stable, since the tensor's least eigenvalue is 3.3 GPa, for a strain in the proportions ε₂ = 0.07, ε₄ = 0.17, ε₆ = 1. This tests uniform strains only. The atoms relax within each strained cell's own size and symmetry, so an unstable vibration need not show.

### A polycrystal's moduli

The compliance is the tensor's inverse. In 1/TPa it is:

```
   16.38    -0.09    -6.09     7.25    -0.42    -0.52
   -0.09    56.61   -25.04    18.40    -1.18    30.94
   -6.09   -25.04    43.73   -17.19    11.54   -17.73
    7.25    18.40   -17.19   114.28    -1.22    78.71
   -0.42    -1.18    11.54    -1.22    63.52    28.53
   -0.52    30.94   -17.73    78.71    28.53   587.54
```

Voigt's bound gives every grain the same strain. With A = C₁₁ + C₂₂ + C₃₃ = 128.1, B = C₁₂ + C₁₃ + C₂₃ = 33.6 and D = C₄₄ + C₅₅ + C₆₆ = 29.7 GPa, the bulk modulus is (A + 2B)/9 = 21.7 GPa and the shear modulus (A − B + 3D)/15 = 12.2 GPa. Reuss's bound gives every grain the same stress. The same sums of the compliance are A′ = 116.72, B′ = -31.22 and D′ = 765.33 per TPa, so the bulk modulus is 1/(A′ + 2B′) = 18.4 GPa and the shear modulus 15/(4A′ − 4B′ + 3D′) = 5.2 GPa.

Hill's means of the two bounds are K = 20.1 GPa and G = 8.7 GPa. Young's modulus is then 9KG/(3K + G) = 22.8 GPa, and Poisson's ratio (3K − 2G)/(6K + 2G) = 0.310. The universal index of anisotropy comes from the ratios of the bounds, as 5 × 12.238/5.194 + 21.704/18.424 − 6 = 6.96, where an isotropic solid has 0. The bounds are so far apart that the means are only a rough guide.

Pugh's ratio K/G is 2.30. The larger it is, the more easily the crystal shears for its resistance to compression.

### How it depends on direction

Written with four indices, C_ijkl is the entry of Voigt's matrix, and S_ijkl is that of the compliance above, halved for each of its two pairs of indices that is a shear. Along a unit vector n, Young's modulus is 1/(S_ijkl n_i n_j n_k n_l), and the linear compressibility, by which a pressure shortens that direction, is S_ijkk n_i n_j. The shear modulus and Poisson's ratio also depend on a second direction at right angles, so the table has their ranges. The squares of the three sound speeds are the eigenvalues of C_ijkl n_j n_l over the density. The directions are those of the conventional cell.

| direction | Young's modulus (GPa) | linear compressibility (1/TPa) | shear modulus (GPa) | Poisson's ratio | sound speeds (km/s) |
| --- | --- | --- | --- | --- | --- |
| [1 0 0] | 61.0 | 10.20 | 1.7 to 16.1 | -0.10 to 0.48 | 0.64, 1.92, 3.80 |
| [0 1 0] | 16.7 | 31.96 | 1.7 to 9.9 | 0.04 to 0.43 | 0.63, 1.50, 2.32 |
| [0 0 1] | 24.5 | 13.99 | 7.3 to 14.0 | 0.12 to 0.54 | 1.41, 1.83, 2.82 |
| [1 1 0] | 7.0 | 32.59 | 3.7 to 10.9 | 0.20 to 0.58 | 1.42, 1.72, 2.22 |
| [1 −1 0] | 11.1 | 24.61 | 2.5 to 10.1 | 0.17 to 0.56 | 1.38, 1.53, 2.23 |
| [1 0 1] | 22.8 | 17.00 | 3.8 to 19.8 | 0.04 to 0.58 | 1.24, 2.11, 2.59 |
| [1 0 −1] | 30.4 | 9.93 | 7.2 to 15.1 | -0.27 to 0.97 | 1.34, 1.84, 3.16 |
| [0 1 1] | 22.0 | 26.86 | 2.9 to 6.7 | -0.27 to 0.68 | 1.20, 1.35, 2.69 |
| [0 1 −1] | 22.9 | 15.66 | 4.1 to 8.0 | 0.00 to 0.64 | 1.31, 1.61, 2.71 |
| [1 1 1] | 12.3 | 29.24 | 3.6 to 7.5 | -0.23 to 0.87 | 1.12, 1.71, 2.52 |
| [1 1 −1] | 25.8 | 15.22 | 3.5 to 10.9 | -0.25 to 0.86 | 1.24, 1.69, 2.94 |
| [1 −1 1] | 14.9 | 15.24 | 5.1 to 9.0 | -0.29 to 1.07 | 1.30, 1.80, 2.51 |
| [1 −1 −1] | 25.8 | 22.14 | 3.0 to 7.3 | -0.08 to 0.50 | 1.16, 1.53, 2.80 |

Over all directions, given as Cartesian unit vectors, Young's modulus runs from 5.3 GPa along (0.65, 0.75, 0.14) to 61.1 GPa along (1.00, 0.00, 0.02), and the linear compressibility runs from 6.01 per TPa along (0.83, -0.11, -0.55) to 34.59 per TPa along (0.29, 0.93, 0.24). The shear modulus runs from 1.7 to 20.7 GPa, and Poisson's ratio from -0.62 to 1.38. For some directions of pull it widens sideways, with a negative Poisson's ratio.

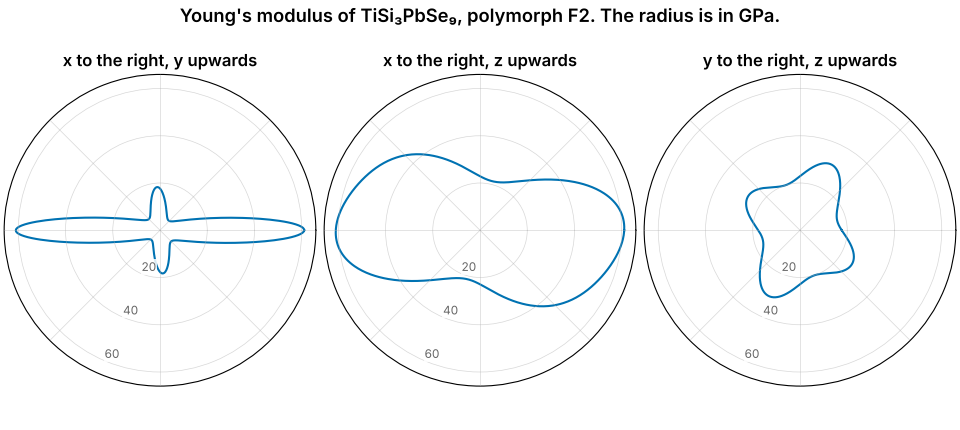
Young's modulus of polymorph F2 along each direction in the three Cartesian planes. An isotropic solid would give three equal circles. Over all directions, in these planes or not, it runs from 5.3 to 61.1 GPa.

### Sound and the Debye temperature

With the standard atomic masses, the cell's 4200.24 u in 1489.01 Å³ make a density ρ of 4.684 g/cm³. In a polycrystal the longitudinal speed is √((K + 4G/3)/ρ) = 2.601 km/s and the transverse √(G/ρ) = 1.364 km/s. With these as v_l and v_t, Debye's mean speed is v = [(2/v_t³ + 1/v_l³)/3]^(−1/3) = 1.526 km/s. Averaging the single crystal's own 1/v³ over directions gives 1.415 km/s instead. With 56 atoms in the cell, Debye's wave number is k_D = (6π² N/V)^(1/3) = 1.3059 per Å, and the Debye temperature is ħ k_D v/k_B = 152 K. It governs the lattice's heat capacity at low temperatures, and ignores the optical branches.

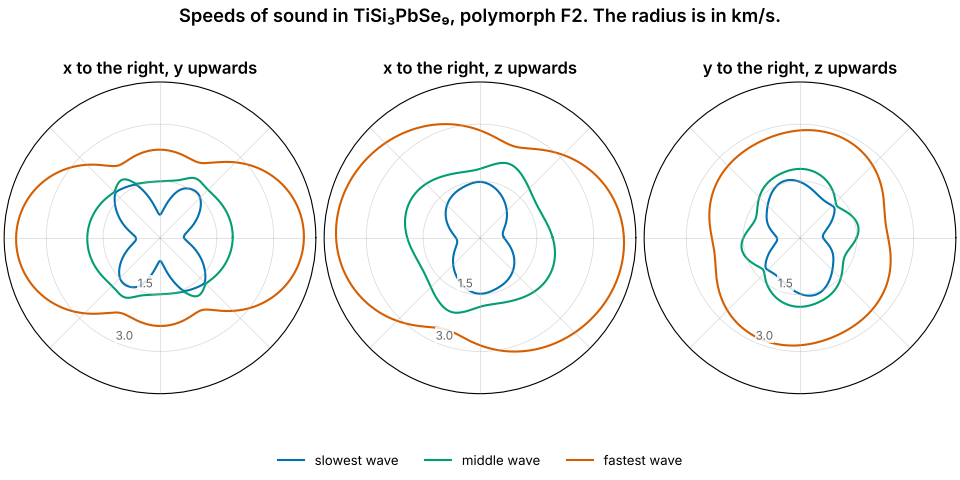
The phase speeds of the three sound waves of polymorph F2 along each direction in the three Cartesian planes. In these planes the slowest falls to 0.60 km/s, and the fastest reaches 3.81 km/s.

For error bars, the working above was repeated on 1,000 tensors. In each, every independent constant was shifted by a Gaussian draw with a standard deviation of 0.31 GPa. The noise in the pressure, 0.02 GPa, was drawn once for all the constants whose indices are both at most 3, and separately for each that has one such index. Half the range that holds the middle 68% of the results gives K = 20.1 ± 0.2 GPa, G = 8.7 ± 0.4 GPa, a Young's modulus of 22.8 ± 0.8 GPa, a Poisson's ratio of 0.310 ± 0.007, a longitudinal speed of 2.60 ± 0.02 km/s, a transverse speed of 1.36 ± 0.03 km/s and a Debye temperature of 152 ± 3 K. These leave out the uncertainty of Hill's mean itself, which the bounds put within ±1.6 GPa for K and ±3.5 GPa for G.

### Films

A film that is held to a substrate has an equal strain e in its plane and no stress on its faces. Its energy per volume is M e², where M is the plane's biaxial modulus, and its strain along the normal is proportional to e. The tensor gives these for the low-index planes:

| plane | biaxial modulus (GPa) | normal strain over e | energy at a misfit of 2% (meV/atom) |
| --- | --- | --- | --- |
| (1 0 0) | 39.0 | -0.33 | 2.6 |
| (0 1 0) | 54.0 | -0.83 | 3.6 |
| (0 0 1) | 39.7 | -0.81 | 2.6 |
| (1 1 0) | 26.2 | -1.04 | 1.7 |
| (1 0 1) | 47.0 | -0.25 | 3.1 |
| (1 0 −1) | 34.5 | -0.43 | 2.3 |
| (1 −1 0) | 22.9 | -1.18 | 1.5 |
| (0 1 1) | 59.0 | -0.58 | 3.9 |
| (0 1 −1) | 42.9 | -0.76 | 2.8 |
| (1 1 1) | 25.3 | -1.26 | 1.7 |
| (1 1 −1) | 31.4 | -0.64 | 2.1 |
| (1 −1 1) | 31.9 | -0.95 | 2.1 |
| (1 −1 −1) | 23.8 | -1.06 | 1.6 |

### How far to trust it

These are the constants of a perfect crystal at 0 K without vibrations. Warming usually softens a crystal, and pores soften a polycrystal much more. No error bar here covers the functional's own error.

## Compression and biaxial strain of TiSi3PbSe9, polymorph F2

The elastic constants hold for small strains. These calculations go further, to see how the crystal stiffens under pressure, which of its bonds give way, and what it would cost to hold it to a substrate. They also follow its gap.

The values are for this polymorph's structure F2-1.

### The set-up

The settings and the unstrained structure are those of the elastic constants: VASP with plane waves up to 600 eV and r²SCAN+rVV10, in a cell of 56 atoms with a 3×2×1 k-mesh. There is no spin polarisation or spin–orbit coupling. Normal stresses first have the finite basis's offset taken off, which the strained cells put at 0.093 GPa, with tension positive, times the unstrained volume over the cell's own. The unstrained cell keeps a stress of -0.008 0.003 -0.010 -0.003 0.001 -0.003 GPa, with tension positive and in the order xx, yy, zz, yz, xz, xy. All pressures, stresses and energies here are counted from the unstrained cell's. A gap is the least over the k-mesh and the two k-points at which an earlier k-mesh had its band edges, so an edge that moved elsewhere, or to another k-point that was equivalent before the strain, would be missed. The k-points are in the calculated cell's reciprocal vectors. A relaxation starts from a guess in the open learned potential PET-OMat, as far as that stays near the start, and DFT takes it to forces under 10 meV/Å, or 20 after eight points. One that doesn't get there may end by repeating its best geometry. For each point the listings have VASP's last cycle, its energy in eV and its stress, and then the largest force. The stress is in kbar, in the order xx, yy, zz, xy, yz, zx, and is positive in compression, so a tenth of the mean of the first three is a pressure in GPa. The unstrained cell's last point was:

```
DAV:  14    -0.932157120530E+03   -0.38017E-08   -0.18095E-08  1056   0.124E-03
   1 F= -.93215712E+03 E0= -.93215712E+03  d E =-.559093E-88
  in kB      -0.84639    -0.95895    -0.82575     0.02700     0.02617    -0.01050
```

The levels, in eV, are:

```
on the mesh  k = 0.0000 0.0000 0.0000  highest filled 2.3450  lowest empty 3.2391
on the mesh  k = 0.3333 0.5000 0.0000  highest filled 2.1106  lowest empty 3.1948
at an edge   k = 0.0000 0.0000 0.5000  highest filled 2.3483  lowest empty 3.2450
at an edge   k = 0.5000 0.5000 0.5000  highest filled 2.1571  lowest empty 3.1902
```

The gap is 3.1902 − 2.3483 = 0.8419 eV.

### Under pressure

At each pressure the cell and the atoms relax to the least enthalpy, E + PV. The cell keeps its atoms and whatever symmetry it has, so a transition that needs a larger or less symmetric one would not show. Space groups are those found within 0.01 Å.

At a target of 0.50 GPa the points were:

```
point 1
DAV:  12    -0.932093153390E+03   -0.17577E-06   -0.26894E-05  2664   0.268E-02
   1 F= -.93209315E+03 E0= -.93209315E+03  d E =-.956313E-16
  in kB       4.02562     3.64040     4.01061    -0.08824    -0.11789    -0.07723
  largest force 25.0 meV/Å
point 2
DAV:   9    -0.932102511195E+03    0.75625E-06   -0.84658E-06  1776   0.140E-02
   1 F= -.93210251E+03 E0= -.93210251E+03  d E =-.199890E-46
  in kB       4.11485     4.08513     4.09086     0.01171     0.04533     0.01692
  largest force 9.0 meV/Å
```

The last point's cell, positions and forces are:

```
  volume of cell :     1453.25
      direct lattice vectors                 reciprocal lattice vectors
     6.104134794  0.000546306 -0.011670417     0.163815204 -0.006674151 -0.004589241
     0.587784091 14.436044583 -0.013153862    -0.000019258  0.069265613 -0.006830467
     0.528205266  1.626222872 16.489523463     0.000115924  0.000050530  0.060635870

 POSITION                                       TOTAL-FORCE (eV/Angst)
 -----------------------------------------------------------------------------------
      3.94384     13.74106     15.56457         0.001600      0.000681      0.001928
      2.22114      9.86419      0.49006        -0.001535     -0.002771      0.001731
      6.87509     14.67361     13.77603         0.003779     -0.001823     -0.000691
      5.39235      8.83772      2.26199        -0.000397     -0.000819     -0.001532
      5.22578     10.51007      5.41573         0.000816      0.000052     -0.001078
      1.11298     12.62007     10.88713        -0.000278     -0.001259     -0.000574
      4.99898      6.19863     15.97464         0.001535      0.002771     -0.001731
      3.27628      2.32176      0.90013        -0.001600     -0.000681     -0.001928
      1.82777      7.22509     14.20271         0.000397      0.000819      0.001532
      0.34504      1.38920      2.68867        -0.003779      0.001823      0.000691
      6.10714      3.44275      5.57757         0.000278      0.001259      0.000574
      1.99434      5.55274     11.04897        -0.000816     -0.000052      0.001078
      1.84442     10.87533      7.41169        -0.000969     -0.002895     -0.002625
      4.54710     12.10461      8.91122         0.003855      0.001552      0.005154
      2.67302      3.95820      7.55348        -0.003855     -0.001552     -0.005154
      5.37571      5.18748      9.05301         0.000969      0.002895      0.002625
      3.59157      9.84199      8.69524         0.003282     -0.000060     -0.002356
      2.75133     13.14656      7.68036        -0.002000      0.001218      0.002601
      3.37490     12.60291     11.17821        -0.003648      0.007973      0.002200
      2.56179     12.00951      1.18802        -0.000021      0.000358      0.001025
      6.56107     10.70312      9.83814         0.000082     -0.002339     -0.000245
      6.03421     14.57176     15.89875         0.003460      0.006030     -0.001324
      3.62251     11.59390     14.87194         0.003110      0.000944     -0.002696
      2.97653     15.28453     14.15926         0.002018     -0.001591      0.000243
      2.96308     10.46153      5.14478         0.000436      0.002692     -0.000084
      6.43885     12.55862     13.02145         0.001883      0.000374      0.000307
      5.88532     12.34987      6.56974        -0.000192      0.002169      0.002660
      5.93547     10.82879      3.25703         0.002412     -0.002511      0.000469
      1.38522      9.05544     13.03168        -0.001921     -0.000825     -0.003801
      6.14214     14.13477      9.53900         0.000096     -0.000575     -0.001206
      6.33000      8.92367      6.65678        -0.001596     -0.001312     -0.000929
      3.17925      8.26968      1.82891        -0.000207     -0.000427     -0.003648
      1.45472     14.11877      3.97993         0.001737     -0.003650     -0.003708
      6.20673      9.12427      0.14290        -0.000401     -0.004951     -0.000821
      4.46879      2.91625      8.78434         0.002000     -0.001218     -0.002601
      3.62855      6.22082      7.76946        -0.003282      0.000060      0.002356
      4.25705      5.60128     11.31992        -0.000436     -0.002692      0.000084
      3.59762      4.46891      1.59276        -0.003110     -0.000944      0.002696
      1.33480      3.71295      9.89496         0.000192     -0.002169     -0.002660
      1.01339      6.93854     16.32180         0.000401      0.004951      0.000821
      4.65834      4.05330     15.27668         0.000021     -0.000358     -0.001025
      4.04088      7.79314     14.63579         0.000207      0.000427      0.003648
      3.84523      3.45991      5.28649         0.003648     -0.007973     -0.002200
      1.28465      5.23402     13.20767        -0.002412      0.002511     -0.000469
      0.65906      5.35970      6.62656        -0.000082      0.002339      0.000245
      0.78128      3.50420      3.44325        -0.001883     -0.000374     -0.000307
      5.76540      1.94405     12.48476        -0.001737      0.003650      0.003708
      0.89012      7.13914      9.80792         0.001596      0.001312      0.000929
      1.07798      1.92804      6.92570        -0.000096      0.000575      0.001206
      4.24359      0.77828      2.30543        -0.002018      0.001591     -0.000243
      5.83491      7.00737      3.43302         0.001921      0.000825      0.003801
      1.18592      1.49106      0.56595        -0.003460     -0.006030      0.001324
      3.43774      1.10211     11.16185         0.004726      0.000637      0.005637
      2.15276      7.57786      4.82200        -0.002858      0.002957     -0.003850
      5.06737      8.48495     11.64270         0.002858     -0.002957      0.003850
      3.78238     14.96070      5.30285        -0.004726     -0.000637     -0.005637
 -----------------------------------------------------------------------------------
    total drift:                               -0.000000     -0.000000     -0.000000
```

The levels, in eV, are:

```
on the mesh  k = 0.0000 0.0000 0.0000  highest filled 2.5981  lowest empty 3.4541
on the mesh  k = 0.3333 0.5000 0.0000  highest filled 2.3424  lowest empty 3.4060
at an edge   k = 0.0000 0.0000 0.5000  highest filled 2.6026  lowest empty 3.4597
at an edge   k = 0.5000 0.5000 0.5000  highest filled 2.3926  lowest empty 3.3981
```

The gap is 3.3981 − 2.6026 = 0.7955 eV.

At a target of 1.50 GPa the points were:

```
point 1
DAV:  12    -0.931699981705E+03   -0.13458E-05   -0.16480E-06  1576   0.114E-02
   1 F= -.93169998E+03 E0= -.93169998E+03  d E =-.214776E-37
  in kB      13.61838    13.16439    14.16256    -0.06339    -0.33825    -0.32682
  largest force 65.7 meV/Å
point 2
DAV:  10    -0.931777097823E+03    0.10429E-05   -0.16769E-05  2392   0.151E-02
   1 F= -.93177710E+03 E0= -.93177710E+03  d E =-.108878E-47
  in kB      14.03702    13.96534    13.72083    -0.25315     0.10802     0.05840
  largest force 19.1 meV/Å
point 3
DAV:  10    -0.931765514755E+03   -0.26835E-05   -0.31903E-06  1536   0.112E-02
   1 F= -.93176551E+03 E0= -.93176551E+03  d E =-.541762E-61
  in kB      14.10344    14.13072    14.09146    -0.10255    -0.01592     0.00665
  largest force 9.1 meV/Å
point 4
DAV:   9    -0.931759528779E+03    0.21358E-05   -0.13349E-05  1808   0.359E-02
   1 F= -.93175953E+03 E0= -.93175953E+03  d E =-.908884E-68
  in kB      14.12270    14.02959    14.18349     0.00479    -0.02388    -0.03800
  largest force 7.8 meV/Å
point 5
DAV:  11    -0.931756019420E+03   -0.11508E-06   -0.30909E-06  1536   0.172E-02
   1 F= -.93175602E+03 E0= -.93175602E+03  d E =-.646018E-64
  in kB      14.10524    13.97797    14.19791     0.04764     0.00954    -0.06263
  largest force 8.2 meV/Å
point 6
DAV:  12    -0.931753847182E+03   -0.35911E-06   -0.16466E-06  1512   0.950E-03
   1 F= -.93175385E+03 E0= -.93175385E+03  d E =-.426650E-56
  in kB      13.95134    14.09951    14.06958     0.11866     0.06369    -0.03430
  largest force 20.2 meV/Å
point 7
DAV:  10    -0.931760097406E+03    0.59503E-06   -0.18685E-06  1472   0.944E-03
   1 F= -.93176010E+03 E0= -.93176010E+03  d E =-.386112E-54
  in kB      14.01167    13.88356    14.04973     0.01809     0.06507    -0.02574
  largest force 8.0 meV/Å
```

The last point's cell, positions and forces are:

```
  volume of cell :     1396.43
      direct lattice vectors                 reciprocal lattice vectors
     6.056586068 -0.079847948 -0.034308689     0.165025340 -0.004651800 -0.004033620
     0.396892962 14.130474439 -0.058196783     0.000894393  0.070716350 -0.006691813
     0.441791321  1.537066519 16.302140546     0.000350497  0.000242659  0.061309260

 POSITION                                       TOTAL-FORCE (eV/Angst)
 -----------------------------------------------------------------------------------
      3.79327     13.35653     15.40034         0.000199     -0.000751     -0.000445
      2.06868      9.59317      0.44271         0.001924      0.000648     -0.000021
      6.70421     14.25029     13.64462        -0.002675     -0.001175     -0.004357
      5.20204      8.54950      2.18029         0.000008     -0.002964     -0.000195
      5.04124     10.27159      5.29593        -0.000771      0.001043      0.000067
      1.00431     12.31930     10.79294        -0.000348      0.000951      0.002121
      4.82659      5.99453     15.76692        -0.001924     -0.000648      0.000021
      3.10200      2.23116      0.80929        -0.000199      0.000751      0.000445
      1.69323      7.03820     14.02935        -0.000008      0.002964      0.000195
      0.19106      1.33740      2.56501         0.002675      0.001175      0.004357
      5.89096      3.26840      5.41669         0.000348     -0.000951     -0.002121
      1.85403      5.31610     10.91370         0.000771     -0.001043     -0.000067
      1.69017     10.67033      7.30594        -0.005275     -0.005965     -0.000545
      4.42647     11.82085      8.78614        -0.004625     -0.001017      0.001928
      2.46880      3.76684      7.42349         0.004625      0.001017     -0.001928
      5.20510      4.91736      8.90369         0.005275      0.005965      0.000545
      3.42616      9.56850      8.52845        -0.001399      0.004375     -0.000691
      2.61449     12.92439      7.64639         0.000089     -0.001101      0.002572
      3.26096     12.24765     11.09113        -0.000286      0.001555      0.000532
      2.47244     11.70352      1.19412        -0.000421     -0.001181     -0.000575
      6.38573     10.35582      9.68598        -0.000559      0.004901      0.000238
      5.88870     14.13626     15.76728        -0.000862     -0.000426     -0.001519
      3.41057     11.24339     14.65340         0.000991      0.001486      0.001265
      2.85612     14.93267     14.01731         0.001508     -0.001072     -0.002579
      2.78167     10.31385      5.00694         0.002440     -0.000702     -0.000647
      6.26272     12.14532     12.89011         0.000632      0.004063      0.000417
      5.71816     12.09977      6.45506        -0.001391     -0.000086      0.000444
      5.75011     10.55239      3.13317         0.000284      0.000225      0.003163
      1.24232      8.84576     12.83570        -0.000228     -0.001784      0.001537
      6.02008     13.80419      9.45815         0.000833     -0.000918     -0.000279
      6.11235      8.66005      6.52974        -0.003106     -0.000149     -0.002865
      2.99266      7.97231      1.76512         0.000043     -0.000607      0.000097
      1.12605     13.76062      3.79256         0.000973      0.003944     -0.001380
      5.99796      8.82663      0.05640         0.000071      0.000507      0.001571
      4.28078      2.66330      8.56324        -0.000089      0.001101     -0.002572
      3.46911      6.01919      7.68118         0.001399     -0.004375      0.000691
      4.11360      5.27384     11.20269        -0.002440      0.000702      0.000647
      3.48470      4.34430      1.55623        -0.000991     -0.001486     -0.001265
      1.17711      3.48792      9.75458         0.001391      0.000086     -0.000444
      0.89731      6.76106     16.15324        -0.000071     -0.000507     -0.001571
      4.42283      3.88417     15.01551         0.000421      0.001181      0.000575
      3.90261      7.61538     14.44451        -0.000043      0.000607     -0.000097
      3.63431      3.34005      5.11851         0.000286     -0.001555     -0.000532
      1.14516      5.03530     13.07646        -0.000284     -0.000225     -0.003163
      0.50954      5.23188      6.52366         0.000559     -0.004901     -0.000238
      0.63255      3.44237      3.31953        -0.000632     -0.004063     -0.000417
      5.76922      1.82707     12.41708        -0.000973     -0.003944      0.001380
      0.78292      6.92764      9.67990         0.003106      0.000149      0.002865
      0.87519      1.78350      6.75148        -0.000833      0.000918      0.000279
      4.03915      0.65502      2.19233        -0.001508      0.001072      0.002579
      5.65295      6.74193      3.37393         0.000228      0.001784     -0.001537
      1.00657      1.45143      0.44236         0.000862      0.000426      0.001519
      3.41819      1.03372     11.09943         0.002361      0.005051      0.001074
      2.03487      7.41880      4.75068        -0.001106     -0.001670     -0.001731
      4.86040      8.16889     11.45896         0.001106      0.001670      0.001731
      3.47708     14.55397      5.11021        -0.002361     -0.005051     -0.001074
 -----------------------------------------------------------------------------------
    total drift:                               -0.000000     -0.000000     -0.000000
```

The levels, in eV, are:

```
on the mesh  k = 0.0000 0.0000 0.0000  highest filled 3.0484  lowest empty 3.8299
on the mesh  k = 0.3333 0.0000 0.0000  highest filled 2.7520  lowest empty 3.7862
at an edge   k = 0.0000 0.0000 0.5000  highest filled 3.0414  lowest empty 3.8368
at an edge   k = 0.5000 0.5000 0.5000  highest filled 2.8268  lowest empty 3.7767
```

The gap is 3.7767 − 3.0484 = 0.7283 eV.

At a target of 3.00 GPa the points were:

```
point 1
DAV:  12    -0.930757069243E+03    0.75600E-06   -0.69541E-06  1712   0.242E-02
   1 F= -.93075707E+03 E0= -.93075707E+03  d E =-.112665E-39
  in kB      28.53994    27.76660    29.45654     0.11890    -0.59357    -0.53664
  largest force 105.5 meV/Å
point 2
DAV:  11    -0.930977140528E+03   -0.74704E-06   -0.38884E-06  1624   0.119E-02
   1 F= -.93097714E+03 E0= -.93097714E+03  d E =-.167000E-51
  in kB      28.72666    28.71311    28.28806    -0.23343     0.28143    -0.03209
  largest force 52.2 meV/Å
point 3
DAV:  11    -0.930932362881E+03   -0.77728E-06   -0.23836E-06  1496   0.140E-02
   1 F= -.93093236E+03 E0= -.93093236E+03  d E =-.193945E-48
  in kB      29.04957    29.07657    28.94149    -0.09201    -0.05718     0.11425
  largest force 11.8 meV/Å
point 4
DAV:  10    -0.930918227633E+03   -0.12620E-05   -0.35448E-06  1520   0.166E-02
   1 F= -.93091823E+03 E0= -.93091823E+03  d E =-.142611E-43
  in kB      29.08580    29.00069    29.12468    -0.05384    -0.00861    -0.00063
  largest force 10.9 meV/Å
point 5
DAV:   9    -0.930920920796E+03   -0.21451E-06   -0.20947E-05  2408   0.185E-02
   1 F= -.93092092E+03 E0= -.93092092E+03  d E =-.710001E-39
  in kB      29.00492    28.86932    29.04414    -0.00853     0.02416    -0.04236
  largest force 6.9 meV/Å
point 6
DAV:  10    -0.930926157614E+03   -0.10318E-06   -0.43902E-06  1640   0.138E-02
   1 F= -.93092616E+03 E0= -.93092616E+03  d E =-.278644E-36
  in kB      28.92075    28.78085    28.96524     0.07683     0.07186    -0.04486
  largest force 11.3 meV/Å
point 7
DAV:  10    -0.930927618166E+03   -0.14429E-05   -0.33350E-06  1576   0.135E-02
   1 F= -.93092762E+03 E0= -.93092762E+03  d E =-.117821E-32
  in kB      28.90236    28.84112    28.89195     0.07241     0.04078    -0.00102
  largest force 12.8 meV/Å
point 8
DAV:  10    -0.930925509917E+03   -0.83344E-06   -0.26741E-06  1520   0.117E-02
   1 F= -.93092551E+03 E0= -.93092551E+03  d E =-.264250E-32
  in kB      28.98889    28.86460    28.99819     0.00140     0.02257    -0.00471
  largest force 8.5 meV/Å
point 9
DAV:  10    -0.930922694161E+03   -0.14680E-05   -0.10720E-05  1752   0.206E-02
   1 F= -.93092269E+03 E0= -.93092269E+03  d E =-.354197E-31
  in kB      29.11437    29.02552    29.08878    -0.04121    -0.01098     0.04918
  largest force 12.9 meV/Å
```

The last point's cell, positions and forces are:

```
  volume of cell :     1335.87
      direct lattice vectors                 reciprocal lattice vectors
     6.004061767 -0.109729828 -0.057762385     0.166450756 -0.003849930 -0.003409300
     0.318771755 13.823228101 -0.046538571     0.001255371  0.072290027 -0.006839171
     0.364410103  1.515016371 16.080610552     0.000601533  0.000195384  0.062154654

 POSITION                                       TOTAL-FORCE (eV/Angst)
 -----------------------------------------------------------------------------------
      3.63548     13.08242     15.19323        -0.001757     -0.001887      0.002251
      1.94646      9.35846      0.40533        -0.001939      0.000419      0.000841
      6.51570     13.94123     13.46910         0.000579     -0.004827      0.004857
      5.05467      8.33057      2.10688         0.000996      0.001607      0.004549
      4.91266     10.07076      5.18451        -0.002473     -0.002722      0.000608
      0.93873     12.04131     10.69129         0.001026      0.001409      0.000906
      4.74079      5.87006     15.57098         0.001939     -0.000419     -0.000841
      3.05177      2.14609      0.78308         0.001757      0.001887     -0.002251
      1.63257      6.89795     13.86943        -0.000996     -0.001607     -0.004549
      0.17155      1.28729      2.50721        -0.000579      0.004827     -0.004857
      5.74852      3.18720      5.28501        -0.001026     -0.001409     -0.000906
      1.77458      5.15776     10.79180         0.002473      0.002722     -0.000608
      1.59640     10.46531      7.21143         0.008952      0.002883     -0.004300
      4.34937     11.57976      8.67244         0.002271     -0.003581     -0.010474
      2.33787      3.64875      7.30387        -0.002271      0.003581      0.010474
      5.09084      4.76320      8.76488        -0.008952     -0.002883      0.004300
      3.32591      9.32638      8.38111        -0.000675     -0.009553      0.008674
      2.52211     12.71071      7.60652        -0.000104      0.003081      0.001195
      3.18615     11.92539     11.00368         0.001928     -0.002094      0.000603
      2.37408     11.44296      1.19327         0.002590      0.001420      0.002289
      6.26497     10.07376      9.53865         0.000750     -0.001567     -0.000780
      5.72521     13.83126     15.59208         0.001448      0.002274     -0.004168
      3.23532     10.99200     14.41252         0.000528      0.000325     -0.000632
      2.71258     14.67308     13.82262         0.003382     -0.002429      0.002239
      2.66012     10.15997      4.88987         0.000989      0.000687     -0.002953
      6.10727     11.82979     12.74312         0.003592      0.000532     -0.001508
      5.59729     11.88557      6.35103        -0.002113      0.001332     -0.001217
      5.60883     10.34271      3.02127        -0.001708      0.000846     -0.003492
      1.16526      8.67225     12.64398        -0.000445      0.002351      0.001761
      5.92936     13.52836      9.35841        -0.003626     -0.001506     -0.000240
      5.96457      8.44876      6.40934         0.004753     -0.001514     -0.000197
      2.85334      7.72850      1.71654         0.001278      0.000211     -0.003973
      1.06842     13.41825      3.73508         0.000568     -0.004704      0.005146
      5.82502      8.58987     -0.02128        -0.000664     -0.000620     -0.002169
      4.16514      2.51780      8.36979         0.000104     -0.003081     -0.001195
      3.36133      5.90214      7.59520         0.000675      0.009553     -0.008674
      4.02713      5.06855     11.08644        -0.000989     -0.000687      0.002953
      3.45193      4.23651      1.56379        -0.000528     -0.000325      0.000632
      1.08995      3.34295      9.62528         0.002113     -0.001332      0.001217
      0.86223      6.63865     15.99759         0.000664      0.000620      0.002169
      4.31317      3.78556     14.78304        -0.002590     -0.001420     -0.002289
      3.83390      7.50002     14.25976        -0.001278     -0.000211      0.003973
      3.50109      3.30312      4.97263        -0.001928      0.002094     -0.000603
      1.07841      4.88581     12.95504         0.001708     -0.000846      0.003492
      0.42227      5.15475      6.43766        -0.000750      0.001567      0.000780
      0.57997      3.39872      3.23319        -0.003592     -0.000532      0.001508
      5.61882      1.81026     12.24123        -0.000568      0.004704     -0.005146
      0.72268      6.77976      9.56697        -0.004753      0.001514      0.000197
      0.75789      1.70016      6.61790         0.003626      0.001506      0.000240
      3.97466      0.55543      2.15369        -0.003382      0.002429     -0.002239
      5.52198      6.55627      3.33233         0.000445     -0.002351     -0.001761
      0.96204      1.39725      0.38423        -0.001448     -0.002274      0.004168
      3.28002      1.00988     10.92829        -0.007123     -0.000154     -0.008415
      1.99619      7.26312      4.68268         0.006167     -0.002918      0.000326
      4.69106      7.96539     11.29363        -0.006167      0.002918     -0.000326
      3.40722     14.21863      5.04802         0.007123      0.000154      0.008415
 -----------------------------------------------------------------------------------
    total drift:                                0.000000      0.000000      0.000000
```

The levels, in eV, are:

```
on the mesh  k = 0.0000 0.0000 0.0000  highest filled 3.5669  lowest empty 4.2802
on the mesh  k = 0.3333 0.0000 0.0000  highest filled 3.2793  lowest empty 4.2173
at an edge   k = 0.0000 0.0000 0.5000  highest filled 3.5523  lowest empty 4.2868
at an edge   k = 0.5000 0.5000 0.5000  highest filled 3.3223  lowest empty 4.2033
```

The gap is 4.2033 − 3.5669 = 0.6364 eV.

Together, the points are:

| pressure (GPa) | volume (Å³/atom) | energy (meV/atom) | a, b, c (Å) | space group | gap (eV) | Pb–Se (Å) | Si–Se (Å) | Ti–Se (Å) |
| --- | --- | --- | --- | --- | --- | --- | --- | --- |
| 0.000 | 26.590 | 0.00 | 6.1330, 14.6483, 16.6798 | P-1 | 0.842 | 3.0583 | 2.2841 | 2.5895 |
| 0.500 | 25.951 | 0.98 | 6.1041, 14.4480, 16.5779 | P-1 | 0.795 | 3.0492 | 2.2815 | 2.5844 |
| 1.492 | 24.936 | 7.09 | 6.0572, 14.1362, 16.3804 | P-1 | 0.728 | 3.0311 | 2.2767 | 2.5765 |
| 3.006 | 23.855 | 22.04 | 6.0053, 13.8270, 16.1559 | P-1 | 0.636 | 3.0111 | 2.2700 | 2.5653 |

By 3.01 GPa the crystal's lengths have changed by -3.55% on average, and its mean bond lengths by -1.54% for Pb–Se, -0.62% for Si–Se and -0.93% for Ti–Se. The columns of bonds follow the same pairs of atoms at every pressure, those that at rest are within 1.2 times an atom's nearest distance and under 1 Å longer than the sum of the covalent radii, or else under 1.1 times that sum, counting only a cation's distances to anions. No kind of bond shortens nearly as much as the cell, so the volume is lost largely by bending or from the spaces between the polyhedra.

The Birch–Murnaghan equation of third order is P = (3K/2)(x⁷ − x⁵)[1 + (3/4)(K′ − 4)(x² − 1)], with x = (V₀/V)^(1/3). With V₀ held at 26.590 Å³/atom, a fit to 4 points gives K = 18.2 ± 0.5 GPa and K′ = 8.01 ± 0.59, where the error bars are the standard errors of the fit. It returns the pressures 0.000 0.486 1.501 3.004 GPa, and misses none by more than 0.013. A single crystal under pressure has the same stress everywhere, so K should equal Reuss's bound from the elastic tensor, which is 18.4 GPa.

The parabola through the three points nearest to zero pressure gives the gap a slope of -101.3 ± 16.7 meV/GPa. Against the logarithm of the volume the slope, which is the gap's deformation potential, is +1.99 ± 0.34 eV. The error bar is the largest change as further points join the fit.

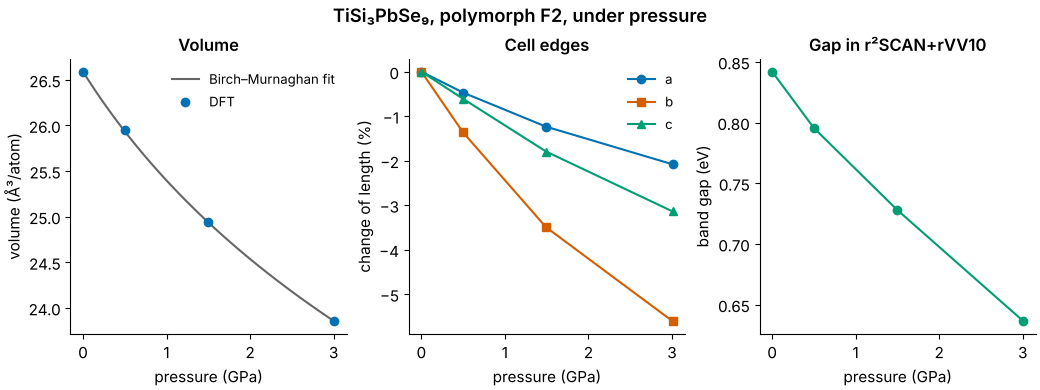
The volume of polymorph F2 against pressure (left), and the change in its cell's edges (middle) and its gap in DFT (right). That is the conventional P-1 cell of these runs, whose a, b and c at rest are 6.13, 14.65 and 16.68 Å. At 3.01 GPa the volume is 10.3% smaller than at rest.

### As a strained film

The (0 0 1) planes are the lattice's most widely spaced, with the normal (0.00, 0.00, 1.00), and are the one orientation tried for a film. That plane is stretched or squeezed equally in all directions, as a substrate would hold it, with a positive misfit for a stretch, while the atoms, the thickness and the tilt of the cell's third axis relax. The cell is bulk crystal, with no surface or interface.

At a misfit of -2.0% the points were:

```
point 1
DAV:  12    -0.931996954895E+03   -0.11792E-05   -0.27610E-06  1624   0.121E-02
   1 F= -.93199695E+03 E0= -.93199695E+03  d E =-.504691E-48
  in kB      10.84650     2.58514    -1.82243    -0.40454     0.08765    -0.20956
  largest force 33.0 meV/Å
point 2
DAV:  11    -0.932001004133E+03   -0.31832E-06   -0.25849E-06  1520   0.158E-02
   1 F= -.93200100E+03 E0= -.93200100E+03  d E =-.138196E-74
  in kB      12.25105     3.56218    -0.78644    -0.17618    -0.06274    -0.04653
  largest force 16.8 meV/Å
point 3
DAV:  10    -0.932001655025E+03    0.31915E-06   -0.58869E-06  1680   0.118E-02
   1 F= -.93200166E+03 E0= -.93200166E+03  d E =-.402084E-76
  in kB      12.04246     3.43744    -0.82202    -0.04429    -0.05322     0.02014
  largest force 23.6 meV/Å
point 4
DAV:   9    -0.932002112961E+03    0.10609E-05   -0.12519E-05  2040   0.147E-02
   1 F= -.93200211E+03 E0= -.93200211E+03  d E =-.242334E-73
  in kB      11.95220     3.53960    -0.88348    -0.16255     0.07431    -0.00947
  largest force 7.7 meV/Å
```

The last point's cell, positions and forces are:

```
  volume of cell :     1454.78
      direct lattice vectors                 reciprocal lattice vectors
     6.010354932 -0.001730137  0.010902269     0.166386892 -0.006686965 -0.005122344
     0.573469818 14.343874695 -0.097442459     0.000031412  0.069672384 -0.006260539
     0.580094179  1.515170934 16.864968821    -0.000107378  0.000406876  0.059261645

 POSITION                                       TOTAL-FORCE (eV/Angst)
 -----------------------------------------------------------------------------------
      4.00871     13.53861     15.88906        -0.000444     -0.000006      0.000736
      2.24518      9.80848      0.51010        -0.001689     -0.000023      0.001669
      6.90299     14.48386     14.04794         0.000783      0.000068      0.002244
      5.35769      8.77384      2.36585         0.001039      0.002387     -0.001362
      5.22887     10.43769      5.54615         0.000071      0.001289     -0.000348
      1.18171     12.49645     11.08931        -0.001016     -0.000498      0.000250
      4.91874      6.04883     16.26833         0.001689      0.000023     -0.001669
      3.15521      2.31871      0.88936         0.000444      0.000006     -0.000736
      1.80623      7.08347     14.41258        -0.001039     -0.002387      0.001362
      0.26093      1.37346      2.73049        -0.000783     -0.000068     -0.002244
      5.98221      3.36087      5.68912         0.001016      0.000498     -0.000250
      1.93505      5.41962     11.23228        -0.000071     -0.001289      0.000348
      1.88911     10.79705      7.56523         0.001767     -0.000340     -0.004124
      4.58002     12.00385      9.07747         0.003558     -0.004482     -0.005168
      2.58390      3.85347      7.70096        -0.003558      0.004482      0.005168
      5.27481      5.06027      9.21320        -0.001767      0.000340      0.004124
      3.62871      9.74036      8.83264         0.000177     -0.000253      0.000211
      2.79519     13.06769      7.85929        -0.000925      0.002587      0.001703
      3.43686     12.48231     11.36886         0.003472     -0.004624     -0.001210
      2.62029     11.96146      1.15885        -0.003461      0.001863      0.002948
      6.54496     10.58341     10.04453         0.000981      0.001808      0.000039
      6.10439     14.36219     16.18322        -0.001698      0.003073      0.001622
      3.64884     11.38466     15.24165         0.003911     -0.000099     -0.003206
      3.09283     15.06956     14.44042        -0.002124      0.002948      0.002409
      2.97279     10.40575      5.27773        -0.000083     -0.000570      0.000485
      6.42658     12.39323     13.25243         0.001087     -0.003089      0.000611
      5.88636     12.27501      6.71438        -0.000554     -0.000241     -0.000051
      5.92613     10.75085      3.37784        -0.000102      0.000626     -0.000119
      1.38147      8.92032     13.24372        -0.001065      0.001417      0.000517
      6.16149     14.03137      9.75282        -0.000265     -0.000934      0.000935
      6.28856      8.83294      6.80414        -0.000346      0.001021      0.000502
      3.15116      8.23278      1.90547        -0.000465     -0.000345     -0.002846
      1.31859     14.00429      3.94681         0.001629     -0.000047      0.000241
      6.13034      9.07436      0.23374         0.000621     -0.004055     -0.001583
      4.36873      2.78963      8.91914         0.000925     -0.002587     -0.001703
      3.53520      6.11695      7.94579        -0.000177      0.000253     -0.000211
      4.19113      5.45157     11.50070         0.000083      0.000570     -0.000485
      3.51507      4.47265      1.53678        -0.003911      0.000099      0.003206
      1.27756      3.58231     10.06405         0.000554      0.000241      0.000051
      1.03358      6.78295     16.54469        -0.000621      0.004055      0.001583
      4.54363      3.89586     15.61958         0.003461     -0.001863     -0.002948
      4.01276      7.62453     14.87296         0.000465      0.000345      0.002846
      3.72706      3.37500      5.40957        -0.003472      0.004624      0.001210
      1.23779      5.10647     13.40058         0.000102     -0.000626      0.000119
      0.61896      5.27390      6.73390        -0.000981     -0.001808     -0.000039
      0.73733      3.46408      3.52600        -0.001087      0.003089     -0.000611
      5.84532      1.85302     12.83162        -0.001629      0.000047     -0.000241
      0.87536      7.02437      9.97429         0.000346     -0.001021     -0.000502
      1.00243      1.82595      7.02561         0.000265      0.000934     -0.000935
      4.07109      0.78776      2.33801         0.002124     -0.002948     -0.002409
      5.78244      6.93699      3.53471         0.001065     -0.001417     -0.000517
      1.05952      1.49513      0.59521         0.001698     -0.003073     -0.001622
      3.50254      1.07072     11.48176         0.000000     -0.001941      0.000579
      2.17388      7.50485      4.94023         0.002525     -0.006493     -0.000172
      4.99004      8.35247     11.83820        -0.002525      0.006493      0.000172
      3.66138     14.78660      5.29667        -0.000000      0.001941     -0.000579
 -----------------------------------------------------------------------------------
    total drift:                               -0.000000      0.000000     -0.000000
```

The levels, in eV, are:

```
on the mesh  k = 0.0000 0.0000 0.0000  highest filled 2.6084  lowest empty 3.4474
on the mesh  k = 0.3333 0.5000 0.0000  highest filled 2.3421  lowest empty 3.4021
at an edge   k = 0.0000 0.0000 0.5000  highest filled 2.6168  lowest empty 3.4548
at an edge   k = 0.5000 0.5000 0.5000  highest filled 2.3652  lowest empty 3.3892
```

The gap is 3.3892 − 2.6168 = 0.7724 eV.

At a misfit of +2.0% the points were:

```
point 1
DAV:  11    -0.932016550353E+03    0.26526E-05   -0.12192E-05  2120   0.257E-02
   1 F= -.93201655E+03 E0= -.93201655E+03  d E =-.328144E-23
  in kB     -11.14191    -3.01347    -0.13685     0.61951     0.00295     0.13479
  largest force 35.0 meV/Å
point 2
DAV:  10    -0.932021401303E+03    0.18335E-05   -0.44742E-06  1632   0.201E-02
   1 F= -.93202140E+03 E0= -.93202140E+03  d E =-.572628E-16
  in kB     -12.21103    -3.50083    -0.80642     0.32581     0.07945    -0.02454
  largest force 11.7 meV/Å
point 3
DAV:   9    -0.932021734251E+03    0.97567E-06   -0.13638E-05  2000   0.163E-02
   1 F= -.93202173E+03 E0= -.93202173E+03  d E =-.139258E-12
  in kB     -12.05337    -3.48980    -0.84032     0.42594     0.02670    -0.01499
  largest force 7.2 meV/Å
```

The last point's cell, positions and forces are:

```
  volume of cell :     1522.92
      direct lattice vectors                 reciprocal lattice vectors
     6.255686500 -0.001802726  0.000150657     0.159852846 -0.006349468 -0.004907187
     0.596761379 14.929390847  0.122334822     0.000019501  0.067042827 -0.007522010
     0.573764860  1.831038976 16.321331827    -0.000001622 -0.000502454  0.061325936

 POSITION                                       TOTAL-FORCE (eV/Angst)
 -----------------------------------------------------------------------------------
      3.91960     14.29775     15.50996         0.000905      0.000666     -0.000803
      2.17430     10.17941      0.58196        -0.000026     -0.000129      0.000417
      6.93038     15.22368     13.75648         0.001462      0.000277     -0.000665
      5.42328      9.13945      2.32128        -0.001504     -0.000707      0.000346
      5.24138     10.86151      5.47129        -0.001055      0.000485      0.000561
      0.99351     13.16615     10.82525         0.000887      0.001553      0.000338
      5.25191      6.57921     15.86186         0.000026      0.000129     -0.000417
      3.50661      2.46088      0.93385        -0.000905     -0.000666      0.000803
      2.00294      7.61918     14.12253         0.001504      0.000707     -0.000346
      0.49584      1.53495      2.68733        -0.001462     -0.000277      0.000665
      6.43271      3.59248      5.61856        -0.000887     -0.001553     -0.000338
      2.18483      5.89711     10.97253         0.001055     -0.000485     -0.000561
      1.79126     11.28899      7.39936         0.005610      0.003226     -0.003207
      4.48149     12.58792      8.90567         0.002991     -0.005613      0.003266
      2.94472      4.17071      7.53815        -0.002991      0.005613     -0.003266
      5.63496      5.46964      9.04446        -0.005610     -0.003226      0.003207
      3.53402     10.33167      8.77183         0.001419     -0.000795     -0.002065
      2.70280     13.56380      7.58029         0.001432      0.000502      0.001633
      3.26504     13.21655     11.10008         0.001549     -0.001920     -0.000302
      2.46451     12.33451      1.29168         0.000600      0.000283      0.000695
      6.58358     11.22641      9.81320         0.000081      0.000146     -0.000607
      6.01503     15.13685     15.85812         0.000060     -0.001711      0.001228
      3.64075     12.14575     14.80488        -0.000145     -0.000670     -0.000632
      2.89255     15.83795     14.13701         0.000414     -0.000022      0.000364
      2.97104     10.76704      5.20245         0.001346      0.000451     -0.001202
      6.48503     13.11197     12.98018        -0.001340     -0.000261     -0.000165
      5.91059     12.73098      6.57088        -0.000346     -0.000045      0.001380
      5.96413     11.13521      3.31129         0.000921      0.000095     -0.000328
      1.57047      9.45509     12.94777        -0.000280     -0.000547     -0.000634
      6.10927     14.63085      9.48147         0.000137     -0.002716     -0.001011
      6.40032      9.31403      6.71949         0.000390      0.000249      0.000797
      3.19368      8.58507      1.88517         0.000575      0.000840      0.000482
      1.59902     14.74044      4.10442         0.000343     -0.000375     -0.002157
      6.31425      9.40584      0.22344         0.000830      0.001721      0.000910
      4.72342      3.19483      8.86353        -0.001432     -0.000502     -0.001633
      3.89219      6.42696      7.67199        -0.001419      0.000795      0.002065
      4.45518      5.99158     11.24137        -0.001346     -0.000451      0.001202
      3.78546      4.61288      1.63893         0.000145      0.000670      0.000632
      1.51562      4.02764      9.87294         0.000346      0.000045     -0.001380
      1.11196      7.35279     16.22038        -0.000830     -0.001721     -0.000910
      4.96170      4.42411     15.15214        -0.000600     -0.000283     -0.000695
      4.23254      8.17356     14.55865        -0.000575     -0.000840     -0.000482
      4.16117      3.54207      5.34374        -0.001549      0.001920      0.000302
      1.46208      5.62342     13.13253        -0.000921     -0.000095      0.000328
      0.84263      5.53221      6.63061        -0.000081     -0.000146      0.000607
      0.94118      3.64666      3.46363         0.001340      0.000261      0.000165
      5.82719      2.01819     12.33940        -0.000343      0.000375      0.002157
      1.02589      7.44459      9.72433        -0.000390     -0.000249     -0.000797
      1.31694      2.12778      6.96235        -0.000137      0.002716      0.001011
      4.53366      0.92067      2.30680        -0.000414      0.000022     -0.000364
      5.85574      7.30354      3.49605         0.000280      0.000547      0.000634
      1.41118      1.62178      0.58570        -0.000060      0.001711     -0.001228
      4.09003     16.14098     11.13630         0.000742     -0.000020      0.000630
      2.00661      7.90208      4.85910        -0.000205     -0.000052     -0.000336
      5.41960      8.85655     11.58472         0.000205      0.000052      0.000336
      3.33618      0.61765      5.30751        -0.000742      0.000020     -0.000630
 -----------------------------------------------------------------------------------
    total drift:                               -0.000000     -0.000011     -0.000000
```

The levels, in eV, are:

```
on the mesh  k = 0.0000 0.0000 0.0000  highest filled 2.0891  lowest empty 3.0550
on the mesh  k = 0.3333 0.5000 0.0000  highest filled 1.9169  lowest empty 3.0131
at an edge   k = 0.0000 0.0000 0.5000  highest filled 2.0878  lowest empty 3.0585
at an edge   k = 0.5000 0.5000 0.5000  highest filled 1.9526  lowest empty 3.0149
```

The gap is 3.0131 − 2.0891 = 0.9240 eV.

The stress that the unstrained cell keeps does work on any strain, which would favour one sign. So the strain energy is the energy less V₀ σ₀:ε, where ε is the whole strain of the relaxed cell. Together, the points are:

| misfit (%) | energy (meV/atom) | strain energy (meV/atom) | from the elastic tensor (meV/atom) | mean tension in the plane (GPa) | strain along the normal (%) | space group | gap (eV) |
| --- | --- | --- | --- | --- | --- | --- | --- |
| -2.0 | 2.77 | 2.77 | 2.63 | -0.867 | 1.73 | P-1 | 0.772 |
| 0.0 | 0.00 | 0.00 | 0.00 | 0.000 | 0.00 | P-1 | 0.842 |
| 2.0 | 2.42 | 2.41 | 2.63 | 0.689 | -1.69 | P-1 | 0.924 |

The elastic tensor gives this plane a biaxial modulus M of 39.7 GPa, an energy of M e² per volume, and a strain along the normal of -0.81 e. The strain energies depart from that as the response stops being linear.

A strain can split a band edge or change which band it is, so the gap's slope is given for each side, from the unstrained point and the nearest other. For each 1% by which the misfit rises it is +35 meV when squeezed and +41 meV when stretched.

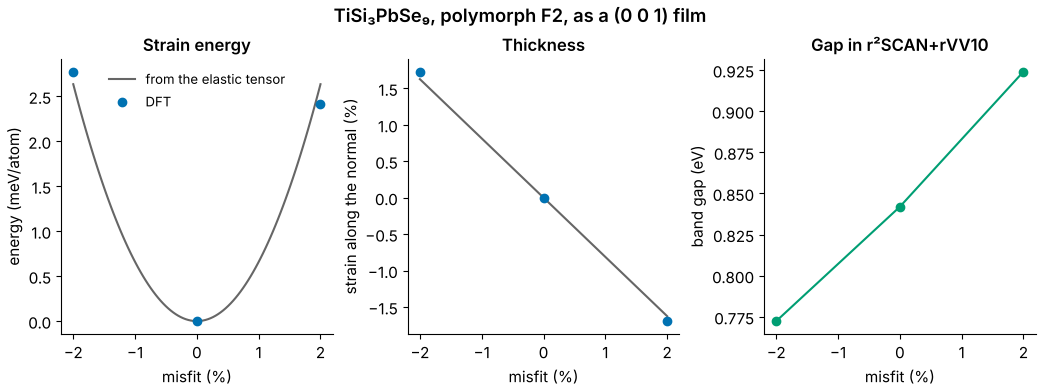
The strain energy of polymorph F2 when its (0 0 1) plane is stretched or squeezed equally in all directions (left), and its strain along the normal (middle) and its gap in DFT (right). The grey lines are what the elastic tensor predicts.

### How far to trust it

The error bars are those of the fits, and leave out the functional's error and the effect of temperature. These runs follow this polymorph alone, in its own cell and symmetry, so they would miss most transitions. These gaps are those of r²SCAN+rVV10, which are usually too small, so their changes mean more than their sizes.

## Ideal strength of TiSi3PbSe9, polymorph F2

The ideal strength is the highest stress that a perfect crystal bears before it gives way. A real one fails at its flaws far sooner, but the ideal strength sets the limit, and shows which bonds go first and whether shear or tension is the easier way to fail.

The values are for this polymorph's structure F2-1.

The settings and the unstrained structure are those of the elastic constants: VASP with plane waves up to 600 eV and r²SCAN+rVV10, in a cell of 56 atoms with a 3×2×1 k-mesh. There is no spin polarisation or spin–orbit coupling. A load is applied in steps, each to the last one's relaxed cell. One strain is imposed, and the other five and the atoms relax until those stresses match the unstrained cell's, to forces under 10 meV/Å, or 20 after eight points. A relaxation starts from a guess in the open learned potential PET-OMat, where that stays near the start. That guess could break a bond too soon, so where the stress falls by over 3% straight after its highest, the step is done again without it. A load ends once its stress has fallen by about 2% from its highest, or after twelve steps, or at a step that doesn't settle. So only the first peak is found, which may be a slip or a change of structure rather than a fracture. The first pull is across the most widely spaced planes. The shear slides the most widely spaced planes along their shortest repeat, in one sense only. The cell keeps whatever symmetry the load leaves it, so a weaker way of failing that breaks that symmetry, or needs a larger cell, would be missed. The numbers of k-points and of points in the Fourier grids stay as they were, so along a stretch the k-mesh gets finer and the grids coarser.

For each point the listings have VASP's last cycle, its energy in eV and its stress, and then the largest force. The stress is in kbar, in the order xx, yy, zz, xy, yz, zx, and is positive in compression. In the tables it is multiplied by −0.1 and resolved on the load. It is the true stress, and the strain is the engineering one. Normal stresses first have the finite basis's offset taken off, which is 0.093 GPa, with tension positive, times the unstrained volume over the cell's own. The unstrained cell keeps a stress of -0.008 0.003 -0.010 -0.003 0.001 -0.003 GPa, with tension positive and in the order xx, yy, zz, yz, xz, xy. Indices are the conventional cell's, and Cartesian directions refer to the frame that has x along a and y in the plane of a and b. The unstrained cell's last point was:

```
DAV:  14    -0.932157120530E+03   -0.38017E-08   -0.18095E-08  1056   0.124E-03
   1 F= -.93215712E+03 E0= -.93215712E+03  d E =-.559093E-88
  in kB      -0.84639    -0.95895    -0.82575     0.02700     0.02617    -0.01050
```

Gaps are followed on the k-mesh alone, whose points are in the calculated cell's reciprocal vectors, so the true one may be smaller.

The levels, in eV, are:

```
on the mesh  k = 0.0000 0.0000 0.0000  highest filled 2.3450  lowest empty 3.2391
on the mesh  k = 0.3333 0.5000 0.0000  highest filled 2.1106  lowest empty 3.1948
```

The gap is 3.1948 − 2.3450 = 0.8498 eV.

### The pull across (0 0 1)

In Cartesian axes the pull is along (0.00, 0.00, 1.00). Each step adds a strain of 4% to the last cell. Step 4, where the stress falls, started without a guess.

Step 1:

```
point 1
DAV:  12    -0.932006366972E+03    0.26616E-05   -0.38548E-06  1632   0.134E-02
   1 F= -.93200637E+03 E0= -.93200637E+03  d E =-.754504E-18
  in kB      -0.47092    -0.24348    -7.27700    -0.27096     0.20864    -0.10704
  largest force 39.2 meV/Å
point 2
DAV:  10    -0.932012264104E+03    0.21931E-05   -0.17697E-05  2320   0.207E-02
   1 F= -.93201226E+03 E0= -.93201226E+03  d E =-.668342E-77
  in kB      -0.81941    -0.90041    -8.75815     0.09888     0.06662    -0.01034
  largest force 17.0 meV/Å
point 3
DAV:   9    -0.932013241321E+03    0.44017E-06   -0.13926E-05  2176   0.145E-02
   1 F= -.93201324E+03 E0= -.93201324E+03  d E =-.180336E-82
  in kB      -0.88025    -0.96031    -8.54477     0.06888     0.03295     0.00694
  largest force 8.8 meV/Å
```

The last point's cell, positions and forces are:

```
  volume of cell :     1511.67
      direct lattice vectors                 reciprocal lattice vectors
     6.103882111 -0.076832673  0.034889673     0.163804179 -0.004617622 -0.005623009
     0.403360614 14.351606582 -0.035238036     0.000913191  0.069637209 -0.006408624
     0.636660850  1.579130081 17.249818960    -0.000329447  0.000151595  0.057969904

 POSITION                                       TOTAL-FORCE (eV/Angst)
 -----------------------------------------------------------------------------------
      3.89356     13.53515     16.33292        -0.000394      0.001760     -0.000235
      2.08481      9.82274      0.70045         0.000086     -0.002184      0.001509
      6.85930     14.38837     14.45356        -0.002632     -0.001530      0.001494
      5.22951      8.78484      2.63907         0.002804      0.007405      0.003629
      5.15742     10.48315      5.83735        -0.000727     -0.000956      0.000639
      1.03074     12.54011     11.41590        -0.000073     -0.001355      0.002412
      5.05909      6.03116     16.54902        -0.000086      0.002184     -0.001509
      3.25034      2.31876      0.91655         0.000394     -0.001760      0.000235
      1.91439      7.06907     14.61040        -0.002804     -0.007405     -0.003629
      0.28460      1.46554      2.79591         0.002632      0.001530     -0.001494
      6.11316      3.31379      5.83357         0.000073      0.001355     -0.002412
      1.98649      5.37075     11.41212         0.000727      0.000956     -0.000639
      1.78140     10.87650      7.81683         0.003652     -0.002678      0.005314
      4.46692     12.04870      9.38548         0.002782      0.002911      0.002186
      2.67699      3.80521      7.86399        -0.002782     -0.002911     -0.002186
      5.36250      4.97741      9.43264        -0.003652      0.002678     -0.005314
      3.49420      9.80826      9.12705        -0.001388      0.002743      0.000858
      2.71130     13.13655      8.14130         0.004274      0.003434     -0.000092
      3.29752     12.54192     11.66782         0.000552     -0.000426      0.000061
      2.46146     12.00944      1.22889        -0.000428     -0.000873     -0.000943
      6.46255     10.59553     10.31983        -0.001410      0.001605      0.000296
      6.02225     14.30691     16.58089        -0.000556      0.000673      0.000497
      3.51750     11.35094     15.80152        -0.001437      0.007949      0.003538
      2.96952     15.02274     14.84173        -0.000828      0.000921      0.001632
      2.89468     10.47032      5.56632        -0.000056      0.001796     -0.000747
      6.36402     12.31315     13.60738         0.003355      0.001131      0.000867
      5.84600     12.30105      7.02451         0.000948     -0.001991      0.001467
      5.85435     10.74955      3.65366        -0.000412      0.000684      0.001485
      1.54325      8.91299     13.42891         0.001999      0.001615     -0.000589
      6.10300     14.01483     10.11477        -0.003146      0.003772      0.003543
      6.21986      8.86612      7.08462        -0.000341      0.000640     -0.001628
      3.00479      8.30049      2.15208        -0.001125     -0.001139     -0.000354
      1.13670     14.08794      4.06994        -0.002442     -0.000470      0.002170
      6.04321      9.01942      0.50977        -0.000990      0.000612      0.001245
      4.43260      2.71735      9.10817        -0.004274     -0.003434      0.000092
      3.64970      6.04565      8.12242         0.001388     -0.002743     -0.000858
      4.24923      5.38359     11.68316         0.000056     -0.001796      0.000747
      3.62640      4.50296      1.44795         0.001437     -0.007949     -0.003538
      1.29791      3.55285     10.22496        -0.000948      0.001991     -0.001467
      1.10070      6.83448     16.73970         0.000990     -0.000612     -0.001245
      4.68244      3.84446     16.02058         0.000428      0.000873      0.000943
      4.13912      7.55342     15.09739         0.001125      0.001139      0.000354
      3.84638      3.31198      5.58165        -0.000552      0.000426     -0.000061
      1.28956      5.10435     13.59582         0.000412     -0.000684     -0.001485
      0.68136      5.25837      6.92964         0.001410     -0.001605     -0.000296
      0.77988      3.54076      3.64209        -0.003355     -0.001131     -0.000867
      6.00720      1.76596     13.17953         0.002442      0.000470     -0.002170
      0.92404      6.98778     10.16485         0.000341     -0.000640      0.001628
      1.04090      1.83907      7.13470         0.003146     -0.003772     -0.003543
      4.17438      0.83116      2.40774         0.000828     -0.000921     -0.001632
      5.60065      6.94092      3.82056        -0.001999     -0.001615      0.000589
      1.12165      1.54700      0.66858         0.000556     -0.000673     -0.000497
      3.64745      1.09139     11.79281        -0.002217     -0.000539     -0.000683
      1.91487      7.57190      5.15732        -0.001096     -0.000131      0.000340
      5.22903      8.28200     12.09215         0.001096      0.000131     -0.000340
      3.49645     14.76251      5.45666         0.002217      0.000539      0.000683
 -----------------------------------------------------------------------------------
    total drift:                               -0.000000      0.000000     -0.000000
```

The levels, in eV, are:

```
on the mesh  k = 0.0000 0.0000 0.0000  highest filled 2.2167  lowest empty 3.1185
on the mesh  k = 0.3333 0.5000 0.0000  highest filled 1.9823  lowest empty 3.0797
```

The gap is 3.0797 − 2.2167 = 0.8630 eV.

Step 2:

```
point 1
DAV:  12    -0.930915808784E+03    0.14723E-06   -0.32276E-06  1632   0.153E-02
   1 F= -.93091581E+03 E0= -.93091581E+03  d E =-.135279E-63
  in kB     -13.56735   -13.44831   -49.31301     1.25661     0.33104     2.32819
  largest force 834.7 meV/Å
point 2
DAV:  11    -0.931529277149E+03    0.85724E-06   -0.40665E-06  1600   0.136E-02
   1 F= -.93152928E+03 E0= -.93152928E+03  d E =-.670300-102
  in kB      -1.04004    -2.05545   -19.02385    -0.15744    -0.58268    -0.77527
  largest force 138.1 meV/Å
point 3
DAV:  12    -0.931608837294E+03   -0.57402E-06   -0.24954E-06  1624   0.116E-02
   1 F= -.93160884E+03 E0= -.93160884E+03  d E =-.870367E-95
  in kB      -0.71352    -1.32009   -16.12684    -0.33556     0.36562     0.21020
  largest force 123.4 meV/Å
point 4
DAV:  12    -0.931637245842E+03   -0.16625E-05   -0.10249E-05  1888   0.122E-02
   1 F= -.93163725E+03 E0= -.93163725E+03  d E =-.203403E-97
  in kB      -0.87551    -1.09495   -14.03401    -0.07686     0.21381     0.15398
  largest force 52.3 meV/Å
point 5
DAV:  12    -0.931651159074E+03   -0.14382E-05   -0.43726E-06  1624   0.105E-02
   1 F= -.93165116E+03 E0= -.93165116E+03  d E =-.231874E-93
  in kB      -0.88521    -0.81229   -12.52415     0.00956    -0.07441    -0.10886
  largest force 22.0 meV/Å
point 6
DAV:  11    -0.931656362338E+03   -0.15393E-05   -0.12648E-05  2176   0.137E-02
   1 F= -.93165636E+03 E0= -.93165636E+03  d E =-.864772E-90
  in kB      -0.94977    -0.70173   -12.41563     0.00455    -0.05444    -0.11421
  largest force 35.3 meV/Å
point 7
DAV:  11    -0.931659416527E+03   -0.18633E-05   -0.60881E-06  1704   0.100E-02
   1 F= -.93165942E+03 E0= -.93165942E+03  d E =-.107038E-83
  in kB      -0.85292    -0.82510   -12.73360     0.02634    -0.04092    -0.06009
  largest force 18.8 meV/Å
point 8
DAV:  10    -0.931659790558E+03   -0.21681E-05   -0.88097E-06  1912   0.178E-02
   1 F= -.93165979E+03 E0= -.93165979E+03  d E =-.811225E-84
  in kB      -0.83092    -0.93287   -12.92659     0.01176     0.01151    -0.03113
  largest force 21.0 meV/Å
point 9
DAV:   9    -0.931660003410E+03    0.16485E-06   -0.91707E-06  1744   0.147E-02
   1 F= -.93166000E+03 E0= -.93166000E+03  d E =-.311952E-82
  in kB      -0.81174    -0.94176   -12.83353     0.02163    -0.00437    -0.01647
  largest force 5.4 meV/Å
```

The last point's cell, positions and forces are:

```
  volume of cell :     1537.42
      direct lattice vectors                 reciprocal lattice vectors
     6.085300815 -0.181248841  0.049244364     0.164324318 -0.001768839 -0.005757142
     0.152697557 14.078373097  0.032924334     0.002168043  0.071022637 -0.006506799
     0.646327575  1.624661198 17.948761304    -0.000454818 -0.000125427  0.055741882

 POSITION                                       TOTAL-FORCE (eV/Angst)
 -----------------------------------------------------------------------------------
      3.56403     13.17072     17.09866         0.001630     -0.001591      0.002221
      1.73139      9.60353      0.99906        -0.000449      0.001832     -0.000709
      6.57585     13.91966     15.12550        -0.000961      0.000439      0.000707
      4.85079      8.58754      3.11000        -0.000447     -0.000418     -0.001589
      4.91129     10.36159      6.29913        -0.001318      0.000322      0.000893
      0.80854     12.34450     11.97900        -0.000828     -0.000365      0.000466
      5.15294      5.91825     17.03187         0.000449     -0.001832      0.000709
      3.32029      2.35107      0.93227        -0.001630      0.001591     -0.002221
      2.03354      6.93424     14.92093         0.000447      0.000418      0.001589
      0.30847      1.60213      2.90543         0.000961     -0.000439     -0.000707
      6.07578      3.17729      6.05193         0.000828      0.000365     -0.000466
      1.97304      5.16019     11.73180         0.001318     -0.000322     -0.000893
      1.55537     10.81130      8.27369        -0.000070     -0.000591     -0.005347
      4.23259     11.88679      9.89587         0.000162     -0.001575     -0.003138
      2.65174      3.63500      8.13506        -0.000162      0.001575      0.003138
      5.32896      4.71049      9.75724         0.000070      0.000591      0.005347
      3.24327      9.67523      9.55799        -0.001273      0.000978     -0.000854
      2.52053     13.04752      8.68361        -0.000297      0.000460     -0.000293
      3.07778     12.32819     12.20851        -0.000680     -0.000192      0.000810
      2.18716     11.81422      1.31171         0.000785     -0.002231     -0.002654
      6.21400     10.37275     10.77930        -0.001083      0.001059      0.002973
      5.74698     13.81545     17.25635        -0.001859     -0.001231     -0.000788
      3.07293     10.96338     16.77846        -0.000496      0.000923      0.001579
      2.71201     14.60192     15.52049         0.000282     -0.000213     -0.000549
      2.65320     10.45554      6.01666        -0.001519      0.000297      0.001354
      6.09450     11.88643     14.16750         0.000142      0.000208     -0.001225
      5.64101     12.16352      7.49011         0.000585      0.000298     -0.000464
      5.59119     10.53554      4.08863         0.000671     -0.000185     -0.001536
      1.76542      8.74502     13.66245         0.000433      0.001353     -0.000088
      5.90933     13.77040     10.71490         0.000082     -0.001209      0.000293
      5.93223      8.72394      7.55417        -0.001454     -0.000357      0.000559
      2.61897      8.18354      2.57356        -0.000007     -0.000123      0.000291
      0.87389     13.90753      4.20435        -0.000463      0.000592     -0.000685
      5.65005      8.70696      0.96389         0.000053      0.000443      0.001327
      4.36380      2.47427      9.34732         0.000297     -0.000460      0.000293
      3.64105      5.84655      8.47294         0.001273     -0.000978      0.000854
      4.23112      5.06625     12.01427         0.001519     -0.000297     -0.001354
      3.81140      4.55840      1.25247         0.000496     -0.000923     -0.001579
      1.24331      3.35826     10.54082        -0.000585     -0.000298      0.000464
      1.23427      6.81482     17.06704        -0.000053     -0.000443     -0.001327
      4.69717      3.70756     16.71922        -0.000785      0.002231      0.002654
      4.26536      7.33824     15.45737         0.000007      0.000123     -0.000291
      3.80654      3.19359      5.82242         0.000680      0.000192     -0.000810
      1.29313      4.98624     13.94230        -0.000671      0.000185      0.001536
      0.67032      5.14903      7.25163         0.001083     -0.001059     -0.002973
      0.78983      3.63536      3.86343        -0.000142     -0.000208      0.001225
      6.01044      1.61426     13.82658         0.000463     -0.000592      0.000685
      0.95209      6.79784     10.47676         0.001454      0.000357     -0.000559
      0.97499      1.75138      7.31603        -0.000082      0.001209     -0.000293
      4.17232      0.91986      2.51044        -0.000282      0.000213      0.000549
      5.11890      6.77677      4.36848        -0.000433     -0.001353      0.000088
      1.13734      1.70633      0.77458         0.001859      0.001231      0.000788
      3.69856      1.11227     12.29401         0.002902      0.000753      0.000989
      1.53854      7.55536      5.53158        -0.003787     -0.001807     -0.002437
      5.34578      7.96642     12.49935         0.003787      0.001807      0.002437
      3.18576     14.40951      5.73692        -0.002902     -0.000753     -0.000989
 -----------------------------------------------------------------------------------
    total drift:                               -0.000000      0.000000      0.000000
```

The levels, in eV, are:

```
on the mesh  k = 0.0000 0.5000 0.0000  highest filled 2.0719  lowest empty 3.0051
on the mesh  k = 0.3333 0.0000 0.0000  highest filled 1.8793  lowest empty 2.9518
```

The gap is 2.9518 − 2.0719 = 0.8799 eV.

Step 3:

```
point 1
DAV:  12    -0.930398002330E+03   -0.16646E-06   -0.23483E-06  1632   0.118E-02
   1 F= -.93039800E+03 E0= -.93039800E+03  d E =-.913860E-79
  in kB     -13.07516   -13.14165   -52.62891     1.42139     0.25832     1.69435
  largest force 799.4 meV/Å
point 2
DAV:  11    -0.931015915541E+03   -0.11151E-06   -0.47105E-06  1672   0.124E-02
   1 F= -.93101592E+03 E0= -.93101592E+03  d E =-.443921E-84
  in kB      -1.01471    -2.13572   -23.11419    -0.07684    -0.62389    -0.92324
  largest force 132.0 meV/Å
point 3
DAV:  12    -0.931110574671E+03   -0.89754E-06   -0.27750E-06  1632   0.104E-02
   1 F= -.93111057E+03 E0= -.93111057E+03  d E =-.508429E-77
  in kB      -0.94909    -1.84082   -19.28210    -0.37512     0.15093     0.31813
  largest force 148.6 meV/Å
point 4
DAV:  11    -0.931127302907E+03   -0.40268E-06   -0.11485E-05  2064   0.160E-02
   1 F= -.93112730E+03 E0= -.93112730E+03  d E =-.875907E-72
  in kB      -1.01540    -1.07143   -17.18267    -0.01116     0.09790     0.11728
  largest force 34.3 meV/Å
point 5
DAV:  10    -0.931130504571E+03    0.13471E-05   -0.16275E-05  2336   0.176E-02
   1 F= -.93113050E+03 E0= -.93113050E+03  d E =-.113204E-71
  in kB      -0.75278    -0.81861   -16.45824     0.01331    -0.01260    -0.07712
  largest force 12.6 meV/Å
point 6
DAV:  10    -0.931132013147E+03   -0.25245E-05   -0.14471E-05  2208   0.199E-02
   1 F= -.93113201E+03 E0= -.93113201E+03  d E =-.502845E-70
  in kB      -0.73495    -0.75979   -16.32591     0.01648     0.01333    -0.01861
  largest force 23.6 meV/Å
point 7
DAV:  10    -0.931133005456E+03   -0.25776E-05   -0.61631E-06  1720   0.134E-02
   1 F= -.93113301E+03 E0= -.93113301E+03  d E =-.509165E-71
  in kB      -0.78111    -0.81346   -16.50050     0.02003     0.07329     0.00711
  largest force 15.8 meV/Å
point 8
DAV:  10    -0.931134334335E+03   -0.25422E-05   -0.47642E-06  1680   0.169E-02
   1 F= -.93113433E+03 E0= -.93113433E+03  d E =-.338572E-71
  in kB      -0.82165    -0.96153   -16.65486     0.02501     0.10309     0.00920
  largest force 6.8 meV/Å
```

The last point's cell, positions and forces are:

```
  volume of cell :     1564.16
      direct lattice vectors                 reciprocal lattice vectors
     6.073659160 -0.223306941  0.043123871     0.164661003 -0.000596036 -0.005284942
     0.047699746 13.801806951 -0.070405356     0.002703051  0.072415785 -0.005715259
     0.603954254  1.449658122 18.653687366    -0.000370464  0.000274700  0.053599350

 POSITION                                       TOTAL-FORCE (eV/Angst)
 -----------------------------------------------------------------------------------
      3.29120     12.60850     17.63707         0.001588      0.001332      0.002023
      1.50109      9.42299      1.05284         0.001885     -0.001959     -0.000351
      6.33561     13.32070     15.56082        -0.000288     -0.000532      0.000816
      4.59696      8.42183      3.28935        -0.000410      0.000176     -0.001854
      4.71720     10.13183      6.53736        -0.000340     -0.001687     -0.003287
      0.62764     11.96380     12.30740        -0.000562     -0.000294      0.000717
      5.22423      5.60517     17.57357        -0.001885      0.001959      0.000351
      3.43411      2.41965      0.98933        -0.001588     -0.001332     -0.002023
      2.12835      6.60633     15.33706         0.000410     -0.000176      0.001854
      0.38970      1.70746      3.06559         0.000288      0.000532     -0.000816
      6.09768      3.06436      6.31901         0.000562      0.000294     -0.000717
      2.00811      4.89632     12.08905         0.000340      0.001687      0.003287
      1.36895     10.55760      8.53080         0.002112     -0.000528     -0.006444
      4.03710     11.55453     10.20045        -0.002427     -0.001709      0.000065
      2.68822      3.47362      8.42595         0.002427      0.001709     -0.000065
      5.35636      4.47056     10.09561        -0.002112      0.000528      0.006444
      3.05168      9.37249      9.77277         0.000140     -0.000385     -0.000710
      2.35162     12.76651      9.01796         0.000889      0.000261     -0.001421
      2.89798     11.94767     12.53213         0.000144     -0.001186      0.000903
      2.04401     11.63437      1.14406         0.000540     -0.001945     -0.004272
      6.02015      9.99431     11.04561        -0.001738     -0.002589      0.002076
      5.51760     13.13457     17.69053        -0.001858     -0.002236     -0.001718
      2.69988     10.39951     17.54024        -0.000373      0.004757      0.004706
      2.49310     13.97178     15.97666         0.001122     -0.004205      0.001352
      2.46017     10.25927      6.26171        -0.000743     -0.001346     -0.000816
      5.86339     11.35444     14.45901         0.000080     -0.000613     -0.002142
      5.46273     11.89908      7.77058        -0.000608      0.001473     -0.002175
      5.39673     10.32449      4.32384        -0.002123     -0.000813      0.001697
      1.92674      8.44090     14.09693         0.000112     -0.000271     -0.000847
      5.74580     13.39559     11.07214        -0.001025     -0.000350     -0.000103
      5.72154      8.46000      7.75307        -0.000756     -0.000896     -0.002941
      2.35821      8.09535      2.72669         0.000437      0.003653     -0.002959
      0.83918     13.67063      4.17646         0.001787     -0.001111     -0.000344
      5.38060      8.54866      1.13363        -0.000980     -0.000104      0.000632
      4.37369      2.26165      9.60844        -0.000889     -0.000261      0.001421
      3.67363      5.65567      8.85364        -0.000140      0.000385      0.000710
      4.26514      4.76888     12.36469         0.000743      0.001346      0.000816
      4.02543      4.62864      1.08617         0.000373     -0.004757     -0.004706
      1.26259      3.12908     10.85583         0.000608     -0.001473      0.002175
      1.34471      6.47950     17.49278         0.000980      0.000104     -0.000632
      4.68130      3.39379     17.48234        -0.000540      0.001945      0.004272
      4.36711      6.93280     15.89972        -0.000437     -0.003653      0.002959
      3.82733      3.08049      6.09428        -0.000144      0.001186     -0.000903
      1.32859      4.70367     14.30257         0.002123      0.000813     -0.001697
      0.70516      5.03385      7.58080         0.001738      0.002589     -0.002076
      0.86192      3.67372      4.16740        -0.000080      0.000613      0.002142
      5.88614      1.35752     14.44995        -0.001787      0.001111      0.000344
      1.00377      6.56816     10.87334         0.000756      0.000896      0.002941
      0.97951      1.63257      7.55427         0.001025      0.000350      0.000103
      4.23221      1.05638      2.64974        -0.001122      0.004205     -0.001352
      4.79857      6.58726      4.52948        -0.000112      0.000271      0.000847
      1.20772      1.89359      0.93588         0.001858      0.002236      0.001718
      3.68007      0.98223     12.74780         0.002404     -0.000435      0.000873
      1.26631      7.38936      5.65537         0.000210     -0.002690      0.000126
      5.45900      7.63880     12.97103        -0.000210      0.002690     -0.000126
      3.04524     14.04593      5.87861        -0.002404      0.000435     -0.000873
 -----------------------------------------------------------------------------------
    total drift:                               -0.000000     -0.000000     -0.000000
```

The levels, in eV, are:

```
on the mesh  k = 0.0000 0.5000 0.0000  highest filled 1.9332  lowest empty 2.8626
on the mesh  k = 0.3333 0.0000 0.0000  highest filled 1.7265  lowest empty 2.8155
```

The gap is 2.8155 − 1.9332 = 0.8823 eV.

Step 4:

```
point 1
DAV:  13    -0.929719212271E+03   -0.71690E-07   -0.37210E-06  1616   0.104E-02
   1 F= -.92971921E+03 E0= -.92971921E+03  d E =-.281217E-92
  in kB     -12.47551   -12.74528   -55.52673     1.34244     0.20493     1.14708
  largest force 758.9 meV/Å
point 2
DAV:  11    -0.930334987762E+03   -0.57553E-06   -0.50726E-06  1688   0.119E-02
   1 F= -.93033499E+03 E0= -.93033499E+03  d E =-.202769-101
  in kB      -1.02903    -2.09683   -27.04558    -0.07827    -0.61286    -0.91588
  largest force 122.7 meV/Å
point 3
DAV:  12    -0.930450482926E+03   -0.42585E-06   -0.26778E-06  1624   0.156E-02
   1 F= -.93045048E+03 E0= -.93045048E+03  d E =-.127974E-91
  in kB      -0.91172    -2.00677   -23.74695    -0.29487    -0.13357     0.40700
  largest force 117.6 meV/Å
point 4
DAV:  12    -0.930520484737E+03   -0.10486E-05   -0.31799E-06  1608   0.147E-02
   1 F= -.93052048E+03 E0= -.93052048E+03  d E =-.882815E-72
  in kB      -0.93478    -1.73600   -19.17733    -0.08741    -0.02355     0.07632
  largest force 85.9 meV/Å
point 5
DAV:  12    -0.930571208273E+03   -0.14490E-05   -0.28913E-06  1664   0.133E-02
   1 F= -.93057121E+03 E0= -.93057121E+03  d E =-.984087E-83
  in kB      -0.96229    -0.75309   -15.37907     0.29552     0.17180    -0.20889
  largest force 56.1 meV/Å
point 6
DAV:  12    -0.930622847790E+03   -0.54384E-06   -0.17807E-06  1608   0.116E-02
   1 F= -.93062285E+03 E0= -.93062285E+03  d E =-.186766E-79
  in kB      -0.55021     0.05206   -12.61230     0.39598    -0.11363    -0.31455
  largest force 120.9 meV/Å
point 7
DAV:  12    -0.930676691041E+03   -0.55559E-07   -0.25273E-06  1616   0.122E-02
   1 F= -.93067669E+03 E0= -.93067669E+03  d E =-.125104E-60
  in kB      -0.43773    -0.16669   -11.14562     0.19977    -0.14739    -0.09366
  largest force 115.5 meV/Å
point 8
DAV:  12    -0.930726225251E+03   -0.11961E-05   -0.23864E-06  1632   0.123E-02
   1 F= -.93072623E+03 E0= -.93072623E+03  d E =-.648647E-47
  in kB      -0.68718    -0.44872   -10.51426    -0.14103     0.15178     0.12820
  largest force 79.2 meV/Å
point 9
DAV:  12    -0.930769388761E+03   -0.10858E-05   -0.48273E-06  1696   0.159E-02
   1 F= -.93076939E+03 E0= -.93076939E+03  d E =-.739982E-43
  in kB      -1.16274    -1.95831   -11.52907    -0.22175    -0.05934     0.41181
  largest force 71.5 meV/Å
point 10
DAV:  12    -0.930796024864E+03   -0.21787E-05   -0.73732E-06  1840   0.155E-02
   1 F= -.93079602E+03 E0= -.93079602E+03  d E =-.218662E-56
  in kB      -1.43451    -0.31794    -9.77801    -0.02004     1.40271     0.12663
  largest force 79.7 meV/Å
point 11
DAV:  12    -0.930815120232E+03    0.74824E-06   -0.16568E-05  2352   0.202E-02
   1 F= -.93081512E+03 E0= -.93081512E+03  d E =-.994271E-60
  in kB      -0.69659    -1.49026   -10.58765    -0.26433    -0.03188    -0.32762
  largest force 125.3 meV/Å
point 12
DAV:  11    -0.930830575570E+03    0.93665E-06   -0.24758E-05  2616   0.159E-02
   1 F= -.93083058E+03 E0= -.93083058E+03  d E =-.211846E-65
  in kB      -0.96667    -2.01710   -10.97215    -0.03110     0.18730     0.25846
  largest force 77.8 meV/Å
point 13
DAV:  11    -0.930830035374E+03   -0.19196E-05   -0.79078E-06  1840   0.101E-02
   1 F= -.93083004E+03 E0= -.93083004E+03  d E =-.832801E-52
  in kB      -1.00715    -0.54008    -8.73487     0.39410     0.74375    -0.17500
  largest force 79.9 meV/Å
point 14
DAV:  11    -0.930838323807E+03   -0.64526E-06   -0.12505E-05  2072   0.103E-02
   1 F= -.93083832E+03 E0= -.93083832E+03  d E =-.761283E-58
  in kB      -0.74062    -0.80014   -10.11756     0.05312    -0.00064     0.08315
  largest force 18.9 meV/Å
point 15
DAV:  11    -0.930842803346E+03   -0.86700E-06   -0.42958E-06  1656   0.125E-02
   1 F= -.93084280E+03 E0= -.93084280E+03  d E =-.582578E-56
  in kB      -0.77368    -0.75741    -9.56281     0.10251     0.22092    -0.02151
  largest force 15.2 meV/Å
point 16
DAV:  10    -0.930845083827E+03    0.55362E-06   -0.27665E-05  2704   0.217E-02
   1 F= -.93084508E+03 E0= -.93084508E+03  d E =-.171751E-55
  in kB      -0.73402    -0.81135    -9.38239     0.06883     0.30863    -0.01045
  largest force 20.1 meV/Å
point 17
DAV:  11    -0.930848293465E+03   -0.25411E-05   -0.17895E-05  2384   0.117E-02
   1 F= -.93084829E+03 E0= -.93084829E+03  d E =-.212290E-53
  in kB      -0.78442    -1.00764    -9.09290     0.06131     0.16941    -0.05605
  largest force 24.3 meV/Å
point 18
DAV:  10    -0.930850190239E+03    0.18705E-05   -0.14026E-05  2376   0.209E-02
   1 F= -.93085019E+03 E0= -.93085019E+03  d E =-.660773E-52
  in kB      -0.79215    -1.13764    -9.29027     0.03257     0.21316     0.00891
  largest force 12.6 meV/Å
```

The last point's cell, positions and forces are:

```
  volume of cell :     1513.93
      direct lattice vectors                 reciprocal lattice vectors
     6.052091972 -0.207205374  0.052623160     0.165243155 -0.000967990 -0.005080390
     0.055734697 12.917085263 -0.648342588     0.002665990  0.077291203 -0.002274029
     0.597806110  0.548380529 19.339567842    -0.000360253  0.002593756  0.051645052

 POSITION                                       TOTAL-FORCE (eV/Angst)
 -----------------------------------------------------------------------------------
      2.80429     10.91083     17.74403         0.002898      0.002587      0.001330
      0.96674      8.90954      0.65031         0.001967     -0.000140      0.001805
      5.81382     11.65358     15.54792        -0.000420      0.000050     -0.000761
      4.01438      7.95725      2.91172         0.001297     -0.007220      0.000392
      3.95990      9.34425      6.26617         0.007410      0.004253      0.007109
      5.89591     10.27331     12.19361        -0.004047      0.001792     -0.004213
      5.73889      4.34872     18.09353        -0.001967      0.000140     -0.001805
      3.90134      2.34743      0.99982        -0.002898     -0.002587     -0.001330
      2.69125      5.30101     15.83213        -0.001297      0.007220     -0.000392
      0.89181      1.60468      3.19593         0.000420     -0.000050      0.000761
      0.80972      2.98495      6.55024         0.004047     -0.001792      0.004213
      2.74573      3.91401     12.47768        -0.007410     -0.004253     -0.007109
      0.56735      9.53191      8.32682         0.000501     -0.000447      0.000020
      3.24166     10.29117     10.07705         0.002680     -0.002130     -0.005500
      3.46397      2.96709      8.66680        -0.002680      0.002130      0.005500
      6.13828      3.72635     10.41703        -0.000501      0.000447     -0.000020
      2.28928      8.19823      9.27087         0.002215      0.003870     -0.000015
      1.51856     11.62347      9.13400        -0.004178      0.007366      0.001099
      2.10085     10.32116     12.41339         0.002496      0.004841      0.007865
      1.63525     11.08646      0.51105        -0.002646     -0.007619     -0.004290
      5.19301      8.60800     10.81225         0.001690      0.005850      0.000855
      5.04774     11.36292     17.68479         0.002641      0.004011      0.002418
      2.13197      8.73496     17.88228         0.000453      0.005481      0.002702
      2.00474     12.19572     16.01053        -0.000814     -0.008361      0.009333
      1.70434      9.51697      5.99257        -0.005731     -0.006456     -0.005204
      5.12722      9.80355     14.33953        -0.002015      0.000299     -0.001609
      4.66621     11.00707      7.64894        -0.003616     -0.007472     -0.002648
      4.71299      9.80796      4.11159        -0.001144     -0.005033      0.002540
      2.40459      7.18792     14.70681         0.000935     -0.001019      0.001285
      4.91784     12.06469     11.14605        -0.003008     -0.008527     -0.002478
      4.94274      7.55385      7.30895        -0.000065      0.006952      0.001763
      1.77156      7.62806      2.38403         0.002445      0.002682     -0.001895
      1.24423     12.63320      3.66668         0.003049      0.007026      0.001297
      4.77728      8.24171      0.77085         0.004154     -0.004782      0.002252
      5.18707      1.63479      9.60984         0.004178     -0.007366     -0.001099
      4.41635      5.06003      9.47298        -0.002215     -0.003870      0.000015
      5.00130      3.74129     12.75128         0.005731      0.006456      0.005204
      4.57366      4.52330      0.86157        -0.000453     -0.005481     -0.002702
      2.03943      2.25119     11.09491         0.003616      0.007472      0.002648
      1.92836      5.01655     17.97300        -0.004154      0.004782     -0.002252
      5.07038      2.17180     18.23280         0.002646      0.007619      0.004290
      4.93407      5.63020     16.35982        -0.002445     -0.002682      0.001895
      4.60478      2.93710      6.33046        -0.002496     -0.004841     -0.007865
      1.99265      3.45030     14.63226         0.001144      0.005033     -0.002540
      1.51263      4.65026      7.93160        -0.001690     -0.005850     -0.000855
      1.57841      3.45472      4.40432         0.002015     -0.000299      0.001609
      5.46141      0.62506     15.07717        -0.003049     -0.007026     -0.001297
      1.76290      5.70442     11.43490         0.000065     -0.006952     -0.001763
      1.78779      1.19357      7.59780         0.003008      0.008527      0.002478
      4.70089      1.06254      2.73331         0.000814      0.008361     -0.009333
      4.30104      6.07034      4.03704        -0.000935      0.001019     -0.001285
      1.65790      1.89534      1.05906        -0.002641     -0.004011     -0.002418
      2.99456     13.12334     13.10298        -0.003290     -0.001863     -0.006003
      0.79516      6.71254      5.28088        -0.004172      0.005953     -0.002099
      5.91047      6.54572     13.46297         0.004172     -0.005953      0.002099
      3.71107      0.13492      5.64087         0.003290      0.001863      0.006003
 -----------------------------------------------------------------------------------
    total drift:                                0.000000     -0.000000      0.000000
```

The levels, in eV, are:

```
on the mesh  k = 0.0000 0.0000 0.0000  highest filled 2.2803  lowest empty 3.2988
on the mesh  k = 0.3333 0.0000 0.0000  highest filled 2.0798  lowest empty 3.2162
```

The gap is 3.2162 − 2.2803 = 0.9359 eV.

The table follows the longest of each kind of bond that the unstrained crystal has, which are the contacts within 1.2 times an atom's nearest distance and under 1 Å longer than the sum of the covalent radii, or else under 1.1 times that sum, counting only a cation's distances to anions. Together, the steps are:

| strain (%) | stress (GPa) | energy (meV/atom) | volume (Å³/atom) | space group | gap on the mesh (eV) | longest Pb–Se (Å) | longest Si–Se (Å) | longest Ti–Se (Å) |
| --- | --- | --- | --- | --- | --- | --- | --- | --- |
| 0.00 | -0.010 | 0.00 | 26.590 | P-1 | 0.850 | 3.274 | 2.328 | 2.828 |
| 4.00 | 0.763 | 2.57 | 26.994 | P-1 | 0.863 | 3.295 | 2.328 | 2.856 |
| 8.16 | 1.194 | 8.88 | 27.454 | P-1 | 0.880 | 3.441 | 2.331 | 2.852 |
| 12.48 | 1.577 | 18.26 | 27.931 | P-1 | 0.882 | 3.615 | 2.331 | 2.872 |
| 17.01 | 0.838 | 23.34 | 27.034 | P-1 | 0.936 | 4.924 | 2.329 | 2.910 |

In the relaxed steps the other five stresses stay within 0.019 GPa of the unstrained cell's. The first step's rise in stress over its strain is 19.3 GPa, where the elastic tensor, calculated separately, gives 22.9 for a very small one. The work of a step is the mean of stress times volume at its two ends, times its logarithmic strain, summed over the components. Up to step 3 that comes to 18.4 meV per atom, against a rise in energy of 18.3.

The highest stress is 1.58 GPa, at step 3, so the peak lies at a strain between 8.2 and 17.0%. If the curve bends downwards, no step rises by more than the one before it, so the peak is at most 2 × 1.577 − 1.194 = 1.96 GPa. The strength is then 1.58 to 1.96 GPa. At step 4 the bond that has stretched most in proportion, which need not be the longest, is Pb–Se, from 3.18 Å at rest to 4.92.

### The shear on (0 0 −1) along [1 0 0]

In Cartesian axes the plane's normal is (0.00, 0.00, -1.00), and the side that it faces slides along (1.00, 0.00, 0.00). Each step adds a strain of 5.3% to the last cell.

Step 1:

```
point 1
DAV:  12    -0.931937363862E+03    0.19445E-05   -0.41447E-06  1632   0.222E-02
   1 F= -.93193736E+03 E0= -.93193736E+03  d E =-.156505E-18
  in kB      -0.92431    -1.36630    -0.65132     0.16604    -0.22840     8.08088
  largest force 44.4 meV/Å
point 2
DAV:  11    -0.931944751951E+03   -0.58134E-06   -0.12440E-05  2168   0.117E-02
   1 F= -.93194475E+03 E0= -.93194475E+03  d E =-.107901E-49
  in kB      -0.83814    -1.03521    -0.75387     0.01673     0.06363     8.58107
  largest force 28.5 meV/Å
point 3
DAV:  10    -0.931945847661E+03   -0.35468E-06   -0.35173E-06  1504   0.112E-02
   1 F= -.93194585E+03 E0= -.93194585E+03  d E =-.335731E-66
  in kB      -0.83185    -0.93656    -0.82557     0.03496     0.04753     8.45398
  largest force 7.1 meV/Å
```

The last point's cell, positions and forces are:

```
  volume of cell :     1481.11
      direct lattice vectors                 reciprocal lattice vectors
     6.141280916 -0.068343617  0.002610864     0.162778088 -0.004743336  0.003776017
     0.427135071 14.638272084 -0.024889628     0.000762743  0.068280291 -0.006778799
    -0.334246410  1.638578043 16.467171684    -0.000024656  0.000103956  0.060716038

 POSITION                                       TOTAL-FORCE (eV/Angst)
 -----------------------------------------------------------------------------------
      3.04145     13.85616     15.55260         0.001013      0.000805      0.000688
      2.09027      9.97805      0.48407         0.002336      0.001076      0.000143
      6.05282     14.76415     13.78085         0.001127     -0.000347     -0.000258
      5.19827      8.91494      2.23731         0.000902      0.000606      0.000342
      4.76802     10.62038      5.38066         0.000833     -0.000035     -0.001600
      0.42545     12.76622     10.86543        -0.000199      0.000457      0.001305
      4.14390      6.23045     15.96082        -0.002336     -0.001076     -0.000143
      3.19272      2.35235      0.89229        -0.001013     -0.000805     -0.000688
      1.03590      7.29357     14.20758        -0.000902     -0.000606     -0.000342
      0.18135      1.44435      2.66404        -0.001127      0.000347      0.000258
      5.80872      3.44229      5.57946         0.000199     -0.000457     -0.001305
      1.46615      5.58813     11.06424        -0.000833      0.000035      0.001600
      1.30371     11.05205      7.30912         0.001784      0.002150     -0.001465
      3.94516     12.23547      8.91403         0.004422      0.005487     -0.000447
      2.28901      3.97304      7.53087        -0.004422     -0.005487      0.000447
      4.93046      5.15646      9.13578        -0.001784     -0.002150      0.001465
      2.97289      9.97546      8.63413         0.002360     -0.000919      0.000207
      2.21448     13.32484      7.64053        -0.000199      0.000840     -0.000490
      2.69448     12.72066     11.17132         0.000101     -0.001681     -0.000173
      2.47415     12.12209      1.18225         0.000035      0.000021      0.001415
      5.94875     10.79316      9.79304         0.001108     -0.001214     -0.000032
      5.15528     14.64345     15.88697         0.000445     -0.000935      0.000565
      2.68137     11.71275     14.86057         0.000550     -0.001387     -0.000774
      2.11773     15.43033     14.15220         0.000117      0.000761      0.000175
      2.49836     10.63547      5.06018         0.000628      0.000499     -0.001157
      5.69821     12.64367     12.98575         0.001009     -0.000717     -0.000307
      5.37094     12.46020      6.55412         0.000046      0.000898     -0.000153
      5.60103     10.92324      3.26383         0.000213      0.001029      0.000848
      0.57247      9.14740     13.07249        -0.000030      0.000478      0.000959
      5.52846     14.24611      9.53225        -0.001816      0.002764      0.001929
      5.83915      9.01308      6.63786         0.001302     -0.000559      0.000980
      2.99033      8.34950      1.81666         0.001687      0.000571      0.002469
      1.13074     14.34149      3.90786        -0.000243     -0.000376     -0.000766
      6.08849      9.21515      0.14467        -0.000109     -0.000435     -0.002008
      4.01969      2.88367      8.80436         0.000199     -0.000840      0.000490
      3.26128      6.23305      7.81076        -0.002360      0.000919     -0.000207
      3.73581      5.57304     11.38471        -0.000628     -0.000499      0.001157
      3.55280      4.49576      1.58433        -0.000550      0.001387      0.000774
      0.86323      3.74831      9.89078        -0.000046     -0.000898      0.000153
      0.14568      6.99335     16.30023         0.000109      0.000435      0.002008
      3.76002      4.08642     15.26264        -0.000035     -0.000021     -0.001415
      3.24384      7.85901     14.62823        -0.001687     -0.000571     -0.002469
      3.53969      3.48784      5.27357        -0.000101      0.001681      0.000173
      0.63314      5.28527     13.18107        -0.000213     -0.001029     -0.000848
      0.28542      5.41535      6.65186        -0.001108      0.001214      0.000032
      0.53596      3.56483      3.45915        -0.001009      0.000717      0.000307
      5.10343      1.86701     12.53704         0.000243      0.000376      0.000766
      0.39502      7.19542      9.80703        -0.001302      0.000559     -0.000980
      0.70571      1.96240      6.91264         0.001816     -0.002764     -0.001929
      4.11644      0.77818      2.29269        -0.000117     -0.000761     -0.000175
      5.66170      7.06111      3.37240         0.000030     -0.000478     -0.000959
      1.07888      1.56506      0.55792        -0.000445      0.000935     -0.000565
      3.30318     15.64377     11.08331        -0.001534     -0.000004     -0.000473
      1.76729      7.74336      4.91496         0.001856     -0.000849      0.000263
      4.46688      8.46514     11.52993        -0.001856      0.000849     -0.000263
      2.93099      0.56474      5.36158         0.001534      0.000004      0.000473
 -----------------------------------------------------------------------------------
    total drift:                                0.000000     -0.000000      0.000000
```

The levels, in eV, are:

```
on the mesh  k = 0.0000 0.0000 0.0000  highest filled 2.3934  lowest empty 3.2519
on the mesh  k = 0.3333 0.5000 0.0000  highest filled 2.1865  lowest empty 3.2149
```

The gap is 3.2149 − 2.3934 = 0.8215 eV.

Step 2:

```
point 1
DAV:  12    -0.930950032315E+03    0.16670E-05   -0.58208E-06  1736   0.223E-02
   1 F= -.93095003E+03 E0= -.93095003E+03  d E =-.154052E-42
  in kB       8.23395     6.82166    -4.40684    -3.73455    -2.46509    31.98742
  largest force 524.6 meV/Å
point 2
DAV:  14    -0.931322844576E+03    0.68276E-06   -0.30335E-06  1592   0.118E-02
   1 F= -.93132284E+03 E0= -.93132284E+03  d E =-.399610E-16
  in kB      -0.09306    -1.24591     0.49737    -0.15292    -0.84000    16.28411
  largest force 106.1 meV/Å
point 3
DAV:  12    -0.931332997209E+03   -0.16319E-05   -0.46496E-06  1664   0.105E-02
   1 F= -.93133300E+03 E0= -.93133300E+03  d E =-.500600E-55
  in kB      -1.01117    -1.62662    -1.12847     0.22463    -0.12600    15.35510
  largest force 105.9 meV/Å
point 4
DAV:  11    -0.931347503378E+03   -0.98586E-07   -0.18045E-05  2560   0.123E-02
   1 F= -.93134750E+03 E0= -.93134750E+03  d E =-.488008E-76
  in kB      -0.93849    -0.99868    -1.04296    -0.07455     0.13945    15.04702
  largest force 35.0 meV/Å
point 5
DAV:  10    -0.931352138819E+03   -0.12284E-05   -0.26394E-05  2728   0.226E-02
   1 F= -.93135214E+03 E0= -.93135214E+03  d E =-.642069E-84
  in kB      -0.97833    -0.99460    -0.52055     0.14002     0.01710    14.87913
  largest force 37.2 meV/Å
point 6
DAV:  12    -0.931362019738E+03   -0.60795E-06   -0.89780E-06  1952   0.133E-02
   1 F= -.93136202E+03 E0= -.93136202E+03  d E =-.646482E-89
  in kB      -0.73511    -1.06825     0.71627     0.53794    -0.17067    13.19051
  largest force 197.8 meV/Å
point 7
DAV:  12    -0.931375857355E+03   -0.20678E-05   -0.38124E-06  1704   0.135E-02
   1 F= -.93137586E+03 E0= -.93137586E+03  d E =-.135426E-91
  in kB      -0.70318    -0.92831     0.74959     0.78890    -0.03987    11.82691
  largest force 199.2 meV/Å
point 8
DAV:  11    -0.931369249247E+03   -0.16797E-05   -0.13033E-05  2184   0.157E-02
   1 F= -.93136925E+03 E0= -.93136925E+03  d E =-.384416E-83
  in kB      -0.75833    -0.54073    -0.47470    -0.05329     0.07284    13.08209
  largest force 377.6 meV/Å
point 9
DAV:  11    -0.931394442455E+03   -0.11189E-05   -0.94561E-06  1920   0.157E-02
   1 F= -.93139444E+03 E0= -.93139444E+03  d E =-.673011E-84
  in kB      -1.10958    -1.10772    -0.78992     0.14338     0.09199    12.56394
  largest force 39.7 meV/Å
point 10
DAV:  11    -0.931400184770E+03   -0.79064E-07   -0.39483E-06  1616   0.117E-02
   1 F= -.93140018E+03 E0= -.93140018E+03  d E =-.910410E-83
  in kB      -0.77408    -0.98996    -0.69192    -0.10160     0.01140    12.22019
  largest force 24.3 meV/Å
point 11
DAV:  11    -0.931403200912E+03   -0.14462E-05   -0.13315E-05  2296   0.144E-02
   1 F= -.93140320E+03 E0= -.93140320E+03  d E =-.162130E-76
  in kB      -0.69474    -0.99654    -0.75543    -0.07207     0.14361    11.68991
  largest force 38.4 meV/Å
point 12
DAV:  10    -0.931405007868E+03    0.11054E-05   -0.11356E-05  1904   0.229E-02
   1 F= -.93140501E+03 E0= -.93140501E+03  d E =-.716344E-77
  in kB      -0.78667    -0.91458    -0.74275     0.00528     0.15859    11.62658
  largest force 24.7 meV/Å
point 13
DAV:  11    -0.931408971644E+03    0.17969E-06   -0.58827E-06  1784   0.126E-02
   1 F= -.93140897E+03 E0= -.93140897E+03  d E =-.976169E-76
  in kB      -0.80716    -0.82420    -0.60034     0.02369     0.13511    11.27159
  largest force 35.0 meV/Å
point 14
DAV:  12    -0.931430713125E+03   -0.81304E-06   -0.59291E-06  1800   0.166E-02
   1 F= -.93143071E+03 E0= -.93143071E+03  d E =-.133610E-74
  in kB      -0.55569    -0.89664    -0.10385     0.15256     0.09183     9.63144
  largest force 112.1 meV/Å
point 15
DAV:  12    -0.931464237726E+03   -0.13987E-05   -0.79044E-06  1816   0.118E-02
   1 F= -.93146424E+03 E0= -.93146424E+03  d E =-.296893E-11
  in kB      -0.93253    -0.82989    -0.20623     0.54705    -0.00525     8.70728
  largest force 107.1 meV/Å
point 16
DAV:  11    -0.931491408555E+03    0.20656E-07   -0.27643E-05  2728   0.187E-02
   1 F= -.93149141E+03 E0= -.93149141E+03  d E =-.187959E-12
  in kB      -1.20823    -1.23625    -0.75104     0.40193    -0.05436     7.37300
  largest force 79.6 meV/Å
point 17
DAV:  11    -0.931507228418E+03   -0.14274E-06   -0.21762E-05  2584   0.194E-02
   1 F= -.93150723E+03 E0= -.93150723E+03  d E =-.127807E-13
  in kB      -1.02315    -1.72290    -1.39241     0.45305     0.04203     7.33122
  largest force 111.9 meV/Å
point 18
DAV:  12    -0.931520978814E+03   -0.13593E-05   -0.43428E-06  1608   0.130E-02
   1 F= -.93152098E+03 E0= -.93152098E+03  d E =-.815576E-14
  in kB      -0.81146    -1.09828    -1.38813     0.12274     0.21591     7.02074
  largest force 136.7 meV/Å
```

The last point's cell, positions and forces are:

```
  volume of cell :     1536.98
      direct lattice vectors                 reciprocal lattice vectors
     6.178568712  0.049906955  0.002595814     0.161908564 -0.007901456  0.011999636
     0.711800384 14.549562832 -0.023655236    -0.000552569  0.068747053 -0.006499425
    -1.188987532  1.607196617 17.101057058    -0.000025341  0.000096295  0.058465106

 POSITION                                       TOTAL-FORCE (eV/Angst)
 -----------------------------------------------------------------------------------
      2.28921     13.86562     16.06203        -0.003789      0.006454     -0.019073
      2.30569      9.98829      0.41440        -0.011065     -0.010966      0.001115
      5.31554     14.75334     14.30769        -0.006529      0.009587     -0.017294
      5.45662      9.02365      2.14963         0.003884     -0.008889      0.005536
      5.05344     10.84182      5.26070        -0.018412     -0.021278     -0.036948
      5.90784     12.51794     11.47692         0.011743      0.011016     -0.001858
      3.39569      6.21837     16.66560         0.011065      0.010966     -0.001115
      3.41217      2.34104      1.01796         0.003789     -0.006454      0.019073
      0.24477      7.18301     14.93037        -0.003884      0.008889     -0.005536
      0.38584      1.45333      2.77231         0.006529     -0.009587      0.017294
     -0.20646      3.68873      5.60308        -0.011743     -0.011016      0.001858
      0.64794      5.36485     11.81930         0.018412      0.021278      0.036948
      1.47672     11.20961      7.04250         0.073571      0.000710      0.115210
      3.30090     12.01899      9.66645         0.037687      0.005979     -0.030380
      2.40049      4.18767      7.41355        -0.037687     -0.005979      0.030380
      4.22466      4.99706     10.03749        -0.073571     -0.000710     -0.115210
      2.44446      9.91267      8.83218        -0.072251      0.015928     -0.086163
      2.31632     13.38243      7.94107        -0.001272     -0.068452     -0.039242
      2.01391     12.44102     11.75727        -0.022050      0.026584      0.004161
      2.58261     12.16371      1.06315        -0.004248      0.003081      0.003662
      5.23001     10.59916     10.49460        -0.008776      0.006384     -0.011055
      4.39325     14.68266     16.40867        -0.007847     -0.000950      0.006151
      2.05737     11.67763     15.43648        -0.005248      0.002448     -0.004879
      1.32990     15.35869     14.59806        -0.006044     -0.004600      0.010329
      2.77559     10.81862      4.96983         0.009128     -0.001875     -0.020953
      5.04684     12.59368     13.58466        -0.005695      0.004037      0.008458
      5.69657     12.66780      6.38673        -0.030810      0.068944     -0.000167
      5.84677     11.05813      3.12160        -0.025014      0.005536      0.040083
     -0.25410      8.99977     13.73639         0.022646     -0.006109      0.022365
      5.02274     13.98355      9.97644         0.012273     -0.028882      0.007365
      6.03651      9.26912      6.60504         0.005225     -0.018612      0.003242
      3.25153      8.41939      1.78759        -0.006346      0.013864      0.002429
      1.74883     14.32214      4.04850         0.006500      0.012569     -0.000298
      6.36696      9.26744      0.05994        -0.004365      0.014308      0.015899
      3.38507      2.82424      9.13893         0.001272      0.068452      0.039242
      3.25692      6.29400      8.24781         0.072251     -0.015928      0.086163
      2.92579      5.38804     12.11017        -0.009128      0.001875      0.020953
      3.64401      4.52904      1.64352         0.005248     -0.002448      0.004879
      0.00481      3.53887     10.69326         0.030810     -0.068944      0.000167
     -0.66558      6.93922     17.02005         0.004365     -0.014308     -0.015899
      3.11877      4.04296     16.01684         0.004248     -0.003081     -0.003662
      2.44985      7.78728     15.29241         0.006346     -0.013864     -0.002429
      3.68748      3.76565      5.32272         0.022050     -0.026584     -0.004161
     -0.14539      5.14854     13.95840         0.025014     -0.005536     -0.040083
      0.47138      5.60751      6.58540         0.008776     -0.006384      0.011055
      0.65454      3.61299      3.49534         0.005695     -0.004037     -0.008458
      3.95256      1.88453     13.03149        -0.006500     -0.012569      0.000298
     -0.33513      6.93755     10.47496        -0.005225      0.018612     -0.003242
      0.67864      2.22311      7.10355        -0.012273      0.028882     -0.007365
      4.37148      0.84798      2.48194         0.006044      0.004600     -0.010329
      5.95548      7.20689      3.34361        -0.022646      0.006109     -0.022365
      1.30813      1.52400      0.67133         0.007847      0.000950     -0.006151
      2.75034     15.42387     11.29806         0.007560     -0.004087      0.006469
      1.91806      7.82113      4.95454         0.004361     -0.009014      0.003086
      3.78333      8.38553     12.12546        -0.004361      0.009014     -0.003086
      2.95104      0.78280      5.78194        -0.007560      0.004087     -0.006469
 -----------------------------------------------------------------------------------
    total drift:                                0.000000      0.000000     -0.000000
```

The levels, in eV, are:

```
on the mesh  k = 0.3333 0.5000 0.0000  highest filled 1.9693  lowest empty 2.9448
on the mesh  k = 0.3333 0.0000 0.0000  highest filled 1.9585  lowest empty 2.8817
```

The gap is 2.8817 − 1.9693 = 0.9124 eV.

The table follows the longest of each kind of bond that the unstrained crystal has, which are the contacts within 1.2 times an atom's nearest distance and under 1 Å longer than the sum of the covalent radii, or else under 1.1 times that sum, counting only a cation's distances to anions. Together, the steps are:

| strain (%) | stress (GPa) | energy (meV/atom) | volume (Å³/atom) | space group | gap on the mesh (eV) | longest Pb–Se (Å) | longest Si–Se (Å) | longest Ti–Se (Å) |
| --- | --- | --- | --- | --- | --- | --- | --- | --- |
| 0.00 | -0.001 | 0.00 | 26.590 | P-1 | 0.850 | 3.274 | 2.328 | 2.828 |
| 5.34 | 0.845 | 3.77 | 26.448 | P-1 | 0.822 | 3.386 | 2.318 | 2.904 |
| 10.70 | 0.702 | 11.36 | 27.446 | P-1 | 0.912 | 3.593 | 2.315 | 4.268 |

At step 2 the atoms were still moving when the relaxation stopped, with a force of 137 meV/Å, so that row is no relaxed state. In the relaxed steps the other five stresses stay within 0.003 GPa of the unstrained cell's. The first step's rise in stress over its strain is 15.8 GPa, where the elastic tensor, calculated separately, gives 15.7 for a very small one. The work of a step is the mean of stress times volume at its two ends, times its logarithmic strain, summed over the components. Up to step 1 that comes to 3.8 meV per atom, against a rise in energy of 3.8.

The stress was at its highest in the last relaxed step, and the next step did not settle, so that stress, 0.85 GPa at a strain of 5.3%, is only a lower bound on this path's strength.

### All the loads

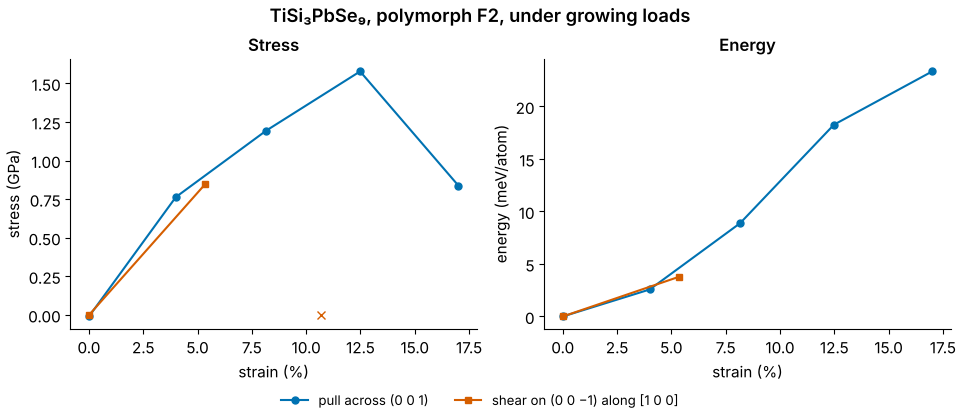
The stress (left) and the energy (right) of polymorph F2 along each load, with the other strains and the atoms relaxed at every step. A curve's peak, which lies near its highest point, is its ideal strength. A curve that ends without a peak gives only a lower bound on its strength. A cross at zero stress marks the strain of a further step, which isn't drawn since its atoms didn't settle.

In the shear on (0 0 −1) along [1 0 0], the atoms were still moving when the last step stopped, with a force of 137 meV/Å. By then the volume had changed by +3.8% in that step, so the structure may have been changing into another. These strengths are for a perfect crystal at 0 K, with its symmetry kept, and along these loads alone. The weakest direction may be another, and vibrations and flaws would lower them all. Their ranges come from the steps' size alone, and leave out the k-mesh and the functional's error.

## Vibrations at the zone centre, in DFT: polymorph F2 of TiSi3PbSe9

The state of this polymorph that was run is F2-1.

### The relaxed cell

Frequencies are curvatures of the energy at its minimum, and a low one moves a lot with a small error in the structure. So the cell and the atoms were relaxed again with the settings that give the forces: r²SCAN+rVV10 in our DFT code, with projector-augmented waves up to 500 eV and a mesh of 5×2×2 k-points through Γ. All the runs here are without spin polarisation or spin–orbit coupling. Our DFT code's steps follow, between which the energy can also shift slightly as the basis follows the cell. The aim was forces under 0.004 eV/Å and stresses under 0.01 GPa.

| Step | Energy above the lowest (meV/atom) | Largest force component (eV/Å) | Pressure (GPa) |
| --- | --- | --- | --- |
| 1 | 0.044 | 0.0189 | -0.058 |
| 2 | 0.026 | 0.0518 | 0.014 |
| 3 | 0.008 | 0.0170 | 0.005 |
| 4 | 0.001 | 0.0055 | 0.000 |
| 5 | 0.000 | 0.0014 | 0.000 |

The volume went from 26.592 to 26.514 Å³ per atom. The total energy at rest is -4688.3863 eV per atom, which compares only with runs of the same build and settings. The space group is P-1 and the point group -1. The gap on this mesh is 0.83 eV. The primitive cell that it returned, averaged over that symmetry, has these vectors, as rows in Å. They fix the Cartesian axes x, y and z of every tensor below:

```
 6.1305  -0.0018  -0.0003
 0.5846  14.6073  -0.0113
 0.5607   1.6465  16.5792
```

| Atom | Fractional coordinates in the primitive cell |
| --- | --- |
| Si1 | 0.48359 0.84353 0.94531 |
| Si2 | 0.29833 0.67977 0.03212 |
| Si3 | 0.96701 0.91988 0.83683 |
| Si4 | 0.81522 0.59677 0.13982 |
| Si5 | 0.75981 0.69034 0.33085 |
| Si6 | 0.04449 0.80018 0.66005 |
| Si7 | 0.70167 0.32023 0.96788 |
| Si8 | 0.51641 0.15647 0.05469 |
| Si9 | 0.18478 0.40323 0.86018 |
| Si10 | 0.03299 0.08012 0.16317 |
| Si11 | 0.95551 0.19982 0.33995 |
| Si12 | 0.24019 0.30966 0.66915 |
| Ti1 | 0.19326 0.70290 0.45022 |
| Ti2 | 0.61876 0.77769 0.54127 |
| Ti3 | 0.38124 0.22231 0.45873 |
| Ti4 | 0.80674 0.29710 0.54978 |
| Se1 | 0.47887 0.62443 0.52899 |
| Se2 | 0.32626 0.85684 0.46513 |
| Se3 | 0.41255 0.79941 0.67668 |
| Se4 | 0.33498 0.82281 0.07295 |
| Se5 | 0.95429 0.67567 0.59735 |
| Se6 | 0.81811 0.89853 0.96478 |
| Se7 | 0.44949 0.70049 0.90469 |
| Se8 | 0.32186 0.95807 0.86006 |
| Se9 | 0.39200 0.68797 0.31448 |
| Se10 | 0.90977 0.78093 0.78995 |
| Se11 | 0.85009 0.80909 0.39996 |
| Se12 | 0.88621 0.72591 0.20071 |
| Se13 | 0.10659 0.53717 0.79032 |
| Se14 | 0.86475 0.91247 0.57918 |
| Se15 | 0.94432 0.57347 0.40619 |
| Se16 | 0.45894 0.56210 0.11358 |
| Se17 | 0.11996 0.95355 0.24149 |
| Se18 | 0.95890 0.63091 0.01217 |
| Se19 | 0.67374 0.14316 0.53487 |
| Se20 | 0.52113 0.37557 0.47101 |
| Se21 | 0.60800 0.31203 0.68552 |
| Se22 | 0.55051 0.29951 0.09531 |
| Se23 | 0.14991 0.19091 0.60004 |
| Se24 | 0.04110 0.36909 0.98783 |
| Se25 | 0.66502 0.17719 0.92705 |
| Se26 | 0.54106 0.43790 0.88642 |
| Se27 | 0.58745 0.20059 0.32332 |
| Se28 | 0.11379 0.27409 0.79929 |
| Se29 | 0.04571 0.32433 0.40265 |
| Se30 | 0.09023 0.21907 0.21005 |
| Se31 | 0.88004 0.04645 0.75851 |
| Se32 | 0.05568 0.42653 0.59381 |
| Se33 | 0.13525 0.08753 0.42082 |
| Se34 | 0.67814 0.04193 0.13994 |
| Se35 | 0.89341 0.46283 0.20968 |
| Se36 | 0.18189 0.10147 0.03522 |
| Pb1 | 0.51215 -0.00002 0.67779 |
| Pb2 | 0.27187 0.49288 0.29491 |
| Pb3 | 0.72813 0.50712 0.70509 |
| Pb4 | 0.48785 1.00002 0.32221 |

### Displaced cells and force constants

Each atom that symmetry doesn't relate to an earlier one was moved by 0.015 Å, in as many directions as its site's symmetry needs, and in both senses unless symmetry turns one into the other. That takes 168 cells, where there would be 336 without symmetry. Our DFT code returned these energies in eV (at zero smearing) and forces along x, y and z in eV/Å, with the shifts in Å:

```
at rest; energy -262549.634184
Si1 0.00041 -0.00142 0.00017
Si2 0.00038 0.00077 -0.00071
Si3 -0.00009 -0.00023 0.00120
Si4 -0.00003 0.00119 -0.00040
Si5 -0.00053 -0.00012 0.00007
Si6 -0.00009 0.00045 0.00033
Si7 -0.00038 -0.00077 0.00071
Si8 -0.00041 0.00142 -0.00017
Si9 0.00003 -0.00119 0.00040
Si10 0.00009 0.00023 -0.00120
Si11 0.00009 -0.00045 -0.00033
Si12 0.00053 0.00012 -0.00007
Ti1 0.00053 0.00060 -0.00009
Ti2 0.00011 -0.00041 -0.00113
Ti3 -0.00011 0.00041 0.00113
Ti4 -0.00053 -0.00060 0.00009
Se1 0.00012 0.00025 -0.00028
Se2 -0.00022 -0.00033 0.00019
Se3 0.00024 0.00045 0.00025
Se4 0.00010 -0.00051 0.00050
Se5 -0.00006 0.00005 -0.00012
Se6 0.00007 0.00056 -0.00031
Se7 0.00017 0.00055 -0.00043
Se8 -0.00021 0.00043 -0.00061
Se9 0.00026 0.00091 0.00032
Se10 0.00019 0.00017 -0.00071
Se11 -0.00017 0.00025 0.00032
Se12 -0.00013 -0.00047 0.00033
Se13 -0.00014 0.00073 -0.00028
Se14 0.00024 -0.00064 -0.00007
Se15 -0.00087 -0.00042 -0.00014
Se16 -0.00013 -0.00043 0.00076
Se17 -0.00025 0.00002 -0.00010
Se18 0.00031 0.00002 0.00009
Se19 0.00022 0.00033 -0.00019
Se20 -0.00012 -0.00025 0.00028
Se21 -0.00026 -0.00091 -0.00032
Se22 -0.00017 -0.00055 0.00043
Se23 0.00017 -0.00025 -0.00032
Se24 -0.00031 -0.00002 -0.00009
Se25 -0.00010 0.00051 -0.00050
Se26 0.00013 0.00043 -0.00076
Se27 -0.00024 -0.00045 -0.00025
Se28 0.00013 0.00047 -0.00033
Se29 0.00006 -0.00005 0.00012
Se30 -0.00019 -0.00017 0.00071
Se31 0.00025 -0.00002 0.00010
Se32 0.00087 0.00042 0.00014
Se33 -0.00024 0.00064 0.00007
Se34 0.00021 -0.00043 0.00061
Se35 0.00014 -0.00073 0.00028
Se36 -0.00007 -0.00056 0.00031
Pb1 0.00023 -0.00021 -0.00019
Pb2 -0.00052 -0.00023 -0.00048
Pb3 0.00052 0.00023 0.00048
Pb4 -0.00023 0.00021 0.00019

Si1 moved by 0.01500 0.00000 0.00000; energy -262549.632602
Si1 -0.21278 -0.03855 0.00186
Si2 0.00515 0.01659 -0.00386
Si3 0.02764 -0.00088 -0.02445
Si4 -0.00196 0.00080 -0.00047
Si5 -0.00078 -0.00005 -0.00037
Si6 0.00183 0.00219 -0.00374
Si7 0.00013 0.00034 0.00059
Si8 -0.00092 0.00217 -0.00018
Si9 0.00040 -0.00136 0.00064
Si10 0.00115 0.00043 -0.00032
Si11 0.00017 -0.00033 -0.00016
Si12 0.00052 0.00018 0.00009
Ti1 0.00085 0.00025 -0.00146
Ti2 -0.00072 -0.00061 -0.00165
Ti3 0.00017 0.00033 0.00124
Ti4 -0.00085 -0.00074 -0.00022
Se1 0.00043 0.00040 -0.00001
Se2 0.00015 -0.00020 0.00032
Se3 -0.00046 0.00051 0.00043
Se4 0.03018 -0.00156 -0.04473
Se5 -0.00043 0.00031 0.00158
Se6 0.11659 0.04380 0.03562
Se7 0.01480 0.01127 0.00137
Se8 0.02428 -0.02383 0.01846
Se9 0.00013 0.00105 0.00089
Se10 -0.00243 -0.00109 0.00402
Se11 -0.00004 0.00037 0.00058
Se12 0.00086 -0.00055 0.00042
Se13 0.00029 0.00107 -0.00023
Se14 0.00147 -0.00170 0.00097
Se15 -0.00089 -0.00010 0.00028
Se16 0.00066 -0.00372 0.00266
Se17 -0.00065 0.00049 -0.00051
Se18 -0.00015 -0.00049 -0.00101
Se19 0.00055 0.00101 -0.00074
Se20 -0.00011 -0.00038 0.00040
Se21 -0.00031 -0.00090 -0.00028
Se22 -0.00039 -0.00107 0.00026
Se23 0.00012 -0.00035 -0.00007
Se24 -0.00041 -0.00007 -0.00007
Se25 -0.00087 0.00015 -0.00085
Se26 0.00011 -0.00036 -0.00037
Se27 -0.00027 -0.00052 -0.00043
Se28 0.00015 0.00065 -0.00040
Se29 -0.00004 -0.00021 0.00019
Se30 -0.00035 -0.00018 0.00056
Se31 0.00209 -0.00283 0.00781
Se32 0.00102 0.00039 0.00015
Se33 -0.00017 0.00051 0.00009
Se34 0.00003 -0.00090 -0.00018
Se35 0.00071 -0.00076 0.00058
Se36 -0.00015 -0.00013 0.00048
Pb1 -0.00607 -0.00102 0.00456
Pb2 -0.00003 0.00001 -0.00177
Pb3 0.00015 0.00033 0.00083
Pb4 -0.00055 -0.00013 0.00060

Si1 moved by -0.01500 0.00000 0.00000; energy -262549.632631
Si1 0.20526 0.03061 -0.00302
Si2 -0.00424 -0.01507 0.00243
Si3 -0.02751 0.00062 0.02659
Si4 0.00188 0.00157 -0.00030
Si5 -0.00029 -0.00019 0.00052
Si6 -0.00199 -0.00128 0.00435
Si7 -0.00089 -0.00186 0.00084
Si8 0.00008 0.00067 -0.00016
Si9 -0.00034 -0.00101 0.00016
Si10 -0.00095 0.00002 -0.00208
Si11 0.00002 -0.00057 -0.00050
Si12 0.00054 0.00006 -0.00023
Ti1 0.00022 0.00095 0.00128
Ti2 0.00092 -0.00021 -0.00062
Ti3 -0.00038 0.00048 0.00102
Ti4 -0.00022 -0.00046 0.00039
Se1 -0.00019 0.00010 -0.00054
Se2 -0.00058 -0.00045 0.00007
Se3 0.00093 0.00039 0.00008
Se4 -0.02979 0.00051 0.04659
Se5 0.00031 -0.00020 -0.00182
Se6 -0.10880 -0.03905 -0.03486
Se7 -0.01423 -0.00956 -0.00203
Se8 -0.02469 0.02547 -0.02048
Se9 0.00038 0.00077 -0.00025
Se10 0.00278 0.00141 -0.00538
Se11 -0.00030 0.00012 0.00006
Se12 -0.00111 -0.00040 0.00023
Se13 -0.00056 0.00040 -0.00032
Se14 -0.00098 0.00041 -0.00109
Se15 -0.00085 -0.00073 -0.00056
Se16 -0.00092 0.00284 -0.00111
Se17 0.00015 -0.00044 0.00031
Se18 0.00075 0.00053 0.00118
Se19 -0.00012 -0.00035 0.00036
Se20 -0.00012 -0.00013 0.00015
Se21 -0.00021 -0.00092 -0.00036
Se22 0.00006 -0.00002 0.00059
Se23 0.00022 -0.00016 -0.00055
Se24 -0.00022 0.00002 -0.00012
Se25 0.00067 0.00085 -0.00016
Se26 0.00016 0.00122 -0.00114
Se27 -0.00020 -0.00038 -0.00007
Se28 0.00010 0.00029 -0.00026
Se29 0.00015 0.00011 0.00005
Se30 -0.00005 -0.00015 0.00086
Se31 -0.00168 0.00277 -0.00756
Se32 0.00073 0.00045 0.00014
Se33 -0.00030 0.00077 0.00005
Se34 0.00039 0.00002 0.00137
Se35 -0.00044 -0.00071 -0.00004
Se36 0.00001 -0.00099 0.00014
Pb1 0.00649 0.00061 -0.00491
Pb2 -0.00101 -0.00047 0.00082
Pb3 0.00089 0.00014 0.00012
Pb4 0.00008 0.00055 -0.00021

Si1 moved by 0.00060 0.01499 -0.00001; energy -262549.632270
Si1 -0.04159 -0.25122 0.01308
Si2 0.01610 0.00481 -0.03842
Si3 -0.01430 -0.00920 -0.01190
Si4 -0.00222 0.00061 -0.00671
Si5 -0.00022 -0.00038 -0.00193
Si6 0.00064 0.00025 0.00055
Si7 -0.00018 0.00181 -0.00010
Si8 0.00033 0.00299 0.00058
Si9 0.00051 0.00067 0.00052
Si10 0.00036 -0.00087 0.00120
Si11 0.00019 -0.00040 -0.00027
Si12 0.00040 0.00071 0.00054
Ti1 -0.00016 -0.00030 -0.00226
Ti2 -0.00083 -0.00180 -0.00301
Ti3 -0.00131 0.00098 -0.00026
Ti4 -0.00037 0.00118 0.00000
Se1 0.00086 0.00112 0.00035
Se2 0.00029 0.00042 0.00042
Se3 0.00059 0.00211 0.00138
Se4 -0.00052 0.02127 0.00665
Se5 0.00005 0.00088 0.00107
Se6 0.04812 0.03089 0.01723
Se7 0.01233 0.12388 0.04695
Se8 -0.02439 0.07232 -0.04548
Se9 -0.00015 0.00142 0.00146
Se10 -0.00030 0.00387 0.00292
Se11 -0.00025 0.00081 0.00133
Se12 0.00005 0.00023 0.00242
Se13 -0.00101 -0.00023 -0.00084
Se14 -0.00108 0.00216 0.00027
Se15 -0.00111 0.00052 0.00085
Se16 -0.00103 -0.00061 0.00837
Se17 -0.00071 0.00156 0.00013
Se18 -0.00049 0.00256 0.00567
Se19 -0.00018 -0.00207 0.00123
Se20 0.00026 -0.00106 0.00081
Se21 -0.00022 -0.00149 -0.00048
Se22 -0.00039 -0.00151 0.00015
Se23 0.00045 -0.00077 -0.00008
Se24 -0.00080 -0.00053 -0.00004
Se25 -0.00030 -0.00034 -0.00039
Se26 0.00003 0.00005 -0.00035
Se27 -0.00031 -0.00040 0.00007
Se28 0.00007 -0.00031 -0.00099
Se29 -0.00006 -0.00081 0.00074
Se30 -0.00020 0.00000 0.00002
Se31 0.00617 -0.00186 0.00631
Se32 0.00106 -0.00059 -0.00041
Se33 -0.00002 0.00069 0.00020
Se34 -0.00011 -0.00067 0.00024
Se35 0.00151 -0.00204 0.00285
Se36 0.00014 -0.00002 -0.00045
Pb1 0.00372 -0.00196 -0.01041
Pb2 0.00041 -0.00005 -0.00457
Pb3 0.00074 0.00100 0.00267
Pb4 -0.00058 -0.00027 0.00011

Si1 moved by -0.00060 -0.01499 0.00001; energy -262549.632276
Si1 0.04431 0.25553 -0.00661
Si2 -0.01552 -0.00320 0.03745
Si3 0.01403 0.00886 0.01435
Si4 0.00219 0.00179 0.00599
Si5 -0.00084 0.00015 0.00207
Si6 -0.00081 0.00065 0.00007
Si7 -0.00059 -0.00332 0.00151
Si8 -0.00113 -0.00013 -0.00091
Si9 -0.00045 -0.00304 0.00027
Si10 -0.00019 0.00132 -0.00358
Si11 0.00000 -0.00051 -0.00039
Si12 0.00065 -0.00048 -0.00068
Ti1 0.00124 0.00150 0.00209
Ti2 0.00105 0.00099 0.00074
Ti3 0.00110 -0.00017 0.00255
Ti4 -0.00070 -0.00238 0.00018
Se1 -0.00063 -0.00062 -0.00091
Se2 -0.00073 -0.00108 -0.00004
Se3 -0.00012 -0.00121 -0.00085
Se4 0.00097 -0.02233 -0.00637
Se5 -0.00016 -0.00078 -0.00131
Se6 -0.04696 -0.03007 -0.01775
Se7 -0.01335 -0.13153 -0.05117
Se8 0.02242 -0.06965 0.04163
Se9 0.00067 0.00040 -0.00082
Se10 0.00071 -0.00354 -0.00426
Se11 -0.00010 -0.00032 -0.00070
Se12 -0.00030 -0.00119 -0.00178
Se13 0.00073 0.00170 0.00029
Se14 0.00157 -0.00346 -0.00039
Se15 -0.00063 -0.00137 -0.00113
Se16 0.00077 -0.00027 -0.00692
Se17 0.00021 -0.00153 -0.00036
Se18 0.00110 -0.00254 -0.00559
Se19 0.00061 0.00273 -0.00162
Se20 -0.00050 0.00056 -0.00026
Se21 -0.00030 -0.00033 -0.00016
Se22 0.00005 0.00042 0.00071
Se23 -0.00010 0.00026 -0.00055
Se24 0.00017 0.00048 -0.00014
Se25 0.00010 0.00134 -0.00062
Se26 0.00025 0.00081 -0.00116
Se27 -0.00016 -0.00051 -0.00057
Se28 0.00018 0.00126 0.00034
Se29 0.00018 0.00071 -0.00050
Se30 -0.00018 -0.00034 0.00139
Se31 -0.00570 0.00180 -0.00613
Se32 0.00069 0.00143 0.00069
Se33 -0.00046 0.00060 -0.00007
Se34 0.00053 -0.00021 0.00098
Se35 -0.00126 0.00058 -0.00232
Se36 -0.00028 -0.00110 0.00106
Pb1 -0.00330 0.00159 0.01008
Pb2 -0.00146 -0.00041 0.00365
Pb3 0.00031 -0.00054 -0.00172
Pb4 0.00012 0.00070 0.00028

Si1 moved by 0.00050 0.00148 0.01492; energy -262549.632445
Si1 -0.00490 -0.01808 -0.23228
Si2 -0.00172 -0.03640 -0.02701
Si3 0.01179 0.00159 -0.00700
Si4 0.00028 -0.00127 0.00055
Si5 -0.00088 0.00061 0.00374
Si6 0.00048 0.00158 0.00431
Si7 -0.00047 -0.00090 -0.00026
Si8 -0.00036 0.00234 -0.00124
Si9 0.00015 -0.00130 -0.00077
Si10 0.00075 0.00149 -0.00168
Si11 -0.00002 -0.00018 0.00029
Si12 0.00052 0.00008 0.00014
Ti1 0.00133 0.00158 0.00264
Ti2 0.00049 0.00082 0.00213
Ti3 0.00060 0.00051 0.00225
Ti4 -0.00038 -0.00102 0.00072
Se1 -0.00091 -0.00038 -0.00119
Se2 -0.00108 -0.00079 -0.00065
Se3 0.00137 -0.00056 -0.00182
Se4 -0.04303 0.01246 0.13304
Se5 -0.00025 -0.00041 -0.00115
Se6 0.02931 0.01704 0.02839
Se7 0.00352 0.05927 0.04414
Se8 0.01102 -0.04196 0.04723
Se9 0.00125 0.00053 -0.00122
Se10 -0.00242 -0.00126 -0.00217
Se11 -0.00008 -0.00009 -0.00105
Se12 -0.00093 -0.00063 -0.00141
Se13 0.00010 0.00093 0.00019
Se14 0.00011 -0.00129 -0.00116
Se15 -0.00138 -0.00038 -0.00151
Se16 -0.00176 0.00430 0.00445
Se17 -0.00076 -0.00057 -0.00030
Se18 0.00285 0.00528 0.00349
Se19 0.00012 0.00107 -0.00086
Se20 -0.00046 -0.00009 -0.00010
Se21 -0.00022 -0.00090 -0.00052
Se22 -0.00025 -0.00074 0.00103
Se23 -0.00004 -0.00017 -0.00056
Se24 -0.00026 0.00016 0.00044
Se25 -0.00036 0.00037 -0.00014
Se26 0.00027 0.00010 -0.00025
Se27 -0.00008 -0.00066 -0.00066
Se28 0.00018 0.00040 -0.00011
Se29 0.00001 0.00001 -0.00031
Se30 -0.00041 -0.00079 0.00066
Se31 -0.00250 -0.00005 -0.00015
Se32 0.00080 0.00055 0.00005
Se33 -0.00033 0.00028 -0.00036
Se34 -0.00022 -0.00011 0.00119
Se35 -0.00056 -0.00004 -0.00054
Se36 -0.00026 -0.00160 0.00026
Pb1 -0.00082 -0.00127 0.00472
Pb2 0.00007 -0.00068 0.00052
Pb3 0.00063 0.00048 0.00038
Pb4 0.00006 0.00069 0.00148

Si1 moved by -0.00050 -0.00148 -0.01492; energy -262549.632475
Si1 0.01106 0.01493 0.22616
Si2 0.00253 0.03785 0.02521
Si3 -0.01201 -0.00194 0.00938
Si4 -0.00031 0.00363 -0.00131
Si5 -0.00019 -0.00085 -0.00359
Si6 -0.00067 -0.00067 -0.00370
Si7 -0.00030 -0.00063 0.00166
Si8 -0.00045 0.00050 0.00089
Si9 -0.00009 -0.00106 0.00156
Si10 -0.00057 -0.00105 -0.00070
Si11 0.00021 -0.00073 -0.00095
Si12 0.00054 0.00016 -0.00027
Ti1 -0.00026 -0.00038 -0.00282
Ti2 -0.00027 -0.00163 -0.00441
Ti3 -0.00082 0.00030 0.00002
Ti4 -0.00069 -0.00018 -0.00054
Se1 0.00115 0.00088 0.00064
Se2 0.00065 0.00013 0.00103
Se3 -0.00091 0.00144 0.00234
Se4 0.03962 -0.01377 -0.12425
Se5 0.00014 0.00051 0.00091
Se6 -0.02945 -0.01606 -0.02922
Se7 -0.00335 -0.05936 -0.04476
Se8 -0.01258 0.04463 -0.04941
Se9 -0.00074 0.00129 0.00186
Se10 0.00277 0.00157 0.00079
Se11 -0.00027 0.00059 0.00168
Se12 0.00068 -0.00033 0.00205
Se13 -0.00038 0.00054 -0.00074
Se14 0.00037 -0.00001 0.00103
Se15 -0.00037 -0.00046 0.00122
Se16 0.00147 -0.00511 -0.00292
Se17 0.00025 0.00062 0.00008
Se18 -0.00220 -0.00516 -0.00330
Se19 0.00031 -0.00042 0.00047
Se20 0.00023 -0.00041 0.00066
Se21 -0.00029 -0.00092 -0.00012
Se22 -0.00009 -0.00036 -0.00017
Se23 0.00038 -0.00034 -0.00007
Se24 -0.00036 -0.00020 -0.00062
Se25 0.00016 0.00063 -0.00086
Se26 0.00000 0.00076 -0.00126
Se27 -0.00040 -0.00025 0.00016
Se28 0.00008 0.00055 -0.00055
Se29 0.00011 -0.00011 0.00055
Se30 0.00002 0.00045 0.00075
Se31 0.00291 -0.00001 0.00031
Se32 0.00095 0.00029 0.00023
Se33 -0.00015 0.00100 0.00050
Se34 0.00064 -0.00076 0.00004
Se35 0.00082 -0.00142 0.00107
Se36 0.00012 0.00047 0.00034
Pb1 0.00126 0.00091 -0.00510
Pb2 -0.00112 0.00021 -0.00145
Pb3 0.00041 -0.00002 0.00058
Pb4 -0.00053 -0.00027 -0.00109

Si2 moved by 0.01500 0.00000 0.00000; energy -262549.632604
Si1 0.00502 0.01422 -0.00366
Si2 -0.20961 -0.02754 -0.00012
Si3 -0.00193 -0.00093 0.00093
Si4 0.02691 0.00236 -0.02651
Si5 0.00128 0.00174 -0.00396
Si6 -0.00056 0.00059 0.00017
Si7 0.00166 0.00005 0.00060
Si8 0.00010 0.00160 -0.00029
Si9 -0.00066 -0.00087 0.00178
Si10 -0.00021 0.00088 -0.00082
Si11 0.00006 -0.00026 -0.00052
Si12 0.00039 0.00018 0.00015
Ti1 -0.00032 0.00017 -0.00082
Ti2 0.00066 -0.00081 -0.00261
Ti3 -0.00030 0.00056 0.00100
Ti4 -0.00037 -0.00033 0.00014
Se1 0.00045 0.00033 -0.00001
Se2 0.00013 -0.00002 0.00052
Se3 0.00017 0.00048 0.00109
Se4 0.01430 0.01105 0.00448
Se5 0.00005 0.00021 0.00012
Se6 -0.00045 0.00009 -0.00132
Se7 0.02863 -0.00038 -0.04637
Se8 0.00070 -0.00273 0.00146
Se9 -0.00045 0.00102 0.00063
Se10 0.00183 0.00036 -0.00088
Se11 -0.00072 0.00033 0.00213
Se12 -0.00297 -0.00210 0.00495
Se13 -0.00002 0.00051 -0.00107
Se14 0.00024 -0.00027 0.00030
Se15 0.00023 -0.00146 0.00081
Se16 0.02411 -0.02674 0.02145
Se17 -0.00030 -0.00064 -0.00082
Se18 0.11477 0.03717 0.03684
Se19 0.00019 0.00001 0.00003
Se20 -0.00023 -0.00027 0.00017
Se21 -0.00019 -0.00093 -0.00034
Se22 -0.00008 -0.00087 0.00056
Se23 0.00026 -0.00032 -0.00039
Se24 -0.00099 -0.00104 -0.00091
Se25 -0.00050 0.00008 -0.00026
Se26 0.00009 0.00054 -0.00075
Se27 -0.00024 -0.00054 -0.00020
Se28 0.00020 0.00052 -0.00062
Se29 0.00066 0.00012 0.00029
Se30 -0.00026 -0.00026 0.00052
Se31 0.00077 0.00009 0.00038
Se32 0.00082 0.00025 -0.00004
Se33 -0.00030 0.00050 -0.00007
Se34 0.00035 -0.00028 0.00055
Se35 0.00157 -0.00427 0.00768
Se36 -0.00040 -0.00111 0.00028
Pb1 0.00086 -0.00007 -0.00149
Pb2 -0.00631 -0.00127 0.00390
Pb3 0.00082 0.00009 0.00056
Pb4 0.00005 0.00020 0.00036

Si2 moved by -0.01500 0.00000 0.00000; energy -262549.632548
Si1 -0.00436 -0.01704 0.00402
Si2 0.21931 0.03397 0.00038
Si3 0.00178 0.00048 0.00145
Si4 -0.02729 -0.00017 0.02595
Si5 -0.00236 -0.00199 0.00414
Si6 0.00039 0.00032 0.00049
Si7 -0.00245 -0.00158 0.00082
Si8 -0.00092 0.00123 -0.00005
Si9 0.00073 -0.00151 -0.00099
Si10 0.00039 -0.00043 -0.00157
Si11 0.00013 -0.00065 -0.00014
Si12 0.00067 0.00006 -0.00029
Ti1 0.00140 0.00104 0.00065
Ti2 -0.00045 0.00000 0.00035
Ti3 0.00008 0.00025 0.00127
Ti4 -0.00071 -0.00088 0.00003
Se1 -0.00022 0.00017 -0.00054
Se2 -0.00057 -0.00064 -0.00014
Se3 0.00031 0.00042 -0.00059
Se4 -0.01434 -0.01264 -0.00366
Se5 -0.00017 -0.00011 -0.00036
Se6 0.00061 0.00102 0.00071
Se7 -0.02847 0.00149 0.04460
Se8 -0.00113 0.00362 -0.00270
Se9 0.00098 0.00080 0.00000
Se10 -0.00144 -0.00002 -0.00054
Se11 0.00037 0.00017 -0.00151
Se12 0.00276 0.00117 -0.00435
Se13 -0.00025 0.00097 0.00054
Se14 0.00024 -0.00101 -0.00043
Se15 -0.00198 0.00062 -0.00111
Se16 -0.02442 0.02507 -0.01917
Se17 -0.00021 0.00068 0.00062
Se18 -0.12235 -0.04057 -0.03814
Se19 0.00024 0.00065 -0.00041
Se20 -0.00001 -0.00024 0.00039
Se21 -0.00033 -0.00089 -0.00030
Se22 -0.00026 -0.00021 0.00029
Se23 0.00008 -0.00018 -0.00025
Se24 0.00038 0.00102 0.00074
Se25 0.00031 0.00093 -0.00075
Se26 0.00018 0.00032 -0.00077
Se27 -0.00023 -0.00036 -0.00030
Se28 0.00005 0.00043 -0.00003
Se29 -0.00055 -0.00022 -0.00005
Se30 -0.00013 -0.00007 0.00090
Se31 -0.00026 -0.00013 -0.00017
Se32 0.00093 0.00059 0.00033
Se33 -0.00018 0.00078 0.00020
Se34 0.00008 -0.00059 0.00067
Se35 -0.00119 0.00281 -0.00718
Se36 0.00025 0.00000 0.00034
Pb1 -0.00040 -0.00036 0.00111
Pb2 0.00530 0.00081 -0.00488
Pb3 0.00022 0.00038 0.00039
Pb4 -0.00052 0.00022 0.00002

Si2 moved by 0.00060 0.01499 -0.00001; energy -262549.632263
Si1 0.01650 0.00254 -0.03836
Si2 -0.04020 -0.25670 0.00925
Si3 -0.00222 -0.00171 -0.00520
Si4 -0.01523 -0.00537 -0.01249
Si5 -0.00015 -0.00033 -0.00040
Si6 0.00016 -0.00016 -0.00175
Si7 0.00052 0.00102 0.00079
Si8 0.00071 0.00394 -0.00060
Si9 0.00045 -0.00090 0.00182
Si10 0.00082 0.00200 -0.00021
Si11 0.00007 0.00057 0.00056
Si12 0.00055 0.00016 -0.00008
Ti1 -0.00037 -0.00084 -0.00271
Ti2 -0.00052 -0.00146 -0.00353
Ti3 -0.00073 0.00198 0.00051
Ti4 -0.00068 0.00009 -0.00100
Se1 0.00082 0.00082 0.00020
Se2 0.00076 0.00083 0.00087
Se3 -0.00026 0.00095 0.00143
Se4 0.01342 0.12983 0.05115
Se5 -0.00009 0.00072 0.00104
Se6 -0.00093 0.00356 0.00551
Se7 -0.00165 0.02352 0.00802
Se8 -0.00130 0.00088 0.00695
Se9 0.00043 0.00236 0.00207
Se10 0.00058 0.00102 0.00128
Se11 -0.00026 0.00100 0.00176
Se12 0.00017 0.00257 0.00410
Se13 -0.00015 0.00096 -0.00086
Se14 -0.00001 0.00046 0.00089
Se15 -0.00195 0.00212 0.00073
Se16 -0.02280 0.07428 -0.04320
Se17 -0.00046 -0.00122 -0.00100
Se18 0.04479 0.02645 0.01575
Se19 0.00012 -0.00102 0.00070
Se20 0.00024 -0.00163 0.00100
Se21 -0.00033 -0.00086 -0.00015
Se22 -0.00053 -0.00144 0.00036
Se23 0.00044 -0.00066 0.00008
Se24 -0.00089 0.00045 -0.00017
Se25 -0.00055 -0.00047 -0.00054
Se26 -0.00002 -0.00017 -0.00115
Se27 -0.00026 -0.00086 -0.00027
Se28 0.00007 0.00056 -0.00067
Se29 -0.00038 -0.00131 0.00101
Se30 -0.00061 -0.00107 -0.00028
Se31 0.00175 -0.00101 0.00292
Se32 0.00089 0.00031 0.00013
Se33 -0.00003 -0.00038 -0.00031
Se34 -0.00019 -0.00074 0.00069
Se35 0.00587 -0.00360 0.00614
Se36 -0.00080 -0.00131 -0.00007
Pb1 0.00131 -0.00059 -0.00428
Pb2 0.00245 -0.00034 -0.01069
Pb3 0.00057 -0.00044 0.00035
Pb4 0.00009 0.00063 0.00188

Si2 moved by -0.00060 -0.01499 0.00001; energy -262549.632274
Si1 -0.01551 -0.00545 0.03826
Si2 0.03849 0.25149 -0.01698
Si3 0.00202 0.00122 0.00751
Si4 0.01529 0.00765 0.01163
Si5 -0.00092 0.00009 0.00058
Si6 -0.00034 0.00107 0.00242
Si7 -0.00128 -0.00256 0.00065
Si8 -0.00153 -0.00111 0.00027
Si9 -0.00040 -0.00148 -0.00103
Si10 -0.00064 -0.00154 -0.00219
Si11 0.00012 -0.00147 -0.00122
Si12 0.00051 0.00008 -0.00007
Ti1 0.00143 0.00203 0.00254
Ti2 0.00073 0.00064 0.00126
Ti3 0.00051 -0.00116 0.00175
Ti4 -0.00039 -0.00129 0.00116
Se1 -0.00059 -0.00031 -0.00076
Se2 -0.00119 -0.00148 -0.00049
Se3 0.00073 -0.00005 -0.00093
Se4 -0.01178 -0.12222 -0.04687
Se5 -0.00002 -0.00061 -0.00128
Se6 0.00108 -0.00241 -0.00603
Se7 0.00172 -0.02239 -0.00813
Se8 0.00086 0.00001 -0.00810
Se9 0.00009 -0.00053 -0.00145
Se10 -0.00020 -0.00068 -0.00270
Se11 -0.00008 -0.00050 -0.00113
Se12 -0.00045 -0.00352 -0.00351
Se13 -0.00011 0.00051 0.00032
Se14 0.00049 -0.00173 -0.00103
Se15 0.00019 -0.00295 -0.00103
Se16 0.02424 -0.07734 0.04753
Se17 -0.00005 0.00125 0.00079
Se18 -0.04488 -0.02601 -0.01559
Se19 0.00032 0.00167 -0.00107
Se20 -0.00048 0.00112 -0.00045
Se21 -0.00019 -0.00096 -0.00049
Se22 0.00020 0.00036 0.00049
Se23 -0.00009 0.00016 -0.00071
Se24 0.00027 -0.00050 -0.00001
Se25 0.00035 0.00149 -0.00048
Se26 0.00029 0.00105 -0.00038
Se27 -0.00021 -0.00004 -0.00023
Se28 0.00018 0.00039 0.00002
Se29 0.00049 0.00120 -0.00077
Se30 0.00022 0.00074 0.00170
Se31 -0.00123 0.00096 -0.00269
Se32 0.00086 0.00053 0.00016
Se33 -0.00045 0.00166 0.00045
Se34 0.00062 -0.00013 0.00053
Se35 -0.00556 0.00213 -0.00556
Se36 0.00066 0.00022 0.00070
Pb1 -0.00084 0.00016 0.00387
Pb2 -0.00346 -0.00016 0.00969
Pb3 0.00048 0.00091 0.00059
Pb4 -0.00055 -0.00021 -0.00149

Si2 moved by 0.00050 0.00148 0.01492; energy -262549.632496
Si1 -0.00104 -0.03818 -0.02582
Si2 -0.01270 -0.01223 -0.22299
Si3 0.00031 -0.00303 0.00143
Si4 0.01109 0.00349 -0.00817
Si5 0.00011 0.00057 0.00436
Si6 -0.00028 0.00156 0.00403
Si7 -0.00033 -0.00049 -0.00139
Si8 -0.00041 0.00087 -0.00109
Si9 0.00014 -0.00002 -0.00079
Si10 0.00004 0.00012 -0.00118
Si11 0.00004 -0.00061 -0.00019
Si12 0.00049 0.00033 0.00036
Ti1 0.00098 0.00186 0.00336
Ti2 0.00088 0.00057 0.00175
Ti3 0.00019 0.00009 0.00184
Ti4 -0.00014 -0.00049 0.00117
Se1 -0.00093 -0.00016 -0.00115
Se2 -0.00130 -0.00103 -0.00075
Se3 0.00143 0.00004 -0.00129
Se4 0.00503 0.05789 0.04478
Se5 0.00004 -0.00033 -0.00151
Se6 0.00222 0.00615 0.00340
Se7 -0.03955 0.01339 0.12236
Se8 -0.00190 0.00526 0.00294
Se9 0.00135 0.00011 -0.00202
Se10 -0.00090 -0.00004 -0.00239
Se11 -0.00031 -0.00012 -0.00085
Se12 -0.00244 -0.00119 -0.00134
Se13 -0.00067 0.00014 -0.00009
Se14 -0.00042 -0.00058 -0.00155
Se15 -0.00103 -0.00094 -0.00129
Se16 0.01246 -0.04524 0.04807
Se17 -0.00080 0.00062 0.00035
Se18 0.03115 0.01448 0.02955
Se19 -0.00001 0.00052 -0.00056
Se20 -0.00045 0.00023 -0.00022
Se21 -0.00016 -0.00120 -0.00069
Se22 0.00000 -0.00063 0.00119
Se23 0.00003 -0.00022 -0.00069
Se24 -0.00062 -0.00036 0.00029
Se25 -0.00019 0.00025 0.00038
Se26 0.00040 0.00028 0.00024
Se27 -0.00013 -0.00049 -0.00047
Se28 0.00011 -0.00010 -0.00039
Se29 0.00021 0.00016 -0.00031
Se30 -0.00017 -0.00024 0.00077
Se31 -0.00039 0.00067 -0.00051
Se32 0.00085 0.00006 -0.00025
Se33 -0.00032 0.00078 -0.00010
Se34 0.00009 -0.00001 0.00086
Se35 -0.00258 -0.00078 -0.00022
Se36 -0.00004 -0.00101 0.00024
Pb1 0.00077 -0.00079 0.00072
Pb2 -0.00095 -0.00149 0.00368
Pb3 0.00086 0.00107 0.00178
Pb4 -0.00018 0.00046 0.00039

Si2 moved by -0.00050 -0.00148 -0.01492; energy -262549.632483
Si1 0.00179 0.03541 0.02651
Si2 0.00820 0.01397 0.22811
Si3 -0.00051 0.00257 0.00092
Si4 -0.01113 -0.00125 0.00737
Si5 -0.00115 -0.00082 -0.00415
Si6 0.00011 -0.00065 -0.00337
Si7 -0.00042 -0.00104 0.00283
Si8 -0.00041 0.00196 0.00076
Si9 -0.00009 -0.00236 0.00160
Si10 0.00013 0.00033 -0.00121
Si11 0.00015 -0.00030 -0.00047
Si12 0.00056 -0.00010 -0.00050
Ti1 0.00009 -0.00066 -0.00352
Ti2 -0.00067 -0.00138 -0.00401
Ti3 -0.00041 0.00073 0.00043
Ti4 -0.00094 -0.00070 -0.00100
Se1 0.00116 0.00066 0.00060
Se2 0.00087 0.00037 0.00113
Se3 -0.00095 0.00086 0.00178
Se4 -0.00466 -0.05772 -0.04400
Se5 -0.00016 0.00043 0.00127
Se6 -0.00209 -0.00510 -0.00402
Se7 0.04351 -0.01206 -0.13087
Se8 0.00149 -0.00445 -0.00415
Se9 -0.00082 0.00172 0.00263
Se10 0.00129 0.00040 0.00098
Se11 -0.00004 0.00062 0.00148
Se12 0.00222 0.00028 0.00195
Se13 0.00040 0.00134 -0.00046
Se14 0.00090 -0.00070 0.00142
Se15 -0.00073 0.00011 0.00100
Se16 -0.01169 0.04270 -0.04579
Se17 0.00030 -0.00058 -0.00055
Se18 -0.03024 -0.01427 -0.02913
Se19 0.00044 0.00013 0.00018
Se20 0.00021 -0.00074 0.00078
Se21 -0.00036 -0.00062 0.00005
Se22 -0.00034 -0.00045 -0.00033
Se23 0.00031 -0.00028 0.00006
Se24 -0.00001 0.00031 -0.00048
Se25 0.00000 0.00076 -0.00140
Se26 -0.00013 0.00060 -0.00176
Se27 -0.00035 -0.00041 -0.00003
Se28 0.00014 0.00105 -0.00027
Se29 -0.00009 -0.00026 0.00056
Se30 -0.00022 -0.00010 0.00065
Se31 0.00090 -0.00071 0.00073
Se32 0.00089 0.00078 0.00054
Se33 -0.00016 0.00051 0.00023
Se34 0.00034 -0.00086 0.00036
Se35 0.00294 -0.00068 0.00081
Se36 -0.00011 -0.00009 0.00038
Pb1 -0.00030 0.00037 -0.00113
Pb2 -0.00008 0.00098 -0.00465
Pb3 0.00018 -0.00060 -0.00083
Pb4 -0.00029 -0.00003 -0.00001

Si3 moved by 0.01500 0.00000 0.00000; energy -262549.632802
Si1 0.02815 -0.01669 0.01284
Si2 -0.00149 -0.00129 -0.00002
Si3 -0.18564 -0.02097 -0.00483
Si4 0.00075 0.00135 -0.00005
Si5 -0.00026 -0.00018 0.00033
Si6 -0.00289 -0.00455 0.00695
Si7 -0.00068 -0.00002 0.00060
Si8 0.00065 0.00166 0.00044
Si9 -0.00012 -0.00121 -0.00084
Si10 -0.00088 -0.00045 -0.00029
Si11 -0.00012 -0.00061 0.00005
Si12 0.00031 -0.00025 -0.00042
Ti1 0.00016 0.00060 0.00042
Ti2 0.00162 0.00022 -0.00167
Ti3 -0.00073 0.00093 0.00174
Ti4 0.00030 -0.00059 0.00057
Se1 -0.00005 0.00023 -0.00021
Se2 -0.00033 -0.00024 0.00024
Se3 0.00147 0.00163 0.00042
Se4 0.00084 0.00324 -0.00243
Se5 0.00025 0.00015 -0.00177
Se6 0.01550 0.00258 -0.03306
Se7 -0.00102 0.00320 -0.00291
Se8 0.09816 0.03561 0.00943
Se9 0.00037 0.00082 0.00013
Se10 0.01683 0.02556 0.00074
Se11 -0.00036 0.00022 0.00031
Se12 -0.00039 -0.00038 -0.00010
Se13 -0.00002 0.00056 0.00043
Se14 -0.00111 0.00005 -0.00162
Se15 -0.00083 -0.00060 -0.00038
Se16 -0.00031 0.00048 -0.00031
Se17 -0.00029 0.00003 -0.00043
Se18 0.00095 -0.00012 -0.00002
Se19 -0.00005 -0.00057 0.00045
Se20 -0.00015 -0.00021 0.00003
Se21 -0.00009 -0.00109 -0.00023
Se22 -0.00020 -0.00062 0.00047
Se23 0.00043 0.00019 -0.00133
Se24 -0.00056 -0.00032 0.00020
Se25 0.00067 -0.00020 -0.00069
Se26 0.00031 0.00054 -0.00057
Se27 0.00002 -0.00058 -0.00045
Se28 -0.00006 -0.00001 0.00003
Se29 0.00013 0.00003 -0.00028
Se30 0.00009 -0.00022 0.00003
Se31 0.01992 -0.02726 0.02262
Se32 0.00064 0.00058 0.00018
Se33 -0.00030 0.00064 -0.00012
Se34 0.00018 -0.00010 0.00064
Se35 -0.00016 -0.00071 0.00005
Se36 0.00003 -0.00018 -0.00035
Pb1 0.01032 -0.00109 -0.00582
Pb2 -0.00076 -0.00031 0.00022
Pb3 0.00088 0.00009 0.00031
Pb4 -0.00006 0.00043 0.00031

Si3 moved by -0.01500 0.00000 0.00000; energy -262549.632850
Si1 -0.02700 0.01384 -0.01226
Si2 0.00222 0.00281 -0.00138
Si3 0.17654 0.01830 0.00448
Si4 -0.00079 0.00103 -0.00074
Si5 -0.00079 -0.00006 -0.00019
Si6 0.00259 0.00544 -0.00622
Si7 -0.00008 -0.00150 0.00082
Si8 -0.00145 0.00119 -0.00078
Si9 0.00018 -0.00116 0.00164
Si10 0.00104 0.00090 -0.00209
Si11 0.00030 -0.00029 -0.00071
Si12 0.00075 0.00049 0.00028
Ti1 0.00089 0.00060 -0.00058
Ti2 -0.00137 -0.00103 -0.00063
Ti3 0.00051 -0.00011 0.00054
Ti4 -0.00137 -0.00062 -0.00039
Se1 0.00029 0.00028 -0.00034
Se2 -0.00011 -0.00042 0.00014
Se3 -0.00100 -0.00072 0.00012
Se4 -0.00072 -0.00423 0.00343
Se5 -0.00036 -0.00006 0.00147
Se6 -0.01511 -0.00157 0.03321
Se7 0.00135 -0.00210 0.00200
Se8 -0.09116 -0.03252 -0.00916
Se9 0.00015 0.00100 0.00051
Se10 -0.01596 -0.02486 -0.00203
Se11 0.00001 0.00028 0.00033
Se12 0.00014 -0.00057 0.00075
Se13 -0.00025 0.00091 -0.00098
Se14 0.00157 -0.00133 0.00147
Se15 -0.00091 -0.00024 0.00009
Se16 0.00004 -0.00133 0.00182
Se17 -0.00021 0.00001 0.00022
Se18 -0.00033 0.00018 0.00019
Se19 0.00048 0.00122 -0.00083
Se20 -0.00008 -0.00029 0.00053
Se21 -0.00043 -0.00073 -0.00041
Se22 -0.00014 -0.00047 0.00039
Se23 -0.00009 -0.00070 0.00071
Se24 -0.00006 0.00027 -0.00039
Se25 -0.00086 0.00120 -0.00032
Se26 -0.00004 0.00032 -0.00095
Se27 -0.00049 -0.00032 -0.00005
Se28 0.00030 0.00095 -0.00069
Se29 -0.00001 -0.00013 0.00052
Se30 -0.00048 -0.00012 0.00138
Se31 -0.01883 0.02691 -0.02215
Se32 0.00111 0.00026 0.00010
Se33 -0.00018 0.00064 0.00025
Se34 0.00025 -0.00077 0.00057
Se35 0.00043 -0.00076 0.00050
Se36 -0.00018 -0.00094 0.00095
Pb1 -0.00976 0.00073 0.00532
Pb2 -0.00029 -0.00015 -0.00117
Pb3 0.00017 0.00038 0.00064
Pb4 -0.00040 0.00000 0.00008

Si3 moved by 0.00060 0.01499 -0.00001; energy -262549.632204
Si1 0.00079 -0.01092 0.00340
Si2 -0.00040 -0.00073 -0.00331
Si3 -0.02531 -0.26251 0.04179
Si4 0.00034 0.00130 -0.00112
Si5 -0.00067 -0.00001 0.00057
Si6 -0.01225 -0.00464 0.03164
Si7 0.00026 0.00102 0.00041
Si8 -0.00016 0.00032 0.00124
Si9 -0.00011 0.00074 -0.00011
Si10 -0.00063 -0.00026 -0.00054
Si11 0.00030 -0.00053 -0.00043
Si12 0.00053 0.00110 0.00051
Ti1 -0.00079 0.00106 0.00257
Ti2 0.00148 -0.00218 0.00176
Ti3 -0.00083 0.00013 -0.00081
Ti4 -0.00119 0.00133 -0.00042
Se1 -0.00024 0.00033 -0.00024
Se2 -0.00114 0.00031 -0.00084
Se3 0.00451 0.00467 -0.00345
Se4 0.00185 0.00166 -0.00049
Se5 0.00075 -0.00130 -0.00703
Se6 -0.00211 0.01265 -0.00156
Se7 0.00128 0.00307 0.00034
Se8 0.03349 0.03018 0.00034
Se9 0.00049 0.00021 -0.00043
Se10 0.02870 0.11388 0.01598
Se11 -0.00029 0.00043 -0.00063
Se12 -0.00012 -0.00058 0.00024
Se13 -0.00005 0.00011 0.00035
Se14 -0.00168 0.00704 -0.00384
Se15 -0.00081 -0.00090 -0.00110
Se16 -0.00019 -0.00029 0.00123
Se17 -0.00041 0.00029 -0.00030
Se18 -0.00009 0.00080 0.00060
Se19 0.00034 -0.00114 0.00055
Se20 0.00035 -0.00078 0.00095
Se21 -0.00062 -0.00186 -0.00061
Se22 -0.00014 -0.00127 -0.00042
Se23 0.00080 -0.00106 -0.00014
Se24 -0.00052 -0.00053 0.00003
Se25 -0.00065 0.00110 -0.00005
Se26 0.00015 -0.00029 -0.00047
Se27 -0.00031 0.00013 0.00052
Se28 0.00030 -0.00019 -0.00072
Se29 0.00008 -0.00033 0.00082
Se30 -0.00014 0.00010 0.00068
Se31 -0.01978 0.12021 -0.07139
Se32 0.00131 -0.00097 -0.00010
Se33 -0.00019 0.00102 0.00003
Se34 0.00025 0.00048 0.00097
Se35 0.00022 -0.00111 0.00049
Se36 0.00000 -0.00037 0.00017
Pb1 -0.00741 -0.01415 -0.00819
Pb2 -0.00056 0.00078 -0.00071
Pb3 0.00131 0.00331 0.00091
Pb4 -0.00011 -0.00084 0.00036

Si3 moved by -0.00060 -0.01499 0.00001; energy -262549.632195
Si1 0.00004 0.00827 -0.00300
Si2 0.00116 0.00231 0.00193
Si3 0.02850 0.26510 -0.03041
Si4 -0.00040 0.00108 0.00032
Si5 -0.00039 -0.00024 -0.00044
Si6 0.01208 0.00543 -0.03104
Si7 -0.00102 -0.00253 0.00101
Si8 -0.00066 0.00251 -0.00156
Si9 0.00016 -0.00310 0.00090
Si10 0.00081 0.00071 -0.00185
Si11 -0.00011 -0.00037 -0.00023
Si12 0.00053 -0.00086 -0.00065
Ti1 0.00184 0.00013 -0.00273
Ti2 -0.00126 0.00131 -0.00406
Ti3 0.00062 0.00069 0.00308
Ti4 0.00012 -0.00253 0.00059
Se1 0.00048 0.00018 -0.00032
Se2 0.00071 -0.00095 0.00122
Se3 -0.00406 -0.00375 0.00402
Se4 -0.00169 -0.00273 0.00152
Se5 -0.00086 0.00140 0.00671
Se6 0.00256 -0.01157 0.00003
Se7 -0.00094 -0.00200 -0.00123
Se8 -0.03369 -0.02970 -0.00164
Se9 0.00003 0.00161 0.00107
Se10 -0.03022 -0.12112 -0.02067
Se11 -0.00006 0.00008 0.00127
Se12 -0.00014 -0.00036 0.00043
Se13 -0.00022 0.00135 -0.00089
Se14 0.00220 -0.00826 0.00385
Se15 -0.00094 0.00006 0.00082
Se16 -0.00008 -0.00058 0.00029
Se17 -0.00010 -0.00024 0.00009
Se18 0.00071 -0.00076 -0.00042
Se19 0.00009 0.00180 -0.00093
Se20 -0.00059 0.00028 -0.00040
Se21 0.00010 0.00003 -0.00003
Se22 -0.00019 0.00017 0.00127
Se23 -0.00045 0.00055 -0.00048
Se24 -0.00011 0.00048 -0.00022
Se25 0.00044 -0.00009 -0.00097
Se26 0.00012 0.00115 -0.00104
Se27 -0.00016 -0.00103 -0.00103
Se28 -0.00005 0.00112 0.00006
Se29 0.00004 0.00023 -0.00058
Se30 -0.00025 -0.00044 0.00074
Se31 0.01836 -0.11532 0.06671
Se32 0.00044 0.00180 0.00039
Se33 -0.00029 0.00026 0.00010
Se34 0.00017 -0.00135 0.00024
Se35 0.00005 -0.00036 0.00006
Se36 -0.00014 -0.00074 0.00045
Pb1 0.00779 0.01373 0.00783
Pb2 -0.00049 -0.00125 -0.00024
Pb3 -0.00026 -0.00283 0.00005
Pb4 -0.00035 0.00126 0.00002

Si3 moved by 0.00050 0.00148 0.01492; energy -262549.632413
Si1 -0.02419 -0.01488 -0.00530
Si2 -0.00001 -0.00576 -0.00003
Si3 -0.01039 0.00883 -0.24014
Si4 0.00039 0.00039 0.00288
Si5 -0.00092 0.00063 0.00309
Si6 -0.00203 0.00997 0.01477
Si7 0.00005 0.00042 0.00059
Si8 0.00052 0.00366 -0.00076
Si9 -0.00033 -0.00130 -0.00270
Si10 0.00089 0.00077 0.00030
Si11 -0.00011 -0.00045 0.00101
Si12 0.00079 0.00007 -0.00014
Ti1 0.00173 0.00168 0.00252
Ti2 0.00218 0.00302 0.00291
Ti3 0.00030 0.00064 0.00277
Ti4 -0.00010 -0.00065 0.00160
Se1 -0.00112 -0.00083 -0.00123
Se2 -0.00125 -0.00064 -0.00093
Se3 0.00208 -0.00020 -0.00070
Se4 0.00427 0.00539 -0.00064
Se5 -0.00050 -0.00024 0.00003
Se6 -0.02209 0.00348 0.13065
Se7 0.00434 0.00645 0.00002
Se8 0.01893 0.00617 0.01867
Se9 0.00095 0.00035 -0.00122
Se10 0.00790 0.03901 0.02268
Se11 -0.00025 -0.00039 -0.00119
Se12 0.00004 -0.00099 -0.00163
Se13 0.00068 0.00038 0.00142
Se14 -0.00133 -0.00151 -0.00380
Se15 -0.00100 -0.00092 -0.00131
Se16 -0.00048 0.00119 -0.00076
Se17 -0.00094 -0.00006 -0.00119
Se18 0.00105 0.00183 -0.00196
Se19 -0.00022 0.00008 -0.00013
Se20 -0.00062 -0.00016 -0.00037
Se21 -0.00031 -0.00073 -0.00075
Se22 -0.00067 -0.00103 0.00128
Se23 -0.00050 -0.00034 -0.00052
Se24 -0.00056 -0.00036 0.00084
Se25 -0.00054 -0.00007 -0.00116
Se26 0.00062 -0.00024 0.00016
Se27 0.00022 -0.00069 -0.00103
Se28 -0.00023 -0.00003 0.00053
Se29 0.00006 0.00008 -0.00079
Se30 -0.00024 -0.00084 -0.00043
Se31 0.01627 -0.06295 0.06020
Se32 0.00064 0.00064 0.00018
Se33 -0.00034 0.00039 -0.00053
Se34 -0.00047 -0.00049 -0.00008
Se35 -0.00068 0.00019 -0.00129
Se36 -0.00046 -0.00019 0.00030
Pb1 0.00799 0.00022 -0.00073
Pb2 -0.00045 -0.00016 0.00179
Pb3 0.00070 0.00096 -0.00022
Pb4 -0.00025 0.00021 0.00247

Si3 moved by -0.00050 -0.00148 -0.01492; energy -262549.632407
Si1 0.02487 0.01204 0.00560
Si2 0.00077 0.00729 -0.00133
Si3 0.01484 -0.00975 0.23657
Si4 -0.00045 0.00199 -0.00364
Si5 -0.00014 -0.00087 -0.00294
Si6 0.00183 -0.00924 -0.01412
Si7 -0.00080 -0.00192 0.00084
Si8 -0.00134 -0.00083 0.00044
Si9 0.00038 -0.00107 0.00349
Si10 -0.00071 -0.00032 -0.00268
Si11 0.00030 -0.00045 -0.00167
Si12 0.00027 0.00017 0.00000
Ti1 -0.00067 -0.00048 -0.00267
Ti2 -0.00194 -0.00383 -0.00516
Ti3 -0.00051 0.00017 -0.00050
Ti4 -0.00097 -0.00055 -0.00143
Se1 0.00135 0.00133 0.00067
Se2 0.00081 -0.00001 0.00131
Se3 -0.00159 0.00110 0.00119
Se4 -0.00413 -0.00644 0.00165
Se5 0.00039 0.00032 -0.00035
Se6 0.01901 -0.00287 -0.12401
Se7 -0.00395 -0.00532 -0.00092
Se8 -0.01955 -0.00543 -0.02012
Se9 -0.00043 0.00146 0.00185
Se10 -0.00781 -0.03985 -0.02414
Se11 -0.00010 0.00089 0.00181
Se12 -0.00029 0.00004 0.00227
Se13 -0.00095 0.00110 -0.00196
Se14 0.00180 0.00024 0.00362
Se15 -0.00074 0.00007 0.00102
Se16 0.00021 -0.00205 0.00228
Se17 0.00044 0.00011 0.00098
Se18 -0.00043 -0.00177 0.00211
Se19 0.00065 0.00058 -0.00026
Se20 0.00039 -0.00035 0.00093
Se21 -0.00021 -0.00109 0.00011
Se22 0.00033 -0.00007 -0.00044
Se23 0.00084 -0.00017 -0.00011
Se24 -0.00007 0.00031 -0.00102
Se25 0.00034 0.00107 0.00013
Se26 -0.00035 0.00109 -0.00167
Se27 -0.00070 -0.00021 0.00052
Se28 0.00048 0.00097 -0.00118
Se29 0.00006 -0.00018 0.00103
Se30 -0.00014 0.00050 0.00184
Se31 -0.01648 0.06535 -0.06080
Se32 0.00111 0.00020 0.00011
Se33 -0.00014 0.00089 0.00066
Se34 0.00089 -0.00038 0.00128
Se35 0.00094 -0.00165 0.00183
Se36 0.00032 -0.00092 0.00032
Pb1 -0.00757 -0.00062 0.00031
Pb2 -0.00059 -0.00030 -0.00272
Pb3 0.00034 -0.00048 0.00116
Pb4 -0.00022 0.00021 -0.00208

Si4 moved by 0.01500 0.00000 0.00000; energy -262549.632872
Si1 -0.00150 -0.00354 0.00073
Si2 0.02730 -0.01556 0.01104
Si3 0.00067 0.00011 0.00156
Si4 -0.17345 -0.02238 -0.00576
Si5 -0.00334 -0.00573 0.00713
Si6 0.00030 0.00034 0.00056
Si7 -0.00107 -0.00032 0.00080
Si8 -0.00004 0.00188 -0.00011
Si9 0.00092 -0.00140 0.00084
Si10 -0.00006 0.00010 -0.00153
Si11 0.00038 -0.00070 -0.00017
Si12 0.00061 0.00006 0.00016
Ti1 0.00214 0.00128 -0.00041
Ti2 -0.00046 -0.00032 -0.00041
Ti3 -0.00006 0.00036 0.00166
Ti4 -0.00052 -0.00070 0.00030
Se1 0.00000 0.00034 -0.00033
Se2 -0.00038 -0.00043 0.00019
Se3 0.00038 0.00031 -0.00006
Se4 -0.00120 0.00202 -0.00203
Se5 -0.00021 0.00002 -0.00023
Se6 0.00072 0.00036 -0.00035
Se7 0.00148 0.00444 -0.00330
Se8 -0.00045 0.00132 -0.00165
Se9 0.00156 0.00192 0.00023
Se10 -0.00018 0.00030 -0.00117
Se11 0.00028 0.00057 -0.00183
Se12 0.01925 0.02604 0.00609
Se13 -0.00036 0.00118 -0.00020
Se14 0.00028 -0.00090 -0.00034
Se15 -0.00214 0.00035 -0.00175
Se16 0.08931 0.03042 0.01013
Se17 -0.00010 0.00028 0.00001
Se18 0.01435 0.00456 -0.03070
Se19 0.00016 0.00040 -0.00045
Se20 -0.00010 -0.00044 0.00032
Se21 -0.00024 -0.00093 -0.00050
Se22 -0.00084 -0.00035 0.00004
Se23 0.00014 -0.00023 -0.00046
Se24 0.00000 0.00024 -0.00010
Se25 -0.00015 0.00041 -0.00061
Se26 -0.00005 0.00019 -0.00133
Se27 -0.00018 -0.00023 -0.00042
Se28 0.00002 0.00044 -0.00057
Se29 -0.00052 -0.00025 0.00014
Se30 -0.00012 0.00000 0.00094
Se31 0.00001 -0.00010 -0.00014
Se32 0.00089 0.00048 0.00013
Se33 -0.00010 0.00061 0.00012
Se34 0.00033 -0.00083 0.00090
Se35 0.01969 -0.02465 0.01663
Se36 -0.00008 -0.00044 0.00053
Pb1 -0.00008 -0.00012 0.00047
Pb2 0.00712 -0.00127 -0.00575
Pb3 0.00025 0.00013 0.00096
Pb4 -0.00059 0.00038 0.00003

Si4 moved by -0.01500 0.00000 0.00000; energy -262549.632829
Si1 0.00235 0.00071 -0.00041
Si2 -0.02689 0.01712 -0.01271
Si3 -0.00086 -0.00057 0.00083
Si4 0.18226 0.02632 0.00780
Si5 0.00240 0.00551 -0.00704
Si6 -0.00049 0.00057 0.00011
Si7 0.00032 -0.00122 0.00062
Si8 -0.00078 0.00094 -0.00023
Si9 -0.00089 -0.00097 -0.00003
Si10 0.00024 0.00036 -0.00085
Si11 -0.00019 -0.00020 -0.00050
Si12 0.00045 0.00017 -0.00030
Ti1 -0.00110 -0.00008 0.00026
Ti2 0.00069 -0.00049 -0.00187
Ti3 -0.00017 0.00046 0.00060
Ti4 -0.00054 -0.00050 -0.00013
Se1 0.00023 0.00016 -0.00023
Se2 -0.00005 -0.00023 0.00018
Se3 0.00009 0.00060 0.00057
Se4 0.00141 -0.00304 0.00309
Se5 0.00009 0.00008 -0.00002
Se6 -0.00058 0.00075 -0.00026
Se7 -0.00107 -0.00338 0.00246
Se8 0.00003 -0.00047 0.00044
Se9 -0.00104 -0.00011 0.00036
Se10 0.00057 0.00003 -0.00024
Se11 -0.00064 -0.00006 0.00251
Se12 -0.02002 -0.02716 -0.00552
Se13 0.00009 0.00028 -0.00035
Se14 0.00020 -0.00038 0.00021
Se15 0.00041 -0.00119 0.00148
Se16 -0.09692 -0.03328 -0.01024
Se17 -0.00040 -0.00024 -0.00022
Se18 -0.01399 -0.00435 0.03020
Se19 0.00027 0.00025 0.00007
Se20 -0.00014 -0.00006 0.00023
Se21 -0.00028 -0.00089 -0.00013
Se22 0.00051 -0.00073 0.00082
Se23 0.00021 -0.00027 -0.00017
Se24 -0.00063 -0.00028 -0.00009
Se25 -0.00004 0.00060 -0.00040
Se26 0.00032 0.00068 -0.00018
Se27 -0.00029 -0.00067 -0.00008
Se28 0.00024 0.00051 -0.00009
Se29 0.00064 0.00015 0.00011
Se30 -0.00027 -0.00033 0.00047
Se31 0.00050 0.00006 0.00035
Se32 0.00085 0.00036 0.00016
Se33 -0.00038 0.00067 0.00002
Se34 0.00009 -0.00003 0.00032
Se35 -0.01997 0.02367 -0.01643
Se36 -0.00006 -0.00067 0.00009
Pb1 0.00054 -0.00031 -0.00086
Pb2 -0.00825 0.00075 0.00490
Pb3 0.00080 0.00033 -0.00002
Pb4 0.00013 0.00004 0.00035

Si4 moved by 0.00060 0.01499 -0.00001; energy -262549.632201
Si1 -0.00005 -0.00210 -0.00222
Si2 0.00273 -0.00652 0.00273
Si3 0.00010 -0.00011 0.00039
Si4 -0.03333 -0.26452 0.02657
Si5 -0.01181 -0.00924 0.02879
Si6 -0.00021 0.00027 0.00048
Si7 -0.00010 -0.00048 0.00185
Si8 -0.00057 0.00328 -0.00046
Si9 -0.00015 -0.00277 0.00166
Si10 0.00007 0.00214 -0.00150
Si11 0.00005 0.00095 -0.00032
Si12 0.00077 -0.00052 -0.00017
Ti1 0.00159 -0.00081 0.00230
Ti2 -0.00155 0.00024 0.00134
Ti3 -0.00062 0.00253 0.00062
Ti4 -0.00122 -0.00053 -0.00182
Se1 -0.00078 0.00054 -0.00125
Se2 -0.00037 -0.00050 0.00060
Se3 0.00048 -0.00035 -0.00035
Se4 0.00053 0.00122 0.00127
Se5 0.00013 0.00038 -0.00100
Se6 -0.00036 0.00108 0.00028
Se7 0.00107 0.00164 -0.00133
Se8 -0.00027 0.00046 -0.00004
Se9 0.00426 0.00492 -0.00261
Se10 0.00025 0.00017 -0.00081
Se11 0.00132 -0.00004 -0.00627
Se12 0.03287 0.11327 0.03030
Se13 -0.00029 0.00164 -0.00005
Se14 0.00024 -0.00109 -0.00104
Se15 -0.00263 0.00704 -0.00254
Se16 0.03093 0.02799 0.00235
Se17 -0.00005 -0.00067 0.00025
Se18 -0.00068 0.01284 -0.01000
Se19 0.00053 -0.00061 0.00063
Se20 0.00052 -0.00231 0.00154
Se21 -0.00031 -0.00046 0.00027
Se22 0.00034 -0.00093 0.00043
Se23 0.00060 -0.00050 0.00030
Se24 0.00010 0.00109 -0.00043
Se25 -0.00010 0.00007 -0.00079
Se26 0.00000 0.00065 -0.00120
Se27 -0.00053 -0.00149 -0.00021
Se28 0.00021 0.00085 -0.00090
Se29 0.00064 -0.00079 0.00106
Se30 -0.00059 -0.00031 0.00017
Se31 0.00042 -0.00044 0.00034
Se32 0.00081 0.00111 0.00027
Se33 0.00013 -0.00051 0.00000
Se34 0.00017 -0.00092 0.00087
Se35 -0.01603 0.12392 -0.06098
Se36 -0.00039 -0.00120 0.00038
Pb1 0.00012 0.00093 -0.00067
Pb2 -0.00890 -0.01215 -0.01047
Pb3 0.00025 -0.00081 0.00078
Pb4 -0.00033 0.00245 0.00061

Si4 moved by -0.00060 -0.01499 0.00001; energy -262549.632167
Si1 0.00087 -0.00078 0.00252
Si2 -0.00200 0.00789 -0.00422
Si3 -0.00028 -0.00035 0.00200
Si4 0.02964 0.26681 -0.03668
Si5 0.01074 0.00910 -0.02861
Si6 0.00003 0.00065 0.00020
Si7 -0.00068 -0.00106 -0.00044
Si8 -0.00025 -0.00047 0.00013
Si9 0.00021 0.00041 -0.00088
Si10 0.00012 -0.00169 -0.00087
Si11 0.00013 -0.00184 -0.00035
Si12 0.00029 0.00075 0.00003
Ti1 -0.00051 0.00207 -0.00243
Ti2 0.00179 -0.00105 -0.00362
Ti3 0.00038 -0.00173 0.00164
Ti4 0.00017 -0.00068 0.00199
Se1 0.00101 -0.00006 0.00069
Se2 -0.00007 -0.00017 -0.00022
Se3 0.00000 0.00125 0.00085
Se4 -0.00034 -0.00221 -0.00024
Se5 -0.00025 -0.00029 0.00075
Se6 0.00051 0.00004 -0.00090
Se7 -0.00069 -0.00050 0.00046
Se8 -0.00016 0.00042 -0.00118
Se9 -0.00373 -0.00312 0.00319
Se10 0.00014 0.00017 -0.00062
Se11 -0.00167 0.00053 0.00696
Se12 -0.03116 -0.10808 -0.02594
Se13 0.00002 -0.00017 -0.00049
Se14 0.00024 -0.00019 0.00091
Se15 0.00085 -0.00794 0.00213
Se16 -0.03132 -0.02849 -0.00073
Se17 -0.00044 0.00072 -0.00046
Se18 0.00109 -0.01292 0.01091
Se19 -0.00009 0.00128 -0.00101
Se20 -0.00077 0.00184 -0.00102
Se21 -0.00021 -0.00136 -0.00091
Se22 -0.00068 -0.00015 0.00042
Se23 -0.00025 0.00001 -0.00093
Se24 -0.00072 -0.00114 0.00025
Se25 -0.00009 0.00095 -0.00021
Se26 0.00027 0.00021 -0.00032
Se27 0.00005 0.00059 -0.00029
Se28 0.00004 0.00010 0.00024
Se29 -0.00052 0.00068 -0.00078
Se30 0.00020 -0.00002 0.00124
Se31 0.00008 0.00040 -0.00014
Se32 0.00093 -0.00027 0.00002
Se33 -0.00061 0.00180 0.00014
Se34 0.00025 0.00006 0.00035
Se35 0.01820 -0.13167 0.06646
Se36 0.00026 0.00009 0.00024
Pb1 0.00034 -0.00135 0.00029
Pb2 0.00796 0.01171 0.00955
Pb3 0.00080 0.00127 0.00017
Pb4 -0.00014 -0.00203 -0.00023

Si4 moved by 0.00050 0.00148 0.01492; energy -262549.632445
Si1 0.00022 -0.00786 0.00148
Si2 -0.02461 -0.01141 -0.00580
Si3 0.00030 -0.00094 0.00443
Si4 -0.01726 0.00485 -0.23184
Si5 -0.00273 0.00711 0.01841
Si6 -0.00061 0.00152 0.00363
Si7 0.00099 0.00064 -0.00055
Si8 -0.00018 0.00172 -0.00138
Si9 0.00047 -0.00010 0.00146
Si10 -0.00114 -0.00005 -0.00424
Si11 0.00002 -0.00038 0.00048
Si12 0.00049 0.00016 0.00102
Ti1 0.00255 0.00383 0.00499
Ti2 0.00134 0.00101 0.00218
Ti3 -0.00006 0.00029 0.00229
Ti4 0.00017 -0.00077 0.00142
Se1 -0.00137 -0.00020 -0.00156
Se2 -0.00161 -0.00171 -0.00081
Se3 0.00117 -0.00023 -0.00156
Se4 0.00475 0.00548 0.00040
Se5 0.00003 -0.00051 -0.00197
Se6 0.00080 0.00239 -0.00231
Se7 0.00437 0.00571 -0.00193
Se8 -0.00055 0.00202 -0.00222
Se9 0.00238 0.00051 -0.00137
Se10 0.00051 -0.00064 -0.00271
Se11 -0.00052 -0.00003 -0.00034
Se12 0.01401 0.04853 0.03264
Se13 -0.00088 0.00041 -0.00125
Se14 -0.00001 -0.00118 -0.00150
Se15 -0.00252 -0.00054 -0.00436
Se16 0.02018 0.00537 0.02060
Se17 -0.00052 0.00023 0.00075
Se18 -0.01660 -0.00556 0.12137
Se19 -0.00002 0.00065 -0.00074
Se20 -0.00063 0.00029 -0.00039
Se21 0.00001 -0.00112 -0.00091
Se22 -0.00067 -0.00048 0.00072
Se23 0.00009 -0.00023 -0.00087
Se24 -0.00128 -0.00060 -0.00078
Se25 -0.00067 -0.00030 0.00024
Se26 -0.00017 0.00044 -0.00069
Se27 -0.00011 -0.00066 -0.00062
Se28 0.00002 -0.00005 -0.00107
Se29 0.00040 -0.00071 0.00063
Se30 0.00053 0.00016 0.00184
Se31 -0.00063 0.00080 -0.00167
Se32 0.00073 0.00014 -0.00055
Se33 -0.00025 0.00052 -0.00027
Se34 0.00063 -0.00076 0.00151
Se35 0.01158 -0.05760 0.04892
Se36 -0.00012 -0.00060 0.00134
Pb1 0.00018 0.00015 0.00214
Pb2 0.00596 -0.00115 -0.00133
Pb3 0.00086 0.00037 0.00263
Pb4 -0.00002 0.00106 0.00007

Si4 moved by -0.00050 -0.00148 -0.01492; energy -262549.632427
Si1 0.00060 0.00502 -0.00121
Si2 0.02550 0.01291 0.00440
Si3 -0.00048 0.00047 -0.00207
Si4 0.01291 -0.00433 0.23677
Si5 0.00169 -0.00716 -0.01818
Si6 0.00043 -0.00061 -0.00298
Si7 -0.00177 -0.00218 0.00197
Si8 -0.00064 0.00110 0.00104
Si9 -0.00042 -0.00227 -0.00068
Si10 0.00133 0.00050 0.00186
Si11 0.00017 -0.00052 -0.00114
Si12 0.00057 0.00007 -0.00117
Ti1 -0.00150 -0.00263 -0.00517
Ti2 -0.00111 -0.00183 -0.00447
Ti3 -0.00017 0.00053 -0.00002
Ti4 -0.00124 -0.00043 -0.00125
Se1 0.00161 0.00070 0.00100
Se2 0.00118 0.00106 0.00119
Se3 -0.00070 0.00114 0.00207
Se4 -0.00462 -0.00653 0.00066
Se5 -0.00015 0.00062 0.00174
Se6 -0.00066 -0.00129 0.00173
Se7 -0.00398 -0.00459 0.00107
Se8 0.00012 -0.00115 0.00101
Se9 -0.00187 0.00132 0.00200
Se10 -0.00012 0.00098 0.00130
Se11 0.00017 0.00055 0.00105
Se12 -0.01367 -0.04748 -0.03146
Se13 0.00062 0.00105 0.00071
Se14 0.00049 -0.00009 0.00137
Se15 0.00079 -0.00031 0.00410
Se16 -0.02032 -0.00612 -0.01884
Se17 0.00001 -0.00020 -0.00096
Se18 0.02022 0.00684 -0.12813
Se19 0.00046 0.00001 0.00036
Se20 0.00039 -0.00080 0.00094
Se21 -0.00053 -0.00070 0.00027
Se22 0.00034 -0.00060 0.00014
Se23 0.00025 -0.00027 0.00024
Se24 0.00066 0.00056 0.00061
Se25 0.00048 0.00132 -0.00125
Se26 0.00044 0.00043 -0.00083
Se27 -0.00036 -0.00024 0.00011
Se28 0.00023 0.00100 0.00043
Se29 -0.00029 0.00060 -0.00037
Se30 -0.00092 -0.00050 -0.00043
Se31 0.00114 -0.00084 0.00189
Se32 0.00102 0.00070 0.00084
Se33 -0.00023 0.00077 0.00040
Se34 -0.00021 -0.00011 -0.00030
Se35 -0.01091 0.05450 -0.04816
Se36 -0.00002 -0.00051 -0.00073
Pb1 0.00028 -0.00058 -0.00254
Pb2 -0.00698 0.00066 0.00040
Pb3 0.00018 0.00009 -0.00169
Pb4 -0.00044 -0.00065 0.00032

Si5 moved by 0.01500 0.00000 0.00000; energy -262549.632601
Si1 0.00017 -0.00109 -0.00021
Si2 0.00218 0.00108 -0.00018
Si3 0.00017 -0.00038 0.00081
Si4 -0.00285 -0.00993 -0.00140
Si5 -0.20883 -0.00836 -0.01708
Si6 0.00110 -0.00052 -0.00044
Si7 -0.00052 -0.00074 0.00068
Si8 -0.00042 0.00129 -0.00017
Si9 0.00011 -0.00095 0.00033
Si10 -0.00013 0.00024 -0.00093
Si11 -0.00018 -0.00022 0.00005
Si12 0.00103 -0.00035 -0.00029
Ti1 0.02381 0.00366 -0.01826
Ti2 -0.00771 -0.00408 0.00279
Ti3 -0.00026 0.00050 0.00112
Ti4 -0.00069 -0.00120 -0.00038
Se1 0.00194 0.00338 0.00132
Se2 0.00625 0.00222 0.00333
Se3 -0.00015 -0.00006 0.00099
Se4 0.00053 -0.00073 0.00084
Se5 -0.00142 -0.00023 0.00184
Se6 -0.00003 0.00065 -0.00021
Se7 0.00006 0.00037 -0.00045
Se8 -0.00013 0.00039 -0.00047
Se9 0.11202 -0.00236 0.02937
Se10 0.00003 0.00056 -0.00071
Se11 0.01930 0.03177 0.01155
Se12 0.02434 0.01338 -0.03819
Se13 0.00003 0.00063 -0.00004
Se14 -0.00032 -0.00065 -0.00147
Se15 0.02200 -0.04017 0.02411
Se16 0.00073 0.00064 0.00006
Se17 0.00012 0.00034 -0.00027
Se18 -0.00175 0.00148 0.00241
Se19 0.00018 0.00042 -0.00022
Se20 -0.00001 -0.00012 0.00023
Se21 -0.00059 -0.00097 -0.00023
Se22 -0.00019 -0.00053 0.00046
Se23 0.00020 -0.00016 -0.00014
Se24 -0.00024 -0.00007 -0.00006
Se25 -0.00008 0.00056 -0.00055
Se26 0.00013 0.00031 -0.00067
Se27 -0.00022 -0.00037 -0.00025
Se28 0.00002 0.00062 -0.00059
Se29 -0.00071 -0.00126 0.00135
Se30 -0.00010 -0.00007 0.00065
Se31 0.00036 -0.00025 0.00026
Se32 0.00062 0.00070 0.00049
Se33 -0.00015 0.00055 -0.00007
Se34 0.00012 -0.00027 0.00049
Se35 -0.00071 0.00273 -0.00094
Se36 -0.00006 -0.00052 0.00028
Pb1 -0.00035 -0.00067 -0.00051
Pb2 0.01229 0.00840 -0.00074
Pb3 0.00021 0.00097 0.00015
Pb4 -0.00125 -0.00058 0.00014

Si5 moved by -0.01500 0.00000 0.00000; energy -262549.632566
Si1 0.00066 -0.00174 0.00054
Si2 -0.00146 0.00046 -0.00126
Si3 -0.00036 -0.00008 0.00158
Si4 0.00290 0.01242 0.00064
Si5 0.21806 0.00962 0.01771
Si6 -0.00130 0.00145 0.00110
Si7 -0.00024 -0.00079 0.00075
Si8 -0.00040 0.00155 -0.00017
Si9 -0.00005 -0.00142 0.00047
Si10 0.00031 0.00022 -0.00147
Si11 0.00037 -0.00069 -0.00072
Si12 0.00002 0.00059 0.00016
Ti1 -0.02291 -0.00251 0.01818
Ti2 0.00805 0.00325 -0.00506
Ti3 0.00004 0.00031 0.00115
Ti4 -0.00037 0.00001 0.00057
Se1 -0.00167 -0.00293 -0.00186
Se2 -0.00672 -0.00286 -0.00303
Se3 0.00063 0.00096 -0.00050
Se4 -0.00034 -0.00029 0.00018
Se5 0.00131 0.00033 -0.00212
Se6 0.00017 0.00046 -0.00041
Se7 0.00027 0.00072 -0.00040
Se8 -0.00029 0.00047 -0.00075
Se9 -0.12113 0.00405 -0.02996
Se10 0.00036 -0.00022 -0.00071
Se11 -0.02015 -0.03123 -0.01082
Se12 -0.02508 -0.01437 0.03846
Se13 -0.00030 0.00084 -0.00051
Se14 0.00080 -0.00063 0.00137
Se15 -0.02338 0.03814 -0.02341
Se16 -0.00100 -0.00150 0.00150
Se17 -0.00063 -0.00030 0.00008
Se18 0.00239 -0.00146 -0.00227
Se19 0.00025 0.00024 -0.00017
Se20 -0.00022 -0.00037 0.00032
Se21 0.00007 -0.00085 -0.00042
Se22 -0.00014 -0.00056 0.00039
Se23 0.00015 -0.00034 -0.00050
Se24 -0.00038 0.00003 -0.00012
Se25 -0.00012 0.00045 -0.00046
Se26 0.00014 0.00055 -0.00085
Se27 -0.00025 -0.00053 -0.00026
Se28 0.00023 0.00033 -0.00007
Se29 0.00084 0.00118 -0.00113
Se30 -0.00029 -0.00027 0.00077
Se31 0.00014 0.00021 -0.00005
Se32 0.00113 0.00013 -0.00020
Se33 -0.00033 0.00073 0.00020
Se34 0.00030 -0.00060 0.00073
Se35 0.00103 -0.00427 0.00153
Se36 -0.00008 -0.00060 0.00034
Pb1 0.00082 0.00025 0.00013
Pb2 -0.01350 -0.00900 -0.00023
Pb3 0.00084 -0.00051 0.00080
Pb4 0.00080 0.00101 0.00024

Si5 moved by 0.00060 0.01499 -0.00001; energy -262549.632640
Si1 0.00047 -0.00167 0.00091
Si2 0.00232 0.00051 -0.00003
Si3 -0.00014 -0.00012 0.00192
Si4 -0.00579 -0.00815 0.00778
Si5 -0.02053 -0.20568 -0.00824
Si6 -0.00094 -0.00077 0.00111
Si7 -0.00033 -0.00072 0.00092
Si8 -0.00035 0.00201 -0.00027
Si9 -0.00003 -0.00181 0.00050
Si10 -0.00029 0.00123 -0.00133
Si11 0.00017 0.00014 -0.00036
Si12 0.00007 0.00051 -0.00020
Ti1 0.00402 -0.02566 -0.00768
Ti2 -0.00989 -0.00129 0.01104
Ti3 0.00022 0.00208 0.00153
Ti4 -0.00061 0.00042 -0.00038
Se1 0.00344 0.00391 -0.00080
Se2 0.00180 0.00356 0.00165
Se3 0.00144 -0.00071 -0.00121
Se4 0.00006 -0.00049 -0.00040
Se5 -0.00049 0.00225 -0.00147
Se6 0.00024 0.00050 -0.00056
Se7 0.00024 0.00071 -0.00098
Se8 -0.00027 0.00057 -0.00095
Se9 0.00696 0.01672 0.00959
Se10 0.00051 0.00059 -0.00138
Se11 0.03248 0.11345 0.04869
Se12 0.01280 0.02464 -0.02313
Se13 -0.00025 0.00110 -0.00018
Se14 0.00029 -0.00160 -0.00135
Se15 -0.02297 0.07025 -0.04043
Se16 -0.00043 0.00105 -0.00037
Se17 0.00049 -0.00031 -0.00025
Se18 -0.00032 0.00266 0.00362
Se19 0.00018 -0.00036 0.00005
Se20 -0.00013 -0.00139 0.00060
Se21 -0.00017 -0.00078 -0.00010
Se22 -0.00012 -0.00071 0.00040
Se23 0.00042 -0.00069 -0.00026
Se24 -0.00025 0.00018 -0.00019
Se25 -0.00013 0.00033 -0.00051
Se26 0.00013 0.00051 -0.00086
Se27 -0.00046 -0.00131 -0.00051
Se28 0.00020 0.00046 0.00001
Se29 0.00001 0.00029 -0.00004
Se30 -0.00024 -0.00048 0.00054
Se31 0.00012 -0.00019 -0.00048
Se32 0.00115 0.00030 -0.00006
Se33 0.00002 -0.00035 -0.00009
Se34 0.00012 -0.00074 0.00071
Se35 0.00088 -0.00017 -0.00281
Se36 -0.00018 -0.00088 0.00059
Pb1 -0.00035 0.00081 0.00016
Pb2 -0.00427 0.00272 0.00566
Pb3 0.00046 -0.00056 0.00034
Pb4 -0.00178 0.00316 -0.00045

Si5 moved by -0.00060 -0.01499 0.00001; energy -262549.632659
Si1 0.00035 -0.00116 -0.00057
Si2 -0.00156 0.00104 -0.00139
Si3 -0.00004 -0.00033 0.00047
Si4 0.00569 0.01067 -0.00861
Si5 0.01462 0.20248 0.00130
Si6 0.00074 0.00173 -0.00045
Si7 -0.00044 -0.00080 0.00050
Si8 -0.00047 0.00083 -0.00007
Si9 0.00008 -0.00057 0.00029
Si10 0.00046 -0.00077 -0.00108
Si11 0.00002 -0.00105 -0.00030
Si12 0.00097 -0.00027 0.00006
Ti1 -0.00306 0.02667 0.00733
Ti2 0.01005 0.00054 -0.01327
Ti3 -0.00043 -0.00126 0.00075
Ti4 -0.00045 -0.00161 0.00056
Se1 -0.00319 -0.00340 0.00025
Se2 -0.00218 -0.00420 -0.00126
Se3 -0.00095 0.00160 0.00169
Se4 0.00013 -0.00053 0.00141
Se5 0.00036 -0.00214 0.00116
Se6 -0.00009 0.00061 -0.00007
Se7 0.00010 0.00038 0.00012
Se8 -0.00015 0.00029 -0.00027
Se9 -0.00564 -0.01469 -0.00866
Se10 -0.00012 -0.00026 -0.00004
Se11 -0.03073 -0.10754 -0.04414
Se12 -0.01315 -0.02586 0.02429
Se13 -0.00002 0.00037 -0.00036
Se14 0.00020 0.00031 0.00128
Se15 0.02348 -0.07345 0.04261
Se16 0.00015 -0.00194 0.00190
Se17 -0.00100 0.00034 0.00005
Se18 0.00096 -0.00263 -0.00345
Se19 0.00025 0.00101 -0.00043
Se20 -0.00011 0.00089 -0.00006
Se21 -0.00034 -0.00104 -0.00054
Se22 -0.00022 -0.00038 0.00046
Se23 -0.00007 0.00019 -0.00038
Se24 -0.00038 -0.00023 0.00001
Se25 -0.00007 0.00068 -0.00049
Se26 0.00014 0.00036 -0.00066
Se27 -0.00001 0.00040 0.00000
Se28 0.00005 0.00049 -0.00066
Se29 0.00010 -0.00039 0.00027
Se30 -0.00014 0.00014 0.00088
Se31 0.00038 0.00015 0.00070
Se32 0.00060 0.00053 0.00035
Se33 -0.00050 0.00162 0.00022
Se34 0.00030 -0.00013 0.00051
Se35 -0.00066 -0.00129 0.00342
Se36 0.00004 -0.00023 0.00004
Pb1 0.00082 -0.00123 -0.00055
Pb2 0.00323 -0.00323 -0.00659
Pb3 0.00058 0.00102 0.00061
Pb4 0.00131 -0.00271 0.00085

Si5 moved by 0.00050 0.00148 0.01492; energy -262549.632489
Si1 -0.00003 -0.00340 0.00410
Si2 -0.00341 0.00043 0.00378
Si3 0.00017 0.00028 0.00421
Si4 0.00639 0.02813 0.01547
Si5 -0.02861 -0.02618 -0.22276
Si6 -0.00102 0.00122 0.00264
Si7 -0.00016 -0.00077 0.00115
Si8 -0.00024 0.00208 -0.00004
Si9 0.00025 -0.00135 0.00150
Si10 -0.00031 0.00092 -0.00132
Si11 -0.00002 -0.00028 -0.00236
Si12 0.00027 0.00003 0.00085
Ti1 0.01084 0.00139 -0.00302
Ti2 -0.00158 0.00494 0.01035
Ti3 -0.00002 0.00055 0.00137
Ti4 -0.00004 -0.00084 0.00067
Se1 -0.00115 -0.00032 0.00085
Se2 -0.00016 -0.00073 0.00131
Se3 0.00131 -0.00094 -0.00171
Se4 -0.00001 -0.00042 -0.00242
Se5 -0.00098 -0.00034 -0.00098
Se6 0.00103 0.00050 -0.00211
Se7 0.00091 0.00110 -0.00165
Se8 -0.00045 0.00128 -0.00279
Se9 0.01630 0.00682 0.01867
Se10 0.00050 -0.00063 -0.00251
Se11 0.01830 0.06535 0.04502
Se12 -0.03532 -0.02743 0.10079
Se13 -0.00082 0.00091 -0.00125
Se14 -0.00020 -0.00100 -0.00014
Se15 0.01599 -0.03691 0.04474
Se16 -0.00226 -0.00458 0.00058
Se17 0.00120 -0.00047 0.00086
Se18 0.00133 -0.00117 -0.00363
Se19 0.00021 0.00043 -0.00029
Se20 -0.00027 -0.00021 0.00018
Se21 0.00002 -0.00081 -0.00055
Se22 -0.00015 -0.00049 0.00020
Se23 0.00025 -0.00030 -0.00053
Se24 -0.00036 0.00020 -0.00053
Se25 -0.00019 0.00018 -0.00056
Se26 -0.00004 0.00076 -0.00141
Se27 -0.00072 -0.00091 -0.00016
Se28 0.00015 0.00027 -0.00099
Se29 0.00023 0.00000 0.00110
Se30 -0.00043 0.00008 0.00105
Se31 -0.00046 0.00040 -0.00152
Se32 0.00102 0.00017 0.00022
Se33 -0.00014 0.00085 0.00061
Se34 0.00023 -0.00117 0.00113
Se35 0.00229 -0.00842 0.00360
Se36 -0.00019 -0.00089 0.00089
Pb1 0.00010 0.00107 0.00183
Pb2 0.00133 -0.00085 -0.01364
Pb3 0.00082 -0.00041 0.00237
Pb4 -0.00172 0.00188 -0.00317

Si5 moved by -0.00050 -0.00148 -0.01492; energy -262549.632461
Si1 0.00086 0.00057 -0.00378
Si2 0.00415 0.00112 -0.00524
Si3 -0.00035 -0.00073 -0.00182
Si4 -0.00642 -0.02594 -0.01658
Si5 0.02206 0.02310 0.22884
Si6 0.00083 -0.00029 -0.00198
Si7 -0.00060 -0.00076 0.00026
Si8 -0.00057 0.00076 -0.00030
Si9 -0.00020 -0.00103 -0.00071
Si10 0.00048 -0.00045 -0.00108
Si11 0.00020 -0.00063 0.00171
Si12 0.00078 0.00021 -0.00099
Ti1 -0.00980 -0.00023 0.00269
Ti2 0.00179 -0.00568 -0.01261
Ti3 -0.00020 0.00028 0.00090
Ti4 -0.00103 -0.00036 -0.00050
Se1 0.00146 0.00078 -0.00135
Se2 -0.00024 0.00010 -0.00093
Se3 -0.00084 0.00185 0.00222
Se4 0.00020 -0.00060 0.00346
Se5 0.00088 0.00043 0.00072
Se6 -0.00089 0.00060 0.00149
Se7 -0.00058 -0.00002 0.00080
Se8 0.00003 -0.00041 0.00158
Se9 -0.01526 -0.00501 -0.01787
Se10 -0.00011 0.00097 0.00110
Se11 -0.01763 -0.06201 -0.04345
Se12 0.03791 0.02785 -0.10720
Se13 0.00055 0.00056 0.00070
Se14 0.00069 -0.00028 0.00005
Se15 -0.01679 0.03484 -0.04462
Se16 0.00201 0.00374 0.00097
Se17 -0.00172 0.00048 -0.00105
Se18 -0.00069 0.00115 0.00374
Se19 0.00022 0.00023 -0.00010
Se20 0.00004 -0.00030 0.00037
Se21 -0.00054 -0.00101 -0.00009
Se22 -0.00019 -0.00060 0.00066
Se23 0.00010 -0.00020 -0.00010
Se24 -0.00027 -0.00026 0.00034
Se25 -0.00001 0.00083 -0.00045
Se26 0.00031 0.00010 -0.00011
Se27 0.00025 0.00001 -0.00035
Se28 0.00011 0.00068 0.00035
Se29 -0.00012 -0.00011 -0.00085
Se30 0.00004 -0.00043 0.00037
Se31 0.00097 -0.00044 0.00174
Se32 0.00074 0.00066 0.00007
Se33 -0.00033 0.00042 -0.00048
Se34 0.00019 0.00030 0.00009
Se35 -0.00203 0.00701 -0.00304
Se36 0.00004 -0.00023 -0.00026
Pb1 0.00037 -0.00150 -0.00222
Pb2 -0.00230 0.00046 0.01273
Pb3 0.00023 0.00087 -0.00143
Pb4 0.00127 -0.00147 0.00357

Si6 moved by 0.01500 0.00000 0.00000; energy -262549.632561
Si1 0.00233 -0.00077 0.00062
Si2 -0.00011 0.00103 -0.00091
Si3 -0.00288 -0.01236 0.00053
Si4 0.00037 0.00105 -0.00092
Si5 0.00068 -0.00102 -0.00081
Si6 -0.21804 -0.00462 -0.01286
Si7 -0.00041 -0.00079 0.00066
Si8 -0.00033 0.00151 -0.00029
Si9 0.00031 -0.00124 0.00032
Si10 -0.00012 0.00044 -0.00142
Si11 0.00056 -0.00075 -0.00045
Si12 0.00025 0.00020 -0.00018
Ti1 -0.00627 -0.00261 0.00345
Ti2 0.02427 0.00286 -0.01766
Ti3 -0.00083 0.00011 0.00055
Ti4 -0.00015 -0.00003 0.00034
Se1 0.00574 0.00183 0.00282
Se2 0.00054 0.00233 0.00139
Se3 0.12105 -0.00509 0.03021
Se4 0.00006 -0.00088 0.00040
Se5 0.01552 0.03165 0.00729
Se6 -0.00220 0.00222 0.00193
Se7 0.00118 0.00036 -0.00017
Se8 0.00075 0.00145 -0.00141
Se9 -0.00022 0.00057 0.00105
Se10 0.02585 0.01079 -0.04287
Se11 -0.00204 0.00011 0.00251
Se12 -0.00033 -0.00024 0.00045
Se13 -0.00050 0.00077 -0.00031
Se14 0.02342 -0.03841 0.02666
Se15 -0.00117 -0.00064 -0.00139
Se16 -0.00003 -0.00043 0.00080
Se17 -0.00015 -0.00021 0.00001
Se18 0.00014 0.00015 0.00017
Se19 -0.00038 -0.00089 0.00123
Se20 -0.00004 -0.00019 0.00019
Se21 -0.00017 -0.00093 -0.00044
Se22 -0.00019 -0.00053 0.00050
Se23 0.00061 -0.00081 -0.00009
Se24 -0.00030 0.00000 -0.00013
Se25 -0.00008 0.00041 -0.00044
Se26 0.00019 0.00042 -0.00067
Se27 -0.00021 -0.00066 -0.00019
Se28 0.00008 0.00038 -0.00034
Se29 0.00011 -0.00005 0.00037
Se30 -0.00019 -0.00016 0.00064
Se31 -0.00097 0.00379 -0.00155
Se32 0.00072 0.00001 0.00049
Se33 -0.00015 0.00123 -0.00008
Se34 0.00023 -0.00050 0.00095
Se35 0.00020 -0.00100 0.00043
Se36 -0.00012 -0.00066 0.00041
Pb1 0.01220 0.00962 -0.00104
Pb2 -0.00119 -0.00058 -0.00074
Pb3 0.00229 0.00045 0.00026
Pb4 0.00012 0.00125 -0.00027

Si6 moved by -0.01500 0.00000 0.00000; energy -262549.632615
Si1 -0.00148 -0.00207 -0.00027
Si2 0.00085 0.00049 -0.00050
Si3 0.00261 0.01178 0.00184
Si4 -0.00042 0.00132 0.00012
Si5 -0.00172 0.00076 0.00095
Si6 0.20764 0.00435 0.01298
Si7 -0.00035 -0.00074 0.00077
Si8 -0.00048 0.00133 -0.00004
Si9 -0.00026 -0.00113 0.00048
Si10 0.00030 0.00001 -0.00098
Si11 -0.00038 -0.00015 -0.00022
Si12 0.00080 0.00003 0.00004
Ti1 0.00724 0.00382 -0.00361
Ti2 -0.02391 -0.00364 0.01526
Ti3 0.00061 0.00072 0.00171
Ti4 -0.00092 -0.00116 -0.00017
Se1 -0.00549 -0.00133 -0.00329
Se2 -0.00100 -0.00293 -0.00102
Se3 -0.11100 0.00585 -0.02846
Se4 0.00014 -0.00013 0.00060
Se5 -0.01520 -0.03161 -0.00762
Se6 0.00233 -0.00108 -0.00252
Se7 -0.00083 0.00074 -0.00071
Se8 -0.00117 -0.00059 0.00016
Se9 0.00074 0.00125 -0.00040
Se10 -0.02498 -0.01038 0.04196
Se11 0.00168 0.00040 -0.00185
Se12 0.00008 -0.00071 0.00021
Se13 0.00023 0.00070 -0.00024
Se14 -0.02327 0.03822 -0.02784
Se15 -0.00058 -0.00020 0.00108
Se16 -0.00024 -0.00043 0.00072
Se17 -0.00036 0.00025 -0.00021
Se18 0.00048 -0.00010 0.00001
Se19 0.00079 0.00152 -0.00158
Se20 -0.00019 -0.00032 0.00036
Se21 -0.00035 -0.00089 -0.00020
Se22 -0.00015 -0.00057 0.00035
Se23 -0.00026 0.00030 -0.00054
Se24 -0.00033 -0.00005 -0.00006
Se25 -0.00012 0.00060 -0.00057
Se26 0.00008 0.00044 -0.00084
Se27 -0.00027 -0.00024 -0.00030
Se28 0.00017 0.00057 -0.00032
Se29 0.00001 -0.00005 -0.00013
Se30 -0.00019 -0.00018 0.00078
Se31 0.00143 -0.00377 0.00171
Se32 0.00102 0.00083 -0.00019
Se33 -0.00033 0.00004 0.00022
Se34 0.00020 -0.00037 0.00027
Se35 0.00006 -0.00047 0.00011
Se36 -0.00002 -0.00045 0.00022
Pb1 -0.01158 -0.00987 0.00065
Pb2 0.00014 0.00011 -0.00021
Pb3 -0.00122 0.00002 0.00067
Pb4 -0.00058 -0.00084 0.00066

Si6 moved by 0.00060 0.01499 -0.00001; energy -262549.632691
Si1 0.00223 -0.00167 0.00128
Si2 0.00049 0.00016 0.00044
Si3 -0.00519 -0.00563 0.01149
Si4 -0.00013 0.00099 0.00067
Si5 -0.00146 -0.00138 0.00095
Si6 -0.01078 -0.19856 -0.00070
Si7 -0.00018 0.00024 0.00045
Si8 -0.00029 0.00147 0.00010
Si9 -0.00021 0.00021 0.00034
Si10 -0.00008 0.00016 -0.00119
Si11 -0.00019 -0.00012 -0.00055
Si12 0.00074 0.00070 0.00003
Ti1 -0.00696 -0.00050 0.01128
Ti2 0.00569 -0.02721 -0.00488
Ti3 0.00004 0.00091 0.00095
Ti4 -0.00039 0.00083 0.00080
Se1 0.00075 0.00392 0.00058
Se2 0.00269 0.00332 -0.00083
Se3 0.00303 0.01638 0.00697
Se4 0.00020 -0.00024 -0.00020
Se5 0.02635 0.10614 0.03977
Se6 -0.00077 0.00340 0.00259
Se7 0.00024 0.00068 -0.00174
Se8 -0.00075 0.00154 -0.00204
Se9 0.00121 0.00023 -0.00104
Se10 0.00979 0.02041 -0.01571
Se11 -0.00140 0.00252 -0.00072
Se12 0.00021 0.00013 -0.00027
Se13 0.00002 0.00033 -0.00055
Se14 -0.02356 0.06986 -0.04602
Se15 -0.00095 -0.00095 -0.00188
Se16 -0.00018 -0.00014 0.00024
Se17 -0.00016 0.00002 -0.00007
Se18 0.00068 -0.00001 -0.00037
Se19 -0.00034 0.00011 -0.00048
Se20 -0.00020 -0.00062 0.00043
Se21 -0.00073 -0.00226 -0.00099
Se22 -0.00021 -0.00096 0.00038
Se23 0.00045 -0.00086 -0.00044
Se24 -0.00049 -0.00050 0.00027
Se25 -0.00018 0.00040 -0.00038
Se26 0.00007 -0.00035 -0.00017
Se27 -0.00027 -0.00026 -0.00014
Se28 0.00018 0.00012 -0.00047
Se29 0.00005 -0.00027 0.00014
Se30 -0.00016 -0.00018 0.00086
Se31 0.00079 -0.00046 -0.00215
Se32 0.00104 -0.00005 0.00015
Se33 -0.00016 0.00038 -0.00008
Se34 0.00024 -0.00032 0.00074
Se35 -0.00005 -0.00065 -0.00049
Se36 -0.00008 -0.00057 0.00027
Pb1 -0.00254 0.00393 0.00463
Pb2 -0.00105 0.00037 0.00017
Pb3 0.00317 0.00503 -0.00218
Pb4 -0.00029 -0.00021 -0.00022

Si6 moved by -0.00060 -0.01499 0.00001; energy -262549.632657
Si1 -0.00140 -0.00119 -0.00095
Si2 0.00026 0.00137 -0.00187
Si3 0.00503 0.00504 -0.00904
Si4 0.00008 0.00138 -0.00147
Si5 0.00041 0.00111 -0.00080
Si6 0.01533 0.20346 0.00839
Si7 -0.00058 -0.00178 0.00098
Si8 -0.00053 0.00136 -0.00043
Si9 0.00027 -0.00260 0.00047
Si10 0.00026 0.00029 -0.00120
Si11 0.00037 -0.00079 -0.00011
Si12 0.00030 -0.00047 -0.00018
Ti1 0.00808 0.00166 -0.01152
Ti2 -0.00536 0.02657 0.00280
Ti3 -0.00025 -0.00010 0.00132
Ti4 -0.00069 -0.00203 -0.00065
Se1 -0.00059 -0.00342 -0.00114
Se2 -0.00313 -0.00399 0.00122
Se3 -0.00340 -0.01568 -0.00675
Se4 -0.00001 -0.00077 0.00121
Se5 -0.02870 -0.11203 -0.04370
Se6 0.00090 -0.00227 -0.00320
Se7 0.00011 0.00043 0.00088
Se8 0.00034 -0.00064 0.00082
Se9 -0.00070 0.00160 0.00169
Se10 -0.00920 -0.01995 0.01354
Se11 0.00108 -0.00202 0.00142
Se12 -0.00046 -0.00107 0.00093
Se13 -0.00029 0.00115 0.00000
Se14 0.02199 -0.06916 0.04342
Se15 -0.00080 0.00012 0.00155
Se16 -0.00009 -0.00072 0.00128
Se17 -0.00035 0.00002 -0.00014
Se18 -0.00005 0.00007 0.00056
Se19 0.00077 0.00056 0.00011
Se20 -0.00003 0.00012 0.00013
Se21 0.00022 0.00045 0.00036
Se22 -0.00013 -0.00014 0.00047
Se23 -0.00010 0.00035 -0.00019
Se24 -0.00013 0.00046 -0.00047
Se25 -0.00002 0.00062 -0.00063
Se26 0.00020 0.00122 -0.00135
Se27 -0.00021 -0.00064 -0.00036
Se28 0.00007 0.00084 -0.00019
Se29 0.00007 0.00016 0.00011
Se30 -0.00023 -0.00016 0.00056
Se31 -0.00024 0.00043 0.00232
Se32 0.00071 0.00089 0.00015
Se33 -0.00031 0.00090 0.00021
Se34 0.00018 -0.00055 0.00047
Se35 0.00032 -0.00082 0.00103
Se36 -0.00006 -0.00054 0.00035
Pb1 0.00301 -0.00428 -0.00502
Pb2 -0.00001 -0.00084 -0.00112
Pb3 -0.00214 -0.00460 0.00309
Pb4 -0.00018 0.00062 0.00062

Si6 moved by 0.00050 0.00148 0.01492; energy -262549.632427
Si1 -0.00337 -0.00103 0.00441
Si2 0.00021 -0.00136 0.00332
Si3 0.00588 0.02996 0.01348
Si4 0.00020 0.00129 0.00298
Si5 -0.00135 0.00053 0.00239
Si6 -0.01754 -0.02321 -0.23413
Si7 -0.00055 0.00023 0.00074
Si8 -0.00022 0.00148 0.00047
Si9 0.00018 -0.00104 0.00120
Si10 0.00045 0.00011 0.00014
Si11 -0.00003 -0.00065 0.00067
Si12 0.00092 0.00013 -0.00211
Ti1 0.00089 0.00506 0.00834
Ti2 0.01101 0.00293 -0.00259
Ti3 0.00054 -0.00002 0.00136
Ti4 -0.00093 -0.00065 0.00013
Se1 -0.00036 -0.00045 0.00012
Se2 -0.00225 -0.00057 0.00116
Se3 0.01449 0.00453 0.01749
Se4 0.00071 0.00014 -0.00062
Se5 0.01061 0.05577 0.04142
Se6 0.00114 -0.00131 -0.00397
Se7 -0.00043 0.00058 -0.00355
Se8 -0.00264 -0.00404 -0.00004
Se9 0.00085 -0.00003 -0.00131
Se10 -0.04151 -0.01900 0.11668
Se11 -0.00144 -0.00019 0.00038
Se12 0.00010 -0.00102 -0.00154
Se13 0.00061 0.00031 -0.00031
Se14 0.01899 -0.04039 0.05026
Se15 -0.00115 -0.00092 -0.00059
Se16 -0.00036 0.00056 -0.00141
Se17 -0.00084 0.00010 -0.00100
Se18 0.00145 0.00002 -0.00189
Se19 -0.00049 0.00065 -0.00002
Se20 -0.00018 -0.00001 0.00017
Se21 -0.00111 -0.00228 -0.00060
Se22 -0.00018 -0.00109 0.00027
Se23 0.00000 -0.00070 0.00003
Se24 -0.00048 -0.00021 0.00012
Se25 -0.00012 0.00062 -0.00065
Se26 -0.00001 -0.00048 0.00012
Se27 0.00012 -0.00005 -0.00037
Se28 0.00010 0.00137 0.00029
Se29 0.00006 0.00010 -0.00019
Se30 -0.00017 -0.00045 -0.00014
Se31 0.00299 -0.00727 0.00447
Se32 0.00099 -0.00007 0.00146
Se33 -0.00052 0.00061 -0.00032
Se34 0.00005 -0.00026 -0.00041
Se35 -0.00056 -0.00001 -0.00139
Se36 0.00000 -0.00033 -0.00025
Pb1 0.00340 -0.00196 -0.01321
Pb2 -0.00049 0.00046 0.00174
Pb3 0.00271 0.00438 -0.00566
Pb4 -0.00037 -0.00086 0.00244

Si6 moved by -0.00050 -0.00148 -0.01492; energy -262549.632446
Si1 0.00421 -0.00182 -0.00404
Si2 0.00053 0.00288 -0.00472
Si3 -0.00607 -0.03016 -0.01081
Si4 -0.00025 0.00107 -0.00377
Si5 0.00029 -0.00079 -0.00224
Si6 0.02330 0.02511 0.22832
Si7 -0.00021 -0.00176 0.00068
Si8 -0.00059 0.00136 -0.00080
Si9 -0.00012 -0.00134 -0.00039
Si10 -0.00027 0.00034 -0.00252
Si11 0.00022 -0.00026 -0.00133
Si12 0.00013 0.00011 0.00196
Ti1 0.00019 -0.00393 -0.00851
Ti2 -0.01076 -0.00374 0.00046
Ti3 -0.00075 0.00083 0.00092
Ti4 -0.00015 -0.00056 0.00002
Se1 0.00056 0.00093 -0.00068
Se2 0.00175 -0.00006 -0.00082
Se3 -0.01452 -0.00358 -0.01714
Se4 -0.00050 -0.00115 0.00162
Se5 -0.01152 -0.05793 -0.04221
Se6 -0.00101 0.00249 0.00340
Se7 0.00077 0.00052 0.00265
Se8 0.00219 0.00488 -0.00120
Se9 -0.00033 0.00185 0.00193
Se10 0.03868 0.01884 -0.11054
Se11 0.00107 0.00072 0.00025
Se12 -0.00035 0.00008 0.00219
Se13 -0.00088 0.00118 -0.00026
Se14 -0.01975 0.04072 -0.05112
Se15 -0.00060 0.00008 0.00027
Se16 0.00008 -0.00141 0.00293
Se17 0.00034 -0.00006 0.00079
Se18 -0.00082 0.00004 0.00207
Se19 0.00092 0.00002 -0.00037
Se20 -0.00006 -0.00050 0.00038
Se21 0.00060 0.00046 -0.00003
Se22 -0.00016 -0.00001 0.00058
Se23 0.00035 0.00020 -0.00066
Se24 -0.00015 0.00017 -0.00031
Se25 -0.00008 0.00040 -0.00037
Se26 0.00028 0.00134 -0.00165
Se27 -0.00060 -0.00085 -0.00013
Se28 0.00016 -0.00042 -0.00094
Se29 0.00006 -0.00020 0.00043
Se30 -0.00022 0.00011 0.00155
Se31 -0.00248 0.00715 -0.00427
Se32 0.00076 0.00092 -0.00116
Se33 0.00004 0.00067 0.00046
Se34 0.00037 -0.00061 0.00163
Se35 0.00083 -0.00146 0.00193
Se36 -0.00014 -0.00078 0.00087
Pb1 -0.00301 0.00147 0.01279
Pb2 -0.00056 -0.00092 -0.00268
Pb3 -0.00167 -0.00392 0.00658
Pb4 -0.00008 0.00129 -0.00205

Ti1 moved by 0.01500 0.00000 0.00000; energy -262549.633076
Si1 0.00072 -0.00212 0.00102
Si2 -0.00047 -0.00009 -0.00016
Si3 -0.00046 -0.00150 0.00253
Si4 0.00159 0.00215 0.00148
Si5 0.02271 0.00240 0.00924
Si6 -0.00681 -0.00670 0.00161
Si7 -0.00021 -0.00092 0.00112
Si8 -0.00072 0.00159 -0.00002
Si9 0.00004 -0.00188 0.00118
Si10 0.00091 -0.00046 -0.00072
Si11 0.00047 -0.00033 -0.00074
Si12 0.00037 0.00004 0.00044
Ti1 -0.14891 0.00796 -0.04275
Ti2 0.04501 0.02852 0.00247
Ti3 -0.00085 0.00058 0.00014
Ti4 -0.00030 -0.00025 -0.00023
Se1 0.04297 -0.04470 0.03199
Se2 0.00800 0.01213 0.00580
Se3 0.00015 0.00079 -0.00041
Se4 0.00006 -0.00011 -0.00016
Se5 0.00015 0.00186 -0.00384
Se6 -0.00003 0.00100 -0.00032
Se7 0.00041 0.00091 -0.00088
Se8 -0.00032 0.00090 -0.00137
Se9 0.01151 -0.00059 -0.01670
Se10 0.00111 0.00220 -0.00064
Se11 0.01148 -0.01581 0.01269
Se12 -0.00127 -0.00099 -0.00271
Se13 -0.00133 0.00071 -0.00122
Se14 -0.00267 -0.00075 -0.00268
Se15 0.01679 0.01447 0.00193
Se16 -0.00073 0.00029 0.00060
Se17 -0.00034 0.00058 -0.00041
Se18 0.00090 0.00008 -0.00090
Se19 0.00024 -0.00018 0.00025
Se20 -0.00011 -0.00053 0.00061
Se21 -0.00024 -0.00132 -0.00041
Se22 -0.00009 -0.00055 0.00027
Se23 0.00039 -0.00043 -0.00016
Se24 -0.00036 0.00010 -0.00029
Se25 -0.00007 0.00046 -0.00058
Se26 0.00007 0.00068 -0.00110
Se27 -0.00046 -0.00080 -0.00018
Se28 0.00020 0.00044 -0.00042
Se29 0.00007 -0.00068 0.00002
Se30 -0.00036 0.00006 0.00097
Se31 -0.00025 0.00045 -0.00084
Se32 0.00103 0.00081 0.00002
Se33 -0.00043 0.00055 0.00116
Se34 0.00019 -0.00065 0.00108
Se35 0.00017 -0.00173 -0.00192
Se36 -0.00007 -0.00040 -0.00005
Pb1 0.00117 0.00150 0.00100
Pb2 -0.00920 -0.00128 0.00297
Pb3 0.00469 0.00107 0.00270
Pb4 0.00350 0.00048 -0.00253

Ti1 moved by -0.01500 0.00000 0.00000; energy -262549.633077
Si1 0.00009 -0.00070 -0.00070
Si2 0.00124 0.00164 -0.00128
Si3 0.00028 0.00109 -0.00016
Si4 -0.00165 0.00017 -0.00229
Si5 -0.02400 -0.00285 -0.00942
Si6 0.00671 0.00780 -0.00099
Si7 -0.00055 -0.00061 0.00030
Si8 -0.00009 0.00123 -0.00032
Si9 0.00002 -0.00049 -0.00039
Si10 -0.00076 0.00092 -0.00168
Si11 -0.00030 -0.00059 0.00009
Si12 0.00069 0.00019 -0.00058
Ti1 0.14643 -0.00605 0.04140
Ti2 -0.04507 -0.02895 -0.00438
Ti3 0.00064 0.00022 0.00211
Ti4 -0.00078 -0.00096 0.00040
Se1 -0.03971 0.04337 -0.03006
Se2 -0.00763 -0.01185 -0.00520
Se3 0.00037 0.00006 0.00097
Se4 0.00013 -0.00091 0.00118
Se5 -0.00003 -0.00194 0.00347
Se6 0.00018 0.00010 -0.00031
Se7 -0.00008 0.00018 0.00003
Se8 -0.00011 -0.00004 0.00016
Se9 -0.01041 0.00238 0.01676
Se10 -0.00074 -0.00190 -0.00079
Se11 -0.01242 0.01752 -0.01276
Se12 0.00112 0.00010 0.00340
Se13 0.00109 0.00076 0.00068
Se14 0.00322 -0.00055 0.00254
Se15 -0.01881 -0.01628 -0.00244
Se16 0.00046 -0.00115 0.00094
Se17 -0.00019 -0.00059 0.00022
Se18 -0.00028 -0.00003 0.00110
Se19 0.00020 0.00084 -0.00063
Se20 -0.00012 0.00004 -0.00006
Se21 -0.00028 -0.00050 -0.00023
Se22 -0.00025 -0.00054 0.00058
Se23 -0.00004 -0.00007 -0.00047
Se24 -0.00027 -0.00014 0.00010
Se25 -0.00013 0.00056 -0.00043
Se26 0.00020 0.00017 -0.00042
Se27 0.00000 -0.00006 -0.00031
Se28 0.00005 0.00051 -0.00023
Se29 0.00005 0.00061 0.00023
Se30 -0.00003 -0.00041 0.00044
Se31 0.00076 -0.00051 0.00106
Se32 0.00072 0.00004 0.00026
Se33 -0.00005 0.00074 -0.00104
Se34 0.00023 -0.00020 0.00011
Se35 0.00011 0.00028 0.00248
Se36 -0.00007 -0.00072 0.00068
Pb1 -0.00072 -0.00193 -0.00141
Pb2 0.00825 0.00074 -0.00395
Pb3 -0.00371 -0.00062 -0.00178
Pb4 -0.00398 -0.00014 0.00302

Ti1 moved by 0.00060 0.01499 -0.00001; energy -262549.633133
Si1 0.00007 -0.00232 0.00128
Si2 -0.00009 -0.00068 0.00072
Si3 -0.00011 0.00017 0.00228
Si4 0.00072 -0.00024 0.00303
Si5 0.00344 -0.02626 0.00370
Si6 -0.00358 -0.00080 0.00512
Si7 -0.00010 -0.00009 0.00075
Si8 -0.00056 0.00321 -0.00076
Si9 -0.00007 -0.00113 0.00025
Si10 0.00013 0.00214 -0.00143
Si11 0.00067 0.00096 -0.00056
Si12 -0.00008 0.00115 -0.00037
Ti1 0.00064 -0.14158 -0.00350
Ti2 0.02800 -0.03127 0.01751
Ti3 0.00056 0.00383 0.00324
Ti4 -0.00018 0.00132 -0.00037
Se1 -0.01899 0.03631 -0.01604
Se2 0.00829 0.07101 -0.00033
Se3 0.00008 0.00453 -0.00334
Se4 0.00034 -0.00015 -0.00037
Se5 0.00042 0.00514 -0.00847
Se6 0.00029 0.00065 -0.00066
Se7 0.00055 0.00123 -0.00118
Se8 -0.00032 0.00083 -0.00138
Se9 -0.00444 0.01345 0.01255
Se10 0.00069 0.00060 -0.00149
Se11 -0.02343 0.02741 -0.00457
Se12 0.00021 0.00237 -0.00323
Se13 0.00045 0.00093 0.00015
Se14 0.00019 0.00195 0.00118
Se15 0.01316 0.02755 -0.00256
Se16 -0.00065 0.00091 0.00025
Se17 0.00060 -0.00065 0.00004
Se18 0.00066 0.00069 -0.00052
Se19 -0.00014 -0.00104 -0.00009
Se20 -0.00047 -0.00240 0.00039
Se21 -0.00011 -0.00062 -0.00006
Se22 -0.00019 -0.00101 0.00057
Se23 0.00037 -0.00087 -0.00046
Se24 -0.00037 0.00009 -0.00013
Se25 -0.00025 -0.00024 -0.00021
Se26 0.00018 0.00021 -0.00069
Se27 -0.00114 -0.00351 -0.00157
Se28 0.00019 0.00027 -0.00007
Se29 -0.00057 -0.00154 0.00000
Se30 -0.00036 -0.00065 0.00074
Se31 -0.00007 -0.00022 -0.00037
Se32 0.00130 0.00035 -0.00040
Se33 0.00006 -0.00136 0.00047
Se34 0.00004 -0.00177 0.00209
Se35 -0.00061 -0.00086 -0.00303
Se36 -0.00031 -0.00116 0.00077
Pb1 0.00003 0.00199 0.00160
Pb2 -0.00568 0.00445 0.00621
Pb3 -0.00149 -0.00145 -0.00041
Pb4 0.00202 0.00819 -0.00627

Ti1 moved by -0.00060 -0.01499 0.00001; energy -262549.633135
Si1 0.00075 -0.00050 -0.00096
Si2 0.00085 0.00222 -0.00216
Si3 -0.00008 -0.00066 0.00010
Si4 -0.00078 0.00262 -0.00386
Si5 -0.00460 0.02609 -0.00368
Si6 0.00339 0.00169 -0.00441
Si7 -0.00066 -0.00143 0.00066
Si8 -0.00025 -0.00037 0.00042
Si9 0.00013 -0.00123 0.00054
Si10 0.00004 -0.00167 -0.00098
Si11 -0.00049 -0.00186 -0.00012
Si12 0.00114 -0.00092 0.00024
Ti1 -0.00141 0.13871 0.00274
Ti2 -0.02762 0.03010 -0.01961
Ti3 -0.00074 -0.00300 -0.00094
Ti4 -0.00090 -0.00252 0.00055
Se1 0.02011 -0.03570 0.01597
Se2 -0.00630 -0.06642 0.00129
Se3 0.00037 -0.00362 0.00380
Se4 -0.00014 -0.00087 0.00139
Se5 -0.00048 -0.00473 0.00801
Se6 -0.00016 0.00047 0.00005
Se7 -0.00022 -0.00014 0.00033
Se8 -0.00010 0.00004 0.00016
Se9 0.00496 -0.01115 -0.01167
Se10 -0.00030 -0.00021 0.00009
Se11 0.02257 -0.02695 0.00499
Se12 -0.00038 -0.00335 0.00391
Se13 -0.00072 0.00054 -0.00070
Se14 0.00033 -0.00326 -0.00124
Se15 -0.01619 -0.02997 0.00193
Se16 0.00037 -0.00179 0.00127
Se17 -0.00111 0.00069 -0.00024
Se18 -0.00005 -0.00064 0.00072
Se19 0.00057 0.00170 -0.00030
Se20 0.00023 0.00187 0.00015
Se21 -0.00040 -0.00120 -0.00058
Se22 -0.00015 -0.00008 0.00029
Se23 -0.00002 0.00037 -0.00018
Se24 -0.00026 -0.00014 -0.00006
Se25 0.00005 0.00125 -0.00080
Se26 0.00009 0.00065 -0.00082
Se27 0.00066 0.00258 0.00106
Se28 0.00006 0.00068 -0.00059
Se29 0.00069 0.00142 0.00024
Se30 -0.00003 0.00030 0.00069
Se31 0.00057 0.00018 0.00058
Se32 0.00044 0.00048 0.00068
Se33 -0.00054 0.00259 -0.00030
Se34 0.00038 0.00089 -0.00086
Se35 0.00089 -0.00059 0.00361
Se36 0.00017 0.00005 -0.00014
Pb1 0.00043 -0.00244 -0.00198
Pb2 0.00475 -0.00500 -0.00723
Pb3 0.00251 0.00193 0.00134
Pb4 -0.00244 -0.00772 0.00661

Ti1 moved by 0.00050 0.00148 0.01492; energy -262549.633222
Si1 -0.00098 -0.00363 0.00328
Si2 -0.00042 -0.00197 0.00315
Si3 0.00040 0.00239 0.00365
Si4 -0.00023 0.00347 0.00483
Si5 -0.01741 -0.00934 -0.00086
Si6 0.00288 0.01139 0.00810
Si7 -0.00030 -0.00178 0.00192
Si8 -0.00074 0.00151 0.00043
Si9 0.00023 -0.00311 0.00192
Si10 0.00060 -0.00013 0.00034
Si11 0.00041 0.00039 -0.00039
Si12 0.00000 -0.00024 0.00056
Ti1 -0.04693 -0.01368 -0.12576
Ti2 0.01189 0.01794 -0.00860
Ti3 -0.00214 0.00196 -0.00117
Ti4 -0.00081 -0.00085 -0.00346
Se1 0.03849 -0.02828 0.03284
Se2 0.00440 0.00390 0.01196
Se3 0.00149 -0.00163 0.00122
Se4 0.00086 0.00041 -0.00139
Se5 0.00016 -0.00734 0.00644
Se6 0.00097 0.00030 -0.00219
Se7 0.00090 0.00166 -0.00213
Se8 -0.00076 0.00105 -0.00264
Se9 -0.01232 0.00875 0.05064
Se10 -0.00017 -0.00336 -0.00304
Se11 0.00047 0.00381 0.01217
Se12 0.00398 -0.00049 -0.00348
Se13 -0.00107 0.00193 -0.00140
Se14 -0.00061 -0.00142 0.00025
Se15 0.00927 0.00906 0.01014
Se16 -0.00074 0.00039 -0.00157
Se17 -0.00006 -0.00004 -0.00058
Se18 0.00095 0.00038 -0.00159
Se19 0.00090 -0.00069 0.00130
Se20 0.00047 -0.00134 0.00136
Se21 0.00039 0.00090 0.00113
Se22 0.00002 -0.00017 -0.00014
Se23 0.00070 -0.00019 0.00060
Se24 -0.00013 0.00071 -0.00092
Se25 0.00000 0.00058 -0.00093
Se26 0.00000 0.00150 -0.00212
Se27 -0.00072 -0.00097 0.00019
Se28 0.00020 0.00080 -0.00050
Se29 -0.00128 -0.00209 0.00249
Se30 -0.00032 0.00028 0.00074
Se31 -0.00028 0.00005 -0.00103
Se32 0.00104 0.00116 0.00003
Se33 0.00024 0.00003 0.00118
Se34 -0.00005 -0.00076 0.00073
Se35 -0.00116 0.00000 -0.00160
Se36 -0.00005 -0.00043 -0.00011
Pb1 0.00101 0.00289 0.00119
Pb2 0.00516 0.01016 0.00190
Pb3 -0.00040 -0.00617 0.00410
Pb4 0.00163 0.00035 -0.00315

Ti1 moved by -0.00050 -0.00148 -0.01492; energy -262549.633215
Si1 0.00180 0.00082 -0.00297
Si2 0.00119 0.00353 -0.00461
Si3 -0.00058 -0.00286 -0.00128
Si4 0.00019 -0.00105 -0.00568
Si5 0.01666 0.00918 0.00099
Si6 -0.00306 -0.01035 -0.00730
Si7 -0.00047 0.00024 -0.00049
Si8 -0.00008 0.00131 -0.00076
Si9 -0.00018 0.00073 -0.00113
Si10 -0.00042 0.00057 -0.00274
Si11 -0.00024 -0.00131 -0.00028
Si12 0.00106 0.00046 -0.00071
Ti1 0.04525 0.01664 0.12706
Ti2 -0.01161 -0.01848 0.00612
Ti3 0.00194 -0.00117 0.00342
Ti4 -0.00027 -0.00035 0.00364
Se1 -0.03678 0.02776 -0.03319
Se2 -0.00470 -0.00472 -0.01177
Se3 -0.00101 0.00252 -0.00062
Se4 -0.00068 -0.00143 0.00242
Se5 -0.00088 0.00733 -0.00555
Se6 -0.00083 0.00081 0.00158
Se7 -0.00056 -0.00058 0.00129
Se8 0.00034 -0.00019 0.00144
Se9 0.01458 -0.00738 -0.05287
Se10 0.00055 0.00372 0.00165
Se11 -0.00086 -0.00342 -0.01151
Se12 -0.00425 -0.00047 0.00407
Se13 0.00079 -0.00045 0.00084
Se14 0.00106 0.00015 -0.00036
Se15 -0.01124 -0.01012 -0.01023
Se16 0.00047 -0.00126 0.00312
Se17 -0.00046 0.00009 0.00036
Se18 -0.00032 -0.00034 0.00179
Se19 -0.00047 0.00135 -0.00168
Se20 -0.00070 0.00085 -0.00080
Se21 -0.00090 -0.00272 -0.00177
Se22 -0.00036 -0.00092 0.00100
Se23 -0.00035 -0.00031 -0.00124
Se24 -0.00049 -0.00075 0.00073
Se25 -0.00019 0.00045 -0.00009
Se26 0.00027 -0.00063 0.00060
Se27 0.00027 0.00011 -0.00067
Se28 0.00005 0.00015 -0.00015
Se29 0.00142 0.00201 -0.00228
Se30 -0.00006 -0.00062 0.00069
Se31 0.00079 -0.00009 0.00125
Se32 0.00070 -0.00031 0.00025
Se33 -0.00072 0.00126 -0.00104
Se34 0.00048 -0.00009 0.00047
Se35 0.00146 -0.00148 0.00220
Se36 -0.00009 -0.00068 0.00073
Pb1 -0.00055 -0.00334 -0.00159
Pb2 -0.00630 -0.01075 -0.00282
Pb3 0.00144 0.00664 -0.00315
Pb4 -0.00210 -0.00001 0.00360

Ti2 moved by 0.01500 0.00000 0.00000; energy -262549.633095
Si1 -0.00042 -0.00234 0.00068
Si2 0.00094 0.00011 0.00012
Si3 0.00141 0.00112 0.00309
Si4 -0.00061 -0.00048 0.00102
Si5 -0.00844 -0.00990 -0.00041
Si6 0.02410 0.00516 0.01012
Si7 -0.00057 -0.00138 0.00109
Si8 -0.00013 0.00020 0.00066
Si9 0.00008 -0.00168 0.00050
Si10 -0.00053 -0.00048 -0.00070
Si11 -0.00064 -0.00027 0.00033
Si12 0.00037 0.00045 -0.00001
Ti1 0.04568 0.02635 0.00749
Ti2 -0.14479 0.01180 -0.04299
Ti3 -0.00060 0.00082 -0.00096
Ti4 -0.00128 0.00008 -0.00202
Se1 0.01024 0.01224 0.00357
Se2 0.04229 -0.03861 0.02788
Se3 0.00650 -0.00096 -0.01463
Se4 0.00024 -0.00005 0.00015
Se5 0.02305 -0.02203 0.01559
Se6 0.00072 0.00051 -0.00139
Se7 -0.00001 0.00091 -0.00112
Se8 -0.00090 0.00106 -0.00090
Se9 0.00081 0.00150 -0.00103
Se10 -0.00138 -0.00121 -0.00369
Se11 0.00393 0.00701 -0.00850
Se12 0.00132 0.00208 0.00076
Se13 0.00062 0.00159 0.00019
Se14 0.01478 0.01297 0.00099
Se15 -0.00386 0.00047 -0.00252
Se16 -0.00022 0.00004 0.00012
Se17 -0.00079 -0.00004 -0.00031
Se18 0.00020 0.00054 0.00024
Se19 0.00109 -0.00010 0.00021
Se20 0.00058 -0.00092 0.00118
Se21 0.00000 0.00039 0.00069
Se22 -0.00001 -0.00029 -0.00001
Se23 0.00035 0.00003 0.00023
Se24 -0.00007 0.00038 -0.00053
Se25 -0.00003 0.00106 -0.00094
Se26 0.00011 0.00082 -0.00123
Se27 0.00005 0.00142 0.00080
Se28 0.00016 0.00070 -0.00025
Se29 0.00006 0.00036 0.00069
Se30 -0.00004 -0.00011 0.00060
Se31 0.00029 -0.00161 -0.00222
Se32 0.00105 0.00052 -0.00026
Se33 -0.00038 0.00023 -0.00043
Se34 0.00023 0.00060 -0.00103
Se35 -0.00033 -0.00002 -0.00065
Se36 0.00006 -0.00032 0.00008
Pb1 -0.00808 -0.00130 0.00235
Pb2 0.00082 0.00092 0.00062
Pb3 -0.00472 -0.00435 0.00087
Pb4 -0.00329 -0.00596 0.00583

Ti2 moved by -0.01500 0.00000 0.00000; energy -262549.633074
Si1 0.00123 -0.00052 -0.00033
Si2 -0.00017 0.00141 -0.00153
Si3 -0.00158 -0.00151 -0.00069
Si4 0.00054 0.00281 -0.00181
Si5 0.00732 0.00943 0.00053
Si6 -0.02408 -0.00400 -0.00923
Si7 -0.00019 -0.00015 0.00034
Si8 -0.00068 0.00263 -0.00099
Si9 -0.00003 -0.00068 0.00030
Si10 0.00071 0.00093 -0.00169
Si11 0.00081 -0.00062 -0.00098
Si12 0.00067 -0.00020 -0.00014
Ti1 -0.04440 -0.02574 -0.00792
Ti2 0.14852 -0.01287 0.04194
Ti3 0.00038 0.00001 0.00321
Ti4 0.00021 -0.00127 0.00217
Se1 -0.01093 -0.01265 -0.00440
Se2 -0.04553 0.03983 -0.02980
Se3 -0.00654 0.00183 0.01558
Se4 -0.00004 -0.00095 0.00086
Se5 -0.02239 0.02084 -0.01499
Se6 -0.00057 0.00060 0.00075
Se7 0.00034 0.00019 0.00026
Se8 0.00048 -0.00019 -0.00033
Se9 -0.00032 0.00038 0.00160
Se10 0.00166 0.00149 0.00224
Se11 -0.00450 -0.00624 0.00916
Se12 -0.00155 -0.00300 -0.00010
Se13 -0.00087 -0.00012 -0.00073
Se14 -0.01406 -0.01335 -0.00100
Se15 0.00205 -0.00129 0.00225
Se16 -0.00005 -0.00090 0.00140
Se17 0.00028 0.00007 0.00011
Se18 0.00043 -0.00048 -0.00005
Se19 -0.00065 0.00072 -0.00058
Se20 -0.00081 0.00040 -0.00061
Se21 -0.00051 -0.00218 -0.00132
Se22 -0.00033 -0.00080 0.00086
Se23 0.00000 -0.00053 -0.00085
Se24 -0.00056 -0.00043 0.00034
Se25 -0.00017 -0.00004 -0.00008
Se26 0.00017 0.00005 -0.00030
Se27 -0.00052 -0.00230 -0.00130
Se28 0.00009 0.00025 -0.00040
Se29 0.00006 -0.00046 -0.00045
Se30 -0.00034 -0.00023 0.00082
Se31 0.00021 0.00155 0.00243
Se32 0.00069 0.00032 0.00054
Se33 -0.00010 0.00103 0.00056
Se34 0.00019 -0.00146 0.00224
Se35 0.00059 -0.00144 0.00119
Se36 -0.00020 -0.00079 0.00054
Pb1 0.00844 0.00093 -0.00272
Pb2 -0.00184 -0.00138 -0.00155
Pb3 0.00568 0.00474 0.00007
Pb4 0.00278 0.00636 -0.00541

Ti2 moved by 0.00060 0.01499 -0.00001; energy -262549.633150
Si1 0.00017 -0.00285 0.00157
Si2 0.00000 -0.00030 0.00042
Si3 0.00060 -0.00195 0.00488
Si4 0.00004 0.00178 0.00102
Si5 -0.00450 -0.00126 0.00554
Si6 0.00419 -0.02643 0.00671
Si7 -0.00023 0.00077 0.00025
Si8 -0.00047 0.00194 -0.00008
Si9 -0.00002 0.00092 0.00009
Si10 0.00058 -0.00010 -0.00092
Si11 -0.00024 0.00007 -0.00077
Si12 0.00062 0.00179 -0.00009
Ti1 0.03091 -0.03008 0.02066
Ti2 0.00749 -0.13716 -0.00085
Ti3 0.00026 0.00309 0.00112
Ti4 -0.00039 0.00282 0.00122
Se1 0.00717 0.06972 -0.00628
Se2 -0.02188 0.03342 -0.01509
Se3 -0.00576 0.01313 0.01363
Se4 0.00044 0.00015 -0.00028
Se5 -0.02545 0.02805 -0.00793
Se6 0.00032 0.00129 -0.00088
Se7 0.00030 0.00103 -0.00121
Se8 -0.00080 0.00198 -0.00136
Se9 0.00025 0.00508 -0.00302
Se10 0.00038 0.00332 -0.00447
Se11 0.00062 0.00545 -0.00993
Se12 0.00044 0.00006 -0.00058
Se13 0.00196 0.00028 0.00079
Se14 0.01439 0.02533 -0.00325
Se15 -0.00165 0.00136 0.00124
Se16 -0.00023 -0.00012 -0.00006
Se17 -0.00020 0.00062 -0.00047
Se18 0.00061 0.00008 -0.00035
Se19 -0.00038 -0.00196 -0.00011
Se20 -0.00019 -0.00192 0.00080
Se21 -0.00086 -0.00221 -0.00130
Se22 -0.00024 -0.00120 0.00047
Se23 0.00068 -0.00124 -0.00042
Se24 -0.00045 -0.00050 0.00022
Se25 -0.00025 0.00016 -0.00025
Se26 0.00016 -0.00079 0.00015
Se27 -0.00060 -0.00115 -0.00038
Se28 0.00013 -0.00005 -0.00046
Se29 0.00001 -0.00102 0.00004
Se30 -0.00027 -0.00005 0.00111
Se31 -0.00065 -0.00071 -0.00335
Se32 0.00120 -0.00119 -0.00002
Se33 -0.00043 -0.00030 0.00019
Se34 0.00019 -0.00076 0.00104
Se35 0.00003 -0.00100 -0.00029
Se36 -0.00009 -0.00046 0.00018
Pb1 -0.00562 0.00556 0.00650
Pb2 -0.00088 0.00234 0.00120
Pb3 -0.00239 0.00397 -0.00390
Pb4 0.00103 0.00118 -0.00269

Ti2 moved by -0.00060 -0.01499 0.00001; energy -262549.633141
Si1 0.00064 -0.00001 -0.00121
Si2 0.00076 0.00181 -0.00183
Si3 -0.00077 0.00149 -0.00245
Si4 -0.00008 0.00063 -0.00181
Si5 0.00346 0.00107 -0.00547
Si6 -0.00423 0.02723 -0.00592
Si7 -0.00052 -0.00231 0.00119
Si8 -0.00034 0.00088 -0.00025
Si9 0.00008 -0.00330 0.00073
Si10 -0.00041 0.00055 -0.00146
Si11 0.00042 -0.00098 0.00011
Si12 0.00044 -0.00157 -0.00003
Ti1 -0.03010 0.03151 -0.02094
Ti2 -0.00529 0.14051 -0.00096
Ti3 -0.00051 -0.00228 0.00110
Ti4 -0.00069 -0.00405 -0.00107
Se1 -0.00957 -0.07441 0.00511
Se2 0.02077 -0.03414 0.01512
Se3 0.00616 -0.01277 -0.01327
Se4 -0.00024 -0.00115 0.00128
Se5 0.02590 -0.02781 0.00791
Se6 -0.00017 -0.00017 0.00024
Se7 0.00003 0.00007 0.00035
Se8 0.00038 -0.00110 0.00014
Se9 0.00028 -0.00326 0.00368
Se10 -0.00006 -0.00294 0.00300
Se11 -0.00100 -0.00537 0.01080
Se12 -0.00069 -0.00106 0.00121
Se13 -0.00226 0.00119 -0.00136
Se14 -0.01270 -0.02504 0.00332
Se15 -0.00011 -0.00214 -0.00158
Se16 -0.00005 -0.00075 0.00157
Se17 -0.00033 -0.00061 0.00027
Se18 0.00002 -0.00003 0.00052
Se19 0.00082 0.00262 -0.00027
Se20 -0.00002 0.00145 -0.00023
Se21 0.00034 0.00040 0.00067
Se22 -0.00009 0.00011 0.00037
Se23 -0.00033 0.00075 -0.00020
Se24 -0.00017 0.00045 -0.00042
Se25 0.00006 0.00086 -0.00077
Se26 0.00011 0.00166 -0.00169
Se27 0.00013 0.00027 -0.00010
Se28 0.00012 0.00100 -0.00020
Se29 0.00011 0.00093 0.00022
Se30 -0.00011 -0.00028 0.00030
Se31 0.00115 0.00064 0.00353
Se32 0.00054 0.00205 0.00029
Se33 -0.00006 0.00160 -0.00007
Se34 0.00023 -0.00009 0.00016
Se35 0.00024 -0.00047 0.00083
Se36 -0.00005 -0.00065 0.00044
Pb1 0.00594 -0.00587 -0.00683
Pb2 -0.00015 -0.00278 -0.00216
Pb3 0.00345 -0.00355 0.00494
Pb4 -0.00149 -0.00077 0.00308

Ti2 moved by 0.00050 0.00148 0.01492; energy -262549.633196
Si1 -0.00015 -0.00344 0.00380
Si2 -0.00112 -0.00169 0.00260
Si3 -0.00050 0.00254 0.00540
Si4 0.00069 0.00364 0.00285
Si5 0.00274 0.01136 0.01069
Si6 -0.01547 -0.00525 0.00060
Si7 -0.00050 -0.00124 0.00145
Si8 -0.00030 0.00004 0.00112
Si9 0.00055 -0.00151 0.00156
Si10 0.00071 -0.00178 0.00065
Si11 -0.00053 -0.00055 -0.00010
Si12 0.00052 0.00069 0.00012
Ti1 0.00830 0.01651 -0.00696
Ti2 -0.04475 -0.01291 -0.12862
Ti3 -0.00217 0.00078 -0.00368
Ti4 -0.00152 0.00189 -0.00233
Se1 0.00816 0.00669 0.01099
Se2 0.03697 -0.02228 0.02845
Se3 -0.01150 0.00790 0.04534
Se4 0.00069 0.00052 -0.00111
Se5 0.00732 -0.00092 0.01087
Se6 0.00052 0.00065 -0.00186
Se7 0.00106 0.00141 -0.00236
Se8 -0.00090 0.00095 -0.00272
Se9 0.00096 -0.00160 0.00061
Se10 0.00419 -0.00078 -0.00399
Se11 -0.00607 -0.01124 0.01618
Se12 -0.00068 -0.00339 -0.00245
Se13 0.00017 0.00114 -0.00023
Se14 0.00879 0.00633 0.00936
Se15 -0.00101 -0.00157 0.00005
Se16 -0.00066 0.00036 -0.00145
Se17 -0.00161 0.00053 -0.00084
Se18 0.00129 -0.00007 -0.00198
Se19 0.00043 -0.00252 0.00254
Se20 0.00115 -0.00147 0.00183
Se21 -0.00022 -0.00042 0.00048
Se22 0.00002 -0.00032 -0.00022
Se23 0.00117 -0.00074 0.00103
Se24 -0.00013 0.00033 -0.00066
Se25 0.00006 0.00114 -0.00108
Se26 0.00008 0.00060 -0.00125
Se27 0.00025 0.00216 0.00162
Se28 0.00012 0.00078 -0.00045
Se29 -0.00002 -0.00043 0.00151
Se30 -0.00018 0.00049 0.00067
Se31 -0.00098 0.00066 -0.00138
Se32 0.00088 0.00020 -0.00014
Se33 -0.00034 0.00073 0.00031
Se34 0.00022 0.00063 -0.00104
Se35 -0.00032 -0.00063 -0.00097
Se36 0.00015 0.00017 -0.00077
Pb1 0.00433 0.01050 0.00071
Pb2 0.00038 0.00304 0.00141
Pb3 -0.00167 -0.00287 0.00032
Pb4 0.00042 -0.00573 0.00353

Ti2 moved by -0.00050 -0.00148 -0.01492; energy -262549.633234
Si1 0.00097 0.00058 -0.00344
Si2 0.00187 0.00320 -0.00399
Si3 0.00031 -0.00304 -0.00296
Si4 -0.00075 -0.00126 -0.00363
Si5 -0.00382 -0.01174 -0.01070
Si6 0.01502 0.00611 0.00009
Si7 -0.00026 -0.00028 -0.00002
Si8 -0.00052 0.00281 -0.00145
Si9 -0.00049 -0.00085 -0.00076
Si10 -0.00054 0.00225 -0.00304
Si11 0.00073 -0.00034 -0.00056
Si12 0.00054 -0.00045 -0.00026
Ti1 -0.00722 -0.01560 0.00706
Ti2 0.04708 0.01049 0.12577
Ti3 0.00193 0.00004 0.00593
Ti4 0.00045 -0.00306 0.00251
Se1 -0.00809 -0.00596 -0.01144
Se2 -0.03871 0.02249 -0.02806
Se3 0.01043 -0.00652 -0.04246
Se4 -0.00049 -0.00153 0.00211
Se5 -0.00741 0.00113 -0.01120
Se6 -0.00038 0.00047 0.00122
Se7 -0.00071 -0.00030 0.00148
Se8 0.00049 -0.00007 0.00149
Se9 -0.00043 0.00344 -0.00009
Se10 -0.00379 0.00114 0.00264
Se11 0.00672 0.01187 -0.01713
Se12 0.00044 0.00242 0.00307
Se13 -0.00042 0.00035 -0.00031
Se14 -0.00818 -0.00749 -0.00969
Se15 -0.00072 0.00075 -0.00037
Se16 0.00038 -0.00122 0.00295
Se17 0.00109 -0.00050 0.00064
Se18 -0.00066 0.00012 0.00216
Se19 -0.00001 0.00313 -0.00289
Se20 -0.00138 0.00097 -0.00127
Se21 -0.00031 -0.00142 -0.00113
Se22 -0.00036 -0.00078 0.00107
Se23 -0.00081 0.00023 -0.00166
Se24 -0.00050 -0.00038 0.00047
Se25 -0.00026 -0.00013 0.00007
Se26 0.00018 0.00026 -0.00026
Se27 -0.00073 -0.00308 -0.00213
Se28 0.00013 0.00016 -0.00021
Se29 0.00013 0.00033 -0.00126
Se30 -0.00021 -0.00083 0.00074
Se31 0.00145 -0.00070 0.00154
Se32 0.00086 0.00064 0.00041
Se33 -0.00014 0.00056 -0.00019
Se34 0.00020 -0.00151 0.00226
Se35 0.00058 -0.00084 0.00151
Se36 -0.00029 -0.00129 0.00139
Pb1 -0.00379 -0.01080 -0.00115
Pb2 -0.00141 -0.00348 -0.00235
Pb3 0.00268 0.00333 0.00061
Pb4 -0.00087 0.00618 -0.00314

Se1 moved by 0.01500 0.00000 0.00000; energy -262549.633433
Si1 0.00072 -0.00069 -0.00095
Si2 0.00072 0.00145 -0.00184
Si3 -0.00026 -0.00059 0.00000
Si4 -0.00014 0.00030 -0.00180
Si5 0.00125 0.00313 -0.00164
Si6 0.00555 0.00094 -0.00033
Si7 -0.00049 -0.00040 0.00035
Si8 -0.00040 0.00180 -0.00055
Si9 0.00005 -0.00054 -0.00018
Si10 0.00006 0.00069 -0.00175
Si11 0.00016 -0.00054 -0.00039
Si12 0.00064 0.00010 -0.00022
Ti1 0.04068 -0.01968 0.03723
Ti2 0.01081 0.00781 0.00588
Ti3 0.00058 0.00029 0.00238
Ti4 -0.00054 -0.00096 0.00070
Se1 -0.09990 0.01511 -0.04385
Se2 -0.00777 -0.00657 -0.00311
Se3 0.00046 0.00352 0.00177
Se4 -0.00014 -0.00080 0.00109
Se5 0.02945 0.00536 -0.00107
Se6 -0.00009 0.00049 0.00021
Se7 -0.00007 0.00028 0.00009
Se8 -0.00008 0.00014 0.00012
Se9 -0.00096 -0.00107 0.00640
Se10 0.00008 0.00058 0.00007
Se11 0.00992 -0.00289 -0.00138
Se12 -0.00050 -0.00036 0.00161
Se13 0.00125 0.00088 0.00058
Se14 0.00485 -0.00100 0.00239
Se15 0.00582 -0.00133 -0.00200
Se16 -0.00001 -0.00053 0.00147
Se17 -0.00003 -0.00006 0.00009
Se18 0.00008 -0.00003 0.00063
Se19 0.00018 0.00093 -0.00086
Se20 -0.00053 -0.00046 -0.00025
Se21 -0.00027 -0.00103 -0.00064
Se22 -0.00024 -0.00071 0.00070
Se23 -0.00010 -0.00018 -0.00067
Se24 -0.00034 -0.00016 0.00008
Se25 -0.00014 0.00031 -0.00030
Se26 0.00012 0.00002 -0.00021
Se27 -0.00025 -0.00095 -0.00070
Se28 0.00008 0.00034 -0.00034
Se29 0.00023 0.00031 -0.00037
Se30 -0.00018 -0.00034 0.00070
Se31 0.00046 -0.00015 0.00090
Se32 0.00159 0.00116 -0.00006
Se33 -0.00025 0.00065 -0.00011
Se34 0.00024 -0.00069 0.00101
Se35 0.00026 -0.00066 0.00088
Se36 -0.00012 -0.00069 0.00052
Pb1 -0.00024 -0.00207 -0.00029
Pb2 -0.00087 -0.00246 -0.00138
Pb3 -0.00082 0.00019 -0.00022
Pb4 -0.00052 0.00186 -0.00040

Se1 moved by -0.01500 0.00000 0.00000; energy -262549.633419
Si1 0.00010 -0.00215 0.00129
Si2 0.00004 0.00007 0.00042
Si3 0.00008 0.00012 0.00240
Si4 0.00009 0.00208 0.00101
Si5 -0.00236 -0.00335 0.00175
Si6 -0.00567 0.00005 0.00106
Si7 -0.00027 -0.00113 0.00108
Si8 -0.00041 0.00104 0.00022
Si9 0.00001 -0.00183 0.00098
Si10 0.00012 -0.00025 -0.00064
Si11 0.00002 -0.00036 -0.00028
Si12 0.00043 0.00012 0.00009
Ti1 -0.04200 0.02274 -0.03991
Ti2 -0.01035 -0.00800 -0.00816
Ti3 -0.00081 0.00052 -0.00013
Ti4 -0.00054 -0.00026 -0.00055
Se1 0.10220 -0.01729 0.04549
Se2 0.00738 0.00596 0.00351
Se3 0.00001 -0.00269 -0.00127
Se4 0.00034 -0.00021 -0.00009
Se5 -0.02955 -0.00493 0.00115
Se6 0.00024 0.00062 -0.00083
Se7 0.00040 0.00082 -0.00095
Se8 -0.00034 0.00073 -0.00134
Se9 0.00157 0.00286 -0.00574
Se10 0.00031 -0.00023 -0.00149
Se11 -0.01034 0.00343 0.00203
Se12 0.00027 -0.00059 -0.00097
Se13 -0.00151 0.00059 -0.00113
Se14 -0.00443 -0.00039 -0.00256
Se15 -0.00752 0.00044 0.00162
Se16 -0.00026 -0.00033 0.00004
Se17 -0.00048 0.00010 -0.00030
Se18 0.00055 0.00008 -0.00044
Se19 0.00026 -0.00027 0.00049
Se20 0.00030 -0.00004 0.00081
Se21 -0.00024 -0.00079 0.00000
Se22 -0.00009 -0.00038 0.00015
Se23 0.00045 -0.00031 0.00004
Se24 -0.00029 0.00011 -0.00028
Se25 -0.00006 0.00071 -0.00071
Se26 0.00015 0.00084 -0.00131
Se27 -0.00022 0.00006 0.00021
Se28 0.00018 0.00061 -0.00032
Se29 -0.00011 -0.00042 0.00062
Se30 -0.00021 0.00001 0.00072
Se31 0.00004 0.00011 -0.00071
Se32 0.00015 -0.00033 0.00035
Se33 -0.00023 0.00064 0.00024
Se34 0.00019 -0.00017 0.00021
Se35 0.00001 -0.00081 -0.00032
Se36 -0.00002 -0.00042 0.00010
Pb1 0.00070 0.00165 -0.00009
Pb2 -0.00015 0.00201 0.00042
Pb3 0.00184 0.00026 0.00120
Pb4 0.00005 -0.00147 0.00080

Se1 moved by 0.00060 0.01499 -0.00001; energy -262549.633170
Si1 0.00057 -0.00053 -0.00060
Si2 0.00048 0.00136 -0.00123
Si3 -0.00013 -0.00017 0.00006
Si4 0.00006 0.00144 -0.00094
Si5 0.00272 0.00351 -0.00104
Si6 0.00169 0.00414 -0.00079
Si7 -0.00040 -0.00212 0.00132
Si8 -0.00053 0.00063 0.00006
Si9 -0.00016 -0.00322 0.00114
Si10 0.00013 -0.00028 -0.00107
Si11 0.00016 -0.00083 -0.00005
Si12 0.00066 -0.00103 0.00008
Ti1 -0.04236 0.03737 -0.02925
Ti2 0.01412 0.07409 -0.00179
Ti3 -0.00074 -0.00126 0.00015
Ti4 -0.00082 -0.00274 -0.00077
Se1 0.01140 -0.13691 0.02631
Se2 -0.00386 0.01610 -0.00793
Se3 -0.00108 0.00449 0.00476
Se4 -0.00007 -0.00084 0.00080
Se5 0.01023 -0.00154 0.00212
Se6 -0.00007 0.00035 0.00001
Se7 0.00005 0.00022 0.00000
Se8 0.00002 0.00011 0.00010
Se9 0.00059 -0.00298 0.00307
Se10 -0.00014 0.00011 0.00003
Se11 0.00168 0.00198 -0.00241
Se12 -0.00046 -0.00098 0.00068
Se13 -0.00295 0.00111 -0.00207
Se14 0.00664 0.00389 0.00428
Se15 -0.00339 -0.00152 0.00126
Se16 -0.00011 -0.00076 0.00114
Se17 -0.00047 0.00028 -0.00018
Se18 0.00023 -0.00007 0.00020
Se19 0.00086 0.00203 -0.00048
Se20 -0.00033 0.00317 0.00088
Se21 0.00012 -0.00069 0.00036
Se22 -0.00007 0.00002 0.00021
Se23 -0.00004 0.00023 -0.00019
Se24 -0.00027 0.00029 -0.00038
Se25 0.00004 0.00096 -0.00080
Se26 0.00003 0.00162 -0.00178
Se27 -0.00001 0.00034 0.00013
Se28 0.00016 0.00087 -0.00030
Se29 0.00027 0.00066 0.00029
Se30 -0.00017 -0.00001 0.00061
Se31 0.00047 0.00005 0.00127
Se32 0.00156 0.00246 0.00029
Se33 -0.00023 0.00159 -0.00003
Se34 0.00027 0.00003 0.00017
Se35 0.00023 -0.00081 0.00054
Se36 0.00006 -0.00038 0.00016
Pb1 0.00046 -0.00270 -0.00091
Pb2 -0.00064 -0.00183 -0.00196
Pb3 0.00455 -0.00010 0.00257
Pb4 -0.00100 -0.00124 0.00191

Se1 moved by -0.00060 -0.01499 0.00001; energy -262549.633189
Si1 0.00025 -0.00231 0.00093
Si2 0.00028 0.00018 -0.00020
Si3 -0.00006 -0.00028 0.00233
Si4 -0.00012 0.00092 0.00013
Si5 -0.00373 -0.00380 0.00112
Si6 -0.00192 -0.00312 0.00148
Si7 -0.00036 0.00060 0.00010
Si8 -0.00028 0.00221 -0.00040
Si9 0.00022 0.00086 -0.00034
Si10 0.00005 0.00074 -0.00133
Si11 0.00002 -0.00008 -0.00061
Si12 0.00039 0.00126 -0.00022
Ti1 0.04231 -0.03643 0.02854
Ti2 -0.01167 -0.06968 -0.00002
Ti3 0.00052 0.00207 0.00213
Ti4 -0.00024 0.00154 0.00094
Se1 -0.01279 0.13221 -0.02674
Se2 0.00337 -0.01634 0.00808
Se3 0.00153 -0.00362 -0.00421
Se4 0.00027 -0.00017 0.00022
Se5 -0.01007 0.00142 -0.00245
Se6 0.00021 0.00076 -0.00064
Se7 0.00029 0.00087 -0.00085
Se8 -0.00044 0.00075 -0.00131
Se9 -0.00003 0.00480 -0.00227
Se10 0.00053 0.00022 -0.00145
Se11 -0.00182 -0.00158 0.00305
Se12 0.00021 0.00004 -0.00002
Se13 0.00270 0.00036 0.00154
Se14 -0.00603 -0.00505 -0.00433
Se15 0.00162 0.00080 -0.00155
Se16 -0.00016 -0.00010 0.00038
Se17 -0.00003 -0.00023 -0.00002
Se18 0.00039 0.00012 -0.00001
Se19 -0.00043 -0.00139 0.00010
Se20 0.00012 -0.00375 -0.00036
Se21 -0.00064 -0.00112 -0.00100
Se22 -0.00027 -0.00112 0.00065
Se23 0.00038 -0.00072 -0.00045
Se24 -0.00035 -0.00034 0.00020
Se25 -0.00024 0.00005 -0.00021
Se26 0.00024 -0.00077 0.00027
Se27 -0.00046 -0.00124 -0.00063
Se28 0.00009 0.00008 -0.00036
Se29 -0.00016 -0.00075 -0.00005
Se30 -0.00021 -0.00034 0.00081
Se31 0.00003 -0.00009 -0.00107
Se32 0.00016 -0.00165 0.00002
Se33 -0.00024 -0.00032 0.00016
Se34 0.00015 -0.00089 0.00104
Se35 0.00004 -0.00065 0.00002
Se36 -0.00020 -0.00073 0.00046
Pb1 0.00003 0.00230 0.00051
Pb2 -0.00040 0.00134 0.00101
Pb3 -0.00356 0.00052 -0.00164
Pb4 0.00051 0.00167 -0.00151

Se1 moved by 0.00050 0.00148 0.01492; energy -262549.633696
Si1 0.00069 -0.00069 -0.00093
Si2 0.00066 0.00131 -0.00173
Si3 -0.00003 -0.00020 0.00009
Si4 -0.00007 0.00022 -0.00168
Si5 0.00144 -0.00025 0.00096
Si6 0.00330 0.00157 0.00045
Si7 -0.00049 -0.00016 0.00019
Si8 -0.00030 0.00188 -0.00059
Si9 0.00005 -0.00009 -0.00034
Si10 -0.00016 0.00087 -0.00191
Si11 0.00002 -0.00034 -0.00042
Si12 0.00050 0.00033 -0.00019
Ti1 0.02770 -0.01314 0.03170
Ti2 0.00566 0.00093 0.01062
Ti3 0.00074 0.00071 0.00255
Ti4 -0.00023 -0.00072 0.00108
Se1 -0.04539 0.01528 -0.06509
Se2 -0.00461 -0.00753 -0.00463
Se3 0.00017 0.00975 0.00449
Se4 -0.00017 -0.00075 0.00103
Se5 0.00345 0.00479 -0.00107
Se6 -0.00004 0.00047 0.00015
Se7 -0.00007 0.00029 0.00001
Se8 -0.00009 0.00019 0.00021
Se9 0.00196 -0.00293 0.01394
Se10 0.00008 0.00039 -0.00036
Se11 0.00611 -0.00598 0.00327
Se12 -0.00031 -0.00014 0.00085
Se13 0.00234 0.00097 0.00100
Se14 0.00209 -0.00169 0.00193
Se15 -0.00071 0.00250 0.00117
Se16 -0.00001 -0.00051 0.00132
Se17 0.00002 -0.00023 0.00035
Se18 0.00006 0.00002 0.00060
Se19 0.00012 0.00085 -0.00102
Se20 -0.00068 0.00073 0.00000
Se21 -0.00047 -0.00084 -0.00079
Se22 -0.00025 -0.00081 0.00075
Se23 -0.00016 -0.00012 -0.00081
Se24 -0.00030 -0.00021 0.00015
Se25 -0.00018 0.00025 -0.00026
Se26 0.00019 -0.00022 0.00004
Se27 -0.00028 -0.00099 -0.00070
Se28 0.00007 0.00028 -0.00035
Se29 0.00020 0.00002 -0.00044
Se30 -0.00017 -0.00044 0.00077
Se31 0.00055 -0.00038 0.00086
Se32 0.00066 -0.00025 -0.00007
Se33 -0.00013 0.00032 -0.00009
Se34 0.00029 -0.00068 0.00093
Se35 0.00018 -0.00059 0.00067
Se36 -0.00015 -0.00076 0.00062
Pb1 -0.00133 -0.00177 0.00026
Pb2 -0.00110 -0.00223 -0.00091
Pb3 -0.00067 -0.00101 0.00159
Pb4 -0.00078 0.00172 -0.00024

Se1 moved by -0.00050 -0.00148 -0.01492; energy -262549.633699
Si1 0.00012 -0.00215 0.00127
Si2 0.00010 0.00022 0.00030
Si3 -0.00015 -0.00026 0.00231
Si4 0.00002 0.00215 0.00088
Si5 -0.00247 0.00001 -0.00093
Si6 -0.00347 -0.00064 0.00026
Si7 -0.00027 -0.00136 0.00123
Si8 -0.00052 0.00096 0.00026
Si9 0.00000 -0.00227 0.00114
Si10 0.00033 -0.00042 -0.00048
Si11 0.00017 -0.00056 -0.00024
Si12 0.00055 -0.00010 0.00005
Ti1 -0.02806 0.01511 -0.03223
Ti2 -0.00542 -0.00208 -0.01294
Ti3 -0.00096 0.00010 -0.00028
Ti4 -0.00084 -0.00048 -0.00090
Se1 0.04703 -0.01537 0.06537
Se2 0.00416 0.00686 0.00508
Se3 0.00030 -0.00868 -0.00390
Se4 0.00036 -0.00026 -0.00002
Se5 -0.00353 -0.00467 0.00075
Se6 0.00018 0.00064 -0.00077
Se7 0.00041 0.00080 -0.00086
Se8 -0.00034 0.00068 -0.00143
Se9 -0.00149 0.00488 -0.01369
Se10 0.00031 -0.00005 -0.00107
Se11 -0.00649 0.00652 -0.00269
Se12 0.00006 -0.00080 -0.00019
Se13 -0.00256 0.00051 -0.00153
Se14 -0.00169 0.00032 -0.00210
Se15 -0.00101 -0.00338 -0.00151
Se16 -0.00026 -0.00035 0.00021
Se17 -0.00052 0.00027 -0.00055
Se18 0.00056 0.00003 -0.00042
Se19 0.00031 -0.00019 0.00063
Se20 0.00045 -0.00123 0.00056
Se21 -0.00005 -0.00098 0.00014
Se22 -0.00008 -0.00029 0.00011
Se23 0.00051 -0.00037 0.00017
Se24 -0.00033 0.00016 -0.00034
Se25 -0.00002 0.00076 -0.00075
Se26 0.00008 0.00107 -0.00155
Se27 -0.00020 0.00009 0.00020
Se28 0.00018 0.00067 -0.00031
Se29 -0.00009 -0.00012 0.00069
Se30 -0.00022 0.00010 0.00066
Se31 -0.00005 0.00033 -0.00066
Se32 0.00109 0.00109 0.00034
Se33 -0.00035 0.00096 0.00022
Se34 0.00014 -0.00019 0.00029
Se35 0.00010 -0.00088 -0.00012
Se36 0.00000 -0.00035 0.00000
Pb1 0.00177 0.00135 -0.00063
Pb2 0.00005 0.00175 -0.00006
Pb3 0.00174 0.00138 -0.00055
Pb4 0.00032 -0.00130 0.00061

Se2 moved by 0.01500 0.00000 0.00000; energy -262549.633354
Si1 0.00077 -0.00092 -0.00077
Si2 0.00073 0.00173 -0.00191
Si3 -0.00020 -0.00115 0.00025
Si4 -0.00019 0.00104 -0.00179
Si5 0.00594 0.00156 -0.00032
Si6 0.00071 0.00331 -0.00198
Si7 -0.00041 -0.00086 0.00049
Si8 -0.00007 0.00102 -0.00024
Si9 -0.00003 -0.00087 0.00012
Si10 -0.00017 0.00038 -0.00164
Si11 -0.00049 -0.00098 -0.00097
Si12 0.00049 0.00009 -0.00007
Ti1 0.00826 0.00726 0.00355
Ti2 0.04512 -0.02446 0.03896
Ti3 0.00077 -0.00023 0.00140
Ti4 -0.00051 -0.00095 0.00082
Se1 -0.00745 -0.00307 -0.00411
Se2 -0.11076 0.02023 -0.04152
Se3 -0.00003 -0.00151 0.00617
Se4 -0.00012 -0.00075 0.00104
Se5 0.00920 -0.00230 -0.00129
Se6 -0.00013 0.00058 0.00013
Se7 -0.00011 0.00021 0.00019
Se8 -0.00011 0.00039 -0.00010
Se9 -0.00009 0.00371 0.00271
Se10 0.00002 0.00044 0.00047
Se11 0.03374 0.00241 -0.00006
Se12 -0.00051 -0.00026 0.00123
Se13 -0.00021 0.00039 -0.00017
Se14 0.00876 -0.00280 -0.00209
Se15 0.00328 -0.00097 0.00254
Se16 -0.00001 -0.00086 0.00160
Se17 -0.00050 -0.00100 0.00045
Se18 0.00011 -0.00013 0.00065
Se19 0.00007 0.00097 -0.00069
Se20 -0.00016 0.00039 0.00011
Se21 -0.00022 -0.00102 -0.00049
Se22 -0.00020 -0.00048 0.00053
Se23 0.00009 -0.00017 -0.00048
Se24 -0.00033 -0.00015 0.00006
Se25 -0.00009 0.00068 -0.00053
Se26 0.00017 0.00040 -0.00066
Se27 0.00043 0.00076 0.00025
Se28 0.00013 0.00040 -0.00034
Se29 0.00046 -0.00004 -0.00030
Se30 -0.00008 -0.00012 0.00084
Se31 0.00037 0.00014 0.00059
Se32 0.00080 0.00034 0.00016
Se33 0.00033 -0.00149 0.00116
Se34 0.00054 -0.00010 -0.00011
Se35 0.00044 -0.00103 0.00117
Se36 -0.00003 -0.00057 0.00048
Pb1 0.00021 -0.00214 -0.00072
Pb2 -0.00139 -0.00227 -0.00098
Pb3 0.00090 0.00104 0.00035
Pb4 0.00178 0.00377 -0.00416

Se2 moved by -0.01500 0.00000 0.00000; energy -262549.633371
Si1 0.00005 -0.00191 0.00110
Si2 0.00003 -0.00020 0.00048
Si3 0.00002 0.00069 0.00213
Si4 0.00014 0.00134 0.00098
Si5 -0.00703 -0.00190 0.00038
Si6 -0.00083 -0.00244 0.00266
Si7 -0.00035 -0.00066 0.00092
Si8 -0.00075 0.00183 -0.00011
Si9 0.00008 -0.00149 0.00067
Si10 0.00035 0.00011 -0.00076
Si11 0.00068 0.00008 0.00031
Si12 0.00056 0.00015 -0.00007
Ti1 -0.00737 -0.00662 -0.00369
Ti2 -0.04270 0.02172 -0.03879
Ti3 -0.00097 0.00105 0.00089
Ti4 -0.00055 -0.00024 -0.00063
Se1 0.00769 0.00357 0.00353
Se2 0.10827 -0.01842 0.03981
Se3 0.00044 0.00244 -0.00568
Se4 0.00032 -0.00027 -0.00003
Se5 -0.00925 0.00239 0.00102
Se6 0.00028 0.00053 -0.00075
Se7 0.00044 0.00088 -0.00104
Se8 -0.00031 0.00048 -0.00111
Se9 0.00062 -0.00181 -0.00208
Se10 0.00035 -0.00009 -0.00188
Se11 -0.03402 -0.00218 0.00035
Se12 0.00026 -0.00068 -0.00057
Se13 -0.00005 0.00107 -0.00038
Se14 -0.00834 0.00161 0.00209
Se15 -0.00500 0.00020 -0.00278
Se16 -0.00026 -0.00001 -0.00007
Se17 -0.00001 0.00102 -0.00065
Se18 0.00052 0.00017 -0.00046
Se19 0.00036 -0.00031 0.00030
Se20 -0.00008 -0.00090 0.00044
Se21 -0.00030 -0.00081 -0.00016
Se22 -0.00014 -0.00062 0.00033
Se23 0.00025 -0.00033 -0.00016
Se24 -0.00030 0.00010 -0.00024
Se25 -0.00011 0.00032 -0.00048
Se26 0.00011 0.00046 -0.00085
Se27 -0.00091 -0.00169 -0.00076
Se28 0.00013 0.00055 -0.00032
Se29 -0.00034 -0.00006 0.00054
Se30 -0.00031 -0.00022 0.00058
Se31 0.00013 -0.00018 -0.00038
Se32 0.00094 0.00050 0.00013
Se33 -0.00079 0.00279 -0.00103
Se34 -0.00011 -0.00078 0.00135
Se35 -0.00017 -0.00044 -0.00061
Se36 -0.00011 -0.00055 0.00015
Pb1 0.00024 0.00170 0.00035
Pb2 0.00033 0.00181 0.00003
Pb3 0.00015 -0.00055 0.00059
Pb4 -0.00226 -0.00319 0.00442

Se2 moved by 0.00060 0.01499 -0.00001; energy -262549.633205
Si1 0.00055 -0.00065 -0.00040
Si2 0.00070 0.00195 -0.00158
Si3 -0.00001 0.00037 0.00079
Si4 -0.00013 0.00101 -0.00183
Si5 0.00229 0.00366 -0.00085
Si6 0.00255 0.00414 -0.00043
Si7 -0.00070 -0.00211 0.00105
Si8 0.00029 -0.00104 0.00080
Si9 0.00010 -0.00213 0.00080
Si10 -0.00083 -0.00120 -0.00129
Si11 -0.00114 -0.00063 0.00001
Si12 0.00062 -0.00057 0.00010
Ti1 0.01180 0.06647 -0.00302
Ti2 -0.03676 0.03412 -0.02401
Ti3 -0.00049 -0.00190 -0.00147
Ti4 -0.00105 -0.00196 -0.00077
Se1 -0.00637 0.01637 -0.00896
Se2 0.01544 -0.13004 0.02793
Se3 0.00031 -0.00398 0.00146
Se4 -0.00012 -0.00080 0.00104
Se5 0.00129 0.00301 -0.00295
Se6 0.00001 0.00037 -0.00028
Se7 -0.00004 0.00000 -0.00013
Se8 -0.00020 -0.00008 -0.00012
Se9 -0.00172 0.00562 0.00606
Se10 -0.00019 -0.00047 -0.00054
Se11 0.01139 -0.00235 0.00195
Se12 -0.00069 -0.00032 0.00143
Se13 -0.00089 0.00110 -0.00075
Se14 -0.00336 -0.00236 0.00218
Se15 0.00538 0.00351 0.00509
Se16 0.00012 -0.00081 0.00156
Se17 -0.00155 -0.00003 -0.00011
Se18 0.00013 -0.00017 0.00054
Se19 0.00086 0.00120 0.00007
Se20 0.00048 0.00147 0.00061
Se21 -0.00009 -0.00035 0.00020
Se22 -0.00003 0.00010 0.00008
Se23 0.00012 0.00026 0.00003
Se24 -0.00013 0.00020 -0.00035
Se25 0.00011 0.00161 -0.00117
Se26 0.00010 0.00116 -0.00130
Se27 0.00084 0.00391 0.00193
Se28 0.00012 0.00082 -0.00035
Se29 0.00097 0.00235 0.00013
Se30 0.00008 0.00012 0.00068
Se31 0.00061 -0.00014 0.00032
Se32 0.00080 0.00111 0.00027
Se33 -0.00287 0.00740 -0.00267
Se34 0.00078 0.00162 -0.00263
Se35 0.00042 -0.00081 0.00159
Se36 0.00021 -0.00003 -0.00002
Pb1 -0.00004 -0.00163 -0.00236
Pb2 -0.00104 -0.00344 -0.00134
Pb3 0.00108 -0.00110 0.00217
Pb4 -0.00009 -0.00393 0.00084

Se2 moved by -0.00060 -0.01499 0.00001; energy -262549.633190
Si1 0.00027 -0.00218 0.00075
Si2 0.00006 -0.00041 0.00016
Si3 -0.00018 -0.00081 0.00162
Si4 0.00008 0.00135 0.00103
Si5 -0.00330 -0.00403 0.00094
Si6 -0.00277 -0.00318 0.00115
Si7 -0.00006 0.00057 0.00038
Si8 -0.00109 0.00385 -0.00112
Si9 -0.00004 -0.00025 0.00000
Si10 0.00099 0.00165 -0.00110
Si11 0.00131 -0.00024 -0.00068
Si12 0.00044 0.00081 -0.00024
Ti1 -0.01287 -0.07055 0.00239
Ti2 0.03810 -0.03470 0.02227
Ti3 0.00027 0.00270 0.00371
Ti4 -0.00003 0.00076 0.00092
Se1 0.00674 -0.01629 0.00863
Se2 -0.01432 0.13444 -0.02727
Se3 0.00011 0.00489 -0.00118
Se4 0.00031 -0.00022 -0.00003
Se5 -0.00159 -0.00284 0.00267
Se6 0.00014 0.00074 -0.00035
Se7 0.00038 0.00109 -0.00073
Se8 -0.00023 0.00094 -0.00110
Se9 0.00228 -0.00375 -0.00547
Se10 0.00058 0.00079 -0.00088
Se11 -0.01205 0.00313 -0.00123
Se12 0.00044 -0.00061 -0.00077
Se13 0.00063 0.00038 0.00020
Se14 0.00387 0.00091 -0.00229
Se15 -0.00726 -0.00445 -0.00547
Se16 -0.00039 -0.00005 -0.00003
Se17 0.00103 0.00006 -0.00010
Se18 0.00050 0.00022 -0.00035
Se19 -0.00042 -0.00054 -0.00045
Se20 -0.00071 -0.00196 -0.00005
Se21 -0.00042 -0.00146 -0.00084
Se22 -0.00030 -0.00118 0.00078
Se23 0.00023 -0.00076 -0.00065
Se24 -0.00050 -0.00024 0.00015
Se25 -0.00030 -0.00059 0.00015
Se26 0.00017 -0.00029 -0.00023
Se27 -0.00132 -0.00478 -0.00240
Se28 0.00013 0.00014 -0.00031
Se29 -0.00084 -0.00240 0.00011
Se30 -0.00047 -0.00046 0.00074
Se31 -0.00010 0.00009 -0.00012
Se32 0.00094 -0.00027 0.00002
Se33 0.00229 -0.00592 0.00274
Se34 -0.00035 -0.00246 0.00379
Se35 -0.00015 -0.00066 -0.00103
Se36 -0.00035 -0.00108 0.00064
Pb1 0.00048 0.00124 0.00195
Pb2 -0.00004 0.00295 0.00041
Pb3 -0.00006 0.00153 -0.00123
Pb4 -0.00026 0.00441 -0.00057

Se2 moved by 0.00050 0.00148 0.01492; energy -262549.633653
Si1 0.00056 -0.00110 -0.00078
Si2 0.00075 0.00157 -0.00185
Si3 -0.00003 -0.00123 0.00011
Si4 -0.00004 0.00156 -0.00162
Si5 0.00310 0.00162 0.00083
Si6 0.00136 -0.00017 0.00129
Si7 -0.00019 -0.00003 0.00028
Si8 -0.00087 0.00260 -0.00086
Si9 -0.00022 -0.00044 -0.00019
Si10 0.00062 0.00080 -0.00125
Si11 0.00134 -0.00083 -0.00016
Si12 0.00051 0.00029 -0.00017
Ti1 0.00742 0.00670 0.01159
Ti2 0.02700 -0.01418 0.02668
Ti3 0.00028 0.00023 0.00357
Ti4 -0.00015 -0.00066 0.00149
Se1 -0.00405 -0.00607 -0.00525
Se2 -0.04313 0.01636 -0.07165
Se3 0.00289 -0.00329 0.01638
Se4 -0.00010 -0.00074 0.00101
Se5 0.00501 -0.00519 0.00431
Se6 -0.00013 0.00062 0.00021
Se7 -0.00020 0.00033 0.00015
Se8 -0.00003 0.00036 -0.00010
Se9 0.00026 0.01008 0.00512
Se10 0.00012 0.00071 -0.00034
Se11 0.00422 0.00414 -0.00107
Se12 -0.00033 -0.00047 0.00055
Se13 0.00017 0.00020 0.00001
Se14 -0.00073 0.00272 0.00199
Se15 0.00034 -0.00212 0.00151
Se16 -0.00004 -0.00084 0.00160
Se17 0.00014 0.00009 0.00043
Se18 0.00018 -0.00015 0.00057
Se19 -0.00022 0.00071 -0.00096
Se20 -0.00073 -0.00032 -0.00046
Se21 -0.00038 -0.00143 -0.00091
Se22 -0.00029 -0.00085 0.00074
Se23 0.00001 -0.00036 -0.00086
Se24 -0.00047 -0.00034 0.00028
Se25 -0.00022 -0.00008 -0.00002
Se26 0.00020 0.00001 -0.00031
Se27 -0.00142 -0.00402 -0.00195
Se28 0.00014 0.00022 -0.00026
Se29 0.00006 0.00014 -0.00081
Se30 -0.00036 -0.00024 0.00062
Se31 0.00030 0.00018 0.00053
Se32 0.00081 0.00005 0.00020
Se33 -0.00032 -0.00028 -0.00016
Se34 -0.00015 -0.00145 0.00254
Se35 0.00053 -0.00125 0.00106
Se36 -0.00023 -0.00084 0.00056
Pb1 -0.00009 -0.00260 -0.00057
Pb2 -0.00249 -0.00123 -0.00027
Pb3 0.00119 0.00193 -0.00020
Pb4 -0.00191 -0.00144 0.00685

Se2 moved by -0.00050 -0.00148 -0.01492; energy -262549.633651
Si1 0.00026 -0.00173 0.00112
Si2 0.00001 -0.00004 0.00042
Si3 -0.00015 0.00077 0.00228
Si4 -0.00002 0.00080 0.00082
Si5 -0.00416 -0.00189 -0.00074
Si6 -0.00160 0.00107 -0.00052
Si7 -0.00057 -0.00150 0.00115
Si8 0.00006 0.00023 0.00053
Si9 0.00028 -0.00193 0.00099
Si10 -0.00045 -0.00034 -0.00116
Si11 -0.00119 -0.00007 -0.00052
Si12 0.00054 -0.00005 0.00003
Ti1 -0.00642 -0.00520 -0.01164
Ti2 -0.02554 0.01271 -0.02883
Ti3 -0.00048 0.00059 -0.00133
Ti4 -0.00092 -0.00054 -0.00132
Se1 0.00429 0.00658 0.00465
Se2 0.04128 -0.01674 0.07154
Se3 -0.00235 0.00406 -0.01543
Se4 0.00029 -0.00028 0.00000
Se5 -0.00512 0.00527 -0.00449
Se6 0.00027 0.00049 -0.00083
Se7 0.00054 0.00076 -0.00101
Se8 -0.00039 0.00051 -0.00112
Se9 0.00026 -0.00844 -0.00459
Se10 0.00026 -0.00038 -0.00108
Se11 -0.00458 -0.00364 0.00178
Se12 0.00008 -0.00047 0.00012
Se13 -0.00045 0.00127 -0.00057
Se14 0.00114 -0.00395 -0.00207
Se15 -0.00200 0.00136 -0.00176
Se16 -0.00023 -0.00002 -0.00007
Se17 -0.00066 -0.00003 -0.00068
Se18 0.00045 0.00020 -0.00038
Se19 0.00065 -0.00006 0.00058
Se20 0.00050 -0.00018 0.00103
Se21 -0.00014 -0.00039 0.00027
Se22 -0.00004 -0.00024 0.00011
Se23 0.00034 -0.00014 0.00023
Se24 -0.00016 0.00029 -0.00047
Se25 0.00002 0.00109 -0.00099
Se26 0.00007 0.00086 -0.00121
Se27 0.00097 0.00317 0.00147
Se28 0.00011 0.00073 -0.00040
Se29 0.00006 -0.00025 0.00106
Se30 -0.00002 -0.00010 0.00081
Se31 0.00020 -0.00023 -0.00033
Se32 0.00093 0.00079 0.00009
Se33 -0.00014 0.00152 0.00033
Se34 0.00057 0.00059 -0.00133
Se35 -0.00026 -0.00022 -0.00051
Se36 0.00009 -0.00027 0.00006
Pb1 0.00056 0.00220 0.00020
Pb2 0.00148 0.00075 -0.00070
Pb3 -0.00014 -0.00147 0.00116
Pb4 0.00160 0.00213 -0.00677

Se3 moved by 0.01500 0.00000 0.00000; energy -262549.632865
Si1 -0.00027 -0.00104 0.00131
Si2 0.00030 0.00027 0.00054
Si3 0.00111 0.00397 0.00258
Si4 0.00012 0.00142 0.00052
Si5 -0.00092 0.00108 0.00105
Si6 0.11131 -0.00101 0.01050
Si7 -0.00039 -0.00079 0.00083
Si8 -0.00044 0.00134 0.00000
Si9 0.00008 -0.00147 0.00055
Si10 0.00034 0.00014 -0.00073
Si11 0.00012 -0.00049 0.00003
Si12 0.00054 -0.00011 -0.00053
Ti1 0.00042 0.00046 0.00122
Ti2 0.00678 -0.00671 -0.01202
Ti3 0.00017 0.00003 0.00164
Ti4 -0.00076 -0.00148 -0.00031
Se1 0.00033 -0.00107 -0.00018
Se2 -0.00046 -0.00019 0.00282
Se3 -0.17456 -0.00002 0.00367
Se4 0.00021 -0.00037 0.00020
Se5 0.01270 0.00213 0.00174
Se6 0.00012 -0.00001 -0.00093
Se7 0.00033 0.00050 -0.00171
Se8 -0.00077 -0.00054 -0.00114
Se9 0.00093 0.00086 -0.00063
Se10 0.01735 -0.00189 -0.00371
Se11 0.00326 0.00041 -0.00283
Se12 -0.00014 -0.00090 -0.00022
Se13 -0.00003 0.00090 -0.00021
Se14 0.02313 0.00504 -0.00248
Se15 -0.00044 -0.00053 -0.00011
Se16 -0.00018 -0.00015 0.00013
Se17 -0.00040 0.00026 -0.00039
Se18 0.00065 0.00000 -0.00058
Se19 0.00088 0.00136 -0.00149
Se20 -0.00013 -0.00003 0.00022
Se21 -0.00029 -0.00061 -0.00002
Se22 -0.00015 -0.00056 0.00033
Se23 -0.00020 0.00028 -0.00043
Se24 -0.00030 0.00004 -0.00012
Se25 -0.00008 0.00059 -0.00057
Se26 0.00017 0.00046 -0.00080
Se27 -0.00012 -0.00054 -0.00045
Se28 0.00012 0.00076 -0.00015
Se29 0.00001 0.00015 -0.00007
Se30 -0.00020 -0.00022 0.00040
Se31 -0.00024 -0.00191 0.00061
Se32 0.00092 0.00072 0.00025
Se33 -0.00026 0.00081 -0.00014
Se34 0.00017 -0.00041 0.00040
Se35 -0.00008 -0.00053 -0.00009
Se36 -0.00001 -0.00046 0.00007
Pb1 0.00001 -0.00015 0.00053
Pb2 -0.00035 -0.00003 0.00016
Pb3 -0.00008 -0.00018 0.00036
Pb4 -0.00029 0.00041 0.00037

Se3 moved by -0.01500 0.00000 0.00000; energy -262549.632811
Si1 0.00112 -0.00181 -0.00096
Si2 0.00044 0.00125 -0.00195
Si3 -0.00136 -0.00451 -0.00019
Si4 -0.00017 0.00095 -0.00131
Si5 -0.00015 -0.00134 -0.00090
Si6 -0.12075 0.00183 -0.01114
Si7 -0.00037 -0.00074 0.00060
Si8 -0.00037 0.00149 -0.00034
Si9 -0.00003 -0.00089 0.00025
Si10 -0.00016 0.00031 -0.00166
Si11 0.00006 -0.00042 -0.00070
Si12 0.00051 0.00035 0.00039
Ti1 0.00064 0.00074 -0.00133
Ti2 -0.00625 0.00578 0.00921
Ti3 -0.00041 0.00079 0.00060
Ti4 -0.00031 0.00031 0.00049
Se1 -0.00011 0.00156 -0.00029
Se2 0.00000 -0.00042 -0.00244
Se3 0.18449 0.00111 -0.00134
Se4 -0.00001 -0.00064 0.00081
Se5 -0.01299 -0.00226 -0.00225
Se6 0.00002 0.00113 0.00031
Se7 0.00003 0.00060 0.00083
Se8 0.00038 0.00140 -0.00013
Se9 -0.00040 0.00095 0.00126
Se10 -0.01723 0.00227 0.00269
Se11 -0.00363 0.00012 0.00353
Se12 -0.00011 -0.00004 0.00087
Se13 -0.00024 0.00057 -0.00034
Se14 -0.02271 -0.00613 0.00209
Se15 -0.00131 -0.00032 -0.00020
Se16 -0.00009 -0.00071 0.00138
Se17 -0.00011 -0.00022 0.00018
Se18 -0.00002 0.00005 0.00076
Se19 -0.00046 -0.00075 0.00116
Se20 -0.00010 -0.00048 0.00034
Se21 -0.00023 -0.00122 -0.00063
Se22 -0.00019 -0.00053 0.00052
Se23 0.00056 -0.00079 -0.00020
Se24 -0.00033 -0.00009 -0.00007
Se25 -0.00011 0.00042 -0.00044
Se26 0.00010 0.00040 -0.00072
Se27 -0.00035 -0.00035 -0.00004
Se28 0.00014 0.00019 -0.00051
Se29 0.00011 -0.00025 0.00033
Se30 -0.00018 -0.00012 0.00101
Se31 0.00067 0.00193 -0.00046
Se32 0.00083 0.00011 0.00004
Se33 -0.00022 0.00048 0.00027
Se34 0.00025 -0.00046 0.00081
Se35 0.00035 -0.00093 0.00063
Se36 -0.00013 -0.00065 0.00055
Pb1 0.00064 -0.00024 -0.00091
Pb2 -0.00070 -0.00043 -0.00110
Pb3 0.00115 0.00067 0.00056
Pb4 -0.00018 0.00000 0.00003

Se3 moved by 0.00060 0.01499 -0.00001; energy -262549.633721
Si1 0.00044 0.00025 -0.00096
Si2 0.00041 0.00124 -0.00112
Si3 0.00114 0.00412 0.00014
Si4 -0.00017 0.00040 -0.00097
Si5 -0.00106 -0.00121 -0.00117
Si6 -0.00063 0.01677 0.00354
Si7 -0.00047 -0.00117 0.00072
Si8 -0.00048 0.00148 -0.00037
Si9 0.00025 -0.00225 0.00030
Si10 -0.00003 0.00081 -0.00147
Si11 -0.00012 -0.00025 0.00007
Si12 0.00061 -0.00076 -0.00047
Ti1 0.00092 0.00460 -0.00254
Ti2 -0.00106 0.01251 0.00453
Ti3 0.00177 -0.00039 0.00382
Ti4 -0.00091 -0.00368 -0.00016
Se1 0.00322 0.00406 0.00838
Se2 -0.00219 -0.00468 -0.00287
Se3 -0.00803 -0.06229 -0.01736
Se4 0.00000 -0.00111 0.00078
Se5 0.00932 0.00263 0.00424
Se6 0.00028 -0.00009 -0.00015
Se7 0.00024 0.00019 -0.00034
Se8 -0.00006 0.00006 0.00167
Se9 0.00033 0.00058 0.00120
Se10 -0.00076 -0.00341 -0.00050
Se11 -0.00200 0.00191 0.00485
Se12 -0.00010 0.00011 0.00102
Se13 -0.00043 0.00138 -0.00032
Se14 -0.00124 -0.00303 -0.00287
Se15 -0.00081 0.00032 0.00005
Se16 -0.00004 -0.00047 0.00100
Se17 -0.00006 -0.00029 0.00000
Se18 0.00012 0.00007 0.00046
Se19 0.00146 0.00467 -0.00434
Se20 -0.00062 0.00057 -0.00033
Se21 -0.00018 -0.00007 0.00015
Se22 -0.00014 -0.00041 0.00047
Se23 -0.00097 0.00096 -0.00120
Se24 -0.00025 0.00023 -0.00018
Se25 -0.00008 0.00051 -0.00050
Se26 0.00021 0.00070 -0.00083
Se27 -0.00033 -0.00107 -0.00114
Se28 0.00011 0.00089 0.00001
Se29 0.00004 0.00042 -0.00076
Se30 -0.00016 -0.00045 0.00057
Se31 0.00474 -0.00450 0.00400
Se32 0.00089 0.00139 0.00035
Se33 -0.00029 0.00032 0.00011
Se34 0.00019 -0.00059 0.00077
Se35 0.00009 -0.00050 0.00052
Se36 -0.00009 -0.00071 0.00049
Pb1 -0.00291 0.03165 -0.00174
Pb2 -0.00041 -0.00164 -0.00077
Pb3 0.00059 -0.00239 0.00132
Pb4 -0.00030 0.00156 -0.00012

Se3 moved by -0.00060 -0.01499 0.00001; energy -262549.633718
Si1 0.00038 -0.00309 0.00129
Si2 0.00035 0.00029 -0.00030
Si3 -0.00131 -0.00455 0.00225
Si4 0.00011 0.00197 0.00017
Si5 0.00000 0.00095 0.00129
Si6 0.00107 -0.01561 -0.00258
Si7 -0.00029 -0.00036 0.00071
Si8 -0.00034 0.00137 0.00003
Si9 -0.00020 -0.00013 0.00050
Si10 0.00021 -0.00035 -0.00092
Si11 0.00030 -0.00065 -0.00073
Si12 0.00044 0.00098 0.00033
Ti1 0.00021 -0.00351 0.00237
Ti2 0.00116 -0.01300 -0.00654
Ti3 -0.00197 0.00120 -0.00152
Ti4 -0.00016 0.00245 0.00033
Se1 -0.00300 -0.00370 -0.00914
Se2 0.00179 0.00403 0.00333
Se3 0.00750 0.06102 0.01749
Se4 0.00019 0.00010 0.00023
Se5 -0.00949 -0.00251 -0.00451
Se6 -0.00013 0.00119 -0.00048
Se7 0.00010 0.00090 -0.00051
Se8 -0.00035 0.00082 -0.00286
Se9 0.00019 0.00127 -0.00057
Se10 0.00120 0.00372 -0.00094
Se11 0.00162 -0.00143 -0.00420
Se12 -0.00015 -0.00106 -0.00037
Se13 0.00015 0.00008 -0.00023
Se14 0.00176 0.00174 0.00270
Se15 -0.00095 -0.00116 -0.00033
Se16 -0.00023 -0.00039 0.00052
Se17 -0.00045 0.00033 -0.00020
Se18 0.00051 -0.00002 -0.00027
Se19 -0.00103 -0.00400 0.00392
Se20 0.00038 -0.00107 0.00088
Se21 -0.00033 -0.00175 -0.00079
Se22 -0.00020 -0.00068 0.00039
Se23 0.00131 -0.00145 0.00055
Se24 -0.00038 -0.00028 0.00000
Se25 -0.00011 0.00050 -0.00051
Se26 0.00005 0.00017 -0.00070
Se27 -0.00015 0.00015 0.00062
Se28 0.00014 0.00006 -0.00066
Se29 0.00007 -0.00052 0.00100
Se30 -0.00023 0.00011 0.00085
Se31 -0.00417 0.00440 -0.00375
Se32 0.00086 -0.00054 -0.00006
Se33 -0.00019 0.00096 0.00002
Se34 0.00024 -0.00028 0.00046
Se35 0.00018 -0.00097 0.00004
Se36 -0.00005 -0.00041 0.00014
Pb1 0.00369 -0.03018 0.00130
Pb2 -0.00063 0.00118 -0.00017
Pb3 0.00045 0.00283 -0.00036
Pb4 -0.00016 -0.00111 0.00049

Se3 moved by 0.00050 0.00148 0.01492; energy -262549.633482
Si1 0.00056 -0.00013 -0.00209
Si2 0.00122 0.00192 -0.00237
Si3 0.00022 -0.00336 0.00058
Si4 -0.00035 0.00053 -0.00216
Si5 0.00014 -0.00166 -0.00186
Si6 0.03248 0.00768 0.01686
Si7 -0.00034 -0.00083 0.00050
Si8 -0.00060 0.00175 -0.00062
Si9 -0.00012 -0.00125 0.00004
Si10 -0.00011 0.00106 -0.00205
Si11 0.00013 -0.00033 -0.00042
Si12 0.00054 -0.00023 -0.00001
Ti1 -0.00011 -0.00252 0.00099
Ti2 -0.01402 0.01432 0.04106
Ti3 0.00112 0.00014 0.00325
Ti4 -0.00051 -0.00223 0.00060
Se1 0.00194 0.00493 0.00425
Se2 0.00539 0.00036 0.01535
Se3 -0.00417 -0.02270 -0.09169
Se4 -0.00031 -0.00089 0.00124
Se5 0.00266 0.00217 -0.00178
Se6 0.00014 0.00070 0.00020
Se7 -0.00069 -0.00052 0.00231
Se8 -0.00066 0.00262 0.00339
Se9 -0.00053 0.00199 0.00217
Se10 -0.01317 0.00081 0.00729
Se11 -0.00274 0.00043 0.00533
Se12 -0.00025 0.00032 0.00148
Se13 -0.00031 0.00083 -0.00027
Se14 -0.00217 -0.00306 -0.00322
Se15 -0.00103 0.00044 0.00028
Se16 0.00004 -0.00101 0.00213
Se17 0.00007 -0.00050 0.00030
Se18 -0.00016 -0.00001 0.00108
Se19 0.00086 0.00291 -0.00257
Se20 -0.00062 0.00022 -0.00026
Se21 -0.00015 -0.00074 -0.00038
Se22 -0.00018 -0.00050 0.00059
Se23 -0.00042 0.00039 -0.00098
Se24 -0.00032 -0.00004 -0.00001
Se25 -0.00016 0.00033 -0.00031
Se26 0.00015 0.00057 -0.00078
Se27 -0.00044 -0.00137 -0.00100
Se28 0.00013 0.00038 -0.00033
Se29 0.00015 0.00017 -0.00056
Se30 -0.00021 -0.00040 0.00089
Se31 -0.00028 -0.00085 -0.00076
Se32 0.00095 0.00079 0.00002
Se33 -0.00018 0.00047 0.00005
Se34 0.00023 -0.00082 0.00126
Se35 0.00047 -0.00093 0.00108
Se36 -0.00013 -0.00085 0.00085
Pb1 -0.00358 -0.00247 0.00193
Pb2 -0.00102 -0.00173 -0.00150
Pb3 0.00031 -0.00001 0.00159
Pb4 0.00011 0.00272 -0.00101

Se3 moved by -0.00050 -0.00148 -0.01492; energy -262549.633462
Si1 0.00024 -0.00270 0.00246
Si2 -0.00046 -0.00042 0.00099
Si3 -0.00040 0.00297 0.00187
Si4 0.00030 0.00184 0.00138
Si5 -0.00122 0.00143 0.00201
Si6 -0.03255 -0.00678 -0.01592
Si7 -0.00042 -0.00070 0.00093
Si8 -0.00022 0.00108 0.00029
Si9 0.00018 -0.00112 0.00078
Si10 0.00029 -0.00061 -0.00033
Si11 0.00006 -0.00058 -0.00025
Si12 0.00051 0.00046 -0.00014
Ti1 0.00120 0.00374 -0.00118
Ti2 0.01588 -0.01589 -0.04542
Ti3 -0.00136 0.00068 -0.00102
Ti4 -0.00056 0.00105 -0.00045
Se1 -0.00172 -0.00457 -0.00490
Se2 -0.00598 -0.00096 -0.01539
Se3 0.00299 0.02456 0.09435
Se4 0.00051 -0.00012 -0.00025
Se5 -0.00271 -0.00211 0.00155
Se6 0.00000 0.00041 -0.00085
Se7 0.00102 0.00159 -0.00312
Se8 0.00020 -0.00169 -0.00453
Se9 0.00107 -0.00019 -0.00157
Se10 0.01343 -0.00053 -0.00868
Se11 0.00238 0.00008 -0.00474
Se12 0.00000 -0.00128 -0.00084
Se13 0.00004 0.00065 -0.00028
Se14 0.00277 0.00184 0.00310
Se15 -0.00071 -0.00129 -0.00058
Se16 -0.00031 0.00015 -0.00061
Se17 -0.00058 0.00054 -0.00050
Se18 0.00079 0.00006 -0.00090
Se19 -0.00043 -0.00229 0.00221
Se20 0.00039 -0.00074 0.00082
Se21 -0.00037 -0.00108 -0.00026
Se22 -0.00015 -0.00059 0.00026
Se23 0.00077 -0.00090 0.00036
Se24 -0.00031 -0.00001 -0.00018
Se25 -0.00003 0.00069 -0.00071
Se26 0.00012 0.00029 -0.00074
Se27 -0.00003 0.00049 0.00051
Se28 0.00012 0.00058 -0.00032
Se29 -0.00003 -0.00027 0.00082
Se30 -0.00018 0.00006 0.00053
Se31 0.00074 0.00082 0.00093
Se32 0.00080 0.00005 0.00027
Se33 -0.00030 0.00082 0.00008
Se34 0.00019 -0.00004 -0.00005
Se35 -0.00021 -0.00053 -0.00054
Se36 -0.00001 -0.00026 -0.00023
Pb1 0.00412 0.00188 -0.00233
Pb2 -0.00001 0.00129 0.00056
Pb3 0.00073 0.00048 -0.00066
Pb4 -0.00058 -0.00234 0.00141

Se4 moved by 0.01500 0.00000 0.00000; energy -262549.633756
Si1 0.03026 -0.00330 -0.04256
Si2 0.01478 0.01305 0.00264
Si3 0.00070 0.00154 0.00522
Si4 -0.00132 0.00166 0.00429
Si5 -0.00010 -0.00017 -0.00003
Si6 -0.00013 0.00056 0.00093
Si7 -0.00078 -0.00120 0.00067
Si8 -0.00118 0.00124 -0.00039
Si9 -0.00003 -0.00119 -0.00017
Si10 0.00086 -0.00036 -0.00161
Si11 0.00012 -0.00054 -0.00035
Si12 0.00054 0.00009 -0.00016
Ti1 0.00050 0.00085 0.00067
Ti2 0.00025 -0.00008 -0.00058
Ti3 -0.00004 0.00025 0.00131
Ti4 -0.00050 -0.00075 0.00020
Se1 -0.00012 0.00009 -0.00052
Se2 -0.00044 -0.00054 0.00002
Se3 0.00035 0.00035 -0.00015
Se4 -0.05713 -0.02081 0.04978
Se5 -0.00003 -0.00005 -0.00039
Se6 0.01086 0.00145 -0.01149
Se7 -0.00461 -0.00034 -0.00495
Se8 0.00076 0.00014 -0.00046
Se9 0.00045 0.00088 -0.00021
Se10 0.00029 0.00004 -0.00128
Se11 -0.00016 0.00014 0.00000
Se12 0.00254 -0.00061 -0.00071
Se13 -0.00029 0.00061 -0.00011
Se14 0.00025 -0.00085 -0.00026
Se15 -0.00087 -0.00064 -0.00018
Se16 -0.00162 -0.00155 0.00078
Se17 0.00001 -0.00064 -0.00066
Se18 0.00545 0.00903 0.00069
Se19 0.00022 0.00054 -0.00033
Se20 -0.00016 -0.00011 0.00019
Se21 -0.00026 -0.00090 -0.00032
Se22 -0.00004 -0.00039 0.00051
Se23 0.00015 -0.00017 -0.00037
Se24 -0.00023 0.00034 0.00017
Se25 0.00005 0.00067 -0.00049
Se26 0.00021 0.00046 -0.00070
Se27 -0.00022 -0.00044 -0.00032
Se28 0.00014 0.00043 -0.00017
Se29 0.00006 0.00008 0.00000
Se30 -0.00028 -0.00017 0.00078
Se31 0.00003 0.00044 -0.00121
Se32 0.00085 0.00048 0.00018
Se33 -0.00022 0.00077 0.00013
Se34 0.00014 0.00008 0.00084
Se35 -0.00028 -0.00053 -0.00070
Se36 0.00017 -0.00012 0.00041
Pb1 0.00047 -0.00011 0.00063
Pb2 -0.00051 -0.00028 0.00016
Pb3 0.00057 0.00025 0.00037
Pb4 -0.00046 0.00033 0.00027

Se4 moved by -0.01500 0.00000 0.00000; energy -262549.633752
Si1 -0.02972 0.00067 0.04212
Si2 -0.01387 -0.01090 -0.00372
Si3 -0.00087 -0.00194 -0.00283
Si4 0.00129 0.00068 -0.00512
Si5 -0.00096 -0.00006 0.00020
Si6 -0.00006 0.00035 -0.00027
Si7 0.00002 -0.00034 0.00075
Si8 0.00035 0.00158 0.00005
Si9 0.00008 -0.00118 0.00098
Si10 -0.00067 0.00080 -0.00078
Si11 0.00007 -0.00037 -0.00032
Si12 0.00051 0.00015 0.00002
Ti1 0.00057 0.00036 -0.00084
Ti2 -0.00003 -0.00074 -0.00169
Ti3 -0.00018 0.00056 0.00096
Ti4 -0.00057 -0.00045 -0.00003
Se1 0.00036 0.00041 -0.00003
Se2 0.00001 -0.00012 0.00036
Se3 0.00013 0.00055 0.00066
Se4 0.05756 0.01895 -0.04812
Se5 -0.00008 0.00015 0.00015
Se6 -0.01066 -0.00027 0.01057
Se7 0.00491 0.00149 0.00417
Se8 -0.00119 0.00070 -0.00075
Se9 0.00007 0.00094 0.00084
Se10 0.00010 0.00029 -0.00013
Se11 -0.00018 0.00036 0.00063
Se12 -0.00281 -0.00036 0.00143
Se13 0.00002 0.00086 -0.00044
Se14 0.00023 -0.00044 0.00013
Se15 -0.00088 -0.00020 -0.00011
Se16 0.00137 0.00072 0.00073
Se17 -0.00053 0.00070 0.00046
Se18 -0.00492 -0.00912 -0.00053
Se19 0.00021 0.00012 -0.00005
Se20 -0.00008 -0.00040 0.00037
Se21 -0.00026 -0.00092 -0.00032
Se22 -0.00030 -0.00070 0.00035
Se23 0.00020 -0.00033 -0.00026
Se24 -0.00040 -0.00038 -0.00036
Se25 -0.00025 0.00035 -0.00052
Se26 0.00006 0.00041 -0.00082
Se27 -0.00025 -0.00047 -0.00018
Se28 0.00011 0.00052 -0.00049
Se29 0.00006 -0.00018 0.00024
Se30 -0.00010 -0.00016 0.00065
Se31 0.00046 -0.00048 0.00138
Se32 0.00089 0.00037 0.00011
Se33 -0.00026 0.00052 0.00000
Se34 0.00028 -0.00094 0.00039
Se35 0.00055 -0.00094 0.00125
Se36 -0.00032 -0.00098 0.00022
Pb1 0.00000 -0.00030 -0.00101
Pb2 -0.00054 -0.00018 -0.00110
Pb3 0.00048 0.00021 0.00058
Pb4 -0.00001 0.00009 0.00010

Se4 moved by 0.00060 0.01499 -0.00001; energy -262549.632918
Si1 0.00045 0.02036 0.00973
Si2 0.01215 0.12253 0.04296
Si3 0.00368 0.00187 0.00693
Si4 0.00245 0.00282 0.00558
Si5 -0.00074 -0.00010 0.00015
Si6 -0.00047 0.00074 0.00098
Si7 -0.00082 -0.00174 0.00056
Si8 -0.00079 0.00059 -0.00021
Si9 -0.00007 -0.00162 -0.00039
Si10 -0.00059 0.00084 -0.00182
Si11 0.00000 -0.00056 -0.00021
Si12 0.00058 -0.00006 -0.00039
Ti1 0.00093 0.00095 0.00081
Ti2 0.00056 0.00024 -0.00017
Ti3 0.00044 0.00003 0.00180
Ti4 -0.00058 -0.00135 0.00023
Se1 -0.00018 -0.00007 -0.00049
Se2 -0.00046 -0.00062 -0.00001
Se3 0.00037 -0.00016 -0.00009
Se4 -0.02125 -0.16619 -0.05166
Se5 -0.00011 -0.00035 -0.00066
Se6 0.00210 -0.00238 -0.00976
Se7 -0.00151 0.00603 0.01226
Se8 0.00141 0.00116 -0.01304
Se9 0.00024 0.00051 -0.00022
Se10 0.00048 -0.00081 -0.00236
Se11 -0.00012 -0.00001 -0.00026
Se12 0.00009 -0.00153 -0.00187
Se13 0.00009 0.00090 0.00010
Se14 0.00082 -0.00180 -0.00035
Se15 -0.00072 -0.00109 -0.00052
Se16 -0.00071 0.00884 -0.00147
Se17 -0.00095 0.00071 0.00201
Se18 0.00563 0.00569 -0.00037
Se19 0.00040 0.00143 -0.00090
Se20 -0.00032 0.00021 -0.00002
Se21 -0.00029 -0.00074 -0.00025
Se22 0.00010 0.00013 0.00065
Se23 0.00004 -0.00001 -0.00043
Se24 -0.00014 0.00037 0.00024
Se25 0.00007 0.00092 -0.00043
Se26 0.00025 0.00042 -0.00073
Se27 -0.00015 -0.00044 -0.00044
Se28 0.00013 0.00065 0.00007
Se29 0.00010 0.00028 -0.00025
Se30 0.00001 -0.00025 0.00088
Se31 -0.00115 0.00051 -0.00193
Se32 0.00081 0.00074 0.00033
Se33 -0.00036 0.00071 0.00002
Se34 0.00086 0.00012 0.00062
Se35 -0.00141 -0.00057 -0.00167
Se36 0.00021 0.00027 0.00021
Pb1 -0.00135 0.00037 0.00405
Pb2 -0.00076 0.00017 0.00232
Pb3 0.00055 0.00009 -0.00035
Pb4 -0.00001 0.00025 0.00022

Se4 moved by -0.00060 -0.01499 0.00001; energy -262549.632888
Si1 0.00004 -0.02317 -0.00878
Si2 -0.01278 -0.12952 -0.04773
Si3 -0.00386 -0.00237 -0.00461
Si4 -0.00251 -0.00045 -0.00638
Si5 -0.00034 -0.00015 -0.00004
Si6 0.00028 0.00016 -0.00033
Si7 0.00006 0.00022 0.00087
Si8 -0.00002 0.00225 -0.00012
Si9 0.00013 -0.00074 0.00119
Si10 0.00074 -0.00035 -0.00057
Si11 0.00018 -0.00034 -0.00046
Si12 0.00047 0.00030 0.00024
Ti1 0.00014 0.00024 -0.00101
Ti2 -0.00035 -0.00106 -0.00211
Ti3 -0.00066 0.00078 0.00047
Ti4 -0.00049 0.00015 -0.00006
Se1 0.00042 0.00058 -0.00006
Se2 0.00003 -0.00004 0.00040
Se3 0.00010 0.00107 0.00060
Se4 0.02328 0.17415 0.05555
Se5 -0.00001 0.00046 0.00042
Se6 -0.00194 0.00345 0.00925
Se7 0.00184 -0.00504 -0.01335
Se8 -0.00184 -0.00029 0.01178
Se9 0.00027 0.00132 0.00089
Se10 -0.00009 0.00115 0.00095
Se11 -0.00023 0.00051 0.00090
Se12 -0.00036 0.00057 0.00255
Se13 -0.00035 0.00057 -0.00065
Se14 -0.00034 0.00053 0.00022
Se15 -0.00102 0.00025 0.00024
Se16 0.00043 -0.00996 0.00307
Se17 0.00045 -0.00069 -0.00220
Se18 -0.00508 -0.00576 0.00051
Se19 0.00004 -0.00077 0.00052
Se20 0.00009 -0.00072 0.00058
Se21 -0.00023 -0.00108 -0.00039
Se22 -0.00044 -0.00122 0.00020
Se23 0.00031 -0.00049 -0.00020
Se24 -0.00049 -0.00042 -0.00043
Se25 -0.00027 0.00009 -0.00058
Se26 0.00002 0.00045 -0.00079
Se27 -0.00032 -0.00046 -0.00006
Se28 0.00012 0.00030 -0.00073
Se29 0.00002 -0.00038 0.00049
Se30 -0.00039 -0.00009 0.00054
Se31 0.00166 -0.00056 0.00216
Se32 0.00093 0.00010 -0.00004
Se33 -0.00012 0.00057 0.00012
Se34 -0.00041 -0.00097 0.00060
Se35 0.00168 -0.00091 0.00222
Se36 -0.00035 -0.00134 0.00040
Pb1 0.00180 -0.00079 -0.00444
Pb2 -0.00028 -0.00063 -0.00329
Pb3 0.00050 0.00038 0.00130
Pb4 -0.00045 0.00017 0.00017

Se4 moved by 0.00050 0.00148 0.01492; energy -262549.632699
Si1 -0.04226 0.00917 0.12536
Si2 0.00607 0.06158 0.04339
Si3 -0.00261 -0.00086 0.00091
Si4 -0.00236 0.00223 0.00026
Si5 -0.00021 -0.00104 -0.00280
Si6 -0.00023 -0.00022 -0.00063
Si7 -0.00020 -0.00092 0.00158
Si8 -0.00082 0.00145 0.00018
Si9 -0.00009 -0.00151 0.00108
Si10 -0.00014 0.00074 -0.00198
Si11 0.00015 -0.00034 -0.00048
Si12 0.00049 0.00009 -0.00016
Ti1 -0.00009 -0.00021 -0.00177
Ti2 -0.00020 -0.00110 -0.00255
Ti3 -0.00048 0.00064 0.00061
Ti4 -0.00061 -0.00038 -0.00034
Se1 0.00067 0.00048 0.00017
Se2 0.00029 0.00015 0.00060
Se3 -0.00005 0.00068 0.00093
Se4 0.04291 -0.07274 -0.19243
Se5 -0.00005 0.00028 0.00039
Se6 0.00106 -0.00147 0.00303
Se7 -0.00528 0.01392 0.01382
Se8 -0.00114 -0.00257 0.00611
Se9 -0.00063 0.00137 0.00153
Se10 0.00066 0.00034 -0.00040
Se11 -0.00020 0.00052 0.00091
Se12 -0.00026 -0.00118 0.00415
Se13 0.00011 0.00103 -0.00042
Se14 0.00004 -0.00005 0.00041
Se15 -0.00051 -0.00036 0.00096
Se16 0.00246 -0.00848 -0.00043
Se17 -0.00086 0.00146 0.00257
Se18 0.00068 -0.00033 -0.00219
Se19 0.00021 -0.00022 0.00028
Se20 0.00006 -0.00051 0.00052
Se21 -0.00028 -0.00082 -0.00019
Se22 -0.00013 -0.00044 0.00010
Se23 0.00028 -0.00033 -0.00017
Se24 -0.00029 0.00012 -0.00036
Se25 -0.00006 0.00063 -0.00079
Se26 0.00006 0.00062 -0.00120
Se27 -0.00030 -0.00044 -0.00007
Se28 0.00016 0.00068 -0.00035
Se29 0.00000 -0.00019 0.00041
Se30 -0.00016 -0.00022 0.00079
Se31 0.00102 -0.00001 0.00031
Se32 0.00087 0.00048 0.00025
Se33 -0.00020 0.00057 0.00016
Se34 0.00051 -0.00070 0.00050
Se35 0.00098 -0.00116 0.00081
Se36 0.00007 -0.00036 0.00068
Pb1 0.00116 -0.00027 -0.00222
Pb2 -0.00069 0.00018 -0.00199
Pb3 0.00050 -0.00014 -0.00010
Pb4 -0.00008 0.00015 0.00021

Se4 moved by -0.00050 -0.00148 -0.01492; energy -262549.632647
Si1 0.04681 -0.01179 -0.13266
Si2 -0.00538 -0.06126 -0.04461
Si3 0.00243 0.00039 0.00145
Si4 0.00232 0.00016 -0.00095
Si5 -0.00085 0.00079 0.00292
Si6 0.00005 0.00112 0.00130
Si7 -0.00057 -0.00062 -0.00016
Si8 -0.00002 0.00137 -0.00051
Si9 0.00014 -0.00086 -0.00029
Si10 0.00031 -0.00027 -0.00047
Si11 0.00004 -0.00056 -0.00019
Si12 0.00056 0.00015 0.00002
Ti1 0.00116 0.00141 0.00159
Ti2 0.00041 0.00028 0.00028
Ti3 0.00026 0.00017 0.00165
Ti4 -0.00046 -0.00082 0.00052
Se1 -0.00043 0.00003 -0.00073
Se2 -0.00072 -0.00080 -0.00022
Se3 0.00052 0.00023 -0.00043
Se4 -0.04669 0.07288 0.20125
Se5 -0.00007 -0.00018 -0.00063
Se6 -0.00090 0.00263 -0.00361
Se7 0.00581 -0.01326 -0.01515
Se8 0.00077 0.00351 -0.00741
Se9 0.00113 0.00045 -0.00086
Se10 -0.00028 0.00000 -0.00103
Se11 -0.00015 -0.00002 -0.00028
Se12 0.00001 0.00020 -0.00347
Se13 -0.00038 0.00044 -0.00013
Se14 0.00044 -0.00123 -0.00054
Se15 -0.00123 -0.00049 -0.00124
Se16 -0.00269 0.00765 0.00193
Se17 0.00036 -0.00140 -0.00271
Se18 0.00001 0.00048 0.00236
Se19 0.00022 0.00087 -0.00067
Se20 -0.00030 0.00000 0.00004
Se21 -0.00024 -0.00100 -0.00045
Se22 -0.00021 -0.00064 0.00075
Se23 0.00007 -0.00018 -0.00046
Se24 -0.00034 -0.00016 0.00017
Se25 -0.00013 0.00039 -0.00022
Se26 0.00021 0.00025 -0.00033
Se27 -0.00018 -0.00046 -0.00043
Se28 0.00009 0.00027 -0.00031
Se29 0.00012 0.00009 -0.00017
Se30 -0.00023 -0.00012 0.00064
Se31 -0.00051 -0.00004 -0.00009
Se32 0.00088 0.00036 0.00004
Se33 -0.00028 0.00071 -0.00003
Se34 -0.00007 -0.00017 0.00072
Se35 -0.00072 -0.00031 -0.00029
Se36 -0.00021 -0.00072 -0.00004
Pb1 -0.00070 -0.00016 0.00183
Pb2 -0.00036 -0.00064 0.00106
Pb3 0.00055 0.00061 0.00106
Pb4 -0.00038 0.00028 0.00017

Se5 moved by 0.01500 0.00000 0.00000; energy -262549.633465
Si1 0.00003 -0.00130 -0.00003
Si2 0.00049 0.00072 -0.00061
Si3 0.00023 0.00059 0.00065
Si4 -0.00018 0.00138 -0.00032
Si5 -0.00190 -0.00050 -0.00078
Si6 0.01510 0.02748 0.00824
Si7 0.00022 -0.00122 0.00088
Si8 -0.00051 0.00130 -0.00020
Si9 -0.00056 -0.00059 0.00071
Si10 0.00016 0.00025 -0.00120
Si11 0.00014 -0.00047 -0.00033
Si12 -0.00024 0.00011 0.00013
Ti1 0.00068 0.00119 0.00012
Ti2 0.02228 -0.02629 0.00771
Ti3 -0.00011 0.00035 0.00106
Ti4 -0.00053 -0.00123 -0.00121
Se1 0.02964 0.00905 0.00121
Se2 0.00892 0.00072 0.00484
Se3 0.01311 0.00945 0.00168
Se4 0.00012 -0.00056 0.00052
Se5 -0.09553 -0.01708 -0.02287
Se6 0.00030 0.00019 -0.00076
Se7 0.00017 0.00060 -0.00042
Se8 -0.00031 0.00037 -0.00022
Se9 0.00266 -0.00088 -0.00269
Se10 0.00011 -0.00240 -0.00158
Se11 0.00189 0.00089 0.00280
Se12 0.00040 -0.00058 0.00036
Se13 0.00016 -0.00132 0.00091
Se14 0.00025 -0.00105 0.00171
Se15 -0.00076 -0.00063 0.00118
Se16 -0.00014 -0.00054 0.00062
Se17 -0.00024 0.00000 -0.00013
Se18 0.00031 0.00003 0.00011
Se19 0.00062 0.00122 -0.00030
Se20 0.00005 -0.00004 0.00040
Se21 0.00074 0.00126 0.00086
Se22 -0.00015 -0.00028 0.00026
Se23 0.00027 0.00002 -0.00014
Se24 -0.00027 -0.00024 0.00021
Se25 -0.00010 0.00055 -0.00057
Se26 0.00052 0.00098 -0.00177
Se27 -0.00029 -0.00046 -0.00016
Se28 0.00024 0.00038 -0.00048
Se29 0.00005 -0.00005 0.00026
Se30 -0.00022 -0.00013 0.00073
Se31 0.00022 -0.00011 0.00040
Se32 0.00047 0.00028 -0.00022
Se33 -0.00023 0.00067 0.00012
Se34 0.00021 -0.00043 0.00058
Se35 0.00016 -0.00075 0.00033
Se36 -0.00004 -0.00055 0.00033
Pb1 0.00008 -0.00335 -0.00006
Pb2 -0.00028 0.00031 -0.00062
Pb3 0.00165 0.00239 -0.00229
Pb4 -0.00006 0.00033 0.00007

Se5 moved by -0.01500 0.00000 0.00000; energy -262549.633460
Si1 0.00077 -0.00154 0.00036
Si2 0.00027 0.00080 -0.00081
Si3 -0.00038 -0.00099 0.00172
Si4 0.00013 0.00099 -0.00047
Si5 0.00083 0.00026 0.00092
Si6 -0.01562 -0.02628 -0.00758
Si7 -0.00099 -0.00031 0.00054
Si8 -0.00031 0.00154 -0.00013
Si9 0.00061 -0.00180 0.00009
Si10 0.00002 0.00021 -0.00119
Si11 0.00005 -0.00044 -0.00033
Si12 0.00130 0.00013 -0.00027
Ti1 0.00051 0.00031 -0.00086
Ti2 -0.02316 0.02694 -0.01086
Ti3 -0.00011 0.00046 0.00121
Ti4 -0.00054 0.00002 0.00138
Se1 -0.02936 -0.00891 -0.00203
Se2 -0.00953 -0.00144 -0.00451
Se3 -0.01257 -0.00836 -0.00109
Se4 0.00007 -0.00046 0.00049
Se5 0.09684 0.01562 0.02424
Se6 -0.00015 0.00091 0.00013
Se7 0.00017 0.00050 -0.00043
Se8 -0.00011 0.00049 -0.00100
Se9 -0.00211 0.00270 0.00335
Se10 0.00025 0.00264 0.00015
Se11 -0.00223 -0.00043 -0.00211
Se12 -0.00065 -0.00037 0.00029
Se13 -0.00043 0.00282 -0.00147
Se14 0.00022 -0.00027 -0.00187
Se15 -0.00096 -0.00019 -0.00147
Se16 -0.00013 -0.00032 0.00090
Se17 -0.00027 0.00005 -0.00007
Se18 0.00032 0.00002 0.00008
Se19 -0.00018 -0.00056 -0.00009
Se20 -0.00029 -0.00046 0.00016
Se21 -0.00126 -0.00309 -0.00150
Se22 -0.00018 -0.00081 0.00059
Se23 0.00007 -0.00051 -0.00049
Se24 -0.00035 0.00019 -0.00040
Se25 -0.00009 0.00047 -0.00044
Se26 -0.00026 -0.00011 0.00025
Se27 -0.00018 -0.00044 -0.00034
Se28 0.00001 0.00057 -0.00018
Se29 0.00007 -0.00005 -0.00001
Se30 -0.00017 -0.00021 0.00069
Se31 0.00029 0.00006 -0.00018
Se32 0.00128 0.00059 0.00051
Se33 -0.00025 0.00061 0.00001
Se34 0.00022 -0.00044 0.00064
Se35 0.00011 -0.00072 0.00022
Se36 -0.00010 -0.00056 0.00029
Pb1 0.00038 0.00289 -0.00032
Pb2 -0.00077 -0.00077 -0.00032
Pb3 -0.00065 -0.00203 0.00330
Pb4 -0.00041 0.00009 0.00032

Se5 moved by 0.00060 0.01499 -0.00001; energy -262549.632771
Si1 0.00065 -0.00059 -0.00039
Si2 0.00055 0.00142 -0.00116
Si3 0.00002 -0.00153 0.00102
Si4 -0.00006 0.00153 -0.00100
Si5 -0.00084 0.00206 -0.00057
Si6 0.03336 0.11231 0.04796
Si7 -0.00019 -0.00204 0.00105
Si8 -0.00057 0.00066 -0.00003
Si9 -0.00019 -0.00189 -0.00016
Si10 0.00017 -0.00006 -0.00104
Si11 0.00009 -0.00067 -0.00016
Si12 -0.00071 0.00049 0.00000
Ti1 0.00244 0.00530 -0.00798
Ti2 -0.02087 0.02741 -0.00409
Ti3 0.00030 -0.00059 0.00084
Ti4 -0.00118 -0.00209 -0.00186
Se1 0.00636 -0.00101 0.00452
Se2 -0.00212 0.00281 -0.00512
Se3 0.00292 0.00323 0.00214
Se4 0.00000 -0.00091 0.00078
Se5 -0.02084 -0.18882 -0.03360
Se6 -0.00028 0.00072 0.00002
Se7 0.00009 0.00026 -0.00016
Se8 -0.00008 0.00013 0.00003
Se9 0.00080 0.00183 0.00009
Se10 0.00110 0.00215 0.00134
Se11 0.00046 0.00074 -0.00434
Se12 0.00003 -0.00100 0.00085
Se13 -0.00093 0.00147 -0.00106
Se14 -0.00827 0.02197 -0.00026
Se15 0.00005 0.00215 0.00611
Se16 -0.00011 -0.00073 0.00099
Se17 -0.00047 0.00017 -0.00029
Se18 0.00012 -0.00006 0.00032
Se19 0.00024 0.00274 -0.00024
Se20 0.00025 0.00045 0.00027
Se21 0.00120 0.00244 0.00150
Se22 -0.00003 0.00007 0.00014
Se23 0.00026 0.00068 0.00018
Se24 -0.00005 0.00041 -0.00036
Se25 0.00003 0.00083 -0.00068
Se26 0.00045 0.00153 -0.00210
Se27 -0.00004 0.00002 -0.00008
Se28 0.00026 0.00049 -0.00008
Se29 0.00006 0.00038 0.00023
Se30 -0.00017 -0.00008 0.00062
Se31 0.00039 -0.00017 0.00027
Se32 0.00029 0.00604 -0.00045
Se33 -0.00028 0.00100 0.00008
Se34 0.00018 -0.00010 0.00037
Se35 0.00029 -0.00071 0.00097
Se36 0.00002 -0.00042 0.00017
Pb1 0.00230 -0.00271 -0.00250
Pb2 0.00036 -0.00056 -0.00090
Pb3 0.00268 0.00115 -0.00295
Pb4 -0.00047 -0.00027 0.00078

Se5 moved by -0.00060 -0.01499 0.00001; energy -262549.632801
Si1 0.00017 -0.00224 0.00072
Si2 0.00022 0.00011 -0.00027
Si3 -0.00021 0.00110 0.00137
Si4 0.00001 0.00083 0.00019
Si5 -0.00017 -0.00233 0.00070
Si6 -0.03120 -0.10548 -0.04336
Si7 -0.00058 0.00053 0.00037
Si8 -0.00024 0.00218 -0.00031
Si9 0.00026 -0.00048 0.00098
Si10 0.00000 0.00051 -0.00135
Si11 0.00009 -0.00024 -0.00050
Si12 0.00179 -0.00029 -0.00013
Ti1 -0.00137 -0.00443 0.00781
Ti2 0.02014 -0.02803 0.00150
Ti3 -0.00051 0.00139 0.00144
Ti4 0.00010 0.00087 0.00204
Se1 -0.00628 0.00164 -0.00510
Se2 0.00181 -0.00332 0.00546
Se3 -0.00249 -0.00244 -0.00163
Se4 0.00020 -0.00010 0.00023
Se5 0.01968 0.18268 0.02955
Se6 0.00042 0.00039 -0.00064
Se7 0.00025 0.00083 -0.00069
Se8 -0.00034 0.00073 -0.00125
Se9 -0.00032 0.00005 0.00062
Se10 -0.00070 -0.00178 -0.00274
Se11 -0.00078 -0.00025 0.00502
Se12 -0.00029 0.00007 -0.00018
Se13 0.00065 0.00000 0.00050
Se14 0.00860 -0.02257 0.00013
Se15 -0.00180 -0.00300 -0.00652
Se16 -0.00016 -0.00013 0.00054
Se17 -0.00003 -0.00013 0.00009
Se18 0.00051 0.00011 -0.00013
Se19 0.00019 -0.00208 -0.00014
Se20 -0.00049 -0.00094 0.00028
Se21 -0.00174 -0.00429 -0.00216
Se22 -0.00031 -0.00117 0.00073
Se23 0.00009 -0.00119 -0.00082
Se24 -0.00058 -0.00046 0.00018
Se25 -0.00023 0.00018 -0.00032
Se26 -0.00018 -0.00068 0.00061
Se27 -0.00043 -0.00091 -0.00042
Se28 -0.00001 0.00046 -0.00059
Se29 0.00006 -0.00047 0.00001
Se30 -0.00022 -0.00026 0.00080
Se31 0.00011 0.00013 -0.00008
Se32 0.00149 -0.00540 0.00075
Se33 -0.00020 0.00028 0.00005
Se34 0.00025 -0.00077 0.00085
Se35 -0.00002 -0.00076 -0.00042
Se36 -0.00017 -0.00069 0.00046
Pb1 -0.00180 0.00234 0.00209
Pb2 -0.00143 0.00007 -0.00005
Pb3 -0.00180 -0.00083 0.00412
Pb4 0.00000 0.00070 -0.00040

Se5 moved by 0.00050 0.00148 0.01492; energy -262549.633453
Si1 0.00212 -0.00021 -0.00109
Si2 0.00064 0.00198 -0.00227
Si3 -0.00169 -0.00713 0.00211
Si4 -0.00014 0.00036 -0.00222
Si5 0.00135 -0.00129 -0.00082
Si6 0.01137 0.05444 0.04287
Si7 -0.00017 -0.00003 0.00022
Si8 -0.00036 0.00195 -0.00064
Si9 0.00001 -0.00033 0.00077
Si10 -0.00029 0.00091 -0.00215
Si11 0.00034 -0.00047 -0.00064
Si12 0.00161 -0.00004 0.00090
Ti1 -0.00259 -0.00693 0.00559
Ti2 0.01384 -0.00688 0.01030
Ti3 0.00050 0.00019 0.00247
Ti4 -0.00070 -0.00087 0.00225
Se1 0.00046 0.00273 -0.00081
Se2 -0.00121 -0.00273 0.00453
Se3 0.00286 0.00527 -0.00170
Se4 -0.00018 -0.00108 0.00110
Se5 -0.02892 -0.05063 -0.09194
Se6 -0.00125 0.00217 0.00193
Se7 -0.00007 -0.00004 0.00030
Se8 0.00036 0.00097 -0.00009
Se9 -0.00222 0.00492 0.00482
Se10 0.00378 0.01418 0.00420
Se11 0.00392 -0.00404 0.00908
Se12 -0.00081 -0.00002 0.00188
Se13 0.00030 -0.00204 0.00198
Se14 0.00164 -0.00106 -0.00413
Se15 0.00046 0.00372 0.00500
Se16 0.00003 -0.00072 0.00176
Se17 0.00011 -0.00033 0.00039
Se18 -0.00009 -0.00005 0.00090
Se19 -0.00018 0.00061 -0.00112
Se20 -0.00056 0.00001 -0.00028
Se21 -0.00124 -0.00313 -0.00187
Se22 -0.00033 -0.00083 0.00079
Se23 -0.00020 0.00020 -0.00083
Se24 -0.00055 -0.00067 0.00052
Se25 -0.00020 0.00018 -0.00020
Se26 0.00013 -0.00017 -0.00007
Se27 -0.00042 -0.00127 -0.00082
Se28 0.00008 0.00018 -0.00065
Se29 0.00019 0.00009 -0.00037
Se30 -0.00020 -0.00031 0.00093
Se31 -0.00024 0.00097 -0.00073
Se32 0.00064 0.00161 -0.00106
Se33 -0.00021 0.00066 -0.00005
Se34 0.00026 -0.00072 0.00140
Se35 0.00046 -0.00071 0.00113
Se36 -0.00017 -0.00084 0.00078
Pb1 -0.00015 -0.00218 0.00119
Pb2 -0.00088 -0.00206 -0.00110
Pb3 -0.00088 -0.00071 0.00639
Pb4 -0.00035 0.00222 -0.00084

Se5 moved by -0.00050 -0.00148 -0.01492; energy -262549.633458
Si1 -0.00129 -0.00262 0.00143
Si2 0.00012 -0.00044 0.00084
Si3 0.00149 0.00663 0.00033
Si4 0.00008 0.00202 0.00142
Si5 -0.00244 0.00107 0.00092
Si6 -0.01079 -0.05117 -0.04156
Si7 -0.00058 -0.00151 0.00120
Si8 -0.00046 0.00088 0.00031
Si9 0.00005 -0.00206 0.00005
Si10 0.00047 -0.00046 -0.00024
Si11 -0.00016 -0.00044 -0.00003
Si12 -0.00056 0.00028 -0.00103
Ti1 0.00432 0.00820 -0.00671
Ti2 -0.01386 0.00618 -0.01242
Ti3 -0.00072 0.00062 -0.00022
Ti4 -0.00037 -0.00032 -0.00209
Se1 -0.00035 -0.00218 0.00035
Se2 0.00093 0.00210 -0.00413
Se3 -0.00241 -0.00437 0.00215
Se4 0.00037 0.00006 -0.00009
Se5 0.02766 0.04812 0.09171
Se6 0.00137 -0.00103 -0.00252
Se7 0.00041 0.00113 -0.00115
Se8 -0.00078 -0.00010 -0.00114
Se9 0.00278 -0.00317 -0.00427
Se10 -0.00334 -0.01353 -0.00543
Se11 -0.00433 0.00469 -0.00862
Se12 0.00057 -0.00092 -0.00122
Se13 -0.00056 0.00343 -0.00246
Se14 -0.00110 -0.00031 0.00399
Se15 -0.00224 -0.00465 -0.00540
Se16 -0.00030 -0.00015 -0.00024
Se17 -0.00062 0.00037 -0.00059
Se18 0.00072 0.00010 -0.00071
Se19 0.00062 0.00003 0.00074
Se20 0.00033 -0.00051 0.00084
Se21 0.00074 0.00133 0.00124
Se22 -0.00001 -0.00025 0.00006
Se23 0.00055 -0.00069 0.00020
Se24 -0.00008 0.00061 -0.00071
Se25 0.00001 0.00084 -0.00082
Se26 0.00014 0.00104 -0.00147
Se27 -0.00005 0.00038 0.00033
Se28 0.00017 0.00077 -0.00001
Se29 -0.00008 -0.00020 0.00062
Se30 -0.00019 -0.00003 0.00050
Se31 0.00074 -0.00100 0.00092
Se32 0.00111 -0.00073 0.00134
Se33 -0.00027 0.00063 0.00019
Se34 0.00016 -0.00015 -0.00019
Se35 -0.00019 -0.00076 -0.00057
Se36 0.00003 -0.00027 -0.00016
Pb1 0.00062 0.00177 -0.00155
Pb2 -0.00014 0.00160 0.00013
Pb3 0.00181 0.00097 -0.00532
Pb4 -0.00010 -0.00181 0.00121

Se6 moved by 0.01500 0.00000 0.00000; energy -262549.632889
Si1 0.10940 0.03990 0.02093
Si2 -0.00012 -0.00022 0.00156
Si3 0.01524 -0.00311 -0.02009
Si4 0.00061 0.00073 0.00036
Si5 -0.00063 0.00005 0.00102
Si6 -0.00235 -0.00028 0.00155
Si7 -0.00070 -0.00147 0.00083
Si8 -0.00050 0.00164 -0.00036
Si9 0.00002 -0.00151 0.00038
Si10 0.00020 0.00029 -0.00160
Si11 0.00004 -0.00046 -0.00026
Si12 0.00053 0.00001 -0.00017
Ti1 0.00043 0.00083 0.00080
Ti2 0.00075 -0.00018 -0.00072
Ti3 0.00002 0.00038 0.00135
Ti4 -0.00054 -0.00084 0.00013
Se1 -0.00005 0.00012 -0.00037
Se2 -0.00042 -0.00039 0.00000
Se3 0.00029 0.00065 0.00030
Se4 0.01079 0.00103 0.00110
Se5 0.00016 -0.00031 -0.00140
Se6 -0.17153 -0.04946 0.00969
Se7 0.00393 0.00503 -0.00098
Se8 0.02968 0.00702 -0.00620
Se9 0.00052 0.00073 -0.00011
Se10 0.00202 0.00101 -0.00515
Se11 -0.00021 0.00011 0.00001
Se12 0.00006 -0.00056 -0.00045
Se13 0.00016 0.00105 -0.00006
Se14 0.00020 -0.00089 -0.00076
Se15 -0.00090 -0.00056 -0.00061
Se16 -0.00023 0.00019 -0.00004
Se17 -0.00034 -0.00021 -0.00017
Se18 0.00015 -0.00029 -0.00021
Se19 0.00026 0.00061 -0.00038
Se20 -0.00017 -0.00012 0.00019
Se21 -0.00024 -0.00090 -0.00032
Se22 0.00001 -0.00022 0.00060
Se23 0.00022 -0.00019 -0.00042
Se24 -0.00022 0.00005 -0.00010
Se25 0.00014 0.00077 -0.00040
Se26 0.00015 0.00062 -0.00085
Se27 -0.00017 -0.00047 -0.00031
Se28 0.00010 0.00057 -0.00025
Se29 0.00009 0.00004 0.00001
Se30 -0.00025 -0.00030 0.00070
Se31 0.00231 0.00050 -0.00121
Se32 0.00085 0.00056 0.00024
Se33 -0.00029 0.00062 -0.00001
Se34 -0.00021 -0.00108 -0.00001
Se35 -0.00014 -0.00047 -0.00004
Se36 0.00044 -0.00042 0.00021
Pb1 0.00068 -0.00046 0.00141
Pb2 -0.00063 -0.00032 0.00022
Pb3 0.00049 0.00031 0.00012
Pb4 -0.00011 0.00027 0.00030

Se6 moved by -0.01500 0.00000 0.00000; energy -262549.632847
Si1 -0.11599 -0.04634 -0.02200
Si2 0.00094 0.00176 -0.00301
Si3 -0.01538 0.00284 0.02162
Si4 -0.00068 0.00165 -0.00115
Si5 -0.00043 -0.00029 -0.00089
Si6 0.00218 0.00121 -0.00090
Si7 -0.00005 -0.00004 0.00060
Si8 -0.00034 0.00121 0.00005
Si9 0.00004 -0.00086 0.00042
Si10 -0.00001 0.00016 -0.00079
Si11 0.00014 -0.00045 -0.00040
Si12 0.00052 0.00023 0.00004
Ti1 0.00064 0.00037 -0.00097
Ti2 -0.00054 -0.00063 -0.00154
Ti3 -0.00023 0.00043 0.00091
Ti4 -0.00054 -0.00036 0.00004
Se1 0.00028 0.00039 -0.00019
Se2 -0.00001 -0.00027 0.00038
Se3 0.00018 0.00024 0.00020
Se4 -0.01074 -0.00215 0.00017
Se5 -0.00029 0.00041 0.00117
Se6 0.17949 0.05412 -0.00810
Se7 -0.00368 -0.00403 0.00013
Se8 -0.03021 -0.00610 0.00467
Se9 0.00000 0.00109 0.00075
Se10 -0.00170 -0.00070 0.00381
Se11 -0.00014 0.00039 0.00063
Se12 -0.00031 -0.00039 0.00111
Se13 -0.00043 0.00042 -0.00049
Se14 0.00028 -0.00040 0.00063
Se15 -0.00085 -0.00028 0.00032
Se16 -0.00004 -0.00106 0.00157
Se17 -0.00017 0.00026 -0.00003
Se18 0.00045 0.00037 0.00038
Se19 0.00018 0.00006 -0.00001
Se20 -0.00007 -0.00038 0.00037
Se21 -0.00028 -0.00092 -0.00032
Se22 -0.00034 -0.00087 0.00025
Se23 0.00013 -0.00031 -0.00021
Se24 -0.00040 -0.00010 -0.00009
Se25 -0.00035 0.00023 -0.00061
Se26 0.00012 0.00024 -0.00067
Se27 -0.00030 -0.00043 -0.00019
Se28 0.00016 0.00038 -0.00041
Se29 0.00003 -0.00015 0.00023
Se30 -0.00014 -0.00004 0.00072
Se31 -0.00188 -0.00056 0.00146
Se32 0.00090 0.00028 0.00005
Se33 -0.00019 0.00066 0.00014
Se34 0.00065 0.00020 0.00120
Se35 0.00042 -0.00100 0.00059
Se36 -0.00055 -0.00068 0.00041
Pb1 -0.00025 0.00004 -0.00177
Pb2 -0.00041 -0.00014 -0.00118
Pb3 0.00056 0.00016 0.00083
Pb4 -0.00036 0.00015 0.00009

Se6 moved by 0.00060 0.01499 -0.00001; energy -262549.633764
Si1 0.04572 0.02930 0.01337
Si2 -0.00009 0.00373 0.00474
Si3 0.00251 0.01170 0.00260
Si4 -0.00020 0.00169 0.00143
Si5 -0.00043 -0.00017 0.00006
Si6 0.00147 0.00318 -0.00188
Si7 -0.00095 -0.00153 0.00034
Si8 0.00002 0.00196 -0.00129
Si9 0.00014 -0.00185 0.00042
Si10 0.00048 0.00040 -0.00088
Si11 -0.00001 -0.00046 -0.00010
Si12 0.00057 -0.00021 -0.00037
Ti1 0.00098 0.00068 -0.00033
Ti2 0.00009 0.00033 -0.00110
Ti3 0.00013 0.00049 0.00186
Ti4 -0.00037 -0.00122 0.00027
Se1 0.00004 0.00005 -0.00034
Se2 -0.00020 -0.00051 0.00026
Se3 -0.00033 -0.00015 0.00048
Se4 0.00137 -0.00343 -0.00129
Se5 -0.00041 0.00021 0.00143
Se6 -0.05804 -0.05428 -0.01276
Se7 0.00874 0.00581 -0.00214
Se8 0.00153 -0.00272 -0.00433
Se9 0.00023 0.00095 0.00031
Se10 -0.00326 -0.00077 0.00891
Se11 -0.00012 0.00014 0.00028
Se12 -0.00025 -0.00050 0.00000
Se13 0.00021 0.00114 -0.00011
Se14 0.00055 -0.00206 0.00018
Se15 -0.00083 -0.00049 0.00004
Se16 0.00011 -0.00041 -0.00007
Se17 -0.00036 0.00001 -0.00033
Se18 -0.00009 0.00334 -0.00290
Se19 0.00021 0.00087 -0.00054
Se20 -0.00025 -0.00006 0.00005
Se21 -0.00020 -0.00070 -0.00027
Se22 -0.00026 -0.00060 0.00091
Se23 0.00022 0.00007 -0.00064
Se24 -0.00014 0.00013 -0.00003
Se25 0.00034 0.00132 -0.00041
Se26 0.00007 0.00099 -0.00088
Se27 -0.00014 -0.00061 -0.00054
Se28 0.00006 0.00066 -0.00014
Se29 0.00007 0.00008 -0.00018
Se30 -0.00022 -0.00033 0.00055
Se31 0.00008 0.00166 -0.01041
Se32 0.00077 0.00079 0.00028
Se33 -0.00028 0.00054 -0.00001
Se34 -0.00028 0.00004 0.00255
Se35 0.00003 -0.00044 -0.00036
Se36 0.00009 -0.00038 0.00025
Pb1 0.00146 0.00177 0.00234
Pb2 -0.00056 -0.00033 0.00014
Pb3 0.00025 -0.00026 0.00013
Pb4 -0.00025 0.00042 0.00042

Se6 moved by -0.00060 -0.01499 0.00001; energy -262549.633747
Si1 -0.04595 -0.03178 -0.01304
Si2 0.00088 -0.00219 -0.00617
Si3 -0.00292 -0.01212 0.00060
Si4 0.00014 0.00068 -0.00223
Si5 -0.00062 -0.00006 0.00007
Si6 -0.00165 -0.00229 0.00249
Si7 0.00018 0.00001 0.00107
Si8 -0.00083 0.00090 0.00094
Si9 -0.00008 -0.00052 0.00039
Si10 -0.00029 0.00005 -0.00151
Si11 0.00020 -0.00045 -0.00056
Si12 0.00049 0.00045 0.00024
Ti1 0.00009 0.00052 0.00015
Ti2 0.00013 -0.00115 -0.00118
Ti3 -0.00035 0.00032 0.00041
Ti4 -0.00070 0.00002 -0.00010
Se1 0.00019 0.00046 -0.00021
Se2 -0.00023 -0.00014 0.00012
Se3 0.00081 0.00106 0.00002
Se4 -0.00123 0.00233 0.00228
Se5 0.00029 -0.00011 -0.00168
Se6 0.05946 0.05533 0.01153
Se7 -0.00858 -0.00487 0.00124
Se8 -0.00178 0.00359 0.00306
Se9 0.00029 0.00088 0.00033
Se10 0.00365 0.00110 -0.01035
Se11 -0.00023 0.00036 0.00035
Se12 0.00000 -0.00045 0.00066
Se13 -0.00048 0.00033 -0.00045
Se14 -0.00007 0.00077 -0.00032
Se15 -0.00092 -0.00035 -0.00032
Se16 -0.00038 -0.00046 0.00160
Se17 -0.00014 0.00004 0.00012
Se18 0.00073 -0.00343 0.00313
Se19 0.00022 -0.00021 0.00015
Se20 0.00002 -0.00044 0.00050
Se21 -0.00032 -0.00112 -0.00037
Se22 -0.00008 -0.00049 -0.00005
Se23 0.00012 -0.00057 0.00001
Se24 -0.00048 -0.00018 -0.00016
Se25 -0.00054 -0.00027 -0.00060
Se26 0.00020 -0.00011 -0.00064
Se27 -0.00033 -0.00030 0.00004
Se28 0.00019 0.00029 -0.00052
Se29 0.00005 -0.00019 0.00043
Se30 -0.00017 -0.00001 0.00087
Se31 0.00045 -0.00170 0.01056
Se32 0.00097 0.00004 0.00000
Se33 -0.00020 0.00074 0.00014
Se34 0.00069 -0.00092 -0.00134
Se35 0.00024 -0.00103 0.00092
Se36 -0.00022 -0.00072 0.00037
Pb1 -0.00100 -0.00219 -0.00271
Pb2 -0.00048 -0.00013 -0.00110
Pb3 0.00079 0.00073 0.00083
Pb4 -0.00022 -0.00001 -0.00003

Se6 moved by 0.00050 0.00148 0.01492; energy -262549.632811
Si1 0.04336 0.01894 0.02838
Si2 -0.00070 0.00681 0.00310
Si3 -0.03069 0.00170 0.12552
Si4 -0.00007 0.00181 -0.00226
Si5 -0.00042 -0.00037 -0.00168
Si6 0.00219 0.00346 -0.00387
Si7 -0.00047 -0.00124 0.00065
Si8 -0.00021 0.00072 -0.00026
Si9 0.00025 -0.00120 0.00142
Si10 -0.00051 0.00014 -0.00115
Si11 0.00017 -0.00050 -0.00087
Si12 0.00050 0.00036 0.00045
Ti1 0.00057 0.00026 -0.00192
Ti2 -0.00093 -0.00085 -0.00257
Ti3 -0.00031 0.00029 0.00015
Ti4 -0.00088 -0.00021 -0.00035
Se1 0.00062 0.00053 0.00013
Se2 0.00021 -0.00033 0.00070
Se3 -0.00044 0.00059 0.00080
Se4 -0.01047 -0.00978 0.00495
Se5 -0.00053 0.00040 0.00217
Se6 -0.00385 -0.01922 -0.18071
Se7 0.00176 0.00054 -0.00262
Se8 0.00876 0.00162 -0.00458
Se9 -0.00025 0.00125 0.00118
Se10 -0.00511 0.00231 0.01425
Se11 -0.00010 0.00042 0.00097
Se12 -0.00017 -0.00035 0.00162
Se13 -0.00032 0.00090 -0.00082
Se14 0.00065 -0.00070 0.00077
Se15 -0.00077 -0.00017 0.00069
Se16 0.00014 -0.00130 0.00126
Se17 -0.00019 0.00006 0.00006
Se18 -0.00009 -0.00252 0.00043
Se19 0.00038 0.00005 0.00004
Se20 0.00007 -0.00039 0.00057
Se21 -0.00025 -0.00092 -0.00031
Se22 -0.00013 -0.00056 0.00033
Se23 0.00004 -0.00063 0.00027
Se24 -0.00025 0.00006 -0.00044
Se25 0.00005 0.00049 -0.00012
Se26 -0.00002 0.00080 -0.00113
Se27 -0.00047 -0.00028 0.00025
Se28 0.00015 0.00059 -0.00068
Se29 0.00008 -0.00018 0.00057
Se30 -0.00012 0.00017 0.00112
Se31 0.00013 -0.00382 0.00854
Se32 0.00100 0.00024 0.00003
Se33 -0.00021 0.00080 0.00030
Se34 -0.00010 0.00195 0.00468
Se35 0.00055 -0.00123 0.00116
Se36 -0.00014 -0.00059 0.00029
Pb1 -0.00223 -0.00090 0.00008
Pb2 -0.00051 -0.00019 -0.00163
Pb3 0.00034 -0.00007 0.00099
Pb4 -0.00005 0.00027 -0.00092

Se6 moved by -0.00050 -0.00148 -0.01492; energy -262549.632784
Si1 -0.04245 -0.02171 -0.02756
Si2 0.00144 -0.00529 -0.00446
Si3 0.03384 -0.00171 -0.13022
Si4 0.00002 0.00056 0.00149
Si5 -0.00063 0.00013 0.00183
Si6 -0.00242 -0.00262 0.00457
Si7 -0.00029 -0.00029 0.00078
Si8 -0.00062 0.00212 -0.00008
Si9 -0.00020 -0.00118 -0.00062
Si10 0.00069 0.00033 -0.00124
Si11 0.00001 -0.00041 0.00020
Si12 0.00055 -0.00012 -0.00059
Ti1 0.00049 0.00094 0.00177
Ti2 0.00116 0.00003 0.00031
Ti3 0.00010 0.00052 0.00212
Ti4 -0.00019 -0.00100 0.00052
Se1 -0.00039 -0.00002 -0.00068
Se2 -0.00065 -0.00033 -0.00032
Se3 0.00092 0.00032 -0.00030
Se4 0.01058 0.00873 -0.00390
Se5 0.00041 -0.00031 -0.00247
Se6 0.00038 0.01984 0.18707
Se7 -0.00137 0.00060 0.00176
Se8 -0.00912 -0.00070 0.00337
Se9 0.00077 0.00057 -0.00055
Se10 0.00565 -0.00214 -0.01608
Se11 -0.00024 0.00008 -0.00035
Se12 -0.00008 -0.00060 -0.00097
Se13 0.00005 0.00057 0.00027
Se14 -0.00017 -0.00057 -0.00091
Se15 -0.00097 -0.00067 -0.00099
Se16 -0.00040 0.00045 0.00025
Se17 -0.00032 -0.00003 -0.00027
Se18 0.00072 0.00258 -0.00029
Se19 0.00005 0.00061 -0.00043
Se20 -0.00031 -0.00012 -0.00002
Se21 -0.00027 -0.00090 -0.00033
Se22 -0.00020 -0.00054 0.00053
Se23 0.00031 0.00013 -0.00090
Se24 -0.00037 -0.00011 0.00026
Se25 -0.00025 0.00052 -0.00088
Se26 0.00029 0.00006 -0.00039
Se27 -0.00001 -0.00062 -0.00075
Se28 0.00010 0.00036 0.00003
Se29 0.00004 0.00008 -0.00033
Se30 -0.00027 -0.00051 0.00031
Se31 0.00046 0.00386 -0.00848
Se32 0.00075 0.00060 0.00026
Se33 -0.00027 0.00049 -0.00017
Se34 0.00051 -0.00274 -0.00335
Se35 -0.00028 -0.00023 -0.00062
Se36 0.00000 -0.00053 0.00033
Pb1 0.00272 0.00046 -0.00047
Pb2 -0.00053 -0.00028 0.00069
Pb3 0.00071 0.00054 -0.00005
Pb4 -0.00041 0.00016 0.00130

Se7 moved by 0.01500 0.00000 0.00000; energy -262549.633748
Si1 0.01484 0.01047 0.00173
Si2 0.02905 -0.00220 -0.04270
Si3 -0.00128 0.00096 0.00531
Si4 0.00124 0.00199 0.00367
Si5 -0.00063 -0.00004 0.00081
Si6 0.00092 0.00048 -0.00034
Si7 -0.00029 -0.00113 0.00091
Si8 -0.00063 0.00121 -0.00022
Si9 -0.00064 -0.00065 -0.00013
Si10 0.00006 0.00025 -0.00170
Si11 0.00007 -0.00049 -0.00034
Si12 0.00050 0.00017 -0.00005
Ti1 0.00078 0.00097 0.00060
Ti2 -0.00007 -0.00026 -0.00025
Ti3 0.00005 0.00033 0.00133
Ti4 -0.00046 -0.00063 0.00028
Se1 -0.00012 0.00014 -0.00050
Se2 -0.00049 -0.00053 -0.00015
Se3 0.00038 0.00052 -0.00061
Se4 -0.00463 -0.00202 -0.00479
Se5 -0.00006 -0.00003 -0.00035
Se6 0.00392 0.00913 0.00030
Se7 -0.05837 -0.01840 0.04962
Se8 -0.00186 -0.00109 -0.00019
Se9 0.00041 0.00076 -0.00012
Se10 0.00570 -0.00023 -0.00139
Se11 -0.00013 0.00020 -0.00005
Se12 -0.00004 -0.00052 -0.00030
Se13 0.00004 0.00117 0.00036
Se14 0.00019 -0.00083 0.00007
Se15 -0.00086 -0.00064 -0.00040
Se16 0.00100 -0.00028 0.00048
Se17 -0.00006 -0.00022 -0.00003
Se18 0.01079 0.00154 -0.01036
Se19 0.00019 0.00046 -0.00033
Se20 -0.00019 -0.00015 0.00018
Se21 -0.00023 -0.00093 -0.00034
Se22 -0.00009 -0.00039 0.00050
Se23 0.00014 -0.00021 -0.00040
Se24 -0.00029 -0.00009 0.00002
Se25 0.00003 0.00077 -0.00049
Se26 0.00012 0.00072 -0.00091
Se27 -0.00022 -0.00042 -0.00027
Se28 0.00025 0.00034 -0.00022
Se29 0.00007 0.00009 -0.00005
Se30 -0.00020 -0.00023 0.00082
Se31 -0.00014 0.00005 -0.00066
Se32 0.00081 0.00038 0.00006
Se33 -0.00028 0.00066 0.00004
Se34 0.00017 -0.00035 0.00077
Se35 -0.00005 -0.00018 -0.00078
Se36 0.00010 -0.00066 0.00035
Pb1 0.00022 -0.00025 0.00012
Pb2 -0.00035 -0.00026 0.00049
Pb3 0.00083 0.00026 0.00042
Pb4 -0.00019 0.00028 0.00022

Se7 moved by -0.01500 0.00000 0.00000; energy -262549.633743
Si1 -0.01420 -0.01396 -0.00173
Si2 -0.02805 0.00354 0.04211
Si3 0.00109 -0.00136 -0.00288
Si4 -0.00131 0.00032 -0.00447
Si5 -0.00042 -0.00019 -0.00068
Si6 -0.00109 0.00043 0.00094
Si7 -0.00048 -0.00039 0.00050
Si8 -0.00018 0.00163 -0.00012
Si9 0.00071 -0.00172 0.00095
Si10 0.00012 0.00021 -0.00069
Si11 0.00011 -0.00041 -0.00033
Si12 0.00055 0.00007 -0.00009
Ti1 0.00029 0.00022 -0.00078
Ti2 0.00028 -0.00055 -0.00202
Ti3 -0.00027 0.00049 0.00094
Ti4 -0.00062 -0.00057 -0.00010
Se1 0.00035 0.00036 -0.00005
Se2 0.00006 -0.00013 0.00054
Se3 0.00008 0.00039 0.00112
Se4 0.00489 0.00097 0.00575
Se5 -0.00006 0.00013 0.00011
Se6 -0.00369 -0.00790 -0.00090
Se7 0.05857 0.02030 -0.05114
Se8 0.00141 0.00192 -0.00102
Se9 0.00011 0.00107 0.00076
Se10 -0.00530 0.00061 -0.00015
Se11 -0.00021 0.00030 0.00068
Se12 -0.00021 -0.00042 0.00096
Se13 -0.00033 0.00029 -0.00093
Se14 0.00029 -0.00046 -0.00020
Se15 -0.00089 -0.00020 0.00012
Se16 -0.00125 -0.00056 0.00105
Se17 -0.00044 0.00025 -0.00018
Se18 -0.01018 -0.00154 0.01086
Se19 0.00025 0.00019 -0.00005
Se20 -0.00004 -0.00036 0.00037
Se21 -0.00029 -0.00090 -0.00030
Se22 -0.00025 -0.00071 0.00036
Se23 0.00021 -0.00029 -0.00024
Se24 -0.00033 0.00004 -0.00020
Se25 -0.00023 0.00024 -0.00051
Se26 0.00016 0.00015 -0.00060
Se27 -0.00026 -0.00048 -0.00023
Se28 0.00000 0.00061 -0.00044
Se29 0.00004 -0.00020 0.00030
Se30 -0.00019 -0.00011 0.00060
Se31 0.00065 -0.00010 0.00086
Se32 0.00094 0.00046 0.00023
Se33 -0.00020 0.00062 0.00010
Se34 0.00026 -0.00052 0.00045
Se35 0.00033 -0.00130 0.00136
Se36 -0.00024 -0.00046 0.00028
Pb1 0.00024 -0.00018 -0.00052
Pb2 -0.00070 -0.00021 -0.00146
Pb3 0.00020 0.00021 0.00054
Pb4 -0.00027 0.00015 0.00017

Se7 moved by 0.00060 0.01499 -0.00001; energy -262549.632843
Si1 0.01211 0.13069 0.04855
Si2 0.00081 0.02364 0.00773
Si3 0.00251 0.00225 0.00695
Si4 0.00393 0.00216 0.00476
Si5 -0.00071 0.00006 0.00066
Si6 -0.00023 0.00059 0.00034
Si7 -0.00071 -0.00168 0.00073
Si8 -0.00094 0.00046 -0.00025
Si9 0.00018 -0.00156 0.00046
Si10 0.00002 -0.00049 -0.00163
Si11 0.00011 -0.00087 -0.00083
Si12 0.00054 -0.00004 0.00000
Ti1 0.00091 0.00130 0.00100
Ti2 0.00046 0.00007 -0.00028
Ti3 0.00015 -0.00026 0.00143
Ti4 -0.00054 -0.00106 0.00052
Se1 -0.00017 -0.00007 -0.00051
Se2 -0.00056 -0.00087 0.00002
Se3 0.00020 0.00010 -0.00083
Se4 -0.00100 0.00506 0.01354
Se5 -0.00001 -0.00025 -0.00069
Se6 0.00480 0.00612 -0.00096
Se7 -0.02251 -0.18019 -0.05401
Se8 -0.00101 0.01062 -0.00340
Se9 0.00033 0.00042 -0.00032
Se10 0.00074 -0.00095 -0.00338
Se11 -0.00013 -0.00009 -0.00023
Se12 0.00016 -0.00107 -0.00120
Se13 0.00127 0.00194 0.00054
Se14 0.00042 -0.00137 -0.00037
Se15 -0.00037 -0.00149 -0.00059
Se16 0.00138 0.00120 -0.01207
Se17 -0.00034 0.00085 0.00061
Se18 0.00181 -0.00211 -0.00851
Se19 0.00029 0.00097 -0.00057
Se20 -0.00029 0.00033 -0.00004
Se21 -0.00021 -0.00090 -0.00048
Se22 0.00000 -0.00008 0.00056
Se23 0.00003 -0.00003 -0.00049
Se24 -0.00009 0.00001 -0.00015
Se25 0.00006 0.00119 -0.00047
Se26 0.00018 0.00266 -0.00098
Se27 -0.00025 -0.00031 -0.00022
Se28 0.00019 0.00080 -0.00019
Se29 0.00033 0.00056 -0.00025
Se30 -0.00011 0.00018 0.00119
Se31 -0.00129 -0.00007 -0.00185
Se32 0.00084 0.00068 0.00026
Se33 -0.00032 0.00107 0.00027
Se34 0.00023 -0.00029 0.00079
Se35 -0.00120 0.00005 -0.00143
Se36 0.00026 -0.00063 0.00029
Pb1 -0.00017 0.00058 0.00258
Pb2 -0.00200 -0.00033 0.00373
Pb3 0.00024 0.00022 0.00027
Pb4 -0.00036 0.00019 -0.00058

Se7 moved by -0.00060 -0.01499 0.00001; energy -262549.632872
Si1 -0.00998 -0.12486 -0.04482
Si2 0.00030 -0.02211 -0.00976
Si3 -0.00269 -0.00270 -0.00455
Si4 -0.00398 0.00025 -0.00547
Si5 -0.00035 -0.00029 -0.00050
Si6 0.00007 0.00032 0.00034
Si7 -0.00005 0.00013 0.00070
Si8 0.00012 0.00237 -0.00009
Si9 -0.00015 -0.00082 0.00032
Si10 0.00016 0.00094 -0.00077
Si11 0.00008 -0.00004 0.00017
Si12 0.00051 0.00028 -0.00014
Ti1 0.00017 -0.00008 -0.00115
Ti2 -0.00025 -0.00087 -0.00196
Ti3 -0.00037 0.00107 0.00084
Ti4 -0.00053 -0.00014 -0.00034
Se1 0.00040 0.00057 -0.00005
Se2 0.00012 0.00021 0.00035
Se3 0.00029 0.00080 0.00129
Se4 0.00120 -0.00596 -0.01228
Se5 -0.00011 0.00034 0.00044
Se6 -0.00457 -0.00489 0.00039
Se7 0.02106 0.17219 0.05028
Se8 0.00059 -0.00948 0.00211
Se9 0.00019 0.00139 0.00095
Se10 -0.00031 0.00128 0.00193
Se11 -0.00022 0.00058 0.00085
Se12 -0.00041 0.00012 0.00183
Se13 -0.00158 -0.00050 -0.00112
Se14 0.00006 0.00008 0.00023
Se15 -0.00138 0.00064 0.00029
Se16 -0.00163 -0.00207 0.01361
Se17 -0.00016 -0.00081 -0.00082
Se18 -0.00121 0.00219 0.00855
Se19 0.00014 -0.00031 0.00019
Se20 0.00005 -0.00083 0.00059
Se21 -0.00031 -0.00092 -0.00015
Se22 -0.00033 -0.00101 0.00030
Se23 0.00031 -0.00047 -0.00014
Se24 -0.00054 -0.00005 -0.00003
Se25 -0.00026 -0.00018 -0.00053
Se26 0.00010 -0.00188 -0.00054
Se27 -0.00022 -0.00059 -0.00028
Se28 0.00006 0.00014 -0.00046
Se29 -0.00021 -0.00066 0.00049
Se30 -0.00028 -0.00052 0.00024
Se31 0.00180 0.00003 0.00205
Se32 0.00091 0.00016 0.00002
Se33 -0.00016 0.00021 -0.00013
Se34 0.00019 -0.00058 0.00043
Se35 0.00145 -0.00151 0.00195
Se36 -0.00040 -0.00049 0.00032
Pb1 0.00063 -0.00100 -0.00295
Pb2 0.00096 -0.00013 -0.00466
Pb3 0.00082 0.00024 0.00067
Pb4 -0.00010 0.00023 0.00097

Se7 moved by 0.00050 0.00148 0.01492; energy -262549.632650
Si1 0.00370 0.06094 0.04426
Si2 -0.04588 0.01275 0.12982
Si3 -0.00232 0.00092 0.00229
Si4 -0.00246 0.00053 -0.00108
Si5 -0.00058 -0.00064 -0.00102
Si6 0.00019 -0.00084 -0.00266
Si7 -0.00028 -0.00092 0.00146
Si8 -0.00063 0.00105 0.00045
Si9 -0.00035 -0.00118 0.00070
Si10 0.00012 -0.00069 -0.00031
Si11 0.00017 -0.00055 -0.00053
Si12 0.00056 0.00007 -0.00029
Ti1 0.00013 -0.00005 -0.00158
Ti2 -0.00054 -0.00111 -0.00285
Ti3 -0.00051 0.00040 0.00053
Ti4 -0.00069 -0.00050 -0.00044
Se1 0.00060 0.00062 0.00007
Se2 0.00035 -0.00012 0.00069
Se3 -0.00101 0.00056 0.00283
Se4 -0.00478 0.01314 0.01520
Se5 -0.00005 0.00029 0.00051
Se6 0.00007 -0.00036 -0.00235
Se7 0.04836 -0.07204 -0.20106
Se8 0.00254 -0.00758 -0.00174
Se9 -0.00002 0.00122 0.00107
Se10 -0.00010 -0.00098 0.00425
Se11 -0.00014 0.00045 0.00088
Se12 0.00031 -0.00024 0.00073
Se13 0.00035 0.00099 -0.00006
Se14 0.00075 -0.00060 0.00104
Se15 -0.00106 0.00013 0.00043
Se16 -0.00133 -0.00413 0.00759
Se17 -0.00051 0.00133 0.00059
Se18 0.00193 -0.00198 0.00378
Se19 0.00032 0.00004 0.00012
Se20 0.00013 -0.00042 0.00058
Se21 -0.00032 -0.00089 -0.00014
Se22 -0.00008 -0.00037 0.00009
Se23 0.00027 -0.00028 -0.00009
Se24 -0.00028 -0.00003 -0.00023
Se25 0.00000 0.00079 -0.00084
Se26 0.00012 0.00073 -0.00116
Se27 -0.00033 -0.00039 -0.00008
Se28 0.00019 0.00064 -0.00028
Se29 -0.00008 -0.00027 0.00048
Se30 -0.00014 0.00017 0.00068
Se31 0.00096 -0.00048 0.00051
Se32 0.00090 0.00046 0.00025
Se33 -0.00013 0.00083 0.00035
Se34 0.00022 -0.00045 0.00029
Se35 0.00097 -0.00083 0.00062
Se36 0.00014 -0.00009 0.00016
Pb1 0.00005 0.00016 -0.00162
Pb2 0.00023 -0.00017 -0.00262
Pb3 0.00051 -0.00004 0.00018
Pb4 -0.00054 0.00001 -0.00045

Se7 moved by -0.00050 -0.00148 -0.01492; energy -262549.632699
Si1 -0.00275 -0.06254 -0.04417
Si2 0.04292 -0.01147 -0.12373
Si3 0.00212 -0.00139 -0.00002
Si4 0.00241 0.00185 0.00032
Si5 -0.00048 0.00041 0.00116
Si6 -0.00037 0.00176 0.00334
Si7 -0.00049 -0.00058 -0.00008
Si8 -0.00018 0.00179 -0.00079
Si9 0.00043 -0.00118 0.00011
Si10 0.00006 0.00114 -0.00208
Si11 0.00001 -0.00036 -0.00013
Si12 0.00049 0.00016 0.00016
Ti1 0.00094 0.00126 0.00141
Ti2 0.00077 0.00030 0.00059
Ti3 0.00029 0.00041 0.00174
Ti4 -0.00038 -0.00070 0.00062
Se1 -0.00037 -0.00012 -0.00063
Se2 -0.00079 -0.00054 -0.00031
Se3 0.00152 0.00036 -0.00240
Se4 0.00479 -0.01374 -0.01375
Se5 -0.00007 -0.00018 -0.00076
Se6 0.00002 0.00137 0.00175
Se7 -0.04413 0.07196 0.19255
Se8 -0.00299 0.00838 0.00056
Se9 0.00054 0.00060 -0.00044
Se10 0.00048 0.00137 -0.00569
Se11 -0.00021 0.00005 -0.00025
Se12 -0.00056 -0.00071 -0.00007
Se13 -0.00063 0.00047 -0.00050
Se14 -0.00028 -0.00067 -0.00118
Se15 -0.00069 -0.00097 -0.00072
Se16 0.00100 0.00320 -0.00599
Se17 0.00001 -0.00129 -0.00080
Se18 -0.00131 0.00198 -0.00364
Se19 0.00011 0.00061 -0.00050
Se20 -0.00037 -0.00008 -0.00002
Se21 -0.00020 -0.00094 -0.00050
Se22 -0.00026 -0.00073 0.00077
Se23 0.00007 -0.00023 -0.00055
Se24 -0.00035 -0.00002 0.00004
Se25 -0.00020 0.00020 -0.00015
Se26 0.00016 0.00012 -0.00034
Se27 -0.00014 -0.00051 -0.00042
Se28 0.00006 0.00030 -0.00039
Se29 0.00020 0.00017 -0.00024
Se30 -0.00024 -0.00051 0.00074
Se31 -0.00044 0.00045 -0.00028
Se32 0.00085 0.00037 0.00003
Se33 -0.00035 0.00046 -0.00022
Se34 0.00020 -0.00043 0.00093
Se35 -0.00071 -0.00063 -0.00008
Se36 -0.00029 -0.00102 0.00047
Pb1 0.00043 -0.00059 0.00121
Pb2 -0.00127 -0.00029 0.00168
Pb3 0.00053 0.00051 0.00080
Pb4 0.00008 0.00041 0.00083

Se8 moved by 0.01500 0.00000 0.00000; energy -262549.632917
Si1 0.02494 -0.02626 0.01405
Si2 0.00129 -0.00034 -0.00234
Si3 0.09107 0.02848 0.01370
Si4 -0.00026 0.00114 -0.00073
Si5 -0.00045 -0.00018 -0.00017
Si6 0.00084 -0.00014 -0.00202
Si7 -0.00024 -0.00118 0.00063
Si8 -0.00058 0.00110 -0.00056
Si9 0.00014 -0.00123 0.00082
Si10 0.00005 0.00026 -0.00188
Si11 0.00011 -0.00043 -0.00050
Si12 0.00044 0.00003 -0.00004
Ti1 0.00042 0.00050 -0.00062
Ti2 -0.00058 -0.00097 -0.00175
Ti3 -0.00010 0.00039 0.00114
Ti4 -0.00055 -0.00076 -0.00016
Se1 0.00025 0.00048 -0.00018
Se2 -0.00011 -0.00032 0.00037
Se3 -0.00033 0.00063 -0.00016
Se4 0.00105 0.00108 -0.00062
Se5 -0.00015 0.00018 0.00043
Se6 0.03002 0.00096 0.00773
Se7 -0.00147 -0.00018 0.00247
Se8 -0.16757 -0.00311 -0.03750
Se9 0.00023 0.00103 0.00054
Se10 0.00502 0.00417 0.00202
Se11 -0.00013 0.00031 0.00048
Se12 -0.00013 -0.00034 0.00051
Se13 -0.00029 0.00079 -0.00050
Se14 0.00051 -0.00040 0.00042
Se15 -0.00087 -0.00028 0.00003
Se16 -0.00012 -0.00051 0.00137
Se17 -0.00016 -0.00003 0.00008
Se18 0.00022 0.00028 0.00036
Se19 0.00053 0.00086 -0.00061
Se20 -0.00009 -0.00020 0.00035
Se21 -0.00019 -0.00097 -0.00025
Se22 -0.00021 -0.00053 0.00044
Se23 0.00021 -0.00008 -0.00047
Se24 -0.00016 0.00017 -0.00021
Se25 -0.00016 0.00114 -0.00028
Se26 0.00009 0.00046 -0.00084
Se27 -0.00028 -0.00047 -0.00023
Se28 0.00013 0.00046 -0.00044
Se29 0.00005 -0.00009 0.00018
Se30 -0.00019 -0.00013 0.00088
Se31 0.01619 -0.00209 0.00419
Se32 0.00087 0.00046 0.00016
Se33 -0.00023 0.00063 0.00014
Se34 0.00018 -0.00053 0.00062
Se35 0.00025 -0.00078 0.00044
Se36 -0.00049 -0.00102 0.00005
Pb1 0.00119 -0.00237 -0.00128
Pb2 -0.00046 -0.00035 -0.00082
Pb3 0.00051 -0.00004 0.00069
Pb4 -0.00023 0.00031 -0.00010

Se8 moved by -0.01500 0.00000 0.00000; energy -262549.632887
Si1 -0.02403 0.02254 -0.01287
Si2 -0.00054 0.00190 0.00091
Si3 -0.09826 -0.03124 -0.01271
Si4 0.00022 0.00123 -0.00008
Si5 -0.00060 -0.00005 0.00031
Si6 -0.00107 0.00103 0.00278
Si7 -0.00051 -0.00036 0.00080
Si8 -0.00022 0.00174 0.00022
Si9 -0.00009 -0.00114 -0.00002
Si10 0.00012 0.00017 -0.00051
Si11 0.00008 -0.00048 -0.00017
Si12 0.00062 0.00020 -0.00009
Ti1 0.00064 0.00070 0.00046
Ti2 0.00080 0.00016 -0.00052
Ti3 -0.00014 0.00043 0.00112
Ti4 -0.00051 -0.00042 0.00034
Se1 -0.00001 0.00003 -0.00038
Se2 -0.00032 -0.00034 0.00001
Se3 0.00081 0.00030 0.00070
Se4 -0.00091 -0.00210 0.00167
Se5 0.00004 -0.00008 -0.00070
Se6 -0.02988 0.00003 -0.00814
Se7 0.00180 0.00128 -0.00336
Se8 0.17445 0.00717 0.03702
Se9 0.00029 0.00079 0.00010
Se10 -0.00470 -0.00396 -0.00355
Se11 -0.00022 0.00019 0.00015
Se12 -0.00013 -0.00061 0.00015
Se13 0.00002 0.00068 -0.00005
Se14 -0.00007 -0.00084 -0.00057
Se15 -0.00087 -0.00056 -0.00031
Se16 -0.00015 -0.00035 0.00015
Se17 -0.00035 0.00008 -0.00028
Se18 0.00040 -0.00023 -0.00017
Se19 -0.00012 -0.00024 0.00025
Se20 -0.00014 -0.00031 0.00021
Se21 -0.00033 -0.00086 -0.00039
Se22 -0.00012 -0.00056 0.00042
Se23 0.00014 -0.00042 -0.00016
Se24 -0.00047 -0.00022 0.00002
Se25 -0.00003 -0.00013 -0.00073
Se26 0.00018 0.00041 -0.00068
Se27 -0.00020 -0.00043 -0.00027
Se28 0.00012 0.00048 -0.00022
Se29 0.00006 -0.00002 0.00007
Se30 -0.00019 -0.00021 0.00054
Se31 -0.01593 0.00223 -0.00424
Se32 0.00087 0.00037 0.00013
Se33 -0.00025 0.00066 -0.00001
Se34 0.00025 -0.00034 0.00060
Se35 0.00002 -0.00069 0.00011
Se36 0.00036 -0.00009 0.00054
Pb1 -0.00064 0.00196 0.00078
Pb2 -0.00059 -0.00011 -0.00013
Pb3 0.00053 0.00052 0.00027
Pb4 -0.00023 0.00011 0.00048

Se8 moved by 0.00060 0.01499 -0.00001; energy -262549.633296
Si1 -0.02244 0.06878 -0.04784
Si2 -0.00275 0.00127 0.00413
Si3 0.03751 0.02980 0.00360
Si4 0.00086 0.00117 0.00115
Si5 -0.00056 0.00002 0.00090
Si6 0.00095 0.00148 -0.00440
Si7 -0.00022 -0.00108 0.00116
Si8 -0.00087 0.00119 0.00019
Si9 -0.00037 -0.00166 0.00015
Si10 0.00043 0.00114 -0.00137
Si11 0.00003 -0.00033 -0.00017
Si12 0.00069 -0.00020 -0.00079
Ti1 0.00100 0.00097 0.00046
Ti2 0.00071 0.00109 -0.00082
Ti3 0.00092 0.00003 0.00221
Ti4 -0.00076 -0.00193 -0.00012
Se1 -0.00018 -0.00005 -0.00048
Se2 -0.00025 -0.00084 0.00018
Se3 -0.00075 0.00011 0.00246
Se4 -0.00014 0.00030 -0.00264
Se5 -0.00012 -0.00024 0.00047
Se6 0.00787 -0.00285 0.00128
Se7 -0.00136 0.01046 -0.00922
Se8 -0.01280 -0.11807 0.05091
Se9 0.00048 0.00081 -0.00013
Se10 0.00680 0.00420 0.00375
Se11 -0.00022 -0.00002 0.00014
Se12 -0.00020 -0.00056 -0.00049
Se13 0.00010 0.00083 -0.00003
Se14 0.00227 -0.00362 0.00043
Se15 -0.00081 -0.00067 -0.00044
Se16 -0.00018 0.00060 -0.00178
Se17 -0.00028 -0.00024 -0.00023
Se18 0.00089 0.00001 -0.00074
Se19 0.00057 0.00238 -0.00145
Se20 -0.00038 0.00022 0.00000
Se21 -0.00036 -0.00055 -0.00004
Se22 -0.00009 -0.00041 0.00040
Se23 0.00000 0.00003 -0.00019
Se24 -0.00021 0.00006 -0.00002
Se25 0.00042 0.00106 -0.00083
Se26 0.00023 0.00073 -0.00082
Se27 -0.00021 -0.00061 -0.00062
Se28 0.00011 0.00066 0.00014
Se29 0.00006 0.00028 -0.00019
Se30 -0.00032 -0.00033 0.00105
Se31 -0.01155 0.00107 -0.00861
Se32 0.00082 0.00097 0.00050
Se33 -0.00032 0.00052 0.00002
Se34 0.00011 -0.00034 0.00047
Se35 -0.00044 -0.00033 -0.00049
Se36 -0.00073 -0.00007 0.00264
Pb1 -0.00332 0.00312 0.00505
Pb2 -0.00084 -0.00055 0.00107
Pb3 0.00040 -0.00042 -0.00046
Pb4 -0.00022 0.00061 0.00050

Se8 moved by -0.00060 -0.01499 0.00001; energy -262549.633276
Si1 0.02488 -0.07320 0.05079
Si2 0.00352 0.00024 -0.00560
Si3 -0.03807 -0.02974 -0.00110
Si4 -0.00091 0.00120 -0.00195
Si5 -0.00049 -0.00026 -0.00076
Si6 -0.00116 -0.00057 0.00503
Si7 -0.00054 -0.00043 0.00027
Si8 0.00005 0.00164 -0.00051
Si9 0.00042 -0.00071 0.00065
Si10 -0.00024 -0.00067 -0.00101
Si11 0.00016 -0.00057 -0.00050
Si12 0.00037 0.00043 0.00064
Ti1 0.00006 0.00023 -0.00063
Ti2 -0.00049 -0.00190 -0.00146
Ti3 -0.00114 0.00079 0.00005
Ti4 -0.00031 0.00073 0.00029
Se1 0.00041 0.00055 -0.00008
Se2 -0.00018 0.00018 0.00021
Se3 0.00123 0.00077 -0.00197
Se4 0.00035 -0.00131 0.00370
Se5 0.00000 0.00034 -0.00071
Se6 -0.00763 0.00394 -0.00193
Se7 0.00177 -0.00969 0.00850
Se8 0.01107 0.12044 -0.05506
Se9 0.00004 0.00101 0.00077
Se10 -0.00650 -0.00392 -0.00522
Se11 -0.00013 0.00051 0.00050
Se12 -0.00005 -0.00039 0.00115
Se13 -0.00037 0.00064 -0.00052
Se14 -0.00177 0.00231 -0.00056
Se15 -0.00094 -0.00017 0.00016
Se16 -0.00009 -0.00146 0.00332
Se17 -0.00023 0.00029 0.00002
Se18 -0.00027 0.00004 0.00093
Se19 -0.00014 -0.00173 0.00107
Se20 0.00014 -0.00072 0.00056
Se21 -0.00016 -0.00128 -0.00059
Se22 -0.00025 -0.00069 0.00045
Se23 0.00035 -0.00054 -0.00044
Se24 -0.00041 -0.00011 -0.00017
Se25 -0.00059 -0.00004 -0.00018
Se26 0.00004 0.00013 -0.00070
Se27 -0.00026 -0.00030 0.00012
Se28 0.00015 0.00030 -0.00080
Se29 0.00005 -0.00038 0.00044
Se30 -0.00007 -0.00001 0.00038
Se31 0.01207 -0.00121 0.00877
Se32 0.00092 -0.00013 -0.00021
Se33 -0.00016 0.00076 0.00011
Se34 0.00031 -0.00053 0.00075
Se35 0.00071 -0.00114 0.00104
Se36 0.00057 -0.00105 -0.00198
Pb1 0.00371 -0.00343 -0.00532
Pb2 -0.00020 0.00008 -0.00202
Pb3 0.00065 0.00089 0.00141
Pb4 -0.00025 -0.00019 -0.00012

Se8 moved by 0.00050 0.00148 0.01492; energy -262549.633472
Si1 0.01876 -0.04014 0.04815
Si2 0.00216 0.00822 0.00250
Si3 0.01574 0.00428 0.02089
Si4 -0.00099 0.00179 -0.00189
Si5 -0.00039 -0.00045 -0.00201
Si6 -0.00074 -0.00086 0.00051
Si7 -0.00042 -0.00072 0.00100
Si8 -0.00123 0.00106 0.00049
Si9 0.00028 -0.00099 0.00126
Si10 0.00015 0.00069 -0.00194
Si11 0.00043 -0.00032 -0.00136
Si12 0.00042 0.00018 0.00037
Ti1 -0.00018 -0.00010 -0.00199
Ti2 -0.00014 -0.00102 -0.00314
Ti3 -0.00162 0.00087 -0.00040
Ti4 -0.00008 0.00071 0.00003
Se1 0.00082 0.00090 0.00043
Se2 0.00028 0.00009 0.00065
Se3 -0.00037 0.00267 0.00417
Se4 0.00025 -0.01284 0.00825
Se5 0.00032 0.00065 0.00041
Se6 -0.00360 -0.00324 -0.00331
Se7 0.00038 -0.00123 -0.00214
Se8 -0.04423 0.04352 -0.09785
Se9 -0.00024 0.00121 0.00146
Se10 0.00466 0.00324 -0.00040
Se11 -0.00028 0.00047 0.00118
Se12 -0.00001 -0.00045 0.00172
Se13 -0.00045 0.00072 -0.00073
Se14 -0.00143 0.00192 0.00027
Se15 -0.00076 -0.00008 0.00063
Se16 0.00036 -0.00282 0.00161
Se17 0.00003 0.00023 0.00028
Se18 -0.00049 -0.00076 0.00068
Se19 -0.00046 -0.00260 0.00193
Se20 0.00025 -0.00065 0.00060
Se21 -0.00013 -0.00106 -0.00039
Se22 0.00000 -0.00036 0.00008
Se23 0.00040 -0.00053 -0.00032
Se24 -0.00026 -0.00002 -0.00046
Se25 0.00017 0.00058 -0.00065
Se26 0.00003 0.00051 -0.00109
Se27 -0.00044 -0.00030 0.00036
Se28 0.00011 0.00031 -0.00068
Se29 0.00003 -0.00025 0.00091
Se30 -0.00038 0.00018 0.00170
Se31 0.01188 -0.00341 0.00384
Se32 0.00085 0.00008 -0.00005
Se33 -0.00009 0.00081 0.00040
Se34 0.00021 -0.00057 0.00076
Se35 0.00080 -0.00126 0.00121
Se36 -0.00076 0.00149 0.00442
Pb1 0.00070 -0.00033 0.00947
Pb2 -0.00048 -0.00008 -0.00216
Pb3 0.00054 0.00009 0.00127
Pb4 -0.00033 0.00000 -0.00090

Se8 moved by -0.00050 -0.00148 -0.01492; energy -262549.633491
Si1 -0.01674 0.03544 -0.04699
Si2 -0.00141 -0.00663 -0.00385
Si3 -0.01581 -0.00464 -0.01841
Si4 0.00093 0.00058 0.00110
Si5 -0.00067 0.00022 0.00215
Si6 0.00057 0.00176 0.00010
Si7 -0.00034 -0.00080 0.00043
Si8 0.00042 0.00179 -0.00082
Si9 -0.00023 -0.00139 -0.00046
Si10 0.00002 -0.00022 -0.00043
Si11 -0.00024 -0.00058 0.00070
Si12 0.00064 0.00005 -0.00051
Ti1 0.00126 0.00130 0.00181
Ti2 0.00035 0.00019 0.00087
Ti3 0.00143 -0.00006 0.00267
Ti4 -0.00100 -0.00192 0.00014
Se1 -0.00058 -0.00040 -0.00099
Se2 -0.00072 -0.00075 -0.00026
Se3 0.00086 -0.00183 -0.00375
Se4 -0.00004 0.01161 -0.00702
Se5 -0.00044 -0.00055 -0.00065
Se6 0.00389 0.00433 0.00280
Se7 -0.00004 0.00234 0.00122
Se8 0.04234 -0.04087 0.09606
Se9 0.00076 0.00061 -0.00082
Se10 -0.00431 -0.00290 -0.00096
Se11 -0.00006 0.00003 -0.00055
Se12 -0.00024 -0.00050 -0.00107
Se13 0.00018 0.00075 0.00018
Se14 0.00195 -0.00323 -0.00039
Se15 -0.00099 -0.00076 -0.00092
Se16 -0.00062 0.00193 -0.00010
Se17 -0.00054 -0.00018 -0.00049
Se18 0.00112 0.00081 -0.00050
Se19 0.00090 0.00330 -0.00235
Se20 -0.00049 0.00015 -0.00005
Se21 -0.00039 -0.00076 -0.00024
Se22 -0.00034 -0.00073 0.00078
Se23 -0.00005 0.00003 -0.00030
Se24 -0.00037 -0.00003 0.00028
Se25 -0.00037 0.00044 -0.00037
Se26 0.00024 0.00035 -0.00043
Se27 -0.00003 -0.00060 -0.00086
Se28 0.00014 0.00064 0.00003
Se29 0.00009 0.00015 -0.00067
Se30 -0.00001 -0.00052 -0.00028
Se31 -0.01157 0.00341 -0.00364
Se32 0.00090 0.00076 0.00034
Se33 -0.00039 0.00047 -0.00027
Se34 0.00021 -0.00030 0.00045
Se35 -0.00054 -0.00021 -0.00066
Se36 0.00059 -0.00251 -0.00370
Pb1 -0.00005 0.00002 -0.01055
Pb2 -0.00057 -0.00038 0.00122
Pb3 0.00050 0.00037 -0.00033
Pb4 -0.00013 0.00042 0.00129

Se9 moved by 0.01500 0.00000 0.00000; energy -262549.632794
Si1 0.00029 -0.00182 0.00121
Si2 -0.00034 0.00097 0.00038
Si3 0.00001 0.00000 0.00186
Si4 0.00131 0.00517 0.00130
Si5 0.12070 0.00171 0.01250
Si6 -0.00057 0.00144 0.00084
Si7 -0.00031 -0.00084 0.00082
Si8 -0.00046 0.00146 -0.00014
Si9 0.00005 -0.00123 0.00067
Si10 0.00026 -0.00014 -0.00122
Si11 0.00019 -0.00094 -0.00115
Si12 0.00019 0.00022 0.00021
Ti1 0.01133 -0.00451 -0.01316
Ti2 0.00069 -0.00046 -0.00047
Ti3 0.00016 -0.00020 0.00123
Ti4 -0.00052 -0.00045 0.00073
Se1 -0.00112 0.00060 0.00147
Se2 -0.00058 -0.00232 0.00034
Se3 0.00090 0.00050 -0.00058
Se4 0.00028 -0.00053 -0.00037
Se5 0.00235 0.00050 -0.00280
Se6 0.00033 0.00051 -0.00083
Se7 0.00031 0.00061 -0.00072
Se8 -0.00024 0.00065 -0.00113
Se9 -0.18720 -0.00447 0.00470
Se10 0.00021 -0.00026 -0.00105
Se11 0.01167 0.00212 0.00312
Se12 0.01656 -0.00174 -0.00409
Se13 -0.00027 0.00075 -0.00050
Se14 0.00059 -0.00071 0.00016
Se15 0.02319 0.00542 -0.00272
Se16 -0.00067 -0.00139 0.00032
Se17 -0.00027 0.00018 0.00005
Se18 0.00040 -0.00043 -0.00057
Se19 0.00025 0.00049 -0.00033
Se20 -0.00013 0.00013 0.00003
Se21 -0.00009 -0.00081 -0.00049
Se22 -0.00014 -0.00050 0.00036
Se23 0.00010 -0.00018 -0.00051
Se24 -0.00031 0.00003 -0.00020
Se25 -0.00009 0.00048 -0.00052
Se26 0.00010 0.00056 -0.00096
Se27 -0.00027 -0.00037 -0.00015
Se28 0.00018 0.00038 -0.00046
Se29 0.00107 0.00140 -0.00106
Se30 -0.00028 0.00006 0.00089
Se31 0.00007 0.00014 -0.00018
Se32 0.00104 0.00020 0.00015
Se33 -0.00037 0.00109 0.00030
Se34 0.00028 -0.00053 0.00075
Se35 0.00007 -0.00306 0.00080
Se36 -0.00005 -0.00050 0.00031
Pb1 0.00044 -0.00008 0.00030
Pb2 -0.00171 0.00114 -0.00003
Pb3 0.00047 -0.00019 0.00100
Pb4 -0.00008 -0.00027 -0.00041

Se9 moved by -0.01500 0.00000 0.00000; energy -262549.632834
Si1 0.00054 -0.00101 -0.00088
Si2 0.00109 0.00058 -0.00182
Si3 -0.00020 -0.00045 0.00052
Si4 -0.00130 -0.00272 -0.00210
Si5 -0.11246 -0.00159 -0.01106
Si6 0.00039 -0.00051 -0.00018
Si7 -0.00045 -0.00069 0.00060
Si8 -0.00035 0.00138 -0.00020
Si9 0.00000 -0.00114 0.00012
Si10 -0.00008 0.00060 -0.00119
Si11 0.00000 0.00002 0.00048
Si12 0.00086 0.00002 -0.00035
Ti1 -0.01058 0.00582 0.01357
Ti2 -0.00044 -0.00039 -0.00185
Ti3 -0.00036 0.00101 0.00104
Ti4 -0.00056 -0.00074 -0.00054
Se1 0.00141 -0.00013 -0.00201
Se2 0.00014 0.00166 -0.00007
Se3 -0.00043 0.00042 0.00108
Se4 -0.00010 -0.00049 0.00140
Se5 -0.00243 -0.00042 0.00248
Se6 -0.00019 0.00059 0.00021
Se7 0.00002 0.00048 -0.00013
Se8 -0.00018 0.00021 -0.00008
Se9 0.17820 0.00590 -0.00592
Se10 0.00017 0.00059 -0.00036
Se11 -0.01187 -0.00143 -0.00223
Se12 -0.01655 0.00082 0.00435
Se13 0.00001 0.00072 -0.00004
Se14 -0.00010 -0.00056 -0.00026
Se15 -0.02490 -0.00649 0.00268
Se16 0.00038 0.00053 0.00126
Se17 -0.00024 -0.00015 -0.00025
Se18 0.00023 0.00047 0.00075
Se19 0.00018 0.00017 -0.00006
Se20 -0.00010 -0.00064 0.00053
Se21 -0.00043 -0.00102 -0.00015
Se22 -0.00020 -0.00060 0.00049
Se23 0.00025 -0.00032 -0.00012
Se24 -0.00032 -0.00008 0.00001
Se25 -0.00010 0.00053 -0.00049
Se26 0.00017 0.00031 -0.00056
Se27 -0.00020 -0.00052 -0.00035
Se28 0.00007 0.00056 -0.00019
Se29 -0.00093 -0.00146 0.00128
Se30 -0.00011 -0.00040 0.00053
Se31 0.00044 -0.00019 0.00039
Se32 0.00071 0.00063 0.00014
Se33 -0.00012 0.00020 -0.00017
Se34 0.00014 -0.00033 0.00047
Se35 0.00027 0.00153 -0.00020
Se36 -0.00009 -0.00061 0.00031
Pb1 0.00002 -0.00035 -0.00069
Pb2 0.00047 -0.00166 -0.00095
Pb3 0.00057 0.00065 -0.00006
Pb4 -0.00038 0.00069 0.00080

Se9 moved by 0.00060 0.01499 -0.00001; energy -262549.633759
Si1 0.00054 -0.00093 -0.00022
Si2 0.00046 0.00221 -0.00162
Si3 -0.00018 -0.00091 0.00074
Si4 0.00104 0.00532 -0.00116
Si5 0.00058 0.01565 0.00485
Si6 -0.00045 -0.00017 -0.00051
Si7 -0.00040 -0.00072 0.00042
Si8 -0.00040 0.00084 -0.00010
Si9 0.00000 -0.00074 0.00016
Si10 -0.00009 -0.00072 -0.00092
Si11 0.00007 -0.00182 -0.00160
Si12 0.00046 0.00025 0.00003
Ti1 -0.00042 0.01261 0.00607
Ti2 0.00066 0.00379 -0.00407
Ti3 0.00117 -0.00097 0.00173
Ti4 -0.00094 -0.00029 0.00191
Se1 -0.00192 -0.00356 -0.00372
Se2 0.00253 0.00424 0.00906
Se3 0.00022 0.00010 0.00136
Se4 0.00008 -0.00091 0.00097
Se5 -0.00173 0.00104 0.00378
Se6 -0.00010 0.00060 0.00001
Se7 0.00002 0.00007 -0.00007
Se8 -0.00010 0.00034 -0.00033
Se9 -0.01171 -0.05683 -0.02160
Se10 0.00017 0.00077 -0.00008
Se11 0.00829 0.00106 0.00503
Se12 0.00032 -0.00393 -0.00067
Se13 0.00003 0.00049 -0.00015
Se14 0.00028 -0.00015 0.00018
Se15 -0.00158 -0.00283 -0.00263
Se16 0.00000 -0.00103 0.00295
Se17 -0.00053 0.00086 -0.00054
Se18 0.00048 -0.00056 0.00021
Se19 0.00011 0.00089 -0.00077
Se20 -0.00024 -0.00001 0.00031
Se21 -0.00015 -0.00137 -0.00093
Se22 -0.00018 -0.00053 0.00045
Se23 -0.00011 -0.00010 -0.00075
Se24 -0.00033 -0.00017 0.00002
Se25 -0.00009 0.00068 -0.00044
Se26 0.00015 0.00027 -0.00054
Se27 0.00007 0.00038 -0.00017
Se28 0.00017 0.00032 -0.00038
Se29 0.00227 0.00327 -0.00255
Se30 -0.00017 0.00038 0.00093
Se31 0.00030 0.00018 0.00037
Se32 0.00087 0.00018 0.00001
Se33 -0.00081 0.00162 0.00012
Se34 0.00016 -0.00007 0.00043
Se35 0.00441 -0.00499 0.00359
Se36 -0.00006 -0.00034 0.00028
Pb1 0.00037 -0.00147 -0.00053
Pb2 -0.00414 0.02883 0.00027
Pb3 0.00074 0.00144 0.00011
Pb4 -0.00023 -0.00255 0.00071

Se9 moved by -0.00060 -0.01499 0.00001; energy -262549.633721
Si1 0.00028 -0.00190 0.00056
Si2 0.00029 -0.00068 0.00020
Si3 0.00000 0.00046 0.00165
Si4 -0.00110 -0.00296 0.00037
Si5 -0.00228 -0.01614 -0.00503
Si6 0.00027 0.00110 0.00118
Si7 -0.00036 -0.00082 0.00101
Si8 -0.00041 0.00200 -0.00023
Si9 0.00005 -0.00164 0.00065
Si10 0.00026 0.00119 -0.00147
Si11 0.00011 0.00092 0.00094
Si12 0.00060 -0.00002 -0.00017
Ti1 0.00162 -0.01170 -0.00661
Ti2 -0.00050 -0.00451 0.00180
Ti3 -0.00141 0.00179 0.00054
Ti4 -0.00012 -0.00092 -0.00175
Se1 0.00212 0.00404 0.00311
Se2 -0.00295 -0.00476 -0.00846
Se3 0.00026 0.00078 -0.00084
Se4 0.00012 -0.00010 0.00003
Se5 0.00165 -0.00093 -0.00406
Se6 0.00024 0.00051 -0.00063
Se7 0.00032 0.00102 -0.00078
Se8 -0.00033 0.00053 -0.00089
Se9 0.01330 0.06072 0.02293
Se10 0.00021 -0.00044 -0.00134
Se11 -0.00856 -0.00059 -0.00435
Se12 -0.00064 0.00300 0.00135
Se13 -0.00031 0.00098 -0.00041
Se14 0.00020 -0.00113 -0.00033
Se15 -0.00020 0.00199 0.00238
Se16 -0.00028 0.00016 -0.00145
Se17 0.00002 -0.00080 0.00033
Se18 0.00014 0.00061 -0.00002
Se19 0.00032 -0.00023 0.00039
Se20 0.00001 -0.00048 0.00023
Se21 -0.00037 -0.00045 0.00030
Se22 -0.00015 -0.00056 0.00041
Se23 0.00046 -0.00039 0.00012
Se24 -0.00029 0.00012 -0.00021
Se25 -0.00011 0.00034 -0.00058
Se26 0.00012 0.00060 -0.00098
Se27 -0.00054 -0.00128 -0.00033
Se28 0.00008 0.00063 -0.00028
Se29 -0.00216 -0.00340 0.00283
Se30 -0.00022 -0.00072 0.00049
Se31 0.00020 -0.00023 -0.00017
Se32 0.00088 0.00066 0.00028
Se33 0.00033 -0.00034 0.00001
Se34 0.00026 -0.00080 0.00079
Se35 -0.00421 0.00357 -0.00308
Se36 -0.00008 -0.00077 0.00035
Pb1 0.00009 0.00105 0.00015
Pb2 0.00272 -0.03106 -0.00141
Pb3 0.00031 -0.00099 0.00084
Pb4 -0.00024 0.00296 -0.00033

Se9 moved by 0.00050 0.00148 0.01492; energy -262549.633418
Si1 0.00099 -0.00026 -0.00152
Si2 0.00069 0.00266 -0.00330
Si3 -0.00029 -0.00103 -0.00030
Si4 0.00006 -0.00121 -0.00186
Si5 0.03253 0.00939 0.01725
Si6 0.00058 -0.00097 -0.00125
Si7 -0.00040 -0.00059 0.00030
Si8 -0.00037 0.00120 -0.00035
Si9 -0.00016 -0.00054 -0.00027
Si10 0.00017 -0.00017 -0.00157
Si11 -0.00002 -0.00127 -0.00069
Si12 0.00061 0.00035 -0.00031
Ti1 -0.01679 0.01478 0.05246
Ti2 -0.00113 -0.00329 -0.00067
Ti3 0.00103 -0.00077 0.00207
Ti4 -0.00066 -0.00030 0.00172
Se1 0.00600 0.00230 0.01299
Se2 0.00244 0.00580 0.00533
Se3 -0.00069 0.00135 0.00216
Se4 -0.00042 -0.00108 0.00179
Se5 -0.00316 0.00002 0.00487
Se6 -0.00037 0.00056 0.00059
Se7 -0.00028 -0.00012 0.00043
Se8 0.00002 -0.00002 0.00058
Se9 -0.00017 -0.02792 -0.10081
Se10 0.00003 0.00117 0.00037
Se11 0.00236 0.00190 -0.00046
Se12 -0.01399 -0.00142 0.00876
Se13 0.00033 0.00031 0.00027
Se14 0.00012 0.00022 0.00034
Se15 -0.00425 -0.00343 -0.00393
Se16 -0.00041 0.00108 0.00570
Se17 -0.00058 0.00007 -0.00005
Se18 0.00031 0.00000 0.00072
Se19 0.00004 0.00092 -0.00090
Se20 -0.00045 0.00047 -0.00025
Se21 -0.00041 -0.00156 -0.00084
Se22 -0.00019 -0.00071 0.00063
Se23 -0.00014 -0.00011 -0.00076
Se24 -0.00036 -0.00027 0.00023
Se25 -0.00010 0.00059 -0.00038
Se26 0.00023 0.00011 -0.00025
Se27 0.00010 0.00009 -0.00036
Se28 0.00015 0.00036 -0.00016
Se29 0.00149 0.00210 -0.00195
Se30 -0.00016 -0.00020 0.00073
Se31 0.00060 -0.00008 0.00092
Se32 0.00085 0.00007 0.00017
Se33 -0.00065 0.00124 -0.00012
Se34 0.00028 -0.00013 0.00049
Se35 0.00030 -0.00184 -0.00008
Se36 -0.00007 -0.00048 0.00031
Pb1 -0.00005 -0.00205 -0.00111
Pb2 -0.00596 0.00122 0.00138
Pb3 0.00043 0.00224 -0.00091
Pb4 -0.00005 -0.00069 0.00180

Se9 moved by -0.00050 -0.00148 -0.01492; energy -262549.633419
Si1 -0.00017 -0.00256 0.00183
Si2 0.00009 -0.00112 0.00183
Si3 0.00011 0.00057 0.00267
Si4 -0.00011 0.00351 0.00099
Si5 -0.03364 -0.00968 -0.01740
Si6 -0.00075 0.00187 0.00190
Si7 -0.00036 -0.00093 0.00112
Si8 -0.00045 0.00163 0.00001
Si9 0.00021 -0.00182 0.00106
Si10 0.00001 0.00063 -0.00083
Si11 0.00021 0.00036 0.00003
Si12 0.00045 -0.00011 0.00017
Ti1 0.01605 -0.01285 -0.05009
Ti2 0.00134 0.00246 -0.00156
Ti3 -0.00124 0.00157 0.00021
Ti4 -0.00041 -0.00090 -0.00153
Se1 -0.00561 -0.00182 -0.01318
Se2 -0.00285 -0.00628 -0.00484
Se3 0.00115 -0.00043 -0.00163
Se4 0.00062 0.00007 -0.00078
Se5 0.00303 0.00008 -0.00507
Se6 0.00050 0.00054 -0.00120
Se7 0.00062 0.00121 -0.00128
Se8 -0.00043 0.00089 -0.00179
Se9 0.00254 0.02890 0.09878
Se10 0.00035 -0.00082 -0.00178
Se11 -0.00278 -0.00134 0.00107
Se12 0.01385 0.00055 -0.00811
Se13 -0.00059 0.00116 -0.00081
Se14 0.00036 -0.00150 -0.00048
Se15 0.00234 0.00250 0.00364
Se16 0.00017 -0.00200 -0.00428
Se17 0.00007 -0.00003 -0.00015
Se18 0.00031 0.00005 -0.00051
Se19 0.00039 -0.00025 0.00050
Se20 0.00021 -0.00097 0.00080
Se21 -0.00011 -0.00026 0.00019
Se22 -0.00015 -0.00038 0.00023
Se23 0.00048 -0.00038 0.00012
Se24 -0.00027 0.00022 -0.00041
Se25 -0.00010 0.00043 -0.00063
Se26 0.00004 0.00075 -0.00127
Se27 -0.00057 -0.00099 -0.00015
Se28 0.00010 0.00059 -0.00049
Se29 -0.00136 -0.00219 0.00218
Se30 -0.00023 -0.00014 0.00069
Se31 -0.00009 0.00004 -0.00071
Se32 0.00089 0.00076 0.00011
Se33 0.00017 0.00005 0.00025
Se34 0.00015 -0.00074 0.00072
Se35 0.00001 0.00036 0.00066
Se36 -0.00008 -0.00063 0.00031
Pb1 0.00050 0.00161 0.00072
Pb2 0.00482 -0.00158 -0.00228
Pb3 0.00062 -0.00175 0.00184
Pb4 -0.00041 0.00111 -0.00139

Se10 moved by 0.01500 0.00000 0.00000; energy -262549.633683
Si1 -0.00219 -0.00179 -0.00229
Si2 0.00200 0.00108 -0.00187
Si3 0.01601 0.02839 0.00566
Si4 -0.00040 0.00126 -0.00007
Si5 -0.00069 0.00021 0.00035
Si6 0.02501 0.00890 -0.04194
Si7 -0.00045 -0.00118 0.00078
Si8 -0.00056 0.00141 -0.00038
Si9 0.00011 -0.00157 0.00116
Si10 0.00038 0.00027 -0.00126
Si11 0.00009 -0.00042 -0.00031
Si12 0.00062 0.00007 -0.00030
Ti1 0.00145 0.00106 -0.00051
Ti2 -0.00139 -0.00014 0.00289
Ti3 0.00004 0.00032 0.00115
Ti4 -0.00070 -0.00075 -0.00003
Se1 -0.00001 -0.00008 -0.00035
Se2 -0.00038 -0.00070 0.00017
Se3 0.01760 -0.00125 -0.01370
Se4 0.00019 -0.00023 0.00094
Se5 -0.00012 0.00094 0.00333
Se6 0.00194 -0.00295 -0.00540
Se7 0.00566 0.00082 -0.00088
Se8 0.00468 0.00694 0.00312
Se9 0.00028 0.00089 0.00015
Se10 -0.06686 -0.03573 0.04549
Se11 0.00045 0.00032 -0.00054
Se12 -0.00006 -0.00060 0.00018
Se13 0.00004 0.00016 -0.00071
Se14 0.00152 -0.00148 0.00359
Se15 -0.00085 -0.00038 0.00009
Se16 -0.00012 -0.00056 0.00094
Se17 -0.00029 0.00012 -0.00010
Se18 0.00062 -0.00015 -0.00008
Se19 0.00033 0.00059 -0.00039
Se20 -0.00010 -0.00024 0.00030
Se21 -0.00034 -0.00089 -0.00028
Se22 -0.00018 -0.00046 0.00047
Se23 0.00007 -0.00022 -0.00018
Se24 -0.00023 0.00013 -0.00021
Se25 -0.00019 0.00071 -0.00049
Se26 0.00003 0.00054 -0.00086
Se27 -0.00025 -0.00042 -0.00026
Se28 0.00013 0.00083 -0.00033
Se29 0.00003 -0.00003 0.00012
Se30 -0.00024 -0.00017 0.00078
Se31 -0.00167 -0.00253 0.00085
Se32 0.00096 0.00044 0.00022
Se33 -0.00023 0.00062 0.00007
Se34 0.00021 -0.00056 0.00043
Se35 0.00016 -0.00062 0.00011
Se36 -0.00013 -0.00058 0.00039
Pb1 -0.00142 -0.00066 -0.00020
Pb2 -0.00035 -0.00014 -0.00044
Pb3 0.00009 0.00040 0.00033
Pb4 -0.00031 0.00007 0.00030

Se10 moved by -0.01500 0.00000 0.00000; energy -262549.633672
Si1 0.00303 -0.00099 0.00267
Si2 -0.00127 0.00043 0.00051
Si3 -0.01678 -0.02915 -0.00328
Si4 0.00035 0.00111 -0.00072
Si5 -0.00037 -0.00044 -0.00021
Si6 -0.02582 -0.00800 0.04200
Si7 -0.00031 -0.00035 0.00065
Si8 -0.00026 0.00142 0.00004
Si9 -0.00005 -0.00078 -0.00037
Si10 -0.00020 0.00018 -0.00113
Si11 0.00009 -0.00049 -0.00035
Si12 0.00043 0.00017 0.00016
Ti1 -0.00040 0.00014 0.00037
Ti2 0.00165 -0.00071 -0.00518
Ti3 -0.00026 0.00049 0.00111
Ti4 -0.00037 -0.00044 0.00020
Se1 0.00023 0.00058 -0.00020
Se2 -0.00005 0.00006 0.00022
Se3 -0.01698 0.00212 0.01389
Se4 0.00001 -0.00079 0.00006
Se5 0.00001 -0.00087 -0.00364
Se6 -0.00177 0.00412 0.00484
Se7 -0.00534 0.00021 0.00014
Se8 -0.00505 -0.00599 -0.00428
Se9 0.00024 0.00093 0.00048
Se10 0.06821 0.03638 -0.04631
Se11 -0.00078 0.00018 0.00116
Se12 -0.00020 -0.00035 0.00047
Se13 -0.00032 0.00129 0.00017
Se14 -0.00104 0.00022 -0.00367
Se15 -0.00089 -0.00046 -0.00038
Se16 -0.00015 -0.00030 0.00057
Se17 -0.00021 -0.00008 -0.00010
Se18 0.00000 0.00020 0.00026
Se19 0.00010 0.00006 0.00001
Se20 -0.00013 -0.00027 0.00026
Se21 -0.00018 -0.00094 -0.00036
Se22 -0.00016 -0.00063 0.00038
Se23 0.00028 -0.00028 -0.00045
Se24 -0.00040 -0.00018 0.00002
Se25 -0.00001 0.00030 -0.00052
Se26 0.00024 0.00032 -0.00066
Se27 -0.00023 -0.00048 -0.00023
Se28 0.00012 0.00012 -0.00033
Se29 0.00008 -0.00008 0.00013
Se30 -0.00014 -0.00016 0.00064
Se31 0.00220 0.00243 -0.00064
Se32 0.00079 0.00039 0.00007
Se33 -0.00025 0.00067 0.00006
Se34 0.00021 -0.00030 0.00079
Se35 0.00011 -0.00085 0.00043
Se36 -0.00002 -0.00053 0.00023
Pb1 0.00188 0.00024 -0.00019
Pb2 -0.00070 -0.00032 -0.00050
Pb3 0.00097 0.00009 0.00062
Pb4 -0.00015 0.00034 0.00009

Se10 moved by 0.00060 0.01499 -0.00001; energy -262549.632942
Si1 -0.00096 0.00233 -0.00168
Si2 0.00064 0.00163 -0.00107
Si3 0.02676 0.12111 0.03016
Si4 0.00009 0.00118 -0.00121
Si5 -0.00015 0.00030 -0.00078
Si6 0.01146 0.02041 -0.02245
Si7 -0.00048 -0.00168 0.00074
Si8 -0.00043 0.00159 -0.00082
Si9 0.00020 -0.00138 0.00077
Si10 0.00005 0.00050 -0.00190
Si11 0.00011 -0.00046 -0.00061
Si12 0.00063 -0.00020 0.00021
Ti1 0.00262 0.00094 -0.00376
Ti2 -0.00130 0.00277 -0.00224
Ti3 -0.00004 0.00052 0.00179
Ti4 -0.00031 -0.00109 0.00058
Se1 0.00052 0.00017 -0.00006
Se2 0.00005 -0.00098 0.00079
Se3 -0.00117 -0.00309 0.00086
Se4 -0.00002 -0.00147 0.00080
Se5 -0.00258 0.00215 0.01374
Se6 0.00099 -0.00054 0.00181
Se7 -0.00001 -0.00053 -0.00153
Se8 0.00410 0.00463 0.00213
Se9 -0.00017 0.00153 0.00127
Se10 -0.03954 -0.16559 -0.01848
Se11 0.00002 -0.00024 0.00085
Se12 -0.00027 -0.00042 0.00102
Se13 -0.00163 0.00401 -0.00122
Se14 -0.00008 -0.00354 -0.00516
Se15 -0.00086 0.00009 0.00137
Se16 0.00003 -0.00063 0.00096
Se17 -0.00005 -0.00015 0.00021
Se18 0.00011 0.00000 0.00012
Se19 0.00027 0.00063 -0.00030
Se20 -0.00030 -0.00008 -0.00001
Se21 -0.00003 -0.00037 -0.00041
Se22 -0.00023 -0.00019 0.00073
Se23 0.00012 -0.00003 -0.00069
Se24 -0.00022 0.00017 -0.00016
Se25 -0.00011 0.00044 -0.00055
Se26 0.00005 0.00075 -0.00101
Se27 -0.00029 -0.00073 -0.00046
Se28 -0.00001 0.00139 -0.00014
Se29 0.00010 0.00004 -0.00003
Se30 -0.00020 -0.00018 0.00099
Se31 -0.00081 0.01351 -0.00177
Se32 0.00069 0.00072 -0.00006
Se33 -0.00022 0.00060 0.00017
Se34 0.00025 -0.00061 0.00097
Se35 0.00031 -0.00076 0.00086
Se36 -0.00020 -0.00071 0.00067
Pb1 0.00283 0.00323 0.00405
Pb2 -0.00040 -0.00101 -0.00101
Pb3 0.00021 -0.00158 0.00135
Pb4 -0.00018 0.00090 -0.00040

Se10 moved by -0.00060 -0.01499 0.00001; energy -262549.632975
Si1 0.00176 -0.00515 0.00202
Si2 0.00012 -0.00008 -0.00036
Si3 -0.02505 -0.11419 -0.02463
Si4 -0.00015 0.00119 0.00040
Si5 -0.00091 -0.00054 0.00091
Si6 -0.01181 -0.01976 0.02372
Si7 -0.00028 0.00015 0.00069
Si8 -0.00039 0.00125 0.00047
Si9 -0.00014 -0.00104 0.00003
Si10 0.00013 -0.00005 -0.00050
Si11 0.00008 -0.00044 -0.00006
Si12 0.00042 0.00043 -0.00034
Ti1 -0.00156 0.00026 0.00359
Ti2 0.00152 -0.00362 -0.00009
Ti3 -0.00017 0.00030 0.00049
Ti4 -0.00076 -0.00011 -0.00039
Se1 -0.00028 0.00034 -0.00049
Se2 -0.00047 0.00033 -0.00041
Se3 0.00160 0.00400 -0.00020
Se4 0.00022 0.00046 0.00022
Se5 0.00246 -0.00206 -0.01412
Se6 -0.00086 0.00169 -0.00236
Se7 0.00038 0.00164 0.00064
Se8 -0.00442 -0.00368 -0.00329
Se9 0.00069 0.00029 -0.00063
Se10 0.03814 0.15842 0.01322
Se11 -0.00037 0.00075 -0.00020
Se12 0.00002 -0.00053 -0.00036
Se13 0.00141 -0.00263 0.00067
Se14 0.00053 0.00221 0.00505
Se15 -0.00089 -0.00093 -0.00166
Se16 -0.00030 -0.00023 0.00057
Se17 -0.00045 0.00019 -0.00041
Se18 0.00051 0.00006 0.00008
Se19 0.00016 0.00002 -0.00008
Se20 0.00006 -0.00043 0.00056
Se21 -0.00049 -0.00145 -0.00023
Se22 -0.00011 -0.00090 0.00012
Se23 0.00023 -0.00047 0.00005
Se24 -0.00040 -0.00022 -0.00003
Se25 -0.00009 0.00057 -0.00046
Se26 0.00022 0.00012 -0.00051
Se27 -0.00019 -0.00018 -0.00005
Se28 0.00025 -0.00047 -0.00052
Se29 0.00002 -0.00014 0.00027
Se30 -0.00019 -0.00016 0.00043
Se31 0.00132 -0.01316 0.00192
Se32 0.00106 0.00012 0.00035
Se33 -0.00026 0.00067 -0.00004
Se34 0.00017 -0.00027 0.00025
Se35 -0.00004 -0.00071 -0.00031
Se36 0.00006 -0.00041 -0.00005
Pb1 -0.00238 -0.00358 -0.00440
Pb2 -0.00065 0.00054 0.00006
Pb3 0.00083 0.00205 -0.00039
Pb4 -0.00028 -0.00048 0.00078

Se10 moved by 0.00050 0.00148 0.01492; energy -262549.632839
Si1 0.00483 0.00232 -0.00204
Si2 0.00028 0.00283 -0.00265
Si3 0.00452 0.03111 0.02564
Si4 -0.00049 0.00111 -0.00244
Si5 -0.00050 -0.00073 -0.00173
Si6 -0.03879 -0.00995 0.10944
Si7 -0.00058 -0.00183 0.00088
Si8 -0.00057 0.00076 -0.00021
Si9 0.00028 -0.00174 0.00164
Si10 -0.00057 0.00025 -0.00237
Si11 0.00003 -0.00030 -0.00121
Si12 0.00048 -0.00008 0.00030
Ti1 0.00084 -0.00014 -0.00271
Ti2 -0.00300 -0.00367 -0.00398
Ti3 -0.00020 0.00082 0.00112
Ti4 -0.00026 -0.00064 0.00014
Se1 0.00092 0.00094 -0.00001
Se2 0.00097 -0.00027 0.00055
Se3 -0.00251 0.00042 0.00790
Se4 -0.00048 -0.00221 0.00104
Se5 -0.00115 0.00230 0.00585
Se6 -0.00426 0.01020 0.01425
Se7 -0.00030 -0.00217 0.00471
Se8 0.00313 0.00540 -0.00049
Se9 -0.00012 0.00161 0.00142
Se10 0.03824 -0.03546 -0.17615
Se11 0.00017 0.00093 0.00166
Se12 -0.00018 0.00009 0.00172
Se13 -0.00093 0.00196 -0.00167
Se14 0.00220 -0.00507 0.01182
Se15 -0.00101 0.00030 0.00106
Se16 0.00000 -0.00131 0.00218
Se17 0.00025 -0.00014 0.00060
Se18 -0.00065 -0.00052 0.00219
Se19 0.00035 0.00033 -0.00030
Se20 -0.00015 -0.00033 0.00032
Se21 -0.00006 -0.00065 -0.00033
Se22 -0.00007 -0.00004 0.00038
Se23 0.00027 -0.00009 -0.00051
Se24 -0.00013 0.00030 -0.00049
Se25 -0.00004 0.00067 -0.00046
Se26 -0.00003 0.00104 -0.00125
Se27 -0.00054 -0.00060 -0.00007
Se28 0.00010 0.00088 -0.00054
Se29 0.00008 -0.00013 0.00033
Se30 -0.00013 0.00010 0.00146
Se31 -0.00054 0.00042 -0.00443
Se32 0.00079 0.00058 -0.00007
Se33 -0.00024 0.00040 0.00044
Se34 0.00038 -0.00013 0.00158
Se35 0.00059 -0.00115 0.00133
Se36 -0.00010 -0.00073 0.00076
Pb1 -0.00084 0.00296 0.00558
Pb2 -0.00037 -0.00082 -0.00201
Pb3 0.00027 -0.00082 0.00129
Pb4 -0.00019 0.00071 -0.00148

Se10 moved by -0.00050 -0.00148 -0.01492; energy -262549.632824
Si1 -0.00409 -0.00517 0.00241
Si2 0.00046 -0.00133 0.00126
Si3 -0.00435 -0.03018 -0.02316
Si4 0.00044 0.00126 0.00167
Si5 -0.00056 0.00050 0.00190
Si6 0.04184 0.01114 -0.11612
Si7 -0.00017 0.00032 0.00055
Si8 -0.00025 0.00208 -0.00012
Si9 -0.00023 -0.00061 -0.00085
Si10 0.00076 0.00020 0.00000
Si11 0.00016 -0.00061 0.00056
Si12 0.00057 0.00031 -0.00045
Ti1 0.00022 0.00135 0.00258
Ti2 0.00327 0.00289 0.00171
Ti3 -0.00001 -0.00001 0.00114
Ti4 -0.00082 -0.00056 0.00002
Se1 -0.00070 -0.00045 -0.00055
Se2 -0.00141 -0.00037 -0.00019
Se3 0.00311 0.00051 -0.00750
Se4 0.00068 0.00121 -0.00004
Se5 0.00107 -0.00231 -0.00639
Se6 0.00436 -0.00892 -0.01455
Se7 0.00065 0.00325 -0.00555
Se8 -0.00354 -0.00451 -0.00075
Se9 0.00065 0.00020 -0.00080
Se10 -0.04142 0.03409 0.18233
Se11 -0.00051 -0.00042 -0.00103
Se12 -0.00007 -0.00104 -0.00108
Se13 0.00066 -0.00048 0.00114
Se14 -0.00176 0.00393 -0.01227
Se15 -0.00074 -0.00115 -0.00136
Se16 -0.00028 0.00045 -0.00067
Se17 -0.00076 0.00019 -0.00082
Se18 0.00128 0.00055 -0.00198
Se19 0.00008 0.00033 -0.00008
Se20 -0.00009 -0.00017 0.00024
Se21 -0.00046 -0.00118 -0.00031
Se22 -0.00027 -0.00106 0.00048
Se23 0.00007 -0.00042 -0.00011
Se24 -0.00050 -0.00036 0.00031
Se25 -0.00016 0.00034 -0.00056
Se26 0.00031 -0.00018 -0.00027
Se27 0.00007 -0.00030 -0.00043
Se28 0.00016 0.00007 -0.00011
Se29 0.00004 0.00003 -0.00009
Se30 -0.00026 -0.00045 -0.00005
Se31 0.00105 -0.00062 0.00469
Se32 0.00096 0.00025 0.00036
Se33 -0.00024 0.00089 -0.00031
Se34 0.00004 -0.00075 -0.00038
Se35 -0.00033 -0.00031 -0.00079
Se36 -0.00005 -0.00039 -0.00015
Pb1 0.00126 -0.00343 -0.00606
Pb2 -0.00068 0.00037 0.00107
Pb3 0.00079 0.00132 -0.00036
Pb4 -0.00027 -0.00030 0.00189

Se11 moved by 0.01500 0.00000 0.00000; energy -262549.633436
Si1 0.00054 -0.00150 0.00027
Si2 -0.00016 0.00070 -0.00082
Si3 -0.00027 -0.00033 0.00114
Si4 0.00042 0.00264 -0.00090
Si5 0.01940 0.03050 0.01432
Si6 -0.00196 -0.00071 -0.00076
Si7 -0.00029 -0.00050 0.00054
Si8 -0.00046 0.00170 -0.00041
Si9 -0.00001 -0.00076 0.00028
Si10 0.00035 0.00086 -0.00195
Si11 0.00052 -0.00019 -0.00054
Si12 0.00055 0.00036 -0.00002
Ti1 0.01290 -0.02357 0.00278
Ti2 0.00423 0.00006 -0.00736
Ti3 0.00007 0.00091 0.00207
Ti4 -0.00032 -0.00041 0.00058
Se1 0.01037 0.00165 0.00563
Se2 0.03362 0.01025 0.00260
Se3 0.00367 -0.00151 -0.00228
Se4 0.00011 -0.00045 0.00048
Se5 0.00200 0.00062 0.00389
Se6 0.00004 0.00061 -0.00025
Se7 0.00021 0.00059 -0.00040
Se8 -0.00017 0.00038 -0.00072
Se9 0.01200 0.00878 0.00167
Se10 0.00081 0.00034 -0.00040
Se11 -0.09974 -0.01851 -0.01953
Se12 -0.00086 -0.00348 -0.00120
Se13 0.00010 0.00047 -0.00012
Se14 0.00033 -0.00022 0.00222
Se15 0.00099 -0.00387 0.00124
Se16 -0.00027 -0.00051 0.00108
Se17 0.00092 0.00177 -0.00163
Se18 0.00066 -0.00041 -0.00064
Se19 0.00014 0.00027 -0.00035
Se20 -0.00039 -0.00045 -0.00003
Se21 -0.00034 -0.00119 -0.00060
Se22 -0.00020 -0.00069 0.00054
Se23 0.00015 -0.00043 -0.00055
Se24 -0.00037 -0.00014 0.00002
Se25 -0.00013 0.00037 -0.00039
Se26 0.00016 0.00023 -0.00058
Se27 -0.00062 -0.00157 -0.00072
Se28 0.00012 0.00033 -0.00036
Se29 0.00016 0.00003 -0.00026
Se30 -0.00030 -0.00022 0.00082
Se31 0.00026 0.00012 0.00026
Se32 0.00087 0.00022 0.00008
Se33 0.00052 0.00005 -0.00057
Se34 0.00024 -0.00061 0.00085
Se35 0.00013 -0.00103 0.00046
Se36 -0.00003 -0.00051 0.00017
Pb1 0.00056 -0.00010 -0.00032
Pb2 -0.00157 -0.00224 -0.00023
Pb3 0.00056 0.00114 -0.00018
Pb4 -0.00023 0.00018 0.00107

Se11 moved by -0.01500 0.00000 0.00000; energy -262549.633446
Si1 0.00028 -0.00133 0.00006
Si2 0.00093 0.00084 -0.00060
Si3 0.00009 -0.00011 0.00125
Si4 -0.00050 -0.00031 0.00012
Si5 -0.02005 -0.03108 -0.01430
Si6 0.00176 0.00162 0.00141
Si7 -0.00047 -0.00103 0.00088
Si8 -0.00036 0.00114 0.00007
Si9 0.00006 -0.00161 0.00052
Si10 -0.00018 -0.00037 -0.00046
Si11 -0.00035 -0.00071 -0.00011
Si12 0.00050 -0.00013 -0.00012
Ti1 -0.01100 0.02345 -0.00242
Ti2 -0.00417 -0.00121 0.00589
Ti3 -0.00028 -0.00009 0.00019
Ti4 -0.00075 -0.00079 -0.00042
Se1 -0.00989 -0.00106 -0.00608
Se2 -0.03415 -0.01050 -0.00190
Se3 -0.00322 0.00240 0.00272
Se4 0.00009 -0.00056 0.00053
Se5 -0.00212 -0.00046 -0.00416
Se6 0.00010 0.00050 -0.00038
Se7 0.00013 0.00050 -0.00046
Se8 -0.00025 0.00048 -0.00050
Se9 -0.01155 -0.00713 -0.00112
Se10 -0.00042 -0.00001 -0.00101
Se11 0.09838 0.02036 0.01865
Se12 0.00064 0.00264 0.00188
Se13 -0.00037 0.00101 -0.00043
Se14 0.00011 -0.00107 -0.00232
Se15 -0.00278 0.00309 -0.00149
Se16 0.00000 -0.00035 0.00043
Se17 -0.00145 -0.00177 0.00143
Se18 -0.00004 0.00047 0.00084
Se19 0.00029 0.00038 -0.00004
Se20 0.00016 -0.00005 0.00059
Se21 -0.00018 -0.00062 -0.00004
Se22 -0.00013 -0.00041 0.00031
Se23 0.00020 -0.00007 -0.00008
Se24 -0.00025 0.00010 -0.00021
Se25 -0.00007 0.00064 -0.00062
Se26 0.00011 0.00063 -0.00094
Se27 0.00015 0.00069 0.00023
Se28 0.00013 0.00062 -0.00029
Se29 -0.00004 -0.00013 0.00051
Se30 -0.00009 -0.00012 0.00060
Se31 0.00024 -0.00016 -0.00004
Se32 0.00087 0.00062 0.00021
Se33 -0.00101 0.00124 0.00070
Se34 0.00018 -0.00026 0.00037
Se35 0.00014 -0.00043 0.00007
Se36 -0.00012 -0.00061 0.00046
Pb1 -0.00008 -0.00032 -0.00008
Pb2 0.00053 0.00181 -0.00071
Pb3 0.00048 -0.00067 0.00112
Pb4 -0.00026 0.00031 -0.00073

Se11 moved by 0.00060 0.01499 -0.00001; energy -262549.632884
Si1 0.00054 -0.00086 -0.00023
Si2 0.00043 0.00150 -0.00117
Si3 -0.00013 -0.00004 0.00053
Si4 0.00031 0.00095 -0.00069
Si5 0.03064 0.10769 0.05055
Si6 -0.00033 0.00271 -0.00039
Si7 -0.00045 -0.00117 0.00078
Si8 -0.00051 0.00092 -0.00004
Si9 0.00005 -0.00143 0.00044
Si10 0.00055 -0.00057 -0.00125
Si11 -0.00045 -0.00103 -0.00071
Si12 0.00062 -0.00032 -0.00007
Ti1 -0.01516 0.02736 0.00160
Ti2 0.00694 0.00499 -0.01384
Ti3 0.00017 -0.00058 0.00076
Ti4 -0.00071 -0.00120 0.00023
Se1 -0.00269 0.00214 -0.00639
Se2 0.00344 -0.00283 0.00440
Se3 0.00055 0.00200 0.00012
Se4 -0.00001 -0.00076 0.00080
Se5 0.00068 0.00055 -0.00445
Se6 -0.00007 0.00046 -0.00013
Se7 0.00012 0.00022 -0.00019
Se8 -0.00015 0.00016 -0.00037
Se9 0.00253 0.00204 0.00188
Se10 0.00029 -0.00033 0.00002
Se11 -0.02307 -0.17188 -0.04016
Se12 0.00062 -0.00007 0.00176
Se13 -0.00042 0.00078 -0.00043
Se14 0.00137 0.00337 0.00804
Se15 -0.00963 0.02160 0.00213
Se16 -0.00011 -0.00087 0.00136
Se17 0.00049 0.00136 -0.00325
Se18 0.00007 -0.00001 0.00019
Se19 0.00029 0.00083 -0.00036
Se20 -0.00006 0.00021 0.00034
Se21 -0.00019 -0.00078 -0.00021
Se22 -0.00013 -0.00033 0.00038
Se23 -0.00001 0.00007 -0.00032
Se24 -0.00027 0.00003 -0.00016
Se25 -0.00002 0.00074 -0.00060
Se26 0.00013 0.00064 -0.00092
Se27 0.00029 0.00070 0.00025
Se28 0.00012 0.00060 -0.00041
Se29 0.00033 0.00088 0.00045
Se30 -0.00017 0.00005 0.00086
Se31 0.00046 0.00020 0.00084
Se32 0.00072 0.00075 0.00025
Se33 -0.00121 0.00186 0.00042
Se34 0.00038 -0.00016 0.00030
Se35 0.00010 -0.00106 0.00041
Se36 -0.00001 -0.00024 -0.00011
Pb1 0.00109 -0.00078 -0.00056
Pb2 0.00146 -0.00139 -0.00332
Pb3 0.00077 0.00016 0.00079
Pb4 -0.00062 0.00018 -0.00019

Se11 moved by -0.00060 -0.01499 0.00001; energy -262549.632846
Si1 0.00028 -0.00197 0.00057
Si2 0.00033 0.00002 -0.00026
Si3 -0.00005 -0.00039 0.00186
Si4 -0.00036 0.00141 -0.00011
Si5 -0.03399 -0.11325 -0.05471
Si6 0.00011 -0.00175 0.00106
Si7 -0.00031 -0.00037 0.00065
Si8 -0.00031 0.00192 -0.00030
Si9 0.00001 -0.00095 0.00036
Si10 -0.00037 0.00103 -0.00114
Si11 0.00063 0.00012 0.00005
Si12 0.00043 0.00055 -0.00006
Ti1 0.01718 -0.02645 -0.00144
Ti2 -0.00664 -0.00534 0.01140
Ti3 -0.00040 0.00139 0.00148
Ti4 -0.00036 0.00001 -0.00006
Se1 0.00281 -0.00178 0.00587
Se2 -0.00385 0.00199 -0.00401
Se3 -0.00002 -0.00116 0.00031
Se4 0.00021 -0.00025 0.00020
Se5 -0.00080 -0.00043 0.00415
Se6 0.00021 0.00065 -0.00050
Se7 0.00021 0.00088 -0.00067
Se8 -0.00027 0.00070 -0.00085
Se9 -0.00195 -0.00011 -0.00123
Se10 0.00011 0.00065 -0.00145
Se11 0.02383 0.17840 0.04499
Se12 -0.00089 -0.00090 -0.00112
Se13 0.00016 0.00069 -0.00012
Se14 -0.00087 -0.00462 -0.00804
Se15 0.00804 -0.02308 -0.00248
Se16 -0.00017 0.00001 0.00016
Se17 -0.00100 -0.00135 0.00299
Se18 0.00056 0.00006 -0.00002
Se19 0.00014 -0.00018 -0.00002
Se20 -0.00017 -0.00072 0.00022
Se21 -0.00032 -0.00104 -0.00043
Se22 -0.00021 -0.00076 0.00047
Se23 0.00036 -0.00057 -0.00031
Se24 -0.00036 -0.00008 -0.00003
Se25 -0.00018 0.00028 -0.00041
Se26 0.00014 0.00022 -0.00060
Se27 -0.00075 -0.00158 -0.00074
Se28 0.00013 0.00035 -0.00024
Se29 -0.00021 -0.00098 -0.00021
Se30 -0.00022 -0.00039 0.00056
Se31 0.00005 -0.00024 -0.00063
Se32 0.00102 0.00009 0.00004
Se33 0.00072 -0.00056 -0.00026
Se34 0.00004 -0.00070 0.00091
Se35 0.00017 -0.00041 0.00014
Se36 -0.00014 -0.00087 0.00073
Pb1 -0.00062 0.00039 0.00017
Pb2 -0.00253 0.00087 0.00239
Pb3 0.00026 0.00028 0.00016
Pb4 0.00017 0.00025 0.00055

Se11 moved by 0.00050 0.00148 0.01492; energy -262549.633350
Si1 0.00068 -0.00037 -0.00134
Si2 0.00217 0.00220 -0.00212
Si3 -0.00011 -0.00116 -0.00027
Si4 -0.00212 -0.00526 -0.00044
Si5 0.01390 0.05604 0.04450
Si6 0.00202 -0.00052 0.00036
Si7 -0.00045 -0.00040 0.00031
Si8 -0.00018 0.00161 -0.00044
Si9 -0.00011 -0.00058 -0.00021
Si10 -0.00087 0.00039 -0.00142
Si11 0.00028 -0.00064 -0.00003
Si12 0.00071 0.00014 -0.00029
Ti1 0.01204 -0.00273 0.01203
Ti2 -0.00840 -0.00990 0.01609
Ti3 0.00046 0.00020 0.00247
Ti4 -0.00039 -0.00080 0.00105
Se1 -0.00162 -0.00218 0.00256
Se2 0.00102 0.00130 -0.00095
Se3 -0.00280 0.00521 0.00489
Se4 -0.00022 -0.00110 0.00119
Se5 0.00254 -0.00471 0.00890
Se6 -0.00025 0.00052 0.00038
Se7 -0.00020 0.00000 0.00023
Se8 -0.00004 0.00022 0.00028
Se9 0.00348 0.00580 -0.00077
Se10 -0.00063 0.00068 0.00069
Se11 -0.02356 -0.05762 -0.10558
Se12 0.00401 0.01281 0.00715
Se13 0.00031 0.00031 0.00028
Se14 0.00222 0.00502 0.00733
Se15 -0.00057 0.00200 -0.00368
Se16 0.00037 -0.00012 0.00156
Se17 -0.00216 -0.00265 0.00283
Se18 -0.00091 0.00133 0.00263
Se19 0.00006 0.00072 -0.00079
Se20 -0.00047 -0.00007 -0.00022
Se21 -0.00045 -0.00133 -0.00071
Se22 -0.00025 -0.00070 0.00068
Se23 -0.00008 -0.00022 -0.00067
Se24 -0.00033 -0.00030 0.00026
Se25 -0.00015 0.00041 -0.00035
Se26 0.00023 0.00004 -0.00026
Se27 -0.00031 -0.00124 -0.00080
Se28 0.00011 0.00036 -0.00024
Se29 0.00026 0.00054 -0.00043
Se30 -0.00006 -0.00053 0.00056
Se31 0.00055 0.00003 0.00074
Se32 0.00088 0.00035 0.00017
Se33 0.00008 0.00055 -0.00047
Se34 0.00008 -0.00029 0.00058
Se35 -0.00021 0.00036 -0.00014
Se36 -0.00017 -0.00085 0.00089
Pb1 -0.00018 -0.00197 -0.00032
Pb2 -0.00065 -0.00281 0.00010
Pb3 0.00074 0.00185 -0.00045
Pb4 -0.00028 0.00006 0.00170

Se11 moved by -0.00050 -0.00148 -0.01492; energy -262549.633340
Si1 0.00013 -0.00247 0.00168
Si2 -0.00143 -0.00068 0.00070
Si3 -0.00007 0.00070 0.00267
Si4 0.00211 0.00770 -0.00040
Si5 -0.01595 -0.05915 -0.04539
Si6 -0.00216 0.00141 0.00036
Si7 -0.00030 -0.00113 0.00112
Si8 -0.00064 0.00124 0.00010
Si9 0.00017 -0.00179 0.00101
Si10 0.00105 0.00010 -0.00098
Si11 -0.00009 -0.00027 -0.00064
Si12 0.00034 0.00010 0.00016
Ti1 -0.01078 0.00386 -0.01228
Ti2 0.00759 0.00895 -0.01691
Ti3 -0.00068 0.00062 -0.00020
Ti4 -0.00068 -0.00040 -0.00087
Se1 0.00172 0.00265 -0.00317
Se2 -0.00131 -0.00201 0.00124
Se3 0.00325 -0.00425 -0.00430
Se4 0.00042 0.00009 -0.00019
Se5 -0.00261 0.00465 -0.00897
Se6 0.00040 0.00059 -0.00101
Se7 0.00053 0.00110 -0.00108
Se8 -0.00038 0.00065 -0.00151
Se9 -0.00297 -0.00401 0.00146
Se10 0.00100 -0.00034 -0.00212
Se11 0.02496 0.06148 0.10585
Se12 -0.00433 -0.01408 -0.00677
Se13 -0.00058 0.00115 -0.00084
Se14 -0.00167 -0.00617 -0.00730
Se15 -0.00122 -0.00278 0.00344
Se16 -0.00064 -0.00075 -0.00003
Se17 0.00172 0.00275 -0.00307
Se18 0.00155 -0.00131 -0.00250
Se19 0.00037 -0.00007 0.00040
Se20 0.00024 -0.00044 0.00077
Se21 -0.00007 -0.00049 0.00007
Se22 -0.00009 -0.00039 0.00018
Se23 0.00043 -0.00028 0.00003
Se24 -0.00029 0.00025 -0.00045
Se25 -0.00005 0.00060 -0.00066
Se26 0.00004 0.00082 -0.00126
Se27 -0.00016 0.00034 0.00029
Se28 0.00015 0.00059 -0.00042
Se29 -0.00014 -0.00064 0.00068
Se30 -0.00033 0.00019 0.00086
Se31 -0.00005 -0.00008 -0.00055
Se32 0.00086 0.00049 0.00011
Se33 -0.00056 0.00073 0.00061
Se34 0.00035 -0.00059 0.00066
Se35 0.00049 -0.00185 0.00070
Se36 0.00003 -0.00027 -0.00026
Pb1 0.00061 0.00156 -0.00004
Pb2 -0.00040 0.00235 -0.00108
Pb3 0.00031 -0.00138 0.00141
Pb4 -0.00018 0.00037 -0.00132

Se12 moved by 0.01500 0.00000 0.00000; energy -262549.633683
Si1 0.00140 -0.00128 -0.00070
Si2 -0.00249 0.00117 -0.00302
Si3 -0.00036 -0.00021 0.00136
Si4 0.01993 0.03246 0.00971
Si5 0.02449 0.01182 -0.03849
Si6 -0.00029 0.00080 0.00053
Si7 -0.00030 -0.00082 0.00070
Si8 -0.00039 0.00136 -0.00011
Si9 -0.00008 -0.00110 0.00029
Si10 -0.00009 0.00040 -0.00157
Si11 0.00005 -0.00040 -0.00037
Si12 0.00043 0.00019 -0.00005
Ti1 -0.00067 0.00096 0.00407
Ti2 0.00155 0.00010 -0.00181
Ti3 -0.00007 0.00040 0.00113
Ti4 -0.00046 -0.00054 0.00015
Se1 -0.00027 -0.00008 -0.00042
Se2 -0.00060 -0.00087 0.00005
Se3 0.00022 0.00048 0.00013
Se4 0.00278 -0.00036 0.00024
Se5 0.00046 0.00019 -0.00084
Se6 0.00026 0.00042 -0.00035
Se7 0.00025 0.00083 -0.00001
Se8 -0.00021 0.00036 -0.00048
Se9 0.01674 0.00071 -0.01407
Se10 0.00027 0.00003 -0.00075
Se11 -0.00093 0.00105 0.00447
Se12 -0.06688 -0.04521 0.03598
Se13 -0.00014 0.00061 -0.00040
Se14 0.00029 -0.00055 0.00030
Se15 0.00087 -0.00132 0.00369
Se16 0.00486 0.00516 0.00488
Se17 0.00022 0.00068 0.00052
Se18 0.00193 -0.00297 -0.00543
Se19 0.00022 0.00032 -0.00018
Se20 -0.00017 -0.00021 0.00022
Se21 -0.00021 -0.00087 -0.00030
Se22 -0.00004 -0.00049 0.00048
Se23 0.00017 -0.00025 -0.00034
Se24 -0.00038 -0.00009 -0.00009
Se25 -0.00008 0.00051 -0.00047
Se26 0.00014 0.00052 -0.00069
Se27 -0.00025 -0.00047 -0.00024
Se28 0.00014 0.00043 -0.00025
Se29 0.00018 0.00008 0.00006
Se30 -0.00019 -0.00029 0.00070
Se31 0.00025 0.00008 0.00002
Se32 0.00090 0.00034 0.00010
Se33 -0.00030 0.00068 0.00004
Se34 0.00022 -0.00045 0.00060
Se35 -0.00212 -0.00348 0.00103
Se36 -0.00010 -0.00062 0.00035
Pb1 0.00041 -0.00017 -0.00018
Pb2 -0.00230 -0.00032 -0.00080
Pb3 0.00060 0.00008 0.00055
Pb4 0.00013 0.00019 0.00006

Se12 moved by -0.01500 0.00000 0.00000; energy -262549.633692
Si1 -0.00057 -0.00155 0.00100
Si2 0.00323 0.00032 0.00156
Si3 0.00017 -0.00025 0.00102
Si4 -0.01935 -0.02995 -0.01055
Si5 -0.02493 -0.01210 0.03911
Si6 0.00011 0.00011 0.00013
Si7 -0.00046 -0.00070 0.00072
Si8 -0.00043 0.00148 -0.00022
Si9 0.00014 -0.00127 0.00051
Si10 0.00027 0.00004 -0.00082
Si11 0.00013 -0.00051 -0.00030
Si12 0.00063 0.00004 -0.00009
Ti1 0.00172 0.00027 -0.00422
Ti2 -0.00132 -0.00091 -0.00048
Ti3 -0.00015 0.00040 0.00114
Ti4 -0.00061 -0.00067 0.00002
Se1 0.00051 0.00057 -0.00014
Se2 0.00017 0.00022 0.00033
Se3 0.00025 0.00043 0.00038
Se4 -0.00257 -0.00060 0.00072
Se5 -0.00059 -0.00009 0.00061
Se6 -0.00012 0.00069 -0.00027
Se7 0.00008 0.00026 -0.00083
Se8 -0.00021 0.00050 -0.00073
Se9 -0.01637 0.00110 0.01501
Se10 0.00012 0.00031 -0.00067
Se11 0.00057 -0.00052 -0.00380
Se12 0.06562 0.04418 -0.03583
Se13 -0.00013 0.00085 -0.00015
Se14 0.00019 -0.00073 -0.00043
Se15 -0.00263 0.00047 -0.00403
Se16 -0.00518 -0.00611 -0.00343
Se17 -0.00071 -0.00062 -0.00071
Se18 -0.00133 0.00297 0.00555
Se19 0.00022 0.00034 -0.00021
Se20 -0.00007 -0.00029 0.00033
Se21 -0.00031 -0.00096 -0.00034
Se22 -0.00030 -0.00060 0.00037
Se23 0.00018 -0.00024 -0.00030
Se24 -0.00025 0.00004 -0.00010
Se25 -0.00011 0.00050 -0.00054
Se26 0.00013 0.00035 -0.00083
Se27 -0.00023 -0.00043 -0.00026
Se28 0.00011 0.00052 -0.00041
Se29 -0.00006 -0.00018 0.00018
Se30 -0.00020 -0.00003 0.00073
Se31 0.00026 -0.00013 0.00018
Se32 0.00084 0.00050 0.00018
Se33 -0.00018 0.00061 0.00010
Se34 0.00021 -0.00041 0.00062
Se35 0.00238 0.00206 -0.00047
Se36 -0.00004 -0.00049 0.00028
Pb1 0.00005 -0.00026 -0.00021
Pb2 0.00125 -0.00014 -0.00015
Pb3 0.00045 0.00039 0.00040
Pb4 -0.00060 0.00023 0.00033

Se12 moved by 0.00060 0.01499 -0.00001; energy -262549.633019
Si1 0.00037 -0.00070 -0.00008
Si2 -0.00137 0.00388 -0.00179
Si3 0.00000 -0.00033 0.00070
Si4 0.02637 0.10909 0.03466
Si5 0.01438 0.02526 -0.03241
Si6 0.00014 0.00106 -0.00027
Si7 -0.00033 -0.00068 0.00013
Si8 -0.00023 0.00063 -0.00017
Si9 -0.00001 -0.00080 -0.00017
Si10 -0.00040 -0.00039 -0.00164
Si11 -0.00001 -0.00080 0.00060
Si12 0.00067 0.00010 -0.00028
Ti1 -0.00005 0.00351 -0.00017
Ti2 0.00271 0.00007 -0.00420
Ti3 0.00011 -0.00012 0.00149
Ti4 -0.00056 -0.00080 0.00043
Se1 0.00021 -0.00028 0.00009
Se2 -0.00003 -0.00022 0.00016
Se3 -0.00019 0.00105 0.00100
Se4 0.00007 -0.00155 -0.00009
Se5 -0.00014 -0.00048 0.00035
Se6 0.00000 0.00053 -0.00019
Se7 0.00012 -0.00004 -0.00012
Se8 -0.00008 0.00034 -0.00058
Se9 -0.00034 -0.00249 -0.00094
Se10 0.00007 0.00022 -0.00015
Se11 -0.00324 0.00083 0.01408
Se12 -0.04654 -0.15220 -0.01333
Se13 0.00005 0.00046 -0.00004
Se14 0.00030 -0.00008 0.00151
Se15 -0.00116 -0.00220 -0.00587
Se16 0.00273 0.00195 0.00326
Se17 0.00032 0.00194 0.00009
Se18 0.00186 -0.00250 -0.00001
Se19 0.00014 0.00067 -0.00048
Se20 -0.00026 0.00015 0.00004
Se21 -0.00035 -0.00106 -0.00042
Se22 -0.00030 -0.00020 0.00057
Se23 0.00003 -0.00012 -0.00044
Se24 -0.00042 -0.00034 0.00000
Se25 -0.00015 0.00069 -0.00031
Se26 0.00019 0.00030 -0.00039
Se27 0.00004 -0.00005 -0.00040
Se28 0.00008 0.00046 -0.00014
Se29 -0.00003 -0.00002 -0.00017
Se30 0.00016 0.00074 0.00102
Se31 0.00037 0.00010 0.00059
Se32 0.00075 0.00046 0.00009
Se33 -0.00047 0.00094 -0.00018
Se34 0.00020 -0.00025 0.00042
Se35 0.00031 0.01294 0.00018
Se36 0.00002 -0.00038 0.00041
Pb1 0.00047 -0.00106 -0.00048
Pb2 0.00245 0.00220 0.00330
Pb3 0.00054 0.00082 -0.00001
Pb4 0.00042 -0.00122 0.00074

Se12 moved by -0.00060 -0.01499 0.00001; energy -262549.633003
Si1 0.00045 -0.00214 0.00043
Si2 0.00214 -0.00236 0.00037
Si3 -0.00017 -0.00011 0.00170
Si4 -0.02847 -0.11263 -0.03907
Si5 -0.01539 -0.02508 0.03220
Si6 -0.00032 -0.00015 0.00095
Si7 -0.00043 -0.00085 0.00130
Si8 -0.00059 0.00221 -0.00017
Si9 0.00007 -0.00157 0.00097
Si10 0.00057 0.00087 -0.00076
Si11 0.00019 -0.00010 -0.00127
Si12 0.00039 0.00013 0.00014
Ti1 0.00113 -0.00228 0.00005
Ti2 -0.00248 -0.00088 0.00195
Ti3 -0.00033 0.00094 0.00078
Ti4 -0.00050 -0.00040 -0.00027
Se1 0.00002 0.00077 -0.00065
Se2 -0.00042 -0.00044 0.00021
Se3 0.00067 -0.00015 -0.00050
Se4 0.00011 0.00053 0.00111
Se5 0.00003 0.00057 -0.00061
Se6 0.00015 0.00058 -0.00045
Se7 0.00021 0.00112 -0.00074
Se8 -0.00034 0.00053 -0.00065
Se9 0.00089 0.00434 0.00145
Se10 0.00032 0.00011 -0.00128
Se11 0.00292 -0.00033 -0.01335
Se12 0.04827 0.15721 0.01804
Se13 -0.00033 0.00101 -0.00051
Se14 0.00018 -0.00120 -0.00165
Se15 -0.00056 0.00140 0.00558
Se16 -0.00308 -0.00288 -0.00180
Se17 -0.00080 -0.00186 -0.00027
Se18 -0.00121 0.00251 0.00016
Se19 0.00029 -0.00001 0.00010
Se20 0.00002 -0.00065 0.00051
Se21 -0.00017 -0.00076 -0.00022
Se22 -0.00004 -0.00088 0.00028
Se23 0.00032 -0.00038 -0.00020
Se24 -0.00020 0.00029 -0.00019
Se25 -0.00005 0.00033 -0.00070
Se26 0.00008 0.00057 -0.00113
Se27 -0.00052 -0.00086 -0.00010
Se28 0.00017 0.00049 -0.00052
Se29 0.00015 -0.00008 0.00042
Se30 -0.00055 -0.00108 0.00040
Se31 0.00013 -0.00015 -0.00040
Se32 0.00099 0.00039 0.00019
Se33 -0.00001 0.00035 0.00031
Se34 0.00022 -0.00061 0.00079
Se35 -0.00006 -0.01484 0.00039
Se36 -0.00017 -0.00074 0.00022
Pb1 -0.00001 0.00064 0.00011
Pb2 -0.00348 -0.00273 -0.00429
Pb3 0.00050 -0.00036 0.00097
Pb4 -0.00086 0.00165 -0.00037

Se12 moved by 0.00050 0.00148 0.01492; energy -262549.632822
Si1 0.00054 0.00075 -0.00184
Si2 0.00479 0.00469 -0.00306
Si3 -0.00051 -0.00032 -0.00079
Si4 0.00875 0.03970 0.03238
Si5 -0.03790 -0.01987 0.10664
Si6 0.00005 -0.00008 -0.00154
Si7 -0.00067 -0.00109 0.00063
Si8 -0.00046 0.00067 0.00012
Si9 -0.00022 -0.00170 -0.00036
Si10 0.00040 -0.00024 -0.00036
Si11 0.00007 -0.00063 0.00039
Si12 0.00028 0.00046 -0.00079
Ti1 -0.00262 -0.00256 -0.00330
Ti2 0.00084 -0.00126 -0.00416
Ti3 -0.00001 0.00022 0.00106
Ti4 -0.00063 -0.00036 -0.00008
Se1 0.00140 0.00049 0.00021
Se2 0.00070 0.00074 0.00027
Se3 -0.00035 0.00123 0.00144
Se4 -0.00089 -0.00276 0.00449
Se5 -0.00002 0.00051 0.00140
Se6 -0.00070 0.00025 0.00105
Se7 -0.00046 -0.00099 0.00019
Se8 -0.00002 -0.00040 0.00088
Se9 -0.00357 -0.00029 0.00847
Se10 0.00004 0.00087 0.00068
Se11 -0.00205 0.00189 0.00883
Se12 0.03067 -0.03251 -0.18178
Se13 0.00032 0.00099 0.00073
Se14 0.00025 0.00009 0.00147
Se15 0.00081 -0.00513 0.00916
Se16 0.00292 0.00440 0.00177
Se17 0.00015 0.00143 -0.00058
Se18 -0.00300 0.00766 0.01497
Se19 0.00020 0.00035 -0.00015
Se20 -0.00014 -0.00018 0.00023
Se21 -0.00040 -0.00097 -0.00015
Se22 -0.00007 -0.00038 0.00048
Se23 0.00012 -0.00032 -0.00023
Se24 -0.00013 -0.00014 0.00011
Se25 0.00006 0.00092 -0.00055
Se26 0.00030 0.00033 -0.00035
Se27 -0.00003 -0.00008 -0.00031
Se28 0.00020 0.00066 0.00040
Se29 -0.00010 0.00022 -0.00025
Se30 -0.00015 0.00011 0.00051
Se31 0.00079 -0.00030 0.00129
Se32 0.00116 0.00014 0.00068
Se33 -0.00035 0.00076 -0.00010
Se34 0.00010 0.00006 0.00019
Se35 -0.00023 0.00094 -0.00448
Se36 0.00002 -0.00035 -0.00005
Pb1 0.00052 -0.00100 -0.00170
Pb2 -0.00109 0.00274 0.00598
Pb3 0.00041 0.00053 -0.00119
Pb4 -0.00005 -0.00089 0.00107

Se12 moved by -0.00050 -0.00148 -0.01492; energy -262549.632844
Si1 0.00030 -0.00357 0.00214
Si2 -0.00394 -0.00315 0.00160
Si3 0.00033 -0.00014 0.00316
Si4 -0.00940 -0.03956 -0.03371
Si5 0.03400 0.01846 -0.09963
Si6 -0.00023 0.00099 0.00218
Si7 -0.00010 -0.00044 0.00079
Si8 -0.00036 0.00215 -0.00046
Si9 0.00027 -0.00067 0.00114
Si10 -0.00021 0.00068 -0.00202
Si11 0.00011 -0.00028 -0.00104
Si12 0.00077 -0.00022 0.00064
Ti1 0.00364 0.00372 0.00313
Ti2 -0.00062 0.00044 0.00186
Ti3 -0.00021 0.00059 0.00121
Ti4 -0.00044 -0.00084 0.00025
Se1 -0.00116 0.00001 -0.00075
Se2 -0.00111 -0.00138 0.00012
Se3 0.00082 -0.00032 -0.00092
Se4 0.00108 0.00175 -0.00350
Se5 -0.00010 -0.00041 -0.00164
Se6 0.00085 0.00086 -0.00168
Se7 0.00079 0.00208 -0.00104
Se8 -0.00040 0.00126 -0.00208
Se9 0.00396 0.00206 -0.00775
Se10 0.00035 -0.00053 -0.00209
Se11 0.00167 -0.00128 -0.00786
Se12 -0.02748 0.03498 0.17579
Se13 -0.00058 0.00048 -0.00126
Se14 0.00023 -0.00136 -0.00159
Se15 -0.00251 0.00415 -0.00919
Se16 -0.00322 -0.00529 -0.00023
Se17 -0.00066 -0.00136 0.00035
Se18 0.00365 -0.00773 -0.01514
Se19 0.00023 0.00031 -0.00023
Se20 -0.00009 -0.00032 0.00033
Se21 -0.00012 -0.00085 -0.00048
Se22 -0.00026 -0.00071 0.00037
Se23 0.00022 -0.00018 -0.00041
Se24 -0.00050 0.00011 -0.00028
Se25 -0.00025 0.00010 -0.00046
Se26 -0.00002 0.00054 -0.00116
Se27 -0.00044 -0.00082 -0.00019
Se28 0.00005 0.00029 -0.00105
Se29 0.00021 -0.00032 0.00049
Se30 -0.00023 -0.00044 0.00091
Se31 -0.00027 0.00025 -0.00107
Se32 0.00059 0.00070 -0.00039
Se33 -0.00013 0.00052 0.00023
Se34 0.00032 -0.00092 0.00102
Se35 0.00050 -0.00227 0.00499
Se36 -0.00016 -0.00075 0.00067
Pb1 -0.00006 0.00057 0.00130
Pb2 0.00008 -0.00317 -0.00682
Pb3 0.00064 -0.00005 0.00211
Pb4 -0.00041 0.00129 -0.00067

Se13 moved by 0.01500 0.00000 0.00000; energy -262549.633657
Si1 0.00084 -0.00230 0.00048
Si2 0.00050 0.00075 -0.00125
Si3 0.00002 -0.00016 0.00200
Si4 -0.00026 0.00104 -0.00112
Si5 -0.00037 -0.00024 -0.00060
Si6 -0.00046 0.00061 0.00107
Si7 0.00096 0.00488 -0.00267
Si8 0.00017 0.00278 -0.00102
Si9 0.01972 -0.01907 0.01281
Si10 -0.00021 0.00032 -0.00200
Si11 0.00016 -0.00064 -0.00101
Si12 -0.00034 0.00093 0.00200
Ti1 -0.00068 0.00124 -0.00103
Ti2 0.00087 0.00165 -0.00107
Ti3 -0.00057 0.00032 0.00070
Ti4 -0.00050 -0.00135 -0.00116
Se1 0.00150 -0.00262 0.00242
Se2 -0.00030 -0.00108 0.00057
Se3 0.00034 0.00015 0.00011
Se4 -0.00006 -0.00028 0.00073
Se5 0.00023 -0.00073 0.00035
Se6 0.00037 0.00089 -0.00054
Se7 0.00036 0.00197 -0.00008
Se8 -0.00037 0.00068 -0.00094
Se9 0.00012 0.00108 0.00077
Se10 0.00038 -0.00135 -0.00135
Se11 0.00006 -0.00005 0.00078
Se12 -0.00013 -0.00029 0.00075
Se13 -0.06977 0.01852 -0.04882
Se14 0.00016 -0.00111 -0.00028
Se15 -0.00084 -0.00014 0.00011
Se16 -0.00006 -0.00051 0.00104
Se17 0.00005 -0.00015 0.00038
Se18 0.00017 -0.00012 0.00031
Se19 0.00052 0.00061 0.00017
Se20 0.00001 -0.00017 0.00031
Se21 -0.00035 0.00341 -0.00059
Se22 -0.00035 -0.00187 0.00142
Se23 0.00017 -0.00029 -0.00066
Se24 0.00210 0.00069 -0.00118
Se25 -0.00051 -0.00103 0.00052
Se26 0.01519 -0.01384 0.01165
Se27 -0.00045 -0.00048 0.00010
Se28 -0.00214 0.00081 -0.00064
Se29 0.00009 0.00010 0.00043
Se30 -0.00017 0.00001 0.00115
Se31 -0.00002 -0.00025 -0.00033
Se32 0.00110 0.00155 0.00154
Se33 -0.00020 0.00073 0.00029
Se34 0.00032 -0.00101 0.00133
Se35 0.00035 -0.00075 0.00065
Se36 -0.00035 -0.00065 0.00075
Pb1 0.00029 0.00001 0.00041
Pb2 -0.00055 -0.00050 -0.00119
Pb3 0.03303 0.00689 0.02209
Pb4 -0.00017 0.00040 -0.00065

Se13 moved by -0.01500 0.00000 0.00000; energy -262549.633652
Si1 -0.00002 -0.00053 -0.00015
Si2 0.00027 0.00079 -0.00017
Si3 -0.00021 -0.00031 0.00038
Si4 0.00020 0.00133 0.00034
Si5 -0.00069 0.00001 0.00076
Si6 0.00027 0.00027 -0.00041
Si7 -0.00181 -0.00645 0.00410
Si8 -0.00098 0.00005 0.00068
Si9 -0.01994 0.01678 -0.01205
Si10 0.00038 0.00013 -0.00038
Si11 0.00002 -0.00027 0.00036
Si12 0.00141 -0.00068 -0.00225
Ti1 0.00174 -0.00003 0.00089
Ti2 -0.00062 -0.00250 -0.00120
Ti3 0.00035 0.00050 0.00156
Ti4 -0.00056 0.00016 0.00132
Se1 -0.00126 0.00315 -0.00299
Se2 -0.00014 0.00043 -0.00020
Se3 0.00013 0.00075 0.00040
Se4 0.00025 -0.00073 0.00028
Se5 -0.00036 0.00088 -0.00066
Se6 -0.00023 0.00022 -0.00008
Se7 -0.00001 -0.00086 -0.00077
Se8 -0.00005 0.00019 -0.00028
Se9 0.00040 0.00073 -0.00014
Se10 0.00002 0.00171 -0.00005
Se11 -0.00041 0.00055 -0.00016
Se12 -0.00012 -0.00067 -0.00011
Se13 0.07137 -0.01661 0.04953
Se14 0.00031 -0.00016 0.00015
Se15 -0.00090 -0.00071 -0.00040
Se16 -0.00021 -0.00035 0.00048
Se17 -0.00055 0.00020 -0.00059
Se18 0.00046 0.00018 -0.00014
Se19 -0.00009 0.00006 -0.00055
Se20 -0.00024 -0.00034 0.00025
Se21 -0.00016 -0.00522 -0.00003
Se22 0.00002 0.00077 -0.00055
Se23 0.00018 -0.00022 0.00004
Se24 -0.00263 -0.00061 0.00088
Se25 0.00032 0.00202 -0.00152
Se26 -0.01480 0.01448 -0.01293
Se27 -0.00002 -0.00042 -0.00060
Se28 0.00236 0.00027 0.00000
Se29 0.00003 -0.00020 -0.00018
Se30 -0.00021 -0.00035 0.00026
Se31 0.00053 0.00022 0.00053
Se32 0.00071 -0.00076 -0.00125
Se33 -0.00028 0.00056 -0.00016
Se34 0.00010 0.00014 -0.00012
Se35 -0.00008 -0.00072 -0.00010
Se36 0.00021 -0.00046 -0.00013
Pb1 0.00018 -0.00045 -0.00079
Pb2 -0.00049 0.00004 0.00025
Pb3 -0.03384 -0.00698 -0.02242
Pb4 -0.00029 0.00001 0.00104

Se13 moved by 0.00060 0.01499 -0.00001; energy -262549.633001
Si1 0.00076 -0.00243 0.00047
Si2 0.00015 0.00100 -0.00136
Si3 -0.00026 -0.00081 0.00093
Si4 0.00042 0.00207 -0.00086
Si5 -0.00063 0.00025 0.00018
Si6 -0.00007 0.00005 -0.00005
Si7 -0.00385 -0.00328 0.00091
Si8 -0.00041 0.00016 0.00062
Si9 -0.02236 0.12370 -0.06494
Si10 0.00010 -0.00015 -0.00027
Si11 -0.00017 -0.00036 0.00037
Si12 0.00397 0.00052 -0.00785
Ti1 0.00045 0.00083 0.00106
Ti2 0.00101 -0.00081 -0.00070
Ti3 0.00058 0.00011 0.00122
Ti4 -0.00155 -0.00074 0.00082
Se1 0.00033 0.00049 0.00004
Se2 -0.00056 0.00001 -0.00036
Se3 0.00041 0.00110 0.00026
Se4 -0.00003 -0.00033 0.00080
Se5 -0.00213 0.00084 -0.00291
Se6 0.00040 0.00096 -0.00020
Se7 0.00063 0.00181 -0.00028
Se8 -0.00016 0.00053 -0.00065
Se9 0.00027 0.00067 -0.00007
Se10 -0.00039 0.00348 0.00017
Se11 -0.00043 0.00029 -0.00009
Se12 -0.00025 -0.00074 0.00064
Se13 0.01362 -0.15803 0.07018
Se14 0.00006 -0.00022 0.00004
Se15 -0.00085 -0.00066 -0.00023
Se16 -0.00015 -0.00054 0.00089
Se17 -0.00050 0.00039 -0.00055
Se18 -0.00012 -0.00059 0.00038
Se19 -0.00006 0.00029 -0.00068
Se20 -0.00004 -0.00033 0.00043
Se21 -0.00255 -0.00490 -0.00095
Se22 0.00038 0.00016 0.00027
Se23 -0.00013 -0.00056 0.00081
Se24 0.00072 0.00308 -0.00469
Se25 0.00009 0.00061 -0.00091
Se26 -0.00213 0.00306 -0.00461
Se27 -0.00005 -0.00022 -0.00046
Se28 -0.00271 0.01425 -0.00001
Se29 0.00004 -0.00002 0.00016
Se30 -0.00008 -0.00019 0.00031
Se31 0.00056 0.00142 -0.00002
Se32 0.00285 0.00062 0.00484
Se33 -0.00030 0.00072 0.00000
Se34 0.00017 -0.00005 0.00007
Se35 0.00013 -0.00107 0.00029
Se36 0.00018 -0.00027 -0.00021
Pb1 0.00014 -0.00107 -0.00063
Pb2 -0.00041 0.00026 -0.00034
Pb3 0.01513 0.01487 0.00686
Pb4 -0.00023 -0.00025 0.00085

Se13 moved by -0.00060 -0.01499 0.00001; energy -262549.632948
Si1 0.00006 -0.00041 -0.00013
Si2 0.00061 0.00054 -0.00007
Si3 0.00009 0.00040 0.00146
Si4 -0.00047 0.00031 0.00006
Si5 -0.00043 -0.00048 -0.00005
Si6 -0.00011 0.00086 0.00069
Si7 0.00312 0.00172 0.00051
Si8 -0.00041 0.00267 -0.00097
Si9 0.02435 -0.13239 0.07079
Si10 0.00008 0.00060 -0.00213
Si11 0.00035 -0.00055 -0.00104
Si12 -0.00295 -0.00038 0.00781
Ti1 0.00059 0.00039 -0.00122
Ti2 -0.00076 0.00001 -0.00154
Ti3 -0.00080 0.00070 0.00104
Ti4 0.00046 -0.00050 -0.00066
Se1 -0.00007 -0.00003 -0.00056
Se2 0.00012 -0.00067 0.00074
Se3 0.00007 -0.00018 0.00023
Se4 0.00023 -0.00069 0.00022
Se5 0.00199 -0.00072 0.00258
Se6 -0.00025 0.00015 -0.00042
Se7 -0.00027 -0.00070 -0.00056
Se8 -0.00026 0.00033 -0.00057
Se9 0.00025 0.00115 0.00070
Se10 0.00073 -0.00308 -0.00160
Se11 0.00009 0.00020 0.00071
Se12 -0.00001 -0.00021 0.00002
Se13 -0.01588 0.16590 -0.07591
Se14 0.00042 -0.00107 -0.00018
Se15 -0.00089 -0.00018 -0.00006
Se16 -0.00012 -0.00033 0.00063
Se17 0.00000 -0.00034 0.00035
Se18 0.00074 0.00063 -0.00019
Se19 0.00051 0.00039 0.00030
Se20 -0.00019 -0.00017 0.00013
Se21 0.00205 0.00313 0.00030
Se22 -0.00073 -0.00125 0.00059
Se23 0.00048 0.00007 -0.00145
Se24 -0.00133 -0.00314 0.00458
Se25 -0.00028 0.00041 -0.00009
Se26 0.00246 -0.00212 0.00314
Se27 -0.00043 -0.00067 -0.00003
Se28 0.00300 -0.01378 -0.00064
Se29 0.00007 -0.00008 0.00009
Se30 -0.00031 -0.00014 0.00112
Se31 -0.00006 -0.00146 0.00022
Se32 -0.00108 0.00029 -0.00456
Se33 -0.00018 0.00057 0.00013
Se34 0.00025 -0.00081 0.00115
Se35 0.00015 -0.00040 0.00027
Se36 -0.00033 -0.00083 0.00083
Pb1 0.00032 0.00064 0.00026
Pb2 -0.00063 -0.00072 -0.00061
Pb3 -0.01415 -0.01425 -0.00593
Pb4 -0.00024 0.00067 -0.00047

Se13 moved by 0.00050 0.00148 0.01492; energy -262549.633581
Si1 0.00051 -0.00210 0.00073
Si2 -0.00044 0.00024 -0.00052
Si3 0.00060 0.00030 0.00280
Si4 0.00008 0.00149 -0.00146
Si5 -0.00029 -0.00001 -0.00093
Si6 -0.00013 0.00015 0.00034
Si7 0.00675 0.00466 -0.00068
Si8 -0.00008 0.00389 -0.00118
Si9 0.01494 -0.05393 0.04855
Si10 -0.00014 0.00041 -0.00270
Si11 0.00023 -0.00121 -0.00187
Si12 -0.00038 -0.00287 0.00286
Ti1 -0.00046 0.00110 -0.00114
Ti2 0.00067 0.00067 -0.00117
Ti3 -0.00097 -0.00015 -0.00003
Ti4 -0.00280 -0.00383 -0.00139
Se1 0.00103 -0.00164 0.00126
Se2 -0.00015 -0.00080 0.00049
Se3 0.00032 0.00046 0.00025
Se4 0.00024 -0.00011 0.00036
Se5 0.00092 -0.00070 0.00185
Se6 0.00033 0.00077 -0.00087
Se7 0.00086 0.00152 -0.00029
Se8 -0.00043 0.00070 -0.00110
Se9 0.00003 0.00103 0.00083
Se10 -0.00029 -0.00048 -0.00194
Se11 -0.00004 0.00009 0.00087
Se12 -0.00026 -0.00025 0.00135
Se13 -0.04952 0.06086 -0.08500
Se14 0.00018 -0.00081 -0.00017
Se15 -0.00082 -0.00016 0.00019
Se16 0.00000 -0.00054 0.00102
Se17 0.00020 -0.00033 0.00078
Se18 0.00006 -0.00025 0.00173
Se19 0.00108 0.00159 0.00039
Se20 0.00049 -0.00002 0.00064
Se21 0.00001 0.00212 -0.00109
Se22 -0.00119 -0.00215 0.00099
Se23 0.00034 -0.00015 -0.00065
Se24 -0.00165 -0.01004 0.00711
Se25 -0.00106 -0.00143 0.00026
Se26 0.00471 -0.00898 0.00336
Se27 -0.00058 -0.00018 0.00054
Se28 0.00052 0.00178 -0.00506
Se29 0.00011 0.00064 0.00092
Se30 -0.00034 0.00042 0.00169
Se31 0.00007 -0.00051 -0.00035
Se32 0.00375 0.00774 0.00834
Se33 -0.00011 0.00094 0.00066
Se34 0.00037 -0.00118 0.00158
Se35 0.00051 -0.00077 0.00091
Se36 -0.00037 -0.00116 0.00123
Pb1 0.00012 -0.00040 0.00048
Pb2 -0.00064 -0.00026 -0.00178
Pb3 0.02334 0.00379 0.01714
Pb4 -0.00021 0.00003 -0.00107

Se13 moved by -0.00050 -0.00148 -0.01492; energy -262549.633586
Si1 0.00032 -0.00072 -0.00039
Si2 0.00120 0.00130 -0.00089
Si3 -0.00079 -0.00077 -0.00041
Si4 -0.00014 0.00089 0.00067
Si5 -0.00076 -0.00023 0.00107
Si6 -0.00004 0.00076 0.00036
Si7 -0.00743 -0.00622 0.00211
Si8 -0.00074 -0.00106 0.00085
Si9 -0.01447 0.04982 -0.04746
Si10 0.00032 0.00005 0.00031
Si11 -0.00004 0.00031 0.00121
Si12 0.00145 0.00309 -0.00305
Ti1 0.00152 0.00010 0.00096
Ti2 -0.00046 -0.00147 -0.00110
Ti3 0.00076 0.00096 0.00230
Ti4 0.00177 0.00268 0.00156
Se1 -0.00079 0.00213 -0.00180
Se2 -0.00028 0.00013 -0.00010
Se3 0.00016 0.00044 0.00024
Se4 -0.00005 -0.00090 0.00065
Se5 -0.00105 0.00083 -0.00217
Se6 -0.00019 0.00034 0.00025
Se7 -0.00051 -0.00042 -0.00057
Se8 0.00001 0.00016 -0.00012
Se9 0.00049 0.00079 -0.00019
Se10 0.00069 0.00081 0.00053
Se11 -0.00031 0.00041 -0.00023
Se12 0.00001 -0.00070 -0.00069
Se13 0.04953 -0.05727 0.08446
Se14 0.00031 -0.00049 0.00004
Se15 -0.00093 -0.00068 -0.00048
Se16 -0.00027 -0.00032 0.00050
Se17 -0.00071 0.00037 -0.00098
Se18 0.00055 0.00032 -0.00150
Se19 -0.00066 -0.00096 -0.00079
Se20 -0.00073 -0.00048 -0.00009
Se21 -0.00054 -0.00394 0.00047
Se22 0.00085 0.00107 -0.00013
Se23 0.00001 -0.00034 0.00003
Se24 0.00101 0.00984 -0.00716
Se25 0.00086 0.00243 -0.00127
Se26 -0.00434 0.00977 -0.00490
Se27 0.00011 -0.00073 -0.00104
Se28 -0.00028 -0.00074 0.00440
Se29 0.00000 -0.00075 -0.00067
Se30 -0.00005 -0.00076 -0.00027
Se31 0.00044 0.00048 0.00055
Se32 -0.00205 -0.00707 -0.00828
Se33 -0.00037 0.00035 -0.00052
Se34 0.00005 0.00032 -0.00036
Se35 -0.00024 -0.00070 -0.00036
Se36 0.00023 0.00004 -0.00061
Pb1 0.00034 -0.00001 -0.00086
Pb2 -0.00041 -0.00021 0.00083
Pb3 -0.02309 -0.00343 -0.01636
Pb4 -0.00025 0.00040 0.00145

Se14 moved by 0.01500 0.00000 0.00000; energy -262549.633540
Si1 0.00162 -0.00279 0.00013
Si2 0.00038 0.00051 -0.00134
Si3 -0.00142 -0.00210 -0.00013
Si4 0.00002 0.00118 -0.00065
Si5 -0.00109 -0.00006 -0.00035
Si6 0.02347 -0.02388 0.02188
Si7 -0.00044 -0.00055 0.00061
Si8 -0.00034 0.00163 -0.00028
Si9 0.00017 -0.00082 0.00035
Si10 0.00004 0.00028 -0.00129
Si11 0.00018 -0.00038 -0.00062
Si12 0.00062 0.00037 0.00000
Ti1 -0.00236 0.00064 -0.00083
Ti2 0.01424 0.01207 0.00548
Ti3 -0.00025 0.00023 0.00107
Ti4 -0.00072 -0.00029 0.00054
Se1 0.00472 0.00639 0.00086
Se2 0.00836 -0.00434 -0.00070
Se3 0.02313 -0.00209 -0.00268
Se4 0.00011 0.00007 0.00025
Se5 -0.00007 -0.00836 0.00210
Se6 0.00004 0.00087 0.00006
Se7 0.00012 0.00073 0.00006
Se8 0.00008 0.00244 -0.00251
Se9 0.00061 0.00094 0.00018
Se10 0.00145 -0.00016 0.00123
Se11 -0.00005 0.00139 0.00217
Se12 -0.00007 -0.00041 0.00033
Se13 -0.00021 0.00055 -0.00032
Se14 -0.08590 0.02863 -0.02139
Se15 -0.00042 -0.00048 -0.00004
Se16 -0.00013 -0.00039 0.00095
Se17 -0.00021 -0.00001 -0.00003
Se18 0.00025 0.00008 0.00028
Se19 0.00078 -0.00227 -0.00004
Se20 -0.00013 -0.00025 0.00039
Se21 -0.00039 -0.00148 -0.00067
Se22 -0.00021 -0.00062 0.00055
Se23 0.00094 -0.00125 0.00007
Se24 -0.00035 -0.00013 -0.00006
Se25 -0.00008 0.00038 -0.00045
Se26 0.00011 0.00024 -0.00055
Se27 -0.00025 -0.00050 -0.00018
Se28 0.00006 0.00025 -0.00042
Se29 0.00007 -0.00009 0.00016
Se30 -0.00019 -0.00015 0.00071
Se31 -0.00036 0.00168 0.00255
Se32 0.00102 -0.00006 0.00022
Se33 -0.00015 0.00130 -0.00065
Se34 0.00022 -0.00052 0.00076
Se35 0.00017 -0.00079 0.00041
Se36 -0.00012 -0.00059 0.00035
Pb1 0.01198 -0.00911 -0.00731
Pb2 -0.00052 -0.00026 -0.00072
Pb3 0.00160 0.00201 -0.00021
Pb4 -0.00013 0.00032 -0.00028

Se14 moved by -0.01500 0.00000 0.00000; energy -262549.633528
Si1 -0.00082 -0.00004 0.00021
Si2 0.00038 0.00101 -0.00007
Si3 0.00126 0.00168 0.00256
Si4 -0.00007 0.00118 -0.00014
Si5 0.00002 -0.00020 0.00051
Si6 -0.02324 0.02356 -0.02022
Si7 -0.00032 -0.00098 0.00082
Si8 -0.00047 0.00120 -0.00006
Si9 -0.00012 -0.00155 0.00045
Si10 0.00015 0.00017 -0.00109
Si11 0.00000 -0.00052 -0.00004
Si12 0.00043 -0.00014 -0.00014
Ti1 0.00352 0.00055 0.00066
Ti2 -0.01460 -0.01386 -0.00804
Ti3 0.00004 0.00059 0.00122
Ti4 -0.00034 -0.00090 -0.00037
Se1 -0.00456 -0.00593 -0.00141
Se2 -0.00875 0.00357 0.00098
Se3 -0.02271 0.00276 0.00335
Se4 0.00009 -0.00109 0.00076
Se5 -0.00010 0.00853 -0.00233
Se6 0.00011 0.00024 -0.00070
Se7 0.00022 0.00036 -0.00094
Se8 -0.00050 -0.00158 0.00131
Se9 -0.00008 0.00089 0.00045
Se10 -0.00111 0.00054 -0.00273
Se11 -0.00026 -0.00084 -0.00151
Se12 -0.00018 -0.00053 0.00032
Se13 -0.00006 0.00091 -0.00023
Se14 0.08733 -0.02800 0.01997
Se15 -0.00133 -0.00036 -0.00026
Se16 -0.00014 -0.00047 0.00057
Se17 -0.00030 0.00005 -0.00018
Se18 0.00038 -0.00003 -0.00009
Se19 -0.00034 0.00294 -0.00034
Se20 -0.00010 -0.00026 0.00016
Se21 -0.00013 -0.00035 0.00003
Se22 -0.00013 -0.00047 0.00030
Se23 -0.00059 0.00075 -0.00071
Se24 -0.00028 0.00008 -0.00013
Se25 -0.00012 0.00063 -0.00056
Se26 0.00016 0.00062 -0.00097
Se27 -0.00022 -0.00040 -0.00032
Se28 0.00019 0.00070 -0.00024
Se29 0.00005 -0.00001 0.00008
Se30 -0.00020 -0.00019 0.00071
Se31 0.00081 -0.00177 -0.00241
Se32 0.00072 0.00090 0.00006
Se33 -0.00033 -0.00003 0.00078
Se34 0.00020 -0.00035 0.00045
Se35 0.00010 -0.00067 0.00013
Se36 -0.00003 -0.00052 0.00027
Pb1 -0.01217 0.00924 0.00749
Pb2 -0.00053 -0.00020 -0.00022
Pb3 -0.00056 -0.00154 0.00115
Pb4 -0.00033 0.00010 0.00067

Se14 moved by 0.00060 0.01499 -0.00001; energy -262549.633156
Si1 -0.00061 0.00138 -0.00072
Si2 0.00075 0.00183 -0.00079
Si3 0.00055 0.00735 -0.00049
Si4 -0.00028 0.00075 -0.00090
Si5 -0.00056 -0.00107 -0.00021
Si6 -0.03639 0.06959 -0.04411
Si7 -0.00052 -0.00177 0.00095
Si8 -0.00054 0.00148 -0.00053
Si9 0.00000 -0.00233 0.00039
Si10 0.00009 0.00061 -0.00149
Si11 0.00069 -0.00074 -0.00036
Si12 0.00044 -0.00086 0.00025
Ti1 0.00032 0.00320 -0.00119
Ti2 0.01325 0.02413 0.00291
Ti3 -0.00053 -0.00054 0.00131
Ti4 -0.00064 -0.00256 -0.00031
Se1 0.00003 0.00496 -0.00164
Se2 -0.00211 -0.00202 0.00371
Se3 0.00673 -0.00221 -0.00225
Se4 -0.00011 -0.00164 0.00121
Se5 -0.00043 0.02169 -0.00259
Se6 -0.00017 -0.00084 -0.00022
Se7 -0.00002 -0.00016 -0.00030
Se8 0.00002 -0.00247 0.00219
Se9 0.00020 0.00140 0.00113
Se10 -0.00062 -0.00268 -0.00486
Se11 0.00025 0.00425 0.00555
Se12 -0.00004 0.00008 0.00100
Se13 -0.00061 0.00118 -0.00047
Se14 0.02473 -0.13698 0.03330
Se15 -0.00083 -0.00044 0.00013
Se16 -0.00003 -0.00070 0.00110
Se17 -0.00017 -0.00019 0.00003
Se18 0.00013 -0.00005 0.00041
Se19 -0.00193 0.00703 -0.00171
Se20 -0.00011 0.00071 -0.00014
Se21 0.00018 0.00002 0.00015
Se22 -0.00015 -0.00012 0.00058
Se23 -0.00038 0.00094 -0.00049
Se24 -0.00016 0.00028 -0.00024
Se25 0.00003 0.00057 -0.00059
Se26 0.00019 0.00111 -0.00126
Se27 -0.00007 -0.00078 -0.00039
Se28 0.00016 0.00076 -0.00024
Se29 0.00009 0.00030 0.00011
Se30 -0.00022 -0.00020 0.00047
Se31 0.00187 0.00221 0.00941
Se32 0.00076 0.00224 -0.00032
Se33 0.00044 0.00236 -0.00134
Se34 0.00020 -0.00055 0.00080
Se35 0.00022 -0.00066 0.00057
Se36 -0.00010 -0.00065 0.00048
Pb1 -0.00287 0.00312 -0.00009
Pb2 -0.00053 -0.00116 -0.00080
Pb3 -0.00067 -0.00242 0.00274
Pb4 0.00007 0.00126 0.00018

Se14 moved by -0.00060 -0.01499 0.00001; energy -262549.633158
Si1 0.00141 -0.00421 0.00106
Si2 0.00001 -0.00030 -0.00062
Si3 -0.00072 -0.00774 0.00293
Si4 0.00023 0.00162 0.00011
Si5 -0.00050 0.00083 0.00036
Si6 0.03835 -0.07061 0.04732
Si7 -0.00024 0.00024 0.00048
Si8 -0.00028 0.00136 0.00020
Si9 0.00006 -0.00004 0.00041
Si10 0.00009 -0.00016 -0.00090
Si11 -0.00050 -0.00017 -0.00030
Si12 0.00061 0.00109 -0.00039
Ti1 0.00076 -0.00202 0.00095
Ti2 -0.01423 -0.02622 -0.00572
Ti3 0.00028 0.00135 0.00093
Ti4 -0.00043 0.00136 0.00049
Se1 0.00027 -0.00449 0.00115
Se2 0.00161 0.00139 -0.00338
Se3 -0.00625 0.00320 0.00277
Se4 0.00031 0.00062 -0.00020
Se5 0.00034 -0.02220 0.00239
Se6 0.00031 0.00195 -0.00041
Se7 0.00036 0.00125 -0.00056
Se8 -0.00044 0.00332 -0.00340
Se9 0.00032 0.00042 -0.00049
Se10 0.00099 0.00303 0.00342
Se11 -0.00061 -0.00379 -0.00500
Se12 -0.00021 -0.00103 -0.00034
Se13 0.00034 0.00030 -0.00009
Se14 -0.02489 0.13913 -0.03555
Se15 -0.00093 -0.00039 -0.00042
Se16 -0.00024 -0.00016 0.00042
Se17 -0.00033 0.00024 -0.00024
Se18 0.00050 0.00010 -0.00022
Se19 0.00230 -0.00624 0.00128
Se20 -0.00012 -0.00121 0.00069
Se21 -0.00070 -0.00185 -0.00080
Se22 -0.00019 -0.00098 0.00028
Se23 0.00074 -0.00145 -0.00013
Se24 -0.00047 -0.00033 0.00005
Se25 -0.00022 0.00044 -0.00043
Se26 0.00008 -0.00025 -0.00026
Se27 -0.00040 -0.00012 -0.00010
Se28 0.00009 0.00019 -0.00042
Se29 0.00003 -0.00041 0.00014
Se30 -0.00017 -0.00014 0.00095
Se31 -0.00136 -0.00227 -0.00912
Se32 0.00099 -0.00140 0.00061
Se33 -0.00090 -0.00105 0.00143
Se34 0.00023 -0.00031 0.00042
Se35 0.00005 -0.00080 -0.00002
Se36 -0.00005 -0.00046 0.00014
Pb1 0.00302 -0.00337 -0.00015
Pb2 -0.00051 0.00069 -0.00015
Pb3 0.00173 0.00290 -0.00182
Pb4 -0.00053 -0.00085 0.00022

Se14 moved by 0.00050 0.00148 0.01492; energy -262549.633450
Si1 0.00138 -0.00092 -0.00107
Si2 0.00077 0.00179 -0.00233
Si3 -0.00161 -0.00333 -0.00228
Si4 -0.00032 0.00019 -0.00178
Si5 -0.00195 -0.00147 0.00008
Si6 0.02459 -0.03976 0.05114
Si7 -0.00053 -0.00123 0.00061
Si8 -0.00040 0.00156 -0.00065
Si9 0.00008 -0.00136 0.00007
Si10 -0.00010 0.00024 -0.00181
Si11 0.00001 -0.00061 -0.00072
Si12 0.00038 -0.00012 0.00053
Ti1 -0.00214 0.00216 0.00005
Ti2 0.00290 -0.00084 0.00933
Ti3 -0.00064 0.00046 0.00141
Ti4 0.00053 -0.00045 0.00109
Se1 0.00269 0.00508 0.00112
Se2 -0.00223 0.00167 0.00238
Se3 -0.00070 -0.00258 -0.00292
Se4 -0.00011 -0.00087 0.00107
Se5 0.00169 0.00175 -0.00440
Se6 -0.00065 0.00071 0.00054
Se7 0.00029 0.00019 0.00073
Se8 0.00031 0.00070 -0.00014
Se9 0.00047 0.00120 0.00077
Se10 0.00379 -0.00542 0.01151
Se11 0.00210 0.00850 0.00726
Se12 0.00024 0.00113 0.00175
Se13 -0.00040 0.00089 -0.00041
Se14 -0.02083 0.02239 -0.09992
Se15 -0.00076 0.00016 0.00008
Se16 0.00005 -0.00076 0.00162
Se17 -0.00008 -0.00003 0.00018
Se18 -0.00028 0.00025 0.00114
Se19 0.00112 -0.00183 -0.00034
Se20 -0.00029 -0.00024 0.00010
Se21 0.00001 -0.00079 -0.00048
Se22 -0.00020 -0.00031 0.00071
Se23 -0.00048 0.00020 -0.00087
Se24 -0.00025 0.00004 -0.00012
Se25 -0.00002 0.00046 -0.00041
Se26 0.00017 0.00071 -0.00089
Se27 -0.00042 -0.00043 -0.00028
Se28 0.00010 0.00025 -0.00046
Se29 0.00012 -0.00001 0.00000
Se30 -0.00019 -0.00007 0.00105
Se31 0.00149 0.00695 0.00837
Se32 0.00072 0.00048 -0.00025
Se33 -0.00087 -0.00050 0.00139
Se34 0.00028 -0.00050 0.00097
Se35 0.00037 -0.00080 0.00090
Se36 -0.00015 -0.00064 0.00057
Pb1 -0.00980 0.00619 0.01414
Pb2 -0.00052 -0.00104 -0.00138
Pb3 0.00054 0.00002 0.00171
Pb4 -0.00025 0.00057 -0.00045

Se14 moved by -0.00050 -0.00148 -0.01492; energy -262549.633459
Si1 -0.00055 -0.00196 0.00143
Si2 -0.00002 -0.00028 0.00091
Si3 0.00142 0.00282 0.00470
Si4 0.00028 0.00220 0.00099
Si5 0.00091 0.00121 0.00001
Si6 -0.02360 0.03888 -0.04968
Si7 -0.00023 -0.00030 0.00081
Si8 -0.00042 0.00127 0.00032
Si9 -0.00002 -0.00101 0.00073
Si10 0.00028 0.00022 -0.00058
Si11 0.00018 -0.00029 0.00006
Si12 0.00067 0.00036 -0.00067
Ti1 0.00326 -0.00098 -0.00022
Ti2 -0.00264 0.00003 -0.01156
Ti3 0.00043 0.00035 0.00087
Ti4 -0.00162 -0.00076 -0.00093
Se1 -0.00249 -0.00459 -0.00171
Se2 0.00178 -0.00238 -0.00202
Se3 0.00120 0.00346 0.00339
Se4 0.00031 -0.00012 -0.00007
Se5 -0.00180 -0.00154 0.00415
Se6 0.00079 0.00041 -0.00117
Se7 0.00006 0.00092 -0.00159
Se8 -0.00073 0.00021 -0.00112
Se9 0.00004 0.00061 -0.00014
Se10 -0.00335 0.00560 -0.01266
Se11 -0.00252 -0.00819 -0.00680
Se12 -0.00050 -0.00211 -0.00111
Se13 0.00013 0.00058 -0.00015
Se14 0.02053 -0.02201 0.09860
Se15 -0.00099 -0.00100 -0.00037
Se16 -0.00032 -0.00010 -0.00010
Se17 -0.00042 0.00007 -0.00038
Se18 0.00091 -0.00020 -0.00097
Se19 -0.00068 0.00248 -0.00003
Se20 0.00006 -0.00026 0.00046
Se21 -0.00053 -0.00103 -0.00016
Se22 -0.00014 -0.00079 0.00014
Se23 0.00084 -0.00070 0.00025
Se24 -0.00038 -0.00009 -0.00007
Se25 -0.00018 0.00056 -0.00060
Se26 0.00010 0.00015 -0.00064
Se27 -0.00005 -0.00048 -0.00022
Se28 0.00015 0.00070 -0.00019
Se29 0.00000 -0.00010 0.00025
Se30 -0.00020 -0.00027 0.00037
Se31 -0.00095 -0.00680 -0.00802
Se32 0.00103 0.00037 0.00054
Se33 0.00041 0.00182 -0.00129
Se34 0.00014 -0.00037 0.00025
Se35 -0.00010 -0.00067 -0.00035
Se36 0.00000 -0.00047 0.00005
Pb1 0.00973 -0.00630 -0.01423
Pb2 -0.00052 0.00058 0.00043
Pb3 0.00050 0.00043 -0.00075
Pb4 -0.00022 -0.00015 0.00084

Se15 moved by 0.01500 0.00000 0.00000; energy -262549.633489
Si1 0.00039 -0.00166 -0.00032
Si2 0.00149 -0.00035 -0.00079
Si3 -0.00005 -0.00016 0.00105
Si4 -0.00131 -0.00052 -0.00187
Si5 0.02196 -0.02360 0.01774
Si6 -0.00038 0.00040 0.00006
Si7 -0.00043 -0.00075 0.00069
Si8 -0.00026 0.00160 -0.00026
Si9 0.00004 -0.00125 0.00026
Si10 -0.00015 0.00067 -0.00147
Si11 -0.00006 -0.00028 -0.00023
Si12 0.00027 0.00040 0.00005
Ti1 0.01860 0.01504 0.00841
Ti2 -0.00288 -0.00105 -0.00111
Ti3 0.00007 0.00073 0.00111
Ti4 -0.00038 -0.00018 0.00021
Se1 0.00678 -0.00249 -0.00003
Se2 0.00396 0.00587 0.00060
Se3 0.00067 0.00050 0.00007
Se4 0.00010 -0.00036 0.00086
Se5 0.00003 0.00096 0.00113
Se6 0.00005 0.00060 -0.00021
Se7 0.00019 0.00105 -0.00066
Se8 -0.00021 0.00049 -0.00050
Se9 0.02435 -0.00062 -0.00373
Se10 0.00021 0.00018 -0.00085
Se11 0.00174 -0.00870 0.00146
Se12 0.00165 -0.00087 0.00200
Se13 -0.00010 0.00075 -0.00022
Se14 0.00069 -0.00061 0.00004
Se15 -0.09197 0.02467 -0.01711
Se16 0.00014 0.00151 -0.00067
Se17 -0.00034 -0.00027 0.00011
Se18 0.00032 0.00032 0.00051
Se19 0.00015 0.00026 -0.00025
Se20 0.00059 0.00042 -0.00002
Se21 -0.00010 -0.00092 -0.00035
Se22 -0.00024 -0.00058 0.00046
Se23 0.00017 -0.00040 -0.00029
Se24 -0.00032 -0.00005 -0.00005
Se25 -0.00012 0.00045 -0.00050
Se26 0.00014 0.00041 -0.00072
Se27 -0.00019 -0.00044 -0.00017
Se28 0.00016 0.00035 -0.00003
Se29 -0.00035 -0.00061 -0.00004
Se30 -0.00011 -0.00036 0.00065
Se31 0.00029 -0.00008 0.00018
Se32 0.00125 -0.00044 0.00076
Se33 -0.00009 0.00052 -0.00008
Se34 0.00021 -0.00048 0.00058
Se35 0.00035 0.00124 0.00301
Se36 -0.00009 -0.00065 0.00045
Pb1 0.00012 -0.00020 -0.00031
Pb2 0.01323 -0.01118 -0.01062
Pb3 0.00036 0.00019 0.00035
Pb4 -0.00059 0.00050 0.00069

Se15 moved by -0.01500 0.00000 0.00000; energy -262549.633519
Si1 0.00043 -0.00117 0.00065
Si2 -0.00072 0.00188 -0.00064
Si3 -0.00013 -0.00029 0.00133
Si4 0.00124 0.00287 0.00103
Si5 -0.02343 0.02469 -0.01850
Si6 0.00021 0.00052 0.00059
Si7 -0.00033 -0.00078 0.00073
Si8 -0.00056 0.00123 -0.00007
Si9 0.00001 -0.00113 0.00054
Si10 0.00032 -0.00022 -0.00093
Si11 0.00024 -0.00063 -0.00044
Si12 0.00077 -0.00017 -0.00019
Ti1 -0.01701 -0.01288 -0.00822
Ti2 0.00302 0.00026 -0.00115
Ti3 -0.00028 0.00008 0.00116
Ti4 -0.00068 -0.00102 -0.00003
Se1 -0.00656 0.00306 -0.00044
Se2 -0.00432 -0.00645 -0.00024
Se3 -0.00020 0.00040 0.00043
Se4 0.00009 -0.00066 0.00017
Se5 -0.00017 -0.00088 -0.00139
Se6 0.00009 0.00051 -0.00041
Se7 0.00015 0.00004 -0.00019
Se8 -0.00021 0.00037 -0.00071
Se9 -0.02374 0.00269 0.00420
Se10 0.00017 0.00015 -0.00057
Se11 -0.00203 0.00914 -0.00084
Se12 -0.00185 -0.00013 -0.00129
Se13 -0.00016 0.00071 -0.00033
Se14 -0.00021 -0.00067 -0.00016
Se15 0.08941 -0.02759 0.01801
Se16 -0.00041 -0.00238 0.00219
Se17 -0.00016 0.00031 -0.00031
Se18 0.00030 -0.00026 -0.00031
Se19 0.00028 0.00040 -0.00014
Se20 -0.00085 -0.00093 0.00059
Se21 -0.00042 -0.00090 -0.00030
Se22 -0.00010 -0.00051 0.00040
Se23 0.00018 -0.00010 -0.00034
Se24 -0.00030 0.00000 -0.00014
Se25 -0.00008 0.00057 -0.00051
Se26 0.00013 0.00045 -0.00080
Se27 -0.00028 -0.00046 -0.00032
Se28 0.00009 0.00059 -0.00062
Se29 0.00046 0.00055 0.00029
Se30 -0.00028 0.00002 0.00078
Se31 0.00022 0.00003 0.00003
Se32 0.00050 0.00127 -0.00047
Se33 -0.00039 0.00077 0.00021
Se34 0.00021 -0.00038 0.00063
Se35 -0.00004 -0.00268 -0.00242
Se36 -0.00005 -0.00046 0.00018
Pb1 0.00034 -0.00023 -0.00008
Pb2 -0.01373 0.01023 0.00905
Pb3 0.00068 0.00028 0.00060
Pb4 0.00013 -0.00010 -0.00030

Se15 moved by 0.00060 0.01499 -0.00001; energy -262549.633100
Si1 0.00073 -0.00050 0.00008
Si2 -0.00061 0.00329 -0.00147
Si3 -0.00026 -0.00069 0.00075
Si4 0.00068 0.00855 -0.00136
Si5 -0.03991 0.07347 -0.04251
Si6 -0.00032 -0.00007 -0.00013
Si7 -0.00056 -0.00087 0.00036
Si8 -0.00043 0.00042 0.00006
Si9 0.00009 -0.00050 0.00004
Si10 0.00024 -0.00115 -0.00085
Si11 -0.00033 -0.00091 -0.00077
Si12 0.00079 0.00000 -0.00030
Ti1 0.01723 0.02993 0.00687
Ti2 0.00086 0.00129 -0.00247
Ti3 0.00001 -0.00120 0.00107
Ti4 -0.00015 -0.00067 0.00083
Se1 -0.00046 -0.00100 0.00285
Se2 -0.00067 0.00392 -0.00195
Se3 0.00016 0.00120 0.00104
Se4 -0.00012 -0.00116 0.00066
Se5 -0.00027 0.00268 0.00390
Se6 -0.00007 0.00049 -0.00005
Se7 -0.00005 -0.00049 0.00023
Se8 -0.00008 0.00018 -0.00024
Se9 0.00718 -0.00184 -0.00277
Se10 0.00023 0.00068 -0.00004
Se11 -0.00361 0.02267 0.00066
Se12 -0.00095 -0.00226 -0.00406
Se13 0.00015 0.00048 0.00001
Se14 0.00020 -0.00067 0.00052
Se15 0.02201 -0.14566 0.03005
Se16 0.00001 -0.00339 0.00298
Se17 -0.00085 0.00049 -0.00067
Se18 0.00003 -0.00125 -0.00001
Se19 0.00013 0.00102 -0.00064
Se20 0.00064 0.00178 -0.00063
Se21 -0.00047 -0.00114 -0.00064
Se22 -0.00021 -0.00028 0.00045
Se23 -0.00003 0.00008 -0.00041
Se24 -0.00034 -0.00027 0.00007
Se25 -0.00004 0.00083 -0.00048
Se26 0.00016 0.00029 -0.00053
Se27 0.00007 0.00051 0.00002
Se28 0.00005 0.00051 -0.00059
Se29 -0.00010 0.00556 0.00073
Se30 -0.00016 0.00012 0.00085
Se31 0.00038 0.00013 0.00046
Se32 0.00005 0.00094 -0.00093
Se33 -0.00071 0.00247 -0.00005
Se34 0.00026 0.00011 0.00021
Se35 0.00129 -0.00052 0.00775
Se36 0.00007 -0.00019 0.00009
Pb1 0.00033 -0.00139 -0.00049
Pb2 -0.00333 0.00494 -0.00007
Pb3 0.00044 0.00125 0.00006
Pb4 0.00061 -0.00220 0.00145

Se15 moved by -0.00060 -0.01499 0.00001; energy -262549.633131
Si1 0.00010 -0.00234 0.00024
Si2 0.00138 -0.00177 0.00004
Si3 0.00008 0.00024 0.00164
Si4 -0.00076 -0.00623 0.00051
Si5 0.03655 -0.07144 0.04017
Si6 0.00014 0.00098 0.00079
Si7 -0.00020 -0.00066 0.00106
Si8 -0.00039 0.00242 -0.00039
Si9 -0.00004 -0.00188 0.00076
Si10 -0.00006 0.00160 -0.00154
Si11 0.00050 -0.00003 0.00010
Si12 0.00025 0.00024 0.00017
Ti1 -0.01494 -0.02748 -0.00643
Ti2 -0.00067 -0.00209 0.00026
Ti3 -0.00021 0.00202 0.00120
Ti4 -0.00093 -0.00054 -0.00064
Se1 0.00077 0.00147 -0.00336
Se2 0.00018 -0.00456 0.00228
Se3 0.00033 -0.00030 -0.00054
Se4 0.00032 0.00015 0.00035
Se5 0.00016 -0.00256 -0.00411
Se6 0.00021 0.00062 -0.00057
Se7 0.00039 0.00158 -0.00108
Se8 -0.00035 0.00068 -0.00097
Se9 -0.00665 0.00358 0.00337
Se10 0.00016 -0.00034 -0.00138
Se11 0.00318 -0.02156 -0.00001
Se12 0.00071 0.00130 0.00473
Se13 -0.00042 0.00099 -0.00056
Se14 0.00028 -0.00062 -0.00065
Se15 -0.02290 0.14122 -0.02841
Se16 -0.00028 0.00254 -0.00147
Se17 0.00034 -0.00045 0.00046
Se18 0.00059 0.00130 0.00020
Se19 0.00030 -0.00036 0.00025
Se20 -0.00091 -0.00232 0.00120
Se21 -0.00005 -0.00068 0.00000
Se22 -0.00013 -0.00081 0.00041
Se23 0.00037 -0.00058 -0.00023
Se24 -0.00029 0.00022 -0.00026
Se25 -0.00015 0.00019 -0.00053
Se26 0.00011 0.00057 -0.00099
Se27 -0.00054 -0.00141 -0.00052
Se28 0.00021 0.00044 -0.00005
Se29 0.00025 -0.00584 -0.00049
Se30 -0.00022 -0.00046 0.00058
Se31 0.00013 -0.00017 -0.00025
Se32 0.00172 -0.00011 0.00124
Se33 0.00023 -0.00120 0.00018
Se34 0.00016 -0.00098 0.00101
Se35 -0.00103 -0.00092 -0.00723
Se36 -0.00021 -0.00092 0.00053
Pb1 0.00014 0.00097 0.00011
Pb2 0.00255 -0.00557 -0.00103
Pb3 0.00060 -0.00079 0.00089
Pb4 -0.00106 0.00262 -0.00105

Se15 moved by 0.00050 0.00148 0.01492; energy -262549.633518
Si1 0.00086 -0.00036 -0.00133
Si2 0.00126 0.00184 -0.00205
Si3 -0.00034 -0.00123 0.00008
Si4 -0.00160 -0.00037 -0.00449
Si5 0.01954 -0.03519 0.04435
Si6 -0.00136 -0.00126 0.00007
Si7 -0.00058 -0.00078 0.00029
Si8 -0.00040 0.00078 -0.00019
Si9 0.00002 -0.00099 -0.00035
Si10 0.00014 -0.00014 -0.00112
Si11 0.00038 -0.00051 0.00093
Si12 0.00090 -0.00011 0.00001
Ti1 0.00483 0.00154 0.01114
Ti2 -0.00230 0.00125 -0.00113
Ti3 -0.00049 0.00012 0.00088
Ti4 -0.00061 -0.00112 0.00010
Se1 -0.00154 0.00153 0.00130
Se2 0.00253 0.00545 0.00105
Se3 0.00029 0.00072 0.00073
Se4 0.00004 -0.00095 0.00167
Se5 0.00127 0.00666 0.00493
Se6 -0.00041 0.00075 0.00056
Se7 -0.00011 0.00002 0.00026
Se8 -0.00003 0.00010 0.00023
Se9 -0.00105 -0.00178 -0.00355
Se10 0.00044 0.00173 0.00041
Se11 0.00091 0.00436 -0.00345
Se12 0.00366 -0.00643 0.00946
Se13 0.00015 0.00062 0.00009
Se14 0.00036 -0.00037 0.00019
Se15 -0.01866 0.01526 -0.08976
Se16 0.00038 -0.00074 0.00150
Se17 -0.00064 0.00033 -0.00051
Se18 -0.00046 -0.00006 0.00106
Se19 0.00022 0.00052 -0.00020
Se20 -0.00022 0.00011 -0.00003
Se21 -0.00027 -0.00107 -0.00031
Se22 -0.00026 -0.00040 0.00053
Se23 0.00009 -0.00011 -0.00030
Se24 -0.00034 -0.00019 0.00023
Se25 -0.00006 0.00072 -0.00041
Se26 0.00021 0.00028 -0.00041
Se27 -0.00010 -0.00016 -0.00037
Se28 0.00008 0.00042 0.00020
Se29 -0.00034 -0.00007 -0.00095
Se30 -0.00012 -0.00035 0.00052
Se31 0.00052 -0.00001 0.00070
Se32 0.00142 -0.00067 0.00162
Se33 -0.00020 0.00035 -0.00030
Se34 0.00023 -0.00003 0.00034
Se35 0.00162 0.00389 0.00882
Se36 0.00004 -0.00039 0.00016
Pb1 0.00028 -0.00112 -0.00101
Pb2 -0.01042 0.00723 0.01641
Pb3 0.00042 0.00094 -0.00029
Pb4 -0.00020 -0.00055 0.00167

Se15 moved by -0.00050 -0.00148 -0.01492; energy -262549.633520
Si1 -0.00003 -0.00246 0.00166
Si2 -0.00052 -0.00027 0.00062
Si3 0.00016 0.00076 0.00230
Si4 0.00156 0.00280 0.00368
Si5 -0.02150 0.03638 -0.04471
Si6 0.00116 0.00216 0.00062
Si7 -0.00018 -0.00075 0.00113
Si8 -0.00042 0.00206 -0.00015
Si9 0.00003 -0.00138 0.00115
Si10 0.00004 0.00060 -0.00128
Si11 -0.00020 -0.00040 -0.00159
Si12 0.00017 0.00034 -0.00013
Ti1 -0.00376 -0.00032 -0.01135
Ti2 0.00247 -0.00204 -0.00114
Ti3 0.00028 0.00071 0.00139
Ti4 -0.00047 -0.00008 0.00006
Se1 0.00178 -0.00100 -0.00183
Se2 -0.00293 -0.00606 -0.00063
Se3 0.00019 0.00019 -0.00023
Se4 0.00015 -0.00007 -0.00065
Se5 -0.00134 -0.00639 -0.00502
Se6 0.00055 0.00036 -0.00117
Se7 0.00045 0.00105 -0.00110
Se8 -0.00039 0.00076 -0.00145
Se9 0.00153 0.00363 0.00421
Se10 -0.00004 -0.00137 -0.00182
Se11 -0.00124 -0.00396 0.00407
Se12 -0.00395 0.00563 -0.00902
Se13 -0.00042 0.00085 -0.00064
Se14 0.00012 -0.00091 -0.00032
Se15 0.01721 -0.01736 0.09051
Se16 -0.00066 -0.00017 0.00006
Se17 0.00013 -0.00029 0.00030
Se18 0.00108 0.00010 -0.00087
Se19 0.00021 0.00014 -0.00019
Se20 -0.00001 -0.00062 0.00059
Se21 -0.00025 -0.00076 -0.00033
Se22 -0.00008 -0.00070 0.00032
Se23 0.00025 -0.00038 -0.00033
Se24 -0.00029 0.00014 -0.00041
Se25 -0.00013 0.00029 -0.00059
Se26 0.00006 0.00059 -0.00111
Se27 -0.00038 -0.00074 -0.00013
Se28 0.00017 0.00052 -0.00085
Se29 0.00045 0.00001 0.00120
Se30 -0.00027 0.00001 0.00090
Se31 -0.00002 -0.00004 -0.00049
Se32 0.00034 0.00148 -0.00129
Se33 -0.00028 0.00093 0.00043
Se34 0.00019 -0.00084 0.00088
Se35 -0.00139 -0.00552 -0.00843
Se36 -0.00018 -0.00073 0.00046
Pb1 0.00019 0.00068 0.00062
Pb2 0.01002 -0.00808 -0.01785
Pb3 0.00063 -0.00047 0.00124
Pb4 -0.00027 0.00097 -0.00129

Se16 moved by 0.01500 0.00000 0.00000; energy -262549.632898
Si1 0.00120 -0.00237 -0.00139
Si2 0.02462 -0.02329 0.01266
Si3 -0.00027 -0.00028 0.00086
Si4 0.09656 0.02969 0.01489
Si5 0.00036 -0.00043 -0.00212
Si6 0.00001 0.00041 0.00012
Si7 -0.00042 -0.00092 0.00100
Si8 -0.00044 0.00131 -0.00002
Si9 -0.00016 -0.00131 0.00011
Si10 0.00027 0.00023 -0.00071
Si11 0.00014 -0.00052 -0.00048
Si12 0.00052 0.00011 -0.00025
Ti1 -0.00007 0.00011 -0.00062
Ti2 0.00003 -0.00049 -0.00165
Ti3 -0.00014 0.00043 0.00108
Ti4 -0.00060 -0.00055 -0.00005
Se1 0.00024 0.00027 -0.00016
Se2 -0.00009 -0.00008 0.00026
Se3 0.00019 0.00055 0.00042
Se4 -0.00139 -0.00101 0.00321
Se5 -0.00006 0.00008 0.00004
Se6 -0.00002 0.00080 -0.00006
Se7 0.00132 0.00200 -0.00180
Se8 -0.00019 0.00039 -0.00011
Se9 -0.00027 0.00106 0.00001
Se10 0.00021 0.00034 -0.00059
Se11 -0.00031 0.00028 0.00084
Se12 0.00492 0.00228 0.00303
Se13 -0.00006 0.00071 -0.00014
Se14 0.00025 -0.00054 0.00011
Se15 -0.00058 -0.00031 0.00036
Se16 -0.17253 -0.00324 -0.03978
Se17 -0.00020 0.00009 -0.00029
Se18 0.03010 -0.00013 0.00769
Se19 0.00025 0.00029 -0.00012
Se20 -0.00014 -0.00035 0.00034
Se21 -0.00029 -0.00089 -0.00023
Se22 -0.00019 -0.00050 0.00040
Se23 0.00019 -0.00025 -0.00022
Se24 -0.00033 -0.00012 -0.00007
Se25 -0.00003 0.00062 -0.00059
Se26 0.00000 0.00058 -0.00063
Se27 -0.00021 -0.00037 -0.00024
Se28 0.00013 0.00053 -0.00017
Se29 0.00045 0.00026 0.00007
Se30 -0.00030 -0.00025 0.00055
Se31 0.00037 -0.00007 0.00029
Se32 0.00087 0.00045 0.00022
Se33 -0.00026 0.00070 0.00010
Se34 0.00017 -0.00034 0.00049
Se35 0.01526 -0.00373 0.00472
Se36 -0.00006 -0.00062 0.00016
Pb1 0.00032 -0.00031 -0.00051
Pb2 0.00040 -0.00167 -0.00141
Pb3 0.00055 0.00029 0.00012
Pb4 -0.00029 0.00005 0.00026

Se16 moved by -0.01500 0.00000 0.00000; energy -262549.632939
Si1 -0.00037 -0.00050 0.00173
Si2 -0.02391 0.02572 -0.01486
Si3 0.00009 -0.00018 0.00154
Si4 -0.08968 -0.02522 -0.01413
Si5 -0.00137 0.00022 0.00216
Si6 -0.00020 0.00050 0.00056
Si7 -0.00033 -0.00062 0.00043
Si8 -0.00038 0.00153 -0.00032
Si9 0.00020 -0.00106 0.00069
Si10 -0.00008 0.00022 -0.00167
Si11 0.00004 -0.00039 -0.00020
Si12 0.00053 0.00012 0.00011
Ti1 0.00113 0.00109 0.00045
Ti2 0.00020 -0.00032 -0.00063
Ti3 -0.00008 0.00038 0.00119
Ti4 -0.00047 -0.00065 0.00023
Se1 -0.00001 0.00023 -0.00040
Se2 -0.00034 -0.00058 0.00012
Se3 0.00029 0.00036 0.00008
Se4 0.00160 0.00001 -0.00217
Se5 -0.00006 0.00003 -0.00029
Se6 0.00017 0.00031 -0.00056
Se7 -0.00093 -0.00092 0.00091
Se8 -0.00023 0.00048 -0.00111
Se9 0.00078 0.00074 0.00059
Se10 0.00018 0.00000 -0.00084
Se11 -0.00004 0.00021 -0.00018
Se12 -0.00512 -0.00314 -0.00226
Se13 -0.00021 0.00075 -0.00041
Se14 0.00023 -0.00074 -0.00024
Se15 -0.00113 -0.00058 -0.00064
Se16 0.16500 -0.00063 0.04037
Se17 -0.00030 -0.00005 0.00008
Se18 -0.02947 0.00031 -0.00772
Se19 0.00019 0.00037 -0.00027
Se20 -0.00011 -0.00015 0.00021
Se21 -0.00023 -0.00093 -0.00041
Se22 -0.00014 -0.00058 0.00046
Se23 0.00015 -0.00024 -0.00042
Se24 -0.00030 0.00008 -0.00011
Se25 -0.00017 0.00039 -0.00041
Se26 0.00028 0.00029 -0.00087
Se27 -0.00027 -0.00053 -0.00026
Se28 0.00012 0.00042 -0.00048
Se29 -0.00032 -0.00034 0.00016
Se30 -0.00009 -0.00009 0.00087
Se31 0.00014 0.00002 -0.00009
Se32 0.00087 0.00039 0.00007
Se33 -0.00022 0.00059 0.00004
Se34 0.00025 -0.00052 0.00072
Se35 -0.01475 0.00206 -0.00394
Se36 -0.00008 -0.00049 0.00046
Pb1 0.00015 -0.00011 0.00013
Pb2 -0.00152 0.00120 0.00057
Pb3 0.00050 0.00017 0.00083
Pb4 -0.00017 0.00036 0.00012

Se16 moved by 0.00060 0.01499 -0.00001; energy -262549.633247
Si1 -0.00285 -0.00149 0.00497
Si2 -0.02544 0.07761 -0.05254
Si3 0.00081 -0.00012 0.00277
Si4 0.03565 0.02902 0.00213
Si5 0.00058 0.00132 -0.00435
Si6 -0.00009 0.00074 0.00129
Si7 -0.00027 -0.00138 0.00061
Si8 -0.00120 0.00105 -0.00043
Si9 -0.00023 -0.00096 0.00038
Si10 0.00021 -0.00050 -0.00178
Si11 0.00008 -0.00124 -0.00117
Si12 0.00041 0.00019 0.00025
Ti1 0.00122 0.00190 0.00057
Ti2 0.00058 -0.00011 -0.00040
Ti3 0.00028 -0.00083 0.00142
Ti4 -0.00028 -0.00082 0.00117
Se1 0.00002 -0.00007 -0.00032
Se2 -0.00064 -0.00069 -0.00017
Se3 0.00051 0.00040 -0.00033
Se4 -0.00113 0.00907 -0.00846
Se5 -0.00017 -0.00024 -0.00037
Se6 0.00069 0.00057 -0.00120
Se7 0.00035 0.00224 -0.00438
Se8 -0.00029 0.00147 -0.00309
Se9 -0.00072 0.00036 0.00193
Se10 0.00007 -0.00002 -0.00157
Se11 -0.00026 -0.00018 0.00070
Se12 0.00573 0.00183 0.00491
Se13 -0.00021 0.00063 -0.00037
Se14 0.00028 -0.00091 -0.00037
Se15 0.00107 -0.00344 -0.00017
Se16 -0.00737 -0.12456 0.06123
Se17 -0.00013 0.00049 0.00023
Se18 0.00862 -0.00296 0.00173
Se19 0.00019 0.00105 -0.00069
Se20 -0.00053 0.00095 -0.00047
Se21 -0.00014 -0.00108 -0.00063
Se22 0.00012 0.00168 0.00050
Se23 -0.00003 -0.00003 -0.00072
Se24 -0.00035 -0.00016 -0.00026
Se25 -0.00007 0.00050 -0.00032
Se26 0.00028 0.00068 -0.00013
Se27 -0.00021 -0.00018 -0.00014
Se28 0.00021 0.00034 -0.00042
Se29 0.00062 0.00105 -0.00062
Se30 -0.00008 0.00014 0.00128
Se31 -0.00033 0.00030 -0.00072
Se32 0.00086 0.00028 0.00000
Se33 -0.00043 0.00133 0.00029
Se34 0.00024 -0.00013 0.00066
Se35 -0.01341 0.00234 -0.00878
Se36 0.00012 -0.00001 0.00062
Pb1 -0.00013 -0.00041 0.00138
Pb2 -0.00307 0.00257 0.00405
Pb3 0.00062 0.00067 0.00071
Pb4 -0.00036 -0.00022 -0.00043

Se16 moved by -0.00060 -0.01499 0.00001; energy -262549.633269
Si1 0.00365 -0.00133 -0.00459
Si2 0.02441 -0.07411 0.04832
Si3 -0.00099 -0.00033 -0.00038
Si4 -0.03539 -0.02710 -0.00303
Si5 -0.00162 -0.00156 0.00454
Si6 -0.00010 0.00016 -0.00062
Si7 -0.00049 -0.00015 0.00080
Si8 0.00038 0.00176 0.00010
Si9 0.00028 -0.00141 0.00042
Si10 -0.00003 0.00095 -0.00062
Si11 0.00011 0.00034 0.00051
Si12 0.00065 0.00004 -0.00039
Ti1 -0.00017 -0.00071 -0.00073
Ti2 -0.00036 -0.00070 -0.00186
Ti3 -0.00049 0.00165 0.00086
Ti4 -0.00079 -0.00038 -0.00100
Se1 0.00021 0.00058 -0.00024
Se2 0.00020 0.00003 0.00055
Se3 -0.00004 0.00050 0.00083
Se4 0.00126 -0.00977 0.00933
Se5 0.00005 0.00035 0.00012
Se6 -0.00054 0.00054 0.00058
Se7 -0.00003 -0.00115 0.00344
Se8 -0.00013 -0.00060 0.00185
Se9 0.00124 0.00147 -0.00131
Se10 0.00032 0.00036 0.00014
Se11 -0.00009 0.00069 -0.00007
Se12 -0.00593 -0.00276 -0.00422
Se13 -0.00006 0.00084 -0.00018
Se14 0.00020 -0.00037 0.00023
Se15 -0.00284 0.00263 -0.00012
Se16 0.00866 0.12188 -0.05665
Se17 -0.00037 -0.00045 -0.00043
Se18 -0.00810 0.00302 -0.00153
Se19 0.00024 -0.00039 0.00030
Se20 0.00029 -0.00147 0.00103
Se21 -0.00038 -0.00074 -0.00001
Se22 -0.00045 -0.00284 0.00036
Se23 0.00037 -0.00047 0.00009
Se24 -0.00028 0.00011 0.00007
Se25 -0.00013 0.00052 -0.00069
Se26 -0.00001 0.00018 -0.00139
Se27 -0.00027 -0.00072 -0.00036
Se28 0.00004 0.00061 -0.00024
Se29 -0.00050 -0.00115 0.00086
Se30 -0.00030 -0.00047 0.00014
Se31 0.00084 -0.00034 0.00092
Se32 0.00089 0.00056 0.00028
Se33 -0.00005 -0.00005 -0.00016
Se34 0.00019 -0.00074 0.00056
Se35 0.01370 -0.00373 0.00938
Se36 -0.00026 -0.00110 0.00001
Pb1 0.00059 -0.00001 -0.00176
Pb2 0.00210 -0.00311 -0.00508
Pb3 0.00043 -0.00021 0.00024
Pb4 -0.00011 0.00065 0.00081

Se16 moved by 0.00050 0.00148 0.01492; energy -262549.633536
Si1 0.00200 0.00606 0.00343
Si2 0.01829 -0.03751 0.04521
Si3 -0.00106 0.00029 -0.00020
Si4 0.01634 0.00586 0.01950
Si5 -0.00111 -0.00108 -0.00047
Si6 -0.00005 -0.00005 -0.00170
Si7 -0.00036 -0.00122 0.00175
Si8 -0.00010 0.00177 0.00026
Si9 -0.00058 -0.00159 0.00051
Si10 0.00030 0.00043 -0.00035
Si11 0.00018 0.00005 0.00041
Si12 0.00061 0.00002 -0.00069
Ti1 0.00043 0.00022 -0.00233
Ti2 -0.00049 -0.00117 -0.00318
Ti3 -0.00053 0.00123 0.00059
Ti4 -0.00085 -0.00055 -0.00118
Se1 0.00082 0.00057 0.00021
Se2 0.00058 0.00040 0.00089
Se3 -0.00036 0.00071 0.00156
Se4 -0.00004 -0.00186 -0.00121
Se5 -0.00021 0.00025 0.00084
Se6 -0.00067 -0.00023 0.00023
Se7 -0.00008 -0.01190 0.00710
Se8 0.00038 -0.00202 0.00026
Se9 -0.00033 0.00311 0.00532
Se10 0.00036 0.00034 0.00061
Se11 0.00014 0.00079 0.00109
Se12 0.00476 0.00219 0.00146
Se13 0.00014 0.00084 -0.00004
Se14 0.00043 -0.00033 0.00073
Se15 -0.00211 0.00156 0.00041
Se16 -0.04513 0.04670 -0.09060
Se17 -0.00030 -0.00010 -0.00058
Se18 -0.00350 -0.00359 -0.00297
Se19 0.00031 -0.00014 0.00026
Se20 0.00039 -0.00118 0.00108
Se21 -0.00045 -0.00070 0.00015
Se22 -0.00030 -0.00053 0.00005
Se23 0.00034 -0.00040 0.00016
Se24 -0.00021 -0.00001 -0.00010
Se25 -0.00003 0.00054 -0.00093
Se26 0.00026 0.00107 0.00025
Se27 -0.00027 -0.00048 -0.00025
Se28 0.00020 0.00083 0.00004
Se29 -0.00089 -0.00125 0.00092
Se30 -0.00028 -0.00039 0.00030
Se31 0.00090 -0.00047 0.00105
Se32 0.00091 0.00064 0.00046
Se33 -0.00005 0.00020 0.00001
Se34 0.00013 -0.00046 0.00029
Se35 0.01155 -0.00488 0.00366
Se36 -0.00014 -0.00062 -0.00002
Pb1 0.00035 -0.00010 -0.00180
Pb2 -0.00079 -0.00200 0.00758
Pb3 0.00047 0.00001 -0.00065
Pb4 -0.00029 0.00010 0.00064

Se16 moved by -0.00050 -0.00148 -0.01492; energy -262549.633514
Si1 -0.00117 -0.00895 -0.00317
Si2 -0.01862 0.04077 -0.04726
Si3 0.00089 -0.00075 0.00258
Si4 -0.01643 -0.00360 -0.02040
Si5 0.00005 0.00085 0.00066
Si6 -0.00013 0.00095 0.00236
Si7 -0.00040 -0.00033 -0.00033
Si8 -0.00071 0.00107 -0.00060
Si9 0.00063 -0.00079 0.00027
Si10 -0.00012 0.00002 -0.00203
Si11 0.00001 -0.00096 -0.00106
Si12 0.00045 0.00022 0.00055
Ti1 0.00066 0.00100 0.00215
Ti2 0.00070 0.00035 0.00091
Ti3 0.00032 -0.00040 0.00169
Ti4 -0.00022 -0.00065 0.00134
Se1 -0.00059 -0.00007 -0.00077
Se2 -0.00101 -0.00106 -0.00050
Se3 0.00083 0.00019 -0.00106
Se4 0.00024 0.00082 0.00229
Se5 0.00009 -0.00015 -0.00108
Se6 0.00082 0.00134 -0.00084
Se7 0.00040 0.01321 -0.00818
Se8 -0.00082 0.00291 -0.00146
Se9 0.00083 -0.00121 -0.00456
Se10 0.00002 0.00000 -0.00203
Se11 -0.00048 -0.00029 -0.00047
Se12 -0.00496 -0.00313 -0.00085
Se13 -0.00041 0.00063 -0.00050
Se14 0.00005 -0.00095 -0.00086
Se15 0.00033 -0.00238 -0.00071
Se16 0.04613 -0.04923 0.09254
Se17 -0.00021 0.00014 0.00037
Se18 0.00397 0.00368 0.00305
Se19 0.00012 0.00079 -0.00064
Se20 -0.00062 0.00067 -0.00052
Se21 -0.00007 -0.00112 -0.00079
Se22 -0.00004 -0.00056 0.00081
Se23 0.00001 -0.00010 -0.00079
Se24 -0.00042 -0.00004 -0.00008
Se25 -0.00016 0.00047 -0.00008
Se26 0.00001 -0.00023 -0.00180
Se27 -0.00020 -0.00042 -0.00025
Se28 0.00005 0.00012 -0.00069
Se29 0.00099 0.00113 -0.00066
Se30 -0.00010 0.00005 0.00112
Se31 -0.00040 0.00042 -0.00084
Se32 0.00084 0.00020 -0.00017
Se33 -0.00042 0.00107 0.00012
Se34 0.00029 -0.00040 0.00093
Se35 -0.01111 0.00337 -0.00310
Se36 0.00000 -0.00049 0.00064
Pb1 0.00011 -0.00032 0.00141
Pb2 -0.00040 0.00135 -0.00800
Pb3 0.00058 0.00045 0.00160
Pb4 -0.00018 0.00032 -0.00025

Se17 moved by 0.01500 0.00000 0.00000; energy -262549.633624
Si1 0.00001 -0.00186 -0.00029
Si2 0.00033 0.00055 -0.00124
Si3 -0.00013 -0.00038 0.00051
Si4 0.00012 0.00138 -0.00069
Si5 -0.00016 0.00061 0.00146
Si6 0.00001 0.00054 -0.00028
Si7 0.00013 0.00071 -0.00010
Si8 0.00152 0.00729 -0.00353
Si9 -0.00022 -0.00101 -0.00051
Si10 0.01961 -0.01961 0.01656
Si11 -0.00112 0.00010 0.00246
Si12 0.00064 -0.00002 -0.00078
Ti1 0.00047 0.00147 0.00003
Ti2 -0.00044 -0.00031 -0.00250
Ti3 -0.00006 -0.00050 0.00000
Ti4 -0.00104 -0.00091 -0.00041
Se1 0.00035 0.00002 0.00001
Se2 -0.00046 -0.00163 0.00075
Se3 0.00009 0.00065 0.00057
Se4 0.00036 -0.00122 -0.00004
Se5 -0.00004 -0.00017 0.00027
Se6 -0.00002 0.00045 -0.00023
Se7 0.00036 0.00045 -0.00068
Se8 -0.00012 0.00041 -0.00032
Se9 0.00025 0.00063 0.00002
Se10 0.00015 0.00037 -0.00022
Se11 0.00103 0.00093 -0.00173
Se12 0.00034 0.00006 0.00066
Se13 0.00017 0.00047 0.00020
Se14 0.00029 -0.00056 0.00009
Se15 -0.00096 -0.00102 -0.00047
Se16 -0.00008 -0.00031 0.00070
Se17 -0.07469 0.01052 -0.05240
Se18 0.00033 0.00004 0.00000
Se19 0.00033 0.00068 -0.00018
Se20 0.00009 -0.00004 0.00055
Se21 -0.00045 -0.00085 0.00003
Se22 -0.00056 -0.00206 0.00129
Se23 0.00018 -0.00005 -0.00004
Se24 -0.00061 -0.00017 0.00037
Se25 -0.00032 -0.00088 0.00040
Se26 0.00025 -0.00016 -0.00005
Se27 -0.00069 0.00402 -0.00120
Se28 0.00012 0.00060 0.00019
Se29 0.00002 0.00010 -0.00039
Se30 -0.00211 -0.00122 0.00007
Se31 0.00046 0.00000 0.00052
Se32 0.00091 0.00054 0.00040
Se33 -0.00086 0.00230 0.00113
Se34 0.01620 -0.01278 0.01295
Se35 -0.00014 -0.00042 0.00007
Se36 0.00198 -0.00088 0.00017
Pb1 0.00026 -0.00045 -0.00088
Pb2 -0.00038 -0.00008 0.00030
Pb3 0.00054 0.00039 -0.00033
Pb4 0.03777 0.01327 0.02675

Se17 moved by -0.01500 0.00000 0.00000; energy -262549.633642
Si1 0.00081 -0.00096 0.00061
Si2 0.00042 0.00096 -0.00018
Si3 -0.00005 -0.00008 0.00187
Si4 -0.00017 0.00100 -0.00011
Si5 -0.00090 -0.00085 -0.00130
Si6 -0.00020 0.00036 0.00093
Si7 -0.00090 -0.00224 0.00152
Si8 -0.00225 -0.00443 0.00320
Si9 0.00028 -0.00136 0.00130
Si10 -0.01914 0.02012 -0.01903
Si11 0.00129 -0.00103 -0.00302
Si12 0.00042 0.00025 0.00064
Ti1 0.00061 -0.00025 -0.00020
Ti2 0.00063 -0.00048 0.00020
Ti3 -0.00015 0.00131 0.00227
Ti4 -0.00003 -0.00030 0.00058
Se1 -0.00010 0.00048 -0.00056
Se2 0.00003 0.00093 -0.00033
Se3 0.00038 0.00025 -0.00006
Se4 -0.00017 0.00020 0.00106
Se5 -0.00007 0.00027 -0.00051
Se6 0.00016 0.00066 -0.00039
Se7 -0.00002 0.00065 -0.00016
Se8 -0.00030 0.00046 -0.00089
Se9 0.00028 0.00118 0.00062
Se10 0.00024 -0.00003 -0.00119
Se11 -0.00134 -0.00046 0.00238
Se12 -0.00059 -0.00103 -0.00001
Se13 -0.00043 0.00099 -0.00075
Se14 0.00020 -0.00072 -0.00023
Se15 -0.00078 0.00017 0.00018
Se16 -0.00019 -0.00055 0.00082
Se17 0.07221 -0.01130 0.05104
Se18 0.00029 0.00001 0.00018
Se19 0.00010 -0.00001 -0.00020
Se20 -0.00033 -0.00047 0.00000
Se21 -0.00007 -0.00097 -0.00067
Se22 0.00023 0.00099 -0.00045
Se23 0.00016 -0.00045 -0.00060
Se24 -0.00001 0.00011 -0.00056
Se25 0.00011 0.00191 -0.00143
Se26 0.00002 0.00102 -0.00147
Se27 0.00021 -0.00493 0.00068
Se28 0.00013 0.00035 -0.00085
Se29 0.00009 -0.00019 0.00062
Se30 0.00176 0.00076 0.00134
Se31 0.00005 -0.00004 -0.00031
Se32 0.00084 0.00030 -0.00012
Se33 0.00031 -0.00098 -0.00103
Se34 -0.01590 0.01213 -0.01201
Se35 0.00040 -0.00106 0.00049
Se36 -0.00220 -0.00034 0.00058
Pb1 0.00021 0.00003 0.00049
Pb2 -0.00066 -0.00038 -0.00123
Pb3 0.00050 0.00009 0.00127
Pb4 -0.03636 -0.01204 -0.02503

Se17 moved by 0.00060 0.01499 -0.00001; energy -262549.633023
Si1 0.00085 0.00008 -0.00061
Si2 -0.00028 -0.00045 0.00001
Si3 -0.00008 0.00003 0.00106
Si4 0.00023 0.00048 -0.00013
Si5 -0.00020 -0.00043 -0.00033
Si6 -0.00032 0.00046 0.00040
Si7 -0.00025 -0.00169 0.00147
Si8 -0.00315 -0.00004 -0.00006
Si9 -0.00007 -0.00160 0.00123
Si10 -0.02718 0.12074 -0.07842
Si11 0.00384 -0.00099 -0.00758
Si12 0.00030 -0.00005 0.00035
Ti1 0.00111 -0.00006 -0.00008
Ti2 0.00003 0.00021 -0.00074
Ti3 -0.00168 -0.00022 0.00190
Ti4 -0.00007 -0.00083 0.00015
Se1 0.00005 0.00050 -0.00054
Se2 -0.00123 -0.00039 0.00032
Se3 0.00047 0.00014 -0.00023
Se4 -0.00055 0.00019 0.00186
Se5 -0.00008 0.00020 -0.00047
Se6 -0.00017 0.00054 -0.00026
Se7 -0.00006 0.00137 0.00079
Se8 -0.00026 0.00017 -0.00037
Se9 0.00043 0.00171 0.00027
Se10 0.00029 0.00001 -0.00084
Se11 0.00163 0.00156 -0.00264
Se12 0.00053 0.00140 0.00153
Se13 -0.00030 0.00109 -0.00064
Se14 0.00021 -0.00085 -0.00009
Se15 -0.00117 0.00004 0.00012
Se16 -0.00007 0.00004 0.00059
Se17 0.00869 -0.15611 0.07656
Se18 0.00047 0.00027 0.00010
Se19 0.00038 0.00022 0.00002
Se20 -0.00025 -0.00017 -0.00008
Se21 -0.00010 -0.00071 -0.00040
Se22 -0.00011 -0.00066 0.00000
Se23 0.00031 -0.00003 -0.00028
Se24 -0.00006 0.00018 -0.00050
Se25 0.00035 0.00097 -0.00052
Se26 0.00009 0.00073 -0.00121
Se27 -0.00217 -0.00468 -0.00062
Se28 0.00023 0.00060 -0.00060
Se29 -0.00003 -0.00020 0.00111
Se30 -0.00277 0.01344 -0.00006
Se31 0.00028 -0.00020 0.00010
Se32 0.00082 0.00057 0.00015
Se33 0.00145 0.00284 0.00677
Se34 -0.00132 0.00026 -0.00237
Se35 -0.00010 0.00072 -0.00037
Se36 0.00054 0.00109 -0.00378
Pb1 0.00028 0.00032 -0.00018
Pb2 -0.00092 -0.00130 -0.00090
Pb3 0.00052 -0.00023 0.00091
Pb4 0.02060 0.01875 0.00813

Se17 moved by -0.00060 -0.01499 0.00001; energy -262549.633046
Si1 -0.00004 -0.00293 0.00095
Si2 0.00105 0.00198 -0.00144
Si3 -0.00010 -0.00049 0.00134
Si4 -0.00030 0.00187 -0.00066
Si5 -0.00087 0.00019 0.00047
Si6 0.00014 0.00044 0.00027
Si7 -0.00051 0.00017 -0.00004
Si8 0.00231 0.00293 -0.00028
Si9 0.00012 -0.00077 -0.00043
Si10 0.02542 -0.11536 0.07098
Si11 -0.00363 0.00016 0.00683
Si12 0.00075 0.00029 -0.00049
Ti1 -0.00005 0.00127 -0.00007
Ti2 0.00019 -0.00103 -0.00154
Ti3 0.00148 0.00107 0.00039
Ti4 -0.00099 -0.00036 0.00003
Se1 0.00019 0.00000 -0.00002
Se2 0.00080 -0.00028 0.00008
Se3 0.00000 0.00076 0.00075
Se4 0.00076 -0.00120 -0.00088
Se5 -0.00004 -0.00009 0.00023
Se6 0.00031 0.00057 -0.00037
Se7 0.00040 -0.00029 -0.00167
Se8 -0.00016 0.00070 -0.00086
Se9 0.00009 0.00009 0.00037
Se10 0.00009 0.00033 -0.00058
Se11 -0.00200 -0.00106 0.00333
Se12 -0.00081 -0.00239 -0.00089
Se13 0.00003 0.00037 0.00009
Se14 0.00027 -0.00043 -0.00004
Se15 -0.00058 -0.00087 -0.00041
Se16 -0.00021 -0.00090 0.00093
Se17 -0.00730 0.15124 -0.07168
Se18 0.00016 -0.00022 0.00008
Se19 0.00005 0.00044 -0.00041
Se20 0.00000 -0.00035 0.00063
Se21 -0.00042 -0.00111 -0.00025
Se22 -0.00023 -0.00043 0.00085
Se23 0.00003 -0.00047 -0.00036
Se24 -0.00057 -0.00023 0.00032
Se25 -0.00055 0.00004 -0.00049
Se26 0.00018 0.00013 -0.00031
Se27 0.00169 0.00371 0.00013
Se28 0.00002 0.00035 -0.00006
Se29 0.00015 0.00008 -0.00086
Se30 0.00234 -0.01336 0.00144
Se31 0.00022 0.00016 0.00011
Se32 0.00093 0.00026 0.00013
Se33 -0.00195 -0.00162 -0.00658
Se34 0.00171 -0.00121 0.00358
Se35 0.00038 -0.00220 0.00092
Se36 -0.00070 -0.00221 0.00434
Pb1 0.00019 -0.00075 -0.00019
Pb2 -0.00013 0.00084 -0.00007
Pb3 0.00052 0.00071 0.00004
Pb4 -0.02086 -0.01850 -0.00767

Se17 moved by 0.00050 0.00148 0.01492; energy -262549.633440
Si1 0.00004 -0.00102 -0.00013
Si2 -0.00040 -0.00024 -0.00010
Si3 -0.00041 -0.00039 0.00010
Si4 0.00012 0.00147 0.00043
Si5 -0.00066 -0.00028 0.00104
Si6 0.00000 0.00049 -0.00058
Si7 -0.00008 0.00197 -0.00015
Si8 0.00699 0.00734 -0.00134
Si9 -0.00023 -0.00098 -0.00134
Si10 0.01996 -0.05697 0.05819
Si11 -0.00120 -0.00263 0.00369
Si12 0.00066 -0.00050 -0.00163
Ti1 0.00028 0.00070 -0.00056
Ti2 -0.00012 -0.00071 -0.00182
Ti3 -0.00260 -0.00304 0.00013
Ti4 -0.00145 -0.00107 -0.00099
Se1 0.00031 0.00019 0.00015
Se2 0.00023 -0.00039 0.00077
Se3 -0.00003 0.00054 0.00061
Se4 -0.00049 0.00162 0.00304
Se5 -0.00009 -0.00013 0.00036
Se6 -0.00002 0.00033 -0.00011
Se7 0.00023 0.00134 0.00031
Se8 -0.00003 0.00027 -0.00018
Se9 0.00043 0.00054 0.00040
Se10 0.00020 0.00046 -0.00003
Se11 -0.00151 -0.00266 0.00328
Se12 0.00056 -0.00012 -0.00004
Se13 0.00034 0.00030 0.00061
Se14 0.00032 -0.00053 0.00020
Se15 -0.00069 -0.00096 -0.00048
Se16 -0.00031 -0.00004 0.00024
Se17 -0.05305 0.05938 -0.10369
Se18 0.00053 0.00019 -0.00030
Se19 0.00072 0.00052 0.00022
Se20 0.00069 0.00091 0.00088
Se21 -0.00053 -0.00061 0.00048
Se22 -0.00093 -0.00251 0.00103
Se23 0.00034 0.00051 0.00026
Se24 -0.00068 -0.00066 0.00093
Se25 -0.00134 -0.00148 -0.00004
Se26 0.00032 -0.00038 0.00023
Se27 0.00010 0.00310 -0.00156
Se28 0.00006 0.00099 0.00079
Se29 0.00034 0.00010 -0.00065
Se30 0.00024 -0.00078 -0.00377
Se31 0.00067 -0.00006 0.00078
Se32 0.00094 0.00079 0.00071
Se33 0.00239 0.01015 0.00806
Se34 0.00467 -0.00950 0.00516
Se35 -0.00033 -0.00068 -0.00022
Se36 -0.00127 -0.01069 0.00940
Pb1 0.00023 -0.00012 -0.00154
Pb2 -0.00039 -0.00020 0.00080
Pb3 0.00048 0.00006 -0.00090
Pb4 0.02548 0.00605 0.01886

Se17 moved by -0.00050 -0.00148 -0.01492; energy -262549.633441
Si1 0.00079 -0.00181 0.00045
Si2 0.00117 0.00174 -0.00133
Si3 0.00023 -0.00006 0.00228
Si4 -0.00017 0.00090 -0.00123
Si5 -0.00040 0.00003 -0.00091
Si6 -0.00018 0.00042 0.00124
Si7 -0.00069 -0.00350 0.00157
Si8 -0.00789 -0.00448 0.00099
Si9 0.00028 -0.00140 0.00214
Si10 -0.02050 0.05996 -0.06142
Si11 0.00137 0.00176 -0.00432
Si12 0.00039 0.00073 0.00149
Ti1 0.00080 0.00047 0.00038
Ti2 0.00034 -0.00011 -0.00043
Ti3 0.00234 0.00381 0.00215
Ti4 0.00038 -0.00013 0.00116
Se1 -0.00008 0.00032 -0.00071
Se2 -0.00064 -0.00025 -0.00036
Se3 0.00050 0.00036 -0.00011
Se4 0.00073 -0.00272 -0.00210
Se5 -0.00003 0.00023 -0.00061
Se6 0.00017 0.00078 -0.00051
Se7 0.00011 -0.00024 -0.00116
Se8 -0.00039 0.00059 -0.00103
Se9 0.00010 0.00127 0.00025
Se10 0.00019 -0.00013 -0.00139
Se11 0.00112 0.00312 -0.00261
Se12 -0.00082 -0.00083 0.00071
Se13 -0.00061 0.00117 -0.00116
Se14 0.00016 -0.00075 -0.00033
Se15 -0.00105 0.00013 0.00020
Se16 0.00004 -0.00082 0.00128
Se17 0.05256 -0.06233 0.10413
Se18 0.00010 -0.00014 0.00049
Se19 -0.00028 0.00013 -0.00060
Se20 -0.00091 -0.00139 -0.00031
Se21 0.00002 -0.00121 -0.00112
Se22 0.00060 0.00143 -0.00017
Se23 0.00001 -0.00100 -0.00090
Se24 0.00005 0.00061 -0.00111
Se25 0.00116 0.00248 -0.00097
Se26 -0.00005 0.00124 -0.00176
Se27 -0.00056 -0.00400 0.00105
Se28 0.00020 -0.00003 -0.00144
Se29 -0.00021 -0.00021 0.00089
Se30 -0.00062 0.00038 0.00521
Se31 -0.00017 0.00001 -0.00057
Se32 0.00081 0.00005 -0.00042
Se33 -0.00285 -0.00865 -0.00773
Se34 -0.00436 0.00872 -0.00394
Se35 0.00059 -0.00079 0.00077
Se36 0.00114 0.00975 -0.00896
Pb1 0.00023 -0.00030 0.00115
Pb2 -0.00065 -0.00027 -0.00174
Pb3 0.00056 0.00039 0.00185
Pb4 -0.02513 -0.00544 -0.01834

Se18 moved by 0.01500 0.00000 0.00000; energy -262549.632819
Si1 -0.00007 -0.00220 0.00282
Si2 0.12292 0.04264 0.02294
Si3 0.00056 -0.00065 0.00195
Si4 0.01411 -0.00040 -0.01882
Si5 -0.00261 -0.00069 0.00122
Si6 -0.00026 0.00083 0.00144
Si7 -0.00108 -0.00131 0.00049
Si8 -0.00051 0.00093 -0.00006
Si9 0.00035 -0.00079 -0.00064
Si10 -0.00016 0.00003 -0.00142
Si11 0.00011 -0.00064 -0.00048
Si12 0.00060 0.00018 -0.00013
Ti1 0.00113 0.00093 0.00050
Ti2 -0.00001 -0.00011 -0.00017
Ti3 0.00014 0.00025 0.00133
Ti4 -0.00058 -0.00065 0.00028
Se1 -0.00012 0.00018 -0.00051
Se2 -0.00042 -0.00051 0.00008
Se3 0.00057 0.00024 -0.00022
Se4 0.00534 0.00470 0.00016
Se5 -0.00006 -0.00014 -0.00051
Se6 -0.00007 0.00013 -0.00066
Se7 0.01072 0.00169 0.00060
Se8 -0.00030 0.00103 -0.00148
Se9 0.00035 0.00108 0.00030
Se10 0.00050 -0.00005 -0.00167
Se11 0.00018 -0.00001 -0.00092
Se12 0.00154 0.00102 -0.00325
Se13 -0.00028 0.00031 -0.00048
Se14 0.00017 -0.00082 -0.00065
Se15 -0.00087 -0.00070 -0.00089
Se16 0.02970 0.00671 -0.00456
Se17 -0.00023 0.00018 0.00010
Se18 -0.18376 -0.05452 0.00199
Se19 0.00020 0.00052 -0.00036
Se20 -0.00014 -0.00021 0.00029
Se21 -0.00026 -0.00093 -0.00036
Se22 -0.00015 -0.00032 0.00044
Se23 0.00011 -0.00020 -0.00034
Se24 -0.00098 0.00056 0.00062
Se25 -0.00001 0.00068 -0.00050
Se26 0.00011 0.00040 -0.00065
Se27 -0.00022 -0.00038 -0.00026
Se28 0.00006 0.00037 -0.00013
Se29 0.00010 0.00021 -0.00014
Se30 -0.00011 -0.00008 0.00089
Se31 -0.00005 0.00024 -0.00028
Se32 0.00086 0.00039 0.00012
Se33 -0.00028 0.00080 0.00012
Se34 0.00037 -0.00034 0.00065
Se35 0.00254 0.00020 -0.00125
Se36 0.00002 -0.00039 0.00035
Pb1 0.00009 -0.00024 0.00057
Pb2 -0.00020 -0.00072 0.00105
Pb3 0.00061 0.00036 0.00061
Pb4 -0.00028 0.00021 -0.00010

Se18 moved by -0.01500 0.00000 0.00000; energy -262549.632851
Si1 0.00083 -0.00064 -0.00244
Si2 -0.11421 -0.03771 -0.02284
Si3 -0.00072 0.00019 0.00043
Si4 -0.01423 0.00254 0.01880
Si5 0.00153 0.00043 -0.00106
Si6 0.00008 0.00008 -0.00078
Si7 0.00029 -0.00021 0.00094
Si8 -0.00031 0.00190 -0.00027
Si9 -0.00029 -0.00158 0.00142
Si10 0.00034 0.00042 -0.00097
Si11 0.00008 -0.00027 -0.00019
Si12 0.00046 0.00006 -0.00001
Ti1 -0.00005 0.00027 -0.00067
Ti2 0.00022 -0.00071 -0.00209
Ti3 -0.00036 0.00056 0.00095
Ti4 -0.00049 -0.00055 -0.00010
Se1 0.00035 0.00032 -0.00004
Se2 -0.00001 -0.00015 0.00030
Se3 -0.00010 0.00066 0.00072
Se4 -0.00503 -0.00559 0.00085
Se5 -0.00006 0.00024 0.00026
Se6 0.00023 0.00094 0.00006
Se7 -0.01026 -0.00050 -0.00173
Se8 -0.00012 -0.00015 0.00025
Se9 0.00018 0.00074 0.00035
Se10 -0.00012 0.00038 0.00025
Se11 -0.00052 0.00051 0.00153
Se12 -0.00172 -0.00193 0.00384
Se13 0.00001 0.00115 -0.00007
Se14 0.00031 -0.00046 0.00051
Se15 -0.00089 -0.00014 0.00060
Se16 -0.02987 -0.00764 0.00638
Se17 -0.00027 -0.00013 -0.00030
Se18 0.17604 0.05120 -0.00405
Se19 0.00023 0.00014 -0.00002
Se20 -0.00009 -0.00029 0.00027
Se21 -0.00026 -0.00089 -0.00028
Se22 -0.00019 -0.00077 0.00041
Se23 0.00023 -0.00030 -0.00029
Se24 0.00038 -0.00056 -0.00079
Se25 -0.00018 0.00034 -0.00051
Se26 0.00015 0.00047 -0.00087
Se27 -0.00025 -0.00052 -0.00024
Se28 0.00019 0.00058 -0.00053
Se29 0.00002 -0.00031 0.00038
Se30 -0.00028 -0.00026 0.00054
Se31 0.00055 -0.00029 0.00048
Se32 0.00088 0.00044 0.00017
Se33 -0.00020 0.00049 0.00002
Se34 0.00006 -0.00053 0.00057
Se35 -0.00219 -0.00165 0.00176
Se36 -0.00016 -0.00072 0.00027
Pb1 0.00037 -0.00018 -0.00095
Pb2 -0.00082 0.00026 -0.00203
Pb3 0.00044 0.00011 0.00034
Pb4 -0.00018 0.00021 0.00048

Se18 moved by 0.00060 0.01499 -0.00001; energy -262549.633752
Si1 -0.00013 0.00110 0.00528
Si2 0.04424 0.02684 0.01082
Si3 -0.00021 0.00054 0.00296
Si4 0.00509 0.01391 -0.00923
Si5 0.00085 0.00244 -0.00133
Si6 0.00003 0.00043 0.00038
Si7 -0.00144 -0.00029 0.00035
Si8 -0.00046 0.00089 0.00007
Si9 0.00030 -0.00007 -0.00035
Si10 -0.00022 -0.00027 -0.00149
Si11 0.00012 -0.00094 -0.00048
Si12 0.00048 0.00033 0.00014
Ti1 0.00061 0.00128 0.00024
Ti2 0.00062 -0.00036 -0.00121
Ti3 0.00031 -0.00009 0.00154
Ti4 -0.00042 -0.00049 0.00081
Se1 0.00005 0.00015 -0.00028
Se2 -0.00038 -0.00053 0.00004
Se3 0.00023 0.00049 0.00019
Se4 0.00947 0.00514 -0.00073
Se5 -0.00005 -0.00004 -0.00021
Se6 -0.00027 0.00401 -0.00323
Se7 0.00218 -0.00156 -0.00221
Se8 0.00004 0.00043 -0.00144
Se9 -0.00018 0.00035 0.00036
Se10 0.00003 0.00013 -0.00129
Se11 -0.00060 0.00022 0.00161
Se12 -0.00302 -0.00280 0.00823
Se13 -0.00029 0.00012 -0.00049
Se14 0.00030 -0.00073 0.00014
Se15 -0.00058 -0.00172 -0.00014
Se16 0.00074 -0.00314 -0.00277
Se17 -0.00024 0.00027 0.00005
Se18 -0.06011 -0.05530 0.00167
Se19 0.00009 0.00056 -0.00054
Se20 -0.00026 0.00007 0.00006
Se21 -0.00020 -0.00106 -0.00055
Se22 -0.00023 -0.00050 0.00042
Se23 0.00005 -0.00018 -0.00059
Se24 0.00022 0.00452 0.00091
Se25 0.00026 0.00089 -0.00041
Se26 0.00004 0.00030 -0.00073
Se27 -0.00017 -0.00020 -0.00029
Se28 0.00005 0.00016 -0.00041
Se29 -0.00015 0.00040 -0.00057
Se30 -0.00004 0.00002 0.00103
Se31 0.00010 0.00020 -0.00057
Se32 0.00085 0.00017 0.00000
Se33 -0.00034 0.00095 0.00011
Se34 0.00042 -0.00035 0.00060
Se35 0.00086 0.00237 -0.01006
Se36 0.00000 -0.00039 0.00038
Pb1 0.00018 -0.00023 0.00046
Pb2 0.00065 0.00125 0.00209
Pb3 0.00075 0.00045 0.00084
Pb4 -0.00023 -0.00016 -0.00015

Se18 moved by -0.00060 -0.01499 0.00001; energy -262549.633750
Si1 0.00091 -0.00397 -0.00494
Si2 -0.04279 -0.02572 -0.01233
Si3 0.00003 -0.00100 -0.00057
Si4 -0.00500 -0.01137 0.00772
Si5 -0.00192 -0.00268 0.00151
Si6 -0.00021 0.00049 0.00030
Si7 0.00067 -0.00127 0.00107
Si8 -0.00036 0.00194 -0.00041
Si9 -0.00024 -0.00232 0.00113
Si10 0.00040 0.00072 -0.00091
Si11 0.00007 0.00004 -0.00018
Si12 0.00057 -0.00009 -0.00028
Ti1 0.00046 -0.00007 -0.00041
Ti2 -0.00040 -0.00045 -0.00105
Ti3 -0.00053 0.00090 0.00073
Ti4 -0.00065 -0.00071 -0.00064
Se1 0.00018 0.00035 -0.00027
Se2 -0.00006 -0.00013 0.00034
Se3 0.00025 0.00041 0.00031
Se4 -0.00909 -0.00599 0.00178
Se5 -0.00007 0.00014 -0.00004
Se6 0.00040 -0.00276 0.00257
Se7 -0.00175 0.00275 0.00136
Se8 -0.00046 0.00044 0.00022
Se9 0.00070 0.00147 0.00028
Se10 0.00036 0.00020 -0.00014
Se11 0.00026 0.00028 -0.00097
Se12 0.00278 0.00184 -0.00760
Se13 0.00002 0.00136 -0.00003
Se14 0.00018 -0.00056 -0.00028
Se15 -0.00116 0.00088 -0.00015
Se16 -0.00119 0.00226 0.00436
Se17 -0.00027 -0.00023 -0.00025
Se18 0.05986 0.05549 -0.00083
Se19 0.00034 0.00010 0.00015
Se20 0.00002 -0.00058 0.00049
Se21 -0.00032 -0.00076 -0.00009
Se22 -0.00011 -0.00059 0.00043
Se23 0.00030 -0.00031 -0.00004
Se24 -0.00085 -0.00474 -0.00112
Se25 -0.00046 0.00012 -0.00059
Se26 0.00024 0.00056 -0.00079
Se27 -0.00030 -0.00070 -0.00021
Se28 0.00020 0.00079 -0.00024
Se29 0.00027 -0.00051 0.00081
Se30 -0.00035 -0.00036 0.00040
Se31 0.00041 -0.00024 0.00077
Se32 0.00090 0.00067 0.00029
Se33 -0.00014 0.00033 0.00003
Se34 0.00001 -0.00052 0.00062
Se35 -0.00062 -0.00387 0.01070
Se36 -0.00015 -0.00071 0.00025
Pb1 0.00028 -0.00020 -0.00083
Pb2 -0.00169 -0.00171 -0.00306
Pb3 0.00030 0.00002 0.00010
Pb4 -0.00024 0.00058 0.00053

Se18 moved by 0.00050 0.00148 0.01492; energy -262549.632829
Si1 -0.00073 0.00447 0.00358
Si2 0.04543 0.01862 0.02753
Si3 -0.00019 0.00035 -0.00070
Si4 -0.03096 -0.00733 0.12828
Si5 0.00190 0.00358 -0.00415
Si6 -0.00001 -0.00001 -0.00158
Si7 -0.00132 -0.00077 0.00109
Si8 -0.00039 0.00140 0.00038
Si9 0.00006 -0.00141 -0.00036
Si10 0.00035 0.00029 -0.00032
Si11 0.00006 -0.00014 -0.00017
Si12 0.00055 0.00004 -0.00048
Ti1 -0.00044 0.00010 -0.00164
Ti2 0.00031 -0.00084 -0.00316
Ti3 -0.00049 0.00069 0.00060
Ti4 -0.00072 -0.00062 -0.00066
Se1 0.00064 0.00033 0.00020
Se2 0.00032 0.00007 0.00059
Se3 -0.00042 0.00084 0.00121
Se4 0.00173 -0.00030 -0.00188
Se5 -0.00004 0.00026 0.00064
Se6 -0.00026 -0.00211 0.00008
Se7 -0.00984 -0.00769 0.00428
Se8 0.00008 -0.00039 -0.00004
Se9 -0.00044 0.00100 0.00095
Se10 0.00002 0.00019 0.00129
Se11 -0.00094 0.00038 0.00301
Se12 -0.00590 -0.00046 0.01646
Se13 0.00007 0.00093 0.00125
Se14 0.00043 -0.00034 0.00096
Se15 -0.00044 -0.00068 0.00080
Se16 0.00848 0.00081 -0.00316
Se17 -0.00034 0.00006 -0.00048
Se18 -0.00621 -0.00537 -0.18214
Se19 0.00035 0.00010 0.00017
Se20 0.00005 -0.00052 0.00053
Se21 -0.00036 -0.00080 -0.00003
Se22 -0.00006 -0.00060 0.00029
Se23 0.00027 -0.00031 0.00001
Se24 0.00042 0.00143 0.00009
Se25 0.00021 0.00087 -0.00080
Se26 0.00014 0.00025 -0.00075
Se27 -0.00026 -0.00051 -0.00016
Se28 0.00012 0.00054 -0.00014
Se29 0.00035 -0.00028 0.00068
Se30 -0.00029 -0.00021 0.00035
Se31 0.00069 -0.00042 0.00108
Se32 0.00091 0.00055 0.00043
Se33 -0.00021 0.00053 0.00006
Se34 0.00012 -0.00034 0.00023
Se35 -0.00079 -0.00500 0.00689
Se36 -0.00007 -0.00047 -0.00004
Pb1 0.00032 -0.00026 -0.00138
Pb2 -0.00248 -0.00055 -0.00005
Pb3 0.00042 0.00009 -0.00024
Pb4 -0.00018 -0.00003 0.00051

Se18 moved by -0.00050 -0.00148 -0.01492; energy -262549.632858
Si1 0.00158 -0.00729 -0.00332
Si2 -0.04475 -0.01721 -0.02946
Si3 0.00001 -0.00080 0.00307
Si4 0.02783 0.00849 -0.12230
Si5 -0.00291 -0.00374 0.00426
Si6 -0.00018 0.00092 0.00223
Si7 0.00057 -0.00075 0.00034
Si8 -0.00043 0.00144 -0.00072
Si9 0.00000 -0.00097 0.00117
Si10 -0.00016 0.00017 -0.00207
Si11 0.00013 -0.00076 -0.00049
Si12 0.00050 0.00020 0.00034
Ti1 0.00150 0.00110 0.00146
Ti2 -0.00008 0.00002 0.00086
Ti3 0.00027 0.00013 0.00167
Ti4 -0.00035 -0.00058 0.00083
Se1 -0.00040 0.00018 -0.00075
Se2 -0.00075 -0.00073 -0.00020
Se3 0.00089 0.00007 -0.00070
Se4 -0.00161 -0.00077 0.00289
Se5 -0.00008 -0.00015 -0.00088
Se6 0.00040 0.00322 -0.00066
Se7 0.01026 0.00881 -0.00518
Se8 -0.00050 0.00125 -0.00116
Se9 0.00095 0.00081 -0.00031
Se10 0.00037 0.00015 -0.00272
Se11 0.00059 0.00013 -0.00232
Se12 0.00551 -0.00037 -0.01534
Se13 -0.00034 0.00053 -0.00185
Se14 0.00005 -0.00093 -0.00109
Se15 -0.00131 -0.00017 -0.00109
Se16 -0.00881 -0.00172 0.00468
Se17 -0.00016 -0.00002 0.00027
Se18 0.01021 0.00670 0.17560
Se19 0.00008 0.00055 -0.00055
Se20 -0.00028 0.00001 0.00003
Se21 -0.00016 -0.00102 -0.00061
Se22 -0.00027 -0.00049 0.00056
Se23 0.00008 -0.00019 -0.00065
Se24 -0.00105 -0.00147 -0.00028
Se25 -0.00040 0.00014 -0.00021
Se26 0.00012 0.00061 -0.00078
Se27 -0.00022 -0.00039 -0.00034
Se28 0.00013 0.00042 -0.00051
Se29 -0.00023 0.00017 -0.00043
Se30 -0.00010 -0.00013 0.00106
Se31 -0.00018 0.00037 -0.00086
Se32 0.00083 0.00028 -0.00014
Se33 -0.00027 0.00075 0.00007
Se34 0.00030 -0.00052 0.00098
Se35 0.00098 0.00346 -0.00622
Se36 -0.00008 -0.00064 0.00066
Pb1 0.00015 -0.00017 0.00098
Pb2 0.00142 0.00010 -0.00090
Pb3 0.00062 0.00037 0.00118
Pb4 -0.00028 0.00045 -0.00012

Pb1 moved by 0.01500 0.00000 0.00000; energy -262549.633744
Si1 -0.00589 0.00233 -0.00104
Si2 0.00101 0.00181 -0.00030
Si3 0.01002 -0.00829 0.00956
Si4 -0.00034 0.00109 -0.00042
Si5 -0.00111 -0.00067 0.00002
Si6 0.01185 -0.00284 0.00341
Si7 -0.00009 -0.00045 0.00073
Si8 -0.00072 0.00108 0.00018
Si9 -0.00034 -0.00126 0.00063
Si10 0.00026 0.00034 -0.00122
Si11 0.00044 -0.00052 -0.00048
Si12 -0.00049 -0.00138 -0.00138
Ti1 0.00149 0.00036 0.00070
Ti2 -0.00817 -0.00583 0.00381
Ti3 -0.00311 0.00178 0.00176
Ti4 0.00319 0.00147 0.00161
Se1 -0.00036 0.00048 -0.00185
Se2 -0.00023 -0.00060 -0.00011
Se3 -0.00013 -0.00283 -0.00331
Se4 0.00033 -0.00209 0.00159
Se5 -0.00023 0.00211 -0.00070
Se6 0.00054 0.00179 -0.00297
Se7 0.00016 0.00015 -0.00058
Se8 0.00069 -0.00312 0.00009
Se9 0.00047 0.00104 0.00002
Se10 -0.00146 0.00287 -0.00197
Se11 0.00015 0.00109 -0.00018
Se12 0.00006 -0.00025 0.00059
Se13 -0.00008 0.00064 -0.00037
Se14 0.01268 -0.00437 -0.01019
Se15 -0.00098 -0.00032 -0.00011
Se16 -0.00005 -0.00079 0.00091
Se17 -0.00023 0.00007 -0.00011
Se18 0.00018 -0.00002 0.00018
Se19 0.00223 0.00036 -0.00204
Se20 -0.00041 -0.00100 -0.00019
Se21 -0.00011 -0.00091 -0.00014
Se22 -0.00012 -0.00068 0.00012
Se23 0.00018 -0.00064 -0.00034
Se24 -0.00036 -0.00002 -0.00004
Se25 -0.00032 0.00073 -0.00037
Se26 0.00008 0.00031 -0.00080
Se27 -0.00029 -0.00052 0.00011
Se28 0.00049 0.00110 -0.00022
Se29 0.00023 -0.00030 0.00001
Se30 -0.00027 -0.00012 0.00074
Se31 0.03839 0.01970 0.02306
Se32 0.00052 0.00126 0.00011
Se33 -0.00014 0.00093 0.00002
Se34 0.00021 -0.00042 0.00050
Se35 0.00019 -0.00073 0.00029
Se36 0.00006 -0.00057 0.00049
Pb1 -0.05942 -0.00357 -0.01980
Pb2 -0.00041 -0.00016 -0.00062
Pb3 0.00023 0.00029 0.00048
Pb4 -0.00047 0.00008 0.00015

Pb1 moved by -0.01500 0.00000 0.00000; energy -262549.633751
Si1 0.00668 -0.00520 0.00137
Si2 -0.00025 -0.00029 -0.00112
Si3 -0.01006 0.00770 -0.00698
Si4 0.00028 0.00128 -0.00036
Si5 0.00005 0.00045 0.00014
Si6 -0.01192 0.00365 -0.00288
Si7 -0.00066 -0.00106 0.00069
Si8 -0.00010 0.00175 -0.00050
Si9 0.00039 -0.00110 0.00017
Si10 -0.00008 0.00011 -0.00116
Si11 -0.00026 -0.00038 -0.00018
Si12 0.00156 0.00163 0.00126
Ti1 -0.00040 0.00083 -0.00085
Ti2 0.00836 0.00507 -0.00600
Ti3 0.00295 -0.00099 0.00053
Ti4 -0.00430 -0.00269 -0.00147
Se1 0.00058 0.00001 0.00128
Se2 -0.00020 -0.00007 0.00049
Se3 0.00050 0.00378 0.00375
Se4 -0.00013 0.00108 -0.00058
Se5 0.00008 -0.00201 0.00047
Se6 -0.00039 -0.00063 0.00228
Se7 0.00018 0.00095 -0.00028
Se8 -0.00114 0.00399 -0.00131
Se9 0.00005 0.00078 0.00061
Se10 0.00183 -0.00247 0.00056
Se11 -0.00049 -0.00060 0.00080
Se12 -0.00031 -0.00071 0.00006
Se13 -0.00019 0.00083 -0.00018
Se14 -0.01148 0.00252 0.00959
Se15 -0.00077 -0.00052 -0.00019
Se16 -0.00022 -0.00007 0.00060
Se17 -0.00028 -0.00002 -0.00010
Se18 0.00045 0.00007 0.00000
Se19 -0.00180 0.00035 0.00163
Se20 0.00017 0.00049 0.00075
Se21 -0.00041 -0.00091 -0.00050
Se22 -0.00021 -0.00042 0.00073
Se23 0.00015 0.00016 -0.00032
Se24 -0.00026 -0.00003 -0.00015
Se25 0.00012 0.00028 -0.00064
Se26 0.00019 0.00055 -0.00072
Se27 -0.00018 -0.00038 -0.00061
Se28 -0.00024 -0.00015 -0.00043
Se29 -0.00011 0.00019 0.00023
Se30 -0.00012 -0.00023 0.00067
Se31 -0.03575 -0.01885 -0.02151
Se32 0.00124 -0.00044 0.00018
Se33 -0.00034 0.00034 0.00012
Se34 0.00021 -0.00045 0.00071
Se35 0.00007 -0.00074 0.00025
Se36 -0.00020 -0.00053 0.00013
Pb1 0.05697 0.00286 0.01856
Pb2 -0.00064 -0.00030 -0.00032
Pb3 0.00081 0.00019 0.00046
Pb4 0.00000 0.00034 0.00024

Pb1 moved by 0.00060 0.01499 -0.00001; energy -262549.633761
Si1 -0.00069 -0.00295 -0.00079
Si2 0.00055 0.00045 -0.00124
Si3 -0.00059 -0.01433 0.00335
Si4 0.00005 0.00233 -0.00016
Si5 -0.00101 0.00090 0.00126
Si6 0.01005 0.00403 -0.00196
Si7 -0.00038 -0.00034 0.00092
Si8 -0.00077 0.00093 0.00038
Si9 0.00018 0.00104 0.00104
Si10 0.00031 -0.00083 -0.00111
Si11 0.00116 -0.00091 -0.00142
Si12 -0.00032 0.00304 0.00130
Ti1 0.00228 0.00272 0.00280
Ti2 -0.00130 0.00513 0.00920
Ti3 -0.00641 0.00168 -0.00474
Ti4 -0.00006 0.00745 -0.00048
Se1 -0.00176 -0.00217 -0.00161
Se2 -0.00213 -0.00169 -0.00202
Se3 0.00011 0.03032 -0.00514
Se4 0.00020 -0.00002 0.00045
Se5 -0.00317 -0.00227 -0.00178
Se6 -0.00017 0.00258 -0.00129
Se7 0.00013 0.00131 -0.00013
Se8 -0.00233 0.00359 -0.00102
Se9 0.00040 -0.00035 -0.00141
Se10 -0.00032 0.00367 0.00210
Se11 -0.00006 -0.00031 -0.00142
Se12 -0.00008 -0.00132 -0.00036
Se13 0.00009 -0.00013 -0.00040
Se14 -0.00829 0.00277 0.00567
Se15 -0.00086 -0.00160 -0.00092
Se16 -0.00023 -0.00065 0.00090
Se17 -0.00049 0.00056 -0.00005
Se18 0.00028 0.00000 0.00006
Se19 0.00384 -0.00394 -0.00184
Se20 0.00154 -0.00180 0.00187
Se21 -0.00074 -0.00366 -0.00093
Se22 -0.00010 -0.00057 0.00022
Se23 0.00008 -0.00027 -0.00048
Se24 -0.00032 -0.00039 -0.00030
Se25 0.00002 0.00055 -0.00057
Se26 -0.00002 0.00000 -0.00083
Se27 -0.00004 0.00087 0.00218
Se28 0.00012 -0.00095 -0.00128
Se29 0.00018 -0.00055 0.00219
Se30 -0.00033 0.00053 0.00116
Se31 0.01452 0.01881 0.00460
Se32 0.00116 -0.00197 -0.00040
Se33 -0.00012 0.00171 0.00032
Se34 0.00031 -0.00004 0.00035
Se35 0.00034 -0.00120 0.00014
Se36 -0.00001 -0.00035 0.00036
Pb1 -0.00542 -0.05578 -0.00689
Pb2 -0.00025 0.00247 -0.00074
Pb3 0.00122 0.00492 -0.00005
Pb4 -0.00037 -0.00302 0.00095

Pb1 moved by -0.00060 -0.01499 0.00001; energy -262549.633757
Si1 0.00146 0.00022 0.00111
Si2 0.00021 0.00112 -0.00018
Si3 0.00042 0.01409 -0.00097
Si4 -0.00011 0.00005 -0.00065
Si5 -0.00004 -0.00113 -0.00114
Si6 -0.01038 -0.00313 0.00261
Si7 -0.00039 -0.00120 0.00051
Si8 -0.00005 0.00190 -0.00073
Si9 -0.00013 -0.00341 -0.00024
Si10 -0.00013 0.00128 -0.00130
Si11 -0.00096 0.00000 0.00074
Si12 0.00134 -0.00278 -0.00143
Ti1 -0.00122 -0.00156 -0.00298
Ti2 0.00159 -0.00595 -0.01152
Ti3 0.00615 -0.00087 0.00701
Ti4 -0.00099 -0.00861 0.00063
Se1 0.00200 0.00266 0.00105
Se2 0.00171 0.00105 0.00242
Se3 0.00002 -0.03125 0.00566
Se4 -0.00001 -0.00104 0.00059
Se5 0.00308 0.00237 0.00156
Se6 0.00030 -0.00149 0.00066
Se7 0.00020 -0.00024 -0.00072
Se8 0.00192 -0.00284 -0.00020
Se9 0.00011 0.00217 0.00205
Se10 0.00071 -0.00339 -0.00357
Se11 -0.00030 0.00080 0.00206
Se12 -0.00018 0.00037 0.00103
Se13 -0.00037 0.00160 -0.00016
Se14 0.00905 -0.00419 -0.00597
Se15 -0.00088 0.00076 0.00065
Se16 -0.00004 -0.00023 0.00063
Se17 -0.00001 -0.00052 -0.00014
Se18 0.00034 0.00004 0.00014
Se19 -0.00327 0.00467 0.00127
Se20 -0.00177 0.00131 -0.00132
Se21 0.00022 0.00181 0.00029
Se22 -0.00023 -0.00051 0.00064
Se23 0.00021 -0.00017 -0.00018
Se24 -0.00031 0.00034 0.00011
Se25 -0.00021 0.00046 -0.00044
Se26 0.00029 0.00087 -0.00070
Se27 -0.00044 -0.00178 -0.00266
Se28 0.00013 0.00188 0.00061
Se29 -0.00006 0.00045 -0.00194
Se30 -0.00006 -0.00086 0.00027
Se31 -0.01368 -0.01897 -0.00424
Se32 0.00059 0.00281 0.00068
Se33 -0.00036 -0.00042 -0.00018
Se34 0.00011 -0.00083 0.00087
Se35 -0.00006 -0.00027 0.00042
Se36 -0.00013 -0.00077 0.00027
Pb1 0.00566 0.05724 0.00681
Pb2 -0.00080 -0.00293 -0.00022
Pb3 -0.00016 -0.00443 0.00101
Pb4 -0.00009 0.00344 -0.00058

Pb1 moved by 0.00050 0.00148 0.01492; energy -262549.633793
Si1 0.00483 -0.01188 0.00586
Si2 -0.00089 -0.00325 0.00062
Si3 -0.00542 -0.00965 0.00207
Si4 0.00064 0.00080 0.00200
Si5 -0.00091 0.00034 0.00219
Si6 0.00046 0.00554 -0.01329
Si7 -0.00020 0.00097 0.00076
Si8 -0.00005 0.00126 0.00119
Si9 -0.00013 -0.00054 0.00031
Si10 0.00023 0.00029 0.00108
Si11 -0.00026 -0.00090 0.00186
Si12 0.00036 -0.00029 -0.00328
Ti1 0.00194 0.00253 0.00141
Ti2 0.00227 0.00653 0.00026
Ti3 0.00477 -0.00251 0.00403
Ti4 -0.00313 -0.00605 -0.00257
Se1 -0.00019 -0.00069 0.00005
Se2 -0.00094 -0.00258 -0.00020
Se3 0.00093 0.00189 0.00188
Se4 0.00094 0.00369 -0.00194
Se5 -0.00026 -0.00241 0.00128
Se6 0.00166 0.00326 -0.00051
Se7 0.00048 0.00336 -0.00211
Se8 -0.00148 0.00581 0.00925
Se9 0.00077 0.00043 -0.00076
Se10 0.00009 0.00483 0.00496
Se11 -0.00027 -0.00015 0.00002
Se12 -0.00010 -0.00085 -0.00121
Se13 0.00049 0.00017 0.00041
Se14 -0.00737 -0.00025 0.01447
Se15 -0.00099 -0.00083 -0.00101
Se16 -0.00046 0.00112 -0.00098
Se17 -0.00096 0.00011 -0.00143
Se18 0.00107 0.00064 -0.00118
Se19 -0.00355 0.00093 0.00630
Se20 -0.00056 0.00129 -0.00016
Se21 -0.00091 -0.00064 0.00119
Se22 -0.00013 -0.00133 -0.00017
Se23 0.00105 -0.00066 0.00119
Se24 -0.00060 -0.00039 0.00024
Se25 -0.00001 0.00053 -0.00049
Se26 0.00019 -0.00024 -0.00026
Se27 -0.00005 -0.00063 -0.00119
Se28 0.00000 0.00091 0.00040
Se29 -0.00005 0.00048 -0.00076
Se30 -0.00011 -0.00070 -0.00087
Se31 0.02886 0.00937 0.01833
Se32 0.00138 0.00143 0.00143
Se33 -0.00070 0.00075 -0.00054
Se34 -0.00007 -0.00008 -0.00054
Se35 -0.00069 -0.00009 -0.00104
Se36 0.00004 -0.00031 -0.00082
Pb1 -0.02177 -0.01204 -0.05034
Pb2 -0.00048 -0.00035 0.00179
Pb3 0.00052 0.00037 -0.00176
Pb4 -0.00030 0.00065 0.00259

Pb1 moved by -0.00050 -0.00148 -0.01492; energy -262549.633801
Si1 -0.00399 0.00897 -0.00544
Si2 0.00163 0.00476 -0.00203
Si3 0.00517 0.00914 0.00028
Si4 -0.00069 0.00158 -0.00278
Si5 -0.00014 -0.00057 -0.00204
Si6 -0.00059 -0.00463 0.01389
Si7 -0.00056 -0.00248 0.00067
Si8 -0.00077 0.00157 -0.00151
Si9 0.00018 -0.00183 0.00049
Si10 -0.00005 0.00016 -0.00345
Si11 0.00044 0.00000 -0.00252
Si12 0.00069 0.00052 0.00313
Ti1 -0.00086 -0.00134 -0.00156
Ti2 -0.00201 -0.00731 -0.00247
Ti3 -0.00498 0.00334 -0.00175
Ti4 0.00208 0.00484 0.00275
Se1 0.00041 0.00118 -0.00063
Se2 0.00051 0.00195 0.00057
Se3 -0.00048 -0.00092 -0.00136
Se4 -0.00073 -0.00469 0.00295
Se5 0.00011 0.00250 -0.00153
Se6 -0.00149 -0.00212 -0.00011
Se7 -0.00014 -0.00224 0.00123
Se8 0.00094 -0.00502 -0.00978
Se9 -0.00025 0.00139 0.00139
Se10 0.00030 -0.00445 -0.00633
Se11 -0.00007 0.00063 0.00060
Se12 -0.00015 -0.00011 0.00185
Se13 -0.00075 0.00129 -0.00095
Se14 0.00834 -0.00142 -0.01490
Se15 -0.00076 -0.00001 0.00071
Se16 0.00019 -0.00197 0.00249
Se17 0.00045 -0.00006 0.00122
Se18 -0.00043 -0.00058 0.00136
Se19 0.00417 0.00003 -0.00702
Se20 0.00032 -0.00180 0.00071
Se21 0.00038 -0.00118 -0.00183
Se22 -0.00020 0.00023 0.00102
Se23 -0.00073 0.00018 -0.00182
Se24 -0.00003 0.00034 -0.00043
Se25 -0.00018 0.00047 -0.00052
Se26 0.00009 0.00109 -0.00126
Se27 -0.00042 -0.00027 0.00068
Se28 0.00025 0.00003 -0.00106
Se29 0.00017 -0.00058 0.00100
Se30 -0.00028 0.00035 0.00229
Se31 -0.02761 -0.00921 -0.01797
Se32 0.00036 -0.00059 -0.00114
Se33 0.00022 0.00052 0.00067
Se34 0.00049 -0.00079 0.00175
Se35 0.00095 -0.00137 0.00158
Se36 -0.00019 -0.00080 0.00144
Pb1 0.02091 0.01150 0.04971
Pb2 -0.00057 -0.00010 -0.00272
Pb3 0.00052 0.00011 0.00269
Pb4 -0.00017 -0.00023 -0.00220

Pb2 moved by 0.01500 0.00000 0.00000; energy -262549.633794
Si1 0.00090 -0.00050 0.00066
Si2 -0.00540 0.00397 -0.00126
Si3 -0.00033 -0.00026 0.00127
Si4 0.00758 -0.00746 0.00662
Si5 0.01232 -0.00435 0.00197
Si6 -0.00076 -0.00004 0.00043
Si7 -0.00008 -0.00073 0.00104
Si8 -0.00078 0.00165 -0.00007
Si9 -0.00025 -0.00144 0.00077
Si10 0.00044 0.00100 -0.00111
Si11 0.00184 0.00213 0.00156
Si12 0.00021 0.00007 0.00025
Ti1 -0.00820 -0.00432 0.00641
Ti2 0.00143 -0.00083 -0.00025
Ti3 -0.00531 -0.00232 -0.00061
Ti4 0.00368 -0.00278 -0.00076
Se1 -0.00024 0.00015 -0.00083
Se2 -0.00106 -0.00078 -0.00172
Se3 0.00041 0.00056 -0.00027
Se4 0.00011 -0.00075 0.00036
Se5 0.00018 0.00094 -0.00058
Se6 -0.00004 0.00052 -0.00029
Se7 0.00034 -0.00094 0.00046
Se8 -0.00014 0.00011 -0.00053
Se9 -0.00078 -0.00253 -0.00470
Se10 0.00037 0.00029 -0.00057
Se11 -0.00121 0.00229 0.00002
Se12 -0.00189 0.00253 -0.00051
Se13 -0.00016 0.00084 -0.00040
Se14 0.00024 -0.00065 -0.00006
Se15 0.01229 -0.00363 -0.01027
Se16 0.00084 -0.00305 0.00078
Se17 -0.00012 -0.00038 0.00006
Se18 0.00061 0.00115 -0.00197
Se19 0.00059 0.00089 0.00040
Se20 -0.00145 0.00389 -0.00132
Se21 -0.00031 -0.00069 -0.00044
Se22 0.00015 -0.00085 0.00044
Se23 0.00021 0.00001 -0.00013
Se24 -0.00023 0.00019 -0.00021
Se25 -0.00005 0.00053 -0.00054
Se26 0.00016 0.00052 -0.00083
Se27 -0.00085 -0.00035 -0.00045
Se28 0.00020 0.00049 -0.00045
Se29 0.00118 0.00210 -0.00146
Se30 -0.00063 -0.00046 0.00050
Se31 0.00027 -0.00002 0.00006
Se32 0.00071 0.00035 0.00005
Se33 0.00084 -0.00060 0.00017
Se34 0.00020 -0.00055 0.00064
Se35 0.03251 0.01228 0.02052
Se36 -0.00011 -0.00082 0.00016
Pb1 0.00035 0.00005 -0.00018
Pb2 -0.05097 0.00157 -0.01350
Pb3 0.00068 0.00011 0.00051
Pb4 -0.00052 0.00090 0.00014

Pb2 moved by -0.01500 0.00000 0.00000; energy -262549.633796
Si1 -0.00009 -0.00233 -0.00033
Si2 0.00620 -0.00241 -0.00015
Si3 0.00015 -0.00020 0.00111
Si4 -0.00779 0.01001 -0.00759
Si5 -0.01345 0.00419 -0.00165
Si6 0.00057 0.00094 0.00022
Si7 -0.00069 -0.00080 0.00039
Si8 -0.00004 0.00119 -0.00027
Si9 0.00030 -0.00092 0.00002
Si10 -0.00027 -0.00055 -0.00129
Si11 -0.00167 -0.00305 -0.00221
Si12 0.00084 0.00017 -0.00039
Ti1 0.00925 0.00542 -0.00666
Ti2 -0.00123 0.00002 -0.00204
Ti3 0.00509 0.00312 0.00287
Ti4 -0.00472 0.00156 0.00094
Se1 0.00048 0.00037 0.00028
Se2 0.00066 0.00015 0.00212
Se3 0.00006 0.00035 0.00078
Se4 0.00008 -0.00026 0.00065
Se5 -0.00030 -0.00083 0.00035
Se6 0.00018 0.00059 -0.00033
Se7 -0.00001 0.00203 -0.00132
Se8 -0.00028 0.00076 -0.00068
Se9 0.00140 0.00429 0.00539
Se10 0.00001 0.00005 -0.00084
Se11 0.00089 -0.00178 0.00060
Se12 0.00166 -0.00355 0.00115
Se13 -0.00010 0.00062 -0.00015
Se14 0.00024 -0.00063 -0.00007
Se15 -0.01467 0.00336 0.01051
Se16 -0.00108 0.00220 0.00072
Se17 -0.00039 0.00043 -0.00027
Se18 0.00000 -0.00116 0.00221
Se19 -0.00016 -0.00022 -0.00079
Se20 0.00121 -0.00434 0.00183
Se21 -0.00021 -0.00113 -0.00021
Se22 -0.00048 -0.00025 0.00042
Se23 0.00013 -0.00050 -0.00051
Se24 -0.00040 -0.00025 0.00003
Se25 -0.00014 0.00049 -0.00048
Se26 0.00011 0.00034 -0.00069
Se27 0.00038 -0.00054 -0.00005
Se28 0.00005 0.00046 -0.00020
Se29 -0.00111 -0.00228 0.00176
Se30 0.00025 0.00012 0.00093
Se31 0.00023 -0.00002 0.00015
Se32 0.00103 0.00049 0.00024
Se33 -0.00132 0.00189 -0.00004
Se34 0.00022 -0.00031 0.00057
Se35 -0.03437 -0.01438 -0.02127
Se36 -0.00003 -0.00029 0.00047
Pb1 0.00012 -0.00049 -0.00021
Pb2 0.05277 -0.00200 0.01331
Pb3 0.00037 0.00037 0.00043
Pb4 0.00006 -0.00050 0.00026

Pb2 moved by 0.00060 0.01499 -0.00001; energy -262549.633773
Si1 0.00066 -0.00123 -0.00029
Si2 -0.00087 0.00080 -0.00193
Si3 -0.00018 0.00078 0.00118
Si4 -0.00073 -0.01115 0.00019
Si5 0.00874 0.00234 -0.00104
Si6 -0.00047 0.00105 0.00099
Si7 -0.00051 -0.00143 0.00163
Si8 -0.00033 0.00220 0.00000
Si9 -0.00008 -0.00223 0.00067
Si10 -0.00004 0.00332 -0.00078
Si11 0.00038 0.00443 0.00342
Si12 0.00125 -0.00070 -0.00064
Ti1 -0.00085 0.00516 0.01024
Ti2 0.00131 0.00211 0.00189
Ti3 -0.00483 0.00423 -0.00226
Ti4 0.00046 -0.00241 -0.00621
Se1 -0.00213 -0.00125 -0.00209
Se2 -0.00228 -0.00345 -0.00049
Se3 0.00045 -0.00097 -0.00115
Se4 0.00005 -0.00010 0.00087
Se5 0.00049 -0.00025 -0.00197
Se6 -0.00002 0.00046 -0.00025
Se7 0.00015 0.00041 -0.00033
Se8 -0.00033 0.00012 -0.00042
Se9 0.00185 0.03155 -0.00137
Se10 0.00029 -0.00060 -0.00123
Se11 -0.00225 -0.00072 -0.00213
Se12 -0.00028 0.00214 0.00304
Se13 -0.00041 0.00124 -0.00035
Se14 0.00021 -0.00157 -0.00079
Se15 -0.01115 0.00518 0.00702
Se16 -0.00153 0.00241 -0.00118
Se17 -0.00010 -0.00107 0.00004
Se18 -0.00016 0.00158 -0.00045
Se19 0.00102 -0.00100 0.00164
Se20 -0.00020 -0.00040 -0.00094
Se21 -0.00068 0.00033 0.00156
Se22 -0.00013 -0.00057 0.00016
Se23 0.00108 -0.00034 0.00129
Se24 -0.00019 0.00020 -0.00026
Se25 -0.00008 0.00036 -0.00087
Se26 0.00020 0.00088 -0.00103
Se27 -0.00069 -0.00303 -0.00024
Se28 -0.00003 0.00107 -0.00010
Se29 0.00224 0.00087 -0.00089
Se30 -0.00005 -0.00199 -0.00019
Se31 0.00040 -0.00049 -0.00003
Se32 0.00082 0.00144 0.00074
Se33 0.00157 -0.00214 0.00008
Se34 -0.00007 -0.00108 0.00054
Se35 0.00831 0.01416 0.00304
Se36 0.00000 -0.00106 0.00005
Pb1 0.00031 0.00249 -0.00058
Pb2 -0.00080 -0.05489 -0.00875
Pb3 0.00040 -0.00210 0.00109
Pb4 -0.00019 0.00490 -0.00015

Pb2 moved by -0.00060 -0.01499 0.00001; energy -262549.633789
Si1 0.00015 -0.00165 0.00062
Si2 0.00167 0.00063 0.00052
Si3 0.00000 -0.00125 0.00122
Si4 0.00067 0.01331 -0.00099
Si5 -0.00968 -0.00256 0.00121
Si6 0.00028 -0.00015 -0.00030
Si7 -0.00025 -0.00009 -0.00021
Si8 -0.00049 0.00065 -0.00035
Si9 0.00014 -0.00014 0.00015
Si10 0.00022 -0.00289 -0.00163
Si11 -0.00020 -0.00539 -0.00411
Si12 -0.00021 0.00094 0.00051
Ti1 0.00186 -0.00398 -0.01041
Ti2 -0.00110 -0.00289 -0.00416
Ti3 0.00467 -0.00344 0.00458
Ti4 -0.00155 0.00123 0.00645
Se1 0.00237 0.00174 0.00151
Se2 0.00186 0.00282 0.00089
Se3 0.00003 0.00186 0.00165
Se4 0.00015 -0.00088 0.00013
Se5 -0.00060 0.00036 0.00172
Se6 0.00017 0.00066 -0.00038
Se7 0.00019 0.00073 -0.00055
Se8 -0.00010 0.00076 -0.00080
Se9 -0.00089 -0.02796 0.00225
Se10 0.00009 0.00095 -0.00020
Se11 0.00188 0.00122 0.00274
Se12 0.00003 -0.00304 -0.00234
Se13 0.00013 0.00023 -0.00021
Se14 0.00027 0.00028 0.00065
Se15 0.00915 -0.00591 -0.00710
Se16 0.00125 -0.00316 0.00267
Se17 -0.00040 0.00112 -0.00024
Se18 0.00079 -0.00150 0.00064
Se19 -0.00060 0.00165 -0.00203
Se20 -0.00003 -0.00011 0.00152
Se21 0.00016 -0.00216 -0.00222
Se22 -0.00020 -0.00053 0.00071
Se23 -0.00074 -0.00017 -0.00194
Se24 -0.00044 -0.00024 0.00007
Se25 -0.00012 0.00065 -0.00014
Se26 0.00007 -0.00001 -0.00049
Se27 0.00021 0.00215 -0.00027
Se28 0.00028 -0.00013 -0.00057
Se29 -0.00228 -0.00113 0.00127
Se30 -0.00034 0.00168 0.00163
Se31 0.00010 0.00045 0.00022
Se32 0.00093 -0.00061 -0.00047
Se33 -0.00206 0.00343 0.00006
Se34 0.00049 0.00022 0.00068
Se35 -0.00818 -0.01548 -0.00255
Se36 -0.00015 -0.00005 0.00059
Pb1 0.00015 -0.00292 0.00021
Pb2 -0.00020 0.05262 0.00719
Pb3 0.00065 0.00258 -0.00013
Pb4 -0.00027 -0.00451 0.00053

Pb2 moved by 0.00050 0.00148 0.01492; energy -262549.633818
Si1 -0.00083 -0.00540 0.00156
Si2 0.00443 -0.00941 0.00415
Si3 0.00058 -0.00039 0.00345
Si4 -0.00514 -0.01002 0.00017
Si5 0.00050 0.00610 -0.01374
Si6 -0.00041 0.00115 0.00255
Si7 -0.00030 -0.00095 0.00213
Si8 -0.00006 0.00366 -0.00048
Si9 0.00049 -0.00101 0.00254
Si10 -0.00008 0.00099 -0.00188
Si11 -0.00003 -0.00251 -0.00574
Si12 0.00027 -0.00009 0.00180
Ti1 0.00356 0.00745 0.00270
Ti2 0.00134 0.00146 0.00086
Ti3 -0.00036 -0.00371 0.00101
Ti4 0.00194 -0.00182 0.00307
Se1 -0.00101 -0.00135 -0.00072
Se2 -0.00094 -0.00149 0.00039
Se3 0.00089 -0.00001 -0.00091
Se4 0.00072 0.00228 -0.00127
Se5 -0.00015 -0.00037 -0.00088
Se6 0.00075 0.00113 -0.00154
Se7 0.00114 0.00461 -0.00298
Se8 -0.00056 0.00194 -0.00242
Se9 0.00083 0.00454 0.00170
Se10 0.00024 -0.00043 -0.00224
Se11 -0.00016 -0.00263 0.00093
Se12 -0.00052 0.00365 0.00658
Se13 -0.00088 0.00095 -0.00158
Se14 -0.00002 -0.00104 -0.00100
Se15 -0.01157 0.00115 0.01788
Se16 -0.00119 0.00441 0.00769
Se17 0.00052 -0.00054 0.00120
Se18 0.00179 0.00270 0.00010
Se19 0.00019 0.00192 -0.00084
Se20 -0.00086 0.00196 0.00103
Se21 0.00023 -0.00116 -0.00149
Se22 -0.00021 -0.00075 0.00012
Se23 -0.00039 0.00009 -0.00108
Se24 -0.00016 0.00037 -0.00086
Se25 -0.00020 -0.00032 -0.00103
Se26 -0.00021 0.00073 -0.00192
Se27 -0.00039 0.00014 0.00079
Se28 0.00018 0.00004 -0.00191
Se29 -0.00253 -0.00337 0.00631
Se30 -0.00034 0.00052 0.00136
Se31 -0.00052 0.00039 -0.00130
Se32 0.00073 0.00011 -0.00052
Se33 -0.00070 0.00262 0.00109
Se34 0.00039 -0.00144 0.00148
Se35 0.02372 0.00656 0.01653
Se36 -0.00042 -0.00095 0.00084
Pb1 0.00009 -0.00019 0.00205
Pb2 -0.01472 -0.01306 -0.04668
Pb3 0.00056 0.00060 0.00294
Pb4 -0.00023 0.00016 -0.00201

Pb2 moved by -0.00050 -0.00148 -0.01492; energy -262549.633833
Si1 0.00166 0.00258 -0.00124
Si2 -0.00370 0.01101 -0.00565
Si3 -0.00077 -0.00007 -0.00107
Si4 0.00515 0.01242 -0.00092
Si5 -0.00159 -0.00632 0.01394
Si6 0.00022 -0.00025 -0.00190
Si7 -0.00046 -0.00058 -0.00071
Si8 -0.00076 -0.00085 0.00014
Si9 -0.00044 -0.00136 -0.00176
Si10 0.00026 -0.00054 -0.00051
Si11 0.00022 0.00161 0.00511
Si12 0.00079 0.00032 -0.00195
Ti1 -0.00254 -0.00628 -0.00292
Ti2 -0.00113 -0.00227 -0.00315
Ti3 0.00010 0.00452 0.00123
Ti4 -0.00297 0.00059 -0.00292
Se1 0.00125 0.00184 0.00017
Se2 0.00053 0.00086 0.00001
Se3 -0.00042 0.00091 0.00143
Se4 -0.00053 -0.00332 0.00231
Se5 0.00003 0.00048 0.00065
Se6 -0.00062 -0.00003 0.00093
Se7 -0.00081 -0.00354 0.00213
Se8 0.00014 -0.00108 0.00121
Se9 -0.00028 -0.00278 -0.00110
Se10 0.00015 0.00078 0.00083
Se11 -0.00017 0.00314 -0.00030
Se12 0.00026 -0.00463 -0.00597
Se13 0.00061 0.00052 0.00104
Se14 0.00050 -0.00023 0.00087
Se15 0.00919 -0.00151 -0.01766
Se16 0.00100 -0.00515 -0.00668
Se17 -0.00103 0.00058 -0.00141
Se18 -0.00119 -0.00267 0.00008
Se19 0.00024 -0.00125 0.00046
Se20 0.00064 -0.00250 -0.00039
Se21 -0.00075 -0.00065 0.00085
Se22 -0.00012 -0.00033 0.00075
Se23 0.00073 -0.00059 0.00047
Se24 -0.00046 -0.00042 0.00068
Se25 0.00001 0.00134 0.00003
Se26 0.00048 0.00013 0.00041
Se27 -0.00007 -0.00103 -0.00129
Se28 0.00007 0.00091 0.00126
Se29 0.00253 0.00311 -0.00595
Se30 -0.00005 -0.00085 0.00006
Se31 0.00103 -0.00044 0.00151
Se32 0.00101 0.00073 0.00081
Se33 0.00023 -0.00135 -0.00096
Se34 0.00003 0.00058 -0.00027
Se35 -0.02416 -0.00815 -0.01618
Se36 0.00028 -0.00016 -0.00022
Pb1 0.00037 -0.00024 -0.00244
Pb2 0.01506 0.01233 0.04580
Pb3 0.00049 -0.00014 -0.00200
Pb4 -0.00024 0.00025 0.00241
```

The force constants are Φ(iα, jβ) = −ΔF(jβ)/Δu(iα), with the forces at rest taken off. In the first cell the force on Si1 changes by -0.21318 eV/Å along its shift, so its spring that way is 0.21318/0.015 = 14.212 eV/Å² from this one sense. The two senses are averaged, and symmetry supplies the other atoms.

An exact Φ is symmetric, and each row sums to zero over the atoms, since moving the whole crystal costs nothing. The raw one is asymmetric by 0.00034 eV/Å² in root mean square and 0.0044 at most, and its sums miss zero by up to 0.00057. Both faults were taken out. That repair, weighted by the masses and applied to a mode's eigenvector, measures the mode's noise, which is taken as no less than the root-mean-square asymmetry divided by the mode's mean mass, weighted by the squared displacements. For the lowest mode its size is 5.52e-06 eV/Å²/amu, which is worth 521.47 × √5.52e-06 = 1.2 cm⁻¹. A mode whose frequency is under its own noise can't be told from zero.

Each site's own block of Φ gives the springs that hold it when all other atoms stand still, and the frequencies at which it would rattle alone:

| Site | Atoms | Principal springs (eV/Å²) | Lone frequencies (cm⁻¹) |
| --- | --- | --- | --- |
| Si1 | 2 | 12.64 15.30 18.24 | 350 385 420 |
| Si2 | 2 | 13.07 15.11 18.20 | 356 382 420 |
| Si3 | 2 | 11.59 14.76 19.48 | 335 378 434 |
| Si4 | 2 | 11.21 14.97 19.24 | 329 381 432 |
| Si5 | 2 | 13.11 13.76 16.02 | 356 365 394 |
| Si6 | 2 | 13.30 13.80 15.94 | 359 365 393 |
| Ti1 | 2 | 6.17 9.38 12.04 | 187 231 262 |
| Ti2 | 2 | 6.14 9.18 12.19 | 187 228 263 |
| Se1 | 2 | 2.27 7.03 10.92 | 88 156 194 |
| Se2 | 2 | 2.97 6.94 11.16 | 101 155 196 |
| Se3 | 2 | 3.57 6.66 11.97 | 111 151 203 |
| Se4 | 2 | 2.09 9.79 16.19 | 85 184 236 |
| Se5 | 2 | 4.45 6.93 13.28 | 124 155 214 |
| Se6 | 2 | 2.16 12.26 13.07 | 86 205 212 |
| Se7 | 2 | 2.15 10.13 16.27 | 86 187 237 |
| Se8 | 2 | 3.13 10.11 12.87 | 104 187 211 |
| Se9 | 2 | 3.20 7.23 12.21 | 105 158 205 |
| Se10 | 2 | 2.54 11.53 13.15 | 94 199 213 |
| Se11 | 2 | 5.14 6.52 13.34 | 133 150 214 |
| Se12 | 2 | 2.42 11.45 12.70 | 91 199 209 |
| Se13 | 2 | 1.28 5.56 14.77 | 66 138 226 |
| Se14 | 2 | 4.79 5.47 11.63 | 128 137 200 |
| Se15 | 2 | 4.95 5.58 11.36 | 130 139 198 |
| Se16 | 2 | 2.65 10.07 13.19 | 96 186 213 |
| Se17 | 2 | 1.58 6.10 14.84 | 74 145 226 |
| Se18 | 2 | 2.28 11.97 13.31 | 89 203 214 |
| Pb1 | 2 | 2.24 3.64 5.03 | 54 69 81 |
| Pb2 | 2 | 2.17 3.66 4.24 | 53 69 75 |

### The modes

Dividing Φ by the square roots of the two masses gives the dynamical matrix, whose eigenvalues are the squared frequencies. Three are the crystal's rigid translations, which leaves 165 optical modes. The matrix was first split by the point group's representations, so that each mode has a label however close two frequencies lie. By symmetry the optical modes are 84Ag, allowed in Raman spectra alone; 81Au, allowed in infrared spectra alone.

For the highest mode the eigenvalue is 0.8622 eV/Å²/amu, and 521.47 × √0.8622 = 484.2 cm⁻¹. These are transverse frequencies, without the field of a long polar wave. The number of atoms that take part is the inverse of the sum of the squares of their shares of the kinetic energy.

| Mode | cm⁻¹ | THz | Symmetry | Allowed in | Atoms taking part | Kinetic energy and motion |
| --- | --- | --- | --- | --- | --- | --- |
| 1 | 13.1 | 0.39 | Ag | Raman | 32.6 | Se 64%, Pb 24% |
| 2 | 23.9 | 0.72 | Ag | Raman | 20.6 | Se 53%, Pb 38% |
| 3 | 24.6 | 0.74 | Au | infrared | 30.9 | Se 69%, Pb 20% |
| 4 | 25.9 | 0.78 | Ag | Raman | 17.8 | Se 51%, Pb 43% |
| 5 | 29.1 | 0.87 | Ag | Raman | 31.1 | Se 72%, Pb 15% |
| 6 | 31.9 | 0.96 | Au | infrared | 9.8 | Pb 61%, Se 36% |
| 7 | 32.2 | 0.96 | Au | infrared | 35.6 | Se 74% |
| 8 | 32.7 | 0.98 | Ag | Raman | 20.0 | Se 52%, Pb 40% |
| 9 | 34.3 | 1.03 | Ag | Raman | 9.6 | Pb 60%, Se 35% |
| 10 | 35.7 | 1.07 | Au | infrared | 12.7 | Pb 49%, Se 47% |
| 11 | 37.7 | 1.13 | Au | infrared | 8.5 | Pb 68%, Se 29% |
| 12 | 38.9 | 1.16 | Ag | Raman | 10.5 | Se 48%, Pb 45% |
| 13 | 40.3 | 1.21 | Au | infrared | 10.3 | Pb 60%, Se 34% |
| 14 | 41.2 | 1.24 | Ag | Raman | 11.2 | Pb 56%, Se 37% |
| 15 | 43.3 | 1.30 | Ag | Raman | 18.3 | Se 55%, Pb 36% |
| 16 | 50.5 | 1.51 | Au | infrared | 11.1 | Se 83% |
| 17 | 51.2 | 1.53 | Ag | Raman | 17.7 | Se 83% |
| 18 | 54.9 | 1.64 | Au | infrared | 24.9 | Se 68%, Pb 26% |
| 19 | 56.0 | 1.68 | Ag | Raman | 16.8 | Se 55%, Pb 41% |
| 20 | 57.0 | 1.71 | Ag | Raman | 21.1 | Se 78%, Pb 15% |
| 21 | 57.4 | 1.72 | Au | infrared | 19.4 | Se 73%, Pb 20% |
| 22 | 57.8 | 1.73 | Au | infrared | 23.5 | Se 59%, Pb 32% |
| 23 | 59.7 | 1.79 | Ag | Raman | 34.0 | Se 78% |
| 24 | 60.3 | 1.81 | Ag | Raman | 22.4 | Se 79% |
| 25 | 60.7 | 1.82 | Au | infrared | 17.9 | Se 87% |
| 26 | 60.9 | 1.83 | Au | infrared | 24.9 | Se 77% |
| 27 | 62.7 | 1.88 | Ag | Raman | 24.4 | Se 91% |
| 28 | 63.2 | 1.90 | Au | infrared | 17.2 | Se 84% |
| 29 | 64.2 | 1.92 | Ag | Raman | 18.1 | Se 78% |
| 30 | 64.8 | 1.94 | Au | infrared | 31.1 | Se 84% |
| 31 | 66.3 | 1.99 | Ag | Raman | 26.4 | Se 81% |
| 32 | 69.1 | 2.07 | Au | infrared | 32.2 | Se 71% |
| 33 | 70.4 | 2.11 | Ag | Raman | 30.2 | Se 77% |
| 34 | 72.8 | 2.18 | Au | infrared | 23.7 | Se 86% |
| 35 | 73.9 | 2.22 | Ag | Raman | 26.8 | Se 88% |
| 36 | 75.8 | 2.27 | Ag | Raman | 30.8 | Se 79% |
| 37 | 76.9 | 2.30 | Au | infrared | 34.6 | Se 75%, Pb 15% |
| 38 | 79.6 | 2.39 | Au | infrared | 27.5 | Se 87% |
| 39 | 79.9 | 2.39 | Ag | Raman | 28.2 | Se 73% |
| 40 | 80.9 | 2.42 | Ag | Raman | 24.3 | Se 91% |
| 41 | 82.0 | 2.46 | Au | infrared | 28.6 | Se 80% |
| 42 | 86.4 | 2.59 | Ag | Raman | 18.4 | Se 92% |
| 43 | 86.6 | 2.60 | Au | infrared | 24.5 | Se 90% |
| 44 | 87.1 | 2.61 | Au | infrared | 27.2 | Se 85% |
| 45 | 88.3 | 2.65 | Ag | Raman | 26.7 | Se 85% |
| 46 | 94.4 | 2.83 | Au | infrared | 26.4 | Se 85% |
| 47 | 95.2 | 2.85 | Ag | Raman | 26.7 | Se 89% |
| 48 | 96.6 | 2.90 | Ag | Raman | 20.5 | Se 92% |
| 49 | 96.8 | 2.90 | Au | infrared | 22.8 | Se 89% |
| 50 | 99.1 | 2.97 | Au | infrared | 25.4 | Se 87% |
| 51 | 99.5 | 2.98 | Ag | Raman | 16.1 | Se 87% |
| 52 | 100.9 | 3.03 | Au | infrared | 31.4 | Se 84% |
| 53 | 101.1 | 3.03 | Ag | Raman | 28.2 | Se 83% |
| 54 | 105.8 | 3.17 | Au | infrared | 28.9 | Se 85% |
| 55 | 107.2 | 3.21 | Ag | Raman | 33.2 | Se 83% |
| 56 | 107.9 | 3.24 | Ag | Raman | 31.5 | Se 80% |
| 57 | 108.4 | 3.25 | Au | infrared | 36.8 | Se 79% |
| 58 | 109.9 | 3.29 | Au | infrared | 24.4 | Se 88% |
| 59 | 110.4 | 3.31 | Ag | Raman | 21.0 | Se 83% |
| 60 | 111.5 | 3.34 | Ag | Raman | 24.7 | Se 87% |
| 61 | 112.5 | 3.37 | Au | infrared | 32.3 | Se 85% |
| 62 | 115.8 | 3.47 | Ag | Raman | 20.7 | Se 85% |
| 63 | 115.9 | 3.48 | Au | infrared | 20.7 | Se 85% |
| 64 | 117.5 | 3.52 | Ag | Raman | 23.4 | Se 78%, Ti 15% |
| 65 | 119.0 | 3.57 | Au | infrared | 19.3 | Se 83% |
| 66 | 120.2 | 3.60 | Au | infrared | 33.1 | Se 84% |
| 67 | 121.5 | 3.64 | Ag | Raman | 32.0 | Se 86% |
| 68 | 122.6 | 3.68 | Au | infrared | 21.3 | Se 90% |
| 69 | 123.6 | 3.70 | Ag | Raman | 13.3 | Se 93% |
| 70 | 128.9 | 3.86 | Ag | Raman | 31.2 | Se 89% |
| 71 | 129.1 | 3.87 | Au | infrared | 25.4 | Se 88% |
| 72 | 131.3 | 3.94 | Au | infrared | 27.5 | Se 88% |
| 73 | 131.5 | 3.94 | Ag | Raman | 23.6 | Se 89% |
| 74 | 133.6 | 4.01 | Au | infrared | 16.4 | Se 87% |
| 75 | 134.1 | 4.02 | Ag | Raman | 14.4 | Se 89% |
| 76 | 135.1 | 4.05 | Au | infrared | 23.2 | Se 88% |
| 77 | 135.6 | 4.07 | Ag | Raman | 24.4 | Se 87% |
| 78 | 138.1 | 4.14 | Ag | Raman | 28.9 | Se 86% |
| 79 | 139.0 | 4.17 | Au | infrared | 25.0 | Se 86% |
| 80 | 141.7 | 4.25 | Ag | Raman | 33.9 | Se 84% |
| 81 | 142.3 | 4.27 | Au | infrared | 38.7 | Se 85% |
| 82 | 144.0 | 4.32 | Ag | Raman | 18.4 | Se 84% |
| 83 | 144.6 | 4.34 | Au | infrared | 22.3 | Se 85% |
| 84 | 145.5 | 4.36 | Au | infrared | 22.2 | Se 89% |
| 85 | 146.6 | 4.40 | Ag | Raman | 23.5 | Se 89% |
| 86 | 150.2 | 4.50 | Au | infrared | 17.2 | Se 93% |
| 87 | 150.3 | 4.51 | Ag | Raman | 18.5 | Se 93% |
| 88 | 155.3 | 4.66 | Ag | Raman | 19.3 | Se 93% |
| 89 | 155.5 | 4.66 | Au | infrared | 17.4 | Se 93% |
| 90 | 158.6 | 4.75 | Ag | Raman | 12.7 | Se 88% |
| 91 | 158.9 | 4.76 | Au | infrared | 12.0 | Se 87% |
| 92 | 160.9 | 4.82 | Au | infrared | 27.5 | Se 87% |
| 93 | 161.1 | 4.83 | Ag | Raman | 20.9 | Se 88% |
| 94 | 166.0 | 4.98 | Ag | Raman | 17.3 | Se 86% |
| 95 | 166.1 | 4.98 | Au | infrared | 9.4 | Se 86% |
| 96 | 167.8 | 5.03 | Au | infrared | 31.7 | Se 87% |
| 97 | 168.2 | 5.04 | Ag | Raman | 28.3 | Se 88% |
| 98 | 173.0 | 5.19 | Au | infrared | 25.7 | Se 86% |
| 99 | 173.5 | 5.20 | Ag | Raman | 26.9 | Se 86% |
| 100 | 175.7 | 5.27 | Ag | Raman | 20.0 | Se 74%, Ti 23% |
| 101 | 175.8 | 5.27 | Au | infrared | 20.4 | Se 74%, Ti 23% |
| 102 | 177.8 | 5.33 | Au | infrared | 17.5 | Se 87% |
| 103 | 178.5 | 5.35 | Ag | Raman | 18.3 | Se 87% |
| 104 | 191.9 | 5.75 | Au | infrared | 9.9 | Se 91% |
| 105 | 192.4 | 5.77 | Ag | Raman | 12.5 | Se 84% |
| 106 | 198.2 | 5.94 | Ag | Raman | 22.1 | Se 75%, Ti 24% |
| 107 | 199.2 | 5.97 | Au | infrared | 16.6 | Se 71%, Ti 28% |
| 108 | 202.3 | 6.06 | Ag | Raman | 23.6 | Se 94% |
| 109 | 202.9 | 6.08 | Au | infrared | 24.9 | Se 93% |
| 110 | 205.6 | 6.16 | Au | infrared | 18.7 | Se 76%, Ti 23% |
| 111 | 207.0 | 6.20 | Ag | Raman | 19.9 | Se 75%, Ti 24% |
| 112 | 216.6 | 6.49 | Au | infrared | 21.6 | Se 94% |
| 113 | 218.0 | 6.53 | Ag | Raman | 22.7 | Se 93% |
| 114 | 221.1 | 6.63 | Au | infrared | 17.4 | Se 92% |
| 115 | 221.3 | 6.63 | Ag | Raman | 21.1 | Se 91% |
| 116 | 223.2 | 6.69 | Ag | Raman | 27.0 | Se 73%, Ti 27% |
| 117 | 224.2 | 6.72 | Au | infrared | 23.5 | Se 77%, Ti 22% |
| 118 | 225.7 | 6.77 | Au | infrared | 29.9 | Se 91% |
| 119 | 225.7 | 6.77 | Ag | Raman | 29.0 | Se 88% |
| 120 | 229.2 | 6.87 | Ag | Raman | 12.7 | Se 52%, Ti 47% |
| 121 | 231.6 | 6.94 | Au | infrared | 10.5 | Ti 56%, Se 43% |
| 122 | 237.9 | 7.13 | Ag | Raman | 8.7 | Se 99% |
| 123 | 238.2 | 7.14 | Au | infrared | 8.6 | Se 99% |
| 124 | 248.7 | 7.46 | Ag | Raman | 7.8 | Ti 69%, Se 30% |
| 125 | 249.5 | 7.48 | Au | infrared | 7.6 | Ti 70%, Se 28% |
| 126 | 307.6 | 9.22 | Ag | Raman | 5.8 | Ti 80%, Se 18% |
| 127 | 308.3 | 9.24 | Au | infrared | 5.9 | Ti 81%, Se 18% |
| 128 | 315.6 | 9.46 | Ag | Raman | 7.0 | Ti 70%, Se 26% |
| 129 | 317.4 | 9.52 | Au | infrared | 7.3 | Ti 70%, Se 27% |
| 130 | 345.3 | 10.35 | Ag | Raman | 12.9 | Si 75%, Se 25%; stretches Si–Se |
| 131 | 345.8 | 10.37 | Au | infrared | 12.5 | Si 75%, Se 25%; stretches Si–Se |
| 132 | 350.6 | 10.51 | Au | infrared | 10.2 | Si 76%, Se 24%; stretches Si–Se |
| 133 | 351.2 | 10.53 | Ag | Raman | 10.1 | Si 75%, Se 24%; stretches Si–Se |
| 134 | 361.3 | 10.83 | Ag | Raman | 9.6 | Si 82%, Se 18%; stretches Si–Se |
| 135 | 361.6 | 10.84 | Au | infrared | 9.8 | Si 82%, Se 18%; stretches Si–Se |
| 136 | 374.9 | 11.24 | Ag | Raman | 14.8 | Si 78%, Se 21%; stretches Si–Se |
| 137 | 376.9 | 11.30 | Au | infrared | 13.0 | Si 77%, Se 21%; stretches Si–Se |
| 138 | 385.4 | 11.55 | Au | infrared | 11.1 | Si 80%, Se 20%; stretches Si–Se |
| 139 | 390.1 | 11.69 | Ag | Raman | 11.3 | Si 80%, Se 19%; stretches Si–Se |
| 140 | 396.7 | 11.89 | Au | infrared | 4.5 | Si 80%, Se 18%; stretches Si–Se |
| 141 | 397.6 | 11.92 | Ag | Raman | 6.8 | Si 80%, Se 18%; stretches Si–Se |
| 142 | 398.2 | 11.94 | Au | infrared | 4.6 | Si 79%, Se 18%; stretches Si–Se |
| 143 | 399.5 | 11.98 | Ag | Raman | 12.7 | Si 81%, Se 17%; stretches Si–Se |
| 144 | 403.6 | 12.10 | Au | infrared | 13.3 | Si 83%, Se 17%; stretches Si–Se |
| 145 | 404.0 | 12.11 | Ag | Raman | 11.1 | Si 82%, Se 17%; stretches Si–Se |
| 146 | 404.9 | 12.14 | Au | infrared | 12.2 | Si 83%, Se 16%; stretches Si–Se |
| 147 | 406.0 | 12.17 | Ag | Raman | 12.3 | Si 80%, Se 19%; stretches Si–Se |
| 148 | 408.1 | 12.23 | Au | infrared | 9.6 | Si 82%, Se 17%; stretches Si–Se |
| 149 | 408.1 | 12.23 | Ag | Raman | 8.8 | Si 84%, Se 16%; stretches Si–Se |
| 150 | 417.8 | 12.53 | Au | infrared | 13.9 | Si 81%, Se 17%; stretches Si–Se |
| 151 | 420.1 | 12.59 | Ag | Raman | 13.7 | Si 82%, Se 17%; stretches Si–Se |
| 152 | 425.3 | 12.75 | Au | infrared | 12.4 | Si 84%, Se 16%; stretches Si–Se |
| 153 | 428.1 | 12.83 | Ag | Raman | 10.0 | Si 84%, Se 16%; stretches Si–Se |
| 154 | 433.2 | 12.99 | Ag | Raman | 13.4 | Si 84%, Se 16%; stretches Si–Se |
| 155 | 433.5 | 13.00 | Au | infrared | 9.4 | Si 84%; stretches Si–Se |
| 156 | 434.0 | 13.01 | Au | infrared | 10.4 | Si 85%, Se 15%; stretches Si–Se |
| 157 | 436.0 | 13.07 | Ag | Raman | 10.3 | Si 85%; stretches Si–Se |
| 158 | 473.0 | 14.18 | Au | infrared | 11.7 | Si 83%, Se 17%; stretches Si–Se |
| 159 | 474.0 | 14.21 | Ag | Raman | 6.8 | Si 87%; stretches Si–Se |
| 160 | 475.2 | 14.24 | Au | infrared | 6.4 | Si 87%; stretches Si–Se |
| 161 | 475.7 | 14.26 | Ag | Raman | 8.9 | Si 84%, Se 16%; stretches Si–Se |
| 162 | 479.7 | 14.38 | Ag | Raman | 10.3 | Si 83%, Se 17%; stretches Si–Se |
| 163 | 481.6 | 14.44 | Au | infrared | 11.7 | Si 82%, Se 18%; stretches Si–Se |
| 164 | 483.1 | 14.48 | Ag | Raman | 6.6 | Si 83%, Se 17%; stretches Si–Se |
| 165 | 484.2 | 14.52 | Au | infrared | 7.8 | Si 85%, Se 15%; stretches Si–Se |

The eigenvectors of the lowest and highest modes follow, weighted by mass and of unit length, with one partner of any degenerate set:

| Atom | 13 cm⁻¹ (Ag) | 24 cm⁻¹ (Ag) | 25 cm⁻¹ (Au) | 483 cm⁻¹ (Ag) | 484 cm⁻¹ (Au) |
| --- | --- | --- | --- | --- | --- |
| Si1 | 0.097 -0.021 0.033 | -0.001 -0.030 0.055 | -0.051 0.092 -0.021 | -0.150 -0.224 -0.174 | 0.011 -0.143 0.089 |
| Si2 | 0.084 -0.017 0.027 | -0.032 -0.013 0.056 | -0.023 0.091 0.000 | -0.002 -0.149 -0.144 | -0.010 0.112 -0.114 |
| Si3 | 0.093 -0.012 0.036 | 0.003 -0.017 0.052 | -0.050 0.050 -0.021 | 0.046 0.351 -0.349 | -0.078 -0.394 0.224 |
| Si4 | 0.079 -0.008 0.020 | -0.045 0.000 0.062 | -0.011 0.049 0.000 | -0.022 -0.065 0.001 | 0.067 0.311 -0.167 |
| Si5 | 0.056 0.009 0.014 | -0.052 0.045 0.048 | 0.047 -0.018 0.026 | -0.003 0.003 0.048 | 0.028 0.051 -0.071 |
| Si6 | 0.062 0.006 0.018 | -0.030 0.021 0.047 | 0.044 -0.040 0.033 | 0.039 0.050 -0.103 | -0.034 -0.047 0.126 |
| Si7 | -0.084 0.017 -0.027 | 0.032 0.013 -0.056 | -0.023 0.091 0.000 | 0.002 0.149 0.144 | -0.010 0.112 -0.114 |
| Si8 | -0.097 0.021 -0.033 | 0.001 0.030 -0.055 | -0.051 0.092 -0.021 | 0.150 0.224 0.174 | 0.011 -0.143 0.089 |
| Si9 | -0.079 0.008 -0.020 | 0.045 0.000 -0.062 | -0.011 0.049 0.000 | 0.022 0.065 -0.001 | 0.067 0.311 -0.167 |
| Si10 | -0.093 0.012 -0.036 | -0.003 0.017 -0.052 | -0.050 0.050 -0.021 | -0.046 -0.351 0.349 | -0.078 -0.394 0.224 |
| Si11 | -0.062 -0.006 -0.018 | 0.030 -0.021 -0.047 | 0.044 -0.040 0.033 | -0.039 -0.050 0.103 | -0.034 -0.047 0.126 |
| Si12 | -0.056 -0.009 -0.014 | 0.052 -0.045 -0.048 | 0.047 -0.018 0.026 | 0.003 -0.003 -0.048 | 0.028 0.051 -0.071 |
| Ti1 | 0.062 0.021 0.021 | -0.051 0.078 0.051 | 0.073 -0.042 0.035 | 0.003 0.005 -0.001 | -0.004 0.009 0.007 |
| Ti2 | 0.081 0.020 0.012 | -0.053 0.073 0.048 | 0.082 -0.052 0.038 | -0.003 0.010 -0.002 | 0.003 -0.013 -0.005 |
| Ti3 | -0.081 -0.020 -0.012 | 0.053 -0.073 -0.048 | 0.082 -0.052 0.038 | 0.003 -0.010 0.002 | 0.003 -0.013 -0.005 |
| Ti4 | -0.062 -0.021 -0.021 | 0.051 -0.078 -0.051 | 0.073 -0.042 0.035 | -0.003 -0.005 0.001 | -0.004 0.009 0.007 |
| Se1 | 0.094 0.025 0.012 | -0.069 0.089 0.054 | 0.098 -0.067 0.029 | -0.001 -0.002 0.000 | 0.001 0.003 0.001 |
| Se2 | 0.085 0.024 0.026 | -0.057 0.094 0.058 | 0.104 -0.052 0.059 | 0.001 -0.003 0.001 | -0.001 -0.001 -0.001 |
| Se3 | 0.106 0.023 0.015 | -0.054 0.083 0.064 | 0.077 -0.138 0.075 | -0.008 -0.005 0.003 | 0.008 0.008 -0.002 |
| Se4 | 0.160 -0.034 0.053 | -0.010 -0.026 0.088 | -0.082 0.171 -0.031 | 0.000 0.072 0.065 | 0.005 -0.015 -0.023 |
| Se5 | 0.091 0.016 0.022 | -0.064 0.063 0.029 | 0.089 -0.070 0.047 | -0.002 -0.002 0.010 | 0.001 -0.001 -0.012 |
| Se6 | 0.162 -0.040 0.060 | 0.000 -0.041 0.084 | -0.083 0.137 -0.034 | 0.049 0.026 0.121 | 0.016 0.014 -0.062 |
| Se7 | 0.146 -0.032 0.048 | -0.049 -0.042 0.094 | -0.044 0.138 0.000 | -0.002 0.093 0.079 | -0.006 0.028 0.036 |
| Se8 | 0.161 -0.030 0.065 | 0.009 -0.046 0.096 | -0.094 0.133 -0.064 | -0.023 -0.012 0.020 | 0.023 0.057 -0.030 |
| Se9 | 0.092 0.017 0.022 | -0.085 0.119 0.058 | 0.080 -0.063 0.057 | 0.001 0.000 -0.002 | -0.007 -0.007 -0.001 |
| Se10 | 0.128 -0.003 0.039 | -0.045 -0.011 0.077 | 0.034 0.025 0.045 | -0.032 -0.067 0.034 | 0.037 0.091 -0.027 |
| Se11 | 0.085 0.026 0.017 | -0.064 0.090 0.051 | 0.096 -0.048 0.060 | -0.001 -0.008 -0.005 | -0.003 -0.005 0.005 |
| Se12 | 0.105 -0.002 0.025 | -0.072 0.016 0.078 | 0.052 0.036 0.046 | 0.009 0.018 -0.009 | -0.027 -0.067 0.011 |
| Se13 | -0.145 0.009 -0.030 | 0.073 -0.014 -0.123 | -0.055 0.040 -0.042 | 0.002 -0.017 0.009 | 0.014 -0.106 0.060 |
| Se14 | 0.101 0.022 0.044 | -0.049 0.048 0.096 | 0.093 -0.068 0.037 | 0.005 -0.019 0.014 | -0.008 0.027 -0.016 |
| Se15 | 0.090 0.017 0.030 | -0.103 0.084 0.112 | 0.081 -0.048 0.018 | -0.002 0.004 -0.005 | 0.006 -0.020 0.008 |
| Se16 | 0.136 -0.029 0.045 | -0.072 -0.010 0.113 | -0.036 0.154 0.001 | 0.002 0.015 0.003 | -0.015 -0.050 0.030 |
| Se17 | -0.166 0.008 -0.072 | -0.062 0.014 -0.081 | -0.187 0.053 -0.033 | -0.033 0.142 -0.108 | -0.023 0.131 -0.086 |
| Se18 | 0.140 -0.013 0.036 | -0.063 -0.005 0.105 | -0.032 0.126 0.002 | 0.021 0.016 0.010 | -0.010 -0.014 0.057 |
| Se19 | -0.085 -0.024 -0.026 | 0.057 -0.094 -0.058 | 0.104 -0.052 0.059 | -0.001 0.003 -0.001 | -0.001 -0.001 -0.001 |
| Se20 | -0.094 -0.025 -0.012 | 0.069 -0.089 -0.054 | 0.098 -0.067 0.029 | 0.001 0.002 0.000 | 0.001 0.003 0.001 |
| Se21 | -0.092 -0.017 -0.022 | 0.085 -0.119 -0.058 | 0.080 -0.063 0.057 | -0.001 0.000 0.002 | -0.007 -0.007 -0.001 |
| Se22 | -0.146 0.032 -0.048 | 0.049 0.042 -0.094 | -0.044 0.138 0.000 | 0.002 -0.093 -0.079 | -0.006 0.028 0.036 |
| Se23 | -0.085 -0.026 -0.017 | 0.064 -0.090 -0.051 | 0.096 -0.048 0.060 | 0.001 0.008 0.005 | -0.003 -0.005 0.005 |
| Se24 | -0.140 0.013 -0.036 | 0.063 0.005 -0.105 | -0.032 0.126 0.002 | -0.021 -0.016 -0.010 | -0.010 -0.014 0.057 |
| Se25 | -0.160 0.034 -0.053 | 0.010 0.026 -0.088 | -0.082 0.171 -0.031 | 0.000 -0.072 -0.065 | 0.005 -0.015 -0.023 |
| Se26 | -0.136 0.029 -0.045 | 0.072 0.010 -0.113 | -0.036 0.154 0.001 | -0.002 -0.015 -0.003 | -0.015 -0.050 0.030 |
| Se27 | -0.106 -0.023 -0.015 | 0.054 -0.083 -0.064 | 0.077 -0.138 0.075 | 0.008 0.005 -0.003 | 0.008 0.008 -0.002 |
| Se28 | -0.105 0.002 -0.025 | 0.072 -0.016 -0.078 | 0.052 0.036 0.046 | -0.009 -0.018 0.009 | -0.027 -0.067 0.011 |
| Se29 | -0.091 -0.016 -0.022 | 0.064 -0.063 -0.029 | 0.089 -0.070 0.047 | 0.002 0.002 -0.010 | 0.001 -0.001 -0.012 |
| Se30 | -0.128 0.003 -0.039 | 0.045 0.011 -0.077 | 0.034 0.025 0.045 | 0.032 0.067 -0.034 | 0.037 0.091 -0.027 |
| Se31 | 0.166 -0.008 0.072 | 0.062 -0.014 0.081 | -0.187 0.053 -0.033 | 0.033 -0.142 0.108 | -0.023 0.131 -0.086 |
| Se32 | -0.090 -0.017 -0.030 | 0.103 -0.084 -0.112 | 0.081 -0.048 0.018 | 0.002 -0.004 0.005 | 0.006 -0.020 0.008 |
| Se33 | -0.101 -0.022 -0.044 | 0.049 -0.048 -0.096 | 0.093 -0.068 0.037 | -0.005 0.019 -0.014 | -0.008 0.027 -0.016 |
| Se34 | -0.161 0.030 -0.065 | -0.009 0.046 -0.096 | -0.094 0.133 -0.064 | 0.023 0.012 -0.020 | 0.023 0.057 -0.030 |
| Se35 | 0.145 -0.009 0.030 | -0.073 0.014 0.123 | -0.055 0.040 -0.042 | -0.002 0.017 -0.009 | 0.014 -0.106 0.060 |
| Se36 | -0.162 0.040 -0.060 | 0.000 0.041 -0.084 | -0.083 0.137 -0.034 | -0.049 -0.026 -0.121 | 0.016 0.014 -0.062 |
| Pb1 | 0.230 0.038 0.133 | -0.018 0.133 0.214 | -0.126 -0.222 -0.138 | 0.005 0.005 -0.003 | -0.004 -0.009 -0.003 |
| Pb2 | 0.200 0.016 0.100 | -0.197 0.160 0.244 | -0.051 -0.100 -0.071 | 0.001 -0.001 0.000 | 0.003 0.007 0.004 |
| Pb3 | -0.200 -0.016 -0.100 | 0.197 -0.160 -0.244 | -0.051 -0.100 -0.071 | -0.001 0.001 0.000 | 0.003 0.007 0.004 |
| Pb4 | -0.230 -0.038 -0.133 | 0.018 -0.133 -0.214 | -0.126 -0.222 -0.138 | -0.005 -0.005 0.003 | -0.004 -0.009 -0.003 |

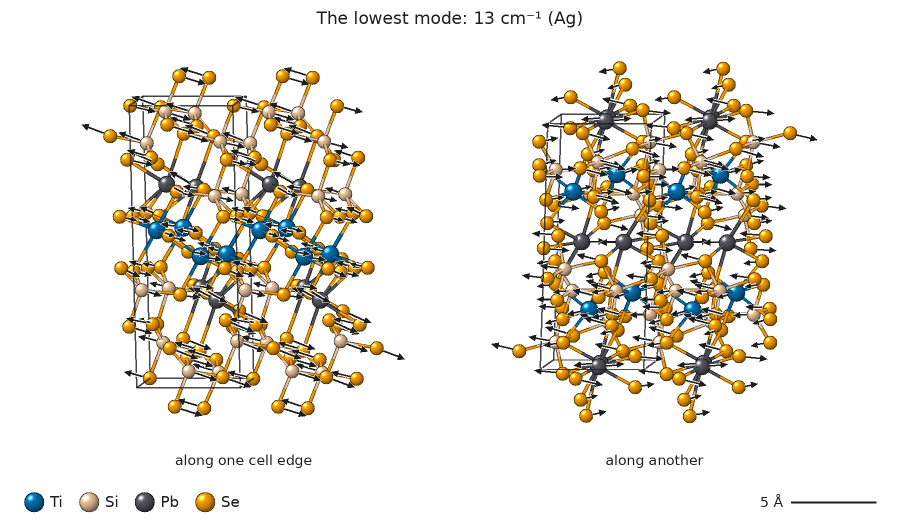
The lowest mode of polymorph F2 of TiSi3PbSe9, at 13 cm⁻¹ (Ag). Its kinetic energy and motion: Se 64%, Pb 24%. The arrows give the atoms' displacements, much enlarged and seen along two edges of the cell. Those under 15% of the largest are left out.

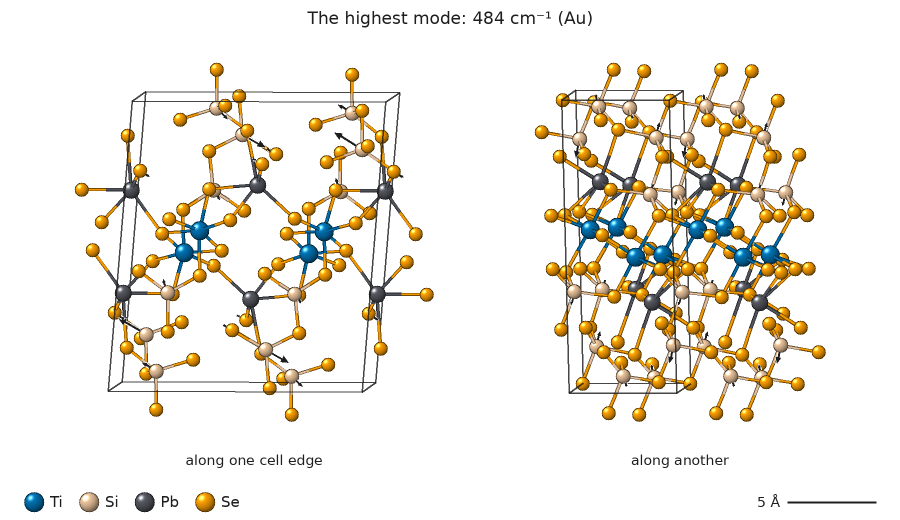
The highest mode of polymorph F2 of TiSi3PbSe9, at 484 cm⁻¹ (Au). Its kinetic energy and motion: Si 85%, Se 15%; stretches Si–Se. The arrows give the atoms' displacements, much enlarged and seen along two edges of the cell. Those under 15% of the largest are left out.

### Convergence and error bars

To test the settings, a mode was frozen in, by 0.03 Å for the atom that moves most, in both senses. The table has its normal coordinate Q in Å √amu, and the returned forces projected on it, in eV/(Å √amu). The frequency is 521.47 times the root of (F₋ − F₊)/2Q.

| Mode | k-mesh | Cutoff (eV) | Q | F₊ | F₋ | cm⁻¹ |
| --- | --- | --- | --- | --- | --- | --- |
| 40 cm⁻¹ (Au) | 5×2×2 | 500 | 1.01993 | -0.006104 | 0.006104 | 40.34 |
| 40 cm⁻¹ (Au) | 7×3×3 | 500 | 1.01993 | -0.006101 | 0.006101 | 40.33 |
| 40 cm⁻¹ (Au) | 5×2×2 | 650 | 1.01993 | -0.006103 | 0.006103 | 40.34 |
| 484 cm⁻¹ (Au) | 5×2×2 | 500 | 0.34542 | -0.298075 | 0.298075 | 484.42 |
| 484 cm⁻¹ (Au) | 7×3×3 | 500 | 0.34542 | -0.298071 | 0.298071 | 484.41 |
| 484 cm⁻¹ (Au) | 5×2×2 | 650 | 0.34542 | -0.298000 | 0.298000 | 484.36 |

So the mode at 40 cm⁻¹ (Au) moves by 0.01 for the finer mesh, 0.00 for the higher cutoff, 0.04 for freezing the mode in place of single atoms and 0.04 for the noise in the force constants, which add in quadrature to ±0.1 cm⁻¹.

So the mode at 484 cm⁻¹ (Au) moves by 0.00 for the finer mesh, 0.06 for the higher cutoff, 0.19 for freezing the mode in place of single atoms and 0.02 for the noise in the force constants, which add in quadrature to ±0.3 cm⁻¹.

The error bars are numerical, and rounded up. They leave out the functional's own error, which is usually the larger, and all effects of temperature.

### Against the learned potential

The search for structures calculated the same modes in its learned interatomic potential, which is neither PET-MAD nor PET-OMat, and returned the frequencies in the last column.

| Place | DFT (cm⁻¹) | Potential (cm⁻¹) |
| --- | --- | --- |
| 1 | 13 | 12 |
| 2 | 24 | 23 |
| 3 | 25 | 24 |
| 4 | 26 | 26 |
| 5 | 29 | 29 |
| 6 | 32 | 31 |
| 7 | 32 | 32 |
| 8 | 33 | 33 |
| 9 | 34 | 35 |
| 10 | 36 | 36 |
| 11 | 38 | 38 |
| 12 | 39 | 40 |
| 13 | 40 | 41 |
| 14 | 41 | 41 |
| 15 | 43 | 44 |
| 16 | 51 | 51 |
| 17 | 51 | 52 |
| 18 | 55 | 56 |
| 19 | 56 | 57 |
| 20 | 57 | 58 |
| 21 | 57 | 58 |
| 22 | 58 | 59 |
| 23 | 60 | 61 |
| 24 | 60 | 61 |
| 25 | 61 | 62 |
| 26 | 61 | 63 |
| 27 | 63 | 64 |
| 28 | 63 | 64 |
| 29 | 64 | 65 |
| 30 | 65 | 65 |
| 31 | 66 | 68 |
| 32 | 69 | 71 |
| 33 | 70 | 71 |
| 34 | 73 | 74 |
| 35 | 74 | 75 |
| 36 | 76 | 77 |
| 37 | 77 | 78 |
| 38 | 80 | 80 |
| 39 | 80 | 81 |
| 40 | 81 | 83 |
| 41 | 82 | 84 |
| 42 | 86 | 85 |
| 43 | 87 | 86 |
| 44 | 87 | 88 |
| 45 | 88 | 90 |
| 46 | 94 | 96 |
| 47 | 95 | 96 |
| 48 | 97 | 97 |
| 49 | 97 | 97 |
| 50 | 99 | 100 |
| 51 | 99 | 100 |
| 52 | 101 | 102 |
| 53 | 101 | 102 |
| 54 | 106 | 107 |
| 55 | 107 | 109 |
| 56 | 108 | 110 |
| 57 | 108 | 111 |
| 58 | 110 | 111 |
| 59 | 110 | 112 |
| 60 | 111 | 113 |
| 61 | 113 | 114 |
| 62 | 116 | 115 |
| 63 | 116 | 117 |
| 64 | 117 | 118 |
| 65 | 119 | 120 |
| 66 | 120 | 122 |
| 67 | 121 | 123 |
| 68 | 123 | 126 |
| 69 | 124 | 127 |
| 70 | 129 | 130 |
| 71 | 129 | 131 |
| 72 | 131 | 133 |
| 73 | 132 | 133 |
| 74 | 134 | 136 |
| 75 | 134 | 136 |
| 76 | 135 | 138 |
| 77 | 136 | 138 |
| 78 | 138 | 140 |
| 79 | 139 | 140 |
| 80 | 142 | 144 |
| 81 | 142 | 144 |
| 82 | 144 | 144 |
| 83 | 145 | 145 |
| 84 | 145 | 148 |
| 85 | 147 | 149 |
| 86 | 150 | 154 |
| 87 | 150 | 154 |
| 88 | 155 | 155 |
| 89 | 155 | 155 |
| 90 | 159 | 162 |
| 91 | 159 | 162 |
| 92 | 161 | 164 |
| 93 | 161 | 165 |
| 94 | 166 | 168 |
| 95 | 166 | 169 |
| 96 | 168 | 171 |
| 97 | 168 | 172 |
| 98 | 173 | 175 |
| 99 | 174 | 175 |
| 100 | 176 | 178 |
| 101 | 176 | 178 |
| 102 | 178 | 180 |
| 103 | 179 | 181 |
| 104 | 192 | 192 |
| 105 | 192 | 194 |
| 106 | 198 | 203 |
| 107 | 199 | 204 |
| 108 | 202 | 207 |
| 109 | 203 | 208 |
| 110 | 206 | 210 |
| 111 | 207 | 210 |
| 112 | 217 | 221 |
| 113 | 218 | 221 |
| 114 | 221 | 223 |
| 115 | 221 | 224 |
| 116 | 223 | 225 |
| 117 | 224 | 226 |
| 118 | 226 | 230 |
| 119 | 226 | 231 |
| 120 | 229 | 231 |
| 121 | 232 | 232 |
| 122 | 238 | 244 |
| 123 | 238 | 244 |
| 124 | 249 | 250 |
| 125 | 249 | 253 |
| 126 | 308 | 315 |
| 127 | 308 | 315 |
| 128 | 316 | 322 |
| 129 | 317 | 324 |
| 130 | 345 | 362 |
| 131 | 346 | 362 |
| 132 | 351 | 367 |
| 133 | 351 | 368 |
| 134 | 361 | 378 |
| 135 | 362 | 378 |
| 136 | 375 | 391 |
| 137 | 377 | 392 |
| 138 | 385 | 400 |
| 139 | 390 | 404 |
| 140 | 397 | 406 |
| 141 | 398 | 406 |
| 142 | 398 | 407 |
| 143 | 400 | 410 |
| 144 | 404 | 414 |
| 145 | 404 | 414 |
| 146 | 405 | 417 |
| 147 | 406 | 418 |
| 148 | 408 | 420 |
| 149 | 408 | 420 |
| 150 | 418 | 429 |
| 151 | 420 | 432 |
| 152 | 425 | 439 |
| 153 | 428 | 439 |
| 154 | 433 | 444 |
| 155 | 433 | 445 |
| 156 | 434 | 446 |
| 157 | 436 | 448 |
| 158 | 473 | 484 |
| 159 | 474 | 486 |
| 160 | 475 | 488 |
| 161 | 476 | 489 |
| 162 | 480 | 490 |
| 163 | 482 | 492 |
| 164 | 483 | 493 |
| 165 | 484 | 496 |

Paired in order of frequency, the learned potential's 165 optical modes differ from DFT's by 6 cm⁻¹ in root mean square, and by 17 at most. Above 100 cm⁻¹ the potential is 2.1% higher at the median. Its lowest is 12 cm⁻¹ and its highest 496. Each method is on its own relaxed cell.

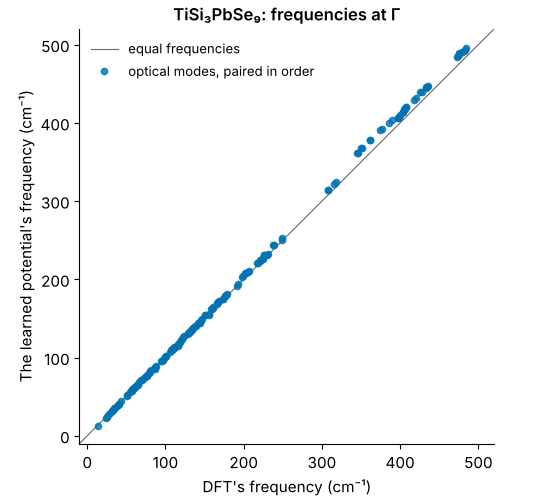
The optical frequencies at Γ of polymorph F2 of TiSi3PbSe9, in the learned potential against DFT, paired in order of frequency and not by symmetry. An imaginary frequency is drawn as negative.


```
Our DFT code, r²SCAN+rVV10, a relaxation of the cell and the atoms: 56 atoms (P-1 at rest), 5×2×2 k-points, 500 eV, 10 s on one NVIDIA H100 GPU
Our DFT code, r²SCAN+rVV10, the forces and stress at rest: 56 atoms (P-1 at rest), 5×2×2 k-points, 500 eV, 5 s on one NVIDIA H100 GPU
Our DFT code, r²SCAN+rVV10, the forces of a displaced cell: 56 atoms (P-1 at rest), 5×2×2 k-points, 500 eV, 6 s (median of 168 runs) on one NVIDIA H100 GPU
Our DFT code, r²SCAN+rVV10, the forces of a frozen mode: 56 atoms (P-1 at rest), 5×2×2 k-points, 500 eV, 5 s (median of 4 runs) on one NVIDIA H100 GPU
Our DFT code, r²SCAN+rVV10, the forces of a frozen mode: 56 atoms (P-1 at rest), 7×3×3 k-points, 500 eV, 10 s (median of 4 runs) on one NVIDIA H100 GPU
Our DFT code, r²SCAN+rVV10, the forces of a frozen mode: 56 atoms (P-1 at rest), 5×2×2 k-points, 650 eV, 6 s (median of 4 runs) on one NVIDIA H100 GPU
```

### Limits

Only Γ was calculated, so these modes say nothing of distortions that enlarge the cell. They are harmonic, at 0 K.

## Raman spectrum: polymorph F2 of TiSi3PbSe9

The state of this polymorph that was run is F2-1.

### The Raman tensors

A vibration scatters light if it changes the polarisability. The modes are from r²SCAN+rVV10. Third-order perturbation theory in r²SCAN, in our DFT code, gives how a shift of each atom changes the cell's polarisability. It also gives an estimate of its own error.

It returned these slopes of the polarisability in Å², for a shift of each atom along each axis, and 1.02 Å² as its estimate of any one's error. They were then made to sum to zero over the atoms, and averaged over the symmetry.

| Atom | Shift | xx | yy | zz | yz | xz | xy |
| --- | --- | --- | --- | --- | --- | --- | --- |
| Si1 | x | -2.5748 | -3.3012 | 7.5725 | -5.9710 | -2.2618 | 0.2115 |
| Si1 | y | 6.0176 | 6.1647 | 8.1272 | 0.1020 | 6.5259 | 0.1441 |
| Si1 | z | -1.6137 | -0.5707 | -8.7098 | 0.7382 | 5.9790 | 0.4682 |
| Si2 | x | 1.3234 | 2.1681 | -8.5715 | 4.9275 | 1.8955 | -1.8177 |
| Si2 | y | 2.5539 | -5.0340 | -4.7699 | -4.0539 | 2.9308 | -5.2088 |
| Si2 | z | 7.7268 | 0.7694 | 14.0649 | 0.7731 | -5.4566 | 2.5164 |
| Si3 | x | 3.6764 | 8.2125 | -8.1592 | 0.0714 | 3.6608 | -0.2343 |
| Si3 | y | 6.1941 | -5.2205 | -1.6060 | -0.2115 | -3.3722 | -5.4470 |
| Si3 | z | -0.0472 | 10.5514 | -20.6178 | 6.0688 | 6.7476 | 3.0170 |
| Si4 | x | -1.5538 | -7.8014 | 5.6784 | -2.3228 | -2.5602 | 0.1964 |
| Si4 | y | 5.9393 | 11.4866 | 8.2009 | -2.1184 | 12.4603 | -2.4634 |
| Si4 | z | 4.6573 | -7.6650 | 18.0229 | -7.7404 | -6.8941 | 0.2659 |
| Si5 | x | -7.0524 | -3.2098 | -4.8812 | 5.3291 | 3.8569 | -0.3463 |
| Si5 | y | -28.1841 | 4.6609 | 3.4350 | 5.4465 | 5.3693 | 7.2973 |
| Si5 | z | 8.1730 | -3.1205 | 31.9111 | 0.1597 | -0.2698 | 1.6172 |
| Si6 | x | 3.8330 | -3.2583 | 3.5827 | -3.7221 | -3.8290 | -1.4994 |
| Si6 | y | 14.0100 | -1.8943 | -6.4847 | -9.2093 | -3.9257 | -3.4221 |
| Si6 | z | -27.1590 | 10.3183 | -33.9784 | -2.0588 | 0.6196 | -1.6495 |
| Si7 | x | -1.3234 | -2.1681 | 8.5715 | -4.9275 | -1.8955 | 1.8177 |
| Si7 | y | -2.5539 | 5.0340 | 4.7699 | 4.0539 | -2.9308 | 5.2088 |
| Si7 | z | -7.7268 | -0.7694 | -14.0649 | -0.7731 | 5.4566 | -2.5164 |
| Si8 | x | 2.5748 | 3.3012 | -7.5725 | 5.9710 | 2.2618 | -0.2115 |
| Si8 | y | -6.0176 | -6.1647 | -8.1272 | -0.1020 | -6.5259 | -0.1441 |
| Si8 | z | 1.6137 | 0.5707 | 8.7098 | -0.7382 | -5.9790 | -0.4682 |
| Si9 | x | 1.5538 | 7.8014 | -5.6784 | 2.3228 | 2.5602 | -0.1964 |
| Si9 | y | -5.9393 | -11.4866 | -8.2009 | 2.1184 | -12.4603 | 2.4634 |
| Si9 | z | -4.6573 | 7.6650 | -18.0229 | 7.7404 | 6.8941 | -0.2659 |
| Si10 | x | -3.6764 | -8.2125 | 8.1592 | -0.0714 | -3.6608 | 0.2343 |
| Si10 | y | -6.1941 | 5.2205 | 1.6060 | 0.2115 | 3.3722 | 5.4470 |
| Si10 | z | 0.0472 | -10.5514 | 20.6178 | -6.0688 | -6.7476 | -3.0170 |
| Si11 | x | -3.8330 | 3.2583 | -3.5827 | 3.7221 | 3.8290 | 1.4994 |
| Si11 | y | -14.0100 | 1.8943 | 6.4847 | 9.2093 | 3.9257 | 3.4221 |
| Si11 | z | 27.1590 | -10.3183 | 33.9784 | 2.0588 | -0.6196 | 1.6495 |
| Si12 | x | 7.0524 | 3.2098 | 4.8812 | -5.3291 | -3.8569 | 0.3463 |
| Si12 | y | 28.1841 | -4.6609 | -3.4350 | -5.4465 | -5.3693 | -7.2973 |
| Si12 | z | -8.1730 | 3.1205 | -31.9111 | -0.1597 | 0.2698 | -1.6172 |
| Ti1 | x | -193.7572 | -20.8873 | -5.6494 | -4.0891 | -9.9187 | -18.2301 |
| Ti1 | y | -32.1649 | 3.3353 | -8.8706 | -2.6663 | -17.7679 | -19.6013 |
| Ti1 | z | 30.8339 | -11.4576 | 11.7347 | -7.4086 | -14.1454 | 7.1924 |
| Ti2 | x | 149.5364 | 20.2822 | 3.5685 | 2.5159 | 13.3185 | 8.6796 |
| Ti2 | y | -14.8229 | -23.4861 | 1.7925 | 8.9750 | 20.6295 | 15.8375 |
| Ti2 | z | 10.2128 | -3.0750 | -9.1234 | 9.9566 | 11.2084 | -14.4827 |
| Ti3 | x | -149.5364 | -20.2822 | -3.5685 | -2.5159 | -13.3185 | -8.6796 |
| Ti3 | y | 14.8229 | 23.4861 | -1.7925 | -8.9750 | -20.6295 | -15.8375 |
| Ti3 | z | -10.2128 | 3.0750 | 9.1234 | -9.9566 | -11.2084 | 14.4827 |
| Ti4 | x | 193.7572 | 20.8873 | 5.6494 | 4.0891 | 9.9187 | 18.2301 |
| Ti4 | y | 32.1649 | -3.3353 | 8.8706 | 2.6663 | 17.7679 | 19.6013 |
| Ti4 | z | -30.8339 | 11.4576 | -11.7347 | 7.4086 | 14.1454 | -7.1924 |
| Se1 | x | 52.4846 | 20.3487 | 9.4397 | -1.5508 | -4.5202 | -14.0666 |
| Se1 | y | -63.5381 | -58.4814 | -21.3052 | 1.8289 | -5.9066 | 11.5340 |
| Se1 | z | 34.2027 | 29.5624 | 10.7401 | -16.0381 | 14.0583 | 6.2220 |
| Se2 | x | -31.1283 | 4.6534 | 6.8365 | -13.7472 | 14.9535 | 14.0229 |
| Se2 | y | 97.0882 | 82.4794 | 32.4835 | -16.0226 | 1.1252 | -2.2930 |
| Se2 | z | -33.0165 | -41.1024 | -3.6186 | 16.3579 | -5.7938 | -20.5225 |
| Se3 | x | 21.8753 | 8.4572 | 2.3636 | 7.3207 | 8.4368 | -1.9921 |
| Se3 | y | -18.5676 | 1.3817 | -3.0337 | 3.5612 | 3.3181 | 6.1126 |
| Se3 | z | 19.5227 | -3.3437 | 24.5614 | -3.5776 | 12.6531 | 7.2329 |
| Se4 | x | -5.4015 | -1.5188 | -10.8534 | -1.2002 | 6.6828 | 3.9054 |
| Se4 | y | 6.3103 | 21.6476 | 10.6211 | 8.8127 | -1.7577 | 2.2692 |
| Se4 | z | 12.5880 | 14.5227 | 38.2925 | 5.6651 | -8.3138 | 0.0914 |
| Se5 | x | 12.7106 | -12.4699 | -0.3660 | 9.7303 | -11.8542 | 5.4286 |
| Se5 | y | -49.1034 | -11.7645 | -7.8885 | 11.4122 | 3.3994 | -6.4139 |
| Se5 | z | -18.8069 | 15.3934 | 8.1023 | -5.1367 | 8.5389 | -0.3621 |
| Se6 | x | 18.9596 | 5.0685 | 5.0702 | 1.8815 | 8.0638 | 0.5355 |
| Se6 | y | 4.7865 | 12.2320 | 3.6876 | 12.2511 | 2.7535 | 5.1127 |
| Se6 | z | 12.5807 | 12.6016 | 37.1322 | 3.1555 | 2.3230 | 1.8108 |
| Se7 | x | 7.7902 | -0.7842 | 10.3138 | -2.1196 | -8.9626 | -4.7444 |
| Se7 | y | -12.9115 | -23.3354 | -10.9052 | -6.1918 | -7.1945 | -2.5188 |
| Se7 | z | -19.8795 | -14.3091 | -46.8116 | -2.9832 | 5.3979 | -3.7718 |
| Se8 | x | 1.4198 | -1.2615 | 6.1598 | 2.0486 | -9.1918 | 5.5479 |
| Se8 | y | 8.4109 | 12.2649 | 17.0060 | 3.8116 | -0.5917 | 1.6646 |
| Se8 | z | -1.4468 | 7.4888 | -4.3960 | 9.6441 | 4.7809 | 2.1307 |
| Se9 | x | -5.0065 | -8.3795 | -1.2839 | -5.8216 | -10.5005 | 2.8576 |
| Se9 | y | 6.3485 | -1.2839 | -0.8485 | -6.8983 | -5.0316 | -5.1113 |
| Se9 | z | -23.5026 | -3.1425 | -21.4707 | 2.4295 | -9.6740 | -6.1202 |
| Se10 | x | -25.6973 | -3.7541 | -13.0007 | 0.4142 | -2.0298 | -5.3511 |
| Se10 | y | -13.6355 | -18.6734 | -5.5974 | 5.2253 | 2.1290 | 4.0357 |
| Se10 | z | 14.7445 | 2.0510 | 40.0477 | -4.1840 | -8.7763 | 0.9135 |
| Se11 | x | -3.6043 | -8.0295 | 0.6246 | -2.9498 | 4.7558 | 5.9180 |
| Se11 | y | 76.5863 | 9.2750 | 9.3573 | -7.5486 | -1.4211 | -7.4821 |
| Se11 | z | 4.2669 | -12.4229 | -7.9327 | 5.7565 | -6.4686 | 6.4150 |
| Se12 | x | 24.0751 | 9.7900 | 9.9021 | 0.3937 | 3.5642 | 7.2304 |
| Se12 | y | 9.9787 | 15.6796 | 5.0278 | -1.5560 | -5.0302 | 2.9730 |
| Se12 | z | -15.6171 | -3.0558 | -38.2287 | 4.7367 | 5.9261 | 0.0220 |
| Se13 | x | 33.5619 | -0.4344 | 18.1117 | -2.8102 | 2.6935 | -2.6647 |
| Se13 | y | 9.7406 | 37.7485 | 16.4792 | -0.6355 | 4.0344 | 0.0169 |
| Se13 | z | 10.2492 | -6.6802 | 13.5079 | 4.1978 | 1.2383 | -3.8192 |
| Se14 | x | 27.8464 | 1.1352 | 2.9991 | -0.5013 | -17.0040 | -9.5569 |
| Se14 | y | -1.8784 | 35.3513 | 14.1553 | -1.0010 | -4.8801 | -10.3684 |
| Se14 | z | -38.9300 | -13.1715 | 3.3257 | 0.0141 | 0.8336 | 0.6732 |
| Se15 | x | -12.2759 | -5.3366 | -0.4785 | -0.3097 | 14.9855 | 9.9649 |
| Se15 | y | 5.8289 | -30.2637 | -14.7043 | 1.4117 | 1.0958 | 7.5102 |
| Se15 | z | 33.9026 | 12.7382 | 0.2660 | -2.7674 | 0.7191 | 0.8198 |
| Se16 | x | -2.7769 | -0.0100 | -5.7889 | -3.2382 | 9.2191 | -7.2538 |
| Se16 | y | -13.5751 | -15.2138 | -14.1210 | 0.8498 | -4.1355 | 2.2651 |
| Se16 | z | 2.4928 | -6.4643 | 8.8759 | -9.1116 | -3.3487 | -4.9498 |
| Se17 | x | -22.6634 | -0.4007 | -15.1158 | 4.8667 | 0.9678 | -1.2168 |
| Se17 | y | -8.0121 | -31.7815 | -11.6162 | 1.2438 | 5.2727 | -4.8361 |
| Se17 | z | -4.8101 | 12.1361 | -8.4095 | -6.1383 | -0.6885 | 9.8975 |
| Se18 | x | -20.0271 | -3.3090 | -5.8001 | 1.1384 | -9.1038 | 2.8061 |
| Se18 | y | -5.0688 | -8.9770 | 0.2586 | -9.1761 | -3.2266 | -3.7188 |
| Se18 | z | -16.0049 | -11.9882 | -38.9139 | -0.9467 | -5.3937 | -1.5271 |
| Se19 | x | 31.1283 | -4.6534 | -6.8365 | 13.7472 | -14.9535 | -14.0229 |
| Se19 | y | -97.0882 | -82.4794 | -32.4835 | 16.0226 | -1.1252 | 2.2930 |
| Se19 | z | 33.0165 | 41.1024 | 3.6186 | -16.3579 | 5.7938 | 20.5225 |
| Se20 | x | -52.4846 | -20.3487 | -9.4397 | 1.5508 | 4.5202 | 14.0666 |
| Se20 | y | 63.5381 | 58.4814 | 21.3052 | -1.8289 | 5.9066 | -11.5340 |
| Se20 | z | -34.2027 | -29.5624 | -10.7401 | 16.0381 | -14.0583 | -6.2220 |
| Se21 | x | 5.0065 | 8.3795 | 1.2839 | 5.8216 | 10.5005 | -2.8576 |
| Se21 | y | -6.3485 | 1.2839 | 0.8485 | 6.8983 | 5.0316 | 5.1113 |
| Se21 | z | 23.5026 | 3.1425 | 21.4707 | -2.4295 | 9.6740 | 6.1202 |
| Se22 | x | -7.7902 | 0.7842 | -10.3138 | 2.1196 | 8.9626 | 4.7444 |
| Se22 | y | 12.9115 | 23.3354 | 10.9052 | 6.1918 | 7.1945 | 2.5188 |
| Se22 | z | 19.8795 | 14.3091 | 46.8116 | 2.9832 | -5.3979 | 3.7718 |
| Se23 | x | 3.6043 | 8.0295 | -0.6246 | 2.9498 | -4.7558 | -5.9180 |
| Se23 | y | -76.5863 | -9.2750 | -9.3573 | 7.5486 | 1.4211 | 7.4821 |
| Se23 | z | -4.2669 | 12.4229 | 7.9327 | -5.7565 | 6.4686 | -6.4150 |
| Se24 | x | 20.0271 | 3.3090 | 5.8001 | -1.1384 | 9.1038 | -2.8061 |
| Se24 | y | 5.0688 | 8.9770 | -0.2586 | 9.1761 | 3.2266 | 3.7188 |
| Se24 | z | 16.0049 | 11.9882 | 38.9139 | 0.9467 | 5.3937 | 1.5271 |
| Se25 | x | 5.4015 | 1.5188 | 10.8534 | 1.2002 | -6.6828 | -3.9054 |
| Se25 | y | -6.3103 | -21.6476 | -10.6211 | -8.8127 | 1.7577 | -2.2692 |
| Se25 | z | -12.5880 | -14.5227 | -38.2925 | -5.6651 | 8.3138 | -0.0914 |
| Se26 | x | 2.7769 | 0.0100 | 5.7889 | 3.2382 | -9.2191 | 7.2538 |
| Se26 | y | 13.5751 | 15.2138 | 14.1210 | -0.8498 | 4.1355 | -2.2651 |
| Se26 | z | -2.4928 | 6.4643 | -8.8759 | 9.1116 | 3.3487 | 4.9498 |
| Se27 | x | -21.8753 | -8.4572 | -2.3636 | -7.3207 | -8.4368 | 1.9921 |
| Se27 | y | 18.5676 | -1.3817 | 3.0337 | -3.5612 | -3.3181 | -6.1126 |
| Se27 | z | -19.5227 | 3.3437 | -24.5614 | 3.5776 | -12.6531 | -7.2329 |
| Se28 | x | -24.0751 | -9.7900 | -9.9021 | -0.3937 | -3.5642 | -7.2304 |
| Se28 | y | -9.9787 | -15.6796 | -5.0278 | 1.5560 | 5.0302 | -2.9730 |
| Se28 | z | 15.6171 | 3.0558 | 38.2287 | -4.7367 | -5.9261 | -0.0220 |
| Se29 | x | -12.7106 | 12.4699 | 0.3660 | -9.7303 | 11.8542 | -5.4286 |
| Se29 | y | 49.1034 | 11.7645 | 7.8885 | -11.4122 | -3.3994 | 6.4139 |
| Se29 | z | 18.8069 | -15.3934 | -8.1023 | 5.1367 | -8.5389 | 0.3621 |
| Se30 | x | 25.6973 | 3.7541 | 13.0007 | -0.4142 | 2.0298 | 5.3511 |
| Se30 | y | 13.6355 | 18.6734 | 5.5974 | -5.2253 | -2.1290 | -4.0357 |
| Se30 | z | -14.7445 | -2.0510 | -40.0477 | 4.1840 | 8.7763 | -0.9135 |
| Se31 | x | 22.6634 | 0.4007 | 15.1158 | -4.8667 | -0.9678 | 1.2168 |
| Se31 | y | 8.0121 | 31.7815 | 11.6162 | -1.2438 | -5.2727 | 4.8361 |
| Se31 | z | 4.8101 | -12.1361 | 8.4095 | 6.1383 | 0.6885 | -9.8975 |
| Se32 | x | 12.2759 | 5.3366 | 0.4785 | 0.3097 | -14.9855 | -9.9649 |
| Se32 | y | -5.8289 | 30.2637 | 14.7043 | -1.4117 | -1.0958 | -7.5102 |
| Se32 | z | -33.9026 | -12.7382 | -0.2660 | 2.7674 | -0.7191 | -0.8198 |
| Se33 | x | -27.8464 | -1.1352 | -2.9991 | 0.5013 | 17.0040 | 9.5569 |
| Se33 | y | 1.8784 | -35.3513 | -14.1553 | 1.0010 | 4.8801 | 10.3684 |
| Se33 | z | 38.9300 | 13.1715 | -3.3257 | -0.0141 | -0.8336 | -0.6732 |
| Se34 | x | -1.4198 | 1.2615 | -6.1598 | -2.0486 | 9.1918 | -5.5479 |
| Se34 | y | -8.4109 | -12.2649 | -17.0060 | -3.8116 | 0.5917 | -1.6646 |
| Se34 | z | 1.4468 | -7.4888 | 4.3960 | -9.6441 | -4.7809 | -2.1307 |
| Se35 | x | -33.5619 | 0.4344 | -18.1117 | 2.8102 | -2.6935 | 2.6647 |
| Se35 | y | -9.7406 | -37.7485 | -16.4792 | 0.6355 | -4.0344 | -0.0169 |
| Se35 | z | -10.2492 | 6.6802 | -13.5079 | -4.1978 | -1.2383 | 3.8192 |
| Se36 | x | -18.9596 | -5.0685 | -5.0702 | -1.8815 | -8.0638 | -0.5355 |
| Se36 | y | -4.7865 | -12.2320 | -3.6876 | -12.2511 | -2.7535 | -5.1127 |
| Se36 | z | -12.5807 | -12.6016 | -37.1322 | -3.1555 | -2.3230 | -1.8108 |
| Pb1 | x | -42.3949 | 1.8055 | -9.2545 | -3.6495 | 1.2077 | 6.4829 |
| Pb1 | y | 23.4119 | 34.1376 | 10.1916 | -22.3178 | -0.3346 | -10.4833 |
| Pb1 | z | -25.8380 | -45.7245 | -15.9130 | 6.9007 | -11.5795 | 0.6435 |
| Pb2 | x | 56.8265 | 10.9655 | 21.5737 | -3.7126 | 0.3977 | -7.9430 |
| Pb2 | y | -3.8536 | -20.6581 | -2.2747 | 15.5330 | 3.9866 | 4.0644 |
| Pb2 | z | 23.3333 | 43.9731 | 21.7441 | -15.0559 | 21.8377 | -13.8824 |
| Pb3 | x | -56.8265 | -10.9655 | -21.5737 | 3.7126 | -0.3977 | 7.9430 |
| Pb3 | y | 3.8536 | 20.6581 | 2.2747 | -15.5330 | -3.9866 | -4.0644 |
| Pb3 | z | -23.3333 | -43.9731 | -21.7441 | 15.0559 | -21.8377 | 13.8824 |
| Pb4 | x | 42.3949 | -1.8055 | 9.2545 | 3.6495 | -1.2077 | -6.4829 |
| Pb4 | y | -23.4119 | -34.1376 | -10.1916 | 22.3178 | 0.3346 | 10.4833 |
| Pb4 | z | 25.8380 | 45.7245 | 15.9130 | -6.9007 | 11.5795 | -0.6435 |

Summing over the atoms with a mode's eigenvector, over the roots of the masses, gives its Raman tensor, in Å²/√amu. A degenerate mode has one for each partner.

| cm⁻¹ | Symmetry | xx | yy | zz | yz | xz | xy |
| --- | --- | --- | --- | --- | --- | --- | --- |
| 13.1 | Ag | 1.128 | 0.242 | 0.652 | -0.656 | 0.008 | -0.270 |
| 23.9 | Ag | -0.202 | -0.390 | -0.205 | -0.616 | 0.183 | -0.738 |
| 25.9 | Ag | 3.334 | -2.037 | 0.177 | 0.468 | -0.158 | -0.919 |
| 29.1 | Ag | -0.453 | 0.392 | 0.716 | -0.583 | 0.429 | 0.084 |
| 32.7 | Ag | -1.190 | -0.528 | -0.288 | 0.020 | 0.318 | -0.012 |
| 34.3 | Ag | 1.694 | -1.331 | -0.212 | 0.650 | -0.757 | 0.114 |
| 38.9 | Ag | 2.151 | -1.931 | 0.094 | 0.115 | -0.172 | 0.678 |
| 41.2 | Ag | -2.045 | -3.562 | 0.855 | 1.160 | -0.527 | 0.597 |
| 43.3 | Ag | -2.758 | -3.748 | -0.541 | 0.897 | -0.225 | 1.212 |
| 51.2 | Ag | 1.955 | -0.639 | -1.799 | -1.977 | -0.199 | 0.494 |
| 56.0 | Ag | 0.523 | 0.549 | 1.298 | 0.730 | -0.217 | -0.225 |
| 57.0 | Ag | -1.967 | 0.082 | 0.670 | -0.302 | -0.384 | -1.538 |
| 59.7 | Ag | -4.632 | 0.776 | 0.192 | 0.100 | -0.134 | 0.566 |
| 60.3 | Ag | 3.959 | -0.041 | -0.026 | -0.237 | 0.424 | 0.338 |
| 62.7 | Ag | 3.745 | 1.928 | 1.522 | 0.849 | -0.541 | -0.267 |
| 64.2 | Ag | -4.456 | -1.074 | -0.084 | -0.192 | 0.090 | 0.468 |
| 66.3 | Ag | -4.786 | 0.644 | 1.873 | -1.125 | 1.959 | 0.016 |
| 70.4 | Ag | 3.535 | -1.250 | -1.502 | -0.477 | -1.242 | 0.661 |
| 73.9 | Ag | -1.168 | -0.971 | -1.291 | 0.305 | -0.434 | 0.216 |
| 75.8 | Ag | 3.944 | -1.032 | -0.458 | 0.388 | -2.783 | -2.177 |
| 79.9 | Ag | 1.312 | -2.657 | -2.659 | 0.851 | -0.697 | 0.088 |
| 80.9 | Ag | -0.700 | 0.617 | -0.441 | -0.890 | 0.710 | 0.732 |
| 86.4 | Ag | -2.206 | 2.204 | -1.197 | -2.375 | 0.383 | 2.523 |
| 88.3 | Ag | -1.117 | 0.235 | -0.700 | 0.471 | -0.086 | 0.428 |
| 95.2 | Ag | -1.800 | 0.410 | -0.367 | -0.751 | 0.695 | 2.094 |
| 96.6 | Ag | -2.480 | 2.713 | -1.528 | -1.722 | -0.001 | -0.698 |
| 99.5 | Ag | 2.412 | 1.578 | -1.173 | 0.399 | -2.837 | -0.480 |
| 101.1 | Ag | -2.618 | 1.032 | 1.029 | -0.869 | 1.055 | 1.952 |
| 107.2 | Ag | 0.859 | 2.747 | 0.282 | -1.232 | -0.046 | -1.559 |
| 107.9 | Ag | -18.062 | -1.477 | -2.477 | 1.404 | -0.291 | -1.366 |
| 110.4 | Ag | 2.707 | 0.587 | -0.640 | -1.250 | -0.336 | 0.070 |
| 111.5 | Ag | 0.171 | 0.953 | 1.194 | -1.175 | 0.627 | 0.047 |
| 115.8 | Ag | -3.553 | -2.816 | -0.793 | 1.394 | -0.910 | 0.768 |
| 117.5 | Ag | -3.381 | -1.441 | 0.749 | -0.324 | 0.109 | -0.373 |
| 121.5 | Ag | -0.486 | -0.188 | -0.063 | 0.501 | 0.312 | -0.169 |
| 123.6 | Ag | 0.951 | -0.180 | 1.212 | -0.653 | 0.439 | 0.449 |
| 128.9 | Ag | -0.656 | 0.731 | 2.226 | -2.467 | -1.640 | -0.629 |
| 131.5 | Ag | -2.159 | -0.287 | 0.813 | 0.206 | -0.148 | -1.672 |
| 134.1 | Ag | 2.331 | 0.202 | -0.347 | -0.427 | 1.379 | 1.962 |
| 135.6 | Ag | -4.418 | -5.832 | 0.287 | -0.933 | 0.548 | 0.678 |
| 138.1 | Ag | 2.023 | 1.060 | -0.414 | 0.122 | 0.405 | 0.610 |
| 141.7 | Ag | -1.019 | 0.576 | -1.834 | -1.845 | 0.744 | 0.802 |
| 144.0 | Ag | -1.116 | 0.069 | -0.843 | 0.704 | 0.415 | 0.825 |
| 146.6 | Ag | 2.834 | -0.896 | 0.458 | 0.526 | -3.457 | -1.101 |
| 150.3 | Ag | 0.792 | -0.044 | 0.534 | -0.556 | 1.263 | -1.041 |
| 155.3 | Ag | -4.612 | 1.724 | 0.154 | 0.778 | 1.346 | 0.663 |
| 158.6 | Ag | -3.429 | -3.388 | -3.030 | 0.574 | -0.630 | 1.077 |
| 161.1 | Ag | -5.813 | -6.001 | -1.841 | 1.893 | 3.061 | 0.938 |
| 166.0 | Ag | 6.051 | 1.382 | 3.442 | -0.376 | 1.655 | 0.105 |
| 168.2 | Ag | 6.160 | 2.152 | 3.110 | -0.139 | -0.485 | -0.131 |
| 173.5 | Ag | -2.441 | 0.839 | 0.016 | -0.173 | 0.918 | -0.509 |
| 175.7 | Ag | 4.115 | -3.332 | -0.929 | 1.055 | -0.900 | 2.240 |
| 178.5 | Ag | -2.365 | -0.688 | -1.998 | 0.244 | -3.361 | -0.516 |
| 192.4 | Ag | -1.208 | -11.487 | -3.731 | 2.562 | 0.415 | 3.788 |
| 198.2 | Ag | 2.822 | -2.074 | -0.728 | 0.430 | 0.702 | -0.984 |
| 202.3 | Ag | -3.611 | -2.353 | -2.428 | 0.754 | -0.013 | -0.998 |
| 207.0 | Ag | -21.562 | -9.353 | -9.711 | 2.250 | -0.618 | -3.818 |
| 218.0 | Ag | -1.154 | 8.268 | 4.741 | 0.569 | -1.642 | -0.322 |
| 221.3 | Ag | -6.265 | -3.262 | -1.590 | 1.406 | 0.878 | 1.832 |
| 223.2 | Ag | 0.912 | -2.670 | 0.717 | 0.521 | 1.513 | 3.569 |
| 225.7 | Ag | 5.133 | -0.184 | 0.509 | -0.368 | 0.855 | 2.070 |
| 229.2 | Ag | 12.740 | 0.584 | 0.019 | -2.216 | -3.567 | -0.327 |
| 237.9 | Ag | -5.221 | -3.958 | -8.413 | -1.368 | -0.671 | 0.429 |
| 248.7 | Ag | 0.291 | 3.197 | 1.447 | -1.448 | 0.918 | 1.506 |
| 307.6 | Ag | -45.239 | -10.805 | -1.895 | -0.836 | -4.823 | -2.017 |
| 315.6 | Ag | -6.021 | -0.628 | 0.047 | -1.386 | -1.973 | -0.624 |
| 345.3 | Ag | 0.310 | 0.851 | 4.889 | -2.262 | -0.699 | -0.555 |
| 351.2 | Ag | -0.167 | 1.057 | -0.125 | 0.327 | 1.156 | -0.231 |
| 361.3 | Ag | -1.792 | 3.035 | -2.550 | 0.327 | 2.887 | 0.194 |
| 374.9 | Ag | 0.052 | -1.873 | -1.518 | 0.934 | 0.082 | -0.578 |
| 390.1 | Ag | -0.924 | 2.880 | -13.259 | 2.373 | 2.209 | -0.226 |
| 397.6 | Ag | -10.410 | 2.973 | 0.474 | 2.055 | 0.453 | 0.645 |
| 399.5 | Ag | 2.226 | 0.630 | 3.083 | 0.558 | -0.148 | -0.155 |
| 404.0 | Ag | -1.324 | -1.845 | -0.293 | -0.076 | -0.556 | -0.590 |
| 406.0 | Ag | -6.605 | -2.263 | -2.046 | -0.605 | -1.107 | 0.992 |
| 408.1 | Ag | 1.386 | -2.335 | 0.575 | -1.027 | 0.186 | -0.143 |
| 420.1 | Ag | 3.448 | 0.172 | 8.880 | 1.981 | 1.345 | 2.010 |
| 428.1 | Ag | -4.055 | 0.533 | -0.062 | -0.601 | 0.948 | -0.517 |
| 433.2 | Ag | 2.326 | -0.343 | 0.841 | -0.123 | 0.913 | -0.526 |
| 436.0 | Ag | 2.416 | -0.732 | 2.527 | 1.926 | 1.501 | 1.113 |
| 474.0 | Ag | -1.633 | -0.427 | -6.525 | -0.398 | 2.217 | -1.239 |
| 475.7 | Ag | 1.861 | 1.767 | 1.596 | -0.350 | 2.780 | -1.120 |
| 479.7 | Ag | 4.066 | -4.420 | 3.851 | -1.080 | -1.077 | -0.993 |
| 483.1 | Ag | 1.353 | -3.926 | 3.886 | -0.215 | -2.350 | -1.311 |

### The lines of a powder

A powder sees only a tensor's mean a and its anisotropy γ, summed in squares over any partners. The activity, here for each primitive cell, is 45a² + 7γ², and the depolarisation ratio is 3γ²/(45a² + 4γ²), which is 0.75 unless the mode keeps the whole symmetry. For the strongest line, at 308 cm⁻¹ (Ag), a² = 372.9841 and γ² = 1655.9958 Å⁴/amu, so 45a² + 7γ² = 28376.26. A line's area is the activity times (ν₀ − ν)⁴ (n + 1)/ν, where ν₀ is the laser's 18,797 cm⁻¹ and n is the mode's occupation, here 0.297 at 300 K. As the share of the light that is sent straight back, this line's is 5496 × 10⁻⁹ per cm and steradian.

| cm⁻¹ | Symmetry | a² | γ² | Activity (Å⁴/amu) | Depolarisation | Area (strongest = 100) | Kinetic energy and motion |
| --- | --- | --- | --- | --- | --- | --- | --- |
| 13.1 | Ag | 0.455 | 2.10 | 35.1 | 0.22 | 39.0 | Se 64%, Pb 24% |
| 23.9 | Ag | 0.0705 | 2.91 | 23.5 | 0.59 | 8.0 | Se 53%, Pb 38% |
| 25.9 | Ag | 0.242 | 25.1 | 187 | 0.68 | 54.8 | Se 51%, Pb 43% |
| 29.1 | Ag | 0.0476 | 2.69 | 21.0 | 0.63 | 4.9 | Se 72%, Pb 15% |
| 32.7 | Ag | 0.447 | 0.959 | 26.8 | 0.12 | 5.0 | Se 52%, Pb 40% |
| 34.3 | Ag | 0.0025 | 10.0 | 70.4 | 0.75 | 12.0 | Pb 60%, Se 35% |
| 38.9 | Ag | 0.0110 | 14.0 | 98.5 | 0.74 | 13.2 | Se 48%, Pb 45% |
| 41.2 | Ag | 2.51 | 21.1 | 260 | 0.32 | 31.2 | Pb 56%, Se 37% |
| 43.3 | Ag | 5.52 | 15.1 | 354 | 0.15 | 38.5 | Se 55%, Pb 36% |
| 51.2 | Ag | 0.0259 | 23.7 | 167 | 0.74 | 13.2 | Se 83% |
| 56.0 | Ag | 0.624 | 2.47 | 45.4 | 0.20 | 3.0 | Se 55%, Pb 41% |
| 57.0 | Ag | 0.164 | 13.6 | 102 | 0.66 | 6.6 | Se 78%, Pb 15% |
| 59.7 | Ag | 1.49 | 27.5 | 259 | 0.47 | 15.4 | Se 78% |
| 60.3 | Ag | 1.68 | 17.0 | 195 | 0.35 | 11.3 | Se 79% |
| 62.7 | Ag | 5.75 | 7.46 | 311 | 0.08 | 16.8 | Se 91% |
| 64.2 | Ag | 3.50 | 16.6 | 274 | 0.22 | 14.2 | Se 78% |
| 66.3 | Ag | 0.572 | 53.0 | 397 | 0.67 | 19.3 | Se 81% |
| 70.4 | Ag | 0.0680 | 30.8 | 219 | 0.73 | 9.5 | Se 77% |
| 73.9 | Ag | 1.31 | 1.06 | 66.3 | 0.05 | 2.6 | Se 88% |
| 75.8 | Ag | 0.669 | 60.2 | 451 | 0.67 | 17.1 | Se 79% |
| 79.9 | Ag | 1.78 | 19.4 | 216 | 0.37 | 7.5 | Se 73% |
| 80.9 | Ag | 0.0305 | 6.96 | 50.1 | 0.71 | 1.7 | Se 91% |
| 86.4 | Ag | 0.160 | 52.5 | 374 | 0.73 | 11.2 | Se 92% |
| 88.3 | Ag | 0.278 | 2.68 | 31.3 | 0.35 | 0.9 | Se 85% |
| 95.2 | Ag | 0.343 | 20.1 | 156 | 0.63 | 3.9 | Se 89% |
| 96.6 | Ag | 0.186 | 33.3 | 241 | 0.71 | 5.9 | Se 92% |
| 99.5 | Ag | 0.882 | 35.9 | 291 | 0.59 | 6.7 | Se 87% |
| 101.1 | Ag | 0.0344 | 30.4 | 214 | 0.74 | 4.8 | Se 83% |
| 107.2 | Ag | 1.68 | 16.8 | 193 | 0.35 | 3.9 | Se 83% |
| 107.9 | Ag | 53.9 | 271 | 4322 | 0.23 | 86.5 | Se 80% |
| 110.4 | Ag | 0.782 | 13.6 | 131 | 0.46 | 2.5 | Se 83% |
| 111.5 | Ag | 0.597 | 6.19 | 70.2 | 0.36 | 1.3 | Se 87% |
| 115.8 | Ag | 5.70 | 16.2 | 370 | 0.15 | 6.5 | Se 85% |
| 117.5 | Ag | 1.84 | 13.6 | 178 | 0.30 | 3.1 | Se 78%, Ti 15% |
| 121.5 | Ag | 0.0604 | 1.27 | 11.6 | 0.49 | 0.2 | Se 86% |
| 123.6 | Ag | 0.437 | 4.10 | 48.4 | 0.34 | 0.8 | Se 93% |
| 128.9 | Ag | 0.588 | 33.7 | 263 | 0.63 | 3.8 | Se 89% |
| 131.5 | Ag | 0.296 | 15.4 | 121 | 0.62 | 1.7 | Se 89% |
| 134.1 | Ag | 0.531 | 23.8 | 190 | 0.60 | 2.6 | Se 89% |
| 135.6 | Ag | 11.0 | 35.7 | 746 | 0.17 | 10.0 | Se 87% |
| 138.1 | Ag | 0.792 | 6.17 | 78.9 | 0.31 | 1.0 | Se 86% |
| 141.7 | Ag | 0.576 | 18.3 | 154 | 0.55 | 1.9 | Se 84% |
| 144.0 | Ag | 0.397 | 5.20 | 54.3 | 0.40 | 0.7 | Se 84% |
| 146.6 | Ag | 0.638 | 51.0 | 386 | 0.66 | 4.5 | Se 89% |
| 150.3 | Ag | 0.183 | 9.52 | 74.8 | 0.62 | 0.8 | Se 93% |
| 155.3 | Ag | 0.831 | 41.2 | 326 | 0.61 | 3.5 | Se 93% |
| 158.6 | Ag | 10.8 | 5.80 | 525 | 0.03 | 5.4 | Se 88% |
| 161.1 | Ag | 20.7 | 58.1 | 1339 | 0.15 | 13.3 | Se 88% |
| 166.0 | Ag | 13.1 | 25.1 | 767 | 0.11 | 7.3 | Se 86% |
| 168.2 | Ag | 14.5 | 14.0 | 750 | 0.06 | 6.9 | Se 88% |
| 173.5 | Ag | 0.279 | 12.1 | 97.5 | 0.60 | 0.9 | Se 86% |
| 175.7 | Ag | 0.0024 | 64.2 | 449 | 0.75 | 3.9 | Se 74%, Ti 23% |
| 178.5 | Ag | 2.83 | 37.2 | 388 | 0.40 | 3.2 | Se 87% |
| 192.4 | Ag | 30.0 | 149 | 2394 | 0.23 | 17.7 | Se 84% |
| 198.2 | Ag | 0 | 24.1 | 169 | 0.75 | 1.2 | Se 75%, Ti 24% |
| 202.3 | Ag | 7.82 | 6.19 | 395 | 0.05 | 2.7 | Se 94% |
| 207.0 | Ag | 183 | 205 | 9686 | 0.07 | 63.5 | Se 75%, Ti 24% |
| 218.0 | Ag | 15.6 | 77.3 | 1244 | 0.23 | 7.5 | Se 93% |
| 221.3 | Ag | 13.7 | 35.1 | 864 | 0.14 | 5.1 | Se 91% |
| 223.2 | Ag | 0.120 | 58.1 | 412 | 0.73 | 2.4 | Se 73%, Ti 27% |
| 225.7 | Ag | 3.31 | 40.5 | 433 | 0.39 | 2.5 | Se 88% |
| 229.2 | Ag | 19.8 | 208 | 2347 | 0.36 | 13.1 | Se 52%, Ti 47% |
| 237.9 | Ag | 34.4 | 23.3 | 1711 | 0.04 | 9.0 | Se 99% |
| 248.7 | Ag | 2.71 | 22.0 | 276 | 0.31 | 1.3 | Ti 69%, Se 30% |
| 307.6 | Ag | 373 | 1656 | 28376 | 0.21 | 100.0 | Ti 80%, Se 18% |
| 315.6 | Ag | 4.84 | 51.8 | 580 | 0.37 | 2.0 | Ti 70%, Se 26% |
| 345.3 | Ag | 4.07 | 36.5 | 439 | 0.33 | 1.3 | Si 75%, Se 25%; stretches Si–Se |
| 351.2 | Ag | 0.0651 | 5.94 | 44.5 | 0.67 | 0.1 | Si 75%, Se 24%; stretches Si–Se |
| 361.3 | Ag | 0.190 | 53.0 | 379 | 0.72 | 1.1 | Si 82%, Se 18%; stretches Si–Se |
| 374.9 | Ag | 1.24 | 6.79 | 103 | 0.25 | 0.3 | Si 78%, Se 21%; stretches Si–Se |
| 390.1 | Ag | 14.2 | 245 | 2355 | 0.45 | 5.9 | Si 80%, Se 19%; stretches Si–Se |
| 397.6 | Ag | 5.39 | 166 | 1407 | 0.55 | 3.4 | Si 80%, Se 18%; stretches Si–Se |
| 399.5 | Ag | 3.92 | 5.72 | 216 | 0.09 | 0.5 | Si 81%, Se 17%; stretches Si–Se |
| 404.0 | Ag | 1.33 | 3.86 | 87.0 | 0.15 | 0.2 | Si 82%, Se 17%; stretches Si–Se |
| 406.0 | Ag | 13.2 | 27.6 | 789 | 0.12 | 1.9 | Si 80%, Se 19%; stretches Si–Se |
| 408.1 | Ag | 0.0155 | 14.8 | 104 | 0.74 | 0.2 | Si 84%, Se 16%; stretches Si–Se |
| 420.1 | Ag | 17.4 | 87.4 | 1393 | 0.23 | 3.1 | Si 82%, Se 17%; stretches Si–Se |
| 428.1 | Ag | 1.43 | 23.3 | 227 | 0.44 | 0.5 | Si 84%, Se 16%; stretches Si–Se |
| 433.2 | Ag | 0.886 | 8.74 | 101 | 0.35 | 0.2 | Si 84%, Se 16%; stretches Si–Se |
| 436.0 | Ag | 1.97 | 31.9 | 312 | 0.44 | 0.7 | Si 85%; stretches Si–Se |
| 474.0 | Ag | 8.19 | 51.1 | 726 | 0.27 | 1.4 | Si 87%; stretches Si–Se |
| 475.7 | Ag | 3.03 | 27.4 | 328 | 0.33 | 0.6 | Si 84%, Se 16%; stretches Si–Se |
| 479.7 | Ag | 1.36 | 80.2 | 622 | 0.63 | 1.2 | Si 83%, Se 17%; stretches Si–Se |
| 483.1 | Ag | 0.192 | 69.5 | 495 | 0.73 | 0.9 | Si 83%, Se 17%; stretches Si–Se |

The Raman tensors are static ones, which hold for a laser well below the crystal's electronic transitions. On its k-mesh, r²SCAN+rVV10 gives a gap of 0.83 eV and a smallest direct gap of 0.88 eV. The r²SCAN run for the field gives a gap of 0.84 eV on its own mesh. The laser's 2.33 eV is above every gap calculated here, so the crystal is likely to absorb the light and scatter it resonantly.

These gaps are only a guide to where absorption starts, since semilocal functionals tend to make gaps too small, a k-mesh can miss the band edges, and excitons are left out. The modes' frequencies and symmetries don't depend on the laser, but the strengths are those of scattering far from resonance, and a spectrum measured with this laser may have different ones.

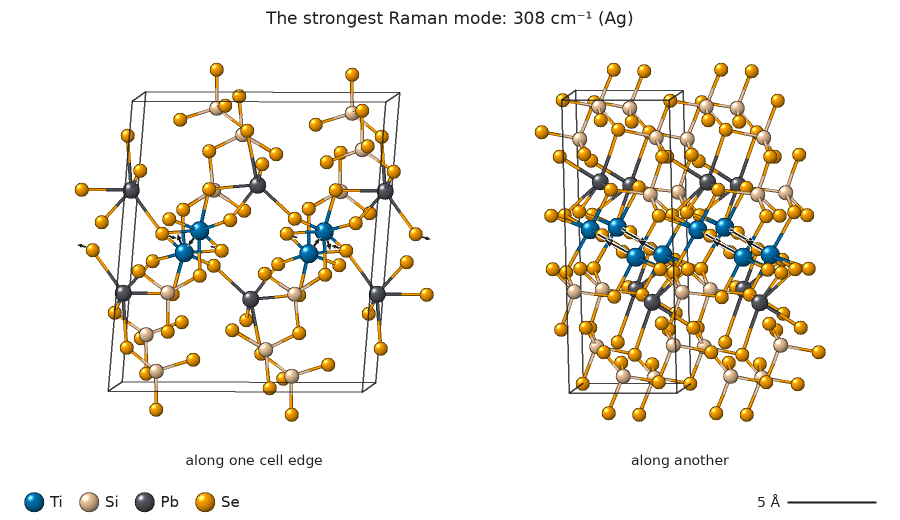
The strongest Raman mode of polymorph F2 of TiSi3PbSe9, at 308 cm⁻¹ (Ag). Its kinetic energy and motion: Ti 80%, Se 18%. The arrows give the atoms' displacements, much enlarged and seen along two edges of the cell. Those under 15% of the largest are left out.

With each line a Lorentzian of 6 cm⁻¹, an assumed width, the spectrum's peaks are as follows, in % of the tallest.

| cm⁻¹ | Height |
| --- | --- |
| 13 | 44.4 |
| 26 | 70.7 |
| 35 | 39.4 |
| 42 | 76.2 |
| 51 | 31.8 |
| 63 | 59.2 |
| 76 | 32.5 |
| 86 | 20.9 |
| 108 | 97.0 |
| 135 | 17.5 |
| 146 | 9.9 |
| 161 | 22.3 |
| 166 | 18.7 |
| 176 | 10.5 |
| 192 | 22.2 |
| 207 | 66.7 |
| 218 | 17.0 |
| 229 | 18.4 |
| 238 | 12.2 |
| 248 | 3.4 |
| 308 | 100.0 |
| 345 | 2.2 |
| 361 | 1.7 |
| 375 | 1.0 |
| 390 | 6.7 |
| 398 | 5.1 |
| 406 | 3.2 |
| 420 | 3.6 |
| 436 | 1.2 |
| 475 | 2.4 |
| 480 | 2.2 |

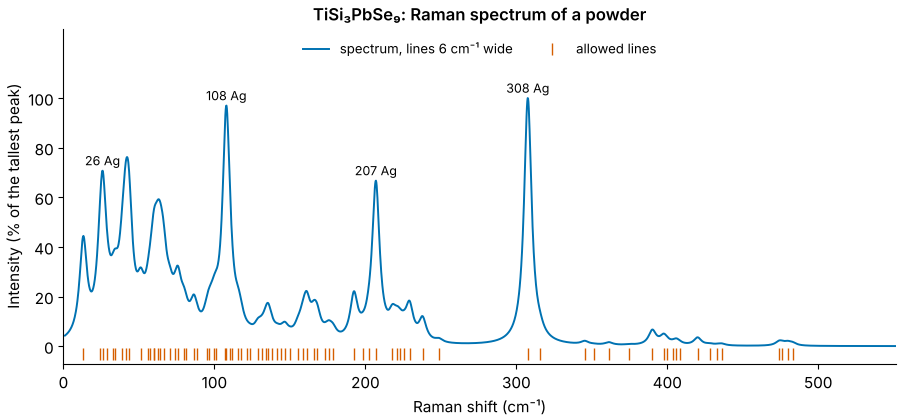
The Stokes Raman spectrum of a powder of polymorph F2 of TiSi3PbSe9, for a laser at 532 nm and 300 K, with resonance left out, with an assumed width of 6 cm⁻¹. The ticks mark every real line that symmetry allows.

### Error bars

The program's estimate of 1.02 Å² is 0.53% of the largest slope, 194 Å². An area goes as a slope's square, so the strongest lines' areas are within about 2%, and weak lines' less well.

The error bars are numerical, and rounded up. They leave out the functional's own error, which is usually the larger, and all effects of temperature.


```
Our DFT code, r²SCAN, the Raman tensors by third-order perturbation theory: 56 atoms (P-1 at rest), 6×3×3 k-points as a start, which the program refines itself where it can, 495 eV, 166 s on one NVIDIA H100 GPU
```

### Limits

The polarisability is the static one. Widths are assumed, and overtones and longitudinal lines are left out.

## Raman spectra of a single crystal: polymorph F2 of TiSi3PbSe9

The state of this polymorph that was run is F2-1.

The modes are from r²SCAN+rVV10, and the response to a field from r²SCAN, in our DFT code.

A single crystal shows a mode's Raman tensor entry by entry. With the laser polarised along i and the analyser along j, a line's area goes as the square of the entry ij, summed over a degenerate mode's partners, times (ν₀ − ν)⁴ (n + 1)/ν, as in a powder. The tensors are those calculated for the Raman spectrum, in the Cartesian axes of the relaxed cell, and are printed in its log.

The largest area is that of the mode at 308 cm⁻¹ (Ag) in the geometry xx, where the squared entry is 2046.5571 Å⁴/amu. With that as 100, at 532 nm and 300 K, the areas are:

| cm⁻¹ | Symmetry | xx | yy | zz | yz | xz | xy |
| --- | --- | --- | --- | --- | --- | --- | --- |
| 13.1 | Ag | 19.6 | 0.9 | 6.6 | 6.6 | 0.0 | 1.1 |
| 23.9 | Ag | 0.2 | 0.7 | 0.2 | 1.8 | 0.2 | 2.6 |
| 25.9 | Ag | 45.2 | 16.9 | 0.1 | 0.9 | 0.1 | 3.4 |
| 29.1 | Ag | 0.7 | 0.5 | 1.7 | 1.1 | 0.6 | 0.0 |
| 32.7 | Ag | 3.7 | 0.7 | 0.2 | 0.0 | 0.3 | 0.0 |
| 34.3 | Ag | 6.8 | 4.2 | 0.1 | 1.0 | 1.4 | 0.0 |
| 38.9 | Ag | 8.6 | 6.9 | 0.0 | 0.0 | 0.1 | 0.9 |
| 41.2 | Ag | 6.9 | 21.1 | 1.2 | 2.2 | 0.5 | 0.6 |
| 43.3 | Ag | 11.5 | 21.2 | 0.4 | 1.2 | 0.1 | 2.2 |
| 51.2 | Ag | 4.2 | 0.4 | 3.6 | 4.3 | 0.0 | 0.3 |
| 56.0 | Ag | 0.3 | 0.3 | 1.6 | 0.5 | 0.0 | 0.0 |
| 57.0 | Ag | 3.5 | 0.0 | 0.4 | 0.1 | 0.1 | 2.1 |
| 59.7 | Ag | 17.7 | 0.5 | 0.0 | 0.0 | 0.0 | 0.3 |
| 60.3 | Ag | 12.7 | 0.0 | 0.0 | 0.0 | 0.1 | 0.1 |
| 62.7 | Ag | 10.5 | 2.8 | 1.7 | 0.5 | 0.2 | 0.1 |
| 64.2 | Ag | 14.3 | 0.8 | 0.0 | 0.0 | 0.0 | 0.2 |
| 66.3 | Ag | 15.5 | 0.3 | 2.4 | 0.9 | 2.6 | 0.0 |
| 70.4 | Ag | 7.6 | 0.9 | 1.4 | 0.1 | 0.9 | 0.3 |
| 73.9 | Ag | 0.8 | 0.5 | 0.9 | 0.1 | 0.1 | 0.0 |
| 75.8 | Ag | 8.2 | 0.6 | 0.1 | 0.1 | 4.1 | 2.5 |
| 79.9 | Ag | 0.8 | 3.4 | 3.4 | 0.3 | 0.2 | 0.0 |
| 80.9 | Ag | 0.2 | 0.2 | 0.1 | 0.4 | 0.2 | 0.3 |
| 86.4 | Ag | 2.0 | 2.0 | 0.6 | 2.3 | 0.1 | 2.6 |
| 88.3 | Ag | 0.5 | 0.0 | 0.2 | 0.1 | 0.0 | 0.1 |
| 95.2 | Ag | 1.1 | 0.1 | 0.0 | 0.2 | 0.2 | 1.5 |
| 96.6 | Ag | 2.1 | 2.5 | 0.8 | 1.0 | 0.0 | 0.2 |
| 99.5 | Ag | 1.9 | 0.8 | 0.4 | 0.1 | 2.6 | 0.1 |
| 101.1 | Ag | 2.1 | 0.3 | 0.3 | 0.2 | 0.3 | 1.2 |
| 107.2 | Ag | 0.2 | 2.1 | 0.0 | 0.4 | 0.0 | 0.7 |
| 107.9 | Ag | 90.6 | 0.6 | 1.7 | 0.5 | 0.0 | 0.5 |
| 110.4 | Ag | 2.0 | 0.1 | 0.1 | 0.4 | 0.0 | 0.0 |
| 111.5 | Ag | 0.0 | 0.2 | 0.4 | 0.4 | 0.1 | 0.0 |
| 115.8 | Ag | 3.1 | 1.9 | 0.2 | 0.5 | 0.2 | 0.1 |
| 117.5 | Ag | 2.7 | 0.5 | 0.1 | 0.0 | 0.0 | 0.0 |
| 121.5 | Ag | 0.1 | 0.0 | 0.0 | 0.1 | 0.0 | 0.0 |
| 123.6 | Ag | 0.2 | 0.0 | 0.3 | 0.1 | 0.0 | 0.0 |
| 128.9 | Ag | 0.1 | 0.1 | 1.0 | 1.2 | 0.5 | 0.1 |
| 131.5 | Ag | 0.9 | 0.0 | 0.1 | 0.0 | 0.0 | 0.5 |
| 134.1 | Ag | 1.0 | 0.0 | 0.0 | 0.0 | 0.4 | 0.7 |
| 135.6 | Ag | 3.6 | 6.3 | 0.0 | 0.2 | 0.1 | 0.1 |
| 138.1 | Ag | 0.7 | 0.2 | 0.0 | 0.0 | 0.0 | 0.1 |
| 141.7 | Ag | 0.2 | 0.1 | 0.6 | 0.6 | 0.1 | 0.1 |
| 144.0 | Ag | 0.2 | 0.0 | 0.1 | 0.1 | 0.0 | 0.1 |
| 146.6 | Ag | 1.3 | 0.1 | 0.0 | 0.0 | 1.9 | 0.2 |
| 150.3 | Ag | 0.1 | 0.0 | 0.0 | 0.0 | 0.2 | 0.2 |
| 155.3 | Ag | 3.1 | 0.4 | 0.0 | 0.1 | 0.3 | 0.1 |
| 158.6 | Ag | 1.7 | 1.6 | 1.3 | 0.0 | 0.1 | 0.2 |
| 161.1 | Ag | 4.7 | 5.0 | 0.5 | 0.5 | 1.3 | 0.1 |
| 166.0 | Ag | 4.8 | 0.3 | 1.6 | 0.0 | 0.4 | 0.0 |
| 168.2 | Ag | 4.9 | 0.6 | 1.2 | 0.0 | 0.0 | 0.0 |
| 173.5 | Ag | 0.7 | 0.1 | 0.0 | 0.0 | 0.1 | 0.0 |
| 175.7 | Ag | 2.0 | 1.3 | 0.1 | 0.1 | 0.1 | 0.6 |
| 178.5 | Ag | 0.6 | 0.1 | 0.5 | 0.0 | 1.3 | 0.0 |
| 192.4 | Ag | 0.1 | 13.5 | 1.4 | 0.7 | 0.0 | 1.5 |
| 198.2 | Ag | 0.8 | 0.4 | 0.1 | 0.0 | 0.0 | 0.1 |
| 202.3 | Ag | 1.2 | 0.5 | 0.6 | 0.1 | 0.0 | 0.1 |
| 207.0 | Ag | 42.3 | 8.0 | 8.6 | 0.5 | 0.0 | 1.3 |
| 218.0 | Ag | 0.1 | 5.7 | 1.9 | 0.0 | 0.2 | 0.0 |
| 221.3 | Ag | 3.2 | 0.9 | 0.2 | 0.2 | 0.1 | 0.3 |
| 223.2 | Ag | 0.1 | 0.6 | 0.0 | 0.0 | 0.2 | 1.0 |
| 225.7 | Ag | 2.1 | 0.0 | 0.0 | 0.0 | 0.1 | 0.3 |
| 229.2 | Ag | 12.5 | 0.0 | 0.0 | 0.4 | 1.0 | 0.0 |
| 237.9 | Ag | 2.0 | 1.1 | 5.1 | 0.1 | 0.0 | 0.0 |
| 248.7 | Ag | 0.0 | 0.7 | 0.1 | 0.1 | 0.1 | 0.2 |
| 307.6 | Ag | 100.0 | 5.7 | 0.2 | 0.0 | 1.1 | 0.2 |
| 315.6 | Ag | 1.7 | 0.0 | 0.0 | 0.1 | 0.2 | 0.0 |
| 345.3 | Ag | 0.0 | 0.0 | 1.0 | 0.2 | 0.0 | 0.0 |
| 351.2 | Ag | 0.0 | 0.0 | 0.0 | 0.0 | 0.1 | 0.0 |
| 361.3 | Ag | 0.1 | 0.4 | 0.3 | 0.0 | 0.3 | 0.0 |
| 374.9 | Ag | 0.0 | 0.1 | 0.1 | 0.0 | 0.0 | 0.0 |
| 390.1 | Ag | 0.0 | 0.3 | 6.1 | 0.2 | 0.2 | 0.0 |
| 397.6 | Ag | 3.6 | 0.3 | 0.0 | 0.1 | 0.0 | 0.0 |
| 399.5 | Ag | 0.2 | 0.0 | 0.3 | 0.0 | 0.0 | 0.0 |
| 404.0 | Ag | 0.1 | 0.1 | 0.0 | 0.0 | 0.0 | 0.0 |
| 406.0 | Ag | 1.4 | 0.2 | 0.1 | 0.0 | 0.0 | 0.0 |
| 408.1 | Ag | 0.1 | 0.2 | 0.0 | 0.0 | 0.0 | 0.0 |
| 420.1 | Ag | 0.4 | 0.0 | 2.5 | 0.1 | 0.1 | 0.1 |
| 428.1 | Ag | 0.5 | 0.0 | 0.0 | 0.0 | 0.0 | 0.0 |
| 433.2 | Ag | 0.2 | 0.0 | 0.0 | 0.0 | 0.0 | 0.0 |
| 436.0 | Ag | 0.2 | 0.0 | 0.2 | 0.1 | 0.1 | 0.0 |
| 474.0 | Ag | 0.1 | 0.0 | 1.1 | 0.0 | 0.1 | 0.0 |
| 475.7 | Ag | 0.1 | 0.1 | 0.1 | 0.0 | 0.2 | 0.0 |
| 479.7 | Ag | 0.4 | 0.5 | 0.4 | 0.0 | 0.0 | 0.0 |
| 483.1 | Ag | 0.0 | 0.4 | 0.4 | 0.0 | 0.1 | 0.0 |

The Raman tensors are static ones, which hold for a laser well below the crystal's electronic transitions. On its k-mesh, r²SCAN+rVV10 gives a gap of 0.83 eV and a smallest direct gap of 0.88 eV. The r²SCAN run for the field gives a gap of 0.84 eV on its own mesh. The laser's 2.33 eV is above every gap calculated here, so the crystal is likely to absorb the light and scatter it resonantly.

These gaps are only a guide to where absorption starts, since semilocal functionals tend to make gaps too small, a k-mesh can miss the band edges, and excitons are left out. The modes' frequencies and symmetries don't depend on the laser, but the strengths are those of scattering far from resonance, and a spectrum measured with this laser may have different ones.

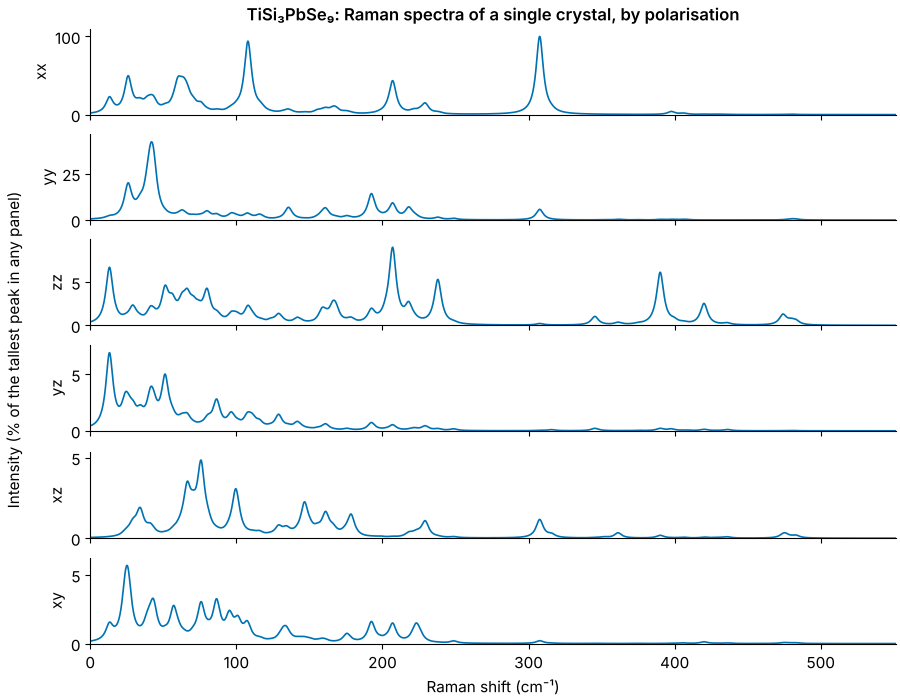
The Raman spectra of a single crystal of polymorph F2 of TiSi3PbSe9 at 532 nm and 300 K, with resonance left out. Each panel's two letters are the Cartesian axes along which the incoming and the scattered light are polarised, and each has its own scale. Lines are drawn 6 cm⁻¹ wide.

## The vibrations under pressure: polymorph F2 of TiSi3PbSe9

The state of this polymorph that was run is F2-1.

The modes are from r²SCAN+rVV10, in our DFT code.

Pressure shortens bonds and usually raises their frequencies, and a mode that falls instead may point to a coming distortion. The elastic constants and the atoms' shifts under strain, from strained cells, gave the cell and the atoms for a small pressure of each sign. Each of those cells then had its force constants calculated as the relaxed one had, by displacements of 0.015 Å in r²SCAN+rVV10, in our DFT code.

The relaxed cell was strained in each of the six ways, in both senses, with the atoms held at their fractional places. The stress in GPa, positive in tension, and the forces in eV/Å are from r²SCAN+rVV10 on a mesh of 6×3×2 k-points. Shears are engineering strains, and tensors are listed as xx, yy, zz, yz, xz and xy. Our DFT code returned:

```
strain xx +1%
stress 1.2839 0.2807 0.3560 -0.0691 0.1189 0.1104
Si1 0.10873 0.07393 0.00794
Si2 -0.11642 -0.07553 -0.01098
Si3 0.08243 0.04457 0.03820
Si4 -0.08143 -0.03545 -0.03962
Si5 -0.10064 -0.01260 -0.00281
Si6 0.09672 0.00913 0.00064
Si7 0.11642 0.07553 0.01098
Si8 -0.10873 -0.07393 -0.00794
Si9 0.08143 0.03545 0.03962
Si10 -0.08243 -0.04457 -0.03820
Si11 -0.09672 -0.00913 -0.00064
Si12 0.10064 0.01260 0.00281
Ti1 0.04908 -0.00972 0.01960
Ti2 -0.03132 0.00918 -0.02095
Ti3 0.03132 -0.00918 0.02095
Ti4 -0.04908 0.00972 -0.01960
Se1 -0.03694 0.08137 -0.02617
Se2 0.04257 -0.07821 0.02699
Se3 -0.16433 0.02028 -0.04448
Se4 0.01233 0.00856 -0.03464
Se5 -0.01071 0.03224 -0.04297
Se6 -0.15128 -0.05434 -0.04223
Se7 -0.01336 -0.00723 0.02755
Se8 -0.12501 -0.04679 -0.00700
Se9 0.16296 -0.01495 0.04673
Se10 0.04422 0.00444 -0.02762
Se11 -0.01570 -0.02187 0.04133
Se12 -0.04638 -0.01386 0.03009
Se13 -0.02886 -0.04142 -0.00987
Se14 -0.02404 -0.05884 0.03650
Se15 0.02690 0.06035 -0.03533
Se16 0.12584 0.04652 0.00810
Se17 0.03245 0.04832 0.00498
Se18 0.16070 0.05453 0.04183
Se19 -0.04257 0.07821 -0.02699
Se20 0.03694 -0.08137 0.02617
Se21 -0.16296 0.01495 -0.04673
Se22 0.01336 0.00723 -0.02755
Se23 0.01570 0.02187 -0.04133
Se24 -0.16070 -0.05453 -0.04183
Se25 -0.01233 -0.00856 0.03464
Se26 -0.12584 -0.04652 -0.00810
Se27 0.16433 -0.02028 0.04448
Se28 0.04638 0.01386 -0.03009
Se29 0.01071 -0.03224 0.04297
Se30 -0.04422 -0.00444 0.02762
Se31 -0.03245 -0.04832 -0.00498
Se32 -0.02690 -0.06035 0.03533
Se33 0.02404 0.05884 -0.03650
Se34 0.12501 0.04679 0.00700
Se35 0.02886 0.04142 0.00987
Se36 0.15128 0.05434 0.04223
Pb1 0.08232 -0.00806 0.04094
Pb2 -0.08097 0.02135 -0.03248
Pb3 0.08097 -0.02135 0.03248
Pb4 -0.08232 0.00806 -0.04094

strain xx -1%
stress -1.3768 -0.2945 -0.3782 0.0710 -0.1333 -0.1204
Si1 -0.12347 -0.08395 -0.00956
Si2 0.13420 0.08434 0.01197
Si3 -0.09924 -0.04945 -0.04007
Si4 0.09780 0.04184 0.04331
Si5 0.12161 0.01414 0.00527
Si6 -0.11902 -0.00915 -0.00258
Si7 -0.13420 -0.08434 -0.01197
Si8 0.12347 0.08395 0.00956
Si9 -0.09780 -0.04184 -0.04331
Si10 0.09924 0.04945 0.04007
Si11 0.11902 0.00915 0.00258
Si12 -0.12161 -0.01414 -0.00527
Ti1 -0.05143 0.01039 -0.02146
Ti2 0.03532 -0.01104 0.02064
Ti3 -0.03532 0.01104 -0.02064
Ti4 0.05143 -0.01039 0.02146
Se1 0.04026 -0.08491 0.02703
Se2 -0.04602 0.08295 -0.02843
Se3 0.18669 -0.02008 0.04730
Se4 -0.01198 -0.01052 0.03593
Se5 0.01406 -0.03330 0.04688
Se6 0.16646 0.06217 0.04436
Se7 0.01326 0.00892 -0.02846
Se8 0.14090 0.05156 0.00889
Se9 -0.18437 0.01648 -0.04843
Se10 -0.04302 -0.00300 0.02662
Se11 0.01182 0.02375 -0.04466
Se12 0.04583 0.01234 -0.03024
Se13 0.03311 0.04487 0.01228
Se14 0.02658 0.05852 -0.03870
Se15 -0.03006 -0.06272 0.03731
Se16 -0.14258 -0.05150 -0.00997
Se17 -0.03822 -0.05067 -0.00823
Se18 -0.17655 -0.06127 -0.04443
Se19 0.04602 -0.08295 0.02843
Se20 -0.04026 0.08491 -0.02703
Se21 0.18437 -0.01648 0.04843
Se22 -0.01326 -0.00892 0.02846
Se23 -0.01182 -0.02375 0.04466
Se24 0.17655 0.06127 0.04443
Se25 0.01198 0.01052 -0.03593
Se26 0.14258 0.05150 0.00997
Se27 -0.18669 0.02008 -0.04730
Se28 -0.04583 -0.01234 0.03024
Se29 -0.01406 0.03330 -0.04688
Se30 0.04302 0.00300 -0.02662
Se31 0.03822 0.05067 0.00823
Se32 0.03006 0.06272 -0.03731
Se33 -0.02658 -0.05852 0.03870
Se34 -0.14090 -0.05156 -0.00889
Se35 -0.03311 -0.04487 -0.01228
Se36 -0.16646 -0.06217 -0.04436
Pb1 -0.08860 0.00688 -0.04441
Pb2 0.08647 -0.02129 0.03445
Pb3 -0.08647 0.02129 -0.03445
Pb4 0.08860 -0.00688 0.04441

strain yy +1%
stress 0.2809 1.2583 0.3518 -0.0003 0.1215 0.0505
Si1 -0.03314 -0.10751 -0.06786
Si2 0.04385 0.09762 0.07117
Si3 -0.04254 -0.01873 -0.13556
Si4 0.04765 -0.02249 0.13877
Si5 0.06140 0.05493 0.10953
Si6 -0.05583 -0.05802 -0.10346
Si7 -0.04385 -0.09762 -0.07117
Si8 0.03314 0.10751 0.06786
Si9 -0.04765 0.02249 -0.13877
Si10 0.04254 0.01873 0.13556
Si11 0.05583 0.05802 0.10346
Si12 -0.06140 -0.05493 -0.10953
Ti1 0.03550 0.04676 0.02041
Ti2 -0.03159 -0.05999 -0.01086
Ti3 0.03159 0.05999 0.01086
Ti4 -0.03550 -0.04676 -0.02041
Se1 -0.01481 0.18479 -0.04029
Se2 0.01200 -0.15324 0.00789
Se3 0.00370 0.03949 -0.01644
Se4 -0.02848 -0.20806 -0.06307
Se5 -0.00370 0.18410 0.04829
Se6 -0.03024 -0.03709 -0.01307
Se7 0.02348 0.21025 0.06645
Se8 0.00698 -0.11740 0.05084
Se9 -0.00955 -0.03984 0.00852
Se10 0.03686 0.19096 0.04494
Se11 -0.00678 -0.20257 -0.05210
Se12 -0.03853 -0.18385 -0.04786
Se13 0.01209 -0.17537 0.08689
Se14 0.00014 -0.14557 0.04235
Se15 -0.00893 0.14711 -0.03639
Se16 -0.00895 0.11384 -0.04655
Se17 -0.01385 0.15696 -0.08482
Se18 0.02628 0.01680 0.01041
Se19 -0.01200 0.15324 -0.00789
Se20 0.01481 -0.18479 0.04029
Se21 0.00955 0.03984 -0.00852
Se22 -0.02348 -0.21025 -0.06645
Se23 0.00678 0.20257 0.05210
Se24 -0.02628 -0.01680 -0.01041
Se25 0.02848 0.20806 0.06307
Se26 0.00895 -0.11384 0.04655
Se27 -0.00370 -0.03949 0.01644
Se28 0.03853 0.18385 0.04786
Se29 0.00370 -0.18410 -0.04829
Se30 -0.03686 -0.19096 -0.04494
Se31 0.01385 -0.15696 0.08482
Se32 0.00893 -0.14711 0.03639
Se33 -0.00014 0.14557 -0.04235
Se34 -0.00698 0.11740 -0.05084
Se35 -0.01209 0.17537 -0.08689
Se36 0.03024 0.03709 0.01307
Pb1 0.03065 -0.04589 -0.03200
Pb2 -0.02675 0.05147 0.02981
Pb3 0.02675 -0.05147 -0.02981
Pb4 -0.03065 0.04589 0.03200

strain yy -1%
stress -0.2943 -1.3501 -0.3722 -0.0069 -0.1328 -0.0610
Si1 0.03834 0.12103 0.07687
Si2 -0.04816 -0.11110 -0.08126
Si3 0.04829 0.02657 0.15063
Si4 -0.05430 0.02429 -0.15334
Si5 -0.06775 -0.06030 -0.11866
Si6 0.06076 0.06647 0.11277
Si7 0.04816 0.11110 0.08126
Si8 -0.03834 -0.12103 -0.07687
Si9 0.05430 -0.02429 0.15334
Si10 -0.04829 -0.02657 -0.15063
Si11 -0.06076 -0.06647 -0.11277
Si12 0.06775 0.06030 0.11866
Ti1 -0.03765 -0.05706 -0.01997
Ti2 0.03554 0.07078 0.00716
Ti3 -0.03554 -0.07078 -0.00716
Ti4 0.03765 0.05706 0.01997
Se1 0.01062 -0.19780 0.03965
Se2 -0.00742 0.16531 -0.00514
Se3 -0.00479 -0.04574 0.01648
Se4 0.03213 0.22532 0.06922
Se5 0.00230 -0.19306 -0.05533
Se6 0.03049 0.03847 0.01207
Se7 -0.02651 -0.22774 -0.07286
Se8 -0.00964 0.12138 -0.05500
Se9 0.01224 0.04835 -0.00613
Se10 -0.04019 -0.20568 -0.05306
Se11 0.00799 0.21443 0.05946
Se12 0.04132 0.19514 0.05526
Se13 -0.01446 0.18721 -0.09557
Se14 0.00199 0.14953 -0.04379
Se15 0.00745 -0.15258 0.03778
Se16 0.01088 -0.11776 0.05122
Se17 0.01529 -0.16405 0.09135
Se18 -0.02576 -0.01621 -0.00927
Se19 0.00742 -0.16531 0.00514
Se20 -0.01062 0.19780 -0.03965
Se21 -0.01224 -0.04835 0.00613
Se22 0.02651 0.22774 0.07286
Se23 -0.00799 -0.21443 -0.05946
Se24 0.02576 0.01621 0.00927
Se25 -0.03213 -0.22532 -0.06922
Se26 -0.01088 0.11776 -0.05122
Se27 0.00479 0.04574 -0.01648
Se28 -0.04132 -0.19514 -0.05526
Se29 -0.00230 0.19306 0.05533
Se30 0.04019 0.20568 0.05306
Se31 -0.01529 0.16405 -0.09135
Se32 -0.00745 0.15258 -0.03778
Se33 -0.00199 -0.14953 0.04379
Se34 0.00964 -0.12138 0.05500
Se35 0.01446 -0.18721 0.09557
Se36 -0.03049 -0.03847 -0.01207
Pb1 -0.02959 0.05277 0.03328
Pb2 0.02580 -0.05799 -0.03354
Pb3 -0.02580 0.05799 0.03354
Pb4 0.02959 -0.05277 -0.03328

strain zz +1%
stress 0.3580 0.3532 1.1828 -0.0080 -0.1080 -0.0372
Si1 -0.07890 0.01967 0.10022
Si2 0.07618 -0.01292 -0.10210
Si3 -0.04972 0.03146 0.08772
Si4 0.04289 0.00345 -0.08422
Si5 0.06562 0.01168 -0.09026
Si6 -0.07522 0.01234 0.09435
Si7 -0.07618 0.01292 0.10210
Si8 0.07890 -0.01967 -0.10022
Si9 -0.04289 -0.00345 0.08422
Si10 0.04972 -0.03146 -0.08772
Si11 0.07522 -0.01234 -0.09435
Si12 -0.06562 -0.01168 0.09026
Ti1 0.04396 -0.02322 -0.03727
Ti2 -0.03424 0.02324 0.00448
Ti3 0.03424 -0.02324 -0.00448
Ti4 -0.04396 0.02322 0.03727
Se1 -0.02928 0.04142 -0.04916
Se2 0.03665 -0.03335 0.03880
Se3 0.01671 -0.01417 -0.10072
Se4 0.06727 -0.03335 -0.22505
Se5 -0.00999 0.04373 -0.00605
Se6 0.03845 0.00351 -0.21271
Se7 -0.06737 0.03699 0.22521
Se8 0.01247 -0.04233 0.03075
Se9 -0.01808 0.02132 0.11428
Se10 0.04174 0.02502 -0.16826
Se11 0.00270 -0.05165 0.02623
Se12 -0.04102 -0.04654 0.14642
Se13 -0.01788 -0.06591 0.02006
Se14 0.00540 -0.04485 0.06440
Se15 0.00713 0.03793 -0.06048
Se16 -0.01047 0.04356 -0.02620
Se17 0.00227 0.07671 -0.04417
Se18 -0.03551 -0.01101 0.21358
Se19 -0.03665 0.03335 -0.03880
Se20 0.02928 -0.04142 0.04916
Se21 0.01808 -0.02132 -0.11428
Se22 0.06737 -0.03699 -0.22521
Se23 -0.00270 0.05165 -0.02623
Se24 0.03551 0.01101 -0.21358
Se25 -0.06727 0.03335 0.22505
Se26 0.01047 -0.04356 0.02620
Se27 -0.01671 0.01417 0.10072
Se28 0.04102 0.04654 -0.14642
Se29 0.00999 -0.04373 0.00605
Se30 -0.04174 -0.02502 0.16826
Se31 -0.00227 -0.07671 0.04417
Se32 -0.00713 -0.03793 0.06048
Se33 -0.00540 0.04485 -0.06440
Se34 -0.01247 0.04233 -0.03075
Se35 0.01788 0.06591 -0.02006
Se36 -0.03845 -0.00351 0.21271
Pb1 0.03657 -0.00493 0.02032
Pb2 -0.04284 0.00739 -0.01142
Pb3 0.04284 -0.00739 0.01142
Pb4 -0.03657 0.00493 -0.02032

strain zz -1%
stress -0.3761 -0.3707 -1.2691 0.0100 0.1362 0.0416
Si1 0.08815 -0.02391 -0.11428
Si2 -0.08359 0.01558 0.11523
Si3 0.05708 -0.03287 -0.09929
Si4 -0.04998 -0.00299 0.09712
Si5 -0.07316 -0.01377 0.10615
Si6 0.08216 -0.01239 -0.11010
Si7 0.08359 -0.01558 -0.11523
Si8 -0.08815 0.02391 0.11428
Si9 0.04998 0.00299 -0.09712
Si10 -0.05708 0.03287 0.09929
Si11 -0.08216 0.01239 0.11010
Si12 0.07316 0.01377 -0.10615
Ti1 -0.04852 0.02627 0.03937
Ti2 0.03916 -0.02713 -0.00614
Ti3 -0.03916 0.02713 0.00614
Ti4 0.04852 -0.02627 -0.03937
Se1 0.03077 -0.04145 0.05032
Se2 -0.03941 0.03294 -0.03961
Se3 -0.02000 0.01662 0.10850
Se4 -0.07508 0.03127 0.24266
Se5 0.00890 -0.04365 0.00983
Se6 -0.04663 -0.00396 0.22945
Se7 0.07574 -0.03578 -0.24267
Se8 -0.01513 0.04406 -0.02993
Se9 0.02299 -0.02103 -0.12206
Se10 -0.04674 -0.02548 0.18433
Se11 -0.00179 0.05385 -0.03095
Se12 0.04609 0.04879 -0.16195
Se13 0.01898 0.06912 -0.02061
Se14 -0.00536 0.04425 -0.06624
Se15 -0.00916 -0.03810 0.06200
Se16 0.01185 -0.04559 0.02579
Se17 -0.00352 -0.07861 0.04446
Se18 0.04420 0.01319 -0.23035
Se19 0.03941 -0.03294 0.03961
Se20 -0.03077 0.04145 -0.05032
Se21 -0.02299 0.02103 0.12206
Se22 -0.07574 0.03578 0.24267
Se23 0.00179 -0.05385 0.03095
Se24 -0.04420 -0.01319 0.23035
Se25 0.07508 -0.03127 -0.24266
Se26 -0.01185 0.04559 -0.02579
Se27 0.02000 -0.01662 -0.10850
Se28 -0.04609 -0.04879 0.16195
Se29 -0.00890 0.04365 -0.00983
Se30 0.04674 0.02548 -0.18433
Se31 0.00352 0.07861 -0.04446
Se32 0.00916 0.03810 -0.06200
Se33 0.00536 -0.04425 0.06624
Se34 0.01513 -0.04406 0.02993
Se35 -0.01898 -0.06912 0.02061
Se36 0.04663 0.00396 -0.22945
Pb1 -0.03741 0.00449 -0.02355
Pb2 0.04343 -0.00878 0.01194
Pb3 -0.04343 0.00878 -0.01194
Pb4 0.03741 -0.00449 0.02355

strain yz +2%
stress -0.1494 -0.0164 -0.0391 0.8813 -0.0648 0.2366
Si1 0.08914 -0.15816 0.05011
Si2 -0.08756 0.17614 -0.04396
Si3 0.04353 -0.25990 0.07309
Si4 -0.03766 0.26966 -0.00531
Si5 -0.05032 0.16873 0.04446
Si6 0.04426 -0.16017 0.01667
Si7 0.08756 -0.17614 0.04396
Si8 -0.08914 0.15816 -0.05011
Si9 0.03766 -0.26966 0.00531
Si10 -0.04353 0.25990 -0.07309
Si11 -0.04426 0.16017 -0.01667
Si12 0.05032 -0.16873 -0.04446
Ti1 -0.01910 0.00373 -0.08330
Ti2 0.00811 -0.00627 0.06007
Ti3 -0.00811 0.00627 -0.06007
Ti4 0.01910 -0.00373 0.08330
Se1 0.08060 -0.04786 0.10727
Se2 -0.08094 0.02183 -0.08254
Se3 -0.00770 -0.06776 -0.04997
Se4 -0.02988 -0.18922 -0.09457
Se5 0.06247 0.06685 0.11714
Se6 -0.02911 -0.07094 -0.02261
Se7 0.01785 0.19022 0.11395
Se8 -0.05768 0.12811 -0.13536
Se9 0.00601 0.05740 0.06412
Se10 0.00469 0.04604 0.11218
Se11 -0.06887 -0.07565 -0.12724
Se12 -0.00370 -0.05453 -0.15934
Se13 -0.05864 0.20390 -0.17398
Se14 -0.07940 0.09969 -0.12808
Se15 0.07797 -0.09090 0.10766
Se16 0.05437 -0.12509 0.14326
Se17 0.09440 -0.20522 0.19578
Se18 0.03662 0.06429 0.00098
Se19 0.08094 -0.02183 0.08254
Se20 -0.08060 0.04786 -0.10727
Se21 -0.00601 -0.05740 -0.06412
Se22 -0.01785 -0.19022 -0.11395
Se23 0.06887 0.07565 0.12724
Se24 -0.03662 -0.06429 -0.00098
Se25 0.02988 0.18922 0.09457
Se26 -0.05437 0.12509 -0.14326
Se27 0.00770 0.06776 0.04997
Se28 0.00370 0.05453 0.15934
Se29 -0.06247 -0.06685 -0.11714
Se30 -0.00469 -0.04604 -0.11218
Se31 -0.09440 0.20522 -0.19578
Se32 -0.07797 0.09090 -0.10766
Se33 0.07940 -0.09969 0.12808
Se34 0.05768 -0.12811 0.13536
Se35 0.05864 -0.20390 0.17398
Se36 0.02911 0.07094 0.02261
Pb1 0.02670 0.00019 0.01587
Pb2 -0.02403 0.01779 0.00999
Pb3 0.02403 -0.01779 -0.00999
Pb4 -0.02670 -0.00019 -0.01587

strain yz -2%
stress 0.1311 -0.0290 -0.0034 -0.8852 0.0583 -0.2295
Si1 -0.07857 0.15470 -0.03862
Si2 0.07912 -0.17341 0.03138
Si3 -0.03544 0.25001 -0.05410
Si4 0.02874 -0.26234 -0.01081
Si5 0.03815 -0.17503 -0.05794
Si6 -0.03368 0.16432 -0.00250
Si7 -0.07912 0.17341 -0.03138
Si8 0.07857 -0.15470 0.03862
Si9 -0.02874 0.26234 0.01081
Si10 0.03544 -0.25001 0.05410
Si11 0.03368 -0.16432 0.00250
Si12 -0.03815 0.17503 0.05794
Ti1 0.01421 -0.00581 0.08005
Ti2 -0.00101 0.00651 -0.05910
Ti3 0.00101 -0.00651 0.05910
Ti4 -0.01421 0.00581 -0.08005
Se1 -0.07742 0.04518 -0.10844
Se2 0.07642 -0.01926 0.08511
Se3 0.00737 0.06859 0.04955
Se4 0.03089 0.19674 0.09849
Se5 -0.06447 -0.07594 -0.12555
Se6 0.02906 0.07084 0.02345
Se7 -0.01726 -0.19913 -0.11998
Se8 0.04972 -0.11941 0.12504
Se9 -0.00545 -0.05575 -0.06243
Se10 -0.00492 -0.05212 -0.11708
Se11 0.07055 0.08862 0.13575
Se12 0.00696 0.06319 0.16376
Se13 0.05373 -0.18524 0.16454
Se14 0.07465 -0.09628 0.11984
Se15 -0.07642 0.08506 -0.10043
Se16 -0.04707 0.11483 -0.13484
Se17 -0.09029 0.18758 -0.18482
Se18 -0.03534 -0.06365 -0.00358
Se19 -0.07642 0.01926 -0.08511
Se20 0.07742 -0.04518 0.10844
Se21 0.00545 0.05575 0.06243
Se22 0.01726 0.19913 0.11998
Se23 -0.07055 -0.08862 -0.13575
Se24 0.03534 0.06365 0.00358
Se25 -0.03089 -0.19674 -0.09849
Se26 0.04707 -0.11483 0.13484
Se27 -0.00737 -0.06859 -0.04955
Se28 -0.00696 -0.06319 -0.16376
Se29 0.06447 0.07594 0.12555
Se30 0.00492 0.05212 0.11708
Se31 0.09029 -0.18758 0.18482
Se32 0.07642 -0.08506 0.10043
Se33 -0.07465 0.09628 -0.11984
Se34 -0.04972 0.11941 -0.12504
Se35 -0.05373 0.18524 -0.16454
Se36 -0.02906 -0.07084 -0.02345
Pb1 -0.03046 -0.00160 -0.01294
Pb2 0.02626 -0.01762 -0.01318
Pb3 -0.02626 0.01762 0.01318
Pb4 0.03046 0.00160 0.01294

strain xz +2%
stress 0.2235 0.2444 -0.2668 -0.0561 0.8847 -0.1328
Si1 0.04265 0.07187 -0.16341
Si2 -0.05326 -0.07157 0.15959
Si3 0.07901 0.08942 -0.15558
Si4 -0.08509 -0.07432 0.13956
Si5 -0.00801 -0.02739 0.16051
Si6 0.01266 0.03228 -0.16729
Si7 0.05326 0.07157 -0.15959
Si8 -0.04265 -0.07187 0.16341
Si9 0.08509 0.07432 -0.13956
Si10 -0.07901 -0.08942 0.15558
Si11 -0.01266 -0.03228 0.16729
Si12 0.00801 0.02739 -0.16051
Ti1 0.03477 0.03552 0.13968
Ti2 -0.04275 -0.06670 -0.10677
Ti3 0.04275 0.06670 0.10677
Ti4 -0.03477 -0.03552 -0.13968
Se1 -0.03339 0.09580 -0.05542
Se2 0.02897 -0.09563 0.07132
Se3 -0.12126 0.01552 -0.01191
Se4 -0.11824 -0.03413 0.15766
Se5 -0.07090 0.07010 0.00744
Se6 -0.14992 -0.04141 0.06258
Se7 0.10831 0.02532 -0.15946
Se8 0.02202 -0.05209 0.00953
Se9 0.12206 -0.01114 0.00213
Se10 -0.07320 0.00061 0.13009
Se11 0.08027 -0.05459 -0.03368
Se12 0.07304 0.00363 -0.13086
Se13 0.01710 -0.07111 0.00329
Se14 0.09494 -0.08044 0.04850
Se15 -0.09561 0.07659 -0.02695
Se16 -0.01562 0.04948 -0.00290
Se17 -0.02867 0.10462 -0.02728
Se18 0.14913 0.04456 -0.05299
Se19 -0.02897 0.09563 -0.07132
Se20 0.03339 -0.09580 0.05542
Se21 -0.12206 0.01114 -0.00213
Se22 -0.10831 -0.02532 0.15946
Se23 -0.08027 0.05459 0.03368
Se24 -0.14913 -0.04456 0.05299
Se25 0.11824 0.03413 -0.15766
Se26 0.01562 -0.04948 0.00290
Se27 0.12126 -0.01552 0.01191
Se28 -0.07304 -0.00363 0.13086
Se29 0.07090 -0.07010 -0.00744
Se30 0.07320 -0.00061 -0.13009
Se31 0.02867 -0.10462 0.02728
Se32 0.09561 -0.07659 0.02695
Se33 -0.09494 0.08044 -0.04850
Se34 -0.02202 0.05209 -0.00953
Se35 -0.01710 0.07111 -0.00329
Se36 0.14992 0.04141 -0.06258
Pb1 0.05430 0.03351 0.06793
Pb2 -0.03926 -0.02745 -0.07172
Pb3 0.03926 0.02745 0.07172
Pb4 -0.05430 -0.03351 -0.06793

strain xz -2%
stress -0.2801 -0.2638 0.2205 0.0668 -0.8727 0.1391
Si1 -0.03713 -0.07898 0.15716
Si2 0.04930 0.07739 -0.15336
Si3 -0.07761 -0.09066 0.14893
Si4 0.08414 0.07551 -0.13190
Si5 0.00237 0.02881 -0.15604
Si6 -0.00713 -0.03440 0.16270
Si7 -0.04930 -0.07739 0.15336
Si8 0.03713 0.07898 -0.15716
Si9 -0.08414 -0.07551 0.13190
Si10 0.07761 0.09066 -0.14893
Si11 0.00713 0.03440 -0.16270
Si12 -0.00237 -0.02881 0.15604
Ti1 -0.04321 -0.02920 -0.14329
Ti2 0.05191 0.06011 0.10859
Ti3 -0.05191 -0.06011 -0.10859
Ti4 0.04321 0.02920 0.14329
Se1 0.04033 -0.10251 0.06137
Se2 -0.03624 0.10185 -0.07682
Se3 0.11819 -0.01404 0.01794
Se4 0.11534 0.02986 -0.14793
Se5 0.07159 -0.07326 -0.00275
Se6 0.14890 0.04254 -0.05574
Se7 -0.10527 -0.02189 0.14950
Se8 -0.02221 0.05483 -0.01145
Se9 -0.11899 0.01120 -0.00716
Se10 0.07216 0.00161 -0.12311
Se11 -0.07947 0.05919 0.02862
Se12 -0.07151 -0.00402 0.12410
Se13 -0.01232 0.07575 -0.00083
Se14 -0.09357 0.08237 -0.05339
Se15 0.09171 -0.07978 0.03258
Se16 0.01407 -0.05294 0.00488
Se17 0.02228 -0.10827 0.02386
Se18 -0.14758 -0.04346 0.04721
Se19 0.03624 -0.10185 0.07682
Se20 -0.04033 0.10251 -0.06137
Se21 0.11899 -0.01120 0.00716
Se22 0.10527 0.02189 -0.14950
Se23 0.07947 -0.05919 -0.02862
Se24 0.14758 0.04346 -0.04721
Se25 -0.11534 -0.02986 0.14793
Se26 -0.01407 0.05294 -0.00488
Se27 -0.11819 0.01404 -0.01794
Se28 0.07151 0.00402 -0.12410
Se29 -0.07159 0.07326 0.00275
Se30 -0.07216 -0.00161 0.12311
Se31 -0.02228 0.10827 -0.02386
Se32 -0.09171 0.07978 -0.03258
Se33 0.09357 -0.08237 0.05339
Se34 0.02221 -0.05483 0.01145
Se35 0.01232 -0.07575 0.00083
Se36 -0.14890 -0.04254 0.05574
Pb1 -0.06541 -0.03310 -0.07167
Pb2 0.05133 0.02469 0.07074
Pb3 -0.05133 -0.02469 -0.07074
Pb4 0.06541 0.03310 0.07167

strain xy +2%
stress 0.2118 0.0972 -0.0887 0.2327 -0.1397 0.6521
Si1 0.13827 -0.06909 0.06728
Si2 -0.13642 0.08819 -0.06676
Si3 0.05935 -0.09134 0.05213
Si4 -0.04485 0.09963 -0.04954
Si5 -0.02458 0.13034 -0.05660
Si6 0.01471 -0.13515 0.04912
Si7 0.13642 -0.08819 0.06676
Si8 -0.13827 0.06909 -0.06728
Si9 0.04485 -0.09963 0.04954
Si10 -0.05935 0.09134 -0.05213
Si11 -0.01471 0.13515 -0.04912
Si12 0.02458 -0.13034 0.05660
Ti1 0.01551 0.03192 -0.02425
Ti2 -0.02578 -0.01852 0.02028
Ti3 0.02578 0.01852 -0.02028
Ti4 -0.01551 -0.03192 0.02425
Se1 0.15904 0.00337 0.07498
Se2 -0.13745 -0.01389 -0.08743
Se3 -0.00303 -0.02580 -0.00997
Se4 -0.01442 -0.04448 -0.01393
Se5 0.10704 -0.01433 0.07350
Se6 -0.11242 -0.06733 -0.01696
Se7 0.01792 0.03305 0.00177
Se8 -0.14149 -0.00793 -0.04942
Se9 0.00874 0.00683 0.01065
Se10 0.04460 0.09508 0.00275
Se11 -0.10435 -0.00133 -0.06511
Se12 -0.06336 -0.08959 0.00199
Se13 -0.09035 0.05951 -0.07524
Se14 -0.14087 0.03786 -0.09544
Se15 0.14514 -0.04563 0.08742
Se16 0.14081 0.00291 0.04959
Se17 0.09427 -0.06595 0.10640
Se18 0.10337 0.05925 0.02366
Se19 0.13745 0.01389 0.08743
Se20 -0.15904 -0.00337 -0.07498
Se21 -0.00874 -0.00683 -0.01065
Se22 -0.01792 -0.03305 -0.00177
Se23 0.10435 0.00133 0.06511
Se24 -0.10337 -0.05925 -0.02366
Se25 0.01442 0.04448 0.01393
Se26 -0.14081 -0.00291 -0.04959
Se27 0.00303 0.02580 0.00997
Se28 0.06336 0.08959 -0.00199
Se29 -0.10704 0.01433 -0.07350
Se30 -0.04460 -0.09508 -0.00275
Se31 -0.09427 0.06595 -0.10640
Se32 -0.14514 0.04563 -0.08742
Se33 0.14087 -0.03786 0.09544
Se34 0.14149 0.00793 0.04942
Se35 0.09035 -0.05951 0.07524
Se36 0.11242 0.06733 0.01696
Pb1 0.02434 0.03420 0.02139
Pb2 -0.00416 -0.03350 -0.01011
Pb3 0.00416 0.03350 0.01011
Pb4 -0.02434 -0.03420 -0.02139

strain xy -2%
stress -0.2489 -0.1254 0.0689 -0.2334 0.1319 -0.6529
Si1 -0.14598 0.06008 -0.06321
Si2 0.14422 -0.08129 0.06099
Si3 -0.06381 0.09138 -0.04799
Si4 0.04788 -0.09907 0.04675
Si5 0.01723 -0.12666 0.04821
Si6 -0.00972 0.13342 -0.04070
Si7 -0.14422 0.08129 -0.06099
Si8 0.14598 -0.06008 0.06321
Si9 -0.04788 0.09907 -0.04675
Si10 0.06381 -0.09138 0.04799
Si11 0.00972 -0.13342 0.04070
Si12 -0.01723 0.12666 -0.04821
Ti1 -0.01587 -0.03795 0.02218
Ti2 0.02902 0.02336 -0.02101
Ti3 -0.02902 -0.02336 0.02101
Ti4 0.01587 0.03795 -0.02218
Se1 -0.15623 -0.01530 -0.07131
Se2 0.13398 0.02489 0.08456
Se3 0.00001 0.02647 0.01200
Se4 0.01516 0.04494 0.01518
Se5 -0.09817 0.00709 -0.07414
Se6 0.12233 0.07213 0.01758
Se7 -0.01833 -0.03340 -0.00259
Se8 0.14332 0.01255 0.04622
Se9 -0.00480 -0.00289 -0.01057
Se10 -0.04450 -0.09728 -0.00833
Se11 0.09753 0.01087 0.06561
Se12 0.06386 0.09042 0.00315
Se13 0.08896 -0.05788 0.07215
Se14 0.14908 -0.03106 0.08834
Se15 -0.15157 0.03551 -0.08080
Se16 -0.14325 -0.00821 -0.04597
Se17 -0.09619 0.06586 -0.10567
Se18 -0.11138 -0.06322 -0.02490
Se19 -0.13398 -0.02489 -0.08456
Se20 0.15623 0.01530 0.07131
Se21 0.00480 0.00289 0.01057
Se22 0.01833 0.03340 0.00259
Se23 -0.09753 -0.01087 -0.06561
Se24 0.11138 0.06322 0.02490
Se25 -0.01516 -0.04494 -0.01518
Se26 0.14325 0.00821 0.04597
Se27 -0.00001 -0.02647 -0.01200
Se28 -0.06386 -0.09042 -0.00315
Se29 0.09817 -0.00709 0.07414
Se30 0.04450 0.09728 0.00833
Se31 0.09619 -0.06586 0.10567
Se32 0.15157 -0.03551 0.08080
Se33 -0.14908 0.03106 -0.08834
Se34 -0.14332 -0.01255 -0.04622
Se35 -0.08896 0.05788 -0.07215
Se36 -0.12233 -0.07213 -0.01758
Pb1 -0.02941 -0.03237 -0.01717
Pb2 0.00781 0.03109 0.00315
Pb3 -0.00781 -0.03109 -0.00315
Pb4 0.02941 0.03237 0.01717
```

### The squeezed cell

Its vectors, as rows in Å, are:

```
 6.1168  -0.0136  -0.0070
 0.5554  14.5026  -0.0282
 0.5382   1.6152  16.5324
```

It returned this stress in GPa, positive in tension:

```
-0.2252  -0.0002   0.0017
-0.0002  -0.2293  -0.0018
 0.0017  -0.0018  -0.2273
```

So its pressure is +0.2269 GPa from the relaxed cell's 0.0003, at a volume -1.20% from it. The largest force left on an atom is 2.7 meV/Å. Its displaced cells returned these forces in eV/Å, with the shifts in Å:

```
at rest
Si1 0.00056 -0.00254 0.00020
Si2 0.00020 0.00152 -0.00069
Si3 -0.00037 -0.00068 0.00134
Si4 -0.00002 0.00152 -0.00019
Si5 -0.00076 0.00024 0.00045
Si6 0.00051 0.00017 -0.00013
Si7 -0.00020 -0.00152 0.00069
Si8 -0.00056 0.00254 -0.00020
Si9 0.00002 -0.00152 0.00019
Si10 0.00037 0.00068 -0.00134
Si11 -0.00051 -0.00017 0.00013
Si12 0.00076 -0.00024 -0.00045
Ti1 0.00142 0.00151 0.00013
Ti2 -0.00048 0.00033 -0.00187
Ti3 0.00048 -0.00033 0.00187
Ti4 -0.00142 -0.00151 -0.00013
Se1 -0.00069 0.00187 -0.00083
Se2 0.00095 -0.00132 0.00107
Se3 -0.00037 0.00102 -0.00080
Se4 0.00017 -0.00260 -0.00078
Se5 -0.00035 0.00093 -0.00011
Se6 -0.00061 -0.00092 -0.00164
Se7 0.00023 0.00205 0.00061
Se8 -0.00003 -0.00074 -0.00102
Se9 0.00100 0.00072 0.00119
Se10 0.00003 0.00148 -0.00085
Se11 -0.00022 -0.00012 0.00112
Se12 -0.00077 -0.00246 -0.00024
Se13 -0.00015 -0.00020 -0.00033
Se14 0.00019 -0.00068 0.00030
Se15 -0.00099 0.00055 -0.00063
Se16 -0.00021 0.00062 0.00086
Se17 0.00027 0.00241 -0.00041
Se18 0.00081 0.00068 0.00088
Se19 -0.00095 0.00132 -0.00107
Se20 0.00069 -0.00187 0.00083
Se21 -0.00100 -0.00072 -0.00119
Se22 -0.00023 -0.00205 -0.00061
Se23 0.00022 0.00012 -0.00112
Se24 -0.00081 -0.00068 -0.00088
Se25 -0.00017 0.00260 0.00078
Se26 0.00021 -0.00062 -0.00086
Se27 0.00037 -0.00102 0.00080
Se28 0.00077 0.00246 0.00024
Se29 0.00035 -0.00093 0.00011
Se30 -0.00003 -0.00148 0.00085
Se31 -0.00027 -0.00241 0.00041
Se32 0.00099 -0.00055 0.00063
Se33 -0.00019 0.00068 -0.00030
Se34 0.00003 0.00074 0.00102
Se35 0.00015 0.00020 0.00033
Se36 0.00061 0.00092 0.00164
Pb1 0.00033 0.00012 -0.00094
Pb2 -0.00079 -0.00045 -0.00015
Pb3 0.00079 0.00045 0.00015
Pb4 -0.00033 -0.00012 0.00094

Si1 moved by 0.01500 -0.00003 -0.00002
Si1 -0.21409 -0.03991 0.00192
Si2 0.00517 0.01748 -0.00384
Si3 0.02725 -0.00129 -0.02432
Si4 -0.00195 0.00114 -0.00023
Si5 -0.00103 0.00032 0.00003
Si6 0.00245 0.00193 -0.00421
Si7 0.00033 -0.00042 0.00052
Si8 -0.00095 0.00324 -0.00030
Si9 0.00042 -0.00171 0.00046
Si10 0.00140 0.00097 -0.00042
Si11 -0.00043 -0.00004 0.00031
Si12 0.00076 -0.00018 -0.00029
Ti1 0.00175 0.00116 -0.00125
Ti2 -0.00132 0.00013 -0.00235
Ti3 0.00081 -0.00043 0.00200
Ti4 -0.00177 -0.00170 -0.00044
Se1 -0.00038 0.00202 -0.00056
Se2 0.00132 -0.00120 0.00118
Se3 -0.00106 0.00106 -0.00064
Se4 0.03046 -0.00349 -0.04663
Se5 -0.00072 0.00118 0.00160
Se6 0.11702 0.04225 0.03486
Se7 0.01486 0.01307 0.00253
Se8 0.02437 -0.02519 0.01788
Se9 0.00089 0.00085 0.00176
Se10 -0.00255 0.00022 0.00391
Se11 -0.00009 0.00001 0.00137
Se12 0.00026 -0.00256 -0.00016
Se13 0.00031 0.00017 -0.00028
Se14 0.00141 -0.00173 0.00134
Se15 -0.00101 0.00086 -0.00021
Se16 0.00058 -0.00268 0.00276
Se17 -0.00015 0.00285 -0.00086
Se18 0.00036 0.00013 -0.00023
Se19 -0.00062 0.00207 -0.00169
Se20 0.00069 -0.00199 0.00095
Se21 -0.00106 -0.00072 -0.00114
Se22 -0.00052 -0.00263 -0.00075
Se23 0.00017 0.00001 -0.00085
Se24 -0.00089 -0.00070 -0.00085
Se25 -0.00100 0.00219 0.00042
Se26 0.00017 -0.00145 -0.00045
Se27 0.00033 -0.00109 0.00060
Se28 0.00079 0.00266 0.00017
Se29 0.00025 -0.00108 0.00017
Se30 -0.00017 -0.00149 0.00070
Se31 0.00165 -0.00526 0.00812
Se32 0.00115 -0.00057 0.00064
Se33 -0.00013 0.00054 -0.00029
Se34 -0.00013 0.00025 0.00021
Se35 0.00071 0.00018 0.00063
Se36 0.00042 0.00141 0.00185
Pb1 -0.00596 -0.00070 0.00391
Pb2 -0.00028 -0.00021 -0.00146
Pb3 0.00039 0.00056 0.00052
Pb4 -0.00064 -0.00049 0.00139

Si1 moved by -0.01500 0.00003 0.00002
Si1 0.20680 0.02976 -0.00311
Si2 -0.00461 -0.01446 0.00246
Si3 -0.02769 0.00011 0.02675
Si4 0.00189 0.00190 -0.00013
Si5 -0.00050 0.00017 0.00088
Si6 -0.00141 -0.00159 0.00389
Si7 -0.00073 -0.00260 0.00086
Si8 -0.00019 0.00184 -0.00009
Si9 -0.00039 -0.00133 -0.00007
Si10 -0.00063 0.00040 -0.00226
Si11 -0.00058 -0.00029 -0.00004
Si12 0.00076 -0.00030 -0.00061
Ti1 0.00109 0.00185 0.00150
Ti2 0.00035 0.00052 -0.00139
Ti3 0.00016 -0.00023 0.00174
Ti4 -0.00107 -0.00132 0.00019
Se1 -0.00100 0.00173 -0.00109
Se2 0.00058 -0.00144 0.00096
Se3 0.00032 0.00097 -0.00095
Se4 -0.02993 -0.00175 0.04597
Se5 0.00001 0.00068 -0.00180
Se6 -0.11052 -0.04045 -0.03671
Se7 -0.01417 -0.00836 -0.00112
Se8 -0.02441 0.02448 -0.02072
Se9 0.00111 0.00060 0.00061
Se10 0.00256 0.00272 -0.00554
Se11 -0.00035 -0.00024 0.00087
Se12 -0.00180 -0.00235 -0.00033
Se13 -0.00061 -0.00056 -0.00039
Se14 -0.00102 0.00036 -0.00072
Se15 -0.00098 0.00024 -0.00104
Se16 -0.00098 0.00390 -0.00101
Se17 0.00068 0.00196 0.00004
Se18 0.00125 0.00123 0.00198
Se19 -0.00128 0.00058 -0.00045
Se20 0.00069 -0.00175 0.00070
Se21 -0.00095 -0.00073 -0.00123
Se22 0.00006 -0.00148 -0.00046
Se23 0.00028 0.00021 -0.00138
Se24 -0.00073 -0.00066 -0.00092
Se25 0.00066 0.00298 0.00113
Se26 0.00025 0.00021 -0.00127
Se27 0.00041 -0.00094 0.00100
Se28 0.00075 0.00225 0.00032
Se29 0.00045 -0.00078 0.00005
Se30 0.00011 -0.00147 0.00099
Se31 -0.00228 0.00043 -0.00726
Se32 0.00084 -0.00053 0.00061
Se33 -0.00025 0.00083 -0.00032
Se34 0.00019 0.00121 0.00181
Se35 -0.00041 0.00022 0.00004
Se36 0.00080 0.00043 0.00143
Pb1 0.00657 0.00095 -0.00577
Pb2 -0.00129 -0.00069 0.00114
Pb3 0.00117 0.00034 -0.00021
Pb4 -0.00002 0.00024 0.00050

Si1 moved by 0.00057 0.01499 -0.00003
Si1 -0.04182 -0.25234 0.01287
Si2 0.01601 0.00578 -0.03810
Si3 -0.01468 -0.00976 -0.01163
Si4 -0.00219 0.00097 -0.00649
Si5 -0.00047 -0.00002 -0.00151
Si6 0.00122 -0.00004 0.00019
Si7 0.00002 0.00109 -0.00011
Si8 0.00014 0.00416 0.00060
Si9 0.00051 0.00036 0.00033
Si10 0.00069 -0.00043 0.00112
Si11 -0.00040 -0.00014 0.00018
Si12 0.00063 0.00035 0.00014
Ti1 0.00073 0.00064 -0.00200
Ti2 -0.00142 -0.00105 -0.00367
Ti3 -0.00074 0.00024 0.00045
Ti4 -0.00126 0.00029 -0.00021
Se1 0.00004 0.00273 -0.00021
Se2 0.00143 -0.00057 0.00128
Se3 0.00002 0.00270 0.00030
Se4 -0.00029 0.01884 0.00490
Se5 -0.00026 0.00172 0.00106
Se6 0.04728 0.02900 0.01590
Se7 0.01302 0.12495 0.04859
Se8 -0.02439 0.07182 -0.04609
Se9 0.00060 0.00122 0.00228
Se10 -0.00050 0.00518 0.00270
Se11 -0.00030 0.00044 0.00209
Se12 -0.00058 -0.00177 0.00182
Se13 -0.00106 -0.00116 -0.00092
Se14 -0.00116 0.00211 0.00061
Se15 -0.00124 0.00147 0.00035
Se16 -0.00107 0.00043 0.00847
Se17 -0.00028 0.00404 -0.00012
Se18 -0.00005 0.00324 0.00641
Se19 -0.00134 -0.00109 0.00039
Se20 0.00108 -0.00269 0.00137
Se21 -0.00096 -0.00133 -0.00133
Se22 -0.00044 -0.00301 -0.00091
Se23 0.00051 -0.00040 -0.00087
Se24 -0.00131 -0.00119 -0.00083
Se25 -0.00038 0.00176 0.00088
Se26 0.00009 -0.00097 -0.00044
Se27 0.00030 -0.00096 0.00113
Se28 0.00072 0.00169 -0.00042
Se29 0.00023 -0.00167 0.00073
Se30 -0.00003 -0.00130 0.00014
Se31 0.00568 -0.00422 0.00660
Se32 0.00119 -0.00156 0.00007
Se33 0.00003 0.00075 -0.00016
Se34 -0.00029 0.00051 0.00064
Se35 0.00151 -0.00109 0.00288
Se36 0.00087 0.00156 0.00090
Pb1 0.00389 -0.00163 -0.01136
Pb2 0.00017 -0.00027 -0.00425
Pb3 0.00101 0.00125 0.00238
Pb4 -0.00068 -0.00064 0.00088

Si1 moved by -0.00057 -0.01499 0.00003
Si1 0.04495 0.25429 -0.00625
Si2 -0.01579 -0.00266 0.03719
Si3 0.01384 0.00851 0.01437
Si4 0.00218 0.00210 0.00619
Si5 -0.00106 0.00050 0.00242
Si6 -0.00020 0.00037 -0.00050
Si7 -0.00043 -0.00410 0.00146
Si8 -0.00124 0.00093 -0.00099
Si9 -0.00047 -0.00341 0.00005
Si10 0.00005 0.00180 -0.00378
Si11 -0.00061 -0.00020 0.00010
Si12 0.00089 -0.00084 -0.00104
Ti1 0.00212 0.00238 0.00226
Ti2 0.00046 0.00170 -0.00008
Ti3 0.00171 -0.00089 0.00331
Ti4 -0.00157 -0.00332 -0.00003
Se1 -0.00142 0.00102 -0.00144
Se2 0.00047 -0.00208 0.00086
Se3 -0.00076 -0.00067 -0.00187
Se4 0.00088 -0.02407 -0.00719
Se5 -0.00045 0.00014 -0.00127
Se6 -0.04751 -0.03115 -0.01909
Se7 -0.01397 -0.12953 -0.05079
Se8 0.02276 -0.07142 0.04135
Se9 0.00140 0.00023 0.00009
Se10 0.00058 -0.00223 -0.00430
Se11 -0.00015 -0.00067 0.00014
Se12 -0.00096 -0.00315 -0.00232
Se13 0.00076 0.00076 0.00025
Se14 0.00155 -0.00349 0.00001
Se15 -0.00075 -0.00038 -0.00160
Se16 0.00067 0.00079 -0.00683
Se17 0.00082 0.00076 -0.00072
Se18 0.00166 -0.00191 -0.00475
Se19 -0.00056 0.00374 -0.00254
Se20 0.00029 -0.00105 0.00027
Se21 -0.00104 -0.00012 -0.00104
Se22 -0.00002 -0.00109 -0.00030
Se23 -0.00006 0.00063 -0.00137
Se24 -0.00031 -0.00017 -0.00093
Se25 0.00004 0.00341 0.00067
Se26 0.00033 -0.00028 -0.00127
Se27 0.00044 -0.00107 0.00047
Se28 0.00082 0.00321 0.00092
Se29 0.00048 -0.00019 -0.00052
Se30 -0.00002 -0.00167 0.00155
Se31 -0.00625 -0.00061 -0.00581
Se32 0.00080 0.00047 0.00118
Se33 -0.00041 0.00061 -0.00045
Se34 0.00035 0.00097 0.00141
Se35 -0.00123 0.00149 -0.00223
Se36 0.00034 0.00027 0.00236
Pb1 -0.00327 0.00192 0.00953
Pb2 -0.00175 -0.00062 0.00398
Pb3 0.00056 -0.00036 -0.00206
Pb4 0.00003 0.00040 0.00102

Si1 moved by 0.00049 0.00146 0.01492
Si1 -0.00470 -0.01928 -0.23281
Si2 -0.00207 -0.03543 -0.02721
Si3 0.01134 0.00108 -0.00701
Si4 0.00030 -0.00099 0.00071
Si5 -0.00109 0.00096 0.00413
Si6 0.00109 0.00129 0.00386
Si7 -0.00027 -0.00167 -0.00032
Si8 -0.00060 0.00351 -0.00133
Si9 0.00015 -0.00165 -0.00098
Si10 0.00114 0.00198 -0.00189
Si11 -0.00061 0.00013 0.00076
Si12 0.00075 -0.00028 -0.00022
Ti1 0.00222 0.00246 0.00284
Ti2 -0.00010 0.00151 0.00138
Ti3 0.00121 -0.00021 0.00300
Ti4 -0.00126 -0.00193 0.00052
Se1 -0.00172 0.00126 -0.00174
Se2 0.00009 -0.00178 0.00023
Se3 0.00078 0.00002 -0.00283
Se4 -0.04332 0.01001 0.13231
Se5 -0.00054 0.00049 -0.00114
Se6 0.02905 0.01557 0.02712
Se7 0.00392 0.06126 0.04556
Se8 0.01112 -0.04330 0.04653
Se9 0.00199 0.00036 -0.00033
Se10 -0.00261 0.00007 -0.00227
Se11 -0.00013 -0.00045 -0.00024
Se12 -0.00160 -0.00258 -0.00201
Se13 0.00009 0.00002 0.00014
Se14 0.00006 -0.00131 -0.00079
Se15 -0.00151 0.00061 -0.00200
Se16 -0.00183 0.00537 0.00455
Se17 -0.00026 0.00182 -0.00061
Se18 0.00336 0.00589 0.00429
Se19 -0.00106 0.00205 -0.00175
Se20 0.00034 -0.00172 0.00044
Se21 -0.00096 -0.00071 -0.00139
Se22 -0.00030 -0.00224 0.00002
Se23 0.00001 0.00019 -0.00136
Se24 -0.00075 -0.00047 -0.00035
Se25 -0.00046 0.00244 0.00112
Se26 0.00035 -0.00097 -0.00034
Se27 0.00052 -0.00122 0.00039
Se28 0.00082 0.00237 0.00046
Se29 0.00030 -0.00087 -0.00031
Se30 -0.00027 -0.00212 0.00083
Se31 -0.00301 -0.00243 0.00017
Se32 0.00092 -0.00042 0.00052
Se33 -0.00027 0.00031 -0.00074
Se34 -0.00046 0.00111 0.00165
Se35 -0.00053 0.00089 -0.00045
Se36 0.00048 -0.00015 0.00166
Pb1 -0.00073 -0.00097 0.00405
Pb2 -0.00020 -0.00092 0.00083
Pb3 0.00089 0.00069 0.00007
Pb4 -0.00004 0.00037 0.00227

Si1 moved by -0.00049 -0.00146 -0.01492
Si1 0.01118 0.01396 0.22674
Si2 0.00252 0.03839 0.02547
Si3 -0.01212 -0.00234 0.00969
Si4 -0.00031 0.00403 -0.00105
Si5 -0.00044 -0.00048 -0.00322
Si6 -0.00009 -0.00095 -0.00418
Si7 -0.00015 -0.00136 0.00167
Si8 -0.00051 0.00157 0.00092
Si9 -0.00011 -0.00139 0.00136
Si10 -0.00039 -0.00063 -0.00077
Si11 -0.00040 -0.00046 -0.00049
Si12 0.00077 -0.00021 -0.00068
Ti1 0.00062 0.00056 -0.00258
Ti2 -0.00086 -0.00086 -0.00513
Ti3 -0.00024 -0.00044 0.00075
Ti4 -0.00158 -0.00109 -0.00076
Se1 0.00035 0.00248 0.00009
Se2 0.00181 -0.00087 0.00192
Se3 -0.00153 0.00200 0.00124
Se4 0.04002 -0.01552 -0.12608
Se5 -0.00016 0.00137 0.00092
Se6 -0.03053 -0.01754 -0.03062
Se7 -0.00364 -0.05837 -0.04412
Se8 -0.01231 0.04362 -0.04953
Se9 0.00000 0.00109 0.00271
Se10 0.00263 0.00286 0.00063
Se11 -0.00032 0.00022 0.00247
Se12 0.00006 -0.00234 0.00150
Se13 -0.00040 -0.00042 -0.00081
Se14 0.00033 -0.00006 0.00140
Se15 -0.00047 0.00048 0.00074
Se16 0.00140 -0.00408 -0.00283
Se17 0.00078 0.00300 -0.00022
Se18 -0.00171 -0.00445 -0.00252
Se19 -0.00084 0.00059 -0.00040
Se20 0.00104 -0.00203 0.00121
Se21 -0.00104 -0.00074 -0.00099
Se22 -0.00016 -0.00186 -0.00122
Se23 0.00044 0.00004 -0.00088
Se24 -0.00088 -0.00089 -0.00141
Se25 0.00013 0.00275 0.00043
Se26 0.00006 -0.00027 -0.00138
Se27 0.00021 -0.00081 0.00121
Se28 0.00073 0.00254 0.00003
Se29 0.00040 -0.00098 0.00052
Se30 0.00022 -0.00084 0.00086
Se31 0.00239 -0.00240 0.00061
Se32 0.00107 -0.00067 0.00072
Se33 -0.00011 0.00106 0.00014
Se34 0.00052 0.00037 0.00040
Se35 0.00082 -0.00049 0.00111
Se36 0.00074 0.00198 0.00160
Pb1 0.00136 0.00127 -0.00593
Pb2 -0.00137 0.00002 -0.00112
Pb3 0.00068 0.00021 0.00024
Pb4 -0.00061 -0.00062 -0.00038

Si2 moved by 0.01500 -0.00003 -0.00002
Si1 0.00536 0.01323 -0.00368
Si2 -0.21143 -0.02679 -0.00011
Si3 -0.00221 -0.00140 0.00109
Si4 0.02686 0.00270 -0.02637
Si5 0.00105 0.00213 -0.00360
Si6 0.00000 0.00032 -0.00026
Si7 0.00191 -0.00067 0.00060
Si8 -0.00003 0.00273 -0.00029
Si9 -0.00070 -0.00119 0.00160
Si10 0.00004 0.00137 -0.00096
Si11 -0.00054 0.00004 -0.00006
Si12 0.00062 -0.00018 -0.00023
Ti1 0.00057 0.00108 -0.00060
Ti2 0.00009 -0.00006 -0.00336
Ti3 0.00028 -0.00017 0.00173
Ti4 -0.00123 -0.00124 -0.00007
Se1 -0.00035 0.00195 -0.00056
Se2 0.00130 -0.00102 0.00142
Se3 -0.00043 0.00102 0.00007
Se4 0.01422 0.00938 0.00355
Se5 -0.00024 0.00109 0.00012
Se6 -0.00112 -0.00140 -0.00265
Se7 0.02889 0.00121 -0.04601
Se8 0.00088 -0.00392 0.00104
Se9 0.00028 0.00083 0.00150
Se10 0.00174 0.00166 -0.00102
Se11 -0.00077 -0.00005 0.00293
Se12 -0.00359 -0.00409 0.00440
Se13 -0.00001 -0.00044 -0.00116
Se14 0.00019 -0.00033 0.00065
Se15 0.00012 -0.00051 0.00033
Se16 0.02392 -0.02606 0.02148
Se17 0.00029 0.00168 -0.00120
Se18 0.11653 0.03760 0.03808
Se19 -0.00097 0.00101 -0.00085
Se20 0.00057 -0.00187 0.00070
Se21 -0.00093 -0.00074 -0.00120
Se22 -0.00012 -0.00236 -0.00046
Se23 0.00031 0.00004 -0.00119
Se24 -0.00150 -0.00178 -0.00173
Se25 -0.00057 0.00217 0.00103
Se26 0.00016 -0.00050 -0.00086
Se27 0.00036 -0.00111 0.00086
Se28 0.00085 0.00250 -0.00005
Se29 0.00095 -0.00077 0.00029
Se30 -0.00010 -0.00156 0.00065
Se31 0.00024 -0.00229 0.00068
Se32 0.00094 -0.00073 0.00043
Se33 -0.00025 0.00053 -0.00044
Se34 0.00022 0.00095 0.00096
Se35 0.00161 -0.00335 0.00773
Se36 0.00029 0.00031 0.00161
Pb1 0.00096 0.00028 -0.00225
Pb2 -0.00655 -0.00144 0.00431
Pb3 0.00109 0.00031 0.00023
Pb4 -0.00004 -0.00012 0.00111

Si2 moved by -0.01500 0.00003 0.00002
Si1 -0.00441 -0.01828 0.00410
Si2 0.22088 0.03467 0.00052
Si3 0.00149 0.00003 0.00157
Si4 -0.02722 0.00016 0.02623
Si5 -0.00260 -0.00165 0.00455
Si6 0.00102 0.00001 -0.00002
Si7 -0.00235 -0.00236 0.00077
Si8 -0.00109 0.00233 -0.00010
Si9 0.00075 -0.00187 -0.00123
Si10 0.00070 0.00000 -0.00173
Si11 -0.00048 -0.00038 0.00033
Si12 0.00091 -0.00031 -0.00068
Ti1 0.00228 0.00194 0.00085
Ti2 -0.00106 0.00071 -0.00037
Ti3 0.00068 -0.00048 0.00201
Ti4 -0.00161 -0.00178 -0.00019
Se1 -0.00103 0.00179 -0.00109
Se2 0.00060 -0.00163 0.00073
Se3 -0.00030 0.00102 -0.00168
Se4 -0.01412 -0.01514 -0.00529
Se5 -0.00046 0.00077 -0.00034
Se6 -0.00007 -0.00044 -0.00062
Se7 -0.02859 0.00291 0.04627
Se8 -0.00095 0.00246 -0.00311
Se9 0.00173 0.00063 0.00087
Se10 -0.00169 0.00130 -0.00066
Se11 0.00033 -0.00018 -0.00070
Se12 0.00209 -0.00081 -0.00495
Se13 -0.00028 0.00006 0.00051
Se14 0.00019 -0.00104 -0.00005
Se15 -0.00211 0.00161 -0.00160
Se16 -0.02438 0.02649 -0.01901
Se17 0.00024 0.00313 0.00038
Se18 -0.12320 -0.03967 -0.03785
Se19 -0.00092 0.00164 -0.00130
Se20 0.00081 -0.00188 0.00095
Se21 -0.00107 -0.00071 -0.00117
Se22 -0.00034 -0.00173 -0.00075
Se23 0.00013 0.00019 -0.00104
Se24 -0.00011 0.00045 -0.00002
Se25 0.00024 0.00303 0.00052
Se26 0.00026 -0.00074 -0.00087
Se27 0.00038 -0.00092 0.00075
Se28 0.00069 0.00241 0.00054
Se29 -0.00025 -0.00108 -0.00008
Se30 0.00004 -0.00139 0.00105
Se31 -0.00077 -0.00252 0.00015
Se32 0.00105 -0.00037 0.00082
Se33 -0.00014 0.00083 -0.00016
Se34 -0.00015 0.00052 0.00108
Se35 -0.00121 0.00376 -0.00711
Se36 0.00092 0.00154 0.00167
Pb1 -0.00032 -0.00004 0.00037
Pb2 0.00501 0.00054 -0.00464
Pb3 0.00047 0.00059 0.00007
Pb4 -0.00061 -0.00013 0.00077

Si2 moved by 0.00057 0.01499 -0.00003
Si1 0.01677 0.00164 -0.03807
Si2 -0.04060 -0.25615 0.00911
Si3 -0.00251 -0.00213 -0.00504
Si4 -0.01527 -0.00523 -0.01214
Si5 -0.00041 0.00001 0.00009
Si6 0.00074 -0.00044 -0.00219
Si7 0.00072 0.00030 0.00078
Si8 0.00055 0.00509 -0.00063
Si9 0.00045 -0.00120 0.00165
Si10 0.00117 0.00245 -0.00035
Si11 -0.00053 0.00085 0.00102
Si12 0.00078 -0.00021 -0.00047
Ti1 0.00051 0.00010 -0.00243
Ti2 -0.00111 -0.00067 -0.00420
Ti3 -0.00012 0.00127 0.00126
Ti4 -0.00158 -0.00081 -0.00122
Se1 -0.00001 0.00242 -0.00037
Se2 0.00191 -0.00019 0.00175
Se3 -0.00085 0.00148 0.00032
Se4 0.01422 0.12759 0.05066
Se5 -0.00038 0.00158 0.00102
Se6 -0.00165 0.00210 0.00416
Se7 -0.00159 0.02483 0.00873
Se8 -0.00107 -0.00033 0.00650
Se9 0.00121 0.00220 0.00289
Se10 0.00044 0.00229 0.00111
Se11 -0.00031 0.00061 0.00253
Se12 -0.00051 0.00058 0.00341
Se13 -0.00015 0.00004 -0.00093
Se14 -0.00007 0.00039 0.00124
Se15 -0.00211 0.00311 0.00022
Se16 -0.02315 0.07621 -0.04342
Se17 0.00011 0.00117 -0.00133
Se18 0.04495 0.02657 0.01647
Se19 -0.00104 -0.00002 -0.00018
Se20 0.00105 -0.00328 0.00158
Se21 -0.00107 -0.00068 -0.00101
Se22 -0.00060 -0.00291 -0.00068
Se23 0.00050 -0.00031 -0.00071
Se24 -0.00142 -0.00015 -0.00095
Se25 -0.00063 0.00162 0.00074
Se26 0.00005 -0.00121 -0.00126
Se27 0.00034 -0.00144 0.00079
Se28 0.00072 0.00256 -0.00010
Se29 -0.00009 -0.00216 0.00102
Se30 -0.00048 -0.00238 -0.00016
Se31 0.00122 -0.00339 0.00319
Se32 0.00101 -0.00066 0.00061
Se33 0.00002 -0.00032 -0.00068
Se34 -0.00040 0.00046 0.00112
Se35 0.00591 -0.00262 0.00619
Se36 -0.00013 0.00015 0.00127
Pb1 0.00140 -0.00024 -0.00503
Pb2 0.00231 -0.00060 -0.01056
Pb3 0.00083 -0.00025 0.00004
Pb4 -0.00003 0.00031 0.00267

Si2 moved by -0.00057 -0.01499 0.00003
Si1 -0.01547 -0.00678 0.03803
Si2 0.03839 0.25256 -0.01691
Si3 0.00174 0.00073 0.00765
Si4 0.01535 0.00818 0.01169
Si5 -0.00112 0.00047 0.00086
Si6 0.00028 0.00077 0.00192
Si7 -0.00113 -0.00334 0.00060
Si8 -0.00167 -0.00003 0.00024
Si9 -0.00043 -0.00185 -0.00128
Si10 -0.00043 -0.00108 -0.00234
Si11 -0.00048 -0.00118 -0.00075
Si12 0.00074 -0.00028 -0.00045
Ti1 0.00232 0.00292 0.00268
Ti2 0.00014 0.00132 0.00046
Ti3 0.00108 -0.00192 0.00248
Ti4 -0.00126 -0.00221 0.00096
Se1 -0.00136 0.00132 -0.00128
Se2 -0.00002 -0.00246 0.00040
Se3 0.00012 0.00056 -0.00192
Se4 -0.01237 -0.12423 -0.04889
Se5 -0.00032 0.00028 -0.00124
Se6 0.00045 -0.00391 -0.00733
Se7 0.00177 -0.02069 -0.00677
Se8 0.00099 -0.00113 -0.00848
Se9 0.00080 -0.00075 -0.00054
Se10 -0.00038 0.00068 -0.00279
Se11 -0.00013 -0.00084 -0.00030
Se12 -0.00106 -0.00548 -0.00397
Se13 -0.00014 -0.00043 0.00027
Se14 0.00044 -0.00175 -0.00064
Se15 0.00011 -0.00200 -0.00148
Se16 0.02448 -0.07724 0.04800
Se17 0.00042 0.00363 0.00051
Se18 -0.04398 -0.02480 -0.01473
Se19 -0.00086 0.00266 -0.00196
Se20 0.00033 -0.00047 0.00007
Se21 -0.00094 -0.00077 -0.00136
Se22 0.00014 -0.00118 -0.00054
Se23 -0.00005 0.00054 -0.00152
Se24 -0.00021 -0.00121 -0.00081
Se25 0.00030 0.00358 0.00081
Se26 0.00037 -0.00001 -0.00047
Se27 0.00039 -0.00060 0.00081
Se28 0.00083 0.00236 0.00060
Se29 0.00079 0.00029 -0.00080
Se30 0.00042 -0.00057 0.00185
Se31 -0.00174 -0.00143 -0.00235
Se32 0.00098 -0.00044 0.00064
Se33 -0.00040 0.00169 0.00008
Se34 0.00047 0.00102 0.00093
Se35 -0.00557 0.00302 -0.00549
Se36 0.00134 0.00171 0.00201
Pb1 -0.00075 0.00048 0.00311
Pb2 -0.00384 -0.00034 0.01019
Pb3 0.00074 0.00115 0.00026
Pb4 -0.00062 -0.00055 -0.00078

Si2 moved by 0.00049 0.00146 0.01492
Si1 -0.00101 -0.03904 -0.02602
Si2 -0.01297 -0.01146 -0.22342
Si3 0.00003 -0.00355 0.00148
Si4 0.01096 0.00381 -0.00806
Si5 -0.00010 0.00093 0.00474
Si6 0.00034 0.00126 0.00357
Si7 -0.00014 -0.00123 -0.00149
Si8 -0.00061 0.00201 -0.00115
Si9 0.00014 -0.00034 -0.00099
Si10 0.00034 0.00058 -0.00133
Si11 -0.00056 -0.00031 0.00029
Si12 0.00073 -0.00002 -0.00001
Ti1 0.00187 0.00273 0.00354
Ti2 0.00029 0.00125 0.00099
Ti3 0.00078 -0.00064 0.00257
Ti4 -0.00101 -0.00140 0.00096
Se1 -0.00173 0.00148 -0.00170
Se2 -0.00014 -0.00200 0.00013
Se3 0.00083 0.00063 -0.00229
Se4 0.00560 0.05635 0.04393
Se5 -0.00025 0.00056 -0.00149
Se6 0.00152 0.00461 0.00211
Se7 -0.03981 0.01455 0.12365
Se8 -0.00170 0.00410 0.00254
Se9 0.00209 -0.00007 -0.00113
Se10 -0.00108 0.00130 -0.00254
Se11 -0.00036 -0.00047 -0.00004
Se12 -0.00308 -0.00316 -0.00188
Se13 -0.00071 -0.00078 -0.00014
Se14 -0.00047 -0.00061 -0.00118
Se15 -0.00115 0.00004 -0.00178
Se16 0.01231 -0.04451 0.04806
Se17 -0.00035 0.00303 0.00006
Se18 0.03189 0.01507 0.03034
Se19 -0.00118 0.00150 -0.00143
Se20 0.00036 -0.00139 0.00032
Se21 -0.00090 -0.00102 -0.00155
Se22 -0.00002 -0.00213 0.00019
Se23 0.00008 0.00014 -0.00149
Se24 -0.00113 -0.00103 -0.00051
Se25 -0.00028 0.00231 0.00168
Se26 0.00049 -0.00075 0.00020
Se27 0.00048 -0.00106 0.00058
Se28 0.00076 0.00188 0.00019
Se29 0.00050 -0.00073 -0.00033
Se30 -0.00001 -0.00157 0.00090
Se31 -0.00089 -0.00172 -0.00018
Se32 0.00097 -0.00092 0.00023
Se33 -0.00027 0.00081 -0.00048
Se34 -0.00010 0.00120 0.00127
Se35 -0.00255 0.00015 -0.00015
Se36 0.00070 0.00042 0.00158
Pb1 0.00086 -0.00047 -0.00005
Pb2 -0.00121 -0.00174 0.00406
Pb3 0.00113 0.00130 0.00149
Pb4 -0.00026 0.00013 0.00116

Si2 moved by -0.00049 -0.00146 -0.01492
Si1 0.00206 0.03403 0.02678
Si2 0.00808 0.01466 0.22859
Si3 -0.00079 0.00218 0.00116
Si4 -0.01097 -0.00089 0.00767
Si5 -0.00141 -0.00045 -0.00377
Si6 0.00070 -0.00092 -0.00385
Si7 -0.00026 -0.00181 0.00287
Si8 -0.00051 0.00305 0.00076
Si9 -0.00011 -0.00272 0.00138
Si10 0.00039 0.00079 -0.00135
Si11 -0.00045 -0.00002 -0.00003
Si12 0.00079 -0.00047 -0.00090
Ti1 0.00097 0.00029 -0.00328
Ti2 -0.00126 -0.00059 -0.00472
Ti3 0.00018 -0.00001 0.00117
Ti4 -0.00183 -0.00162 -0.00122
Se1 0.00035 0.00226 0.00005
Se2 0.00203 -0.00065 0.00201
Se3 -0.00156 0.00141 0.00068
Se4 -0.00506 -0.06033 -0.04570
Se5 -0.00045 0.00130 0.00128
Se6 -0.00274 -0.00652 -0.00539
Se7 0.04392 -0.01020 -0.13009
Se8 0.00166 -0.00563 -0.00459
Se9 -0.00008 0.00153 0.00348
Se10 0.00114 0.00167 0.00086
Se11 -0.00009 0.00025 0.00227
Se12 0.00157 -0.00171 0.00135
Se13 0.00042 0.00039 -0.00052
Se14 0.00085 -0.00076 0.00179
Se15 -0.00084 0.00107 0.00052
Se16 -0.01170 0.04407 -0.04559
Se17 0.00088 0.00178 -0.00087
Se18 -0.02998 -0.01354 -0.02834
Se19 -0.00071 0.00114 -0.00071
Se20 0.00102 -0.00236 0.00134
Se21 -0.00110 -0.00043 -0.00082
Se22 -0.00044 -0.00196 -0.00141
Se23 0.00037 0.00009 -0.00074
Se24 -0.00050 -0.00033 -0.00126
Se25 -0.00006 0.00288 -0.00014
Se26 -0.00008 -0.00047 -0.00192
Se27 0.00025 -0.00098 0.00102
Se28 0.00079 0.00304 0.00030
Se29 0.00021 -0.00113 0.00055
Se30 -0.00004 -0.00139 0.00079
Se31 0.00038 -0.00310 0.00101
Se32 0.00101 -0.00018 0.00103
Se33 -0.00011 0.00056 -0.00013
Se34 0.00017 0.00027 0.00078
Se35 0.00293 0.00025 0.00086
Se36 0.00051 0.00143 0.00171
Pb1 -0.00020 0.00071 -0.00186
Pb2 -0.00034 0.00079 -0.00439
Pb3 0.00044 -0.00039 -0.00118
Pb4 -0.00039 -0.00037 0.00072

Si3 moved by 0.01500 -0.00003 -0.00002
Si1 0.02820 -0.01781 0.01272
Si2 -0.00166 -0.00053 0.00000
Si3 -0.18673 -0.02073 -0.00452
Si4 0.00075 0.00169 0.00014
Si5 -0.00048 0.00018 0.00070
Si6 -0.00229 -0.00484 0.00634
Si7 -0.00053 -0.00071 0.00059
Si8 0.00047 0.00282 0.00050
Si9 -0.00015 -0.00157 -0.00113
Si10 -0.00058 -0.00006 -0.00040
Si11 -0.00072 -0.00034 0.00053
Si12 0.00051 -0.00063 -0.00077
Ti1 0.00105 0.00149 0.00062
Ti2 0.00104 0.00098 -0.00242
Ti3 -0.00019 0.00023 0.00248
Ti4 -0.00053 -0.00147 0.00035
Se1 -0.00085 0.00184 -0.00075
Se2 0.00084 -0.00122 0.00114
Se3 0.00084 0.00220 -0.00059
Se4 0.00098 0.00113 -0.00370
Se5 -0.00005 0.00104 -0.00170
Se6 0.01481 0.00118 -0.03465
Se7 -0.00091 0.00469 -0.00183
Se8 0.09910 0.03456 0.00890
Se9 0.00110 0.00064 0.00100
Se10 0.01645 0.02679 0.00052
Se11 -0.00041 -0.00015 0.00111
Se12 -0.00105 -0.00235 -0.00066
Se13 -0.00002 -0.00036 0.00041
Se14 -0.00113 -0.00003 -0.00125
Se15 -0.00095 0.00037 -0.00085
Se16 -0.00038 0.00152 -0.00020
Se17 0.00023 0.00242 -0.00074
Se18 0.00146 0.00051 0.00078
Se19 -0.00122 0.00036 -0.00039
Se20 0.00066 -0.00184 0.00057
Se21 -0.00082 -0.00093 -0.00109
Se22 -0.00023 -0.00211 -0.00059
Se23 0.00047 0.00056 -0.00221
Se24 -0.00110 -0.00101 -0.00058
Se25 0.00068 0.00186 0.00059
Se26 0.00040 -0.00049 -0.00066
Se27 0.00063 -0.00115 0.00060
Se28 0.00058 0.00192 0.00063
Se29 0.00043 -0.00085 -0.00030
Se30 0.00026 -0.00153 0.00013
Se31 0.01954 -0.03044 0.02355
Se32 0.00075 -0.00040 0.00066
Se33 -0.00024 0.00069 -0.00050
Se34 -0.00003 0.00111 0.00106
Se35 -0.00014 0.00021 0.00012
Se36 0.00075 0.00133 0.00095
Pb1 0.01045 -0.00064 -0.00680
Pb2 -0.00103 -0.00053 0.00054
Pb3 0.00115 0.00028 -0.00001
Pb4 -0.00016 0.00010 0.00105

Si3 moved by -0.01500 0.00003 0.00002
Si1 -0.02676 0.01272 -0.01207
Si2 0.00204 0.00356 -0.00136
Si3 0.17699 0.01709 0.00451
Si4 -0.00077 0.00136 -0.00052
Si5 -0.00104 0.00030 0.00021
Si6 0.00318 0.00515 -0.00654
Si7 0.00012 -0.00232 0.00078
Si8 -0.00156 0.00226 -0.00091
Si9 0.00018 -0.00147 0.00151
Si10 0.00131 0.00142 -0.00226
Si11 -0.00029 0.00000 -0.00026
Si12 0.00101 0.00015 -0.00014
Ti1 0.00177 0.00152 -0.00035
Ti2 -0.00197 -0.00033 -0.00135
Ti3 0.00115 -0.00088 0.00127
Ti4 -0.00231 -0.00155 -0.00060
Se1 -0.00052 0.00191 -0.00090
Se2 0.00106 -0.00142 0.00101
Se3 -0.00157 -0.00015 -0.00096
Se4 -0.00071 -0.00630 0.00214
Se5 -0.00064 0.00081 0.00143
Se6 -0.01577 -0.00312 0.03213
Se7 0.00136 -0.00058 0.00299
Se8 -0.09170 -0.03380 -0.00949
Se9 0.00091 0.00081 0.00137
Se10 -0.01591 -0.02345 -0.00208
Se11 -0.00004 -0.00008 0.00113
Se12 -0.00050 -0.00256 0.00016
Se13 -0.00027 -0.00003 -0.00107
Se14 0.00149 -0.00134 0.00183
Se15 -0.00103 0.00072 -0.00041
Se16 -0.00003 -0.00027 0.00191
Se17 0.00030 0.00239 -0.00008
Se18 0.00017 0.00085 0.00098
Se19 -0.00069 0.00227 -0.00176
Se20 0.00072 -0.00191 0.00108
Se21 -0.00119 -0.00052 -0.00129
Se22 -0.00023 -0.00199 -0.00062
Se23 -0.00003 -0.00034 -0.00002
Se24 -0.00052 -0.00035 -0.00119
Se25 -0.00102 0.00332 0.00096
Se26 0.00001 -0.00075 -0.00106
Se27 0.00011 -0.00088 0.00100
Se28 0.00095 0.00298 -0.00014
Se29 0.00028 -0.00101 0.00051
Se30 -0.00032 -0.00143 0.00155
Se31 -0.01948 0.02536 -0.02249
Se32 0.00123 -0.00070 0.00059
Se33 -0.00014 0.00068 -0.00011
Se34 0.00010 0.00037 0.00099
Se35 0.00043 0.00018 0.00055
Se36 0.00046 0.00051 0.00230
Pb1 -0.00970 0.00095 0.00480
Pb2 -0.00055 -0.00037 -0.00084
Pb3 0.00042 0.00062 0.00032
Pb4 -0.00049 -0.00035 0.00084

Si3 moved by 0.00057 0.01499 -0.00003
Si1 0.00095 -0.01211 0.00334
Si2 -0.00059 0.00007 -0.00336
Si3 -0.02502 -0.26455 0.04263
Si4 0.00036 0.00161 -0.00095
Si5 -0.00089 0.00033 0.00095
Si6 -0.01167 -0.00493 0.03116
Si7 0.00047 0.00027 0.00039
Si8 -0.00024 0.00142 0.00125
Si9 -0.00012 0.00040 -0.00030
Si10 -0.00041 0.00017 -0.00063
Si11 -0.00030 -0.00027 0.00004
Si12 0.00075 0.00074 0.00010
Ti1 0.00009 0.00194 0.00279
Ti2 0.00087 -0.00158 0.00101
Ti3 -0.00019 -0.00066 -0.00010
Ti4 -0.00216 0.00036 -0.00066
Se1 -0.00104 0.00196 -0.00078
Se2 0.00003 -0.00066 0.00007
Se3 0.00392 0.00529 -0.00451
Se4 0.00191 -0.00044 -0.00173
Se5 0.00043 -0.00037 -0.00704
Se6 -0.00271 0.01097 -0.00332
Se7 0.00136 0.00456 0.00140
Se8 0.03380 0.02889 -0.00008
Se9 0.00123 0.00003 0.00044
Se10 0.02858 0.11623 0.01603
Se11 -0.00034 0.00008 0.00017
Se12 -0.00076 -0.00256 -0.00032
Se13 -0.00007 -0.00077 0.00030
Se14 -0.00174 0.00696 -0.00335
Se15 -0.00093 0.00008 -0.00160
Se16 -0.00026 0.00075 0.00136
Se17 0.00011 0.00268 -0.00062
Se18 0.00039 0.00150 0.00142
Se19 -0.00082 -0.00002 -0.00038
Se20 0.00116 -0.00239 0.00151
Se21 -0.00137 -0.00169 -0.00146
Se22 -0.00022 -0.00279 -0.00149
Se23 0.00090 -0.00071 -0.00090
Se24 -0.00101 -0.00118 -0.00076
Se25 -0.00078 0.00331 0.00126
Se26 0.00022 -0.00134 -0.00058
Se27 0.00028 -0.00043 0.00160
Se28 0.00098 0.00188 -0.00015
Se29 0.00037 -0.00119 0.00081
Se30 0.00003 -0.00120 0.00078
Se31 -0.02111 0.11829 -0.07170
Se32 0.00144 -0.00191 0.00040
Se33 -0.00015 0.00109 -0.00034
Se34 0.00001 0.00175 0.00150
Se35 0.00023 -0.00019 0.00056
Se36 0.00069 0.00112 0.00151
Pb1 -0.00728 -0.01370 -0.00893
Pb2 -0.00083 0.00055 -0.00040
Pb3 0.00159 0.00353 0.00060
Pb4 -0.00018 -0.00114 0.00109

Si3 moved by -0.00057 -0.01499 0.00003
Si1 0.00018 0.00722 -0.00289
Si2 0.00099 0.00301 0.00202
Si3 0.02770 0.26626 -0.03091
Si4 -0.00040 0.00144 0.00057
Si5 -0.00063 0.00014 -0.00005
Si6 0.01271 0.00515 -0.03150
Si7 -0.00087 -0.00327 0.00098
Si8 -0.00088 0.00365 -0.00163
Si9 0.00016 -0.00344 0.00068
Si10 0.00115 0.00120 -0.00204
Si11 -0.00072 -0.00006 0.00023
Si12 0.00078 -0.00122 -0.00101
Ti1 0.00273 0.00107 -0.00253
Ti2 -0.00185 0.00217 -0.00478
Ti3 0.00116 0.00001 0.00384
Ti4 -0.00068 -0.00338 0.00040
Se1 -0.00033 0.00179 -0.00087
Se2 0.00188 -0.00196 0.00207
Se3 -0.00467 -0.00323 0.00298
Se4 -0.00160 -0.00481 0.00019
Se5 -0.00114 0.00224 0.00675
Se6 0.00181 -0.01284 -0.00087
Se7 -0.00090 -0.00048 -0.00022
Se8 -0.03364 -0.03076 -0.00205
Se9 0.00078 0.00142 0.00193
Se10 -0.03044 -0.12093 -0.02100
Se11 -0.00011 -0.00030 0.00208
Se12 -0.00078 -0.00235 -0.00016
Se13 -0.00022 0.00036 -0.00095
Se14 0.00215 -0.00826 0.00411
Se15 -0.00106 0.00101 0.00035
Se16 -0.00016 0.00048 0.00036
Se17 0.00042 0.00213 -0.00020
Se18 0.00123 -0.00014 0.00034
Se19 -0.00108 0.00267 -0.00177
Se20 0.00021 -0.00136 0.00014
Se21 -0.00064 0.00024 -0.00091
Se22 -0.00024 -0.00132 0.00027
Se23 -0.00046 0.00092 -0.00133
Se24 -0.00061 -0.00019 -0.00101
Se25 0.00043 0.00189 0.00028
Se26 0.00020 0.00009 -0.00114
Se27 0.00045 -0.00161 0.00000
Se28 0.00056 0.00301 0.00063
Se29 0.00033 -0.00067 -0.00059
Se30 -0.00009 -0.00176 0.00091
Se31 0.01861 -0.11814 0.06760
Se32 0.00055 0.00081 0.00086
Se33 -0.00023 0.00028 -0.00027
Se34 0.00005 -0.00028 0.00053
Se35 0.00007 0.00058 0.00011
Se36 0.00052 0.00072 0.00178
Pb1 0.00785 0.01395 0.00706
Pb2 -0.00074 -0.00145 0.00009
Pb3 -0.00002 -0.00261 -0.00028
Pb4 -0.00047 0.00089 0.00080

Si3 moved by 0.00049 0.00146 0.01492
Si1 -0.02413 -0.01590 -0.00552
Si2 -0.00017 -0.00499 -0.00011
Si3 -0.01045 0.00904 -0.24118
Si4 0.00039 0.00070 0.00303
Si5 -0.00113 0.00099 0.00346
Si6 -0.00145 0.00972 0.01426
Si7 0.00024 -0.00033 0.00056
Si8 0.00042 0.00483 -0.00085
Si9 -0.00032 -0.00166 -0.00301
Si10 0.00119 0.00128 0.00017
Si11 -0.00070 -0.00016 0.00150
Si12 0.00103 -0.00026 -0.00045
Ti1 0.00261 0.00254 0.00269
Ti2 0.00163 0.00374 0.00215
Ti3 0.00089 -0.00010 0.00351
Ti4 -0.00099 -0.00157 0.00140
Se1 -0.00193 0.00081 -0.00178
Se2 -0.00008 -0.00160 -0.00005
Se3 0.00145 0.00040 -0.00166
Se4 0.00438 0.00332 -0.00183
Se5 -0.00080 0.00065 0.00008
Se6 -0.02282 0.00166 0.13066
Se7 0.00441 0.00789 0.00113
Se8 0.01892 0.00488 0.01809
Se9 0.00169 0.00018 -0.00032
Se10 0.00763 0.04058 0.02232
Se11 -0.00030 -0.00075 -0.00037
Se12 -0.00061 -0.00296 -0.00218
Se13 0.00070 -0.00055 0.00141
Se14 -0.00136 -0.00154 -0.00336
Se15 -0.00113 0.00008 -0.00179
Se16 -0.00055 0.00222 -0.00062
Se17 -0.00043 0.00232 -0.00152
Se18 0.00153 0.00251 -0.00116
Se19 -0.00142 0.00107 -0.00103
Se20 0.00017 -0.00177 0.00016
Se21 -0.00106 -0.00053 -0.00162
Se22 -0.00076 -0.00255 0.00030
Se23 -0.00050 -0.00002 -0.00126
Se24 -0.00107 -0.00101 0.00007
Se25 -0.00062 0.00199 0.00011
Se26 0.00071 -0.00128 0.00008
Se27 0.00084 -0.00126 0.00002
Se28 0.00037 0.00187 0.00112
Se29 0.00035 -0.00080 -0.00082
Se30 -0.00009 -0.00216 -0.00030
Se31 0.01623 -0.06601 0.06063
Se32 0.00075 -0.00033 0.00065
Se33 -0.00028 0.00041 -0.00092
Se34 -0.00069 0.00069 0.00028
Se35 -0.00065 0.00111 -0.00120
Se36 0.00015 0.00139 0.00174
Pb1 0.00790 0.00057 -0.00152
Pb2 -0.00073 -0.00039 0.00209
Pb3 0.00096 0.00114 -0.00054
Pb4 -0.00036 -0.00012 0.00330

Si3 moved by -0.00049 -0.00146 -0.01492
Si1 0.02510 0.01082 0.00587
Si2 0.00058 0.00802 -0.00120
Si3 0.01438 -0.01090 0.23778
Si4 -0.00042 0.00235 -0.00338
Si5 -0.00039 -0.00051 -0.00254
Si6 0.00245 -0.00957 -0.01454
Si7 -0.00064 -0.00268 0.00081
Si8 -0.00153 0.00023 0.00047
Si9 0.00035 -0.00138 0.00339
Si10 -0.00045 0.00009 -0.00283
Si11 -0.00031 -0.00018 -0.00122
Si12 0.00049 -0.00022 -0.00046
Ti1 0.00022 0.00048 -0.00242
Ti2 -0.00258 -0.00308 -0.00588
Ti3 0.00008 -0.00056 0.00023
Ti4 -0.00186 -0.00145 -0.00166
Se1 0.00055 0.00293 0.00012
Se2 0.00198 -0.00103 0.00219
Se3 -0.00217 0.00163 0.00006
Se4 -0.00409 -0.00854 0.00028
Se5 0.00009 0.00119 -0.00037
Se6 0.01838 -0.00403 -0.12658
Se7 -0.00389 -0.00375 0.00004
Se8 -0.01921 -0.00649 -0.02037
Se9 0.00032 0.00126 0.00268
Se10 -0.00786 -0.03878 -0.02403
Se11 -0.00015 0.00052 0.00260
Se12 -0.00094 -0.00195 0.00167
Se13 -0.00099 0.00016 -0.00206
Se14 0.00173 0.00018 0.00392
Se15 -0.00086 0.00101 0.00053
Se16 0.00013 -0.00098 0.00234
Se17 0.00096 0.00249 0.00069
Se18 0.00009 -0.00113 0.00289
Se19 -0.00048 0.00159 -0.00112
Se20 0.00120 -0.00197 0.00149
Se21 -0.00094 -0.00092 -0.00076
Se22 0.00029 -0.00156 -0.00153
Se23 0.00094 0.00024 -0.00096
Se24 -0.00056 -0.00035 -0.00184
Se25 0.00028 0.00318 0.00141
Se26 -0.00030 0.00003 -0.00179
Se27 -0.00010 -0.00078 0.00158
Se28 0.00117 0.00303 -0.00063
Se29 0.00035 -0.00106 0.00103
Se30 0.00003 -0.00080 0.00199
Se31 -0.01750 0.06367 -0.06061
Se32 0.00123 -0.00077 0.00061
Se33 -0.00010 0.00096 0.00031
Se34 0.00075 0.00079 0.00175
Se35 0.00094 -0.00071 0.00185
Se36 0.00105 0.00045 0.00154
Pb1 -0.00729 -0.00030 -0.00041
Pb2 -0.00084 -0.00051 -0.00238
Pb3 0.00061 -0.00023 0.00083
Pb4 -0.00029 -0.00013 -0.00140

Si4 moved by 0.01500 -0.00003 -0.00002
Si1 -0.00135 -0.00463 0.00077
Si2 0.02708 -0.01478 0.01093
Si3 0.00038 -0.00033 0.00168
Si4 -0.17393 -0.02151 -0.00563
Si5 -0.00353 -0.00534 0.00741
Si6 0.00092 0.00004 0.00006
Si7 -0.00092 -0.00106 0.00079
Si8 -0.00015 0.00300 -0.00012
Si9 0.00094 -0.00174 0.00064
Si10 0.00021 0.00054 -0.00165
Si11 -0.00021 -0.00045 0.00030
Si12 0.00085 -0.00030 -0.00022
Ti1 0.00301 0.00222 -0.00019
Ti2 -0.00105 0.00040 -0.00116
Ti3 0.00055 -0.00038 0.00241
Ti4 -0.00143 -0.00159 0.00008
Se1 -0.00081 0.00197 -0.00088
Se2 0.00079 -0.00143 0.00107
Se3 -0.00023 0.00088 -0.00111
Se4 -0.00108 -0.00006 -0.00328
Se5 -0.00050 0.00090 -0.00021
Se6 0.00003 -0.00115 -0.00168
Se7 0.00161 0.00591 -0.00225
Se8 -0.00027 0.00014 -0.00205
Se9 0.00230 0.00176 0.00111
Se10 -0.00036 0.00163 -0.00129
Se11 0.00024 0.00022 -0.00096
Se12 0.01841 0.02369 0.00536
Se13 -0.00039 0.00027 -0.00025
Se14 0.00024 -0.00093 0.00005
Se15 -0.00225 0.00131 -0.00224
Se16 0.08980 0.03176 0.01033
Se17 0.00041 0.00275 -0.00032
Se18 0.01478 0.00519 -0.02994
Se19 -0.00100 0.00139 -0.00133
Se20 0.00072 -0.00210 0.00088
Se21 -0.00098 -0.00075 -0.00137
Se22 -0.00094 -0.00183 -0.00103
Se23 0.00019 0.00014 -0.00126
Se24 -0.00049 -0.00041 -0.00089
Se25 -0.00024 0.00250 0.00066
Se26 0.00003 -0.00088 -0.00147
Se27 0.00043 -0.00078 0.00063
Se28 0.00066 0.00242 0.00000
Se29 -0.00024 -0.00112 0.00012
Se30 0.00006 -0.00130 0.00109
Se31 -0.00050 -0.00250 0.00018
Se32 0.00102 -0.00049 0.00062
Se33 -0.00005 0.00066 -0.00025
Se34 0.00015 0.00032 0.00132
Se35 0.01983 -0.02438 0.01713
Se36 0.00059 0.00104 0.00186
Pb1 0.00002 0.00022 -0.00029
Pb2 0.00687 -0.00143 -0.00563
Pb3 0.00050 0.00034 0.00066
Pb4 -0.00070 0.00003 0.00077

Si4 moved by -0.01500 0.00003 0.00002
Si1 0.00250 -0.00043 -0.00039
Si2 -0.02701 0.01784 -0.01255
Si3 -0.00113 -0.00104 0.00099
Si4 0.18280 0.02619 0.00806
Si5 0.00213 0.00584 -0.00656
Si6 0.00009 0.00030 -0.00033
Si7 0.00053 -0.00198 0.00058
Si8 -0.00096 0.00206 -0.00027
Si9 -0.00093 -0.00131 -0.00026
Si10 0.00054 0.00083 -0.00102
Si11 -0.00080 0.00012 -0.00003
Si12 0.00067 -0.00019 -0.00069
Ti1 -0.00020 0.00081 0.00047
Ti2 0.00010 0.00026 -0.00260
Ti3 0.00041 -0.00028 0.00133
Ti4 -0.00140 -0.00143 -0.00034
Se1 -0.00057 0.00177 -0.00078
Se2 0.00111 -0.00122 0.00107
Se3 -0.00051 0.00115 -0.00049
Se4 0.00143 -0.00514 0.00178
Se5 -0.00020 0.00096 -0.00001
Se6 -0.00125 -0.00070 -0.00160
Se7 -0.00108 -0.00184 0.00348
Se8 0.00021 -0.00163 0.00001
Se9 -0.00030 -0.00031 0.00121
Se10 0.00042 0.00133 -0.00039
Se11 -0.00070 -0.00044 0.00325
Se12 -0.02047 -0.02880 -0.00594
Se13 0.00009 -0.00067 -0.00042
Se14 0.00015 -0.00043 0.00057
Se15 0.00029 -0.00022 0.00101
Se16 -0.09758 -0.03256 -0.01023
Se17 0.00012 0.00206 -0.00050
Se18 -0.01343 -0.00366 0.03103
Se19 -0.00089 0.00125 -0.00081
Se20 0.00065 -0.00165 0.00076
Se21 -0.00102 -0.00070 -0.00100
Se22 0.00049 -0.00226 -0.00018
Se23 0.00026 0.00009 -0.00097
Se24 -0.00114 -0.00095 -0.00087
Se25 -0.00010 0.00270 0.00089
Se26 0.00039 -0.00036 -0.00024
Se27 0.00030 -0.00126 0.00097
Se28 0.00089 0.00249 0.00049
Se29 0.00095 -0.00074 0.00010
Se30 -0.00012 -0.00166 0.00059
Se31 -0.00003 -0.00231 0.00064
Se32 0.00097 -0.00061 0.00064
Se33 -0.00033 0.00071 -0.00036
Se34 -0.00009 0.00117 0.00073
Se35 -0.02010 0.02525 -0.01680
Se36 0.00062 0.00080 0.00142
Pb1 0.00064 0.00003 -0.00161
Pb2 -0.00852 0.00047 0.00542
Pb3 0.00108 0.00056 -0.00036
Pb4 0.00005 -0.00028 0.00112

Si4 moved by 0.00057 0.01499 -0.00003
Si1 0.00010 -0.00318 -0.00225
Si2 0.00254 -0.00592 0.00272
Si3 -0.00018 -0.00059 0.00050
Si4 -0.03302 -0.26545 0.02748
Si5 -0.01202 -0.00889 0.02915
Si6 0.00039 -0.00002 0.00002
Si7 0.00010 -0.00119 0.00184
Si8 -0.00073 0.00443 -0.00050
Si9 -0.00016 -0.00315 0.00149
Si10 0.00033 0.00260 -0.00166
Si11 -0.00055 0.00124 0.00013
Si12 0.00099 -0.00089 -0.00055
Ti1 0.00245 0.00003 0.00252
Ti2 -0.00215 0.00096 0.00063
Ti3 -0.00002 0.00181 0.00137
Ti4 -0.00210 -0.00143 -0.00203
Se1 -0.00160 0.00218 -0.00180
Se2 0.00081 -0.00147 0.00147
Se3 -0.00012 0.00022 -0.00139
Se4 0.00060 -0.00086 0.00002
Se5 -0.00016 0.00126 -0.00099
Se6 -0.00105 -0.00036 -0.00103
Se7 0.00109 0.00314 -0.00027
Se8 -0.00008 -0.00072 -0.00043
Se9 0.00503 0.00478 -0.00178
Se10 0.00009 0.00149 -0.00094
Se11 0.00128 -0.00040 -0.00547
Se12 0.03215 0.11198 0.02975
Se13 -0.00031 0.00074 -0.00006
Se14 0.00019 -0.00112 -0.00069
Se15 -0.00276 0.00797 -0.00297
Se16 0.03116 0.02909 0.00257
Se17 0.00051 0.00182 -0.00004
Se18 -0.00025 0.01344 -0.00949
Se19 -0.00063 0.00038 -0.00026
Se20 0.00130 -0.00395 0.00212
Se21 -0.00104 -0.00028 -0.00060
Se22 0.00030 -0.00241 -0.00059
Se23 0.00065 -0.00015 -0.00050
Se24 -0.00040 0.00052 -0.00120
Se25 -0.00018 0.00215 0.00049
Se26 0.00007 -0.00040 -0.00131
Se27 0.00008 -0.00209 0.00086
Se28 0.00086 0.00283 -0.00035
Se29 0.00093 -0.00165 0.00107
Se30 -0.00043 -0.00152 0.00032
Se31 -0.00009 -0.00284 0.00065
Se32 0.00094 0.00015 0.00076
Se33 0.00017 -0.00046 -0.00037
Se34 -0.00001 0.00025 0.00129
Se35 -0.01664 0.12507 -0.06171
Se36 0.00027 0.00027 0.00172
Pb1 0.00020 0.00124 -0.00144
Pb2 -0.00900 -0.01222 -0.01010
Pb3 0.00051 -0.00057 0.00046
Pb4 -0.00044 0.00210 0.00138

Si4 moved by -0.00057 -0.01499 0.00003
Si1 0.00102 -0.00193 0.00261
Si2 -0.00215 0.00879 -0.00416
Si3 -0.00056 -0.00078 0.00218
Si4 0.02932 0.26836 -0.03722
Si5 0.01048 0.00947 -0.02820
Si6 0.00063 0.00037 -0.00027
Si7 -0.00052 -0.00185 -0.00048
Si8 -0.00039 0.00061 0.00011
Si9 0.00020 0.00011 -0.00113
Si10 0.00043 -0.00124 -0.00100
Si11 -0.00046 -0.00157 0.00013
Si12 0.00054 0.00039 -0.00036
Ti1 0.00040 0.00305 -0.00222
Ti2 0.00121 -0.00029 -0.00438
Ti3 0.00095 -0.00249 0.00236
Ti4 -0.00072 -0.00161 0.00177
Se1 0.00022 0.00155 0.00015
Se2 0.00108 -0.00118 0.00067
Se3 -0.00061 0.00182 -0.00021
Se4 -0.00027 -0.00431 -0.00154
Se5 -0.00055 0.00059 0.00077
Se6 -0.00015 -0.00147 -0.00225
Se7 -0.00059 0.00101 0.00147
Se8 0.00002 -0.00075 -0.00162
Se9 -0.00302 -0.00336 0.00409
Se10 -0.00004 0.00147 -0.00076
Se11 -0.00173 0.00016 0.00776
Se12 -0.03174 -0.11070 -0.02653
Se13 0.00001 -0.00114 -0.00060
Se14 0.00020 -0.00025 0.00129
Se15 0.00074 -0.00693 0.00159
Se16 -0.03171 -0.02749 -0.00075
Se17 0.00003 0.00301 -0.00078
Se18 0.00167 -0.01222 0.01199
Se19 -0.00126 0.00227 -0.00188
Se20 0.00006 0.00024 -0.00050
Se21 -0.00096 -0.00117 -0.00177
Se22 -0.00077 -0.00168 -0.00063
Se23 -0.00020 0.00038 -0.00173
Se24 -0.00123 -0.00189 -0.00056
Se25 -0.00016 0.00305 0.00106
Se26 0.00035 -0.00084 -0.00041
Se27 0.00066 0.00005 0.00074
Se28 0.00068 0.00208 0.00085
Se29 -0.00022 -0.00022 -0.00082
Se30 0.00038 -0.00142 0.00137
Se31 -0.00044 -0.00197 0.00017
Se32 0.00104 -0.00124 0.00049
Se33 -0.00055 0.00183 -0.00023
Se34 0.00008 0.00123 0.00076
Se35 0.01885 -0.13096 0.06734
Se36 0.00095 0.00158 0.00156
Pb1 0.00045 -0.00100 -0.00044
Pb2 0.00753 0.01134 0.00982
Pb3 0.00106 0.00148 -0.00015
Pb4 -0.00022 -0.00235 0.00050

Si4 moved by 0.00049 0.00146 0.01492
Si1 0.00039 -0.00896 0.00144
Si2 -0.02492 -0.01056 -0.00595
Si3 0.00000 -0.00144 0.00452
Si4 -0.01728 0.00600 -0.23236
Si5 -0.00290 0.00753 0.01869
Si6 0.00000 0.00123 0.00317
Si7 0.00121 -0.00007 -0.00057
Si8 -0.00030 0.00286 -0.00142
Si9 0.00048 -0.00040 0.00128
Si10 -0.00095 0.00042 -0.00449
Si11 -0.00059 -0.00008 0.00099
Si12 0.00073 -0.00018 0.00064
Ti1 0.00345 0.00471 0.00518
Ti2 0.00075 0.00169 0.00141
Ti3 0.00054 -0.00042 0.00304
Ti4 -0.00069 -0.00167 0.00121
Se1 -0.00217 0.00145 -0.00210
Se2 -0.00044 -0.00268 0.00006
Se3 0.00057 0.00037 -0.00257
Se4 0.00484 0.00334 -0.00082
Se5 -0.00027 0.00037 -0.00196
Se6 0.00011 0.00094 -0.00363
Se7 0.00445 0.00719 -0.00081
Se8 -0.00037 0.00084 -0.00260
Se9 0.00308 0.00032 -0.00044
Se10 0.00036 0.00067 -0.00282
Se11 -0.00057 -0.00039 0.00047
Se12 0.01327 0.04659 0.03180
Se13 -0.00091 -0.00051 -0.00133
Se14 -0.00006 -0.00120 -0.00113
Se15 -0.00264 0.00042 -0.00482
Se16 0.02007 0.00647 0.02068
Se17 -0.00007 0.00262 0.00044
Se18 -0.01595 -0.00511 0.12275
Se19 -0.00120 0.00162 -0.00162
Se20 0.00017 -0.00133 0.00015
Se21 -0.00074 -0.00094 -0.00178
Se22 -0.00075 -0.00197 -0.00033
Se23 0.00014 0.00013 -0.00168
Se24 -0.00183 -0.00127 -0.00157
Se25 -0.00076 0.00177 0.00152
Se26 -0.00011 -0.00059 -0.00077
Se27 0.00050 -0.00122 0.00044
Se28 0.00066 0.00192 -0.00048
Se29 0.00070 -0.00161 0.00067
Se30 0.00075 -0.00115 0.00203
Se31 -0.00114 -0.00159 -0.00134
Se32 0.00085 -0.00084 -0.00008
Se33 -0.00020 0.00055 -0.00066
Se34 0.00049 0.00041 0.00194
Se35 0.01184 -0.05752 0.04942
Se36 0.00057 0.00085 0.00270
Pb1 0.00027 0.00047 0.00138
Pb2 0.00556 -0.00136 -0.00106
Pb3 0.00112 0.00060 0.00234
Pb4 -0.00009 0.00072 0.00083

Si4 moved by -0.00049 -0.00146 -0.01492
Si1 0.00072 0.00389 -0.00111
Si2 0.02546 0.01356 0.00461
Si3 -0.00074 0.00006 -0.00187
Si4 0.01293 -0.00475 0.23778
Si5 0.00140 -0.00685 -0.01769
Si6 0.00102 -0.00090 -0.00345
Si7 -0.00163 -0.00297 0.00194
Si8 -0.00081 0.00220 0.00102
Si9 -0.00044 -0.00264 -0.00092
Si10 0.00171 0.00095 0.00182
Si11 -0.00042 -0.00025 -0.00072
Si12 0.00080 -0.00030 -0.00156
Ti1 -0.00064 -0.00170 -0.00493
Ti2 -0.00170 -0.00104 -0.00517
Ti3 0.00042 -0.00023 0.00070
Ti4 -0.00215 -0.00135 -0.00147
Se1 0.00080 0.00229 0.00046
Se2 0.00234 0.00004 0.00208
Se3 -0.00131 0.00167 0.00098
Se4 -0.00456 -0.00857 -0.00068
Se5 -0.00044 0.00149 0.00175
Se6 -0.00132 -0.00279 0.00039
Se7 -0.00394 -0.00306 0.00202
Se8 0.00031 -0.00232 0.00056
Se9 -0.00109 0.00113 0.00281
Se10 -0.00030 0.00228 0.00114
Se11 0.00011 0.00018 0.00184
Se12 -0.01423 -0.04953 -0.03179
Se13 0.00062 0.00012 0.00067
Se14 0.00044 -0.00016 0.00175
Se15 0.00067 0.00066 0.00360
Se16 -0.02035 -0.00510 -0.01873
Se17 0.00060 0.00218 -0.00127
Se18 0.02058 0.00772 -0.12800
Se19 -0.00070 0.00102 -0.00052
Se20 0.00120 -0.00241 0.00150
Se21 -0.00127 -0.00051 -0.00059
Se22 0.00029 -0.00212 -0.00088
Se23 0.00031 0.00009 -0.00056
Se24 0.00021 -0.00008 -0.00017
Se25 0.00042 0.00343 0.00003
Se26 0.00053 -0.00065 -0.00094
Se27 0.00024 -0.00081 0.00116
Se28 0.00088 0.00299 0.00099
Se29 0.00000 -0.00026 -0.00044
Se30 -0.00080 -0.00180 -0.00035
Se31 0.00061 -0.00322 0.00218
Se32 0.00114 -0.00025 0.00134
Se33 -0.00018 0.00082 0.00005
Se34 -0.00043 0.00107 0.00010
Se35 -0.01112 0.05624 -0.04853
Se36 0.00065 0.00099 0.00058
Pb1 0.00038 -0.00023 -0.00328
Pb2 -0.00711 0.00043 0.00077
Pb3 0.00045 0.00031 -0.00204
Pb4 -0.00056 -0.00097 0.00106

Si5 moved by 0.01500 -0.00003 -0.00002
Si1 0.00030 -0.00222 -0.00016
Si2 0.00201 0.00181 -0.00013
Si3 -0.00010 -0.00083 0.00097
Si4 -0.00282 -0.00958 -0.00119
Si5 -0.20935 -0.00711 -0.01673
Si6 0.00168 -0.00081 -0.00090
Si7 -0.00035 -0.00149 0.00065
Si8 -0.00056 0.00241 -0.00020
Si9 0.00010 -0.00130 0.00013
Si10 0.00012 0.00068 -0.00106
Si11 -0.00081 0.00006 0.00049
Si12 0.00125 -0.00070 -0.00068
Ti1 0.02455 0.00476 -0.01782
Ti2 -0.00827 -0.00338 0.00214
Ti3 0.00036 -0.00023 0.00186
Ti4 -0.00159 -0.00209 -0.00059
Se1 0.00106 0.00501 0.00079
Se2 0.00740 0.00115 0.00420
Se3 -0.00074 0.00050 -0.00013
Se4 0.00065 -0.00281 -0.00043
Se5 -0.00171 0.00064 0.00186
Se6 -0.00070 -0.00081 -0.00155
Se7 0.00013 0.00188 0.00058
Se8 0.00005 -0.00077 -0.00090
Se9 0.11357 -0.00352 0.03019
Se10 -0.00013 0.00186 -0.00086
Se11 0.01916 0.03146 0.01251
Se12 0.02357 0.01135 -0.03886
Se13 0.00001 -0.00030 -0.00009
Se14 -0.00039 -0.00067 -0.00110
Se15 0.02180 -0.03938 0.02345
Se16 0.00066 0.00167 0.00015
Se17 0.00068 0.00278 -0.00062
Se18 -0.00126 0.00213 0.00320
Se19 -0.00099 0.00142 -0.00110
Se20 0.00080 -0.00175 0.00079
Se21 -0.00132 -0.00078 -0.00109
Se22 -0.00026 -0.00203 -0.00057
Se23 0.00025 0.00020 -0.00095
Se24 -0.00074 -0.00073 -0.00086
Se25 -0.00015 0.00265 0.00073
Se26 0.00020 -0.00074 -0.00077
Se27 0.00039 -0.00091 0.00081
Se28 0.00067 0.00260 -0.00001
Se29 -0.00040 -0.00213 0.00133
Se30 0.00007 -0.00137 0.00079
Se31 -0.00016 -0.00264 0.00056
Se32 0.00075 -0.00026 0.00098
Se33 -0.00012 0.00061 -0.00043
Se34 -0.00007 0.00091 0.00090
Se35 -0.00070 0.00364 -0.00088
Se36 0.00061 0.00096 0.00162
Pb1 -0.00025 -0.00032 -0.00126
Pb2 0.01191 0.00838 -0.00043
Pb3 0.00047 0.00118 -0.00019
Pb4 -0.00131 -0.00104 0.00086

Si5 moved by -0.01500 0.00003 0.00002
Si1 0.00083 -0.00284 0.00055
Si2 -0.00164 0.00123 -0.00125
Si3 -0.00065 -0.00054 0.00171
Si4 0.00289 0.01275 0.00084
Si5 0.21815 0.00901 0.01816
Si6 -0.00068 0.00117 0.00064
Si7 -0.00006 -0.00154 0.00072
Si8 -0.00055 0.00267 -0.00020
Si9 -0.00007 -0.00175 0.00025
Si10 0.00062 0.00069 -0.00163
Si11 -0.00020 -0.00040 -0.00023
Si12 0.00026 0.00022 -0.00023
Ti1 -0.02188 -0.00179 0.01817
Ti2 0.00742 0.00401 -0.00590
Ti3 0.00061 -0.00043 0.00189
Ti4 -0.00124 -0.00092 0.00035
Se1 -0.00240 -0.00133 -0.00242
Se2 -0.00554 -0.00378 -0.00214
Se3 0.00001 0.00154 -0.00149
Se4 -0.00032 -0.00239 -0.00111
Se5 0.00102 0.00121 -0.00210
Se6 -0.00051 -0.00103 -0.00173
Se7 0.00033 0.00222 0.00064
Se8 -0.00011 -0.00071 -0.00115
Se9 -0.12122 0.00492 -0.02906
Se10 0.00018 0.00110 -0.00083
Se11 -0.02011 -0.03166 -0.01017
Se12 -0.02561 -0.01631 0.03798
Se13 -0.00031 -0.00009 -0.00058
Se14 0.00077 -0.00069 0.00174
Se15 -0.02344 0.03930 -0.02373
Se16 -0.00108 -0.00043 0.00161
Se17 -0.00015 0.00202 -0.00019
Se18 0.00290 -0.00080 -0.00147
Se19 -0.00091 0.00123 -0.00105
Se20 0.00058 -0.00198 0.00086
Se21 -0.00068 -0.00067 -0.00129
Se22 -0.00020 -0.00207 -0.00064
Se23 0.00020 0.00003 -0.00129
Se24 -0.00089 -0.00063 -0.00091
Se25 -0.00019 0.00254 0.00082
Se26 0.00021 -0.00050 -0.00095
Se27 0.00034 -0.00112 0.00079
Se28 0.00087 0.00231 0.00050
Se29 0.00112 0.00029 -0.00114
Se30 -0.00013 -0.00159 0.00090
Se31 -0.00037 -0.00217 0.00026
Se32 0.00124 -0.00085 0.00027
Se33 -0.00026 0.00076 -0.00018
Se34 0.00013 0.00056 0.00115
Se35 0.00104 -0.00332 0.00158
Se36 0.00060 0.00088 0.00167
Pb1 0.00090 0.00057 -0.00062
Pb2 -0.01365 -0.00943 0.00010
Pb3 0.00110 -0.00028 0.00049
Pb4 0.00067 0.00080 0.00103

Si5 moved by 0.00057 0.01499 -0.00003
Si1 0.00063 -0.00278 0.00092
Si2 0.00217 0.00123 -0.00001
Si3 -0.00042 -0.00059 0.00206
Si4 -0.00576 -0.00783 0.00801
Si5 -0.01987 -0.20565 -0.00745
Si6 -0.00035 -0.00109 0.00064
Si7 -0.00015 -0.00148 0.00090
Si8 -0.00050 0.00312 -0.00030
Si9 -0.00004 -0.00215 0.00031
Si10 -0.00003 0.00168 -0.00144
Si11 -0.00044 0.00042 0.00009
Si12 0.00031 0.00015 -0.00057
Ti1 0.00468 -0.02487 -0.00733
Ti2 -0.01052 -0.00063 0.01044
Ti3 0.00082 0.00136 0.00228
Ti4 -0.00149 -0.00048 -0.00059
Se1 0.00265 0.00552 -0.00141
Se2 0.00296 0.00253 0.00250
Se3 0.00086 -0.00011 -0.00229
Se4 0.00013 -0.00259 -0.00166
Se5 -0.00076 0.00315 -0.00147
Se6 -0.00044 -0.00098 -0.00189
Se7 0.00030 0.00222 0.00006
Se8 -0.00009 -0.00060 -0.00136
Se9 0.00684 0.01647 0.00996
Se10 0.00035 0.00191 -0.00150
Se11 0.03263 0.11282 0.04983
Se12 0.01213 0.02264 -0.02388
Se13 -0.00027 0.00018 -0.00023
Se14 0.00024 -0.00165 -0.00099
Se15 -0.02318 0.07201 -0.04118
Se16 -0.00050 0.00212 -0.00030
Se17 0.00107 0.00212 -0.00062
Se18 0.00016 0.00333 0.00443
Se19 -0.00098 0.00064 -0.00085
Se20 0.00067 -0.00300 0.00115
Se21 -0.00092 -0.00060 -0.00097
Se22 -0.00018 -0.00221 -0.00064
Se23 0.00047 -0.00032 -0.00106
Se24 -0.00075 -0.00047 -0.00099
Se25 -0.00020 0.00242 0.00076
Se26 0.00020 -0.00055 -0.00097
Se27 0.00014 -0.00191 0.00056
Se28 0.00085 0.00244 0.00057
Se29 0.00030 -0.00051 -0.00004
Se30 -0.00008 -0.00177 0.00068
Se31 -0.00039 -0.00258 -0.00018
Se32 0.00128 -0.00068 0.00040
Se33 0.00006 -0.00030 -0.00045
Se34 -0.00006 0.00043 0.00112
Se35 0.00089 0.00075 -0.00274
Se36 0.00049 0.00059 0.00193
Pb1 -0.00027 0.00112 -0.00059
Pb2 -0.00442 0.00249 0.00609
Pb3 0.00072 -0.00031 0.00002
Pb4 -0.00192 0.00283 0.00023

Si5 moved by -0.00057 -0.01499 0.00003
Si1 0.00049 -0.00229 -0.00052
Si2 -0.00177 0.00182 -0.00136
Si3 -0.00032 -0.00078 0.00061
Si4 0.00568 0.01103 -0.00842
Si5 0.01345 0.20330 0.00124
Si6 0.00135 0.00147 -0.00091
Si7 -0.00026 -0.00155 0.00046
Si8 -0.00062 0.00195 -0.00011
Si9 0.00007 -0.00089 0.00007
Si10 0.00077 -0.00030 -0.00125
Si11 -0.00057 -0.00075 0.00019
Si12 0.00120 -0.00062 -0.00034
Ti1 -0.00196 0.02770 0.00740
Ti2 0.00950 0.00134 -0.01414
Ti3 0.00015 -0.00201 0.00148
Ti4 -0.00133 -0.00253 0.00035
Se1 -0.00402 -0.00176 -0.00024
Se2 -0.00101 -0.00516 -0.00035
Se3 -0.00158 0.00213 0.00066
Se4 0.00020 -0.00262 0.00011
Se5 0.00004 -0.00129 0.00120
Se6 -0.00077 -0.00086 -0.00140
Se7 0.00016 0.00188 0.00116
Se8 0.00003 -0.00088 -0.00069
Se9 -0.00403 -0.01484 -0.00730
Se10 -0.00029 0.00104 -0.00018
Se11 -0.03098 -0.10769 -0.04367
Se12 -0.01376 -0.02782 0.02389
Se13 -0.00003 -0.00057 -0.00043
Se14 0.00016 0.00028 0.00167
Se15 0.02348 -0.07334 0.04243
Se16 0.00008 -0.00091 0.00203
Se17 -0.00054 0.00268 -0.00020
Se18 0.00147 -0.00198 -0.00268
Se19 -0.00092 0.00200 -0.00130
Se20 0.00070 -0.00074 0.00049
Se21 -0.00108 -0.00085 -0.00141
Se22 -0.00028 -0.00189 -0.00057
Se23 -0.00002 0.00055 -0.00118
Se24 -0.00088 -0.00089 -0.00077
Se25 -0.00014 0.00277 0.00079
Se26 0.00022 -0.00069 -0.00075
Se27 0.00059 -0.00014 0.00104
Se28 0.00070 0.00247 -0.00007
Se29 0.00040 -0.00134 0.00024
Se30 0.00003 -0.00120 0.00101
Se31 -0.00014 -0.00223 0.00101
Se32 0.00072 -0.00043 0.00085
Se33 -0.00044 0.00165 -0.00016
Se34 0.00013 0.00104 0.00094
Se35 -0.00064 -0.00036 0.00346
Se36 0.00072 0.00125 0.00136
Pb1 0.00093 -0.00088 -0.00130
Pb2 0.00286 -0.00344 -0.00638
Pb3 0.00084 0.00121 0.00028
Pb4 0.00126 -0.00304 0.00167

Si5 moved by 0.00049 0.00146 0.01492
Si1 0.00014 -0.00448 0.00413
Si2 -0.00361 0.00128 0.00379
Si3 -0.00012 -0.00018 0.00434
Si4 0.00639 0.02850 0.01562
Si5 -0.02884 -0.02538 -0.22278
Si6 -0.00042 0.00095 0.00219
Si7 0.00002 -0.00153 0.00114
Si8 -0.00039 0.00317 -0.00004
Si9 0.00025 -0.00168 0.00130
Si10 0.00001 0.00135 -0.00139
Si11 -0.00062 0.00003 -0.00197
Si12 0.00051 -0.00032 0.00048
Ti1 0.01178 0.00238 -0.00269
Ti2 -0.00217 0.00562 0.00981
Ti3 0.00059 -0.00020 0.00211
Ti4 -0.00091 -0.00173 0.00047
Se1 -0.00205 0.00132 0.00033
Se2 0.00100 -0.00182 0.00216
Se3 0.00072 -0.00035 -0.00277
Se4 0.00002 -0.00254 -0.00374
Se5 -0.00129 0.00054 -0.00101
Se6 0.00036 -0.00100 -0.00345
Se7 0.00097 0.00258 -0.00060
Se8 -0.00028 0.00011 -0.00320
Se9 0.01698 0.00635 0.01934
Se10 0.00033 0.00067 -0.00264
Se11 0.01843 0.06516 0.04609
Se12 -0.03597 -0.02956 0.10057
Se13 -0.00083 -0.00002 -0.00133
Se14 -0.00024 -0.00105 0.00025
Se15 0.01568 -0.03632 0.04395
Se16 -0.00235 -0.00354 0.00074
Se17 0.00176 0.00188 0.00054
Se18 0.00185 -0.00052 -0.00284
Se19 -0.00095 0.00142 -0.00117
Se20 0.00053 -0.00183 0.00074
Se21 -0.00072 -0.00062 -0.00142
Se22 -0.00021 -0.00198 -0.00085
Se23 0.00029 0.00007 -0.00134
Se24 -0.00087 -0.00044 -0.00132
Se25 -0.00026 0.00228 0.00071
Se26 0.00003 -0.00028 -0.00153
Se27 -0.00012 -0.00147 0.00090
Se28 0.00079 0.00225 -0.00042
Se29 0.00054 -0.00087 0.00111
Se30 -0.00027 -0.00120 0.00118
Se31 -0.00098 -0.00199 -0.00122
Se32 0.00113 -0.00081 0.00069
Se33 -0.00014 0.00093 0.00028
Se34 0.00006 -0.00002 0.00154
Se35 0.00224 -0.00740 0.00365
Se36 0.00049 0.00059 0.00221
Pb1 0.00017 0.00140 0.00110
Pb2 0.00130 -0.00101 -0.01324
Pb3 0.00109 -0.00020 0.00209
Pb4 -0.00182 0.00149 -0.00258

Si5 moved by -0.00049 -0.00146 -0.01492
Si1 0.00099 -0.00059 -0.00375
Si2 0.00399 0.00177 -0.00519
Si3 -0.00062 -0.00118 -0.00167
Si4 -0.00640 -0.02564 -0.01632
Si5 0.02181 0.02300 0.22965
Si6 0.00144 -0.00058 -0.00246
Si7 -0.00043 -0.00150 0.00023
Si8 -0.00072 0.00190 -0.00036
Si9 -0.00022 -0.00137 -0.00093
Si10 0.00072 0.00003 -0.00130
Si11 -0.00039 -0.00036 0.00226
Si12 0.00101 -0.00016 -0.00139
Ti1 -0.00896 0.00059 0.00278
Ti2 0.00120 -0.00489 -0.01354
Ti3 0.00038 -0.00045 0.00164
Ti4 -0.00193 -0.00128 -0.00073
Se1 0.00074 0.00238 -0.00193
Se2 0.00093 -0.00079 -0.00002
Se3 -0.00145 0.00238 0.00117
Se4 0.00031 -0.00266 0.00222
Se5 0.00060 0.00131 0.00078
Se6 -0.00157 -0.00085 0.00017
Se7 -0.00052 0.00152 0.00182
Se8 0.00022 -0.00159 0.00116
Se9 -0.01446 -0.00491 -0.01680
Se10 -0.00028 0.00228 0.00095
Se11 -0.01785 -0.06254 -0.04290
Se12 0.03727 0.02603 -0.10815
Se13 0.00054 -0.00037 0.00066
Se14 0.00063 -0.00032 0.00040
Se15 -0.01673 0.03618 -0.04481
Se16 0.00195 0.00481 0.00101
Se17 -0.00124 0.00288 -0.00134
Se18 -0.00020 0.00181 0.00454
Se19 -0.00094 0.00122 -0.00097
Se20 0.00085 -0.00191 0.00091
Se21 -0.00129 -0.00083 -0.00096
Se22 -0.00025 -0.00212 -0.00036
Se23 0.00015 0.00015 -0.00090
Se24 -0.00076 -0.00092 -0.00045
Se25 -0.00008 0.00292 0.00084
Se26 0.00039 -0.00096 -0.00019
Se27 0.00086 -0.00057 0.00069
Se28 0.00075 0.00267 0.00092
Se29 0.00016 -0.00099 -0.00090
Se30 0.00022 -0.00177 0.00051
Se31 0.00045 -0.00282 0.00204
Se32 0.00086 -0.00029 0.00056
Se33 -0.00024 0.00042 -0.00089
Se34 0.00001 0.00150 0.00050
Se35 -0.00195 0.00786 -0.00298
Se36 0.00072 0.00125 0.00108
Pb1 0.00048 -0.00116 -0.00299
Pb2 -0.00280 0.00018 0.01298
Pb3 0.00049 0.00109 -0.00179
Pb4 0.00118 -0.00174 0.00449

Si6 moved by 0.01500 -0.00003 -0.00002
Si1 0.00251 -0.00190 0.00067
Si2 -0.00032 0.00177 -0.00087
Si3 -0.00318 -0.01287 0.00060
Si4 0.00040 0.00139 -0.00071
Si5 0.00042 -0.00066 -0.00044
Si6 -0.21807 -0.00423 -0.01326
Si7 -0.00023 -0.00154 0.00063
Si8 -0.00048 0.00264 -0.00032
Si9 0.00031 -0.00158 0.00010
Si10 0.00015 0.00090 -0.00155
Si11 -0.00001 -0.00047 0.00002
Si12 0.00046 -0.00016 -0.00056
Ti1 -0.00533 -0.00176 0.00373
Ti2 0.02365 0.00382 -0.01815
Ti3 -0.00029 -0.00066 0.00124
Ti4 -0.00101 -0.00097 0.00013
Se1 0.00488 0.00338 0.00222
Se2 0.00162 0.00142 0.00224
Se3 0.12111 -0.00559 0.02934
Se4 0.00014 -0.00298 -0.00089
Se5 0.01524 0.03290 0.00757
Se6 -0.00290 0.00075 0.00062
Se7 0.00132 0.00187 0.00088
Se8 0.00093 0.00026 -0.00183
Se9 0.00052 0.00039 0.00186
Se10 0.02586 0.01217 -0.04354
Se11 -0.00209 -0.00026 0.00332
Se12 -0.00097 -0.00223 -0.00013
Se13 -0.00054 -0.00015 -0.00038
Se14 0.02341 -0.03874 0.02694
Se15 -0.00130 0.00034 -0.00188
Se16 -0.00010 0.00063 0.00088
Se17 0.00039 0.00216 -0.00029
Se18 0.00064 0.00082 0.00096
Se19 -0.00146 0.00007 0.00037
Se20 0.00076 -0.00179 0.00074
Se21 -0.00090 -0.00072 -0.00127
Se22 -0.00025 -0.00203 -0.00053
Se23 0.00068 -0.00047 -0.00087
Se24 -0.00080 -0.00066 -0.00092
Se25 -0.00014 0.00250 0.00084
Se26 0.00027 -0.00063 -0.00078
Se27 0.00041 -0.00124 0.00087
Se28 0.00073 0.00235 0.00024
Se29 0.00040 -0.00092 0.00037
Se30 -0.00003 -0.00146 0.00076
Se31 -0.00149 0.00142 -0.00123
Se32 0.00082 -0.00093 0.00097
Se33 -0.00012 0.00131 -0.00047
Se34 0.00004 0.00068 0.00140
Se35 0.00021 -0.00008 0.00049
Se36 0.00056 0.00081 0.00172
Pb1 0.01207 0.01022 -0.00185
Pb2 -0.00145 -0.00078 -0.00041
Pb3 0.00256 0.00056 -0.00001
Pb4 -0.00001 0.00092 0.00043

Si6 moved by -0.01500 0.00003 0.00002
Si1 -0.00136 -0.00317 -0.00025
Si2 0.00070 0.00126 -0.00048
Si3 0.00234 0.01137 0.00205
Si4 -0.00043 0.00166 0.00033
Si5 -0.00193 0.00113 0.00134
Si6 0.20883 0.00346 0.01237
Si7 -0.00017 -0.00149 0.00074
Si8 -0.00063 0.00243 -0.00008
Si9 -0.00027 -0.00146 0.00028
Si10 0.00059 0.00046 -0.00113
Si11 -0.00101 0.00013 0.00025
Si12 0.00107 -0.00032 -0.00034
Ti1 0.00806 0.00479 -0.00346
Ti2 -0.02448 -0.00314 0.01428
Ti3 0.00125 0.00001 0.00249
Ti4 -0.00183 -0.00204 -0.00039
Se1 -0.00625 0.00035 -0.00378
Se2 0.00024 -0.00400 -0.00011
Se3 -0.11226 0.00741 -0.02967
Se4 0.00020 -0.00222 -0.00067
Se5 -0.01551 -0.03109 -0.00787
Se6 0.00167 -0.00255 -0.00387
Se7 -0.00085 0.00224 0.00031
Se8 -0.00099 -0.00175 -0.00025
Se9 0.00148 0.00106 0.00052
Se10 -0.02533 -0.00914 0.04239
Se11 0.00163 0.00004 -0.00105
Se12 -0.00057 -0.00268 -0.00036
Se13 0.00024 -0.00024 -0.00029
Se14 -0.02334 0.03846 -0.02736
Se15 -0.00069 0.00076 0.00061
Se16 -0.00031 0.00061 0.00084
Se17 0.00014 0.00265 -0.00053
Se18 0.00098 0.00054 0.00081
Se19 -0.00045 0.00255 -0.00248
Se20 0.00062 -0.00195 0.00091
Se21 -0.00110 -0.00073 -0.00110
Se22 -0.00021 -0.00207 -0.00068
Se23 -0.00022 0.00069 -0.00137
Se24 -0.00083 -0.00071 -0.00085
Se25 -0.00020 0.00269 0.00071
Se26 0.00015 -0.00062 -0.00094
Se27 0.00033 -0.00079 0.00074
Se28 0.00082 0.00256 0.00025
Se29 0.00030 -0.00094 -0.00015
Se30 -0.00003 -0.00150 0.00094
Se31 0.00091 -0.00617 0.00201
Se32 0.00116 -0.00016 0.00029
Se33 -0.00026 0.00005 -0.00013
Se34 0.00002 0.00080 0.00065
Se35 0.00008 0.00047 0.00018
Se36 0.00065 0.00103 0.00156
Pb1 -0.01126 -0.00978 -0.00004
Pb2 -0.00013 -0.00012 0.00010
Pb3 -0.00096 0.00035 0.00029
Pb4 -0.00064 -0.00118 0.00147

Si6 moved by 0.00057 0.01499 -0.00003
Si1 0.00240 -0.00279 0.00130
Si2 0.00034 0.00092 0.00045
Si3 -0.00547 -0.00610 0.01164
Si4 -0.00013 0.00133 0.00088
Si5 -0.00170 -0.00105 0.00134
Si6 -0.00955 -0.20038 -0.00083
Si7 0.00001 -0.00051 0.00044
Si8 -0.00043 0.00256 0.00009
Si9 -0.00025 -0.00012 0.00015
Si10 0.00020 0.00059 -0.00132
Si11 -0.00079 0.00015 -0.00009
Si12 0.00098 0.00034 -0.00033
Ti1 -0.00603 0.00038 0.01156
Ti2 0.00492 -0.02669 -0.00546
Ti3 0.00063 0.00017 0.00166
Ti4 -0.00127 -0.00009 0.00055
Se1 -0.00011 0.00544 -0.00001
Se2 0.00388 0.00223 -0.00002
Se3 0.00155 0.01689 0.00537
Se4 0.00027 -0.00233 -0.00148
Se5 0.02648 0.10751 0.04053
Se6 -0.00145 0.00192 0.00129
Se7 0.00030 0.00218 -0.00069
Se8 -0.00057 0.00039 -0.00248
Se9 0.00195 0.00007 -0.00020
Se10 0.00970 0.02160 -0.01618
Se11 -0.00143 0.00220 0.00006
Se12 -0.00043 -0.00184 -0.00084
Se13 -0.00001 -0.00055 -0.00067
Se14 -0.02385 0.07127 -0.04607
Se15 -0.00107 0.00002 -0.00238
Se16 -0.00025 0.00091 0.00035
Se17 0.00035 0.00240 -0.00038
Se18 0.00119 0.00064 0.00042
Se19 -0.00155 0.00117 -0.00138
Se20 0.00061 -0.00224 0.00098
Se21 -0.00146 -0.00208 -0.00183
Se22 -0.00026 -0.00245 -0.00067
Se23 0.00051 -0.00048 -0.00126
Se24 -0.00100 -0.00117 -0.00052
Se25 -0.00025 0.00250 0.00089
Se26 0.00014 -0.00140 -0.00028
Se27 0.00033 -0.00082 0.00093
Se28 0.00084 0.00211 0.00010
Se29 0.00034 -0.00112 0.00013
Se30 0.00001 -0.00148 0.00100
Se31 0.00024 -0.00281 -0.00180
Se32 0.00115 -0.00094 0.00063
Se33 -0.00011 0.00043 -0.00047
Se34 0.00005 0.00089 0.00117
Se35 -0.00003 0.00028 -0.00043
Se36 0.00060 0.00091 0.00159
Pb1 -0.00226 0.00430 0.00399
Pb2 -0.00132 0.00016 0.00050
Pb3 0.00344 0.00512 -0.00247
Pb4 -0.00034 -0.00053 0.00056

Si6 moved by -0.00057 -0.01499 0.00003
Si1 -0.00128 -0.00230 -0.00091
Si2 0.00007 0.00211 -0.00182
Si3 0.00475 0.00460 -0.00891
Si4 0.00010 0.00172 -0.00126
Si5 0.00019 0.00150 -0.00043
Si6 0.01536 0.20457 0.00767
Si7 -0.00042 -0.00252 0.00094
Si8 -0.00068 0.00250 -0.00048
Si9 0.00029 -0.00295 0.00025
Si10 0.00055 0.00077 -0.00135
Si11 -0.00023 -0.00049 0.00036
Si12 0.00054 -0.00082 -0.00059
Ti1 0.00892 0.00260 -0.01137
Ti2 -0.00576 0.02752 0.00192
Ti3 0.00034 -0.00083 0.00208
Ti4 -0.00157 -0.00293 -0.00083
Se1 -0.00134 -0.00170 -0.00165
Se2 -0.00199 -0.00489 0.00216
Se3 -0.00314 -0.01502 -0.00727
Se4 0.00007 -0.00286 -0.00008
Se5 -0.02943 -0.11162 -0.04446
Se6 0.00024 -0.00375 -0.00456
Se7 0.00017 0.00194 0.00190
Se8 0.00052 -0.00184 0.00042
Se9 0.00005 0.00139 0.00259
Se10 -0.00944 -0.01851 0.01373
Se11 0.00101 -0.00243 0.00224
Se12 -0.00112 -0.00306 0.00034
Se13 -0.00029 0.00018 0.00000
Se14 0.02214 -0.07057 0.04415
Se15 -0.00092 0.00109 0.00108
Se16 -0.00016 0.00034 0.00137
Se17 0.00018 0.00241 -0.00044
Se18 0.00044 0.00073 0.00135
Se19 -0.00036 0.00149 -0.00075
Se20 0.00077 -0.00151 0.00067
Se21 -0.00054 0.00064 -0.00054
Se22 -0.00019 -0.00165 -0.00055
Se23 -0.00006 0.00070 -0.00097
Se24 -0.00063 -0.00019 -0.00126
Se25 -0.00009 0.00270 0.00066
Se26 0.00028 0.00017 -0.00145
Se27 0.00041 -0.00122 0.00068
Se28 0.00071 0.00281 0.00040
Se29 0.00037 -0.00074 0.00009
Se30 -0.00006 -0.00148 0.00069
Se31 -0.00073 -0.00199 0.00258
Se32 0.00085 -0.00016 0.00064
Se33 -0.00027 0.00094 -0.00014
Se34 0.00002 0.00059 0.00088
Se35 0.00032 0.00011 0.00110
Se36 0.00061 0.00093 0.00169
Pb1 0.00292 -0.00397 -0.00589
Pb2 -0.00026 -0.00105 -0.00079
Pb3 -0.00188 -0.00426 0.00274
Pb4 -0.00032 0.00028 0.00134

Si6 moved by 0.00049 0.00146 0.01492
Si1 -0.00322 -0.00204 0.00444
Si2 0.00008 -0.00057 0.00334
Si3 0.00553 0.02954 0.01362
Si4 0.00019 0.00164 0.00319
Si5 -0.00158 0.00089 0.00279
Si6 -0.01680 -0.02327 -0.23567
Si7 -0.00037 -0.00053 0.00074
Si8 -0.00037 0.00258 0.00044
Si9 0.00016 -0.00139 0.00104
Si10 0.00074 0.00058 0.00002
Si11 -0.00063 -0.00036 0.00116
Si12 0.00113 -0.00025 -0.00257
Ti1 0.00181 0.00596 0.00872
Ti2 0.01054 0.00370 -0.00321
Ti3 0.00115 -0.00078 0.00207
Ti4 -0.00184 -0.00165 -0.00012
Se1 -0.00121 0.00110 -0.00044
Se2 -0.00121 -0.00157 0.00210
Se3 0.01387 0.00474 0.01627
Se4 0.00076 -0.00196 -0.00189
Se5 0.01061 0.05740 0.04183
Se6 0.00045 -0.00275 -0.00528
Se7 -0.00042 0.00205 -0.00256
Se8 -0.00247 -0.00522 -0.00041
Se9 0.00158 -0.00021 -0.00046
Se10 -0.04206 -0.01801 0.11730
Se11 -0.00150 -0.00054 0.00116
Se12 -0.00054 -0.00300 -0.00212
Se13 0.00056 -0.00070 -0.00038
Se14 0.01886 -0.04081 0.05018
Se15 -0.00128 0.00005 -0.00107
Se16 -0.00043 0.00160 -0.00131
Se17 -0.00033 0.00247 -0.00132
Se18 0.00197 0.00064 -0.00110
Se19 -0.00164 0.00170 -0.00088
Se20 0.00063 -0.00160 0.00072
Se21 -0.00182 -0.00207 -0.00142
Se22 -0.00024 -0.00259 -0.00077
Se23 0.00008 -0.00036 -0.00073
Se24 -0.00098 -0.00086 -0.00068
Se25 -0.00019 0.00272 0.00063
Se26 0.00006 -0.00153 0.00002
Se27 0.00072 -0.00061 0.00068
Se28 0.00075 0.00340 0.00087
Se29 0.00035 -0.00077 -0.00020
Se30 -0.00001 -0.00176 -0.00001
Se31 0.00245 -0.00959 0.00478
Se32 0.00111 -0.00102 0.00199
Se33 -0.00048 0.00064 -0.00069
Se34 -0.00012 0.00092 -0.00005
Se35 -0.00054 0.00092 -0.00134
Se36 0.00067 0.00117 0.00109
Pb1 0.00370 -0.00151 -0.01387
Pb2 -0.00077 0.00026 0.00209
Pb3 0.00299 0.00448 -0.00602
Pb4 -0.00045 -0.00121 0.00328

Si6 moved by -0.00049 -0.00146 -0.01492
Si1 0.00436 -0.00304 -0.00400
Si2 0.00031 0.00359 -0.00469
Si3 -0.00629 -0.03066 -0.01066
Si4 -0.00022 0.00140 -0.00357
Si5 0.00006 -0.00043 -0.00187
Si6 0.02380 0.02466 0.22888
Si7 -0.00003 -0.00250 0.00063
Si8 -0.00075 0.00249 -0.00083
Si9 -0.00013 -0.00166 -0.00065
Si10 0.00000 0.00079 -0.00269
Si11 -0.00038 0.00003 -0.00088
Si12 0.00039 -0.00024 0.00165
Ti1 0.00104 -0.00301 -0.00846
Ti2 -0.01146 -0.00304 -0.00039
Ti3 -0.00018 0.00012 0.00168
Ti4 -0.00101 -0.00138 -0.00015
Se1 -0.00020 0.00263 -0.00121
Se2 0.00304 -0.00105 0.00000
Se3 -0.01511 -0.00266 -0.01802
Se4 -0.00042 -0.00322 0.00033
Se5 -0.01212 -0.05783 -0.04261
Se6 -0.00167 0.00098 0.00206
Se7 0.00089 0.00206 0.00373
Se8 0.00238 0.00371 -0.00166
Se9 0.00042 0.00166 0.00282
Se10 0.03886 0.02044 -0.11140
Se11 0.00103 0.00034 0.00109
Se12 -0.00100 -0.00190 0.00162
Se13 -0.00086 0.00033 -0.00030
Se14 -0.01971 0.04104 -0.05027
Se15 -0.00071 0.00104 -0.00021
Se16 0.00001 -0.00035 0.00302
Se17 0.00086 0.00234 0.00050
Se18 -0.00034 0.00073 0.00286
Se19 -0.00026 0.00096 -0.00127
Se20 0.00075 -0.00214 0.00093
Se21 -0.00018 0.00063 -0.00095
Se22 -0.00022 -0.00151 -0.00045
Se23 0.00037 0.00059 -0.00149
Se24 -0.00065 -0.00050 -0.00109
Se25 -0.00015 0.00248 0.00092
Se26 0.00036 0.00030 -0.00175
Se27 0.00001 -0.00143 0.00092
Se28 0.00079 0.00152 -0.00037
Se29 0.00036 -0.00109 0.00042
Se30 -0.00005 -0.00120 0.00170
Se31 -0.00298 0.00470 -0.00397
Se32 0.00088 -0.00007 -0.00073
Se33 0.00010 0.00073 0.00008
Se34 0.00019 0.00056 0.00210
Se35 0.00083 -0.00052 0.00200
Se36 0.00055 0.00067 0.00219
Pb1 -0.00313 0.00168 0.01195
Pb2 -0.00080 -0.00115 -0.00238
Pb3 -0.00143 -0.00359 0.00630
Pb4 -0.00020 0.00098 -0.00139

Ti1 moved by 0.01500 -0.00003 -0.00002
Si1 0.00088 -0.00323 0.00105
Si2 -0.00065 0.00066 -0.00014
Si3 -0.00073 -0.00198 0.00267
Si4 0.00159 0.00247 0.00170
Si5 0.02236 0.00265 0.00972
Si6 -0.00616 -0.00697 0.00114
Si7 -0.00002 -0.00168 0.00111
Si8 -0.00090 0.00270 -0.00004
Si9 0.00001 -0.00220 0.00099
Si10 0.00124 -0.00008 -0.00086
Si11 -0.00011 -0.00004 -0.00030
Si12 0.00059 -0.00032 0.00007
Ti1 -0.14854 0.00998 -0.04284
Ti2 0.04519 0.02915 0.00168
Ti3 -0.00032 -0.00018 0.00082
Ti4 -0.00114 -0.00117 -0.00046
Se1 0.04262 -0.04388 0.03137
Se2 0.00879 0.01092 0.00665
Se3 -0.00057 0.00139 -0.00135
Se4 0.00012 -0.00220 -0.00144
Se5 -0.00009 0.00272 -0.00419
Se6 -0.00071 -0.00048 -0.00164
Se7 0.00047 0.00240 0.00016
Se8 -0.00015 -0.00027 -0.00179
Se9 0.01184 -0.00054 -0.01544
Se10 0.00090 0.00352 -0.00074
Se11 0.01142 -0.01654 0.01365
Se12 -0.00192 -0.00299 -0.00328
Se13 -0.00138 -0.00026 -0.00129
Se14 -0.00275 -0.00080 -0.00239
Se15 0.01694 0.01585 0.00161
Se16 -0.00081 0.00135 0.00068
Se17 0.00018 0.00307 -0.00075
Se18 0.00139 0.00074 -0.00010
Se19 -0.00091 0.00083 -0.00063
Se20 0.00068 -0.00211 0.00117
Se21 -0.00096 -0.00112 -0.00125
Se22 -0.00014 -0.00205 -0.00077
Se23 0.00045 -0.00006 -0.00096
Se24 -0.00086 -0.00056 -0.00108
Se25 -0.00013 0.00256 0.00070
Se26 0.00015 -0.00035 -0.00123
Se27 0.00016 -0.00139 0.00089
Se28 0.00085 0.00242 0.00013
Se29 0.00034 -0.00159 0.00002
Se30 -0.00020 -0.00123 0.00113
Se31 -0.00077 -0.00194 -0.00053
Se32 0.00114 -0.00015 0.00050
Se33 -0.00035 0.00059 0.00082
Se34 0.00001 0.00053 0.00153
Se35 0.00018 -0.00082 -0.00193
Se36 0.00061 0.00110 0.00124
Pb1 0.00121 0.00181 0.00027
Pb2 -0.00942 -0.00154 0.00326
Pb3 0.00502 0.00121 0.00248
Pb4 0.00333 0.00010 -0.00179

Ti1 moved by -0.01500 0.00003 0.00002
Si1 0.00023 -0.00183 -0.00066
Si2 0.00107 0.00239 -0.00125
Si3 -0.00001 0.00064 -0.00001
Si4 -0.00163 0.00053 -0.00209
Si5 -0.02411 -0.00238 -0.00913
Si6 0.00726 0.00750 -0.00144
Si7 -0.00040 -0.00135 0.00026
Si8 -0.00021 0.00237 -0.00035
Si9 0.00003 -0.00083 -0.00062
Si10 -0.00053 0.00147 -0.00183
Si11 -0.00092 -0.00030 0.00058
Si12 0.00093 -0.00017 -0.00098
Ti1 0.14773 -0.00622 0.04189
Ti2 -0.04646 -0.02811 -0.00505
Ti3 0.00129 -0.00049 0.00291
Ti4 -0.00171 -0.00185 0.00020
Se1 -0.04094 0.04574 -0.03054
Se2 -0.00607 -0.01262 -0.00429
Se3 -0.00011 0.00059 -0.00018
Se4 0.00022 -0.00300 -0.00010
Se5 -0.00036 -0.00105 0.00385
Se6 -0.00049 -0.00137 -0.00164
Se7 -0.00002 0.00169 0.00106
Se8 0.00008 -0.00122 -0.00025
Se9 -0.00927 0.00197 0.01725
Se10 -0.00086 -0.00059 -0.00096
Se11 -0.01245 0.01754 -0.01212
Se12 0.00048 -0.00187 0.00282
Se13 0.00111 -0.00013 0.00064
Se14 0.00321 -0.00058 0.00299
Se15 -0.01920 -0.01573 -0.00310
Se16 0.00040 -0.00012 0.00106
Se17 0.00034 0.00169 -0.00006
Se18 0.00022 0.00063 0.00189
Se19 -0.00099 0.00182 -0.00152
Se20 0.00070 -0.00161 0.00048
Se21 -0.00104 -0.00032 -0.00112
Se22 -0.00032 -0.00205 -0.00045
Se23 0.00000 0.00030 -0.00127
Se24 -0.00076 -0.00080 -0.00069
Se25 -0.00021 0.00264 0.00085
Se26 0.00027 -0.00090 -0.00049
Se27 0.00059 -0.00062 0.00072
Se28 0.00069 0.00249 0.00036
Se29 0.00037 -0.00024 0.00019
Se30 0.00015 -0.00173 0.00056
Se31 0.00024 -0.00288 0.00136
Se32 0.00084 -0.00093 0.00074
Se33 -0.00004 0.00078 -0.00144
Se34 0.00006 0.00096 0.00050
Se35 0.00012 0.00123 0.00260
Se36 0.00060 0.00073 0.00206
Pb1 -0.00058 -0.00158 -0.00219
Pb2 0.00794 0.00057 -0.00360
Pb3 -0.00352 -0.00032 -0.00220
Pb4 -0.00399 -0.00044 0.00380

Ti1 moved by 0.00057 0.01499 -0.00003
Si1 0.00023 -0.00340 0.00127
Si2 -0.00025 0.00011 0.00070
Si3 -0.00040 -0.00032 0.00237
Si4 0.00075 0.00003 0.00320
Si5 0.00332 -0.02602 0.00413
Si6 -0.00303 -0.00112 0.00463
Si7 0.00008 -0.00083 0.00073
Si8 -0.00075 0.00436 -0.00079
Si9 -0.00006 -0.00145 0.00004
Si10 0.00045 0.00253 -0.00158
Si11 0.00004 0.00124 -0.00018
Si12 0.00018 0.00080 -0.00074
Ti1 0.00263 -0.14138 -0.00276
Ti2 0.02710 -0.03082 0.01651
Ti3 0.00122 0.00314 0.00402
Ti4 -0.00107 0.00048 -0.00054
Se1 -0.02069 0.03859 -0.01693
Se2 0.00958 0.07013 0.00137
Se3 -0.00047 0.00517 -0.00436
Se4 0.00040 -0.00227 -0.00164
Se5 0.00008 0.00600 -0.00865
Se6 -0.00040 -0.00083 -0.00196
Se7 0.00061 0.00273 -0.00013
Se8 -0.00014 -0.00034 -0.00177
Se9 -0.00355 0.01304 0.01288
Se10 0.00053 0.00193 -0.00157
Se11 -0.02368 0.02729 -0.00380
Se12 -0.00052 0.00039 -0.00375
Se13 0.00048 0.00002 0.00010
Se14 0.00019 0.00203 0.00164
Se15 0.01333 0.02883 -0.00293
Se16 -0.00072 0.00199 0.00036
Se17 0.00114 0.00185 -0.00031
Se18 0.00116 0.00134 0.00029
Se19 -0.00133 -0.00010 -0.00101
Se20 0.00033 -0.00401 0.00093
Se21 -0.00087 -0.00046 -0.00096
Se22 -0.00025 -0.00252 -0.00046
Se23 0.00040 -0.00050 -0.00128
Se24 -0.00087 -0.00056 -0.00093
Se25 -0.00032 0.00185 0.00108
Se26 0.00025 -0.00086 -0.00077
Se27 -0.00051 -0.00417 -0.00050
Se28 0.00084 0.00224 0.00049
Se29 -0.00026 -0.00241 -0.00008
Se30 -0.00020 -0.00192 0.00090
Se31 -0.00059 -0.00259 -0.00005
Se32 0.00142 -0.00062 0.00004
Se33 0.00014 -0.00140 0.00018
Se34 -0.00014 -0.00063 0.00258
Se35 -0.00058 -0.00001 -0.00304
Se36 0.00037 0.00033 0.00207
Pb1 0.00015 0.00228 0.00091
Pb2 -0.00618 0.00420 0.00664
Pb3 -0.00129 -0.00112 -0.00081
Pb4 0.00172 0.00778 -0.00583

Ti1 moved by -0.00057 -0.01499 0.00003
Si1 0.00089 -0.00165 -0.00089
Si2 0.00067 0.00294 -0.00209
Si3 -0.00035 -0.00108 0.00030
Si4 -0.00079 0.00303 -0.00362
Si5 -0.00496 0.02658 -0.00334
Si6 0.00404 0.00144 -0.00485
Si7 -0.00048 -0.00220 0.00063
Si8 -0.00036 0.00072 0.00039
Si9 0.00010 -0.00159 0.00033
Si10 0.00029 -0.00114 -0.00112
Si11 -0.00106 -0.00157 0.00043
Si12 0.00135 -0.00128 -0.00016
Ti1 -0.00164 0.14042 0.00235
Ti2 -0.02793 0.03112 -0.02009
Ti3 -0.00022 -0.00377 -0.00024
Ti4 -0.00178 -0.00350 0.00028
Se1 0.02027 -0.03475 0.01580
Se2 -0.00526 -0.06755 0.00140
Se3 -0.00029 -0.00313 0.00272
Se4 -0.00006 -0.00294 0.00009
Se5 -0.00071 -0.00382 0.00821
Se6 -0.00082 -0.00100 -0.00131
Se7 -0.00016 0.00137 0.00135
Se8 0.00008 -0.00114 -0.00028
Se9 0.00555 -0.01113 -0.01025
Se10 -0.00048 0.00107 -0.00010
Se11 0.02271 -0.02754 0.00581
Se12 -0.00095 -0.00533 0.00329
Se13 -0.00077 -0.00041 -0.00077
Se14 0.00024 -0.00343 -0.00095
Se15 -0.01660 -0.02931 0.00133
Se16 0.00030 -0.00076 0.00136
Se17 -0.00061 0.00295 -0.00051
Se18 0.00046 0.00003 0.00149
Se19 -0.00058 0.00274 -0.00115
Se20 0.00104 0.00023 0.00071
Se21 -0.00113 -0.00099 -0.00142
Se22 -0.00021 -0.00159 -0.00075
Se23 0.00004 0.00073 -0.00096
Se24 -0.00076 -0.00081 -0.00084
Se25 -0.00002 0.00334 0.00047
Se26 0.00016 -0.00038 -0.00094
Se27 0.00124 0.00211 0.00209
Se28 0.00071 0.00267 0.00001
Se29 0.00096 0.00053 0.00028
Se30 0.00014 -0.00104 0.00080
Se31 0.00006 -0.00222 0.00087
Se32 0.00056 -0.00049 0.00120
Se33 -0.00051 0.00271 -0.00076
Se34 0.00020 0.00210 -0.00052
Se35 0.00088 0.00042 0.00374
Se36 0.00084 0.00151 0.00122
Pb1 0.00050 -0.00206 -0.00279
Pb2 0.00473 -0.00520 -0.00702
Pb3 0.00284 0.00204 0.00110
Pb4 -0.00233 -0.00797 0.00766

Ti1 moved by 0.00049 0.00146 0.01492
Si1 -0.00083 -0.00469 0.00327
Si2 -0.00059 -0.00114 0.00313
Si3 0.00010 0.00194 0.00375
Si4 -0.00020 0.00381 0.00500
Si5 -0.01746 -0.00886 -0.00042
Si6 0.00359 0.01119 0.00780
Si7 -0.00012 -0.00254 0.00190
Si8 -0.00090 0.00263 0.00041
Si9 0.00022 -0.00344 0.00172
Si10 0.00088 0.00029 0.00021
Si11 -0.00019 0.00064 0.00003
Si12 0.00024 -0.00060 0.00019
Ti1 -0.04619 -0.01226 -0.12547
Ti2 0.01133 0.01853 -0.00950
Ti3 -0.00157 0.00120 -0.00045
Ti4 -0.00171 -0.00171 -0.00364
Se1 0.03768 -0.02684 0.03165
Se2 0.00567 0.00346 0.01283
Se3 0.00088 -0.00107 0.00035
Se4 0.00093 -0.00172 -0.00265
Se5 -0.00050 -0.00671 0.00699
Se6 0.00029 -0.00118 -0.00350
Se7 0.00095 0.00312 -0.00108
Se8 -0.00058 -0.00013 -0.00303
Se9 -0.01119 0.00783 0.05137
Se10 -0.00035 -0.00205 -0.00318
Se11 0.00048 0.00325 0.01303
Se12 0.00331 -0.00249 -0.00407
Se13 -0.00106 0.00102 -0.00145
Se14 -0.00073 -0.00138 0.00066
Se15 0.00924 0.01012 0.00960
Se16 -0.00081 0.00142 -0.00144
Se17 0.00048 0.00235 -0.00087
Se18 0.00145 0.00103 -0.00079
Se19 -0.00023 0.00032 0.00039
Se20 0.00126 -0.00293 0.00193
Se21 -0.00036 0.00111 0.00024
Se22 -0.00004 -0.00167 -0.00118
Se23 0.00074 0.00019 -0.00021
Se24 -0.00063 0.00006 -0.00172
Se25 -0.00007 0.00267 0.00036
Se26 0.00006 0.00047 -0.00226
Se27 -0.00008 -0.00155 0.00126
Se28 0.00084 0.00278 0.00005
Se29 -0.00095 -0.00287 0.00244
Se30 -0.00016 -0.00101 0.00088
Se31 -0.00078 -0.00233 -0.00069
Se32 0.00117 0.00017 0.00048
Se33 0.00029 0.00014 0.00082
Se34 -0.00023 0.00039 0.00117
Se35 -0.00112 0.00091 -0.00154
Se36 0.00063 0.00106 0.00120
Pb1 0.00106 0.00315 0.00042
Pb2 0.00465 0.01001 0.00224
Pb3 -0.00020 -0.00594 0.00385
Pb4 0.00143 -0.00014 -0.00245

Ti1 moved by -0.00049 -0.00146 -0.01492
Si1 0.00196 -0.00036 -0.00290
Si2 0.00100 0.00420 -0.00453
Si3 -0.00085 -0.00333 -0.00109
Si4 0.00018 -0.00072 -0.00543
Si5 0.01624 0.00942 0.00132
Si6 -0.00256 -0.01072 -0.00794
Si7 -0.00030 -0.00050 -0.00053
Si8 -0.00021 0.00242 -0.00080
Si9 -0.00018 0.00038 -0.00134
Si10 -0.00014 0.00106 -0.00290
Si11 -0.00084 -0.00099 0.00023
Si12 0.00129 0.00010 -0.00110
Ti1 0.04637 0.01699 0.12722
Ti2 -0.01225 -0.01761 0.00555
Ti3 0.00255 -0.00188 0.00418
Ti4 -0.00114 -0.00131 0.00339
Se1 -0.03762 0.02959 -0.03313
Se2 -0.00363 -0.00625 -0.01088
Se3 -0.00161 0.00309 -0.00185
Se4 -0.00060 -0.00349 0.00112
Se5 -0.00083 0.00844 -0.00604
Se6 -0.00150 -0.00066 0.00023
Se7 -0.00050 0.00097 0.00230
Se8 0.00052 -0.00135 0.00100
Se9 0.01490 -0.00680 -0.05186
Se10 0.00040 0.00504 0.00152
Se11 -0.00096 -0.00361 -0.01075
Se12 -0.00487 -0.00243 0.00351
Se13 0.00075 -0.00140 0.00077
Se14 0.00108 0.00002 -0.00003
Se15 -0.01145 -0.00925 -0.01065
Se16 0.00039 -0.00019 0.00319
Se17 0.00003 0.00247 0.00004
Se18 0.00018 0.00033 0.00256
Se19 -0.00166 0.00234 -0.00254
Se20 0.00012 -0.00080 -0.00028
Se21 -0.00164 -0.00256 -0.00262
Se22 -0.00042 -0.00243 -0.00004
Se23 -0.00029 0.00005 -0.00203
Se24 -0.00099 -0.00142 -0.00005
Se25 -0.00026 0.00254 0.00119
Se26 0.00035 -0.00170 0.00054
Se27 0.00083 -0.00044 0.00036
Se28 0.00070 0.00214 0.00044
Se29 0.00168 0.00104 -0.00225
Se30 0.00011 -0.00195 0.00082
Se31 0.00025 -0.00248 0.00152
Se32 0.00080 -0.00125 0.00077
Se33 -0.00068 0.00123 -0.00142
Se34 0.00030 0.00111 0.00086
Se35 0.00145 -0.00053 0.00226
Se36 0.00059 0.00078 0.00208
Pb1 -0.00041 -0.00293 -0.00232
Pb2 -0.00632 -0.01105 -0.00251
Pb3 0.00177 0.00685 -0.00354
Pb4 -0.00208 -0.00018 0.00441

Ti2 moved by 0.01500 -0.00003 -0.00002
Si1 -0.00028 -0.00345 0.00069
Si2 0.00078 0.00087 0.00014
Si3 0.00114 0.00065 0.00327
Si4 -0.00060 -0.00015 0.00122
Si5 -0.00866 -0.00961 -0.00007
Si6 0.02469 0.00480 0.00981
Si7 -0.00040 -0.00212 0.00105
Si8 -0.00023 0.00130 0.00064
Si9 0.00008 -0.00201 0.00029
Si10 -0.00031 0.00004 -0.00085
Si11 -0.00128 0.00001 0.00081
Si12 0.00063 0.00010 -0.00038
Ti1 0.04734 0.02704 0.00780
Ti2 -0.14546 0.01439 -0.04402
Ti3 0.00009 0.00016 -0.00016
Ti4 -0.00223 -0.00076 -0.00225
Se1 0.00871 0.01318 0.00296
Se2 0.04397 -0.04042 0.02855
Se3 0.00549 -0.00017 -0.01541
Se4 0.00031 -0.00214 -0.00112
Se5 0.02281 -0.02193 0.01585
Se6 0.00005 -0.00096 -0.00273
Se7 0.00003 0.00242 -0.00008
Se8 -0.00074 -0.00010 -0.00132
Se9 0.00149 0.00139 -0.00013
Se10 -0.00158 0.00008 -0.00386
Se11 0.00393 0.00681 -0.00796
Se12 0.00064 0.00010 0.00022
Se13 0.00066 0.00068 0.00015
Se14 0.01467 0.01335 0.00148
Se15 -0.00403 0.00148 -0.00307
Se16 -0.00029 0.00108 0.00022
Se17 -0.00030 0.00225 -0.00059
Se18 0.00069 0.00119 0.00103
Se19 -0.00010 0.00091 -0.00070
Se20 0.00140 -0.00260 0.00173
Se21 -0.00077 0.00056 -0.00022
Se22 -0.00007 -0.00181 -0.00104
Se23 0.00039 0.00040 -0.00059
Se24 -0.00056 -0.00027 -0.00133
Se25 -0.00011 0.00315 0.00033
Se26 0.00017 -0.00025 -0.00132
Se27 0.00060 0.00087 0.00183
Se28 0.00081 0.00268 0.00032
Se29 0.00036 -0.00051 0.00066
Se30 0.00013 -0.00143 0.00074
Se31 -0.00023 -0.00403 -0.00199
Se32 0.00118 -0.00047 0.00020
Se33 -0.00033 0.00016 -0.00079
Se34 0.00005 0.00181 -0.00071
Se35 -0.00030 0.00090 -0.00058
Se36 0.00072 0.00114 0.00145
Pb1 -0.00796 -0.00110 0.00152
Pb2 0.00052 0.00069 0.00095
Pb3 -0.00449 -0.00402 0.00050
Pb4 -0.00322 -0.00631 0.00685

Ti2 moved by -0.01500 0.00003 0.00002
Si1 0.00139 -0.00164 -0.00029
Si2 -0.00037 0.00215 -0.00150
Si3 -0.00188 -0.00196 -0.00058
Si4 0.00055 0.00317 -0.00159
Si5 0.00707 0.00986 0.00096
Si6 -0.02349 -0.00421 -0.00985
Si7 0.00000 -0.00092 0.00032
Si8 -0.00088 0.00377 -0.00103
Si9 -0.00005 -0.00103 0.00009
Si10 0.00104 0.00133 -0.00183
Si11 0.00026 -0.00034 -0.00054
Si12 0.00088 -0.00057 -0.00053
Ti1 -0.04430 -0.02464 -0.00782
Ti2 0.14802 -0.01406 0.04149
Ti3 0.00088 -0.00080 0.00389
Ti4 -0.00062 -0.00224 0.00198
Se1 -0.01103 -0.01033 -0.00488
Se2 -0.04490 0.03970 -0.02870
Se3 -0.00672 0.00216 0.01424
Se4 0.00003 -0.00304 -0.00043
Se5 -0.02274 0.02248 -0.01523
Se6 -0.00125 -0.00089 -0.00057
Se7 0.00043 0.00169 0.00129
Se8 0.00067 -0.00137 -0.00075
Se9 0.00048 0.00013 0.00243
Se10 0.00153 0.00282 0.00214
Se11 -0.00460 -0.00676 0.01024
Se12 -0.00217 -0.00498 -0.00071
Se13 -0.00093 -0.00107 -0.00081
Se14 -0.01406 -0.01380 -0.00076
Se15 0.00198 -0.00036 0.00183
Se16 -0.00012 0.00016 0.00149
Se17 0.00082 0.00255 -0.00023
Se18 0.00093 0.00018 0.00074
Se19 -0.00178 0.00170 -0.00143
Se20 -0.00001 -0.00115 -0.00007
Se21 -0.00122 -0.00198 -0.00214
Se22 -0.00038 -0.00229 -0.00017
Se23 0.00006 -0.00018 -0.00164
Se24 -0.00106 -0.00110 -0.00044
Se25 -0.00023 0.00205 0.00121
Se26 0.00025 -0.00098 -0.00041
Se27 0.00014 -0.00289 -0.00022
Se28 0.00074 0.00223 0.00018
Se29 0.00035 -0.00134 -0.00044
Se30 -0.00019 -0.00153 0.00095
Se31 -0.00031 -0.00080 0.00282
Se32 0.00080 -0.00063 0.00104
Se33 -0.00005 0.00118 0.00018
Se34 0.00001 -0.00032 0.00275
Se35 0.00060 -0.00049 0.00124
Se36 0.00049 0.00070 0.00183
Pb1 0.00852 0.00140 -0.00340
Pb2 -0.00207 -0.00159 -0.00124
Pb3 0.00597 0.00484 -0.00020
Pb4 0.00253 0.00605 -0.00492

Ti2 moved by 0.00057 0.01499 -0.00003
Si1 0.00033 -0.00394 0.00155
Si2 -0.00016 0.00051 0.00038
Si3 0.00034 -0.00253 0.00502
Si4 0.00003 0.00210 0.00117
Si5 -0.00475 -0.00097 0.00586
Si6 0.00495 -0.02693 0.00624
Si7 -0.00005 0.00005 0.00023
Si8 -0.00064 0.00305 -0.00010
Si9 -0.00003 0.00060 -0.00010
Si10 0.00089 0.00030 -0.00107
Si11 -0.00087 0.00034 -0.00033
Si12 0.00086 0.00144 -0.00049
Ti1 0.03161 -0.02945 0.02075
Ti2 0.00880 -0.13572 -0.00068
Ti3 0.00094 0.00242 0.00193
Ti4 -0.00128 0.00195 0.00099
Se1 0.00599 0.07008 -0.00647
Se2 -0.02160 0.03293 -0.01435
Se3 -0.00629 0.01328 0.01212
Se4 0.00050 -0.00196 -0.00154
Se5 -0.02650 0.02946 -0.00824
Se6 -0.00036 -0.00018 -0.00218
Se7 0.00034 0.00252 -0.00015
Se8 -0.00063 0.00083 -0.00175
Se9 0.00103 0.00490 -0.00209
Se10 0.00014 0.00470 -0.00455
Se11 0.00052 0.00502 -0.00933
Se12 -0.00020 -0.00190 -0.00112
Se13 0.00196 -0.00068 0.00072
Se14 0.01471 0.02568 -0.00278
Se15 -0.00180 0.00248 0.00080
Se16 -0.00029 0.00093 0.00008
Se17 0.00032 0.00310 -0.00083
Se18 0.00110 0.00072 0.00047
Se19 -0.00156 -0.00094 -0.00106
Se20 0.00062 -0.00353 0.00135
Se21 -0.00163 -0.00208 -0.00216
Se22 -0.00030 -0.00271 -0.00057
Se23 0.00071 -0.00085 -0.00126
Se24 -0.00096 -0.00116 -0.00057
Se25 -0.00033 0.00226 0.00104
Se26 0.00023 -0.00188 0.00009
Se27 -0.00001 -0.00176 0.00066
Se28 0.00078 0.00195 0.00010
Se29 0.00029 -0.00193 0.00001
Se30 -0.00011 -0.00136 0.00127
Se31 -0.00118 -0.00317 -0.00313
Se32 0.00131 -0.00217 0.00051
Se33 -0.00037 -0.00030 -0.00017
Se34 0.00001 0.00040 0.00149
Se35 0.00005 -0.00006 -0.00021
Se36 0.00059 0.00105 0.00149
Pb1 -0.00579 0.00585 0.00587
Pb2 -0.00113 0.00209 0.00153
Pb3 -0.00207 0.00433 -0.00443
Pb4 0.00093 0.00084 -0.00202

Ti2 moved by -0.00057 -0.01499 0.00003
Si1 0.00078 -0.00115 -0.00113
Si2 0.00056 0.00251 -0.00174
Si3 -0.00108 0.00116 -0.00229
Si4 -0.00006 0.00099 -0.00154
Si5 0.00324 0.00149 -0.00502
Si6 -0.00380 0.02716 -0.00638
Si7 -0.00035 -0.00309 0.00116
Si8 -0.00047 0.00201 -0.00029
Si9 0.00007 -0.00366 0.00051
Si10 -0.00016 0.00107 -0.00160
Si11 -0.00015 -0.00068 0.00060
Si12 0.00066 -0.00194 -0.00041
Ti1 -0.02901 0.03269 -0.02059
Ti2 -0.00785 0.14040 -0.00258
Ti3 0.00000 -0.00308 0.00177
Ti4 -0.00156 -0.00500 -0.00127
Se1 -0.00998 -0.07143 0.00418
Se2 0.02278 -0.03559 0.01613
Se3 0.00550 -0.01179 -0.01389
Se4 -0.00016 -0.00323 -0.00002
Se5 0.02640 -0.02748 0.00826
Se6 -0.00084 -0.00166 -0.00111
Se7 0.00011 0.00160 0.00136
Se8 0.00057 -0.00230 -0.00030
Se9 0.00099 -0.00345 0.00448
Se10 -0.00015 -0.00170 0.00281
Se11 -0.00100 -0.00567 0.01181
Se12 -0.00135 -0.00306 0.00060
Se13 -0.00229 0.00028 -0.00140
Se14 -0.01310 -0.02546 0.00360
Se15 -0.00021 -0.00132 -0.00211
Se16 -0.00013 0.00031 0.00163
Se17 0.00018 0.00168 0.00001
Se18 0.00053 0.00064 0.00128
Se19 -0.00033 0.00359 -0.00108
Se20 0.00077 -0.00018 0.00032
Se21 -0.00037 0.00064 -0.00020
Se22 -0.00015 -0.00139 -0.00065
Se23 -0.00026 0.00109 -0.00097
Se24 -0.00067 -0.00020 -0.00121
Se25 -0.00001 0.00294 0.00050
Se26 0.00019 0.00065 -0.00183
Se27 0.00075 -0.00024 0.00096
Se28 0.00076 0.00297 0.00038
Se29 0.00042 0.00008 0.00023
Se30 0.00006 -0.00160 0.00042
Se31 0.00064 -0.00166 0.00392
Se32 0.00068 0.00110 0.00072
Se33 -0.00002 0.00168 -0.00045
Se34 0.00005 0.00109 0.00054
Se35 0.00025 0.00045 0.00087
Se36 0.00062 0.00080 0.00179
Pb1 0.00629 -0.00548 -0.00771
Pb2 -0.00043 -0.00297 -0.00184
Pb3 0.00365 -0.00348 0.00483
Pb4 -0.00158 -0.00110 0.00392

Ti2 moved by 0.00049 0.00146 0.01492
Si1 0.00003 -0.00447 0.00380
Si2 -0.00131 -0.00087 0.00258
Si3 -0.00079 0.00206 0.00552
Si4 0.00070 0.00400 0.00302
Si5 0.00265 0.01187 0.01125
Si6 -0.01464 -0.00542 0.00019
Si7 -0.00033 -0.00198 0.00142
Si8 -0.00043 0.00112 0.00109
Si9 0.00056 -0.00184 0.00137
Si10 0.00100 -0.00135 0.00052
Si11 -0.00118 -0.00030 0.00035
Si12 0.00076 0.00033 -0.00026
Ti1 0.00907 0.01716 -0.00691
Ti2 -0.04551 -0.01113 -0.12894
Ti3 -0.00152 0.00011 -0.00294
Ti4 -0.00247 0.00102 -0.00256
Se1 0.00733 0.00834 0.01031
Se2 0.03801 -0.02318 0.02846
Se3 -0.01184 0.00767 0.04411
Se4 0.00074 -0.00161 -0.00237
Se5 0.00724 -0.00049 0.01093
Se6 -0.00017 -0.00082 -0.00317
Se7 0.00113 0.00287 -0.00131
Se8 -0.00074 -0.00025 -0.00309
Se9 0.00167 -0.00183 0.00159
Se10 0.00404 0.00052 -0.00408
Se11 -0.00653 -0.01195 0.01763
Se12 -0.00135 -0.00538 -0.00304
Se13 0.00019 0.00021 -0.00029
Se14 0.00891 0.00647 0.00958
Se15 -0.00116 -0.00054 -0.00034
Se16 -0.00072 0.00140 -0.00134
Se17 -0.00116 0.00290 -0.00114
Se18 0.00180 0.00056 -0.00118
Se19 -0.00069 -0.00147 0.00162
Se20 0.00197 -0.00314 0.00239
Se21 -0.00099 -0.00024 -0.00038
Se22 -0.00004 -0.00184 -0.00125
Se23 0.00122 -0.00037 0.00023
Se24 -0.00063 -0.00033 -0.00145
Se25 -0.00001 0.00324 0.00020
Se26 0.00015 -0.00048 -0.00135
Se27 0.00084 0.00165 0.00266
Se28 0.00076 0.00277 0.00011
Se29 0.00028 -0.00132 0.00148
Se30 -0.00001 -0.00083 0.00081
Se31 -0.00147 -0.00173 -0.00104
Se32 0.00100 -0.00076 0.00033
Se33 -0.00022 0.00069 -0.00002
Se34 0.00004 0.00184 -0.00068
Se35 -0.00028 0.00030 -0.00088
Se36 0.00082 0.00167 0.00054
Pb1 0.00413 0.01090 -0.00015
Pb2 0.00008 0.00280 0.00171
Pb3 -0.00140 -0.00264 -0.00003
Pb4 0.00049 -0.00595 0.00436

Ti2 moved by -0.00049 -0.00146 -0.01492
Si1 0.00108 -0.00062 -0.00338
Si2 0.00170 0.00388 -0.00392
Si3 0.00003 -0.00347 -0.00279
Si4 -0.00073 -0.00095 -0.00338
Si5 -0.00419 -0.01153 -0.01050
Si6 0.01540 0.00570 -0.00043
Si7 -0.00008 -0.00104 -0.00005
Si8 -0.00069 0.00395 -0.00149
Si9 -0.00052 -0.00120 -0.00098
Si10 -0.00026 0.00273 -0.00319
Si11 0.00018 -0.00003 -0.00007
Si12 0.00077 -0.00081 -0.00065
Ti1 -0.00621 -0.01443 0.00743
Ti2 0.04655 0.01021 0.12458
Ti3 0.00246 -0.00076 0.00666
Ti4 -0.00037 -0.00401 0.00232
Se1 -0.00888 -0.00439 -0.01186
Se2 -0.03737 0.02136 -0.02627
Se3 0.00958 -0.00519 -0.04334
Se4 -0.00040 -0.00358 0.00080
Se5 -0.00793 0.00247 -0.01125
Se6 -0.00104 -0.00102 -0.00012
Se7 -0.00066 0.00124 0.00250
Se8 0.00068 -0.00122 0.00103
Se9 0.00034 0.00329 0.00066
Se10 -0.00397 0.00246 0.00246
Se11 0.00710 0.01187 -0.01702
Se12 -0.00018 0.00046 0.00251
Se13 -0.00047 -0.00059 -0.00037
Se14 -0.00840 -0.00771 -0.00917
Se15 -0.00082 0.00166 -0.00095
Se16 0.00030 -0.00015 0.00304
Se17 0.00167 0.00189 0.00032
Se18 -0.00017 0.00080 0.00293
Se19 -0.00122 0.00406 -0.00373
Se20 -0.00058 -0.00061 -0.00073
Se21 -0.00102 -0.00122 -0.00200
Se22 -0.00042 -0.00227 0.00004
Se23 -0.00076 0.00059 -0.00246
Se24 -0.00100 -0.00104 -0.00032
Se25 -0.00033 0.00195 0.00135
Se26 0.00026 -0.00077 -0.00037
Se27 -0.00011 -0.00370 -0.00106
Se28 0.00078 0.00214 0.00038
Se29 0.00043 -0.00054 -0.00126
Se30 -0.00004 -0.00213 0.00088
Se31 0.00090 -0.00308 0.00182
Se32 0.00099 -0.00033 0.00091
Se33 -0.00016 0.00068 -0.00060
Se34 0.00003 -0.00037 0.00273
Se35 0.00057 0.00010 0.00154
Se36 0.00039 0.00017 0.00274
Pb1 -0.00340 -0.01052 -0.00180
Pb2 -0.00163 -0.00367 -0.00200
Pb3 0.00294 0.00353 0.00032
Pb4 -0.00114 0.00573 -0.00247

Se1 moved by 0.01500 -0.00003 -0.00002
Si1 0.00087 -0.00183 -0.00091
Si2 0.00054 0.00217 -0.00180
Si3 -0.00054 -0.00104 0.00015
Si4 -0.00014 0.00062 -0.00159
Si5 0.00094 0.00351 -0.00134
Si6 0.00610 0.00060 -0.00082
Si7 -0.00032 -0.00115 0.00032
Si8 -0.00056 0.00293 -0.00059
Si9 0.00005 -0.00090 -0.00038
Si10 0.00034 0.00116 -0.00190
Si11 -0.00044 -0.00025 0.00008
Si12 0.00087 -0.00027 -0.00061
Ti1 0.04205 -0.01963 0.03756
Ti2 0.00951 0.00808 0.00519
Ti3 0.00118 -0.00043 0.00313
Ti4 -0.00143 -0.00187 0.00048
Se1 -0.10179 0.01819 -0.04440
Se2 -0.00640 -0.00750 -0.00217
Se3 -0.00001 0.00414 0.00068
Se4 -0.00007 -0.00287 -0.00019
Se5 0.02959 0.00627 -0.00107
Se6 -0.00077 -0.00099 -0.00113
Se7 0.00000 0.00180 0.00111
Se8 0.00010 -0.00103 -0.00031
Se9 -0.00014 -0.00127 0.00720
Se10 -0.00005 0.00188 -0.00008
Se11 0.00996 -0.00333 -0.00055
Se12 -0.00114 -0.00234 0.00105
Se13 0.00123 -0.00004 0.00052
Se14 0.00494 -0.00100 0.00281
Se15 0.00596 -0.00053 -0.00255
Se16 -0.00008 0.00053 0.00156
Se17 0.00049 0.00234 -0.00023
Se18 0.00058 0.00063 0.00141
Se19 -0.00100 0.00189 -0.00174
Se20 0.00023 -0.00214 0.00028
Se21 -0.00101 -0.00085 -0.00151
Se22 -0.00031 -0.00222 -0.00033
Se23 -0.00005 0.00017 -0.00147
Se24 -0.00084 -0.00081 -0.00071
Se25 -0.00021 0.00239 0.00098
Se26 0.00019 -0.00104 -0.00029
Se27 0.00036 -0.00153 0.00035
Se28 0.00072 0.00232 0.00024
Se29 0.00053 -0.00058 -0.00038
Se30 -0.00001 -0.00166 0.00083
Se31 -0.00007 -0.00253 0.00121
Se32 0.00175 0.00020 0.00042
Se33 -0.00021 0.00068 -0.00047
Se34 0.00006 0.00047 0.00144
Se35 0.00027 0.00027 0.00093
Se36 0.00056 0.00079 0.00185
Pb1 -0.00009 -0.00171 -0.00100
Pb2 -0.00112 -0.00268 -0.00104
Pb3 -0.00054 0.00042 -0.00054
Pb4 -0.00064 0.00155 0.00030

Se1 moved by -0.01500 0.00003 0.00002
Si1 0.00025 -0.00325 0.00132
Si2 -0.00014 0.00085 0.00043
Si3 -0.00021 -0.00034 0.00255
Si4 0.00011 0.00244 0.00121
Si5 -0.00251 -0.00301 0.00221
Si6 -0.00502 -0.00018 0.00063
Si7 -0.00009 -0.00188 0.00105
Si8 -0.00056 0.00214 0.00019
Si9 -0.00001 -0.00215 0.00078
Si10 0.00040 0.00020 -0.00078
Si11 -0.00058 -0.00008 0.00019
Si12 0.00066 -0.00023 -0.00028
Ti1 -0.04162 0.02456 -0.03981
Ti2 -0.01022 -0.00681 -0.00895
Ti3 -0.00023 -0.00023 0.00059
Ti4 -0.00142 -0.00116 -0.00075
Se1 0.10250 -0.01718 0.04494
Se2 0.00834 0.00491 0.00433
Se3 -0.00073 -0.00218 -0.00228
Se4 0.00041 -0.00232 -0.00136
Se5 -0.03027 -0.00409 0.00119
Se6 -0.00044 -0.00085 -0.00216
Se7 0.00046 0.00231 0.00010
Se8 -0.00017 -0.00045 -0.00175
Se9 0.00223 0.00268 -0.00480
Se10 0.00011 0.00108 -0.00162
Se11 -0.01049 0.00314 0.00281
Se12 -0.00038 -0.00257 -0.00156
Se13 -0.00152 -0.00036 -0.00118
Se14 -0.00462 -0.00047 -0.00225
Se15 -0.00791 0.00157 0.00119
Se16 -0.00033 0.00071 0.00016
Se17 0.00003 0.00248 -0.00059
Se18 0.00105 0.00073 0.00035
Se19 -0.00089 0.00076 -0.00040
Se20 0.00115 -0.00159 0.00137
Se21 -0.00099 -0.00060 -0.00087
Se22 -0.00015 -0.00189 -0.00088
Se23 0.00050 0.00006 -0.00077
Se24 -0.00079 -0.00055 -0.00106
Se25 -0.00013 0.00280 0.00057
Se26 0.00023 -0.00020 -0.00144
Se27 0.00038 -0.00050 0.00126
Se28 0.00082 0.00259 0.00024
Se29 0.00018 -0.00129 0.00060
Se30 -0.00004 -0.00130 0.00086
Se31 -0.00047 -0.00228 -0.00041
Se32 0.00023 -0.00131 0.00084
Se33 -0.00017 0.00069 -0.00013
Se34 0.00001 0.00101 0.00061
Se35 0.00003 0.00012 -0.00026
Se36 0.00065 0.00106 0.00143
Pb1 0.00074 0.00195 -0.00088
Pb2 -0.00043 0.00180 0.00073
Pb3 0.00209 0.00046 0.00088
Pb4 -0.00001 -0.00183 0.00160

Se1 moved by 0.00057 0.01499 -0.00003
Si1 0.00072 -0.00166 -0.00054
Si2 0.00029 0.00209 -0.00118
Si3 -0.00041 -0.00061 0.00023
Si4 0.00008 0.00179 -0.00071
Si5 0.00250 0.00386 -0.00063
Si6 0.00221 0.00375 -0.00131
Si7 -0.00021 -0.00290 0.00129
Si8 -0.00068 0.00174 0.00003
Si9 -0.00021 -0.00358 0.00092
Si10 0.00040 0.00019 -0.00121
Si11 -0.00043 -0.00054 0.00043
Si12 0.00087 -0.00138 -0.00032
Ti1 -0.04234 0.03889 -0.02937
Ti2 0.01291 0.07349 -0.00222
Ti3 -0.00022 -0.00199 0.00084
Ti4 -0.00167 -0.00364 -0.00096
Se1 0.01208 -0.13542 0.02561
Se2 -0.00258 0.01531 -0.00675
Se3 -0.00157 0.00501 0.00367
Se4 0.00000 -0.00292 -0.00049
Se5 0.00992 -0.00059 0.00225
Se6 -0.00075 -0.00113 -0.00133
Se7 0.00011 0.00174 0.00102
Se8 0.00020 -0.00105 -0.00033
Se9 0.00126 -0.00313 0.00372
Se10 -0.00027 0.00142 -0.00013
Se11 0.00148 0.00181 -0.00167
Se12 -0.00111 -0.00295 0.00010
Se13 -0.00305 0.00016 -0.00215
Se14 0.00663 0.00386 0.00463
Se15 -0.00362 -0.00060 0.00085
Se16 -0.00018 0.00029 0.00124
Se17 0.00005 0.00264 -0.00049
Se18 0.00074 0.00059 0.00098
Se19 -0.00029 0.00302 -0.00133
Se20 0.00042 0.00199 0.00155
Se21 -0.00058 -0.00049 -0.00049
Se22 -0.00013 -0.00147 -0.00083
Se23 0.00002 0.00057 -0.00098
Se24 -0.00078 -0.00037 -0.00116
Se25 -0.00002 0.00305 0.00048
Se26 0.00011 0.00063 -0.00194
Se27 0.00058 -0.00021 0.00116
Se28 0.00081 0.00284 0.00029
Se29 0.00058 -0.00022 0.00029
Se30 -0.00001 -0.00132 0.00074
Se31 -0.00005 -0.00231 0.00159
Se32 0.00173 0.00148 0.00075
Se33 -0.00019 0.00166 -0.00042
Se34 0.00009 0.00121 0.00058
Se35 0.00023 0.00012 0.00058
Se36 0.00073 0.00109 0.00150
Pb1 0.00062 -0.00234 -0.00165
Pb2 -0.00089 -0.00204 -0.00166
Pb3 0.00486 0.00008 0.00226
Pb4 -0.00102 -0.00153 0.00270

Se1 moved by -0.00057 -0.01499 0.00003
Si1 0.00040 -0.00341 0.00094
Si2 0.00011 0.00095 -0.00020
Si3 -0.00033 -0.00075 0.00245
Si4 -0.00011 0.00124 0.00031
Si5 -0.00397 -0.00343 0.00148
Si6 -0.00124 -0.00330 0.00107
Si7 -0.00020 -0.00012 0.00007
Si8 -0.00043 0.00333 -0.00043
Si9 0.00025 0.00055 -0.00054
Si10 0.00034 0.00119 -0.00147
Si11 -0.00059 0.00020 -0.00016
Si12 0.00064 0.00089 -0.00060
Ti1 0.04399 -0.03612 0.02905
Ti2 -0.01167 -0.06770 -0.00102
Ti3 0.00119 0.00133 0.00292
Ti4 -0.00116 0.00061 0.00071
Se1 -0.01500 0.13405 -0.02713
Se2 0.00442 -0.01753 0.00867
Se3 0.00081 -0.00301 -0.00522
Se4 0.00034 -0.00228 -0.00105
Se5 -0.01035 0.00223 -0.00255
Se6 -0.00046 -0.00072 -0.00195
Se7 0.00035 0.00237 0.00020
Se8 -0.00027 -0.00043 -0.00172
Se9 0.00078 0.00457 -0.00118
Se10 0.00033 0.00153 -0.00157
Se11 -0.00171 -0.00213 0.00391
Se12 -0.00044 -0.00195 -0.00059
Se13 0.00277 -0.00055 0.00150
Se14 -0.00611 -0.00511 -0.00394
Se15 0.00161 0.00182 -0.00210
Se16 -0.00023 0.00095 0.00049
Se17 0.00049 0.00217 -0.00033
Se18 0.00088 0.00077 0.00079
Se19 -0.00161 -0.00039 -0.00081
Se20 0.00098 -0.00583 0.00006
Se21 -0.00142 -0.00095 -0.00188
Se22 -0.00033 -0.00264 -0.00038
Se23 0.00042 -0.00034 -0.00125
Se24 -0.00085 -0.00100 -0.00060
Se25 -0.00032 0.00214 0.00107
Se26 0.00030 -0.00187 0.00023
Se27 0.00016 -0.00182 0.00044
Se28 0.00073 0.00207 0.00021
Se29 0.00012 -0.00163 -0.00008
Se30 -0.00005 -0.00165 0.00095
Se31 -0.00048 -0.00250 -0.00077
Se32 0.00023 -0.00261 0.00052
Se33 -0.00019 -0.00030 -0.00020
Se34 -0.00002 0.00027 0.00147
Se35 0.00006 0.00028 0.00010
Se36 0.00048 0.00075 0.00179
Pb1 0.00005 0.00260 -0.00025
Pb2 -0.00067 0.00111 0.00136
Pb3 -0.00335 0.00078 -0.00197
Pb4 0.00034 0.00129 -0.00079

Se1 moved by 0.00049 0.00146 0.01492
Si1 0.00084 -0.00183 -0.00089
Si2 0.00048 0.00203 -0.00169
Si3 -0.00031 -0.00065 0.00024
Si4 -0.00006 0.00056 -0.00146
Si5 0.00121 0.00005 0.00138
Si6 0.00383 0.00124 -0.00003
Si7 -0.00033 -0.00088 0.00016
Si8 -0.00044 0.00301 -0.00063
Si9 0.00006 -0.00040 -0.00056
Si10 0.00012 0.00134 -0.00207
Si11 -0.00058 -0.00004 0.00004
Si12 0.00074 -0.00003 -0.00056
Ti1 0.02850 -0.01251 0.03133
Ti2 0.00491 0.00180 0.00973
Ti3 0.00133 -0.00001 0.00329
Ti4 -0.00110 -0.00163 0.00089
Se1 -0.04606 0.01683 -0.06543
Se2 -0.00344 -0.00833 -0.00377
Se3 -0.00034 0.01031 0.00345
Se4 -0.00010 -0.00283 -0.00026
Se5 0.00319 0.00579 -0.00091
Se6 -0.00071 -0.00100 -0.00119
Se7 -0.00001 0.00181 0.00103
Se8 0.00009 -0.00096 -0.00021
Se9 0.00271 -0.00321 0.01472
Se10 -0.00006 0.00169 -0.00051
Se11 0.00601 -0.00635 0.00410
Se12 -0.00095 -0.00212 0.00027
Se13 0.00243 0.00006 0.00098
Se14 0.00211 -0.00172 0.00232
Se15 -0.00093 0.00353 0.00081
Se16 -0.00008 0.00054 0.00141
Se17 0.00054 0.00216 0.00005
Se18 0.00056 0.00068 0.00139
Se19 -0.00106 0.00182 -0.00189
Se20 0.00010 -0.00074 0.00055
Se21 -0.00123 -0.00067 -0.00169
Se22 -0.00032 -0.00233 -0.00028
Se23 -0.00012 0.00024 -0.00162
Se24 -0.00080 -0.00087 -0.00064
Se25 -0.00025 0.00233 0.00103
Se26 0.00026 -0.00131 -0.00001
Se27 0.00033 -0.00157 0.00035
Se28 0.00072 0.00225 0.00022
Se29 0.00049 -0.00088 -0.00045
Se30 -0.00001 -0.00176 0.00091
Se31 0.00001 -0.00275 0.00116
Se32 0.00077 -0.00125 0.00043
Se33 -0.00007 0.00036 -0.00046
Se34 0.00011 0.00049 0.00135
Se35 0.00018 0.00033 0.00073
Se36 0.00053 0.00071 0.00196
Pb1 -0.00118 -0.00142 -0.00042
Pb2 -0.00135 -0.00245 -0.00059
Pb3 -0.00040 -0.00085 0.00144
Pb4 -0.00089 0.00141 0.00048

Se1 moved by -0.00049 -0.00146 -0.01492
Si1 0.00027 -0.00324 0.00129
Si2 -0.00007 0.00100 0.00032
Si3 -0.00043 -0.00072 0.00244
Si4 0.00003 0.00250 0.00108
Si5 -0.00270 0.00044 -0.00059
Si6 -0.00280 -0.00088 -0.00020
Si7 -0.00008 -0.00214 0.00121
Si8 -0.00067 0.00206 0.00023
Si9 -0.00002 -0.00264 0.00094
Si10 0.00062 0.00003 -0.00061
Si11 -0.00043 -0.00029 0.00022
Si12 0.00078 -0.00046 -0.00035
Ti1 -0.02706 0.01628 -0.03139
Ti2 -0.00584 -0.00148 -0.01353
Ti3 -0.00037 -0.00065 0.00045
Ti4 -0.00173 -0.00139 -0.00114
Se1 0.04605 -0.01366 0.06457
Se2 0.00532 0.00567 0.00597
Se3 -0.00039 -0.00810 -0.00497
Se4 0.00044 -0.00236 -0.00129
Se5 -0.00385 -0.00391 0.00063
Se6 -0.00050 -0.00084 -0.00210
Se7 0.00047 0.00230 0.00018
Se8 -0.00016 -0.00051 -0.00184
Se9 -0.00076 0.00479 -0.01274
Se10 0.00012 0.00127 -0.00119
Se11 -0.00649 0.00616 -0.00191
Se12 -0.00059 -0.00278 -0.00077
Se13 -0.00268 -0.00043 -0.00163
Se14 -0.00181 0.00027 -0.00175
Se15 -0.00103 -0.00247 -0.00212
Se16 -0.00034 0.00070 0.00032
Se17 0.00000 0.00265 -0.00087
Se18 0.00106 0.00068 0.00038
Se19 -0.00084 0.00083 -0.00026
Se20 0.00127 -0.00301 0.00111
Se21 -0.00078 -0.00078 -0.00070
Se22 -0.00014 -0.00178 -0.00094
Se23 0.00056 0.00000 -0.00062
Se24 -0.00083 -0.00049 -0.00113
Se25 -0.00009 0.00286 0.00052
Se26 0.00015 0.00006 -0.00170
Se27 0.00041 -0.00047 0.00125
Se28 0.00083 0.00266 0.00027
Se29 0.00021 -0.00098 0.00066
Se30 -0.00005 -0.00120 0.00078
Se31 -0.00054 -0.00207 -0.00035
Se32 0.00122 0.00015 0.00081
Se33 -0.00031 0.00101 -0.00014
Se34 -0.00005 0.00099 0.00070
Se35 0.00012 0.00006 -0.00005
Se36 0.00068 0.00113 0.00132
Pb1 0.00180 0.00167 -0.00145
Pb2 -0.00022 0.00154 0.00026
Pb3 0.00200 0.00166 -0.00104
Pb4 0.00025 -0.00165 0.00139

Se2 moved by 0.01500 -0.00003 -0.00002
Si1 0.00092 -0.00207 -0.00073
Si2 0.00055 0.00246 -0.00188
Si3 -0.00049 -0.00162 0.00040
Si4 -0.00018 0.00140 -0.00158
Si5 0.00569 0.00192 0.00007
Si6 0.00122 0.00305 -0.00256
Si7 -0.00023 -0.00160 0.00046
Si8 -0.00023 0.00215 -0.00028
Si9 -0.00004 -0.00120 -0.00009
Si10 0.00011 0.00084 -0.00182
Si11 -0.00101 -0.00074 -0.00049
Si12 0.00072 -0.00027 -0.00045
Ti1 0.00874 0.00820 0.00386
Ti2 0.04510 -0.02457 0.03815
Ti3 0.00133 -0.00096 0.00219
Ti4 -0.00137 -0.00188 0.00063
Se1 -0.00805 -0.00138 -0.00466
Se2 -0.11127 0.02058 -0.04036
Se3 -0.00053 -0.00096 0.00505
Se4 -0.00005 -0.00282 -0.00024
Se5 0.00910 -0.00152 -0.00118
Se6 -0.00081 -0.00090 -0.00121
Se7 -0.00005 0.00173 0.00123
Se8 0.00008 -0.00077 -0.00053
Se9 0.00075 0.00353 0.00358
Se10 -0.00013 0.00175 0.00035
Se11 0.03401 0.00194 0.00062
Se12 -0.00113 -0.00225 0.00063
Se13 -0.00023 -0.00054 -0.00022
Se14 0.00910 -0.00303 -0.00183
Se15 0.00322 -0.00001 0.00211
Se16 -0.00008 0.00020 0.00170
Se17 0.00001 0.00141 0.00010
Se18 0.00061 0.00053 0.00144
Se19 -0.00111 0.00197 -0.00158
Se20 0.00063 -0.00122 0.00065
Se21 -0.00096 -0.00084 -0.00137
Se22 -0.00026 -0.00199 -0.00050
Se23 0.00015 0.00019 -0.00129
Se24 -0.00083 -0.00082 -0.00073
Se25 -0.00016 0.00277 0.00076
Se26 0.00024 -0.00066 -0.00075
Se27 0.00101 0.00012 0.00126
Se28 0.00077 0.00237 0.00024
Se29 0.00072 -0.00099 -0.00032
Se30 0.00008 -0.00144 0.00099
Se31 -0.00015 -0.00224 0.00090
Se32 0.00092 -0.00063 0.00064
Se33 0.00054 -0.00168 0.00094
Se34 0.00034 0.00107 0.00030
Se35 0.00045 -0.00010 0.00123
Se36 0.00064 0.00091 0.00181
Pb1 0.00034 -0.00180 -0.00144
Pb2 -0.00160 -0.00245 -0.00064
Pb3 0.00116 0.00127 0.00003
Pb4 0.00168 0.00357 -0.00356

Se2 moved by -0.01500 0.00003 0.00002
Si1 0.00019 -0.00300 0.00112
Si2 -0.00014 0.00057 0.00050
Si3 -0.00025 0.00023 0.00228
Si4 0.00015 0.00166 0.00118
Si5 -0.00724 -0.00153 0.00076
Si6 -0.00015 -0.00276 0.00232
Si7 -0.00018 -0.00142 0.00091
Si8 -0.00089 0.00294 -0.00012
Si9 0.00007 -0.00184 0.00047
Si10 0.00064 0.00056 -0.00088
Si11 0.00001 0.00041 0.00076
Si12 0.00080 -0.00021 -0.00045
Ti1 -0.00610 -0.00573 -0.00358
Ti2 -0.04385 0.02325 -0.03946
Ti3 -0.00035 0.00032 0.00158
Ti4 -0.00146 -0.00113 -0.00087
Se1 0.00668 0.00512 0.00299
Se2 0.11108 -0.02071 0.04043
Se3 -0.00026 0.00303 -0.00666
Se4 0.00039 -0.00238 -0.00130
Se5 -0.00974 0.00337 0.00095
Se6 -0.00041 -0.00094 -0.00207
Se7 0.00051 0.00237 -0.00001
Se8 -0.00014 -0.00071 -0.00151
Se9 0.00126 -0.00200 -0.00121
Se10 0.00017 0.00122 -0.00203
Se11 -0.03440 -0.00245 0.00127
Se12 -0.00041 -0.00266 -0.00112
Se13 -0.00007 0.00015 -0.00044
Se14 -0.00878 0.00175 0.00258
Se15 -0.00517 0.00117 -0.00331
Se16 -0.00033 0.00104 0.00003
Se17 0.00052 0.00338 -0.00091
Se18 0.00102 0.00083 0.00033
Se19 -0.00079 0.00068 -0.00058
Se20 0.00074 -0.00253 0.00100
Se21 -0.00104 -0.00062 -0.00102
Se22 -0.00020 -0.00212 -0.00071
Se23 0.00029 0.00004 -0.00095
Se24 -0.00080 -0.00055 -0.00104
Se25 -0.00018 0.00242 0.00080
Se26 0.00018 -0.00059 -0.00096
Se27 -0.00028 -0.00218 0.00033
Se28 0.00077 0.00254 0.00025
Se29 -0.00002 -0.00087 0.00053
Se30 -0.00014 -0.00153 0.00071
Se31 -0.00039 -0.00257 -0.00008
Se32 0.00106 -0.00047 0.00061
Se33 -0.00090 0.00307 -0.00155
Se34 -0.00028 0.00039 0.00177
Se35 -0.00014 0.00049 -0.00056
Se36 0.00057 0.00093 0.00148
Pb1 0.00030 0.00203 -0.00044
Pb2 0.00002 0.00156 0.00034
Pb3 0.00041 -0.00035 0.00026
Pb4 -0.00235 -0.00366 0.00532

Se2 moved by 0.00057 0.01499 -0.00003
Si1 0.00069 -0.00177 -0.00037
Si2 0.00052 0.00267 -0.00153
Si3 -0.00028 -0.00006 0.00096
Si4 -0.00013 0.00137 -0.00160
Si5 0.00197 0.00399 -0.00055
Si6 0.00323 0.00376 -0.00089
Si7 -0.00053 -0.00285 0.00100
Si8 0.00021 0.00006 0.00076
Si9 0.00009 -0.00246 0.00058
Si10 -0.00061 -0.00062 -0.00146
Si11 -0.00178 -0.00028 0.00053
Si12 0.00085 -0.00093 -0.00029
Ti1 0.01256 0.06753 -0.00218
Ti2 -0.03822 0.03529 -0.02472
Ti3 0.00011 -0.00261 -0.00068
Ti4 -0.00192 -0.00292 -0.00097
Se1 -0.00707 0.01819 -0.00931
Se2 0.01786 -0.13210 0.02865
Se3 -0.00039 -0.00336 0.00018
Se4 -0.00004 -0.00288 -0.00025
Se5 0.00102 0.00403 -0.00295
Se6 -0.00066 -0.00110 -0.00163
Se7 0.00002 0.00151 0.00090
Se8 -0.00002 -0.00127 -0.00052
Se9 -0.00086 0.00529 0.00682
Se10 -0.00038 0.00086 -0.00071
Se11 0.01124 -0.00277 0.00272
Se12 -0.00130 -0.00231 0.00083
Se13 -0.00091 0.00017 -0.00080
Se14 -0.00370 -0.00242 0.00262
Se15 0.00534 0.00450 0.00464
Se16 0.00004 0.00024 0.00164
Se17 -0.00102 0.00218 -0.00030
Se18 0.00063 0.00049 0.00132
Se19 -0.00030 0.00227 -0.00082
Se20 0.00126 -0.00016 0.00113
Se21 -0.00084 -0.00015 -0.00068
Se22 -0.00010 -0.00142 -0.00095
Se23 0.00017 0.00062 -0.00078
Se24 -0.00063 -0.00047 -0.00113
Se25 0.00003 0.00370 0.00010
Se26 0.00017 0.00011 -0.00140
Se27 0.00133 0.00334 0.00292
Se28 0.00076 0.00279 0.00023
Se29 0.00124 0.00146 0.00014
Se30 0.00026 -0.00122 0.00079
Se31 0.00011 -0.00253 0.00062
Se32 0.00094 0.00015 0.00075
Se33 -0.00311 0.00767 -0.00329
Se34 0.00060 0.00284 -0.00236
Se35 0.00043 0.00015 0.00166
Se36 0.00087 0.00141 0.00136
Pb1 0.00004 -0.00133 -0.00320
Pb2 -0.00121 -0.00365 -0.00102
Pb3 0.00132 -0.00088 0.00190
Pb4 0.00011 -0.00413 0.00159

Se2 moved by -0.00057 -0.01499 0.00003
Si1 0.00042 -0.00330 0.00077
Si2 -0.00012 0.00036 0.00016
Si3 -0.00047 -0.00129 0.00173
Si4 0.00010 0.00166 0.00121
Si5 -0.00345 -0.00363 0.00141
Si6 -0.00225 -0.00337 0.00068
Si7 0.00012 -0.00019 0.00037
Si8 -0.00130 0.00498 -0.00114
Si9 -0.00005 -0.00059 -0.00019
Si10 0.00133 0.00199 -0.00122
Si11 0.00075 -0.00002 -0.00027
Si12 0.00067 0.00044 -0.00062
Ti1 -0.01186 -0.06977 0.00193
Ti2 0.03842 -0.03443 0.02154
Ti3 0.00085 0.00195 0.00439
Ti4 -0.00092 -0.00010 0.00070
Se1 0.00583 -0.01487 0.00788
Se2 -0.01444 0.13450 -0.02619
Se3 -0.00040 0.00541 -0.00201
Se4 0.00038 -0.00232 -0.00130
Se5 -0.00192 -0.00210 0.00270
Se6 -0.00055 -0.00075 -0.00166
Se7 0.00044 0.00259 0.00032
Se8 -0.00005 -0.00021 -0.00153
Se9 0.00291 -0.00379 -0.00450
Se10 0.00043 0.00209 -0.00099
Se11 -0.01199 0.00282 -0.00039
Se12 -0.00024 -0.00259 -0.00132
Se13 0.00061 -0.00055 0.00013
Se14 0.00412 0.00088 -0.00200
Se15 -0.00746 -0.00350 -0.00598
Se16 -0.00045 0.00100 0.00008
Se17 0.00153 0.00262 -0.00053
Se18 0.00100 0.00087 0.00045
Se19 -0.00158 0.00038 -0.00132
Se20 0.00012 -0.00358 0.00052
Se21 -0.00117 -0.00129 -0.00169
Se22 -0.00036 -0.00267 -0.00027
Se23 0.00028 -0.00039 -0.00145
Se24 -0.00100 -0.00089 -0.00065
Se25 -0.00037 0.00151 0.00144
Se26 0.00025 -0.00134 -0.00033
Se27 -0.00060 -0.00536 -0.00129
Se28 0.00078 0.00212 0.00026
Se29 -0.00052 -0.00328 0.00007
Se30 -0.00031 -0.00174 0.00090
Se31 -0.00063 -0.00229 0.00019
Se32 0.00105 -0.00124 0.00051
Se33 0.00262 -0.00610 0.00260
Se34 -0.00053 -0.00133 0.00435
Se35 -0.00013 0.00025 -0.00099
Se36 0.00035 0.00043 0.00192
Pb1 0.00059 0.00161 0.00129
Pb2 -0.00039 0.00272 0.00074
Pb3 0.00022 0.00175 -0.00159
Pb4 -0.00064 0.00395 0.00018

Se2 moved by 0.00049 0.00146 0.01492
Si1 0.00069 -0.00225 -0.00075
Si2 0.00059 0.00231 -0.00182
Si3 -0.00031 -0.00166 0.00026
Si4 -0.00003 0.00190 -0.00142
Si5 0.00284 0.00194 0.00118
Si6 0.00194 -0.00053 0.00090
Si7 -0.00001 -0.00078 0.00025
Si8 -0.00109 0.00376 -0.00090
Si9 -0.00024 -0.00079 -0.00040
Si10 0.00095 0.00123 -0.00141
Si11 0.00076 -0.00056 0.00033
Si12 0.00075 -0.00008 -0.00056
Ti1 0.00823 0.00831 0.01180
Ti2 0.02612 -0.01349 0.02505
Ti3 0.00084 -0.00057 0.00428
Ti4 -0.00102 -0.00160 0.00126
Se1 -0.00478 -0.00416 -0.00582
Se2 -0.04153 0.01514 -0.07093
Se3 0.00234 -0.00289 0.01538
Se4 -0.00003 -0.00282 -0.00027
Se5 0.00467 -0.00432 0.00435
Se6 -0.00080 -0.00086 -0.00112
Se7 -0.00016 0.00185 0.00118
Se8 0.00016 -0.00082 -0.00052
Se9 0.00106 0.00981 0.00599
Se10 -0.00004 0.00202 -0.00050
Se11 0.00429 0.00384 -0.00012
Se12 -0.00095 -0.00245 -0.00003
Se13 0.00015 -0.00074 -0.00005
Se14 -0.00103 0.00281 0.00254
Se15 0.00030 -0.00112 0.00106
Se16 -0.00011 0.00022 0.00171
Se17 0.00062 0.00265 -0.00005
Se18 0.00068 0.00052 0.00136
Se19 -0.00139 0.00170 -0.00183
Se20 0.00008 -0.00192 0.00008
Se21 -0.00112 -0.00124 -0.00176
Se22 -0.00035 -0.00235 -0.00029
Se23 0.00006 0.00000 -0.00166
Se24 -0.00097 -0.00100 -0.00050
Se25 -0.00028 0.00200 0.00127
Se26 0.00028 -0.00104 -0.00041
Se27 -0.00080 -0.00471 -0.00091
Se28 0.00079 0.00220 0.00032
Se29 0.00035 -0.00077 -0.00082
Se30 -0.00021 -0.00156 0.00075
Se31 -0.00022 -0.00221 0.00084
Se32 0.00093 -0.00091 0.00069
Se33 -0.00017 -0.00044 -0.00046
Se34 -0.00036 -0.00033 0.00312
Se35 0.00053 -0.00030 0.00112
Se36 0.00045 0.00065 0.00186
Pb1 0.00003 -0.00225 -0.00132
Pb2 -0.00269 -0.00145 0.00007
Pb3 0.00145 0.00212 -0.00051
Pb4 -0.00221 -0.00199 0.00815

Se2 moved by -0.00049 -0.00146 -0.01492
Si1 0.00042 -0.00283 0.00115
Si2 -0.00018 0.00072 0.00044
Si3 -0.00044 0.00028 0.00243
Si4 -0.00001 0.00114 0.00103
Si5 -0.00437 -0.00149 -0.00033
Si6 -0.00097 0.00086 -0.00106
Si7 -0.00040 -0.00226 0.00112
Si8 -0.00002 0.00130 0.00051
Si9 0.00027 -0.00226 0.00079
Si10 -0.00021 0.00014 -0.00128
Si11 -0.00181 0.00024 -0.00008
Si12 0.00078 -0.00041 -0.00035
Ti1 -0.00547 -0.00502 -0.01142
Ti2 -0.02589 0.01352 -0.02872
Ti3 0.00013 -0.00009 -0.00057
Ti4 -0.00182 -0.00142 -0.00152
Se1 0.00341 0.00792 0.00412
Se2 0.04207 -0.01753 0.07265
Se3 -0.00301 0.00480 -0.01653
Se4 0.00037 -0.00238 -0.00128
Se5 -0.00537 0.00615 -0.00450
Se6 -0.00041 -0.00098 -0.00217
Se7 0.00061 0.00225 0.00003
Se8 -0.00022 -0.00066 -0.00154
Se9 0.00095 -0.00854 -0.00372
Se10 0.00009 0.00093 -0.00119
Se11 -0.00474 -0.00406 0.00244
Se12 -0.00059 -0.00246 -0.00045
Se13 -0.00045 0.00035 -0.00062
Se14 0.00134 -0.00412 -0.00188
Se15 -0.00221 0.00230 -0.00228
Se16 -0.00030 0.00102 0.00002
Se17 -0.00010 0.00218 -0.00081
Se18 0.00095 0.00085 0.00041
Se19 -0.00051 0.00094 -0.00031
Se20 0.00130 -0.00182 0.00158
Se21 -0.00088 -0.00021 -0.00061
Se22 -0.00011 -0.00175 -0.00092
Se23 0.00038 0.00023 -0.00058
Se24 -0.00066 -0.00036 -0.00127
Se25 -0.00005 0.00320 0.00028
Se26 0.00014 -0.00020 -0.00131
Se27 0.00155 0.00274 0.00254
Se28 0.00076 0.00271 0.00017
Se29 0.00036 -0.00110 0.00105
Se30 0.00016 -0.00140 0.00095
Se31 -0.00032 -0.00260 -0.00002
Se32 0.00106 -0.00018 0.00056
Se33 -0.00018 0.00176 -0.00011
Se34 0.00043 0.00182 -0.00108
Se35 -0.00023 0.00070 -0.00045
Se36 0.00076 0.00120 0.00143
Pb1 0.00063 0.00252 -0.00055
Pb2 0.00116 0.00054 -0.00040
Pb3 0.00012 -0.00122 0.00083
Pb4 0.00173 0.00203 -0.00659

Se3 moved by 0.01500 -0.00003 -0.00002
Si1 -0.00012 -0.00213 0.00136
Si2 0.00013 0.00103 0.00058
Si3 0.00081 0.00352 0.00271
Si4 0.00013 0.00176 0.00073
Si5 -0.00114 0.00147 0.00144
Si6 0.11255 -0.00197 0.01017
Si7 -0.00022 -0.00154 0.00080
Si8 -0.00059 0.00246 -0.00003
Si9 0.00008 -0.00181 0.00035
Si10 0.00063 0.00059 -0.00087
Si11 -0.00046 -0.00021 0.00049
Si12 0.00078 -0.00047 -0.00092
Ti1 0.00118 0.00143 0.00143
Ti2 0.00576 -0.00593 -0.01255
Ti3 0.00069 -0.00071 0.00236
Ti4 -0.00163 -0.00235 -0.00050
Se1 -0.00034 0.00065 -0.00068
Se2 0.00080 -0.00128 0.00375
Se3 -0.17584 0.00127 0.00221
Se4 0.00028 -0.00246 -0.00108
Se5 0.01250 0.00289 0.00171
Se6 -0.00056 -0.00149 -0.00226
Se7 0.00037 0.00200 -0.00072
Se8 -0.00060 -0.00173 -0.00158
Se9 0.00168 0.00065 0.00026
Se10 0.01749 -0.00066 -0.00367
Se11 0.00326 0.00005 -0.00210
Se12 -0.00078 -0.00288 -0.00080
Se13 -0.00003 -0.00002 -0.00028
Se14 0.02293 0.00506 -0.00223
Se15 -0.00056 0.00043 -0.00059
Se16 -0.00026 0.00090 0.00022
Se17 0.00011 0.00267 -0.00071
Se18 0.00115 0.00065 0.00021
Se19 -0.00032 0.00223 -0.00233
Se20 0.00069 -0.00167 0.00077
Se21 -0.00103 -0.00043 -0.00091
Se22 -0.00021 -0.00207 -0.00070
Se23 -0.00015 0.00064 -0.00123
Se24 -0.00080 -0.00062 -0.00091
Se25 -0.00015 0.00269 0.00071
Se26 0.00024 -0.00060 -0.00090
Se27 0.00050 -0.00109 0.00061
Se28 0.00076 0.00274 0.00042
Se29 0.00030 -0.00074 -0.00008
Se30 -0.00004 -0.00153 0.00053
Se31 -0.00086 -0.00421 0.00087
Se32 0.00104 -0.00027 0.00073
Se33 -0.00020 0.00087 -0.00052
Se34 0.00000 0.00076 0.00081
Se35 -0.00007 0.00040 -0.00003
Se36 0.00067 0.00103 0.00139
Pb1 0.00028 0.00008 -0.00010
Pb2 -0.00062 -0.00023 0.00048
Pb3 0.00017 0.00011 0.00002
Pb4 -0.00039 0.00007 0.00112

Se3 moved by -0.01500 0.00003 0.00002
Si1 0.00126 -0.00296 -0.00094
Si2 0.00026 0.00199 -0.00193
Si3 -0.00162 -0.00498 -0.00003
Si4 -0.00016 0.00128 -0.00111
Si5 -0.00040 -0.00101 -0.00053
Si6 -0.12081 0.00230 -0.01176
Si7 -0.00019 -0.00149 0.00057
Si8 -0.00052 0.00261 -0.00036
Si9 -0.00005 -0.00123 0.00003
Si10 0.00011 0.00078 -0.00181
Si11 -0.00055 -0.00013 -0.00023
Si12 0.00074 -0.00001 0.00001
Ti1 0.00164 0.00160 -0.00111
Ti2 -0.00642 0.00647 0.00828
Ti3 0.00024 0.00006 0.00135
Ti4 -0.00120 -0.00064 0.00024
Se1 -0.00105 0.00308 -0.00089
Se2 0.00107 -0.00133 -0.00161
Se3 0.18456 0.00088 -0.00196
Se4 0.00006 -0.00273 -0.00048
Se5 -0.01338 -0.00127 -0.00220
Se6 -0.00065 -0.00034 -0.00102
Se7 0.00011 0.00212 0.00191
Se8 0.00056 0.00025 -0.00052
Se9 0.00033 0.00079 0.00210
Se10 -0.01770 0.00366 0.00238
Se11 -0.00373 -0.00025 0.00440
Se12 -0.00076 -0.00202 0.00030
Se13 -0.00026 -0.00038 -0.00039
Se14 -0.02260 -0.00623 0.00258
Se15 -0.00143 0.00066 -0.00068
Se16 -0.00016 0.00035 0.00149
Se17 0.00041 0.00214 -0.00011
Se18 0.00047 0.00071 0.00155
Se19 -0.00160 0.00037 0.00024
Se20 0.00070 -0.00209 0.00089
Se21 -0.00097 -0.00102 -0.00147
Se22 -0.00025 -0.00203 -0.00052
Se23 0.00061 -0.00043 -0.00099
Se24 -0.00083 -0.00075 -0.00085
Se25 -0.00018 0.00251 0.00084
Se26 0.00018 -0.00065 -0.00082
Se27 0.00024 -0.00093 0.00101
Se28 0.00078 0.00217 0.00007
Se29 0.00041 -0.00113 0.00031
Se30 -0.00002 -0.00143 0.00116
Se31 0.00026 -0.00054 -0.00011
Se32 0.00094 -0.00084 0.00052
Se33 -0.00018 0.00051 -0.00009
Se34 0.00007 0.00072 0.00123
Se35 0.00036 0.00000 0.00069
Se36 0.00054 0.00082 0.00189
Pb1 0.00054 0.00018 -0.00179
Pb2 -0.00096 -0.00065 -0.00078
Pb3 0.00142 0.00081 0.00026
Pb4 -0.00026 -0.00034 0.00078

Se3 moved by 0.00057 0.01499 -0.00003
Si1 0.00058 -0.00084 -0.00092
Si2 0.00020 0.00195 -0.00107
Si3 0.00086 0.00371 0.00033
Si4 -0.00015 0.00074 -0.00073
Si5 -0.00130 -0.00083 -0.00076
Si6 -0.00123 0.01640 0.00275
Si7 -0.00030 -0.00193 0.00069
Si8 -0.00063 0.00259 -0.00040
Si9 0.00025 -0.00262 0.00009
Si10 0.00025 0.00128 -0.00161
Si11 -0.00073 0.00004 0.00055
Si12 0.00086 -0.00115 -0.00084
Ti1 0.00185 0.00559 -0.00233
Ti2 -0.00140 0.01282 0.00305
Ti3 0.00237 -0.00117 0.00461
Ti4 -0.00182 -0.00467 -0.00038
Se1 0.00249 0.00565 0.00783
Se2 -0.00105 -0.00564 -0.00219
Se3 -0.00773 -0.06241 -0.01705
Se4 0.00009 -0.00320 -0.00052
Se5 0.00905 0.00347 0.00442
Se6 -0.00040 -0.00156 -0.00148
Se7 0.00032 0.00172 0.00060
Se8 0.00011 -0.00108 0.00127
Se9 0.00104 0.00040 0.00204
Se10 -0.00094 -0.00210 -0.00066
Se11 -0.00201 0.00158 0.00562
Se12 -0.00075 -0.00187 0.00044
Se13 -0.00042 0.00051 -0.00039
Se14 -0.00124 -0.00304 -0.00256
Se15 -0.00091 0.00126 -0.00042
Se16 -0.00012 0.00059 0.00107
Se17 0.00047 0.00209 -0.00031
Se18 0.00062 0.00073 0.00123
Se19 0.00023 0.00566 -0.00534
Se20 0.00017 -0.00104 0.00021
Se21 -0.00091 0.00016 -0.00074
Se22 -0.00020 -0.00191 -0.00057
Se23 -0.00095 0.00135 -0.00204
Se24 -0.00074 -0.00042 -0.00098
Se25 -0.00015 0.00260 0.00077
Se26 0.00029 -0.00035 -0.00093
Se27 0.00029 -0.00163 -0.00010
Se28 0.00076 0.00287 0.00060
Se29 0.00034 -0.00045 -0.00080
Se30 0.00000 -0.00176 0.00070
Se31 0.00418 -0.00696 0.00426
Se32 0.00100 0.00043 0.00083
Se33 -0.00025 0.00035 -0.00025
Se34 0.00001 0.00058 0.00118
Se35 0.00010 0.00044 0.00057
Se36 0.00058 0.00077 0.00182
Pb1 -0.00281 0.03322 -0.00239
Pb2 -0.00068 -0.00186 -0.00044
Pb3 0.00089 -0.00225 0.00100
Pb4 -0.00043 0.00119 0.00063

Se3 moved by -0.00057 -0.01499 0.00003
Si1 0.00054 -0.00424 0.00132
Si2 0.00021 0.00108 -0.00030
Si3 -0.00160 -0.00506 0.00235
Si4 0.00011 0.00231 0.00034
Si5 -0.00022 0.00129 0.00165
Si6 0.00288 -0.01583 -0.00271
Si7 -0.00011 -0.00110 0.00068
Si8 -0.00048 0.00248 0.00000
Si9 -0.00023 -0.00043 0.00029
Si10 0.00049 0.00010 -0.00107
Si11 -0.00029 -0.00037 -0.00028
Si12 0.00066 0.00065 -0.00007
Ti1 0.00105 -0.00267 0.00259
Ti2 0.00032 -0.01184 -0.00652
Ti3 -0.00140 0.00051 -0.00083
Ti4 -0.00102 0.00163 0.00013
Se1 -0.00389 -0.00204 -0.00969
Se2 0.00299 0.00300 0.00442
Se3 0.00600 0.06223 0.01506
Se4 0.00026 -0.00199 -0.00103
Se5 -0.00981 -0.00158 -0.00466
Se6 -0.00081 -0.00028 -0.00181
Se7 0.00014 0.00239 0.00062
Se8 -0.00016 -0.00037 -0.00330
Se9 0.00096 0.00107 0.00033
Se10 0.00105 0.00503 -0.00105
Se11 0.00153 -0.00183 -0.00336
Se12 -0.00079 -0.00303 -0.00093
Se13 0.00012 -0.00092 -0.00028
Se14 0.00166 0.00166 0.00314
Se15 -0.00108 -0.00016 -0.00082
Se16 -0.00030 0.00065 0.00065
Se17 0.00007 0.00272 -0.00051
Se18 0.00100 0.00063 0.00054
Se19 -0.00213 -0.00300 0.00316
Se20 0.00120 -0.00270 0.00144
Se21 -0.00109 -0.00161 -0.00163
Se22 -0.00026 -0.00219 -0.00065
Se23 0.00139 -0.00111 -0.00021
Se24 -0.00089 -0.00094 -0.00078
Se25 -0.00019 0.00259 0.00078
Se26 0.00012 -0.00089 -0.00080
Se27 0.00045 -0.00042 0.00169
Se28 0.00079 0.00204 -0.00010
Se29 0.00037 -0.00141 0.00100
Se30 -0.00006 -0.00120 0.00099
Se31 -0.00465 0.00209 -0.00340
Se32 0.00099 -0.00152 0.00042
Se33 -0.00013 0.00101 -0.00036
Se34 0.00006 0.00089 0.00087
Se35 0.00020 -0.00005 0.00010
Se36 0.00063 0.00107 0.00146
Pb1 0.00378 -0.03101 0.00044
Pb2 -0.00089 0.00095 0.00013
Pb3 0.00067 0.00312 -0.00068
Pb4 -0.00022 -0.00142 0.00125

Se3 moved by 0.00049 0.00146 0.01492
Si1 0.00069 -0.00129 -0.00200
Si2 0.00107 0.00261 -0.00228
Si3 -0.00004 -0.00384 0.00081
Si4 -0.00034 0.00088 -0.00192
Si5 -0.00016 -0.00132 -0.00148
Si6 0.03308 0.00687 0.01627
Si7 -0.00016 -0.00157 0.00047
Si8 -0.00076 0.00287 -0.00065
Si9 -0.00012 -0.00158 -0.00017
Si10 0.00017 0.00154 -0.00220
Si11 -0.00046 -0.00003 0.00005
Si12 0.00078 -0.00058 -0.00038
Ti1 0.00087 -0.00158 0.00137
Ti2 -0.01426 0.01459 0.04013
Ti3 0.00169 -0.00060 0.00398
Ti4 -0.00138 -0.00312 0.00041
Se1 0.00111 0.00652 0.00371
Se2 0.00652 -0.00082 0.01630
Se3 -0.00505 -0.02082 -0.09315
Se4 -0.00023 -0.00293 -0.00006
Se5 0.00239 0.00308 -0.00173
Se6 -0.00051 -0.00077 -0.00114
Se7 -0.00068 0.00091 0.00362
Se8 -0.00051 0.00156 0.00298
Se9 0.00024 0.00179 0.00296
Se10 -0.01323 0.00216 0.00718
Se11 -0.00282 0.00005 0.00616
Se12 -0.00089 -0.00167 0.00089
Se13 -0.00031 -0.00010 -0.00032
Se14 -0.00236 -0.00309 -0.00279
Se15 -0.00115 0.00140 -0.00022
Se16 -0.00004 0.00005 0.00224
Se17 0.00060 0.00186 0.00000
Se18 0.00034 0.00066 0.00185
Se19 -0.00035 0.00382 -0.00345
Se20 0.00019 -0.00142 0.00030
Se21 -0.00089 -0.00057 -0.00127
Se22 -0.00025 -0.00201 -0.00045
Se23 -0.00038 0.00075 -0.00179
Se24 -0.00082 -0.00069 -0.00080
Se25 -0.00024 0.00241 0.00097
Se26 0.00022 -0.00048 -0.00088
Se27 0.00016 -0.00195 0.00004
Se28 0.00078 0.00235 0.00024
Se29 0.00043 -0.00073 -0.00056
Se30 -0.00004 -0.00171 0.00103
Se31 -0.00086 -0.00323 -0.00054
Se32 0.00108 -0.00021 0.00050
Se33 -0.00013 0.00052 -0.00033
Se34 0.00005 0.00034 0.00171
Se35 0.00048 0.00000 0.00112
Se36 0.00054 0.00062 0.00221
Pb1 -0.00334 -0.00222 0.00129
Pb2 -0.00125 -0.00191 -0.00117
Pb3 0.00056 0.00026 0.00126
Pb4 0.00001 0.00240 -0.00034

Se3 moved by -0.00049 -0.00146 -0.01492
Si1 0.00041 -0.00378 0.00243
Si2 -0.00066 0.00040 0.00096
Si3 -0.00070 0.00253 0.00193
Si4 0.00031 0.00217 0.00156
Si5 -0.00138 0.00181 0.00239
Si6 -0.03194 -0.00654 -0.01626
Si7 -0.00025 -0.00146 0.00090
Si8 -0.00035 0.00219 0.00026
Si9 0.00016 -0.00147 0.00056
Si10 0.00058 -0.00017 -0.00047
Si11 -0.00055 -0.00031 0.00022
Si12 0.00074 0.00009 -0.00053
Ti1 0.00198 0.00461 -0.00114
Ti2 0.01493 -0.01466 -0.04597
Ti3 -0.00074 -0.00005 -0.00027
Ti4 -0.00145 0.00013 -0.00068
Se1 -0.00251 -0.00292 -0.00547
Se2 -0.00478 -0.00176 -0.01458
Se3 0.00268 0.02379 0.09370
Se4 0.00057 -0.00226 -0.00150
Se5 -0.00303 -0.00126 0.00153
Se6 -0.00070 -0.00107 -0.00216
Se7 0.00114 0.00317 -0.00235
Se8 0.00041 -0.00297 -0.00496
Se9 0.00178 -0.00036 -0.00063
Se10 0.01316 0.00073 -0.00884
Se11 0.00236 -0.00027 -0.00397
Se12 -0.00065 -0.00325 -0.00140
Se13 0.00002 -0.00029 -0.00035
Se14 0.00285 0.00179 0.00341
Se15 -0.00084 -0.00030 -0.00104
Se16 -0.00038 0.00119 -0.00052
Se17 -0.00007 0.00295 -0.00082
Se18 0.00129 0.00071 -0.00009
Se19 -0.00155 -0.00122 0.00134
Se20 0.00119 -0.00234 0.00136
Se21 -0.00111 -0.00088 -0.00110
Se22 -0.00021 -0.00209 -0.00077
Se23 0.00084 -0.00053 -0.00043
Se24 -0.00081 -0.00067 -0.00097
Se25 -0.00010 0.00279 0.00058
Se26 0.00019 -0.00076 -0.00084
Se27 0.00057 -0.00007 0.00157
Se28 0.00077 0.00256 0.00025
Se29 0.00027 -0.00114 0.00079
Se30 -0.00001 -0.00125 0.00066
Se31 0.00028 -0.00156 0.00133
Se32 0.00091 -0.00089 0.00076
Se33 -0.00025 0.00085 -0.00028
Se34 0.00002 0.00114 0.00033
Se35 -0.00018 0.00039 -0.00046
Se36 0.00067 0.00123 0.00107
Pb1 0.00408 0.00229 -0.00319
Pb2 -0.00030 0.00104 0.00087
Pb3 0.00101 0.00065 -0.00097
Pb4 -0.00066 -0.00268 0.00224

Se4 moved by 0.01500 -0.00003 -0.00002
Si1 0.03062 -0.00431 -0.04303
Si2 0.01445 0.01423 0.00299
Si3 0.00048 0.00107 0.00539
Si4 -0.00126 0.00199 0.00449
Si5 -0.00028 0.00019 0.00032
Si6 0.00048 0.00027 0.00045
Si7 -0.00061 -0.00197 0.00064
Si8 -0.00139 0.00235 -0.00045
Si9 -0.00005 -0.00153 -0.00039
Si10 0.00123 0.00004 -0.00175
Si11 -0.00048 -0.00025 0.00011
Si12 0.00078 -0.00027 -0.00054
Ti1 0.00137 0.00174 0.00088
Ti2 -0.00034 0.00065 -0.00134
Ti3 0.00054 -0.00049 0.00204
Ti4 -0.00138 -0.00166 -0.00002
Se1 -0.00093 0.00171 -0.00107
Se2 0.00073 -0.00153 0.00090
Se3 -0.00026 0.00093 -0.00120
Se4 -0.05809 -0.02349 0.04869
Se5 -0.00033 0.00083 -0.00037
Se6 0.01058 0.00002 -0.01277
Se7 -0.00451 0.00126 -0.00387
Se8 0.00099 -0.00102 -0.00095
Se9 0.00119 0.00070 0.00064
Se10 0.00012 0.00136 -0.00141
Se11 -0.00021 -0.00022 0.00082
Se12 0.00214 -0.00264 -0.00119
Se13 -0.00032 -0.00032 -0.00017
Se14 0.00021 -0.00089 0.00012
Se15 -0.00098 0.00032 -0.00064
Se16 -0.00171 -0.00041 0.00086
Se17 0.00054 0.00163 -0.00115
Se18 0.00602 0.00962 0.00152
Se19 -0.00094 0.00152 -0.00121
Se20 0.00065 -0.00173 0.00073
Se21 -0.00100 -0.00071 -0.00118
Se22 -0.00010 -0.00191 -0.00052
Se23 0.00020 0.00020 -0.00118
Se24 -0.00074 -0.00030 -0.00061
Se25 -0.00001 0.00277 0.00079
Se26 0.00029 -0.00059 -0.00080
Se27 0.00038 -0.00100 0.00073
Se28 0.00079 0.00240 0.00041
Se29 0.00035 -0.00080 -0.00001
Se30 -0.00013 -0.00148 0.00091
Se31 -0.00048 -0.00194 -0.00088
Se32 0.00097 -0.00049 0.00066
Se33 -0.00016 0.00082 -0.00023
Se34 0.00000 0.00138 0.00130
Se35 -0.00027 0.00040 -0.00063
Se36 0.00083 0.00137 0.00174
Pb1 0.00055 0.00022 -0.00011
Pb2 -0.00079 -0.00050 0.00050
Pb3 0.00084 0.00046 0.00004
Pb4 -0.00057 0.00000 0.00103

Se4 moved by -0.01500 0.00003 0.00002
Si1 -0.02979 -0.00055 0.04262
Si2 -0.01389 -0.01059 -0.00402
Si3 -0.00121 -0.00239 -0.00271
Si4 0.00124 0.00102 -0.00492
Si5 -0.00125 0.00029 0.00062
Si6 0.00053 0.00007 -0.00072
Si7 0.00020 -0.00107 0.00074
Si8 0.00026 0.00271 0.00005
Si9 0.00008 -0.00152 0.00078
Si10 -0.00048 0.00133 -0.00092
Si11 -0.00053 -0.00009 0.00015
Si12 0.00074 -0.00021 -0.00037
Ti1 0.00147 0.00128 -0.00062
Ti2 -0.00062 0.00000 -0.00241
Ti3 0.00042 -0.00017 0.00170
Ti4 -0.00145 -0.00136 -0.00024
Se1 -0.00045 0.00203 -0.00058
Se2 0.00117 -0.00112 0.00125
Se3 -0.00048 0.00111 -0.00040
Se4 0.05865 0.01745 -0.04956
Se5 -0.00038 0.00103 0.00016
Se6 -0.01174 -0.00179 0.00919
Se7 0.00493 0.00290 0.00516
Se8 -0.00107 -0.00049 -0.00109
Se9 0.00081 0.00075 0.00173
Se10 -0.00006 0.00159 -0.00028
Se11 -0.00023 -0.00001 0.00141
Se12 -0.00370 -0.00230 0.00077
Se13 0.00002 -0.00006 -0.00050
Se14 0.00017 -0.00048 0.00049
Se15 -0.00101 0.00077 -0.00062
Se16 0.00132 0.00169 0.00086
Se17 -0.00002 0.00320 0.00033
Se18 -0.00448 -0.00839 0.00022
Se19 -0.00096 0.00112 -0.00094
Se20 0.00073 -0.00202 0.00092
Se21 -0.00101 -0.00074 -0.00119
Se22 -0.00036 -0.00219 -0.00069
Se23 0.00025 0.00003 -0.00106
Se24 -0.00089 -0.00106 -0.00116
Se25 -0.00032 0.00243 0.00076
Se26 0.00013 -0.00064 -0.00093
Se27 0.00035 -0.00103 0.00088
Se28 0.00075 0.00251 0.00009
Se29 0.00036 -0.00106 0.00023
Se30 0.00007 -0.00148 0.00078
Se31 -0.00007 -0.00286 0.00167
Se32 0.00101 -0.00060 0.00059
Se33 -0.00022 0.00055 -0.00038
Se34 0.00007 0.00010 0.00076
Se35 0.00057 0.00000 0.00130
Se36 0.00038 0.00048 0.00155
Pb1 0.00011 0.00004 -0.00177
Pb2 -0.00078 -0.00040 -0.00080
Pb3 0.00074 0.00044 0.00027
Pb4 -0.00008 -0.00024 0.00085

Se4 moved by 0.00057 0.01499 -0.00003
Si1 0.00082 0.01890 0.00937
Si2 0.01262 0.12319 0.04366
Si3 0.00339 0.00142 0.00710
Si4 0.00248 0.00318 0.00573
Si5 -0.00096 0.00026 0.00051
Si6 0.00013 0.00045 0.00050
Si7 -0.00065 -0.00250 0.00051
Si8 -0.00098 0.00172 -0.00027
Si9 -0.00009 -0.00197 -0.00062
Si10 -0.00034 0.00141 -0.00200
Si11 -0.00060 -0.00026 0.00027
Si12 0.00081 -0.00042 -0.00076
Ti1 0.00182 0.00184 0.00099
Ti2 -0.00003 0.00095 -0.00094
Ti3 0.00104 -0.00070 0.00255
Ti4 -0.00146 -0.00226 0.00002
Se1 -0.00097 0.00156 -0.00103
Se2 0.00072 -0.00160 0.00088
Se3 -0.00023 0.00041 -0.00110
Se4 -0.02213 -0.16843 -0.05327
Se5 -0.00040 0.00055 -0.00063
Se6 0.00140 -0.00387 -0.01116
Se7 -0.00137 0.00743 0.01315
Se8 0.00155 0.00005 -0.01350
Se9 0.00097 0.00033 0.00064
Se10 0.00030 0.00052 -0.00247
Se11 -0.00017 -0.00036 0.00056
Se12 -0.00057 -0.00351 -0.00247
Se13 0.00007 -0.00004 0.00005
Se14 0.00077 -0.00183 0.00003
Se15 -0.00084 -0.00011 -0.00100
Se16 -0.00080 0.01008 -0.00136
Se17 -0.00055 0.00312 0.00192
Se18 0.00615 0.00624 0.00046
Se19 -0.00077 0.00242 -0.00179
Se20 0.00048 -0.00141 0.00052
Se21 -0.00103 -0.00055 -0.00112
Se22 0.00006 -0.00134 -0.00035
Se23 0.00009 0.00035 -0.00124
Se24 -0.00064 -0.00026 -0.00054
Se25 0.00000 0.00301 0.00086
Se26 0.00033 -0.00066 -0.00083
Se27 0.00046 -0.00102 0.00061
Se28 0.00078 0.00262 0.00065
Se29 0.00039 -0.00062 -0.00027
Se30 0.00019 -0.00157 0.00102
Se31 -0.00165 -0.00187 -0.00161
Se32 0.00093 -0.00023 0.00081
Se33 -0.00031 0.00074 -0.00036
Se34 0.00085 0.00153 0.00109
Se35 -0.00138 0.00036 -0.00158
Se36 0.00086 0.00187 0.00153
Pb1 -0.00125 0.00070 0.00332
Pb2 -0.00104 -0.00005 0.00266
Pb3 0.00081 0.00030 -0.00068
Pb4 -0.00009 -0.00007 0.00099

Se4 moved by -0.00057 -0.01499 0.00003
Si1 -0.00004 -0.02394 -0.00836
Si2 -0.01366 -0.12862 -0.04842
Si3 -0.00413 -0.00283 -0.00449
Si4 -0.00252 -0.00013 -0.00611
Si5 -0.00058 0.00022 0.00037
Si6 0.00089 -0.00012 -0.00078
Si7 0.00024 -0.00053 0.00087
Si8 -0.00013 0.00336 -0.00012
Si9 0.00012 -0.00108 0.00101
Si10 0.00105 -0.00001 -0.00068
Si11 -0.00042 -0.00007 0.00000
Si12 0.00071 -0.00007 -0.00015
Ti1 0.00102 0.00117 -0.00076
Ti2 -0.00094 -0.00031 -0.00281
Ti3 -0.00007 0.00004 0.00119
Ti4 -0.00138 -0.00075 -0.00027
Se1 -0.00040 0.00219 -0.00062
Se2 0.00118 -0.00104 0.00127
Se3 -0.00051 0.00164 -0.00050
Se4 0.02436 0.17215 0.05465
Se5 -0.00031 0.00132 0.00042
Se6 -0.00259 0.00199 0.00800
Se7 0.00183 -0.00343 -0.01217
Se8 -0.00163 -0.00152 0.01141
Se9 0.00102 0.00112 0.00176
Se10 -0.00025 0.00245 0.00079
Se11 -0.00028 0.00014 0.00168
Se12 -0.00099 -0.00140 0.00200
Se13 -0.00036 -0.00036 -0.00072
Se14 -0.00039 0.00047 0.00058
Se15 -0.00114 0.00121 -0.00025
Se16 0.00037 -0.00911 0.00316
Se17 0.00108 0.00165 -0.00274
Se18 -0.00460 -0.00499 0.00126
Se19 -0.00113 0.00022 -0.00035
Se20 0.00089 -0.00234 0.00113
Se21 -0.00097 -0.00090 -0.00125
Se22 -0.00052 -0.00275 -0.00086
Se23 0.00036 -0.00013 -0.00099
Se24 -0.00099 -0.00109 -0.00122
Se25 -0.00034 0.00218 0.00069
Se26 0.00008 -0.00058 -0.00089
Se27 0.00028 -0.00102 0.00100
Se28 0.00077 0.00229 -0.00016
Se29 0.00031 -0.00125 0.00048
Se30 -0.00024 -0.00139 0.00066
Se31 0.00113 -0.00294 0.00245
Se32 0.00106 -0.00087 0.00044
Se33 -0.00007 0.00063 -0.00025
Se34 -0.00075 -0.00003 0.00097
Se35 0.00167 0.00003 0.00224
Se36 0.00035 0.00002 0.00174
Pb1 0.00190 -0.00046 -0.00522
Pb2 -0.00053 -0.00085 -0.00298
Pb3 0.00076 0.00061 0.00099
Pb4 -0.00055 -0.00018 0.00090

Se4 moved by 0.00049 0.00146 0.01492
Si1 -0.04260 0.00763 0.12594
Si2 0.00640 0.06291 0.04384
Si3 -0.00289 -0.00128 0.00112
Si4 -0.00231 0.00258 0.00050
Si5 -0.00043 -0.00067 -0.00245
Si6 0.00036 -0.00050 -0.00109
Si7 -0.00001 -0.00167 0.00157
Si8 -0.00098 0.00256 0.00013
Si9 -0.00011 -0.00185 0.00087
Si10 0.00014 0.00124 -0.00213
Si11 -0.00045 -0.00006 -0.00002
Si12 0.00072 -0.00027 -0.00054
Ti1 0.00078 0.00071 -0.00155
Ti2 -0.00078 -0.00035 -0.00327
Ti3 0.00010 -0.00009 0.00135
Ti4 -0.00149 -0.00128 -0.00055
Se1 -0.00014 0.00210 -0.00038
Se2 0.00145 -0.00085 0.00148
Se3 -0.00065 0.00122 -0.00014
Se4 0.04281 -0.07508 -0.19533
Se5 -0.00035 0.00116 0.00040
Se6 0.00056 -0.00301 0.00164
Se7 -0.00524 0.01531 0.01489
Se8 -0.00094 -0.00377 0.00572
Se9 0.00010 0.00116 0.00246
Se10 0.00051 0.00164 -0.00053
Se11 -0.00025 0.00015 0.00170
Se12 -0.00085 -0.00326 0.00375
Se13 0.00011 0.00009 -0.00048
Se14 -0.00001 -0.00010 0.00077
Se15 -0.00061 0.00059 0.00049
Se16 0.00239 -0.00744 -0.00032
Se17 -0.00052 0.00406 0.00260
Se18 0.00120 0.00036 -0.00136
Se19 -0.00095 0.00077 -0.00058
Se20 0.00087 -0.00213 0.00107
Se21 -0.00102 -0.00064 -0.00106
Se22 -0.00020 -0.00196 -0.00094
Se23 0.00033 0.00004 -0.00097
Se24 -0.00079 -0.00053 -0.00115
Se25 -0.00013 0.00273 0.00049
Se26 0.00013 -0.00043 -0.00131
Se27 0.00031 -0.00102 0.00098
Se28 0.00081 0.00266 0.00023
Se29 0.00029 -0.00106 0.00040
Se30 0.00002 -0.00153 0.00092
Se31 0.00048 -0.00238 0.00059
Se32 0.00099 -0.00049 0.00073
Se33 -0.00015 0.00062 -0.00020
Se34 0.00039 0.00052 0.00091
Se35 0.00098 -0.00023 0.00087
Se36 0.00072 0.00116 0.00202
Pb1 0.00125 0.00008 -0.00297
Pb2 -0.00096 -0.00003 -0.00168
Pb3 0.00076 0.00007 -0.00043
Pb4 -0.00016 -0.00017 0.00099

Se4 moved by -0.00049 -0.00146 -0.01492
Si1 0.04747 -0.01247 -0.13319
Si2 -0.00608 -0.06114 -0.04501
Si3 0.00214 -0.00010 0.00152
Si4 0.00229 0.00049 -0.00077
Si5 -0.00110 0.00114 0.00335
Si6 0.00066 0.00083 0.00082
Si7 -0.00040 -0.00137 -0.00020
Si8 -0.00015 0.00249 -0.00053
Si9 0.00014 -0.00120 -0.00049
Si10 0.00059 0.00015 -0.00060
Si11 -0.00056 -0.00027 0.00028
Si12 0.00080 -0.00021 -0.00036
Ti1 0.00205 0.00231 0.00180
Ti2 -0.00019 0.00100 -0.00048
Ti3 0.00086 -0.00057 0.00239
Ti4 -0.00134 -0.00173 0.00030
Se1 -0.00124 0.00165 -0.00127
Se2 0.00045 -0.00180 0.00066
Se3 -0.00009 0.00082 -0.00146
Se4 -0.04647 0.07106 0.20160
Se5 -0.00036 0.00071 -0.00061
Se6 -0.00176 0.00122 -0.00488
Se7 0.00588 -0.01164 -0.01416
Se8 0.00093 0.00235 -0.00785
Se9 0.00188 0.00028 -0.00006
Se10 -0.00045 0.00133 -0.00116
Se11 -0.00020 -0.00038 0.00053
Se12 -0.00069 -0.00168 -0.00422
Se13 -0.00041 -0.00048 -0.00019
Se14 0.00039 -0.00127 -0.00016
Se15 -0.00136 0.00049 -0.00173
Se16 -0.00276 0.00872 0.00202
Se17 0.00105 0.00077 -0.00334
Se18 0.00049 0.00111 0.00312
Se19 -0.00095 0.00187 -0.00156
Se20 0.00051 -0.00162 0.00058
Se21 -0.00099 -0.00081 -0.00131
Se22 -0.00025 -0.00213 -0.00028
Se23 0.00012 0.00019 -0.00127
Se24 -0.00084 -0.00082 -0.00062
Se25 -0.00020 0.00247 0.00106
Se26 0.00029 -0.00081 -0.00041
Se27 0.00042 -0.00102 0.00062
Se28 0.00074 0.00225 0.00026
Se29 0.00041 -0.00079 -0.00018
Se30 -0.00007 -0.00143 0.00078
Se31 -0.00101 -0.00243 0.00024
Se32 0.00100 -0.00061 0.00052
Se33 -0.00023 0.00075 -0.00040
Se34 -0.00031 0.00095 0.00114
Se35 -0.00070 0.00062 -0.00023
Se36 0.00050 0.00071 0.00128
Pb1 -0.00061 0.00017 0.00108
Pb2 -0.00062 -0.00086 0.00140
Pb3 0.00081 0.00083 0.00075
Pb4 -0.00049 -0.00007 0.00089

Se5 moved by 0.01500 -0.00003 -0.00002
Si1 0.00018 -0.00243 0.00001
Si2 0.00031 0.00148 -0.00058
Si3 -0.00006 0.00012 0.00080
Si4 -0.00016 0.00172 -0.00012
Si5 -0.00213 -0.00012 -0.00041
Si6 0.01570 0.02740 0.00796
Si7 0.00039 -0.00198 0.00086
Si8 -0.00066 0.00242 -0.00023
Si9 -0.00058 -0.00093 0.00051
Si10 0.00044 0.00070 -0.00134
Si11 -0.00046 -0.00019 0.00013
Si12 0.00000 -0.00026 -0.00024
Ti1 0.00161 0.00205 -0.00002
Ti2 0.02173 -0.02631 0.00724
Ti3 0.00048 -0.00039 0.00180
Ti4 -0.00144 -0.00212 -0.00139
Se1 0.02927 0.01069 0.00071
Se2 0.01029 -0.00024 0.00569
Se3 0.01262 0.01004 0.00067
Se4 0.00020 -0.00264 -0.00077
Se5 -0.09682 -0.01576 -0.02286
Se6 -0.00038 -0.00129 -0.00209
Se7 0.00024 0.00211 0.00061
Se8 -0.00013 -0.00079 -0.00065
Se9 0.00343 -0.00105 -0.00188
Se10 -0.00001 -0.00111 -0.00175
Se11 0.00187 0.00053 0.00363
Se12 -0.00024 -0.00257 -0.00022
Se13 0.00019 -0.00224 0.00092
Se14 0.00018 -0.00109 0.00206
Se15 -0.00087 0.00032 0.00074
Se16 -0.00021 0.00051 0.00073
Se17 0.00029 0.00239 -0.00045
Se18 0.00081 0.00069 0.00090
Se19 -0.00058 0.00219 -0.00118
Se20 0.00086 -0.00165 0.00094
Se21 -0.00003 0.00147 -0.00005
Se22 -0.00021 -0.00178 -0.00077
Se23 0.00032 0.00038 -0.00094
Se24 -0.00077 -0.00089 -0.00057
Se25 -0.00017 0.00264 0.00071
Se26 0.00059 -0.00007 -0.00190
Se27 0.00031 -0.00103 0.00089
Se28 0.00089 0.00236 0.00009
Se29 0.00035 -0.00093 0.00024
Se30 -0.00005 -0.00144 0.00087
Se31 -0.00032 -0.00248 0.00069
Se32 0.00053 -0.00074 0.00021
Se33 -0.00018 0.00072 -0.00025
Se34 0.00003 0.00074 0.00099
Se35 0.00018 0.00018 0.00039
Se36 0.00064 0.00093 0.00167
Pb1 0.00027 -0.00300 -0.00076
Pb2 -0.00056 0.00008 -0.00030
Pb3 0.00194 0.00267 -0.00268
Pb4 -0.00015 0.00000 0.00080

Se5 moved by -0.01500 0.00003 0.00002
Si1 0.00092 -0.00265 0.00039
Si2 0.00009 0.00155 -0.00079
Si3 -0.00066 -0.00144 0.00187
Si4 0.00013 0.00132 -0.00027
Si5 0.00061 0.00059 0.00132
Si6 -0.01503 -0.02677 -0.00823
Si7 -0.00080 -0.00105 0.00052
Si8 -0.00046 0.00265 -0.00016
Si9 0.00061 -0.00213 -0.00012
Si10 0.00030 0.00067 -0.00134
Si11 -0.00056 -0.00015 0.00014
Si12 0.00152 -0.00022 -0.00066
Ti1 0.00135 0.00127 -0.00030
Ti2 -0.02379 0.02846 -0.01186
Ti3 0.00048 -0.00026 0.00194
Ti4 -0.00141 -0.00090 0.00114
Se1 -0.03061 -0.00732 -0.00264
Se2 -0.00858 -0.00247 -0.00359
Se3 -0.01329 -0.00782 -0.00218
Se4 0.00014 -0.00255 -0.00078
Se5 0.09755 0.01604 0.02427
Se6 -0.00083 -0.00057 -0.00120
Se7 0.00022 0.00200 0.00061
Se8 0.00006 -0.00070 -0.00140
Se9 -0.00140 0.00249 0.00427
Se10 0.00004 0.00398 0.00005
Se11 -0.00231 -0.00081 -0.00134
Se12 -0.00131 -0.00234 -0.00028
Se13 -0.00049 0.00187 -0.00159
Se14 0.00020 -0.00031 -0.00147
Se15 -0.00110 0.00080 -0.00199
Se16 -0.00020 0.00073 0.00099
Se17 0.00024 0.00242 -0.00037
Se18 0.00082 0.00067 0.00087
Se19 -0.00132 0.00046 -0.00097
Se20 0.00051 -0.00210 0.00071
Se21 -0.00198 -0.00293 -0.00233
Se22 -0.00025 -0.00232 -0.00044
Se23 0.00013 -0.00014 -0.00130
Se24 -0.00085 -0.00047 -0.00120
Se25 -0.00017 0.00256 0.00084
Se26 -0.00018 -0.00117 0.00018
Se27 0.00042 -0.00101 0.00071
Se28 0.00066 0.00255 0.00040
Se29 0.00036 -0.00094 -0.00002
Se30 0.00000 -0.00152 0.00083
Se31 -0.00021 -0.00234 0.00014
Se32 0.00145 -0.00032 0.00104
Se33 -0.00020 0.00064 -0.00036
Se34 0.00004 0.00074 0.00105
Se35 0.00012 0.00021 0.00028
Se36 0.00057 0.00091 0.00162
Pb1 0.00038 0.00322 -0.00113
Pb2 -0.00102 -0.00098 0.00000
Pb3 -0.00041 -0.00187 0.00305
Pb4 -0.00050 -0.00024 0.00109

Se5 moved by 0.00057 0.01499 -0.00003
Si1 0.00079 -0.00175 -0.00033
Si2 0.00036 0.00215 -0.00112
Si3 -0.00025 -0.00194 0.00117
Si4 -0.00005 0.00186 -0.00078
Si5 -0.00107 0.00244 -0.00018
Si6 0.03455 0.11250 0.04836
Si7 -0.00003 -0.00276 0.00100
Si8 -0.00071 0.00180 -0.00007
Si9 -0.00019 -0.00221 -0.00039
Si10 0.00045 0.00042 -0.00119
Si11 -0.00050 -0.00036 0.00031
Si12 -0.00046 0.00020 -0.00039
Ti1 0.00331 0.00619 -0.00802
Ti2 -0.02226 0.02871 -0.00533
Ti3 0.00089 -0.00135 0.00156
Ti4 -0.00210 -0.00299 -0.00197
Se1 0.00556 0.00068 0.00409
Se2 -0.00107 0.00195 -0.00427
Se3 0.00219 0.00374 0.00113
Se4 0.00007 -0.00298 -0.00051
Se5 -0.02091 -0.18966 -0.03390
Se6 -0.00094 -0.00077 -0.00134
Se7 0.00015 0.00178 0.00086
Se8 0.00009 -0.00103 -0.00041
Se9 0.00158 0.00165 0.00094
Se10 0.00091 0.00335 0.00120
Se11 0.00043 0.00045 -0.00356
Se12 -0.00061 -0.00297 0.00027
Se13 -0.00091 0.00063 -0.00120
Se14 -0.00816 0.02173 0.00021
Se15 -0.00005 0.00311 0.00577
Se16 -0.00018 0.00033 0.00108
Se17 0.00005 0.00254 -0.00060
Se18 0.00062 0.00061 0.00110
Se19 -0.00099 0.00372 -0.00114
Se20 0.00105 -0.00117 0.00080
Se21 0.00041 0.00261 0.00054
Se22 -0.00009 -0.00146 -0.00089
Se23 0.00031 0.00106 -0.00060
Se24 -0.00056 -0.00026 -0.00115
Se25 -0.00004 0.00291 0.00060
Se26 0.00051 0.00045 -0.00220
Se27 0.00056 -0.00054 0.00096
Se28 0.00090 0.00246 0.00051
Se29 0.00036 -0.00050 0.00021
Se30 0.00000 -0.00140 0.00075
Se31 -0.00013 -0.00257 0.00057
Se32 0.00035 0.00566 -0.00004
Se33 -0.00024 0.00103 -0.00030
Se34 -0.00001 0.00107 0.00079
Se35 0.00030 0.00025 0.00104
Se36 0.00070 0.00104 0.00150
Pb1 0.00242 -0.00230 -0.00320
Pb2 0.00013 -0.00080 -0.00058
Pb3 0.00309 0.00128 -0.00322
Pb4 -0.00056 -0.00057 0.00155

Se5 moved by -0.00057 -0.01499 0.00003
Si1 0.00033 -0.00332 0.00072
Si2 0.00004 0.00088 -0.00026
Si3 -0.00050 0.00059 0.00151
Si4 0.00002 0.00117 0.00039
Si5 -0.00040 -0.00200 0.00108
Si6 -0.03119 -0.10627 -0.04466
Si7 -0.00038 -0.00026 0.00036
Si8 -0.00040 0.00328 -0.00033
Si9 0.00024 -0.00084 0.00079
Si10 0.00029 0.00095 -0.00149
Si11 -0.00052 0.00003 -0.00004
Si12 0.00201 -0.00072 -0.00051
Ti1 -0.00049 -0.00351 0.00828
Ti2 0.02030 -0.02784 0.00125
Ti3 0.00007 0.00069 0.00219
Ti4 -0.00075 -0.00005 0.00173
Se1 -0.00708 0.00320 -0.00576
Se2 0.00309 -0.00444 0.00637
Se3 -0.00297 -0.00182 -0.00273
Se4 0.00026 -0.00222 -0.00104
Se5 0.01919 0.18530 0.02987
Se6 -0.00027 -0.00107 -0.00194
Se7 0.00031 0.00232 0.00036
Se8 -0.00016 -0.00045 -0.00163
Se9 0.00039 -0.00014 0.00151
Se10 -0.00083 -0.00037 -0.00287
Se11 -0.00086 -0.00070 0.00584
Se12 -0.00094 -0.00192 -0.00075
Se13 0.00060 -0.00102 0.00052
Se14 0.00840 -0.02241 0.00041
Se15 -0.00194 -0.00202 -0.00714
Se16 -0.00023 0.00092 0.00065
Se17 0.00048 0.00227 -0.00022
Se18 0.00101 0.00076 0.00067
Se19 -0.00091 -0.00108 -0.00100
Se20 0.00032 -0.00257 0.00084
Se21 -0.00242 -0.00409 -0.00294
Se22 -0.00037 -0.00265 -0.00032
Se23 0.00014 -0.00084 -0.00164
Se24 -0.00107 -0.00111 -0.00061
Se25 -0.00030 0.00228 0.00095
Se26 -0.00010 -0.00171 0.00050
Se27 0.00018 -0.00149 0.00064
Se28 0.00064 0.00246 -0.00002
Se29 0.00035 -0.00135 0.00001
Se30 -0.00005 -0.00156 0.00094
Se31 -0.00041 -0.00224 0.00024
Se32 0.00167 -0.00697 0.00130
Se33 -0.00014 0.00034 -0.00031
Se34 0.00007 0.00041 0.00126
Se35 0.00000 0.00015 -0.00037
Se36 0.00051 0.00080 0.00178
Pb1 -0.00174 0.00259 0.00128
Pb2 -0.00171 -0.00013 0.00027
Pb3 -0.00168 -0.00052 0.00373
Pb4 -0.00010 0.00033 0.00035

Se5 moved by 0.00049 0.00146 0.01492
Si1 0.00227 -0.00136 -0.00105
Si2 0.00045 0.00269 -0.00223
Si3 -0.00193 -0.00762 0.00227
Si4 -0.00013 0.00069 -0.00201
Si5 0.00111 -0.00095 -0.00048
Si6 0.01236 0.05484 0.04282
Si7 0.00002 -0.00076 0.00019
Si8 -0.00051 0.00308 -0.00067
Si9 0.00000 -0.00064 0.00062
Si10 -0.00002 0.00137 -0.00231
Si11 -0.00025 -0.00018 -0.00017
Si12 0.00184 -0.00039 0.00055
Ti1 -0.00207 -0.00620 0.00630
Ti2 0.01343 -0.00644 0.00961
Ti3 0.00107 -0.00056 0.00320
Ti4 -0.00157 -0.00184 0.00202
Se1 -0.00039 0.00446 -0.00122
Se2 0.00003 -0.00373 0.00543
Se3 0.00220 0.00599 -0.00272
Se4 -0.00010 -0.00315 -0.00019
Se5 -0.02929 -0.05008 -0.09355
Se6 -0.00193 0.00069 0.00060
Se7 0.00000 0.00149 0.00133
Se8 0.00054 -0.00020 -0.00051
Se9 -0.00147 0.00471 0.00575
Se10 0.00357 0.01551 0.00417
Se11 0.00389 -0.00442 0.00985
Se12 -0.00147 -0.00200 0.00131
Se13 0.00032 -0.00317 0.00216
Se14 0.00151 -0.00109 -0.00370
Se15 0.00039 0.00477 0.00467
Se16 -0.00004 0.00034 0.00185
Se17 0.00063 0.00206 0.00009
Se18 0.00041 0.00061 0.00168
Se19 -0.00136 0.00162 -0.00200
Se20 0.00024 -0.00160 0.00027
Se21 -0.00198 -0.00298 -0.00272
Se22 -0.00039 -0.00234 -0.00024
Se23 -0.00015 0.00059 -0.00164
Se24 -0.00105 -0.00135 -0.00024
Se25 -0.00027 0.00226 0.00108
Se26 0.00022 -0.00124 -0.00014
Se27 0.00019 -0.00185 0.00024
Se28 0.00073 0.00216 -0.00009
Se29 0.00048 -0.00080 -0.00037
Se30 -0.00003 -0.00161 0.00107
Se31 -0.00077 -0.00144 -0.00044
Se32 0.00072 0.00072 -0.00061
Se33 -0.00018 0.00072 -0.00043
Se34 0.00008 0.00046 0.00186
Se35 0.00047 0.00023 0.00119
Se36 0.00051 0.00063 0.00211
Pb1 -0.00006 -0.00187 0.00045
Pb2 -0.00111 -0.00228 -0.00079
Pb3 -0.00068 -0.00041 0.00594
Pb4 -0.00048 0.00186 -0.00015

Se5 moved by -0.00049 -0.00146 -0.01492
Si1 -0.00114 -0.00371 0.00145
Si2 -0.00005 0.00034 0.00086
Si3 0.00116 0.00620 0.00046
Si4 0.00009 0.00236 0.00162
Si5 -0.00267 0.00145 0.00134
Si6 -0.01056 -0.05211 -0.04243
Si7 -0.00042 -0.00228 0.00118
Si8 -0.00060 0.00199 0.00027
Si9 0.00004 -0.00242 -0.00021
Si10 0.00077 0.00000 -0.00037
Si11 -0.00077 -0.00016 0.00043
Si12 -0.00033 -0.00010 -0.00144
Ti1 0.00558 0.00930 -0.00702
Ti2 -0.01463 0.00720 -0.01319
Ti3 -0.00011 -0.00010 0.00053
Ti4 -0.00127 -0.00117 -0.00228
Se1 -0.00111 -0.00067 -0.00033
Se2 0.00202 0.00111 -0.00326
Se3 -0.00296 -0.00396 0.00107
Se4 0.00044 -0.00205 -0.00137
Se5 0.02740 0.04928 0.09334
Se6 0.00070 -0.00250 -0.00384
Se7 0.00046 0.00261 -0.00011
Se8 -0.00060 -0.00127 -0.00155
Se9 0.00352 -0.00333 -0.00347
Se10 -0.00347 -0.01225 -0.00566
Se11 -0.00441 0.00434 -0.00778
Se12 -0.00006 -0.00290 -0.00180
Se13 -0.00060 0.00270 -0.00275
Se14 -0.00107 -0.00037 0.00430
Se15 -0.00241 -0.00377 -0.00604
Se16 -0.00037 0.00090 -0.00013
Se17 -0.00010 0.00275 -0.00091
Se18 0.00122 0.00075 0.00009
Se19 -0.00053 0.00101 -0.00014
Se20 0.00114 -0.00215 0.00139
Se21 -0.00002 0.00155 0.00036
Se22 -0.00007 -0.00175 -0.00097
Se23 0.00060 -0.00036 -0.00059
Se24 -0.00058 -0.00002 -0.00152
Se25 -0.00006 0.00293 0.00046
Se26 0.00020 0.00001 -0.00160
Se27 0.00055 -0.00017 0.00137
Se28 0.00082 0.00275 0.00058
Se29 0.00022 -0.00107 0.00059
Se30 -0.00002 -0.00135 0.00063
Se31 0.00023 -0.00335 0.00125
Se32 0.00128 -0.00176 0.00185
Se33 -0.00020 0.00065 -0.00018
Se34 -0.00001 0.00102 0.00018
Se35 -0.00017 0.00016 -0.00052
Se36 0.00070 0.00122 0.00117
Pb1 0.00071 0.00213 -0.00231
Pb2 -0.00044 0.00138 0.00046
Pb3 0.00213 0.00111 -0.00551
Pb4 -0.00016 -0.00212 0.00204

Se6 moved by 0.01500 -0.00003 -0.00002
Si1 0.11059 0.03873 0.02146
Si2 -0.00029 0.00048 0.00154
Si3 0.01494 -0.00350 -0.02012
Si4 0.00062 0.00105 0.00055
Si5 -0.00086 0.00042 0.00141
Si6 -0.00177 -0.00058 0.00108
Si7 -0.00051 -0.00223 0.00087
Si8 -0.00076 0.00281 -0.00034
Si9 0.00000 -0.00186 0.00019
Si10 0.00052 0.00076 -0.00181
Si11 -0.00055 -0.00017 0.00019
Si12 0.00076 -0.00036 -0.00055
Ti1 0.00131 0.00172 0.00101
Ti2 0.00016 0.00054 -0.00148
Ti3 0.00060 -0.00034 0.00208
Ti4 -0.00142 -0.00174 -0.00009
Se1 -0.00085 0.00174 -0.00091
Se2 0.00075 -0.00137 0.00089
Se3 -0.00032 0.00122 -0.00073
Se4 0.01127 -0.00107 0.00001
Se5 -0.00013 0.00058 -0.00140
Se6 -0.17368 -0.05075 0.00819
Se7 0.00396 0.00650 0.00008
Se8 0.02971 0.00577 -0.00658
Se9 0.00126 0.00055 0.00076
Se10 0.00181 0.00227 -0.00539
Se11 -0.00026 -0.00025 0.00082
Se12 -0.00057 -0.00253 -0.00103
Se13 0.00017 0.00014 -0.00011
Se14 0.00015 -0.00092 -0.00038
Se15 -0.00102 0.00041 -0.00109
Se16 -0.00030 0.00125 0.00006
Se17 0.00019 0.00215 -0.00048
Se18 0.00063 0.00035 0.00060
Se19 -0.00091 0.00158 -0.00125
Se20 0.00064 -0.00175 0.00074
Se21 -0.00098 -0.00071 -0.00119
Se22 0.00001 -0.00165 -0.00045
Se23 0.00028 0.00018 -0.00123
Se24 -0.00072 -0.00061 -0.00090
Se25 0.00005 0.00284 0.00085
Se26 0.00022 -0.00045 -0.00096
Se27 0.00043 -0.00104 0.00073
Se28 0.00074 0.00255 0.00032
Se29 0.00039 -0.00084 0.00000
Se30 -0.00010 -0.00162 0.00084
Se31 0.00181 -0.00187 -0.00088
Se32 0.00097 -0.00040 0.00072
Se33 -0.00023 0.00065 -0.00038
Se34 -0.00039 -0.00013 0.00009
Se35 -0.00012 0.00046 0.00003
Se36 0.00137 0.00125 0.00159
Pb1 0.00079 -0.00011 0.00065
Pb2 -0.00090 -0.00054 0.00054
Pb3 0.00075 0.00052 -0.00021
Pb4 -0.00020 -0.00007 0.00106

Se6 moved by -0.01500 0.00003 0.00002
Si1 -0.11694 -0.04741 -0.02252
Si2 0.00076 0.00256 -0.00294
Si3 -0.01565 0.00232 0.02195
Si4 -0.00067 0.00200 -0.00092
Si5 -0.00067 0.00007 -0.00051
Si6 0.00281 0.00095 -0.00137
Si7 0.00011 -0.00078 0.00052
Si8 -0.00038 0.00227 -0.00004
Si9 0.00003 -0.00118 0.00020
Si10 0.00023 0.00061 -0.00088
Si11 -0.00046 -0.00017 0.00007
Si12 0.00076 -0.00013 -0.00035
Ti1 0.00153 0.00129 -0.00076
Ti2 -0.00114 0.00011 -0.00226
Ti3 0.00037 -0.00031 0.00166
Ti4 -0.00143 -0.00128 -0.00017
Se1 -0.00052 0.00201 -0.00074
Se2 0.00115 -0.00127 0.00126
Se3 -0.00042 0.00081 -0.00088
Se4 -0.01108 -0.00425 -0.00129
Se5 -0.00058 0.00128 0.00121
Se6 0.18033 0.05244 -0.00923
Se7 -0.00359 -0.00249 0.00114
Se8 -0.02989 -0.00719 0.00422
Se9 0.00074 0.00090 0.00161
Se10 -0.00182 0.00066 0.00378
Se11 -0.00019 0.00002 0.00142
Se12 -0.00097 -0.00238 0.00054
Se13 -0.00047 -0.00053 -0.00056
Se14 0.00023 -0.00045 0.00100
Se15 -0.00097 0.00068 -0.00016
Se16 -0.00011 -0.00002 0.00167
Se17 0.00035 0.00266 -0.00034
Se18 0.00097 0.00105 0.00114
Se19 -0.00098 0.00107 -0.00090
Se20 0.00074 -0.00200 0.00091
Se21 -0.00103 -0.00074 -0.00119
Se22 -0.00046 -0.00244 -0.00077
Se23 0.00017 0.00005 -0.00100
Se24 -0.00091 -0.00075 -0.00087
Se25 -0.00040 0.00234 0.00069
Se26 0.00020 -0.00080 -0.00076
Se27 0.00030 -0.00099 0.00087
Se28 0.00080 0.00236 0.00017
Se29 0.00032 -0.00102 0.00021
Se30 0.00004 -0.00134 0.00086
Se31 -0.00241 -0.00295 0.00174
Se32 0.00102 -0.00069 0.00053
Se33 -0.00015 0.00071 -0.00023
Se34 0.00047 0.00159 0.00193
Se35 0.00042 -0.00007 0.00064
Se36 -0.00013 0.00061 0.00169
Pb1 -0.00016 0.00036 -0.00251
Pb2 -0.00067 -0.00036 -0.00085
Pb3 0.00082 0.00038 0.00052
Pb4 -0.00045 -0.00017 0.00083

Se6 moved by 0.00057 0.01499 -0.00003
Si1 0.04570 0.02778 0.01349
Si2 -0.00027 0.00450 0.00470
Si3 0.00234 0.01104 0.00234
Si4 -0.00021 0.00207 0.00167
Si5 -0.00066 0.00019 0.00042
Si6 0.00207 0.00289 -0.00230
Si7 -0.00084 -0.00229 0.00028
Si8 -0.00007 0.00319 -0.00136
Si9 0.00014 -0.00219 0.00018
Si10 0.00080 0.00087 -0.00091
Si11 -0.00062 -0.00017 0.00039
Si12 0.00080 -0.00058 -0.00076
Ti1 0.00186 0.00158 -0.00012
Ti2 -0.00049 0.00108 -0.00183
Ti3 0.00071 -0.00021 0.00262
Ti4 -0.00123 -0.00211 0.00007
Se1 -0.00076 0.00166 -0.00089
Se2 0.00096 -0.00150 0.00114
Se3 -0.00094 0.00041 -0.00057
Se4 0.00148 -0.00553 -0.00263
Se5 -0.00070 0.00108 0.00143
Se6 -0.05843 -0.05591 -0.01396
Se7 0.00871 0.00720 -0.00106
Se8 0.00149 -0.00393 -0.00478
Se9 0.00097 0.00076 0.00118
Se10 -0.00341 0.00058 0.00879
Se11 -0.00017 -0.00022 0.00109
Se12 -0.00091 -0.00247 -0.00058
Se13 0.00022 0.00021 -0.00015
Se14 0.00050 -0.00208 0.00054
Se15 -0.00094 0.00048 -0.00044
Se16 0.00003 0.00064 0.00004
Se17 0.00014 0.00240 -0.00067
Se18 0.00039 0.00429 -0.00217
Se19 -0.00096 0.00182 -0.00140
Se20 0.00055 -0.00169 0.00059
Se21 -0.00094 -0.00051 -0.00114
Se22 -0.00032 -0.00211 -0.00011
Se23 0.00028 0.00044 -0.00149
Se24 -0.00064 -0.00054 -0.00081
Se25 0.00029 0.00353 0.00090
Se26 0.00014 -0.00004 -0.00098
Se27 0.00048 -0.00118 0.00050
Se28 0.00070 0.00262 0.00043
Se29 0.00036 -0.00080 -0.00021
Se30 -0.00006 -0.00165 0.00066
Se31 -0.00052 -0.00065 -0.01011
Se32 0.00089 -0.00018 0.00077
Se33 -0.00022 0.00058 -0.00038
Se34 -0.00057 0.00127 0.00325
Se35 0.00005 0.00048 -0.00031
Se36 0.00096 0.00132 0.00160
Pb1 0.00154 0.00209 0.00158
Pb2 -0.00082 -0.00054 0.00046
Pb3 0.00051 -0.00004 -0.00020
Pb4 -0.00034 0.00008 0.00120

Se6 moved by -0.00057 -0.01499 0.00003
Si1 -0.04559 -0.03248 -0.01309
Si2 0.00071 -0.00146 -0.00608
Si3 -0.00331 -0.01239 0.00117
Si4 0.00018 0.00097 -0.00205
Si5 -0.00086 0.00030 0.00048
Si6 -0.00105 -0.00257 0.00199
Si7 0.00042 -0.00073 0.00109
Si8 -0.00104 0.00191 0.00095
Si9 -0.00010 -0.00085 0.00021
Si10 -0.00004 0.00050 -0.00176
Si11 -0.00039 -0.00016 -0.00012
Si12 0.00072 0.00009 -0.00015
Ti1 0.00098 0.00143 0.00037
Ti2 -0.00047 -0.00043 -0.00192
Ti3 0.00026 -0.00044 0.00112
Ti4 -0.00161 -0.00091 -0.00032
Se1 -0.00061 0.00208 -0.00076
Se2 0.00093 -0.00114 0.00100
Se3 0.00020 0.00163 -0.00103
Se4 -0.00120 0.00025 0.00106
Se5 0.00000 0.00078 -0.00165
Se6 0.05845 0.05400 0.01006
Se7 -0.00842 -0.00325 0.00223
Se8 -0.00139 0.00246 0.00268
Se9 0.00103 0.00069 0.00119
Se10 0.00347 0.00238 -0.01051
Se11 -0.00028 -0.00001 0.00115
Se12 -0.00064 -0.00244 0.00009
Se13 -0.00052 -0.00060 -0.00053
Se14 -0.00012 0.00071 0.00007
Se15 -0.00104 0.00062 -0.00081
Se16 -0.00045 0.00059 0.00169
Se17 0.00039 0.00241 -0.00016
Se18 0.00125 -0.00308 0.00398
Se19 -0.00094 0.00082 -0.00074
Se20 0.00083 -0.00206 0.00106
Se21 -0.00106 -0.00094 -0.00123
Se22 -0.00014 -0.00199 -0.00110
Se23 0.00016 -0.00022 -0.00074
Se24 -0.00098 -0.00083 -0.00096
Se25 -0.00062 0.00170 0.00065
Se26 0.00027 -0.00118 -0.00074
Se27 0.00026 -0.00086 0.00110
Se28 0.00085 0.00229 0.00005
Se29 0.00035 -0.00106 0.00042
Se30 0.00000 -0.00131 0.00103
Se31 0.00001 -0.00415 0.01087
Se32 0.00110 -0.00092 0.00049
Se33 -0.00016 0.00079 -0.00022
Se34 0.00062 0.00019 -0.00120
Se35 0.00025 -0.00009 0.00098
Se36 0.00027 0.00054 0.00169
Pb1 -0.00090 -0.00185 -0.00346
Pb2 -0.00075 -0.00036 -0.00077
Pb3 0.00106 0.00094 0.00051
Pb4 -0.00031 -0.00033 0.00069

Se6 moved by 0.00049 0.00146 0.01492
Si1 0.04394 0.01776 0.02851
Si2 -0.00087 0.00753 0.00316
Si3 -0.03111 0.00089 0.12689
Si4 -0.00006 0.00217 -0.00205
Si5 -0.00066 -0.00001 -0.00130
Si6 0.00281 0.00320 -0.00431
Si7 -0.00030 -0.00198 0.00062
Si8 -0.00031 0.00187 -0.00022
Si9 0.00025 -0.00153 0.00123
Si10 -0.00026 0.00060 -0.00117
Si11 -0.00044 -0.00022 -0.00039
Si12 0.00074 0.00001 0.00005
Ti1 0.00145 0.00120 -0.00170
Ti2 -0.00154 -0.00009 -0.00329
Ti3 0.00032 -0.00046 0.00087
Ti4 -0.00181 -0.00114 -0.00057
Se1 -0.00018 0.00214 -0.00042
Se2 0.00137 -0.00134 0.00159
Se3 -0.00103 0.00116 -0.00026
Se4 -0.01036 -0.01196 0.00359
Se5 -0.00082 0.00125 0.00218
Se6 -0.00468 -0.02063 -0.18414
Se7 0.00183 0.00203 -0.00154
Se8 0.00886 0.00042 -0.00503
Se9 0.00049 0.00105 0.00204
Se10 -0.00529 0.00368 0.01424
Se11 -0.00015 0.00005 0.00177
Se12 -0.00082 -0.00236 0.00109
Se13 -0.00033 -0.00002 -0.00089
Se14 0.00059 -0.00075 0.00113
Se15 -0.00089 0.00078 0.00021
Se16 0.00006 -0.00024 0.00136
Se17 0.00029 0.00245 -0.00028
Se18 0.00043 -0.00189 0.00121
Se19 -0.00078 0.00109 -0.00087
Se20 0.00088 -0.00200 0.00113
Se21 -0.00100 -0.00074 -0.00117
Se22 -0.00019 -0.00206 -0.00072
Se23 0.00007 -0.00028 -0.00046
Se24 -0.00076 -0.00062 -0.00124
Se25 -0.00002 0.00258 0.00117
Se26 0.00005 -0.00025 -0.00124
Se27 0.00013 -0.00084 0.00133
Se28 0.00081 0.00260 -0.00011
Se29 0.00038 -0.00105 0.00056
Se30 0.00005 -0.00114 0.00122
Se31 -0.00032 -0.00625 0.00890
Se32 0.00112 -0.00073 0.00052
Se33 -0.00017 0.00085 -0.00007
Se34 -0.00054 0.00349 0.00569
Se35 0.00055 -0.00030 0.00120
Se36 0.00061 0.00092 0.00152
Pb1 -0.00213 -0.00059 -0.00066
Pb2 -0.00076 -0.00040 -0.00130
Pb3 0.00060 0.00016 0.00066
Pb4 -0.00009 -0.00004 -0.00024

Se6 moved by -0.00049 -0.00146 -0.01492
Si1 -0.04275 -0.02277 -0.02762
Si2 0.00124 -0.00452 -0.00446
Si3 0.03370 -0.00180 -0.13140
Si4 0.00002 0.00088 0.00169
Si5 -0.00086 0.00049 0.00222
Si6 -0.00183 -0.00293 0.00408
Si7 -0.00010 -0.00105 0.00075
Si8 -0.00081 0.00320 -0.00018
Si9 -0.00022 -0.00152 -0.00085
Si10 0.00100 0.00078 -0.00150
Si11 -0.00057 -0.00012 0.00066
Si12 0.00078 -0.00049 -0.00096
Ti1 0.00138 0.00182 0.00197
Ti2 0.00058 0.00074 -0.00044
Ti3 0.00065 -0.00019 0.00287
Ti4 -0.00103 -0.00189 0.00032
Se1 -0.00120 0.00160 -0.00123
Se2 0.00052 -0.00130 0.00056
Se3 0.00031 0.00089 -0.00134
Se4 0.01062 0.00673 -0.00511
Se5 0.00012 0.00060 -0.00245
Se6 -0.00015 0.01828 0.18793
Se7 -0.00132 0.00212 0.00275
Se8 -0.00886 -0.00184 0.00299
Se9 0.00151 0.00039 0.00033
Se10 0.00549 -0.00088 -0.01634
Se11 -0.00029 -0.00028 0.00047
Se12 -0.00072 -0.00255 -0.00159
Se13 0.00004 -0.00036 0.00023
Se14 -0.00021 -0.00061 -0.00052
Se15 -0.00110 0.00031 -0.00147
Se16 -0.00047 0.00149 0.00035
Se17 0.00024 0.00235 -0.00054
Se18 0.00120 0.00326 0.00052
Se19 -0.00111 0.00156 -0.00127
Se20 0.00049 -0.00174 0.00052
Se21 -0.00100 -0.00071 -0.00120
Se22 -0.00027 -0.00204 -0.00049
Se23 0.00038 0.00051 -0.00178
Se24 -0.00087 -0.00075 -0.00053
Se25 -0.00032 0.00260 0.00038
Se26 0.00036 -0.00099 -0.00048
Se27 0.00061 -0.00119 0.00028
Se28 0.00074 0.00232 0.00060
Se29 0.00033 -0.00080 -0.00034
Se30 -0.00011 -0.00182 0.00047
Se31 -0.00013 0.00152 -0.00822
Se32 0.00087 -0.00037 0.00074
Se33 -0.00022 0.00052 -0.00054
Se34 0.00058 -0.00193 -0.00352
Se35 -0.00026 0.00070 -0.00055
Se36 0.00060 0.00091 0.00175
Pb1 0.00280 0.00082 -0.00123
Pb2 -0.00081 -0.00050 0.00101
Pb3 0.00097 0.00075 -0.00036
Pb4 -0.00055 -0.00020 0.00212

Se7 moved by 0.01500 -0.00003 -0.00002
Si1 0.01498 0.00973 0.00194
Si2 0.02906 -0.00150 -0.04312
Si3 -0.00151 0.00052 0.00544
Si4 0.00132 0.00229 0.00389
Si5 -0.00086 0.00032 0.00119
Si6 0.00160 0.00019 -0.00086
Si7 -0.00010 -0.00188 0.00092
Si8 -0.00085 0.00234 -0.00024
Si9 -0.00069 -0.00096 -0.00035
Si10 0.00037 0.00070 -0.00187
Si11 -0.00053 -0.00020 0.00013
Si12 0.00074 -0.00019 -0.00044
Ti1 0.00166 0.00189 0.00081
Ti2 -0.00068 0.00045 -0.00098
Ti3 0.00064 -0.00041 0.00206
Ti4 -0.00133 -0.00153 0.00006
Se1 -0.00092 0.00177 -0.00105
Se2 0.00067 -0.00152 0.00071
Se3 -0.00024 0.00111 -0.00173
Se4 -0.00452 -0.00407 -0.00614
Se5 -0.00035 0.00086 -0.00033
Se6 0.00323 0.00756 -0.00099
Se7 -0.05960 -0.01731 0.05076
Se8 -0.00171 -0.00221 -0.00060
Se9 0.00115 0.00058 0.00075
Se10 0.00599 0.00101 -0.00138
Se11 -0.00018 -0.00016 0.00076
Se12 -0.00068 -0.00249 -0.00087
Se13 0.00009 0.00030 0.00036
Se14 0.00014 -0.00087 0.00046
Se15 -0.00097 0.00033 -0.00088
Se16 0.00099 0.00083 0.00048
Se17 0.00047 0.00216 -0.00032
Se18 0.01167 0.00222 -0.00945
Se19 -0.00098 0.00145 -0.00121
Se20 0.00061 -0.00177 0.00073
Se21 -0.00097 -0.00074 -0.00120
Se22 -0.00013 -0.00188 -0.00054
Se23 0.00019 0.00015 -0.00120
Se24 -0.00079 -0.00075 -0.00078
Se25 -0.00004 0.00288 0.00077
Se26 0.00015 -0.00033 -0.00104
Se27 0.00039 -0.00099 0.00078
Se28 0.00091 0.00232 0.00035
Se29 0.00037 -0.00079 -0.00007
Se30 -0.00004 -0.00155 0.00096
Se31 -0.00066 -0.00233 -0.00033
Se32 0.00092 -0.00059 0.00054
Se33 -0.00023 0.00070 -0.00033
Se34 -0.00003 0.00081 0.00118
Se35 -0.00002 0.00074 -0.00070
Se36 0.00083 0.00082 0.00169
Pb1 0.00031 0.00008 -0.00064
Pb2 -0.00064 -0.00048 0.00083
Pb3 0.00111 0.00047 0.00009
Pb4 -0.00029 -0.00006 0.00098

Se7 moved by -0.01500 0.00003 0.00002
Si1 -0.01406 -0.01545 -0.00188
Si2 -0.02842 0.00434 0.04262
Si3 0.00075 -0.00183 -0.00272
Si4 -0.00138 0.00070 -0.00428
Si5 -0.00066 0.00016 -0.00029
Si6 -0.00057 0.00015 0.00053
Si7 -0.00032 -0.00114 0.00043
Si8 -0.00026 0.00274 -0.00016
Si9 0.00074 -0.00209 0.00076
Si10 0.00037 0.00067 -0.00081
Si11 -0.00048 -0.00013 0.00014
Si12 0.00079 -0.00030 -0.00047
Ti1 0.00118 0.00113 -0.00056
Ti2 -0.00029 0.00020 -0.00277
Ti3 0.00033 -0.00025 0.00168
Ti4 -0.00150 -0.00149 -0.00032
Se1 -0.00046 0.00198 -0.00060
Se2 0.00123 -0.00112 0.00143
Se3 -0.00050 0.00093 0.00013
Se4 0.00492 -0.00116 0.00454
Se5 -0.00036 0.00101 0.00012
Se6 -0.00435 -0.00928 -0.00227
Se7 0.05993 0.02220 -0.05025
Se8 0.00163 0.00070 -0.00144
Se9 0.00086 0.00088 0.00163
Se10 -0.00593 0.00200 -0.00044
Se11 -0.00027 -0.00007 0.00148
Se12 -0.00086 -0.00242 0.00038
Se13 -0.00041 -0.00070 -0.00105
Se14 0.00024 -0.00050 0.00015
Se15 -0.00102 0.00077 -0.00037
Se16 -0.00139 0.00044 0.00125
Se17 0.00007 0.00263 -0.00050
Se18 -0.01006 -0.00091 0.01153
Se19 -0.00092 0.00119 -0.00094
Se20 0.00076 -0.00197 0.00092
Se21 -0.00103 -0.00071 -0.00117
Se22 -0.00033 -0.00223 -0.00067
Se23 0.00026 0.00007 -0.00104
Se24 -0.00083 -0.00061 -0.00099
Se25 -0.00030 0.00231 0.00078
Se26 0.00027 -0.00091 -0.00068
Se27 0.00035 -0.00105 0.00082
Se28 0.00064 0.00260 0.00013
Se29 0.00034 -0.00107 0.00028
Se30 -0.00001 -0.00142 0.00073
Se31 0.00014 -0.00249 0.00116
Se32 0.00107 -0.00050 0.00071
Se33 -0.00015 0.00067 -0.00028
Se34 0.00009 0.00066 0.00087
Se35 0.00032 -0.00036 0.00139
Se36 0.00037 0.00102 0.00160
Pb1 0.00034 0.00016 -0.00126
Pb2 -0.00094 -0.00042 -0.00115
Pb3 0.00045 0.00043 0.00022
Pb4 -0.00036 -0.00019 0.00091

Se7 moved by 0.00057 0.01499 -0.00003
Si1 0.01285 0.12907 0.04930
Si2 0.00078 0.02420 0.00736
Si3 0.00224 0.00179 0.00702
Si4 0.00392 0.00250 0.00495
Si5 -0.00094 0.00043 0.00102
Si6 0.00038 0.00030 -0.00015
Si7 -0.00052 -0.00239 0.00070
Si8 -0.00114 0.00159 -0.00028
Si9 0.00019 -0.00188 0.00027
Si10 0.00031 -0.00005 -0.00179
Si11 -0.00049 -0.00057 -0.00037
Si12 0.00078 -0.00040 -0.00037
Ti1 0.00179 0.00220 0.00117
Ti2 -0.00013 0.00079 -0.00105
Ti3 0.00073 -0.00100 0.00216
Ti4 -0.00141 -0.00197 0.00031
Se1 -0.00096 0.00156 -0.00105
Se2 0.00061 -0.00186 0.00091
Se3 -0.00042 0.00068 -0.00197
Se4 -0.00080 0.00286 0.01215
Se5 -0.00030 0.00065 -0.00066
Se6 0.00409 0.00451 -0.00227
Se7 -0.02328 -0.17855 -0.05311
Se8 -0.00085 0.00962 -0.00379
Se9 0.00107 0.00023 0.00057
Se10 0.00054 0.00037 -0.00357
Se11 -0.00018 -0.00044 0.00059
Se12 -0.00048 -0.00303 -0.00175
Se13 0.00141 0.00109 0.00057
Se14 0.00037 -0.00138 0.00001
Se15 -0.00047 -0.00051 -0.00106
Se16 0.00130 0.00230 -0.01205
Se17 0.00012 0.00326 0.00033
Se18 0.00223 -0.00149 -0.00770
Se19 -0.00088 0.00195 -0.00145
Se20 0.00052 -0.00128 0.00049
Se21 -0.00095 -0.00071 -0.00137
Se22 -0.00005 -0.00158 -0.00047
Se23 0.00008 0.00034 -0.00130
Se24 -0.00058 -0.00066 -0.00095
Se25 -0.00002 0.00331 0.00079
Se26 0.00023 0.00200 -0.00110
Se27 0.00035 -0.00088 0.00083
Se28 0.00084 0.00278 0.00038
Se29 0.00062 -0.00034 -0.00026
Se30 0.00006 -0.00114 0.00133
Se31 -0.00179 -0.00245 -0.00150
Se32 0.00096 -0.00029 0.00075
Se33 -0.00026 0.00111 -0.00010
Se34 0.00004 0.00086 0.00119
Se35 -0.00117 0.00097 -0.00135
Se36 0.00101 0.00084 0.00162
Pb1 -0.00008 0.00091 0.00184
Pb2 -0.00229 -0.00052 0.00409
Pb3 0.00048 0.00045 -0.00002
Pb4 -0.00045 -0.00015 0.00015

Se7 moved by -0.00057 -0.01499 0.00003
Si1 -0.01038 -0.12554 -0.04546
Si2 -0.00002 -0.02116 -0.00934
Si3 -0.00298 -0.00315 -0.00433
Si4 -0.00395 0.00059 -0.00524
Si5 -0.00059 0.00006 -0.00009
Si6 0.00067 0.00004 -0.00009
Si7 0.00011 -0.00066 0.00067
Si8 0.00003 0.00348 -0.00012
Si9 -0.00018 -0.00118 0.00010
Si10 0.00043 0.00141 -0.00090
Si11 -0.00052 0.00024 0.00064
Si12 0.00074 -0.00009 -0.00054
Ti1 0.00106 0.00083 -0.00090
Ti2 -0.00084 -0.00012 -0.00265
Ti3 0.00024 0.00034 0.00159
Ti4 -0.00142 -0.00104 -0.00056
Se1 -0.00042 0.00218 -0.00061
Se2 0.00128 -0.00079 0.00122
Se3 -0.00030 0.00135 0.00032
Se4 0.00114 -0.00795 -0.01344
Se5 -0.00041 0.00121 0.00044
Se6 -0.00521 -0.00623 -0.00096
Se7 0.02191 0.17364 0.05139
Se8 0.00078 -0.01081 0.00166
Se9 0.00094 0.00121 0.00179
Se10 -0.00045 0.00258 0.00185
Se11 -0.00027 0.00021 0.00163
Se12 -0.00106 -0.00189 0.00123
Se13 -0.00176 -0.00152 -0.00127
Se14 0.00001 0.00001 0.00059
Se15 -0.00151 0.00160 -0.00020
Se16 -0.00170 -0.00107 0.01380
Se17 0.00041 0.00154 -0.00116
Se18 -0.00062 0.00289 0.00931
Se19 -0.00102 0.00070 -0.00070
Se20 0.00086 -0.00246 0.00115
Se21 -0.00105 -0.00073 -0.00100
Se22 -0.00041 -0.00251 -0.00074
Se23 0.00037 -0.00011 -0.00094
Se24 -0.00104 -0.00070 -0.00081
Se25 -0.00032 0.00189 0.00076
Se26 0.00019 -0.00334 -0.00062
Se27 0.00039 -0.00116 0.00077
Se28 0.00071 0.00213 0.00011
Se29 0.00008 -0.00152 0.00047
Se30 -0.00011 -0.00182 0.00036
Se31 0.00126 -0.00236 0.00232
Se32 0.00103 -0.00081 0.00050
Se33 -0.00012 0.00026 -0.00051
Se34 0.00002 0.00062 0.00086
Se35 0.00145 -0.00057 0.00199
Se36 0.00020 0.00100 0.00165
Pb1 0.00073 -0.00067 -0.00371
Pb2 0.00073 -0.00037 -0.00437
Pb3 0.00111 0.00045 0.00032
Pb4 -0.00020 -0.00010 0.00174

Se7 moved by 0.00049 0.00146 0.01492
Si1 0.00415 0.06029 0.04470
Si2 -0.04659 0.01322 0.13010
Si3 -0.00255 0.00048 0.00249
Si4 -0.00244 0.00089 -0.00081
Si5 -0.00082 -0.00028 -0.00063
Si6 0.00080 -0.00111 -0.00317
Si7 -0.00009 -0.00167 0.00148
Si8 -0.00076 0.00215 0.00044
Si9 -0.00040 -0.00150 0.00047
Si10 0.00038 -0.00026 -0.00040
Si11 -0.00043 -0.00027 -0.00008
Si12 0.00079 -0.00029 -0.00069
Ti1 0.00101 0.00086 -0.00136
Ti2 -0.00114 -0.00035 -0.00358
Ti3 0.00008 -0.00034 0.00127
Ti4 -0.00158 -0.00140 -0.00066
Se1 -0.00021 0.00223 -0.00048
Se2 0.00153 -0.00111 0.00158
Se3 -0.00166 0.00104 0.00204
Se4 -0.00460 0.01090 0.01396
Se5 -0.00035 0.00115 0.00053
Se6 -0.00061 -0.00183 -0.00364
Se7 0.04823 -0.07051 -0.20131
Se8 0.00269 -0.00875 -0.00215
Se9 0.00072 0.00103 0.00192
Se10 -0.00018 0.00021 0.00430
Se11 -0.00019 0.00008 0.00168
Se12 -0.00032 -0.00223 0.00016
Se13 0.00041 0.00008 -0.00008
Se14 0.00071 -0.00066 0.00140
Se15 -0.00118 0.00109 -0.00006
Se16 -0.00140 -0.00307 0.00772
Se17 -0.00007 0.00379 0.00033
Se18 0.00269 -0.00138 0.00454
Se19 -0.00084 0.00105 -0.00077
Se20 0.00094 -0.00204 0.00113
Se21 -0.00106 -0.00071 -0.00101
Se22 -0.00015 -0.00187 -0.00095
Se23 0.00032 0.00009 -0.00089
Se24 -0.00078 -0.00070 -0.00102
Se25 -0.00007 0.00291 0.00042
Se26 0.00018 -0.00026 -0.00131
Se27 0.00028 -0.00096 0.00096
Se28 0.00085 0.00262 0.00031
Se29 0.00022 -0.00114 0.00046
Se30 0.00003 -0.00113 0.00081
Se31 0.00043 -0.00288 0.00082
Se32 0.00102 -0.00051 0.00074
Se33 -0.00008 0.00088 -0.00001
Se34 0.00005 0.00072 0.00068
Se35 0.00097 0.00010 0.00066
Se36 0.00081 0.00140 0.00148
Pb1 0.00013 0.00049 -0.00238
Pb2 -0.00003 -0.00040 -0.00230
Pb3 0.00077 0.00020 -0.00015
Pb4 -0.00063 -0.00033 0.00028

Se7 moved by -0.00049 -0.00146 -0.01492
Si1 -0.00289 -0.06407 -0.04453
Si2 0.04325 -0.01045 -0.12395
Si3 0.00179 -0.00187 0.00008
Si4 0.00241 0.00218 0.00047
Si5 -0.00070 0.00077 0.00154
Si6 0.00021 0.00147 0.00292
Si7 -0.00033 -0.00133 -0.00014
Si8 -0.00034 0.00293 -0.00085
Si9 0.00046 -0.00154 -0.00008
Si10 0.00036 0.00163 -0.00228
Si11 -0.00058 -0.00006 0.00034
Si12 0.00073 -0.00019 -0.00021
Ti1 0.00183 0.00216 0.00162
Ti2 0.00018 0.00100 -0.00016
Ti3 0.00089 -0.00032 0.00247
Ti4 -0.00126 -0.00161 0.00041
Se1 -0.00116 0.00151 -0.00117
Se2 0.00037 -0.00153 0.00057
Se3 0.00096 0.00101 -0.00372
Se4 0.00475 -0.01568 -0.01507
Se5 -0.00036 0.00071 -0.00074
Se6 -0.00066 -0.00011 0.00038
Se7 -0.04386 0.07341 0.19486
Se8 -0.00279 0.00720 0.00014
Se9 0.00128 0.00041 0.00044
Se10 0.00023 0.00280 -0.00600
Se11 -0.00026 -0.00031 0.00055
Se12 -0.00122 -0.00269 -0.00065
Se13 -0.00072 -0.00048 -0.00060
Se14 -0.00034 -0.00070 -0.00080
Se15 -0.00081 0.00001 -0.00120
Se16 0.00092 0.00424 -0.00592
Se17 0.00061 0.00101 -0.00116
Se18 -0.00107 0.00269 -0.00282
Se19 -0.00107 0.00159 -0.00137
Se20 0.00043 -0.00170 0.00052
Se21 -0.00094 -0.00075 -0.00137
Se22 -0.00031 -0.00224 -0.00026
Se23 0.00012 0.00013 -0.00135
Se24 -0.00085 -0.00067 -0.00075
Se25 -0.00028 0.00226 0.00114
Se26 0.00025 -0.00099 -0.00039
Se27 0.00046 -0.00108 0.00064
Se28 0.00069 0.00228 0.00018
Se29 0.00049 -0.00072 -0.00025
Se30 -0.00009 -0.00183 0.00088
Se31 -0.00094 -0.00193 0.00003
Se32 0.00097 -0.00059 0.00051
Se33 -0.00030 0.00048 -0.00060
Se34 0.00002 0.00075 0.00137
Se35 -0.00068 0.00030 -0.00001
Se36 0.00040 0.00044 0.00181
Pb1 0.00053 -0.00025 0.00047
Pb2 -0.00154 -0.00050 0.00200
Pb3 0.00079 0.00071 0.00048
Pb4 -0.00002 0.00008 0.00161

Se8 moved by 0.01500 -0.00003 -0.00002
Si1 0.02498 -0.02757 0.01404
Si2 0.00111 0.00045 -0.00231
Si3 0.09150 0.02823 0.01376
Si4 -0.00025 0.00149 -0.00053
Si5 -0.00068 0.00018 0.00020
Si6 0.00143 -0.00043 -0.00248
Si7 -0.00002 -0.00196 0.00058
Si8 -0.00071 0.00222 -0.00066
Si9 0.00014 -0.00157 0.00065
Si10 0.00030 0.00065 -0.00206
Si11 -0.00050 -0.00016 -0.00002
Si12 0.00066 -0.00033 -0.00041
Ti1 0.00130 0.00140 -0.00041
Ti2 -0.00118 -0.00025 -0.00251
Ti3 0.00049 -0.00034 0.00187
Ti4 -0.00144 -0.00167 -0.00037
Se1 -0.00055 0.00211 -0.00072
Se2 0.00105 -0.00131 0.00126
Se3 -0.00094 0.00119 -0.00125
Se4 0.00117 -0.00104 -0.00188
Se5 -0.00045 0.00106 0.00044
Se6 0.02919 -0.00065 0.00638
Se7 -0.00144 0.00129 0.00349
Se8 -0.16834 -0.00414 -0.03699
Se9 0.00097 0.00084 0.00140
Se10 0.00485 0.00555 0.00189
Se11 -0.00018 -0.00006 0.00128
Se12 -0.00077 -0.00232 -0.00006
Se13 -0.00032 -0.00014 -0.00058
Se14 0.00045 -0.00042 0.00078
Se15 -0.00099 0.00068 -0.00045
Se16 -0.00019 0.00054 0.00147
Se17 0.00036 0.00235 -0.00022
Se18 0.00072 0.00094 0.00115
Se19 -0.00065 0.00185 -0.00152
Se20 0.00072 -0.00182 0.00090
Se21 -0.00092 -0.00080 -0.00112
Se22 -0.00029 -0.00204 -0.00059
Se23 0.00026 0.00028 -0.00129
Se24 -0.00063 -0.00045 -0.00100
Se25 -0.00020 0.00340 0.00105
Se26 0.00016 -0.00059 -0.00095
Se27 0.00033 -0.00104 0.00082
Se28 0.00078 0.00244 0.00013
Se29 0.00035 -0.00097 0.00016
Se30 -0.00001 -0.00144 0.00097
Se31 0.01604 -0.00441 0.00444
Se32 0.00099 -0.00051 0.00064
Se33 -0.00018 0.00067 -0.00023
Se34 0.00001 0.00062 0.00102
Se35 0.00026 0.00015 0.00050
Se36 0.00019 0.00033 0.00112
Pb1 0.00133 -0.00208 -0.00231
Pb2 -0.00072 -0.00056 -0.00051
Pb3 0.00078 0.00017 0.00039
Pb4 -0.00032 -0.00003 0.00064

Se8 moved by -0.01500 0.00003 0.00002
Si1 -0.02379 0.02163 -0.01281
Si2 -0.00072 0.00262 0.00094
Si3 -0.09929 -0.03193 -0.01246
Si4 0.00023 0.00157 0.00013
Si5 -0.00084 0.00031 0.00070
Si6 -0.00047 0.00075 0.00231
Si7 -0.00038 -0.00107 0.00079
Si8 -0.00039 0.00285 0.00026
Si9 -0.00010 -0.00147 -0.00027
Si10 0.00043 0.00069 -0.00062
Si11 -0.00051 -0.00018 0.00029
Si12 0.00086 -0.00015 -0.00049
Ti1 0.00153 0.00161 0.00067
Ti2 0.00023 0.00090 -0.00124
Ti3 0.00046 -0.00030 0.00186
Ti4 -0.00139 -0.00133 0.00012
Se1 -0.00082 0.00164 -0.00093
Se2 0.00084 -0.00133 0.00089
Se3 0.00021 0.00087 -0.00032
Se4 -0.00089 -0.00417 0.00037
Se5 -0.00025 0.00080 -0.00068
Se6 -0.03041 -0.00131 -0.00944
Se7 0.00189 0.00282 -0.00232
Se8 0.17562 0.00585 0.03566
Se9 0.00103 0.00061 0.00097
Se10 -0.00487 -0.00272 -0.00369
Se11 -0.00027 -0.00017 0.00095
Se12 -0.00077 -0.00259 -0.00042
Se13 0.00002 -0.00026 -0.00009
Se14 -0.00011 -0.00090 -0.00018
Se15 -0.00099 0.00041 -0.00080
Se16 -0.00022 0.00070 0.00025
Se17 0.00017 0.00246 -0.00060
Se18 0.00090 0.00042 0.00062
Se19 -0.00127 0.00075 -0.00060
Se20 0.00066 -0.00193 0.00075
Se21 -0.00108 -0.00065 -0.00125
Se22 -0.00017 -0.00206 -0.00062
Se23 0.00019 -0.00005 -0.00096
Se24 -0.00100 -0.00091 -0.00076
Se25 -0.00014 0.00180 0.00050
Se26 0.00026 -0.00064 -0.00078
Se27 0.00040 -0.00099 0.00079
Se28 0.00076 0.00247 0.00036
Se29 0.00036 -0.00089 0.00006
Se30 -0.00004 -0.00152 0.00071
Se31 -0.01682 -0.00021 -0.00387
Se32 0.00099 -0.00060 0.00061
Se33 -0.00020 0.00070 -0.00038
Se34 0.00006 0.00086 0.00103
Se35 0.00003 0.00024 0.00017
Se36 0.00105 0.00150 0.00213
Pb1 -0.00059 0.00233 0.00031
Pb2 -0.00086 -0.00033 0.00020
Pb3 0.00079 0.00073 -0.00007
Pb4 -0.00033 -0.00022 0.00124

Se8 moved by 0.00057 0.01499 -0.00003
Si1 -0.02244 0.06826 -0.04800
Si2 -0.00294 0.00198 0.00416
Si3 0.03726 0.02924 0.00367
Si4 0.00086 0.00150 0.00136
Si5 -0.00079 0.00038 0.00129
Si6 0.00154 0.00121 -0.00487
Si7 0.00002 -0.00181 0.00117
Si8 -0.00104 0.00231 0.00020
Si9 -0.00040 -0.00200 -0.00006
Si10 0.00074 0.00169 -0.00152
Si11 -0.00057 -0.00002 0.00030
Si12 0.00093 -0.00056 -0.00120
Ti1 0.00189 0.00189 0.00067
Ti2 0.00013 0.00185 -0.00158
Ti3 0.00155 -0.00071 0.00299
Ti4 -0.00164 -0.00288 -0.00036
Se1 -0.00097 0.00158 -0.00101
Se2 0.00092 -0.00185 0.00105
Se3 -0.00137 0.00070 0.00151
Se4 -0.00005 -0.00172 -0.00395
Se5 -0.00040 0.00064 0.00049
Se6 0.00706 -0.00435 -0.00009
Se7 -0.00124 0.01211 -0.00818
Se8 -0.01237 -0.12042 0.05029
Se9 0.00122 0.00062 0.00075
Se10 0.00668 0.00559 0.00360
Se11 -0.00027 -0.00038 0.00094
Se12 -0.00085 -0.00253 -0.00107
Se13 0.00010 -0.00011 -0.00008
Se14 0.00224 -0.00366 0.00081
Se15 -0.00093 0.00031 -0.00093
Se16 -0.00025 0.00167 -0.00169
Se17 0.00024 0.00213 -0.00055
Se18 0.00141 0.00067 0.00005
Se19 -0.00060 0.00342 -0.00238
Se20 0.00042 -0.00139 0.00054
Se21 -0.00111 -0.00034 -0.00090
Se22 -0.00016 -0.00194 -0.00064
Se23 0.00004 0.00041 -0.00099
Se24 -0.00070 -0.00058 -0.00081
Se25 0.00048 0.00339 0.00048
Se26 0.00030 -0.00029 -0.00093
Se27 0.00039 -0.00118 0.00041
Se28 0.00074 0.00264 0.00073
Se29 0.00035 -0.00060 -0.00020
Se30 -0.00018 -0.00165 0.00124
Se31 -0.01210 -0.00133 -0.00833
Se32 0.00094 0.00000 0.00100
Se33 -0.00027 0.00055 -0.00035
Se34 -0.00009 0.00084 0.00086
Se35 -0.00042 0.00060 -0.00043
Se36 -0.00027 0.00147 0.00433
Pb1 -0.00325 0.00337 0.00436
Pb2 -0.00112 -0.00077 0.00141
Pb3 0.00066 -0.00022 -0.00081
Pb4 -0.00032 0.00029 0.00127

Se8 moved by -0.00057 -0.01499 0.00003
Si1 0.02521 -0.07498 0.05106
Si2 0.00336 0.00103 -0.00557
Si3 -0.03838 -0.03010 -0.00089
Si4 -0.00089 0.00154 -0.00175
Si5 -0.00073 0.00011 -0.00038
Si6 -0.00054 -0.00088 0.00456
Si7 -0.00042 -0.00120 0.00020
Si8 -0.00007 0.00275 -0.00058
Si9 0.00044 -0.00104 0.00045
Si10 0.00001 -0.00031 -0.00115
Si11 -0.00045 -0.00032 -0.00003
Si12 0.00059 0.00007 0.00028
Ti1 0.00094 0.00113 -0.00041
Ti2 -0.00109 -0.00119 -0.00216
Ti3 -0.00058 0.00006 0.00075
Ti4 -0.00120 -0.00014 0.00010
Se1 -0.00040 0.00217 -0.00064
Se2 0.00098 -0.00080 0.00110
Se3 0.00064 0.00132 -0.00312
Se4 0.00040 -0.00346 0.00246
Se5 -0.00030 0.00121 -0.00069
Se6 -0.00818 0.00249 -0.00322
Se7 0.00177 -0.00834 0.00953
Se8 0.01096 0.12052 -0.05532
Se9 0.00078 0.00083 0.00163
Se10 -0.00671 -0.00269 -0.00534
Se11 -0.00018 0.00014 0.00129
Se12 -0.00070 -0.00238 0.00058
Se13 -0.00040 -0.00028 -0.00059
Se14 -0.00184 0.00227 -0.00019
Se15 -0.00106 0.00079 -0.00032
Se16 -0.00016 -0.00043 0.00343
Se17 0.00029 0.00268 -0.00027
Se18 0.00021 0.00070 0.00172
Se19 -0.00130 -0.00078 0.00024
Se20 0.00096 -0.00236 0.00111
Se21 -0.00089 -0.00111 -0.00147
Se22 -0.00030 -0.00217 -0.00058
Se23 0.00041 -0.00018 -0.00124
Se24 -0.00093 -0.00078 -0.00096
Se25 -0.00080 0.00182 0.00108
Se26 0.00012 -0.00095 -0.00079
Se27 0.00035 -0.00086 0.00119
Se28 0.00080 0.00228 -0.00024
Se29 0.00035 -0.00126 0.00042
Se30 0.00012 -0.00131 0.00046
Se31 0.01159 -0.00358 0.00911
Se32 0.00105 -0.00110 0.00026
Se33 -0.00011 0.00082 -0.00026
Se34 0.00015 0.00064 0.00119
Se35 0.00072 -0.00021 0.00110
Se36 0.00147 0.00037 -0.00101
Pb1 0.00383 -0.00301 -0.00613
Pb2 -0.00045 -0.00013 -0.00172
Pb3 0.00091 0.00113 0.00112
Pb4 -0.00033 -0.00053 0.00062

Se8 moved by 0.00049 0.00146 0.01492
Si1 0.01871 -0.04136 0.04790
Si2 0.00200 0.00895 0.00256
Si3 0.01526 0.00378 0.02085
Si4 -0.00096 0.00215 -0.00165
Si5 -0.00064 -0.00009 -0.00162
Si6 -0.00014 -0.00116 0.00010
Si7 -0.00023 -0.00146 0.00097
Si8 -0.00140 0.00216 0.00051
Si9 0.00027 -0.00132 0.00107
Si10 0.00044 0.00127 -0.00216
Si11 -0.00014 -0.00002 -0.00095
Si12 0.00065 -0.00018 -0.00001
Ti1 0.00070 0.00083 -0.00176
Ti2 -0.00073 -0.00026 -0.00384
Ti3 -0.00113 0.00017 0.00028
Ti4 -0.00093 -0.00013 -0.00017
Se1 0.00001 0.00251 -0.00012
Se2 0.00143 -0.00089 0.00152
Se3 -0.00099 0.00326 0.00313
Se4 0.00024 -0.01496 0.00699
Se5 0.00001 0.00150 0.00042
Se6 -0.00432 -0.00477 -0.00470
Se7 0.00045 0.00030 -0.00109
Se8 -0.04295 0.04203 -0.09943
Se9 0.00050 0.00101 0.00232
Se10 0.00451 0.00454 -0.00060
Se11 -0.00033 0.00010 0.00196
Se12 -0.00065 -0.00245 0.00115
Se13 -0.00046 -0.00021 -0.00080
Se14 -0.00154 0.00189 0.00065
Se15 -0.00087 0.00087 0.00015
Se16 0.00028 -0.00176 0.00171
Se17 0.00055 0.00261 -0.00002
Se18 0.00000 -0.00010 0.00146
Se19 -0.00164 -0.00174 0.00121
Se20 0.00108 -0.00228 0.00115
Se21 -0.00086 -0.00088 -0.00126
Se22 -0.00007 -0.00188 -0.00097
Se23 0.00046 -0.00017 -0.00113
Se24 -0.00075 -0.00068 -0.00126
Se25 0.00016 0.00275 0.00062
Se26 0.00010 -0.00055 -0.00119
Se27 0.00016 -0.00087 0.00144
Se28 0.00076 0.00229 -0.00011
Se29 0.00032 -0.00113 0.00094
Se30 -0.00024 -0.00112 0.00192
Se31 0.01141 -0.00578 0.00411
Se32 0.00097 -0.00090 0.00043
Se33 -0.00004 0.00087 0.00004
Se34 0.00001 0.00058 0.00116
Se35 0.00080 -0.00033 0.00125
Se36 -0.00041 0.00327 0.00636
Pb1 0.00058 0.00007 0.00957
Pb2 -0.00073 -0.00029 -0.00185
Pb3 0.00081 0.00032 0.00096
Pb4 -0.00042 -0.00035 -0.00018

Se8 moved by -0.00049 -0.00146 -0.01492
Si1 -0.01640 0.03442 -0.04669
Si2 -0.00161 -0.00586 -0.00385
Si3 -0.01587 -0.00505 -0.01808
Si4 0.00093 0.00090 0.00128
Si5 -0.00088 0.00057 0.00253
Si6 0.00117 0.00149 -0.00042
Si7 -0.00017 -0.00157 0.00041
Si8 0.00030 0.00293 -0.00090
Si9 -0.00024 -0.00173 -0.00068
Si10 0.00030 0.00011 -0.00051
Si11 -0.00087 -0.00031 0.00122
Si12 0.00087 -0.00030 -0.00090
Ti1 0.00215 0.00219 0.00201
Ti2 -0.00024 0.00090 0.00010
Ti3 0.00211 -0.00083 0.00347
Ti4 -0.00192 -0.00291 -0.00009
Se1 -0.00138 0.00123 -0.00154
Se2 0.00046 -0.00176 0.00063
Se3 0.00028 -0.00130 -0.00482
Se4 0.00012 0.00955 -0.00832
Se5 -0.00072 0.00036 -0.00062
Se6 0.00325 0.00291 0.00153
Se7 0.00001 0.00382 0.00225
Se8 0.04142 -0.04175 0.09686
Se9 0.00150 0.00044 0.00006
Se10 -0.00448 -0.00158 -0.00103
Se11 -0.00011 -0.00033 0.00027
Se12 -0.00090 -0.00246 -0.00164
Se13 0.00017 -0.00019 0.00014
Se14 0.00196 -0.00329 -0.00003
Se15 -0.00111 0.00023 -0.00140
Se16 -0.00068 0.00298 0.00000
Se17 -0.00002 0.00220 -0.00081
Se18 0.00162 0.00146 0.00030
Se19 -0.00025 0.00443 -0.00340
Se20 0.00030 -0.00146 0.00050
Se21 -0.00114 -0.00056 -0.00111
Se22 -0.00039 -0.00222 -0.00024
Se23 -0.00001 0.00040 -0.00110
Se24 -0.00088 -0.00068 -0.00051
Se25 -0.00050 0.00245 0.00092
Se26 0.00032 -0.00069 -0.00053
Se27 0.00057 -0.00117 0.00015
Se28 0.00078 0.00263 0.00060
Se29 0.00038 -0.00073 -0.00073
Se30 0.00018 -0.00184 -0.00023
Se31 -0.01214 0.00101 -0.00329
Se32 0.00102 -0.00020 0.00082
Se33 -0.00034 0.00050 -0.00065
Se34 0.00005 0.00089 0.00088
Se35 -0.00051 0.00072 -0.00058
Se36 0.00159 -0.00132 -0.00296
Pb1 0.00026 0.00029 -0.01220
Pb2 -0.00084 -0.00061 0.00154
Pb3 0.00076 0.00058 -0.00066
Pb4 -0.00023 0.00010 0.00208

Se9 moved by 0.01500 -0.00003 -0.00002
Si1 0.00045 -0.00293 0.00124
Si2 -0.00053 0.00176 0.00040
Si3 -0.00027 -0.00046 0.00200
Si4 0.00132 0.00553 0.00147
Si5 0.12129 0.00131 0.01299
Si6 0.00004 0.00116 0.00037
Si7 -0.00013 -0.00158 0.00079
Si8 -0.00061 0.00258 -0.00017
Si9 0.00004 -0.00156 0.00046
Si10 0.00056 0.00031 -0.00137
Si11 -0.00041 -0.00064 -0.00065
Si12 0.00043 -0.00015 -0.00017
Ti1 0.01181 -0.00346 -0.01262
Ti2 0.00004 0.00031 -0.00124
Ti3 0.00071 -0.00096 0.00194
Ti4 -0.00138 -0.00138 0.00051
Se1 -0.00185 0.00216 0.00093
Se2 0.00068 -0.00321 0.00124
Se3 0.00030 0.00104 -0.00161
Se4 0.00035 -0.00264 -0.00167
Se5 0.00209 0.00141 -0.00279
Se6 -0.00034 -0.00097 -0.00216
Se7 0.00038 0.00211 0.00032
Se8 -0.00006 -0.00052 -0.00154
Se9 -0.18729 -0.00382 0.00528
Se10 0.00005 0.00105 -0.00119
Se11 0.01174 0.00167 0.00387
Se12 0.01620 -0.00384 -0.00467
Se13 -0.00028 -0.00018 -0.00056
Se14 0.00055 -0.00076 0.00053
Se15 0.02288 0.00646 -0.00334
Se16 -0.00075 -0.00035 0.00042
Se17 0.00024 0.00251 -0.00022
Se18 0.00090 0.00023 0.00022
Se19 -0.00091 0.00149 -0.00121
Se20 0.00068 -0.00145 0.00056
Se21 -0.00083 -0.00062 -0.00136
Se22 -0.00020 -0.00201 -0.00068
Se23 0.00015 0.00019 -0.00131
Se24 -0.00081 -0.00063 -0.00098
Se25 -0.00017 0.00257 0.00076
Se26 0.00017 -0.00050 -0.00106
Se27 0.00034 -0.00093 0.00090
Se28 0.00082 0.00237 0.00011
Se29 0.00134 0.00045 -0.00105
Se30 -0.00012 -0.00126 0.00102
Se31 -0.00045 -0.00224 0.00013
Se32 0.00116 -0.00076 0.00063
Se33 -0.00031 0.00112 -0.00007
Se34 0.00011 0.00063 0.00117
Se35 0.00000 -0.00206 0.00086
Se36 0.00063 0.00098 0.00164
Pb1 0.00054 0.00026 -0.00045
Pb2 -0.00180 0.00079 0.00032
Pb3 0.00071 0.00003 0.00069
Pb4 -0.00018 -0.00062 0.00036

Se9 moved by -0.01500 0.00003 0.00002
Si1 0.00068 -0.00213 -0.00085
Si2 0.00092 0.00130 -0.00179
Si3 -0.00047 -0.00091 0.00067
Si4 -0.00129 -0.00242 -0.00186
Si5 -0.11349 -0.00055 -0.01076
Si6 0.00099 -0.00079 -0.00065
Si7 -0.00027 -0.00145 0.00058
Si8 -0.00050 0.00249 -0.00023
Si9 -0.00001 -0.00148 -0.00008
Si10 0.00019 0.00105 -0.00132
Si11 -0.00060 0.00029 0.00091
Si12 0.00108 -0.00033 -0.00074
Ti1 -0.00928 0.00658 0.01343
Ti2 -0.00097 0.00031 -0.00255
Ti3 0.00027 0.00030 0.00181
Ti4 -0.00146 -0.00163 -0.00074
Se1 0.00053 0.00156 -0.00256
Se2 0.00122 0.00057 0.00080
Se3 -0.00105 0.00101 0.00000
Se4 -0.00002 -0.00257 0.00013
Se5 -0.00275 0.00042 0.00251
Se6 -0.00087 -0.00088 -0.00112
Se7 0.00008 0.00199 0.00090
Se8 0.00000 -0.00096 -0.00050
Se9 0.17975 0.00496 -0.00476
Se10 0.00000 0.00190 -0.00049
Se11 -0.01204 -0.00172 -0.00137
Se12 -0.01749 -0.00104 0.00377
Se13 -0.00001 -0.00021 -0.00010
Se14 -0.00016 -0.00060 0.00011
Se15 -0.02483 -0.00560 0.00233
Se16 0.00031 0.00159 0.00135
Se17 0.00029 0.00229 -0.00059
Se18 0.00073 0.00113 0.00154
Se19 -0.00099 0.00116 -0.00094
Se20 0.00070 -0.00230 0.00109
Se21 -0.00117 -0.00083 -0.00102
Se22 -0.00026 -0.00210 -0.00054
Se23 0.00030 0.00004 -0.00093
Se24 -0.00082 -0.00074 -0.00078
Se25 -0.00017 0.00263 0.00079
Se26 0.00024 -0.00075 -0.00066
Se27 0.00040 -0.00110 0.00070
Se28 0.00072 0.00254 0.00039
Se29 -0.00061 -0.00228 0.00123
Se30 0.00006 -0.00170 0.00068
Se31 -0.00008 -0.00257 0.00070
Se32 0.00083 -0.00034 0.00062
Se33 -0.00008 0.00025 -0.00054
Se34 -0.00005 0.00085 0.00088
Se35 0.00038 0.00240 -0.00014
Se36 0.00058 0.00086 0.00165
Pb1 0.00012 -0.00003 -0.00144
Pb2 0.00004 -0.00173 -0.00065
Pb3 0.00085 0.00086 -0.00039
Pb4 -0.00046 0.00037 0.00154

Se9 moved by 0.00057 0.01499 -0.00003
Si1 0.00068 -0.00206 -0.00017
Si2 0.00027 0.00299 -0.00159
Si3 -0.00045 -0.00136 0.00090
Si4 0.00107 0.00571 -0.00096
Si5 -0.00083 0.01598 0.00496
Si6 0.00015 -0.00043 -0.00097
Si7 -0.00022 -0.00147 0.00039
Si8 -0.00056 0.00193 -0.00012
Si9 -0.00001 -0.00108 -0.00005
Si10 0.00017 -0.00028 -0.00104
Si11 -0.00050 -0.00155 -0.00112
Si12 0.00069 -0.00011 -0.00035
Ti1 0.00070 0.01330 0.00554
Ti2 0.00014 0.00453 -0.00485
Ti3 0.00175 -0.00176 0.00246
Ti4 -0.00181 -0.00123 0.00171
Se1 -0.00274 -0.00191 -0.00440
Se2 0.00372 0.00311 0.00987
Se3 -0.00041 0.00068 0.00028
Se4 0.00016 -0.00300 -0.00034
Se5 -0.00200 0.00193 0.00377
Se6 -0.00077 -0.00088 -0.00133
Se7 0.00008 0.00157 0.00096
Se8 0.00008 -0.00084 -0.00076
Se9 -0.01003 -0.05741 -0.01941
Se10 0.00000 0.00208 -0.00022
Se11 0.00828 0.00063 0.00598
Se12 -0.00039 -0.00593 -0.00128
Se13 0.00002 -0.00044 -0.00021
Se14 0.00024 -0.00022 0.00057
Se15 -0.00161 -0.00177 -0.00318
Se16 -0.00008 0.00002 0.00306
Se17 -0.00005 0.00336 -0.00089
Se18 0.00098 0.00010 0.00100
Se19 -0.00105 0.00190 -0.00164
Se20 0.00056 -0.00162 0.00084
Se21 -0.00089 -0.00118 -0.00180
Se22 -0.00024 -0.00204 -0.00059
Se23 -0.00007 0.00027 -0.00155
Se24 -0.00083 -0.00083 -0.00077
Se25 -0.00016 0.00278 0.00084
Se26 0.00023 -0.00078 -0.00064
Se27 0.00066 -0.00014 0.00086
Se28 0.00082 0.00231 0.00019
Se29 0.00259 0.00236 -0.00258
Se30 -0.00001 -0.00093 0.00107
Se31 -0.00022 -0.00220 0.00068
Se32 0.00098 -0.00078 0.00050
Se33 -0.00077 0.00167 -0.00025
Se34 -0.00004 0.00112 0.00083
Se35 0.00441 -0.00410 0.00361
Se36 0.00062 0.00114 0.00161
Pb1 0.00047 -0.00112 -0.00129
Pb2 -0.00450 0.02938 0.00061
Pb3 0.00101 0.00163 -0.00020
Pb4 -0.00031 -0.00302 0.00147

Se9 moved by -0.00057 -0.01499 0.00003
Si1 0.00044 -0.00301 0.00057
Si2 0.00013 0.00004 0.00022
Si3 -0.00029 0.00000 0.00178
Si4 -0.00111 -0.00267 0.00058
Si5 -0.00134 -0.01572 -0.00438
Si6 0.00087 0.00079 0.00072
Si7 -0.00019 -0.00156 0.00098
Si8 -0.00056 0.00314 -0.00027
Si9 0.00004 -0.00197 0.00044
Si10 0.00057 0.00166 -0.00164
Si11 -0.00051 0.00122 0.00139
Si12 0.00083 -0.00038 -0.00056
Ti1 0.00227 -0.01056 -0.00567
Ti2 -0.00117 -0.00378 0.00110
Ti3 -0.00080 0.00110 0.00128
Ti4 -0.00102 -0.00180 -0.00198
Se1 0.00134 0.00564 0.00269
Se2 -0.00181 -0.00562 -0.00752
Se3 -0.00032 0.00134 -0.00187
Se4 0.00018 -0.00220 -0.00122
Se5 0.00133 -0.00006 -0.00402
Se6 -0.00044 -0.00096 -0.00195
Se7 0.00037 0.00253 0.00026
Se8 -0.00015 -0.00064 -0.00129
Se9 0.01312 0.06094 0.02250
Se10 0.00005 0.00088 -0.00147
Se11 -0.00866 -0.00089 -0.00370
Se12 -0.00122 0.00104 0.00080
Se13 -0.00032 0.00005 -0.00046
Se14 0.00015 -0.00115 0.00003
Se15 -0.00040 0.00287 0.00195
Se16 -0.00035 0.00121 -0.00135
Se17 0.00057 0.00147 0.00007
Se18 0.00064 0.00127 0.00077
Se19 -0.00084 0.00075 -0.00050
Se20 0.00081 -0.00212 0.00080
Se21 -0.00112 -0.00027 -0.00056
Se22 -0.00022 -0.00206 -0.00062
Se23 0.00051 -0.00004 -0.00068
Se24 -0.00080 -0.00053 -0.00100
Se25 -0.00018 0.00242 0.00071
Se26 0.00019 -0.00046 -0.00109
Se27 0.00007 -0.00190 0.00074
Se28 0.00072 0.00261 0.00030
Se29 -0.00189 -0.00425 0.00283
Se30 -0.00005 -0.00203 0.00063
Se31 -0.00031 -0.00261 0.00014
Se32 0.00100 -0.00031 0.00075
Se33 0.00039 -0.00030 -0.00035
Se34 0.00010 0.00036 0.00121
Se35 -0.00419 0.00454 -0.00298
Se36 0.00059 0.00070 0.00168
Pb1 0.00017 0.00137 -0.00060
Pb2 0.00255 -0.03210 -0.00111
Pb3 0.00057 -0.00075 0.00052
Pb4 -0.00034 0.00276 0.00041

Se9 moved by 0.00049 0.00146 0.01492
Si1 0.00114 -0.00142 -0.00147
Si2 0.00051 0.00336 -0.00324
Si3 -0.00056 -0.00148 -0.00012
Si4 0.00007 -0.00091 -0.00160
Si5 0.03208 0.00928 0.01749
Si6 0.00113 -0.00129 -0.00173
Si7 -0.00022 -0.00134 0.00027
Si8 -0.00051 0.00233 -0.00038
Si9 -0.00017 -0.00089 -0.00047
Si10 0.00046 0.00030 -0.00172
Si11 -0.00059 -0.00096 -0.00018
Si12 0.00084 -0.00001 -0.00069
Ti1 -0.01544 0.01511 0.05253
Ti2 -0.00169 -0.00250 -0.00130
Ti3 0.00158 -0.00150 0.00281
Ti4 -0.00152 -0.00124 0.00149
Se1 0.00514 0.00373 0.01238
Se2 0.00362 0.00469 0.00622
Se3 -0.00127 0.00188 0.00103
Se4 -0.00037 -0.00317 0.00057
Se5 -0.00351 0.00088 0.00494
Se6 -0.00104 -0.00091 -0.00076
Se7 -0.00022 0.00141 0.00145
Se8 0.00019 -0.00119 0.00016
Se9 0.00041 -0.02681 -0.09997
Se10 -0.00012 0.00248 0.00021
Se11 0.00236 0.00158 0.00038
Se12 -0.01466 -0.00334 0.00829
Se13 0.00032 -0.00063 0.00022
Se14 0.00007 0.00016 0.00069
Se15 -0.00445 -0.00242 -0.00435
Se16 -0.00051 0.00221 0.00577
Se17 -0.00005 0.00242 -0.00035
Se18 0.00081 0.00067 0.00150
Se19 -0.00113 0.00190 -0.00176
Se20 0.00036 -0.00113 0.00026
Se21 -0.00116 -0.00138 -0.00170
Se22 -0.00025 -0.00223 -0.00041
Se23 -0.00008 0.00025 -0.00155
Se24 -0.00085 -0.00093 -0.00056
Se25 -0.00017 0.00268 0.00090
Se26 0.00030 -0.00095 -0.00033
Se27 0.00068 -0.00049 0.00067
Se28 0.00080 0.00234 0.00042
Se29 0.00174 0.00112 -0.00194
Se30 0.00000 -0.00152 0.00086
Se31 0.00007 -0.00246 0.00121
Se32 0.00097 -0.00088 0.00066
Se33 -0.00058 0.00124 -0.00050
Se34 0.00009 0.00105 0.00091
Se35 0.00027 -0.00090 -0.00011
Se36 0.00061 0.00099 0.00165
Pb1 0.00008 -0.00168 -0.00185
Pb2 -0.00613 0.00097 0.00175
Pb3 0.00068 0.00245 -0.00126
Pb4 -0.00012 -0.00093 0.00259

Se9 moved by -0.00049 -0.00146 -0.01492
Si1 -0.00002 -0.00363 0.00183
Si2 -0.00009 -0.00032 0.00183
Si3 -0.00018 0.00011 0.00278
Si4 -0.00010 0.00389 0.00114
Si5 -0.03367 -0.00884 -0.01686
Si6 -0.00010 0.00161 0.00145
Si7 -0.00019 -0.00169 0.00109
Si8 -0.00060 0.00274 -0.00002
Si9 0.00020 -0.00215 0.00085
Si10 0.00029 0.00107 -0.00097
Si11 -0.00042 0.00061 0.00045
Si12 0.00068 -0.00047 -0.00022
Ti1 0.01649 -0.01140 -0.04972
Ti2 0.00071 0.00313 -0.00240
Ti3 -0.00060 0.00083 0.00094
Ti4 -0.00132 -0.00178 -0.00173
Se1 -0.00637 -0.00002 -0.01367
Se2 -0.00170 -0.00716 -0.00396
Se3 0.00052 0.00017 -0.00260
Se4 0.00071 -0.00202 -0.00212
Se5 0.00279 0.00098 -0.00511
Se6 -0.00018 -0.00094 -0.00252
Se7 0.00068 0.00268 -0.00022
Se8 -0.00025 -0.00029 -0.00220
Se9 0.00343 0.02743 0.09966
Se10 0.00018 0.00049 -0.00189
Se11 -0.00288 -0.00175 0.00183
Se12 0.01323 -0.00149 -0.00880
Se13 -0.00061 0.00023 -0.00088
Se14 0.00031 -0.00152 -0.00009
Se15 0.00230 0.00342 0.00309
Se16 0.00012 -0.00103 -0.00414
Se17 0.00057 0.00238 -0.00046
Se18 0.00081 0.00070 0.00029
Se19 -0.00077 0.00076 -0.00040
Se20 0.00102 -0.00261 0.00138
Se21 -0.00085 -0.00008 -0.00068
Se22 -0.00021 -0.00187 -0.00081
Se23 0.00052 -0.00002 -0.00069
Se24 -0.00077 -0.00044 -0.00120
Se25 -0.00017 0.00252 0.00065
Se26 0.00011 -0.00029 -0.00139
Se27 0.00006 -0.00154 0.00093
Se28 0.00074 0.00257 0.00008
Se29 -0.00102 -0.00297 0.00214
Se30 -0.00006 -0.00144 0.00083
Se31 -0.00060 -0.00235 -0.00038
Se32 0.00101 -0.00022 0.00059
Se33 0.00020 0.00013 -0.00011
Se34 -0.00003 0.00043 0.00114
Se35 0.00007 0.00128 0.00081
Se36 0.00060 0.00086 0.00164
Pb1 0.00057 0.00190 -0.00004
Pb2 0.00445 -0.00176 -0.00201
Pb3 0.00088 -0.00153 0.00155
Pb4 -0.00053 0.00069 -0.00067

Se10 moved by 0.01500 -0.00003 -0.00002
Si1 -0.00199 -0.00296 -0.00228
Si2 0.00190 0.00184 -0.00186
Si3 0.01553 0.02777 0.00568
Si4 -0.00040 0.00160 0.00015
Si5 -0.00092 0.00057 0.00074
Si6 0.02579 0.00866 -0.04283
Si7 -0.00027 -0.00196 0.00075
Si8 -0.00070 0.00253 -0.00044
Si9 0.00011 -0.00192 0.00100
Si10 0.00066 0.00073 -0.00141
Si11 -0.00051 -0.00013 0.00015
Si12 0.00086 -0.00030 -0.00070
Ti1 0.00229 0.00198 -0.00030
Ti2 -0.00201 0.00052 0.00218
Ti3 0.00064 -0.00042 0.00189
Ti4 -0.00160 -0.00167 -0.00024
Se1 -0.00078 0.00157 -0.00088
Se2 0.00080 -0.00171 0.00105
Se3 0.01729 -0.00069 -0.01464
Se4 0.00027 -0.00232 -0.00033
Se5 -0.00037 0.00179 0.00328
Se6 0.00121 -0.00442 -0.00676
Se7 0.00619 0.00228 0.00024
Se8 0.00486 0.00581 0.00272
Se9 0.00103 0.00069 0.00103
Se10 -0.06794 -0.03395 0.04589
Se11 0.00040 -0.00005 0.00025
Se12 -0.00070 -0.00259 -0.00040
Se13 0.00002 -0.00091 -0.00081
Se14 0.00147 -0.00152 0.00383
Se15 -0.00097 0.00058 -0.00040
Se16 -0.00019 0.00049 0.00105
Se17 0.00022 0.00251 -0.00041
Se18 0.00113 0.00050 0.00068
Se19 -0.00084 0.00160 -0.00129
Se20 0.00071 -0.00186 0.00085
Se21 -0.00109 -0.00070 -0.00115
Se22 -0.00024 -0.00197 -0.00055
Se23 0.00012 0.00014 -0.00098
Se24 -0.00072 -0.00052 -0.00101
Se25 -0.00027 0.00282 0.00080
Se26 0.00009 -0.00051 -0.00096
Se27 0.00036 -0.00098 0.00078
Se28 0.00077 0.00283 0.00024
Se29 0.00033 -0.00091 0.00010
Se30 -0.00008 -0.00148 0.00092
Se31 -0.00217 -0.00495 0.00117
Se32 0.00108 -0.00053 0.00070
Se33 -0.00018 0.00066 -0.00030
Se34 0.00005 0.00059 0.00082
Se35 0.00017 0.00032 0.00016
Se36 0.00054 0.00089 0.00172
Pb1 -0.00128 -0.00042 -0.00088
Pb2 -0.00061 -0.00036 -0.00012
Pb3 0.00035 0.00067 0.00001
Pb4 -0.00040 -0.00026 0.00106

Se10 moved by -0.01500 0.00003 0.00002
Si1 0.00313 -0.00205 0.00272
Si2 -0.00152 0.00117 0.00055
Si3 -0.01686 -0.02946 -0.00301
Si4 0.00038 0.00144 -0.00053
Si5 -0.00061 -0.00008 0.00018
Si6 -0.02540 -0.00832 0.04194
Si7 -0.00013 -0.00107 0.00062
Si8 -0.00041 0.00254 0.00005
Si9 -0.00007 -0.00111 -0.00062
Si10 0.00008 0.00063 -0.00127
Si11 -0.00051 -0.00020 0.00011
Si12 0.00066 -0.00019 -0.00021
Ti1 0.00054 0.00104 0.00058
Ti2 0.00108 0.00010 -0.00594
Ti3 0.00032 -0.00024 0.00185
Ti4 -0.00124 -0.00134 -0.00002
Se1 -0.00061 0.00217 -0.00076
Se2 0.00110 -0.00092 0.00110
Se3 -0.01788 0.00269 0.01272
Se4 0.00008 -0.00287 -0.00123
Se5 -0.00034 0.00004 -0.00355
Se6 -0.00240 0.00264 0.00355
Se7 -0.00574 0.00174 0.00110
Se8 -0.00487 -0.00720 -0.00471
Se9 0.00098 0.00075 0.00133
Se10 0.06896 0.03724 -0.04696
Se11 -0.00084 -0.00018 0.00197
Se12 -0.00085 -0.00233 -0.00010
Se13 -0.00032 0.00050 0.00014
Se14 -0.00109 0.00017 -0.00318
Se15 -0.00102 0.00051 -0.00086
Se16 -0.00023 0.00076 0.00066
Se17 0.00031 0.00230 -0.00041
Se18 0.00049 0.00087 0.00107
Se19 -0.00106 0.00104 -0.00086
Se20 0.00067 -0.00189 0.00081
Se21 -0.00091 -0.00075 -0.00122
Se22 -0.00021 -0.00214 -0.00066
Se23 0.00033 0.00008 -0.00126
Se24 -0.00091 -0.00085 -0.00076
Se25 -0.00007 0.00238 0.00075
Se26 0.00032 -0.00074 -0.00076
Se27 0.00038 -0.00105 0.00082
Se28 0.00077 0.00208 0.00025
Se29 0.00038 -0.00096 0.00011
Se30 0.00002 -0.00147 0.00077
Se31 0.00166 0.00008 -0.00035
Se32 0.00090 -0.00058 0.00055
Se33 -0.00020 0.00071 -0.00031
Se34 0.00002 0.00089 0.00123
Se35 0.00012 0.00007 0.00050
Se36 0.00067 0.00095 0.00156
Pb1 0.00193 0.00066 -0.00102
Pb2 -0.00097 -0.00054 -0.00018
Pb3 0.00123 0.00026 0.00029
Pb4 -0.00025 0.00001 0.00083

Se10 moved by 0.00057 0.01499 -0.00003
Si1 -0.00080 0.00120 -0.00162
Si2 0.00045 0.00233 -0.00100
Si3 0.02661 0.12177 0.03063
Si4 0.00012 0.00153 -0.00100
Si5 -0.00039 0.00068 -0.00040
Si6 0.01215 0.01999 -0.02324
Si7 -0.00029 -0.00244 0.00069
Si8 -0.00057 0.00272 -0.00087
Si9 0.00020 -0.00162 0.00055
Si10 0.00033 0.00096 -0.00205
Si11 -0.00049 -0.00017 -0.00015
Si12 0.00087 -0.00054 -0.00015
Ti1 0.00350 0.00187 -0.00355
Ti2 -0.00190 0.00358 -0.00299
Ti3 0.00054 -0.00021 0.00252
Ti4 -0.00117 -0.00197 0.00038
Se1 -0.00029 0.00179 -0.00062
Se2 0.00121 -0.00196 0.00167
Se3 -0.00188 -0.00252 -0.00014
Se4 0.00006 -0.00354 -0.00050
Se5 -0.00288 0.00293 0.01378
Se6 0.00027 -0.00198 0.00052
Se7 -0.00002 0.00098 -0.00062
Se8 0.00434 0.00353 0.00170
Se9 0.00058 0.00134 0.00213
Se10 -0.03956 -0.16593 -0.01836
Se11 -0.00004 -0.00062 0.00165
Se12 -0.00091 -0.00240 0.00045
Se13 -0.00183 0.00358 -0.00130
Se14 -0.00009 -0.00355 -0.00489
Se15 -0.00097 0.00105 0.00092
Se16 -0.00004 0.00043 0.00105
Se17 0.00047 0.00223 -0.00010
Se18 0.00062 0.00067 0.00084
Se19 -0.00090 0.00159 -0.00119
Se20 0.00051 -0.00170 0.00054
Se21 -0.00078 -0.00018 -0.00129
Se22 -0.00029 -0.00170 -0.00029
Se23 0.00016 0.00032 -0.00150
Se24 -0.00072 -0.00049 -0.00093
Se25 -0.00017 0.00252 0.00073
Se26 0.00013 -0.00032 -0.00111
Se27 0.00032 -0.00130 0.00060
Se28 0.00062 0.00343 0.00045
Se29 0.00040 -0.00085 -0.00004
Se30 -0.00003 -0.00149 0.00113
Se31 -0.00134 0.01104 -0.00151
Se32 0.00080 -0.00028 0.00040
Se33 -0.00017 0.00065 -0.00020
Se34 0.00007 0.00056 0.00139
Se35 0.00032 0.00018 0.00093
Se36 0.00046 0.00075 0.00200
Pb1 0.00284 0.00354 0.00323
Pb2 -0.00065 -0.00123 -0.00069
Pb3 0.00049 -0.00134 0.00107
Pb4 -0.00029 0.00056 0.00033

Se10 moved by -0.00057 -0.01499 0.00003
Si1 0.00190 -0.00625 0.00202
Si2 -0.00005 0.00072 -0.00038
Si3 -0.02546 -0.11568 -0.02480
Si4 -0.00015 0.00151 0.00060
Si5 -0.00113 -0.00020 0.00130
Si6 -0.01131 -0.01992 0.02359
Si7 -0.00011 -0.00060 0.00068
Si8 -0.00054 0.00235 0.00047
Si9 -0.00016 -0.00148 -0.00016
Si10 0.00041 0.00041 -0.00063
Si11 -0.00053 -0.00017 0.00041
Si12 0.00065 0.00004 -0.00075
Ti1 -0.00067 0.00114 0.00380
Ti2 0.00093 -0.00295 -0.00081
Ti3 0.00043 -0.00044 0.00123
Ti4 -0.00166 -0.00105 -0.00062
Se1 -0.00108 0.00195 -0.00102
Se2 0.00070 -0.00068 0.00047
Se3 0.00110 0.00457 -0.00131
Se4 0.00028 -0.00165 -0.00104
Se5 0.00217 -0.00109 -0.01413
Se6 -0.00149 0.00018 -0.00373
Se7 0.00051 0.00313 0.00180
Se8 -0.00430 -0.00493 -0.00369
Se9 0.00142 0.00011 0.00025
Se10 0.03782 0.16131 0.01283
Se11 -0.00041 0.00039 0.00060
Se12 -0.00063 -0.00250 -0.00094
Se13 0.00158 -0.00407 0.00063
Se14 0.00044 0.00214 0.00552
Se15 -0.00102 0.00005 -0.00216
Se16 -0.00038 0.00081 0.00068
Se17 0.00007 0.00258 -0.00072
Se18 0.00101 0.00070 0.00094
Se19 -0.00100 0.00105 -0.00096
Se20 0.00087 -0.00204 0.00111
Se21 -0.00122 -0.00127 -0.00109
Se22 -0.00017 -0.00240 -0.00093
Se23 0.00029 -0.00009 -0.00074
Se24 -0.00090 -0.00087 -0.00084
Se25 -0.00017 0.00267 0.00081
Se26 0.00029 -0.00092 -0.00061
Se27 0.00042 -0.00074 0.00100
Se28 0.00092 0.00145 0.00004
Se29 0.00031 -0.00101 0.00025
Se30 -0.00002 -0.00147 0.00056
Se31 0.00081 -0.01545 0.00227
Se32 0.00118 -0.00082 0.00085
Se33 -0.00021 0.00072 -0.00041
Se34 -0.00001 0.00091 0.00066
Se35 -0.00003 0.00021 -0.00025
Se36 0.00075 0.00108 0.00128
Pb1 -0.00221 -0.00322 -0.00509
Pb2 -0.00093 0.00032 0.00038
Pb3 0.00107 0.00224 -0.00076
Pb4 -0.00037 -0.00080 0.00155

Se10 moved by 0.00049 0.00146 0.01492
Si1 0.00501 0.00111 -0.00196
Si2 0.00009 0.00353 -0.00262
Si3 0.00416 0.03075 0.02554
Si4 -0.00046 0.00145 -0.00220
Si5 -0.00075 -0.00037 -0.00134
Si6 -0.03867 -0.01053 0.10973
Si7 -0.00041 -0.00260 0.00085
Si8 -0.00070 0.00186 -0.00021
Si9 0.00029 -0.00206 0.00148
Si10 -0.00033 0.00067 -0.00252
Si11 -0.00059 -0.00001 -0.00075
Si12 0.00072 -0.00043 -0.00008
Ti1 0.00175 0.00082 -0.00251
Ti2 -0.00363 -0.00289 -0.00469
Ti3 0.00039 0.00011 0.00185
Ti4 -0.00112 -0.00152 -0.00007
Se1 0.00011 0.00254 -0.00056
Se2 0.00215 -0.00130 0.00141
Se3 -0.00295 0.00096 0.00689
Se4 -0.00041 -0.00428 -0.00025
Se5 -0.00147 0.00317 0.00595
Se6 -0.00501 0.00876 0.01306
Se7 -0.00009 -0.00072 0.00591
Se8 0.00332 0.00421 -0.00096
Se9 0.00062 0.00142 0.00227
Se10 0.03849 -0.03390 -0.17731
Se11 0.00012 0.00056 0.00247
Se12 -0.00082 -0.00190 0.00113
Se13 -0.00099 0.00113 -0.00184
Se14 0.00211 -0.00507 0.01220
Se15 -0.00113 0.00124 0.00058
Se16 -0.00007 -0.00025 0.00227
Se17 0.00076 0.00225 0.00030
Se18 -0.00017 0.00011 0.00310
Se19 -0.00080 0.00130 -0.00119
Se20 0.00066 -0.00196 0.00087
Se21 -0.00081 -0.00046 -0.00120
Se22 -0.00013 -0.00154 -0.00066
Se23 0.00032 0.00028 -0.00133
Se24 -0.00062 -0.00035 -0.00129
Se25 -0.00011 0.00277 0.00082
Se26 0.00003 0.00000 -0.00136
Se27 0.00005 -0.00117 0.00099
Se28 0.00073 0.00289 0.00003
Se29 0.00038 -0.00102 0.00032
Se30 0.00004 -0.00120 0.00161
Se31 -0.00102 -0.00194 -0.00408
Se32 0.00092 -0.00040 0.00041
Se33 -0.00018 0.00043 0.00008
Se34 0.00017 0.00110 0.00208
Se35 0.00059 -0.00022 0.00139
Se36 0.00058 0.00072 0.00207
Pb1 -0.00074 0.00320 0.00479
Pb2 -0.00061 -0.00103 -0.00168
Pb3 0.00053 -0.00057 0.00098
Pb4 -0.00026 0.00036 -0.00077

Se10 moved by -0.00049 -0.00146 -0.01492
Si1 -0.00398 -0.00620 0.00239
Si2 0.00030 -0.00053 0.00128
Si3 -0.00456 -0.03076 -0.02278
Si4 0.00043 0.00160 0.00185
Si5 -0.00078 0.00085 0.00227
Si6 0.04295 0.01117 -0.11737
Si7 0.00001 -0.00041 0.00052
Si8 -0.00041 0.00321 -0.00018
Si9 -0.00026 -0.00096 -0.00110
Si10 0.00108 0.00070 -0.00014
Si11 -0.00042 -0.00032 0.00103
Si12 0.00080 -0.00005 -0.00084
Ti1 0.00109 0.00220 0.00280
Ti2 0.00272 0.00358 0.00094
Ti3 0.00058 -0.00077 0.00188
Ti4 -0.00172 -0.00150 -0.00019
Se1 -0.00150 0.00119 -0.00109
Se2 -0.00026 -0.00133 0.00071
Se3 0.00233 0.00110 -0.00860
Se4 0.00075 -0.00091 -0.00130
Se5 0.00080 -0.00142 -0.00645
Se6 0.00376 -0.01044 -0.01602
Se7 0.00056 0.00481 -0.00469
Se8 -0.00337 -0.00567 -0.00111
Se9 0.00139 0.00002 0.00009
Se10 -0.04203 0.03516 0.18326
Se11 -0.00057 -0.00078 -0.00023
Se12 -0.00072 -0.00302 -0.00164
Se13 0.00069 -0.00151 0.00119
Se14 -0.00177 0.00385 -0.01191
Se15 -0.00086 -0.00016 -0.00185
Se16 -0.00035 0.00149 -0.00056
Se17 -0.00024 0.00257 -0.00113
Se18 0.00180 0.00124 -0.00131
Se19 -0.00110 0.00135 -0.00096
Se20 0.00072 -0.00178 0.00078
Se21 -0.00119 -0.00099 -0.00117
Se22 -0.00033 -0.00257 -0.00055
Se23 0.00013 -0.00005 -0.00090
Se24 -0.00101 -0.00102 -0.00048
Se25 -0.00023 0.00242 0.00073
Se26 0.00039 -0.00125 -0.00036
Se27 0.00069 -0.00086 0.00061
Se28 0.00082 0.00202 0.00046
Se29 0.00033 -0.00084 -0.00011
Se30 -0.00010 -0.00176 0.00007
Se31 0.00049 -0.00302 0.00495
Se32 0.00107 -0.00070 0.00085
Se33 -0.00020 0.00094 -0.00069
Se34 -0.00011 0.00037 -0.00005
Se35 -0.00030 0.00061 -0.00073
Se36 0.00063 0.00112 0.00120
Pb1 0.00135 -0.00300 -0.00677
Pb2 -0.00096 0.00014 0.00140
Pb3 0.00105 0.00150 -0.00069
Pb4 -0.00039 -0.00062 0.00269

Se11 moved by 0.01500 -0.00003 -0.00002
Si1 0.00069 -0.00261 0.00030
Si2 -0.00034 0.00144 -0.00079
Si3 -0.00055 -0.00079 0.00128
Si4 0.00044 0.00299 -0.00069
Si5 0.01908 0.03085 0.01478
Si6 -0.00137 -0.00098 -0.00125
Si7 -0.00011 -0.00125 0.00051
Si8 -0.00061 0.00283 -0.00044
Si9 -0.00002 -0.00110 0.00007
Si10 0.00062 0.00137 -0.00215
Si11 -0.00006 0.00010 -0.00005
Si12 0.00079 0.00000 -0.00041
Ti1 0.01374 -0.02288 0.00303
Ti2 0.00369 0.00074 -0.00850
Ti3 0.00064 0.00016 0.00281
Ti4 -0.00120 -0.00134 0.00036
Se1 0.00968 0.00313 0.00507
Se2 0.03513 0.00921 0.00364
Se3 0.00311 -0.00091 -0.00337
Se4 0.00018 -0.00255 -0.00081
Se5 0.00174 0.00154 0.00393
Se6 -0.00064 -0.00087 -0.00158
Se7 0.00027 0.00210 0.00063
Se8 0.00001 -0.00079 -0.00113
Se9 0.01287 0.00865 0.00260
Se10 0.00065 0.00164 -0.00054
Se11 -0.10067 -0.01860 -0.01835
Se12 -0.00148 -0.00551 -0.00183
Se13 0.00009 -0.00047 -0.00018
Se14 0.00034 -0.00029 0.00261
Se15 0.00086 -0.00287 0.00077
Se16 -0.00034 0.00056 0.00118
Se17 0.00147 0.00422 -0.00212
Se18 0.00117 0.00024 0.00015
Se19 -0.00102 0.00127 -0.00123
Se20 0.00042 -0.00207 0.00051
Se21 -0.00108 -0.00101 -0.00146
Se22 -0.00027 -0.00219 -0.00049
Se23 0.00020 -0.00007 -0.00135
Se24 -0.00088 -0.00080 -0.00077
Se25 -0.00020 0.00246 0.00090
Se26 0.00023 -0.00082 -0.00067
Se27 -0.00001 -0.00217 0.00032
Se28 0.00077 0.00231 0.00021
Se29 0.00045 -0.00085 -0.00028
Se30 -0.00013 -0.00154 0.00095
Se31 -0.00025 -0.00227 0.00056
Se32 0.00099 -0.00074 0.00057
Se33 0.00058 0.00015 -0.00095
Se34 0.00006 0.00055 0.00127
Se35 0.00013 -0.00009 0.00052
Se36 0.00066 0.00097 0.00148
Pb1 0.00063 0.00024 -0.00106
Pb2 -0.00176 -0.00247 0.00013
Pb3 0.00083 0.00135 -0.00053
Pb4 -0.00020 -0.00021 0.00181

Se11 moved by -0.01500 0.00003 0.00002
Si1 0.00043 -0.00245 0.00009
Si2 0.00077 0.00159 -0.00057
Si3 -0.00019 -0.00057 0.00140
Si4 -0.00050 0.00001 0.00032
Si5 -0.02018 -0.03071 -0.01399
Si6 0.00237 0.00133 0.00096
Si7 -0.00029 -0.00179 0.00086
Si8 -0.00050 0.00225 0.00004
Si9 0.00005 -0.00196 0.00031
Si10 0.00011 0.00003 -0.00055
Si11 -0.00096 -0.00044 0.00032
Si12 0.00074 -0.00049 -0.00050
Ti1 -0.01008 0.02457 -0.00224
Ti2 -0.00480 -0.00043 0.00556
Ti3 0.00032 -0.00081 0.00092
Ti4 -0.00164 -0.00168 -0.00062
Se1 -0.01081 0.00070 -0.00661
Se2 -0.03333 -0.01144 -0.00118
Se3 -0.00387 0.00293 0.00171
Se4 0.00016 -0.00265 -0.00074
Se5 -0.00244 0.00039 -0.00417
Se6 -0.00057 -0.00098 -0.00171
Se7 0.00019 0.00201 0.00058
Se8 -0.00007 -0.00070 -0.00091
Se9 -0.01094 -0.00738 -0.00032
Se10 -0.00059 0.00131 -0.00115
Se11 0.09921 0.01973 0.01906
Se12 -0.00003 0.00070 0.00136
Se13 -0.00039 0.00008 -0.00049
Se14 0.00001 -0.00109 -0.00197
Se15 -0.00288 0.00402 -0.00198
Se16 -0.00008 0.00068 0.00054
Se17 -0.00097 0.00054 0.00131
Se18 0.00045 0.00113 0.00163
Se19 -0.00088 0.00138 -0.00092
Se20 0.00096 -0.00168 0.00114
Se21 -0.00092 -0.00044 -0.00091
Se22 -0.00019 -0.00191 -0.00072
Se23 0.00025 0.00030 -0.00088
Se24 -0.00075 -0.00056 -0.00100
Se25 -0.00014 0.00273 0.00065
Se26 0.00018 -0.00041 -0.00105
Se27 0.00076 0.00016 0.00129
Se28 0.00077 0.00260 0.00028
Se29 0.00026 -0.00100 0.00050
Se30 0.00007 -0.00142 0.00074
Se31 -0.00027 -0.00254 0.00027
Se32 0.00099 -0.00035 0.00069
Se33 -0.00097 0.00123 0.00034
Se34 0.00000 0.00093 0.00077
Se35 0.00017 0.00050 0.00014
Se36 0.00055 0.00086 0.00181
Pb1 0.00003 0.00000 -0.00084
Pb2 0.00021 0.00160 -0.00043
Pb3 0.00074 -0.00045 0.00082
Pb4 -0.00048 0.00004 0.00004

Se11 moved by 0.00057 0.01499 -0.00003
Si1 0.00069 -0.00199 -0.00019
Si2 0.00025 0.00223 -0.00112
Si3 -0.00041 -0.00049 0.00069
Si4 0.00033 0.00129 -0.00048
Si5 0.03069 0.10785 0.05125
Si6 0.00026 0.00247 -0.00084
Si7 -0.00027 -0.00193 0.00075
Si8 -0.00066 0.00203 -0.00008
Si9 0.00004 -0.00177 0.00024
Si10 0.00083 -0.00012 -0.00143
Si11 -0.00107 -0.00072 -0.00028
Si12 0.00084 -0.00068 -0.00045
Ti1 -0.01462 0.02853 0.00163
Ti2 0.00652 0.00566 -0.01494
Ti3 0.00077 -0.00130 0.00150
Ti4 -0.00159 -0.00211 0.00002
Se1 -0.00359 0.00393 -0.00697
Se2 0.00446 -0.00389 0.00534
Se3 -0.00005 0.00261 -0.00095
Se4 0.00006 -0.00284 -0.00048
Se5 0.00039 0.00151 -0.00447
Se6 -0.00074 -0.00102 -0.00147
Se7 0.00019 0.00173 0.00083
Se8 0.00003 -0.00100 -0.00080
Se9 0.00318 0.00177 0.00280
Se10 0.00012 0.00097 -0.00012
Se11 -0.02309 -0.17239 -0.03891
Se12 -0.00006 -0.00213 0.00116
Se13 -0.00045 -0.00014 -0.00049
Se14 0.00138 0.00329 0.00849
Se15 -0.00972 0.02247 0.00161
Se16 -0.00018 0.00019 0.00145
Se17 0.00111 0.00380 -0.00385
Se18 0.00057 0.00064 0.00097
Se19 -0.00087 0.00181 -0.00124
Se20 0.00074 -0.00143 0.00089
Se21 -0.00093 -0.00058 -0.00108
Se22 -0.00019 -0.00184 -0.00065
Se23 0.00004 0.00043 -0.00112
Se24 -0.00077 -0.00062 -0.00095
Se25 -0.00009 0.00283 0.00068
Se26 0.00020 -0.00040 -0.00103
Se27 0.00090 0.00016 0.00129
Se28 0.00077 0.00257 0.00017
Se29 0.00062 0.00002 0.00047
Se30 0.00000 -0.00128 0.00100
Se31 -0.00006 -0.00217 0.00115
Se32 0.00085 -0.00023 0.00073
Se33 -0.00113 0.00196 0.00003
Se34 0.00020 0.00102 0.00071
Se35 0.00010 -0.00012 0.00045
Se36 0.00067 0.00125 0.00120
Pb1 0.00121 -0.00044 -0.00130
Pb2 0.00123 -0.00159 -0.00296
Pb3 0.00104 0.00035 0.00050
Pb4 -0.00075 -0.00016 0.00063

Se11 moved by -0.00057 -0.01499 0.00003
Si1 0.00043 -0.00308 0.00059
Si2 0.00016 0.00080 -0.00025
Si3 -0.00033 -0.00086 0.00199
Si4 -0.00036 0.00174 0.00010
Si5 -0.03450 -0.11263 -0.05465
Si6 0.00071 -0.00208 0.00057
Si7 -0.00014 -0.00111 0.00062
Si8 -0.00045 0.00304 -0.00032
Si9 0.00000 -0.00128 0.00015
Si10 -0.00009 0.00149 -0.00125
Si11 0.00005 0.00038 0.00055
Si12 0.00068 0.00019 -0.00046
Ti1 0.01843 -0.02581 -0.00103
Ti2 -0.00740 -0.00454 0.01102
Ti3 0.00019 0.00064 0.00222
Ti4 -0.00125 -0.00090 -0.00028
Se1 0.00210 -0.00034 0.00536
Se2 -0.00255 0.00106 -0.00319
Se3 -0.00063 -0.00062 -0.00072
Se4 0.00028 -0.00236 -0.00107
Se5 -0.00110 0.00037 0.00420
Se6 -0.00047 -0.00083 -0.00182
Se7 0.00027 0.00237 0.00038
Se8 -0.00009 -0.00048 -0.00126
Se9 -0.00111 -0.00021 -0.00042
Se10 -0.00006 0.00197 -0.00157
Se11 0.02372 0.17814 0.04534
Se12 -0.00150 -0.00280 -0.00166
Se13 0.00016 -0.00024 -0.00018
Se14 -0.00098 -0.00463 -0.00775
Se15 0.00789 -0.02201 -0.00293
Se16 -0.00024 0.00106 0.00027
Se17 -0.00058 0.00097 0.00297
Se18 0.00106 0.00072 0.00079
Se19 -0.00102 0.00082 -0.00090
Se20 0.00065 -0.00232 0.00076
Se21 -0.00108 -0.00086 -0.00130
Se22 -0.00027 -0.00227 -0.00057
Se23 0.00040 -0.00019 -0.00111
Se24 -0.00086 -0.00074 -0.00082
Se25 -0.00025 0.00237 0.00087
Se26 0.00021 -0.00084 -0.00069
Se27 -0.00015 -0.00217 0.00032
Se28 0.00078 0.00234 0.00033
Se29 0.00009 -0.00187 -0.00026
Se30 -0.00005 -0.00168 0.00070
Se31 -0.00047 -0.00264 -0.00033
Se32 0.00114 -0.00087 0.00052
Se33 0.00074 -0.00056 -0.00062
Se34 -0.00014 0.00046 0.00133
Se35 0.00020 0.00051 0.00022
Se36 0.00054 0.00059 0.00208
Pb1 -0.00055 0.00071 -0.00058
Pb2 -0.00283 0.00064 0.00268
Pb3 0.00051 0.00053 -0.00019
Pb4 0.00011 -0.00008 0.00123

Se11 moved by 0.00049 0.00146 0.01492
Si1 0.00082 -0.00153 -0.00129
Si2 0.00199 0.00291 -0.00207
Si3 -0.00039 -0.00163 -0.00011
Si4 -0.00206 -0.00492 -0.00023
Si5 0.01391 0.05657 0.04512
Si6 0.00262 -0.00082 -0.00013
Si7 -0.00028 -0.00114 0.00028
Si8 -0.00030 0.00274 -0.00047
Si9 -0.00013 -0.00092 -0.00042
Si10 -0.00066 0.00089 -0.00152
Si11 -0.00030 -0.00037 0.00047
Si12 0.00094 -0.00022 -0.00068
Ti1 0.01306 -0.00181 0.01227
Ti2 -0.00928 -0.00939 0.01602
Ti3 0.00104 -0.00057 0.00321
Ti4 -0.00127 -0.00172 0.00083
Se1 -0.00242 -0.00060 0.00203
Se2 0.00202 0.00026 0.00009
Se3 -0.00347 0.00575 0.00389
Se4 -0.00014 -0.00316 -0.00010
Se5 0.00227 -0.00384 0.00888
Se6 -0.00092 -0.00095 -0.00096
Se7 -0.00013 0.00152 0.00126
Se8 0.00014 -0.00094 -0.00015
Se9 0.00416 0.00575 0.00014
Se10 -0.00080 0.00199 0.00056
Se11 -0.02329 -0.05742 -0.10670
Se12 0.00335 0.01075 0.00656
Se13 0.00030 -0.00062 0.00024
Se14 0.00224 0.00502 0.00788
Se15 -0.00076 0.00300 -0.00414
Se16 0.00029 0.00093 0.00166
Se17 -0.00183 -0.00061 0.00303
Se18 -0.00042 0.00199 0.00339
Se19 -0.00111 0.00170 -0.00166
Se20 0.00034 -0.00169 0.00032
Se21 -0.00119 -0.00115 -0.00157
Se22 -0.00031 -0.00222 -0.00036
Se23 -0.00003 0.00014 -0.00147
Se24 -0.00083 -0.00096 -0.00053
Se25 -0.00022 0.00249 0.00093
Se26 0.00031 -0.00102 -0.00035
Se27 0.00029 -0.00184 0.00025
Se28 0.00075 0.00234 0.00034
Se29 0.00056 -0.00032 -0.00045
Se30 0.00011 -0.00184 0.00068
Se31 0.00002 -0.00235 0.00103
Se32 0.00100 -0.00061 0.00067
Se33 0.00015 0.00065 -0.00085
Se34 -0.00011 0.00089 0.00098
Se35 -0.00020 0.00125 -0.00008
Se36 0.00050 0.00059 0.00230
Pb1 -0.00005 -0.00163 -0.00106
Pb2 -0.00093 -0.00305 0.00040
Pb3 0.00099 0.00204 -0.00080
Pb4 -0.00035 -0.00032 0.00246

Se11 moved by -0.00049 -0.00146 -0.01492
Si1 0.00029 -0.00355 0.00169
Si2 -0.00160 0.00011 0.00071
Si3 -0.00035 0.00025 0.00280
Si4 0.00206 0.00804 -0.00019
Si5 -0.01644 -0.05897 -0.04526
Si6 -0.00157 0.00113 -0.00008
Si7 -0.00013 -0.00189 0.00109
Si8 -0.00081 0.00234 0.00007
Si9 0.00016 -0.00212 0.00081
Si10 0.00141 0.00051 -0.00117
Si11 -0.00071 0.00003 -0.00021
Si12 0.00058 -0.00026 -0.00022
Ti1 -0.01004 0.00476 -0.01211
Ti2 0.00726 0.00988 -0.01827
Ti3 -0.00007 -0.00008 0.00054
Ti4 -0.00156 -0.00129 -0.00108
Se1 0.00090 0.00432 -0.00374
Se2 0.00001 -0.00296 0.00196
Se3 0.00271 -0.00365 -0.00540
Se4 0.00048 -0.00203 -0.00145
Se5 -0.00293 0.00554 -0.00892
Se6 -0.00029 -0.00089 -0.00233
Se7 0.00060 0.00259 -0.00004
Se8 -0.00020 -0.00053 -0.00190
Se9 -0.00217 -0.00433 0.00228
Se10 0.00085 0.00096 -0.00225
Se11 0.02462 0.06058 0.10857
Se12 -0.00496 -0.01599 -0.00732
Se13 -0.00060 0.00022 -0.00091
Se14 -0.00179 -0.00626 -0.00712
Se15 -0.00127 -0.00185 0.00294
Se16 -0.00071 0.00030 0.00007
Se17 0.00244 0.00547 -0.00390
Se18 0.00206 -0.00065 -0.00168
Se19 -0.00079 0.00094 -0.00049
Se20 0.00104 -0.00206 0.00133
Se21 -0.00082 -0.00031 -0.00080
Se22 -0.00015 -0.00189 -0.00086
Se23 0.00048 0.00009 -0.00077
Se24 -0.00080 -0.00041 -0.00124
Se25 -0.00012 0.00270 0.00062
Se26 0.00010 -0.00023 -0.00137
Se27 0.00045 -0.00019 0.00135
Se28 0.00079 0.00257 0.00015
Se29 0.00014 -0.00153 0.00067
Se30 -0.00017 -0.00112 0.00101
Se31 -0.00056 -0.00247 -0.00023
Se32 0.00098 -0.00049 0.00058
Se33 -0.00053 0.00072 0.00025
Se34 0.00018 0.00058 0.00108
Se35 0.00050 -0.00088 0.00076
Se36 0.00072 0.00125 0.00099
Pb1 0.00067 0.00189 -0.00080
Pb2 -0.00065 0.00216 -0.00073
Pb3 0.00059 -0.00114 0.00112
Pb4 -0.00029 0.00009 -0.00058

Se12 moved by 0.01500 -0.00003 -0.00002
Si1 0.00159 -0.00239 -0.00070
Si2 -0.00265 0.00186 -0.00298
Si3 -0.00065 -0.00066 0.00151
Si4 0.01976 0.03254 0.00981
Si5 0.02414 0.01213 -0.03811
Si6 0.00031 0.00052 0.00007
Si7 -0.00012 -0.00157 0.00068
Si8 -0.00054 0.00249 -0.00015
Si9 -0.00010 -0.00143 0.00008
Si10 0.00019 0.00090 -0.00176
Si11 -0.00055 -0.00010 0.00011
Si12 0.00066 -0.00017 -0.00044
Ti1 0.00022 0.00179 0.00427
Ti2 0.00092 0.00085 -0.00256
Ti3 0.00052 -0.00032 0.00186
Ti4 -0.00134 -0.00145 -0.00006
Se1 -0.00107 0.00155 -0.00097
Se2 0.00059 -0.00184 0.00095
Se3 -0.00038 0.00104 -0.00092
Se4 0.00310 -0.00247 -0.00099
Se5 0.00018 0.00107 -0.00084
Se6 -0.00040 -0.00107 -0.00168
Se7 0.00031 0.00235 0.00104
Se8 -0.00003 -0.00081 -0.00089
Se9 0.01776 0.00047 -0.01321
Se10 0.00010 0.00133 -0.00089
Se11 -0.00094 0.00066 0.00522
Se12 -0.06796 -0.04680 0.03552
Se13 -0.00014 -0.00032 -0.00047
Se14 0.00025 -0.00060 0.00067
Se15 0.00076 -0.00034 0.00315
Se16 0.00473 0.00622 0.00496
Se17 0.00086 0.00329 0.00034
Se18 0.00241 -0.00229 -0.00467
Se19 -0.00095 0.00131 -0.00106
Se20 0.00064 -0.00183 0.00077
Se21 -0.00095 -0.00068 -0.00116
Se22 -0.00010 -0.00199 -0.00054
Se23 0.00022 0.00011 -0.00114
Se24 -0.00088 -0.00076 -0.00088
Se25 -0.00015 0.00260 0.00081
Se26 0.00021 -0.00053 -0.00079
Se27 0.00036 -0.00103 0.00081
Se28 0.00079 0.00241 0.00033
Se29 0.00047 -0.00080 0.00005
Se30 -0.00003 -0.00163 0.00082
Se31 -0.00027 -0.00229 0.00033
Se32 0.00102 -0.00063 0.00058
Se33 -0.00026 0.00072 -0.00034
Se34 0.00004 0.00071 0.00102
Se35 -0.00210 -0.00268 0.00111
Se36 0.00057 0.00085 0.00169
Pb1 0.00051 0.00016 -0.00093
Pb2 -0.00254 -0.00061 -0.00045
Pb3 0.00086 0.00029 0.00023
Pb4 0.00005 -0.00012 0.00082

Se12 moved by -0.01500 0.00003 0.00002
Si1 -0.00046 -0.00267 0.00105
Si2 0.00303 0.00112 0.00158
Si3 -0.00010 -0.00071 0.00116
Si4 -0.01915 -0.02934 -0.01023
Si5 -0.02504 -0.01169 0.03949
Si6 0.00071 -0.00018 -0.00035
Si7 -0.00028 -0.00146 0.00069
Si8 -0.00058 0.00258 -0.00025
Si9 0.00013 -0.00161 0.00031
Si10 0.00056 0.00046 -0.00092
Si11 -0.00046 -0.00024 0.00016
Si12 0.00086 -0.00032 -0.00047
Ti1 0.00260 0.00126 -0.00399
Ti2 -0.00188 -0.00019 -0.00121
Ti3 0.00045 -0.00034 0.00188
Ti4 -0.00150 -0.00157 -0.00019
Se1 -0.00030 0.00219 -0.00068
Se2 0.00132 -0.00080 0.00119
Se3 -0.00036 0.00100 -0.00068
Se4 -0.00275 -0.00268 -0.00061
Se5 -0.00089 0.00079 0.00064
Se6 -0.00080 -0.00078 -0.00159
Se7 0.00014 0.00176 0.00019
Se8 -0.00003 -0.00067 -0.00115
Se9 -0.01591 0.00097 0.01589
Se10 -0.00005 0.00163 -0.00080
Se11 0.00048 -0.00086 -0.00295
Se12 0.06540 0.04179 -0.03652
Se13 -0.00015 -0.00007 -0.00020
Se14 0.00013 -0.00077 -0.00006
Se15 -0.00275 0.00142 -0.00445
Se16 -0.00519 -0.00506 -0.00331
Se17 -0.00032 0.00154 -0.00115
Se18 -0.00081 0.00360 0.00636
Se19 -0.00095 0.00133 -0.00109
Se20 0.00074 -0.00191 0.00088
Se21 -0.00105 -0.00077 -0.00121
Se22 -0.00036 -0.00211 -0.00067
Se23 0.00023 0.00012 -0.00110
Se24 -0.00075 -0.00061 -0.00089
Se25 -0.00019 0.00259 0.00074
Se26 0.00020 -0.00071 -0.00093
Se27 0.00038 -0.00100 0.00079
Se28 0.00076 0.00250 0.00016
Se29 0.00024 -0.00106 0.00017
Se30 -0.00003 -0.00132 0.00088
Se31 -0.00026 -0.00252 0.00050
Se32 0.00096 -0.00046 0.00067
Se33 -0.00012 0.00066 -0.00027
Se34 0.00003 0.00077 0.00103
Se35 0.00238 0.00312 -0.00044
Se36 0.00064 0.00100 0.00160
Pb1 0.00014 0.00008 -0.00096
Pb2 0.00097 -0.00029 0.00014
Pb3 0.00072 0.00061 0.00008
Pb4 -0.00070 -0.00012 0.00108

Se12 moved by 0.00057 0.01499 -0.00003
Si1 0.00049 -0.00185 -0.00001
Si2 -0.00154 0.00461 -0.00174
Si3 -0.00028 -0.00079 0.00085
Si4 0.02623 0.11008 0.03500
Si5 0.01411 0.02559 -0.03217
Si6 0.00073 0.00079 -0.00073
Si7 -0.00015 -0.00142 0.00010
Si8 -0.00035 0.00177 -0.00021
Si9 -0.00002 -0.00114 -0.00038
Si10 -0.00017 0.00016 -0.00188
Si11 -0.00062 -0.00050 0.00110
Si12 0.00091 -0.00026 -0.00066
Ti1 0.00083 0.00442 0.00002
Ti2 0.00211 0.00083 -0.00495
Ti3 0.00071 -0.00085 0.00223
Ti4 -0.00145 -0.00172 0.00022
Se1 -0.00059 0.00135 -0.00045
Se2 0.00114 -0.00121 0.00105
Se3 -0.00079 0.00161 -0.00006
Se4 0.00010 -0.00365 -0.00147
Se5 -0.00044 0.00041 0.00036
Se6 -0.00067 -0.00094 -0.00155
Se7 0.00020 0.00149 0.00091
Se8 0.00010 -0.00082 -0.00102
Se9 0.00026 -0.00270 0.00000
Se10 -0.00010 0.00153 -0.00029
Se11 -0.00332 0.00039 0.01480
Se12 -0.04705 -0.15526 -0.01378
Se13 0.00003 -0.00048 -0.00011
Se14 0.00026 -0.00014 0.00190
Se15 -0.00127 -0.00119 -0.00639
Se16 0.00262 0.00300 0.00329
Se17 0.00113 0.00481 -0.00004
Se18 0.00236 -0.00180 0.00080
Se19 -0.00103 0.00166 -0.00136
Se20 0.00055 -0.00148 0.00058
Se21 -0.00109 -0.00087 -0.00128
Se22 -0.00036 -0.00171 -0.00046
Se23 0.00008 0.00024 -0.00124
Se24 -0.00093 -0.00101 -0.00080
Se25 -0.00022 0.00276 0.00097
Se26 0.00026 -0.00075 -0.00048
Se27 0.00065 -0.00062 0.00065
Se28 0.00073 0.00244 0.00043
Se29 0.00026 -0.00092 -0.00019
Se30 0.00034 -0.00051 0.00117
Se31 -0.00015 -0.00227 0.00091
Se32 0.00087 -0.00051 0.00057
Se33 -0.00043 0.00095 -0.00056
Se34 0.00001 0.00092 0.00084
Se35 0.00036 0.01373 0.00021
Se36 0.00070 0.00108 0.00177
Pb1 0.00057 -0.00071 -0.00123
Pb2 0.00211 0.00198 0.00355
Pb3 0.00081 0.00103 -0.00034
Pb4 0.00038 -0.00153 0.00155

Se12 moved by -0.00057 -0.01499 0.00003
Si1 0.00062 -0.00323 0.00042
Si2 0.00196 -0.00159 0.00038
Si3 -0.00046 -0.00057 0.00184
Si4 -0.02832 -0.11300 -0.03899
Si5 -0.01559 -0.02469 0.03273
Si6 0.00029 -0.00045 0.00048
Si7 -0.00025 -0.00161 0.00128
Si8 -0.00076 0.00331 -0.00018
Si9 0.00006 -0.00191 0.00077
Si10 0.00091 0.00124 -0.00082
Si11 -0.00040 0.00017 -0.00085
Si12 0.00062 -0.00023 -0.00024
Ti1 0.00202 -0.00137 0.00029
Ti2 -0.00307 -0.00017 0.00122
Ti3 0.00025 0.00019 0.00151
Ti4 -0.00138 -0.00130 -0.00047
Se1 -0.00079 0.00239 -0.00120
Se2 0.00075 -0.00144 0.00109
Se3 0.00006 0.00042 -0.00154
Se4 0.00021 -0.00156 -0.00007
Se5 -0.00026 0.00145 -0.00059
Se6 -0.00053 -0.00091 -0.00175
Se7 0.00026 0.00260 0.00030
Se8 -0.00017 -0.00066 -0.00105
Se9 0.00177 0.00417 0.00224
Se10 0.00015 0.00143 -0.00141
Se11 0.00290 -0.00062 -0.01246
Se12 0.04749 0.15636 0.01734
Se13 -0.00034 0.00009 -0.00057
Se14 0.00012 -0.00123 -0.00130
Se15 -0.00070 0.00233 0.00513
Se16 -0.00313 -0.00183 -0.00164
Se17 -0.00056 0.00005 -0.00075
Se18 -0.00071 0.00313 0.00093
Se19 -0.00087 0.00099 -0.00079
Se20 0.00083 -0.00227 0.00107
Se21 -0.00091 -0.00058 -0.00109
Se22 -0.00010 -0.00238 -0.00075
Se23 0.00037 -0.00001 -0.00100
Se24 -0.00070 -0.00035 -0.00097
Se25 -0.00012 0.00243 0.00058
Se26 0.00015 -0.00048 -0.00124
Se27 0.00008 -0.00143 0.00096
Se28 0.00081 0.00248 0.00005
Se29 0.00045 -0.00094 0.00041
Se30 -0.00040 -0.00244 0.00052
Se31 -0.00039 -0.00254 -0.00009
Se32 0.00111 -0.00059 0.00068
Se33 0.00004 0.00042 -0.00004
Se34 0.00005 0.00056 0.00121
Se35 -0.00008 -0.01377 0.00048
Se36 0.00051 0.00076 0.00152
Pb1 0.00008 0.00097 -0.00065
Pb2 -0.00367 -0.00295 -0.00390
Pb3 0.00076 -0.00014 0.00065
Pb4 -0.00101 0.00128 0.00033

Se12 moved by 0.00049 0.00146 0.01492
Si1 0.00068 -0.00040 -0.00182
Si2 0.00466 0.00533 -0.00298
Si3 -0.00078 -0.00076 -0.00062
Si4 0.00862 0.03999 0.03234
Si5 -0.03822 -0.01969 0.10742
Si6 0.00064 -0.00036 -0.00201
Si7 -0.00050 -0.00185 0.00061
Si8 -0.00062 0.00179 0.00009
Si9 -0.00023 -0.00207 -0.00055
Si10 0.00071 0.00023 -0.00049
Si11 -0.00052 -0.00035 0.00087
Si12 0.00052 0.00009 -0.00117
Ti1 -0.00175 -0.00162 -0.00313
Ti2 0.00027 -0.00049 -0.00491
Ti3 0.00057 -0.00052 0.00178
Ti4 -0.00153 -0.00128 -0.00031
Se1 0.00061 0.00210 -0.00034
Se2 0.00184 -0.00028 0.00115
Se3 -0.00096 0.00179 0.00037
Se4 -0.00073 -0.00487 0.00337
Se5 -0.00031 0.00139 0.00142
Se6 -0.00139 -0.00123 -0.00024
Se7 -0.00040 0.00055 0.00122
Se8 0.00016 -0.00158 0.00046
Se9 -0.00285 -0.00050 0.00947
Se10 -0.00013 0.00218 0.00054
Se11 -0.00214 0.00149 0.00957
Se12 0.03006 -0.03434 -0.18278
Se13 0.00029 0.00009 0.00071
Se14 0.00020 0.00003 0.00185
Se15 0.00068 -0.00415 0.00865
Se16 0.00286 0.00543 0.00181
Se17 0.00084 0.00409 -0.00089
Se18 -0.00258 0.00838 0.01586
Se19 -0.00096 0.00135 -0.00102
Se20 0.00067 -0.00179 0.00077
Se21 -0.00115 -0.00078 -0.00102
Se22 -0.00013 -0.00188 -0.00054
Se23 0.00018 0.00005 -0.00102
Se24 -0.00061 -0.00082 -0.00070
Se25 -0.00001 0.00301 0.00073
Se26 0.00037 -0.00073 -0.00045
Se27 0.00057 -0.00064 0.00074
Se28 0.00085 0.00264 0.00097
Se29 0.00019 -0.00065 -0.00028
Se30 0.00000 -0.00118 0.00065
Se31 0.00026 -0.00268 0.00159
Se32 0.00127 -0.00082 0.00117
Se33 -0.00030 0.00080 -0.00047
Se34 -0.00008 0.00125 0.00061
Se35 -0.00016 0.00178 -0.00442
Se36 0.00069 0.00112 0.00128
Pb1 0.00063 -0.00065 -0.00245
Pb2 -0.00138 0.00247 0.00626
Pb3 0.00067 0.00074 -0.00153
Pb4 -0.00014 -0.00120 0.00184

Se12 moved by -0.00049 -0.00146 -0.01492
Si1 0.00045 -0.00465 0.00219
Si2 -0.00415 -0.00228 0.00157
Si3 0.00004 -0.00061 0.00328
Si4 -0.00924 -0.03914 -0.03323
Si5 0.03386 0.01900 -0.09962
Si6 0.00038 0.00069 0.00172
Si7 0.00008 -0.00119 0.00076
Si8 -0.00050 0.00327 -0.00048
Si9 0.00027 -0.00098 0.00091
Si10 0.00005 0.00112 -0.00217
Si11 -0.00049 0.00001 -0.00059
Si12 0.00100 -0.00057 0.00026
Ti1 0.00453 0.00459 0.00338
Ti2 -0.00123 0.00114 0.00114
Ti3 0.00039 -0.00013 0.00197
Ti4 -0.00131 -0.00173 0.00005
Se1 -0.00198 0.00163 -0.00129
Se2 0.00007 -0.00234 0.00100
Se3 0.00022 0.00026 -0.00195
Se4 0.00107 -0.00032 -0.00494
Se5 -0.00039 0.00046 -0.00164
Se6 0.00017 -0.00061 -0.00305
Se7 0.00085 0.00355 0.00000
Se8 -0.00022 0.00009 -0.00249
Se9 0.00471 0.00190 -0.00701
Se10 0.00018 0.00078 -0.00222
Se11 0.00166 -0.00161 -0.00701
Se12 -0.02817 0.03281 0.17560
Se13 -0.00058 -0.00048 -0.00136
Se14 0.00018 -0.00139 -0.00123
Se15 -0.00262 0.00510 -0.00964
Se16 -0.00330 -0.00421 -0.00007
Se17 -0.00031 0.00075 0.00005
Se18 0.00423 -0.00714 -0.01445
Se19 -0.00094 0.00130 -0.00112
Se20 0.00070 -0.00195 0.00088
Se21 -0.00086 -0.00067 -0.00136
Se22 -0.00033 -0.00221 -0.00067
Se23 0.00027 0.00018 -0.00121
Se24 -0.00101 -0.00053 -0.00106
Se25 -0.00032 0.00219 0.00082
Se26 0.00005 -0.00051 -0.00127
Se27 0.00017 -0.00139 0.00086
Se28 0.00069 0.00227 -0.00046
Se29 0.00051 -0.00120 0.00049
Se30 -0.00006 -0.00177 0.00105
Se31 -0.00078 -0.00213 -0.00075
Se32 0.00072 -0.00028 0.00009
Se33 -0.00009 0.00057 -0.00015
Se34 0.00015 0.00024 0.00144
Se35 0.00045 -0.00125 0.00505
Se36 0.00052 0.00072 0.00200
Pb1 0.00002 0.00089 0.00055
Pb2 -0.00015 -0.00333 -0.00646
Pb3 0.00090 0.00017 0.00181
Pb4 -0.00051 0.00093 0.00006

Se13 moved by 0.01500 -0.00003 -0.00002
Si1 0.00102 -0.00346 0.00052
Si2 0.00035 0.00151 -0.00125
Si3 -0.00025 -0.00062 0.00217
Si4 -0.00026 0.00137 -0.00093
Si5 -0.00060 0.00011 -0.00022
Si6 0.00012 0.00031 0.00057
Si7 0.00117 0.00414 -0.00267
Si8 0.00001 0.00387 -0.00103
Si9 0.01985 -0.02017 0.01296
Si10 0.00008 0.00077 -0.00213
Si11 -0.00044 -0.00035 -0.00054
Si12 -0.00010 0.00057 0.00156
Ti1 0.00017 0.00218 -0.00080
Ti2 0.00033 0.00240 -0.00177
Ti3 0.00003 -0.00041 0.00146
Ti4 -0.00139 -0.00224 -0.00135
Se1 0.00068 -0.00107 0.00198
Se2 0.00087 -0.00207 0.00144
Se3 -0.00026 0.00074 -0.00094
Se4 0.00000 -0.00237 -0.00053
Se5 -0.00002 0.00018 0.00039
Se6 -0.00029 -0.00056 -0.00187
Se7 0.00049 0.00364 0.00102
Se8 -0.00020 -0.00049 -0.00136
Se9 0.00087 0.00089 0.00163
Se10 0.00020 -0.00023 -0.00152
Se11 0.00002 -0.00043 0.00158
Se12 -0.00077 -0.00227 0.00017
Se13 -0.07006 0.01849 -0.04921
Se14 0.00011 -0.00114 0.00009
Se15 -0.00096 0.00083 -0.00038
Se16 -0.00014 0.00054 0.00114
Se17 0.00056 0.00224 0.00006
Se18 0.00065 0.00053 0.00107
Se19 -0.00065 0.00159 -0.00072
Se20 0.00081 -0.00179 0.00085
Se21 -0.00118 0.00359 -0.00149
Se22 -0.00040 -0.00336 0.00037
Se23 0.00021 0.00006 -0.00146
Se24 0.00165 0.00003 -0.00197
Se25 -0.00059 0.00108 0.00178
Se26 0.01558 -0.01496 0.01168
Se27 0.00016 -0.00106 0.00115
Se28 -0.00147 0.00280 0.00000
Se29 0.00038 -0.00078 0.00041
Se30 0.00000 -0.00131 0.00128
Se31 -0.00055 -0.00268 -0.00002
Se32 0.00125 0.00051 0.00209
Se33 -0.00015 0.00076 -0.00008
Se34 0.00015 0.00017 0.00174
Se35 0.00036 0.00018 0.00070
Se36 0.00033 0.00084 0.00207
Pb1 0.00038 0.00033 -0.00034
Pb2 -0.00081 -0.00071 -0.00087
Pb3 0.03297 0.00718 0.02141
Pb4 -0.00027 0.00007 0.00010

Se13 moved by -0.01500 0.00003 0.00002
Si1 0.00010 -0.00161 -0.00012
Si2 0.00008 0.00153 -0.00012
Si3 -0.00050 -0.00077 0.00050
Si4 0.00022 0.00168 0.00056
Si5 -0.00092 0.00038 0.00114
Si6 0.00089 -0.00001 -0.00085
Si7 -0.00167 -0.00722 0.00404
Si8 -0.00112 0.00119 0.00063
Si9 -0.02010 0.01719 -0.01260
Si10 0.00066 0.00059 -0.00054
Si11 -0.00057 0.00001 0.00081
Si12 0.00164 -0.00103 -0.00258
Ti1 0.00266 0.00084 0.00108
Ti2 -0.00127 -0.00179 -0.00197
Ti3 0.00093 -0.00024 0.00227
Ti4 -0.00145 -0.00077 0.00109
Se1 -0.00206 0.00484 -0.00365
Se2 0.00103 -0.00056 0.00069
Se3 -0.00049 0.00130 -0.00065
Se4 0.00034 -0.00282 -0.00101
Se5 -0.00070 0.00172 -0.00067
Se6 -0.00092 -0.00128 -0.00141
Se7 -0.00001 0.00049 0.00021
Se8 0.00014 -0.00099 -0.00069
Se9 0.00114 0.00055 0.00073
Se10 -0.00013 0.00321 -0.00015
Se11 -0.00047 0.00020 0.00064
Se12 -0.00078 -0.00264 -0.00067
Se13 0.07164 -0.01842 0.04976
Se14 0.00027 -0.00022 0.00052
Se15 -0.00102 0.00026 -0.00088
Se16 -0.00028 0.00070 0.00057
Se17 -0.00003 0.00258 -0.00089
Se18 0.00098 0.00084 0.00068
Se19 -0.00124 0.00106 -0.00142
Se20 0.00057 -0.00196 0.00081
Se21 -0.00082 -0.00503 -0.00087
Se22 -0.00005 -0.00075 -0.00156
Se23 0.00025 0.00016 -0.00076
Se24 -0.00318 -0.00127 0.00010
Se25 0.00025 0.00409 -0.00022
Se26 -0.01505 0.01349 -0.01315
Se27 0.00058 -0.00097 0.00046
Se28 0.00299 0.00224 0.00051
Se29 0.00032 -0.00108 -0.00019
Se30 -0.00005 -0.00166 0.00041
Se31 0.00002 -0.00211 0.00084
Se32 0.00081 -0.00165 -0.00084
Se33 -0.00023 0.00061 -0.00053
Se34 -0.00008 0.00131 0.00031
Se35 -0.00007 0.00022 -0.00005
Se36 0.00088 0.00101 0.00121
Pb1 0.00027 -0.00010 -0.00156
Pb2 -0.00076 -0.00018 0.00058
Pb3 -0.03326 -0.00684 -0.02236
Pb4 -0.00038 -0.00032 0.00179

Se13 moved by 0.00057 0.01499 -0.00003
Si1 0.00094 -0.00354 0.00051
Si2 -0.00004 0.00176 -0.00131
Si3 -0.00053 -0.00122 0.00107
Si4 0.00045 0.00244 -0.00064
Si5 -0.00086 0.00062 0.00057
Si6 0.00054 -0.00019 -0.00061
Si7 -0.00371 -0.00401 0.00089
Si8 -0.00056 0.00129 0.00059
Si9 -0.02289 0.12356 -0.06585
Si10 0.00038 0.00030 -0.00042
Si11 -0.00078 -0.00008 0.00083
Si12 0.00418 0.00015 -0.00815
Ti1 0.00130 0.00176 0.00129
Ti2 0.00044 -0.00010 -0.00143
Ti3 0.00116 -0.00062 0.00196
Ti4 -0.00244 -0.00172 0.00060
Se1 -0.00047 0.00209 -0.00049
Se2 0.00060 -0.00098 0.00051
Se3 -0.00018 0.00173 -0.00079
Se4 0.00003 -0.00242 -0.00049
Se5 -0.00241 0.00181 -0.00311
Se6 -0.00026 -0.00051 -0.00153
Se7 0.00075 0.00340 0.00077
Se8 0.00002 -0.00065 -0.00106
Se9 0.00101 0.00048 0.00079
Se10 -0.00068 0.00530 0.00010
Se11 -0.00049 -0.00007 0.00071
Se12 -0.00090 -0.00273 0.00009
Se13 0.01442 -0.15994 0.07103
Se14 0.00000 -0.00026 0.00043
Se15 -0.00097 0.00030 -0.00071
Se16 -0.00023 0.00052 0.00098
Se17 0.00002 0.00277 -0.00085
Se18 0.00035 0.00004 0.00122
Se19 -0.00123 0.00130 -0.00155
Se20 0.00077 -0.00195 0.00097
Se21 -0.00324 -0.00477 -0.00181
Se22 0.00031 -0.00134 -0.00076
Se23 -0.00007 -0.00019 -0.00003
Se24 0.00025 0.00245 -0.00549
Se25 0.00002 0.00270 0.00036
Se26 -0.00202 0.00200 -0.00474
Se27 0.00056 -0.00078 0.00059
Se28 -0.00216 0.01608 0.00051
Se29 0.00034 -0.00088 0.00015
Se30 0.00010 -0.00150 0.00044
Se31 0.00010 -0.00082 0.00028
Se32 0.00295 -0.00019 0.00551
Se33 -0.00025 0.00076 -0.00037
Se34 -0.00001 0.00112 0.00049
Se35 0.00014 -0.00014 0.00034
Se36 0.00086 0.00120 0.00112
Pb1 0.00022 -0.00072 -0.00141
Pb2 -0.00068 0.00004 -0.00001
Pb3 0.01516 0.01492 0.00629
Pb4 -0.00031 -0.00058 0.00160

Se13 moved by -0.00057 -0.01499 0.00003
Si1 0.00018 -0.00153 -0.00011
Si2 0.00044 0.00128 -0.00006
Si3 -0.00021 -0.00011 0.00161
Si4 -0.00048 0.00061 0.00026
Si5 -0.00066 -0.00013 0.00033
Si6 0.00048 0.00053 0.00031
Si7 0.00333 0.00095 0.00048
Si8 -0.00056 0.00378 -0.00099
Si9 0.02488 -0.13293 0.07132
Si10 0.00036 0.00107 -0.00226
Si11 -0.00024 -0.00026 -0.00057
Si12 -0.00269 -0.00073 0.00733
Ti1 0.00151 0.00128 -0.00103
Ti2 -0.00137 0.00077 -0.00229
Ti3 -0.00020 -0.00004 0.00178
Ti4 -0.00041 -0.00133 -0.00087
Se1 -0.00089 0.00161 -0.00112
Se2 0.00129 -0.00167 0.00162
Se3 -0.00055 0.00033 -0.00082
Se4 0.00030 -0.00277 -0.00106
Se5 0.00168 0.00008 0.00280
Se6 -0.00095 -0.00133 -0.00176
Se7 -0.00027 0.00072 0.00046
Se8 -0.00009 -0.00083 -0.00099
Se9 0.00099 0.00097 0.00158
Se10 0.00069 -0.00227 -0.00180
Se11 0.00004 -0.00016 0.00152
Se12 -0.00065 -0.00218 -0.00057
Se13 -0.01674 0.16594 -0.07692
Se14 0.00038 -0.00112 0.00018
Se15 -0.00101 0.00079 -0.00054
Se16 -0.00019 0.00072 0.00074
Se17 0.00051 0.00204 0.00003
Se18 0.00127 0.00132 0.00055
Se19 -0.00066 0.00136 -0.00060
Se20 0.00061 -0.00179 0.00068
Se21 0.00125 0.00338 -0.00057
Se22 -0.00078 -0.00275 -0.00045
Se23 0.00052 0.00043 -0.00222
Se24 -0.00186 -0.00382 0.00379
Se25 -0.00035 0.00250 0.00119
Se26 0.00250 -0.00317 0.00308
Se27 0.00018 -0.00125 0.00102
Se28 0.00374 -0.01165 -0.00001
Se29 0.00037 -0.00098 0.00007
Se30 -0.00015 -0.00146 0.00125
Se31 -0.00063 -0.00398 0.00054
Se32 -0.00094 -0.00082 -0.00426
Se33 -0.00013 0.00061 -0.00024
Se34 0.00008 0.00036 0.00157
Se35 0.00016 0.00053 0.00034
Se36 0.00035 0.00065 0.00216
Pb1 0.00043 0.00096 -0.00047
Pb2 -0.00089 -0.00094 -0.00030
Pb3 -0.01365 -0.01387 -0.00600
Pb4 -0.00034 0.00033 0.00028

Se13 moved by 0.00049 0.00146 0.01492
Si1 0.00066 -0.00323 0.00077
Si2 -0.00065 0.00097 -0.00049
Si3 0.00035 -0.00015 0.00299
Si4 0.00011 0.00188 -0.00128
Si5 -0.00052 0.00036 -0.00057
Si6 0.00046 -0.00019 -0.00015
Si7 0.00693 0.00392 -0.00067
Si8 -0.00024 0.00498 -0.00118
Si9 0.01529 -0.05521 0.04880
Si10 0.00015 0.00088 -0.00281
Si11 -0.00038 -0.00093 -0.00141
Si12 -0.00015 -0.00322 0.00248
Ti1 0.00041 0.00202 -0.00092
Ti2 0.00010 0.00139 -0.00190
Ti3 -0.00037 -0.00087 0.00073
Ti4 -0.00376 -0.00481 -0.00160
Se1 0.00022 -0.00004 0.00075
Se2 0.00102 -0.00178 0.00136
Se3 -0.00029 0.00102 -0.00079
Se4 0.00032 -0.00220 -0.00093
Se5 0.00070 0.00011 0.00208
Se6 -0.00034 -0.00069 -0.00222
Se7 0.00100 0.00312 0.00078
Se8 -0.00027 -0.00046 -0.00152
Se9 0.00077 0.00084 0.00170
Se10 -0.00050 0.00085 -0.00217
Se11 -0.00009 -0.00028 0.00168
Se12 -0.00092 -0.00224 0.00082
Se13 -0.04971 0.06088 -0.08594
Se14 0.00013 -0.00084 0.00020
Se15 -0.00094 0.00082 -0.00029
Se16 -0.00007 0.00050 0.00112
Se17 0.00071 0.00206 0.00045
Se18 0.00050 0.00041 0.00272
Se19 -0.00008 0.00261 -0.00048
Se20 0.00129 -0.00166 0.00119
Se21 -0.00073 0.00226 -0.00204
Se22 -0.00123 -0.00364 -0.00007
Se23 0.00038 0.00019 -0.00145
Se24 -0.00214 -0.01064 0.00632
Se25 -0.00113 0.00070 0.00152
Se26 0.00476 -0.01009 0.00327
Se27 0.00002 -0.00075 0.00157
Se28 0.00118 0.00369 -0.00449
Se29 0.00041 -0.00022 0.00090
Se30 -0.00018 -0.00088 0.00182
Se31 -0.00045 -0.00294 -0.00004
Se32 0.00387 0.00693 0.00913
Se33 -0.00006 0.00097 0.00029
Se34 0.00020 -0.00001 0.00198
Se35 0.00053 0.00015 0.00098
Se36 0.00032 0.00032 0.00255
Pb1 0.00022 -0.00008 -0.00026
Pb2 -0.00089 -0.00046 -0.00148
Pb3 0.02338 0.00402 0.01650
Pb4 -0.00030 -0.00031 -0.00031

Se13 moved by -0.00049 -0.00146 -0.01492
Si1 0.00046 -0.00182 -0.00037
Si2 0.00106 0.00206 -0.00087
Si3 -0.00110 -0.00124 -0.00031
Si4 -0.00014 0.00118 0.00091
Si5 -0.00100 0.00012 0.00147
Si6 0.00056 0.00053 -0.00008
Si7 -0.00726 -0.00698 0.00206
Si8 -0.00087 0.00009 0.00078
Si9 -0.01482 0.05038 -0.04811
Si10 0.00059 0.00050 0.00013
Si11 -0.00063 0.00060 0.00168
Si12 0.00169 0.00271 -0.00344
Ti1 0.00242 0.00100 0.00116
Ti2 -0.00108 -0.00072 -0.00184
Ti3 0.00134 0.00021 0.00301
Ti4 0.00096 0.00185 0.00134
Se1 -0.00159 0.00377 -0.00239
Se2 0.00088 -0.00087 0.00079
Se3 -0.00045 0.00101 -0.00082
Se4 0.00002 -0.00300 -0.00062
Se5 -0.00142 0.00178 -0.00238
Se6 -0.00087 -0.00115 -0.00106
Se7 -0.00052 0.00099 0.00043
Se8 0.00021 -0.00102 -0.00052
Se9 0.00124 0.00061 0.00067
Se10 0.00057 0.00210 0.00049
Se11 -0.00036 0.00005 0.00056
Se12 -0.00063 -0.00267 -0.00130
Se13 0.04966 -0.05910 0.08525
Se14 0.00026 -0.00054 0.00041
Se15 -0.00105 0.00028 -0.00096
Se16 -0.00035 0.00074 0.00060
Se17 -0.00018 0.00275 -0.00128
Se18 0.00111 0.00097 -0.00090
Se19 -0.00183 0.00002 -0.00167
Se20 0.00008 -0.00208 0.00046
Se21 -0.00129 -0.00371 -0.00032
Se22 0.00076 -0.00046 -0.00115
Se23 0.00006 0.00004 -0.00078
Se24 0.00050 0.00913 -0.00795
Se25 0.00078 0.00449 0.00002
Se26 -0.00425 0.00877 -0.00501
Se27 0.00071 -0.00129 0.00003
Se28 0.00035 0.00132 0.00497
Se29 0.00030 -0.00165 -0.00069
Se30 0.00012 -0.00208 -0.00013
Se31 -0.00008 -0.00186 0.00085
Se32 -0.00194 -0.00820 -0.00812
Se33 -0.00032 0.00040 -0.00090
Se34 -0.00013 0.00149 0.00007
Se35 -0.00023 0.00024 -0.00031
Se36 0.00089 0.00152 0.00073
Pb1 0.00043 0.00033 -0.00163
Pb2 -0.00068 -0.00044 0.00118
Pb3 -0.02259 -0.00322 -0.01636
Pb4 -0.00035 0.00007 0.00220

Se14 moved by 0.01500 -0.00003 -0.00002
Si1 0.00176 -0.00394 0.00017
Si2 0.00020 0.00125 -0.00132
Si3 -0.00168 -0.00258 0.00004
Si4 0.00003 0.00152 -0.00044
Si5 -0.00135 0.00029 0.00005
Si6 0.02411 -0.02441 0.02135
Si7 -0.00026 -0.00130 0.00058
Si8 -0.00049 0.00275 -0.00030
Si9 0.00016 -0.00116 0.00014
Si10 0.00032 0.00073 -0.00143
Si11 -0.00044 -0.00008 -0.00016
Si12 0.00083 0.00001 -0.00043
Ti1 -0.00151 0.00158 -0.00069
Ti2 0.01360 0.01315 0.00488
Ti3 0.00035 -0.00049 0.00187
Ti4 -0.00157 -0.00117 0.00033
Se1 0.00407 0.00803 0.00039
Se2 0.00990 -0.00564 -0.00005
Se3 0.02236 -0.00143 -0.00384
Se4 0.00019 -0.00201 -0.00103
Se5 -0.00040 -0.00736 0.00202
Se6 -0.00064 -0.00061 -0.00127
Se7 0.00018 0.00224 0.00111
Se8 0.00025 0.00129 -0.00299
Se9 0.00136 0.00076 0.00105
Se10 0.00128 0.00120 0.00104
Se11 -0.00004 0.00107 0.00301
Se12 -0.00071 -0.00239 -0.00025
Se13 -0.00023 -0.00038 -0.00038
Se14 -0.08609 0.02848 -0.02096
Se15 -0.00053 0.00046 -0.00053
Se16 -0.00020 0.00066 0.00105
Se17 0.00031 0.00238 -0.00034
Se18 0.00075 0.00075 0.00107
Se19 -0.00023 -0.00158 -0.00080
Se20 0.00066 -0.00187 0.00094
Se21 -0.00112 -0.00130 -0.00152
Se22 -0.00027 -0.00212 -0.00049
Se23 0.00100 -0.00085 -0.00071
Se24 -0.00085 -0.00078 -0.00084
Se25 -0.00014 0.00247 0.00083
Se26 0.00019 -0.00080 -0.00065
Se27 0.00035 -0.00108 0.00086
Se28 0.00070 0.00223 0.00016
Se29 0.00037 -0.00098 0.00013
Se30 -0.00002 -0.00146 0.00085
Se31 -0.00091 -0.00080 0.00279
Se32 0.00114 -0.00102 0.00072
Se33 -0.00012 0.00136 -0.00105
Se34 0.00004 0.00066 0.00118
Se35 0.00019 0.00014 0.00047
Se36 0.00056 0.00089 0.00167
Pb1 0.01169 -0.00845 -0.00781
Pb2 -0.00079 -0.00047 -0.00040
Pb3 0.00187 0.00219 -0.00053
Pb4 -0.00020 -0.00001 0.00047

Se14 moved by -0.01500 0.00003 0.00002
Si1 -0.00067 -0.00113 0.00024
Si2 0.00020 0.00177 -0.00004
Si3 0.00095 0.00124 0.00268
Si4 -0.00006 0.00153 0.00007
Si5 -0.00019 0.00017 0.00089
Si6 -0.02270 0.02352 -0.02064
Si7 -0.00015 -0.00173 0.00079
Si8 -0.00062 0.00232 -0.00009
Si9 -0.00013 -0.00188 0.00025
Si10 0.00043 0.00064 -0.00125
Si11 -0.00058 -0.00025 0.00043
Si12 0.00069 -0.00050 -0.00048
Ti1 0.00444 0.00142 0.00095
Ti2 -0.01514 -0.01349 -0.00893
Ti3 0.00063 -0.00015 0.00189
Ti4 -0.00127 -0.00184 -0.00058
Se1 -0.00552 -0.00433 -0.00203
Se2 -0.00797 0.00287 0.00209
Se3 -0.02314 0.00322 0.00241
Se4 0.00015 -0.00318 -0.00052
Se5 -0.00035 0.00929 -0.00222
Se6 -0.00056 -0.00124 -0.00202
Se7 0.00027 0.00187 0.00009
Se8 -0.00032 -0.00277 0.00095
Se9 0.00065 0.00070 0.00132
Se10 -0.00127 0.00179 -0.00282
Se11 -0.00037 -0.00125 -0.00075
Se12 -0.00083 -0.00252 -0.00025
Se13 -0.00006 -0.00001 -0.00029
Se14 0.08745 -0.02792 0.02032
Se15 -0.00146 0.00064 -0.00074
Se16 -0.00022 0.00058 0.00067
Se17 0.00022 0.00243 -0.00049
Se18 0.00088 0.00062 0.00069
Se19 -0.00166 0.00424 -0.00134
Se20 0.00071 -0.00187 0.00071
Se21 -0.00088 -0.00015 -0.00085
Se22 -0.00019 -0.00198 -0.00073
Se23 -0.00056 0.00108 -0.00153
Se24 -0.00078 -0.00058 -0.00092
Se25 -0.00020 0.00272 0.00072
Se26 0.00023 -0.00044 -0.00107
Se27 0.00038 -0.00096 0.00074
Se28 0.00084 0.00269 0.00033
Se29 0.00034 -0.00088 0.00009
Se30 -0.00004 -0.00150 0.00084
Se31 0.00032 -0.00406 -0.00204
Se32 0.00084 -0.00007 0.00053
Se33 -0.00027 0.00000 0.00044
Se34 0.00002 0.00082 0.00086
Se35 0.00011 0.00026 0.00019
Se36 0.00065 0.00095 0.00161
Pb1 -0.01171 0.00924 0.00649
Pb2 -0.00078 -0.00042 0.00011
Pb3 -0.00031 -0.00128 0.00082
Pb4 -0.00045 -0.00024 0.00142

Se14 moved by 0.00057 0.01499 -0.00003
Si1 -0.00045 0.00025 -0.00067
Si2 0.00056 0.00255 -0.00074
Si3 0.00026 0.00686 -0.00031
Si4 -0.00027 0.00110 -0.00067
Si5 -0.00078 -0.00072 0.00017
Si6 -0.03603 0.07065 -0.04507
Si7 -0.00036 -0.00250 0.00091
Si8 -0.00070 0.00262 -0.00058
Si9 0.00000 -0.00266 0.00017
Si10 0.00038 0.00109 -0.00165
Si11 0.00013 -0.00044 0.00008
Si12 0.00069 -0.00121 -0.00010
Ti1 0.00122 0.00423 -0.00090
Ti2 0.01309 0.02526 0.00233
Ti3 -0.00005 -0.00131 0.00197
Ti4 -0.00152 -0.00355 -0.00045
Se1 -0.00073 0.00658 -0.00218
Se2 -0.00112 -0.00303 0.00471
Se3 0.00615 -0.00159 -0.00328
Se4 -0.00004 -0.00371 -0.00008
Se5 -0.00069 0.02239 -0.00250
Se6 -0.00085 -0.00230 -0.00156
Se7 0.00004 0.00137 0.00072
Se8 0.00022 -0.00364 0.00179
Se9 0.00094 0.00120 0.00199
Se10 -0.00079 -0.00134 -0.00498
Se11 0.00019 0.00385 0.00640
Se12 -0.00069 -0.00191 0.00041
Se13 -0.00061 0.00024 -0.00052
Se14 0.02448 -0.13899 0.03410
Se15 -0.00096 0.00049 -0.00036
Se16 -0.00011 0.00036 0.00118
Se17 0.00036 0.00219 -0.00026
Se18 0.00064 0.00061 0.00118
Se19 -0.00331 0.00825 -0.00279
Se20 0.00069 -0.00089 0.00041
Se21 -0.00057 0.00022 -0.00075
Se22 -0.00021 -0.00163 -0.00045
Se23 -0.00028 0.00136 -0.00124
Se24 -0.00066 -0.00039 -0.00103
Se25 -0.00004 0.00264 0.00070
Se26 0.00027 0.00005 -0.00135
Se27 0.00055 -0.00136 0.00067
Se28 0.00080 0.00271 0.00033
Se29 0.00040 -0.00059 0.00011
Se30 -0.00006 -0.00151 0.00059
Se31 0.00133 0.00003 0.01000
Se32 0.00087 0.00131 0.00011
Se33 0.00051 0.00251 -0.00187
Se34 0.00002 0.00060 0.00123
Se35 0.00023 0.00027 0.00062
Se36 0.00057 0.00081 0.00182
Pb1 -0.00243 0.00317 -0.00119
Pb2 -0.00079 -0.00135 -0.00047
Pb3 -0.00041 -0.00214 0.00243
Pb4 -0.00007 0.00093 0.00087

Se14 moved by -0.00057 -0.01499 0.00003
Si1 0.00155 -0.00531 0.00107
Si2 -0.00015 0.00048 -0.00062
Si3 -0.00098 -0.00818 0.00303
Si4 0.00023 0.00195 0.00029
Si5 -0.00075 0.00120 0.00074
Si6 0.03924 -0.07233 0.04740
Si7 -0.00005 -0.00052 0.00046
Si8 -0.00042 0.00245 0.00019
Si9 0.00004 -0.00039 0.00022
Si10 0.00037 0.00028 -0.00102
Si11 -0.00114 0.00010 0.00018
Si12 0.00083 0.00072 -0.00081
Ti1 0.00164 -0.00124 0.00109
Ti2 -0.01527 -0.02588 -0.00663
Ti3 0.00098 0.00065 0.00174
Ti4 -0.00131 0.00053 0.00020
Se1 -0.00058 -0.00287 0.00060
Se2 0.00296 0.00041 -0.00261
Se3 -0.00687 0.00372 0.00170
Se4 0.00038 -0.00149 -0.00147
Se5 0.00001 -0.02114 0.00233
Se6 -0.00036 0.00045 -0.00173
Se7 0.00042 0.00273 0.00049
Se8 -0.00028 0.00214 -0.00383
Se9 0.00106 0.00025 0.00039
Se10 0.00083 0.00431 0.00327
Se11 -0.00065 -0.00411 -0.00424
Se12 -0.00086 -0.00299 -0.00090
Se13 0.00031 -0.00063 -0.00016
Se14 -0.02478 0.14114 -0.03565
Se15 -0.00104 0.00061 -0.00090
Se16 -0.00031 0.00088 0.00054
Se17 0.00017 0.00263 -0.00056
Se18 0.00099 0.00076 0.00058
Se19 0.00136 -0.00548 0.00060
Se20 0.00070 -0.00285 0.00125
Se21 -0.00143 -0.00167 -0.00162
Se22 -0.00025 -0.00247 -0.00077
Se23 0.00074 -0.00113 -0.00099
Se24 -0.00097 -0.00098 -0.00074
Se25 -0.00030 0.00255 0.00085
Se26 0.00015 -0.00130 -0.00037
Se27 0.00019 -0.00068 0.00094
Se28 0.00074 0.00220 0.00016
Se29 0.00032 -0.00128 0.00011
Se30 0.00000 -0.00145 0.00110
Se31 -0.00185 -0.00486 -0.00910
Se32 0.00112 -0.00240 0.00115
Se33 -0.00086 -0.00112 0.00122
Se34 0.00004 0.00088 0.00082
Se35 0.00007 0.00013 0.00005
Se36 0.00064 0.00103 0.00147
Pb1 0.00276 -0.00275 -0.00056
Pb2 -0.00078 0.00045 0.00017
Pb3 0.00199 0.00305 -0.00215
Pb4 -0.00058 -0.00119 0.00104

Se14 moved by 0.00049 0.00146 0.01492
Si1 0.00153 -0.00207 -0.00104
Si2 0.00058 0.00252 -0.00229
Si3 -0.00190 -0.00369 -0.00207
Si4 -0.00030 0.00051 -0.00158
Si5 -0.00219 -0.00113 0.00048
Si6 0.02506 -0.04029 0.05019
Si7 -0.00036 -0.00198 0.00057
Si8 -0.00055 0.00269 -0.00069
Si9 0.00007 -0.00170 -0.00016
Si10 0.00018 0.00070 -0.00197
Si11 -0.00061 -0.00035 -0.00024
Si12 0.00063 -0.00046 0.00018
Ti1 -0.00133 0.00316 0.00031
Ti2 0.00245 -0.00001 0.00844
Ti3 -0.00005 -0.00027 0.00218
Ti4 -0.00032 -0.00127 0.00089
Se1 0.00196 0.00667 0.00060
Se2 -0.00119 0.00075 0.00343
Se3 -0.00147 -0.00207 -0.00390
Se4 -0.00003 -0.00295 -0.00022
Se5 0.00137 0.00268 -0.00432
Se6 -0.00131 -0.00077 -0.00081
Se7 0.00037 0.00170 0.00176
Se8 0.00048 -0.00046 -0.00055
Se9 0.00121 0.00103 0.00162
Se10 0.00350 -0.00417 0.01141
Se11 0.00209 0.00822 0.00824
Se12 -0.00040 -0.00083 0.00119
Se13 -0.00041 -0.00002 -0.00046
Se14 -0.02086 0.02264 -0.09993
Se15 -0.00088 0.00110 -0.00038
Se16 -0.00003 0.00029 0.00171
Se17 0.00043 0.00236 -0.00012
Se18 0.00021 0.00092 0.00194
Se19 0.00008 -0.00107 -0.00115
Se20 0.00052 -0.00188 0.00065
Se21 -0.00073 -0.00061 -0.00136
Se22 -0.00026 -0.00181 -0.00031
Se23 -0.00044 0.00055 -0.00167
Se24 -0.00075 -0.00062 -0.00090
Se25 -0.00008 0.00254 0.00087
Se26 0.00025 -0.00033 -0.00098
Se27 0.00018 -0.00099 0.00077
Se28 0.00074 0.00222 0.00012
Se29 0.00041 -0.00090 -0.00002
Se30 -0.00002 -0.00138 0.00120
Se31 0.00106 0.00488 0.00908
Se32 0.00085 -0.00050 0.00022
Se33 -0.00085 -0.00061 0.00126
Se34 0.00011 0.00068 0.00140
Se35 0.00038 0.00013 0.00096
Se36 0.00053 0.00083 0.00190
Pb1 -0.00957 0.00618 0.01291
Pb2 -0.00077 -0.00125 -0.00107
Pb3 0.00080 0.00026 0.00142
Pb4 -0.00035 0.00024 0.00033

Se14 moved by -0.00049 -0.00146 -0.01492
Si1 -0.00040 -0.00305 0.00145
Si2 -0.00019 0.00049 0.00092
Si3 0.00115 0.00227 0.00479
Si4 0.00027 0.00255 0.00120
Si5 0.00068 0.00159 0.00037
Si6 -0.02290 0.03885 -0.04969
Si7 -0.00005 -0.00105 0.00080
Si8 -0.00056 0.00238 0.00030
Si9 -0.00004 -0.00135 0.00055
Si10 0.00056 0.00068 -0.00070
Si11 -0.00040 0.00001 0.00052
Si12 0.00089 -0.00002 -0.00109
Ti1 0.00422 -0.00016 -0.00005
Ti2 -0.00336 0.00067 -0.01213
Ti3 0.00103 -0.00038 0.00158
Ti4 -0.00254 -0.00175 -0.00116
Se1 -0.00336 -0.00294 -0.00229
Se2 0.00307 -0.00344 -0.00132
Se3 0.00076 0.00409 0.00227
Se4 0.00038 -0.00223 -0.00134
Se5 -0.00206 -0.00073 0.00410
Se6 0.00010 -0.00106 -0.00249
Se7 0.00009 0.00241 -0.00055
Se8 -0.00054 -0.00097 -0.00154
Se9 0.00078 0.00041 0.00075
Se10 -0.00340 0.00697 -0.01283
Se11 -0.00261 -0.00865 -0.00619
Se12 -0.00115 -0.00411 -0.00170
Se13 0.00011 -0.00037 -0.00020
Se14 0.02048 -0.02234 0.09940
Se15 -0.00112 -0.00001 -0.00088
Se16 -0.00039 0.00095 0.00000
Se17 0.00010 0.00245 -0.00071
Se18 0.00142 0.00044 -0.00018
Se19 -0.00197 0.00371 -0.00098
Se20 0.00086 -0.00187 0.00101
Se21 -0.00128 -0.00084 -0.00101
Se22 -0.00020 -0.00230 -0.00090
Se23 0.00090 -0.00033 -0.00055
Se24 -0.00088 -0.00074 -0.00087
Se25 -0.00026 0.00265 0.00068
Se26 0.00017 -0.00091 -0.00074
Se27 0.00056 -0.00105 0.00084
Se28 0.00081 0.00270 0.00037
Se29 0.00029 -0.00097 0.00023
Se30 -0.00003 -0.00158 0.00049
Se31 -0.00156 -0.00949 -0.00811
Se32 0.00114 -0.00058 0.00103
Se33 0.00050 0.00201 -0.00190
Se34 -0.00004 0.00080 0.00065
Se35 -0.00008 0.00026 -0.00030
Se36 0.00068 0.00101 0.00138
Pb1 0.00969 -0.00563 -0.01452
Pb2 -0.00080 0.00036 0.00076
Pb3 0.00077 0.00063 -0.00111
Pb4 -0.00031 -0.00048 0.00156

Se15 moved by 0.01500 -0.00003 -0.00002
Si1 0.00054 -0.00278 -0.00031
Si2 0.00133 0.00035 -0.00076
Si3 -0.00033 -0.00062 0.00120
Si4 -0.00130 -0.00021 -0.00166
Si5 0.02169 -0.02338 0.01796
Si6 0.00021 0.00011 -0.00041
Si7 -0.00026 -0.00150 0.00067
Si8 -0.00040 0.00272 -0.00030
Si9 0.00004 -0.00158 0.00005
Si10 0.00013 0.00114 -0.00162
Si11 -0.00068 -0.00001 0.00023
Si12 0.00050 0.00005 -0.00033
Ti1 0.01976 0.01622 0.00870
Ti2 -0.00353 -0.00035 -0.00187
Ti3 0.00068 -0.00002 0.00184
Ti4 -0.00126 -0.00109 0.00001
Se1 0.00624 -0.00098 -0.00068
Se2 0.00519 0.00494 0.00158
Se3 0.00007 0.00108 -0.00098
Se4 0.00018 -0.00245 -0.00041
Se5 -0.00025 0.00185 0.00118
Se6 -0.00063 -0.00087 -0.00154
Se7 0.00025 0.00257 0.00037
Se8 -0.00003 -0.00068 -0.00091
Se9 0.02488 -0.00067 -0.00291
Se10 0.00005 0.00150 -0.00099
Se11 0.00166 -0.00907 0.00218
Se12 0.00101 -0.00282 0.00142
Se13 -0.00012 -0.00018 -0.00028
Se14 0.00066 -0.00066 0.00041
Se15 -0.09217 0.02530 -0.01747
Se16 0.00007 0.00261 -0.00065
Se17 0.00017 0.00211 -0.00020
Se18 0.00082 0.00098 0.00130
Se19 -0.00102 0.00127 -0.00113
Se20 0.00144 -0.00117 0.00051
Se21 -0.00084 -0.00074 -0.00121
Se22 -0.00030 -0.00209 -0.00058
Se23 0.00022 -0.00003 -0.00110
Se24 -0.00082 -0.00070 -0.00084
Se25 -0.00019 0.00254 0.00078
Se26 0.00021 -0.00064 -0.00083
Se27 0.00042 -0.00101 0.00089
Se28 0.00080 0.00233 0.00054
Se29 -0.00011 -0.00156 -0.00009
Se30 0.00006 -0.00167 0.00078
Se31 -0.00023 -0.00246 0.00049
Se32 0.00134 -0.00141 0.00123
Se33 -0.00004 0.00055 -0.00044
Se34 0.00003 0.00069 0.00100
Se35 0.00040 0.00215 0.00305
Se36 0.00058 0.00082 0.00178
Pb1 0.00021 0.00013 -0.00106
Pb2 0.01270 -0.01124 -0.01004
Pb3 0.00062 0.00041 0.00002
Pb4 -0.00065 0.00018 0.00144

Se15 moved by -0.01500 0.00003 0.00002
Si1 0.00058 -0.00228 0.00069
Si2 -0.00091 0.00268 -0.00062
Si3 -0.00041 -0.00075 0.00147
Si4 0.00125 0.00322 0.00124
Si5 -0.02362 0.02518 -0.01795
Si6 0.00082 0.00024 0.00012
Si7 -0.00015 -0.00153 0.00070
Si8 -0.00071 0.00234 -0.00010
Si9 -0.00001 -0.00147 0.00033
Si10 0.00061 0.00022 -0.00106
Si11 -0.00034 -0.00033 0.00002
Si12 0.00100 -0.00053 -0.00057
Ti1 -0.01639 -0.01223 -0.00808
Ti2 0.00249 0.00103 -0.00187
Ti3 0.00030 -0.00065 0.00190
Ti4 -0.00157 -0.00193 -0.00026
Se1 -0.00763 0.00479 -0.00088
Se2 -0.00323 -0.00751 0.00055
Se3 -0.00081 0.00095 -0.00062
Se4 0.00016 -0.00275 -0.00113
Se5 -0.00048 -0.00002 -0.00141
Se6 -0.00058 -0.00097 -0.00174
Se7 0.00020 0.00153 0.00085
Se8 -0.00003 -0.00081 -0.00113
Se9 -0.02279 0.00237 0.00511
Se10 0.00000 0.00146 -0.00070
Se11 -0.00205 0.00879 0.00004
Se12 -0.00250 -0.00214 -0.00185
Se13 -0.00018 -0.00022 -0.00039
Se14 -0.00028 -0.00070 0.00021
Se15 0.08934 -0.02629 0.01739
Se16 -0.00049 -0.00137 0.00237
Se17 0.00036 0.00270 -0.00062
Se18 0.00080 0.00039 0.00048
Se19 -0.00088 0.00138 -0.00102
Se20 -0.00008 -0.00259 0.00115
Se21 -0.00117 -0.00071 -0.00116
Se22 -0.00016 -0.00202 -0.00063
Se23 0.00023 0.00026 -0.00115
Se24 -0.00081 -0.00066 -0.00093
Se25 -0.00015 0.00266 0.00077
Se26 0.00021 -0.00060 -0.00090
Se27 0.00032 -0.00102 0.00072
Se28 0.00074 0.00258 -0.00004
Se29 0.00081 -0.00025 0.00031
Se30 -0.00012 -0.00129 0.00091
Se31 -0.00030 -0.00235 0.00034
Se32 0.00064 0.00030 0.00003
Se33 -0.00034 0.00082 -0.00016
Se34 0.00003 0.00080 0.00104
Se35 -0.00005 -0.00172 -0.00235
Se36 0.00063 0.00103 0.00150
Pb1 0.00044 0.00011 -0.00083
Pb2 -0.01371 0.00985 0.00912
Pb3 0.00095 0.00049 0.00029
Pb4 0.00000 -0.00044 0.00046

Se15 moved by 0.00057 0.01499 -0.00003
Si1 0.00087 -0.00163 0.00014
Si2 -0.00080 0.00406 -0.00143
Si3 -0.00054 -0.00114 0.00092
Si4 0.00071 0.00886 -0.00113
Si5 -0.04032 0.07466 -0.04260
Si6 0.00029 -0.00036 -0.00058
Si7 -0.00038 -0.00162 0.00033
Si8 -0.00057 0.00153 0.00002
Si9 0.00008 -0.00083 -0.00018
Si10 0.00051 -0.00066 -0.00100
Si11 -0.00090 -0.00055 -0.00029
Si12 0.00104 -0.00037 -0.00070
Ti1 0.01858 0.03115 0.00718
Ti2 0.00032 0.00217 -0.00316
Ti3 0.00057 -0.00195 0.00182
Ti4 -0.00102 -0.00157 0.00059
Se1 -0.00143 0.00058 0.00237
Se2 0.00049 0.00293 -0.00103
Se3 -0.00045 0.00174 -0.00002
Se4 -0.00006 -0.00324 -0.00064
Se5 -0.00058 0.00355 0.00400
Se6 -0.00074 -0.00098 -0.00139
Se7 0.00001 0.00102 0.00125
Se8 0.00010 -0.00098 -0.00068
Se9 0.00794 -0.00193 -0.00186
Se10 0.00006 0.00198 -0.00020
Se11 -0.00359 0.02222 0.00154
Se12 -0.00159 -0.00420 -0.00464
Se13 0.00014 -0.00045 -0.00005
Se14 0.00012 -0.00074 0.00087
Se15 0.02151 -0.14655 0.02976
Se16 -0.00007 -0.00235 0.00314
Se17 -0.00034 0.00282 -0.00096
Se18 0.00054 -0.00057 0.00076
Se19 -0.00103 0.00201 -0.00151
Se20 0.00146 0.00016 -0.00011
Se21 -0.00121 -0.00095 -0.00149
Se22 -0.00028 -0.00179 -0.00059
Se23 0.00003 0.00044 -0.00121
Se24 -0.00084 -0.00094 -0.00071
Se25 -0.00012 0.00291 0.00081
Se26 0.00024 -0.00076 -0.00062
Se27 0.00066 -0.00006 0.00104
Se28 0.00069 0.00249 -0.00001
Se29 0.00016 0.00527 0.00073
Se30 0.00000 -0.00122 0.00097
Se31 -0.00015 -0.00226 0.00076
Se32 0.00016 -0.00003 -0.00042
Se33 -0.00065 0.00255 -0.00044
Se34 0.00008 0.00129 0.00062
Se35 0.00124 0.00056 0.00794
Se36 0.00075 0.00128 0.00143
Pb1 0.00043 -0.00102 -0.00124
Pb2 -0.00335 0.00450 -0.00007
Pb3 0.00070 0.00145 -0.00028
Pb4 0.00054 -0.00248 0.00225

Se15 moved by -0.00057 -0.01499 0.00003
Si1 0.00025 -0.00343 0.00024
Si2 0.00122 -0.00103 0.00005
Si3 -0.00020 -0.00023 0.00176
Si4 -0.00076 -0.00586 0.00070
Si5 0.03646 -0.07184 0.04100
Si6 0.00073 0.00069 0.00031
Si7 -0.00002 -0.00141 0.00104
Si8 -0.00054 0.00354 -0.00042
Si9 -0.00005 -0.00222 0.00056
Si10 0.00023 0.00203 -0.00168
Si11 -0.00012 0.00018 0.00056
Si12 0.00047 -0.00012 -0.00020
Ti1 -0.01451 -0.02689 -0.00630
Ti2 -0.00130 -0.00149 -0.00053
Ti3 0.00040 0.00130 0.00193
Ti4 -0.00182 -0.00145 -0.00083
Se1 0.00012 0.00314 -0.00396
Se2 0.00135 -0.00556 0.00312
Se3 -0.00027 0.00030 -0.00158
Se4 0.00040 -0.00196 -0.00090
Se5 -0.00012 -0.00167 -0.00418
Se6 -0.00047 -0.00086 -0.00189
Se7 0.00045 0.00308 -0.00004
Se8 -0.00017 -0.00050 -0.00137
Se9 -0.00593 0.00329 0.00420
Se10 -0.00001 0.00098 -0.00149
Se11 0.00306 -0.02183 0.00072
Se12 0.00007 -0.00072 0.00416
Se13 -0.00044 0.00006 -0.00062
Se14 0.00027 -0.00063 -0.00027
Se15 -0.02261 0.14400 -0.02906
Se16 -0.00035 0.00361 -0.00143
Se17 0.00087 0.00198 0.00014
Se18 0.00108 0.00193 0.00101
Se19 -0.00087 0.00062 -0.00064
Se20 -0.00011 -0.00393 0.00177
Se21 -0.00079 -0.00050 -0.00088
Se22 -0.00018 -0.00231 -0.00062
Se23 0.00042 -0.00021 -0.00103
Se24 -0.00079 -0.00042 -0.00105
Se25 -0.00022 0.00228 0.00075
Se26 0.00018 -0.00047 -0.00110
Se27 0.00008 -0.00198 0.00056
Se28 0.00086 0.00242 0.00051
Se29 0.00058 -0.00733 -0.00052
Se30 -0.00006 -0.00174 0.00072
Se31 -0.00038 -0.00256 0.00006
Se32 0.00185 -0.00108 0.00170
Se33 0.00027 -0.00119 -0.00017
Se34 -0.00001 0.00019 0.00143
Se35 -0.00095 -0.00015 -0.00731
Se36 0.00046 0.00056 0.00186
Pb1 0.00022 0.00127 -0.00065
Pb2 0.00204 -0.00557 -0.00037
Pb3 0.00086 -0.00056 0.00058
Pb4 -0.00119 0.00224 -0.00035

Se15 moved by 0.00049 0.00146 0.01492
Si1 0.00101 -0.00149 -0.00130
Si2 0.00109 0.00256 -0.00202
Si3 -0.00062 -0.00170 0.00024
Si4 -0.00160 0.00000 -0.00427
Si5 0.01914 -0.03503 0.04443
Si6 -0.00078 -0.00156 -0.00039
Si7 -0.00042 -0.00154 0.00026
Si8 -0.00054 0.00189 -0.00023
Si9 0.00001 -0.00133 -0.00057
Si10 0.00041 0.00034 -0.00128
Si11 -0.00021 -0.00022 0.00144
Si12 0.00114 -0.00049 -0.00039
Ti1 0.00589 0.00256 0.01126
Ti2 -0.00295 0.00204 -0.00176
Ti3 0.00008 -0.00056 0.00160
Ti4 -0.00150 -0.00207 -0.00014
Se1 -0.00242 0.00321 0.00087
Se2 0.00375 0.00448 0.00198
Se3 -0.00032 0.00129 -0.00034
Se4 0.00013 -0.00303 0.00039
Se5 0.00103 0.00768 0.00509
Se6 -0.00109 -0.00072 -0.00077
Se7 -0.00005 0.00154 0.00129
Se8 0.00016 -0.00107 -0.00019
Se9 -0.00049 -0.00201 -0.00260
Se10 0.00027 0.00307 0.00028
Se11 0.00088 0.00392 -0.00262
Se12 0.00295 -0.00842 0.00886
Se13 0.00013 -0.00031 0.00003
Se14 0.00030 -0.00042 0.00058
Se15 -0.01869 0.01627 -0.09027
Se16 0.00030 0.00032 0.00161
Se17 -0.00013 0.00271 -0.00082
Se18 0.00005 0.00060 0.00185
Se19 -0.00094 0.00151 -0.00106
Se20 0.00058 -0.00154 0.00053
Se21 -0.00101 -0.00087 -0.00117
Se22 -0.00032 -0.00190 -0.00050
Se23 0.00015 0.00025 -0.00109
Se24 -0.00084 -0.00086 -0.00056
Se25 -0.00013 0.00281 0.00087
Se26 0.00029 -0.00078 -0.00050
Se27 0.00050 -0.00072 0.00067
Se28 0.00072 0.00241 0.00078
Se29 -0.00010 -0.00097 -0.00099
Se30 0.00005 -0.00169 0.00065
Se31 0.00000 -0.00239 0.00100
Se32 0.00153 -0.00161 0.00210
Se33 -0.00014 0.00034 -0.00068
Se34 0.00005 0.00116 0.00076
Se35 0.00172 0.00503 0.00918
Se36 0.00071 0.00109 0.00150
Pb1 0.00038 -0.00078 -0.00178
Pb2 -0.01054 0.00671 0.01632
Pb3 0.00068 0.00115 -0.00061
Pb4 -0.00028 -0.00085 0.00248

Se15 moved by -0.00049 -0.00146 -0.01492
Si1 0.00012 -0.00356 0.00169
Si2 -0.00070 0.00051 0.00064
Si3 -0.00013 0.00031 0.00244
Si4 0.00158 0.00309 0.00388
Si5 -0.02155 0.03694 -0.04400
Si6 0.00177 0.00189 0.00016
Si7 0.00001 -0.00150 0.00111
Si8 -0.00057 0.00318 -0.00017
Si9 0.00002 -0.00172 0.00095
Si10 0.00033 0.00103 -0.00141
Si11 -0.00080 -0.00012 -0.00118
Si12 0.00040 -0.00001 -0.00050
Ti1 -0.00305 0.00048 -0.01106
Ti2 0.00194 -0.00136 -0.00198
Ti3 0.00089 -0.00008 0.00215
Ti4 -0.00135 -0.00094 -0.00012
Se1 0.00105 0.00055 -0.00249
Se2 -0.00182 -0.00707 0.00020
Se3 -0.00041 0.00075 -0.00126
Se4 0.00020 -0.00218 -0.00194
Se5 -0.00168 -0.00565 -0.00515
Se6 -0.00013 -0.00112 -0.00250
Se7 0.00051 0.00254 -0.00006
Se8 -0.00022 -0.00041 -0.00186
Se9 0.00246 0.00349 0.00500
Se10 -0.00021 -0.00008 -0.00196
Se11 -0.00131 -0.00425 0.00484
Se12 -0.00454 0.00366 -0.00957
Se13 -0.00043 -0.00008 -0.00070
Se14 0.00009 -0.00094 0.00003
Se15 0.01699 -0.01645 0.09003
Se16 -0.00072 0.00088 0.00015
Se17 0.00066 0.00210 0.00000
Se18 0.00158 0.00075 -0.00008
Se19 -0.00096 0.00114 -0.00109
Se20 0.00081 -0.00222 0.00113
Se21 -0.00099 -0.00058 -0.00121
Se22 -0.00014 -0.00220 -0.00071
Se23 0.00030 -0.00002 -0.00115
Se24 -0.00078 -0.00051 -0.00121
Se25 -0.00021 0.00239 0.00068
Se26 0.00013 -0.00046 -0.00122
Se27 0.00023 -0.00132 0.00093
Se28 0.00082 0.00250 -0.00028
Se29 0.00080 -0.00085 0.00121
Se30 -0.00011 -0.00127 0.00104
Se31 -0.00053 -0.00242 -0.00018
Se32 0.00047 0.00049 -0.00081
Se33 -0.00025 0.00103 0.00007
Se34 0.00001 0.00032 0.00129
Se35 -0.00146 -0.00480 -0.00868
Se36 0.00050 0.00075 0.00179
Pb1 0.00027 0.00101 -0.00011
Pb2 0.00962 -0.00798 -0.01711
Pb3 0.00089 -0.00025 0.00092
Pb4 -0.00037 0.00060 -0.00058

Se16 moved by 0.01500 -0.00003 -0.00002
Si1 0.00135 -0.00346 -0.00137
Si2 0.02433 -0.02287 0.01269
Si3 -0.00055 -0.00073 0.00101
Si4 0.09715 0.03046 0.01512
Si5 0.00012 -0.00007 -0.00174
Si6 0.00061 0.00012 -0.00035
Si7 -0.00025 -0.00167 0.00099
Si8 -0.00060 0.00242 -0.00004
Si9 -0.00017 -0.00165 -0.00011
Si10 0.00057 0.00068 -0.00083
Si11 -0.00045 -0.00024 -0.00002
Si12 0.00076 -0.00025 -0.00063
Ti1 0.00081 0.00102 -0.00041
Ti2 -0.00057 0.00025 -0.00237
Ti3 0.00044 -0.00031 0.00182
Ti4 -0.00148 -0.00146 -0.00027
Se1 -0.00056 0.00189 -0.00070
Se2 0.00107 -0.00108 0.00114
Se3 -0.00042 0.00111 -0.00064
Se4 -0.00134 -0.00314 0.00195
Se5 -0.00036 0.00096 0.00005
Se6 -0.00070 -0.00067 -0.00140
Se7 0.00145 0.00351 -0.00075
Se8 -0.00002 -0.00078 -0.00053
Se9 0.00047 0.00086 0.00084
Se10 0.00005 0.00165 -0.00073
Se11 -0.00036 -0.00008 0.00163
Se12 0.00421 0.00027 0.00247
Se13 -0.00008 -0.00022 -0.00020
Se14 0.00020 -0.00059 0.00048
Se15 -0.00070 0.00066 -0.00013
Se16 -0.17326 -0.00214 -0.03943
Se17 0.00034 0.00250 -0.00060
Se18 0.03050 0.00042 0.00841
Se19 -0.00092 0.00128 -0.00100
Se20 0.00067 -0.00197 0.00088
Se21 -0.00104 -0.00070 -0.00110
Se22 -0.00028 -0.00203 -0.00064
Se23 0.00025 0.00011 -0.00102
Se24 -0.00081 -0.00077 -0.00085
Se25 -0.00009 0.00272 0.00068
Se26 0.00003 -0.00046 -0.00074
Se27 0.00040 -0.00093 0.00081
Se28 0.00078 0.00251 0.00040
Se29 0.00075 -0.00063 0.00007
Se30 -0.00014 -0.00156 0.00068
Se31 -0.00015 -0.00245 0.00059
Se32 0.00099 -0.00052 0.00070
Se33 -0.00021 0.00075 -0.00027
Se34 -0.00002 0.00083 0.00091
Se35 0.01560 -0.00275 0.00477
Se36 0.00062 0.00086 0.00149
Pb1 0.00041 0.00002 -0.00126
Pb2 0.00017 -0.00191 -0.00125
Pb3 0.00081 0.00051 -0.00021
Pb4 -0.00039 -0.00028 0.00100

Se16 moved by -0.01500 0.00003 0.00002
Si1 -0.00022 -0.00164 0.00177
Si2 -0.02396 0.02680 -0.01482
Si3 -0.00020 -0.00064 0.00168
Si4 -0.09022 -0.02527 -0.01395
Si5 -0.00160 0.00058 0.00255
Si6 0.00040 0.00022 0.00009
Si7 -0.00015 -0.00136 0.00039
Si8 -0.00052 0.00265 -0.00036
Si9 0.00019 -0.00139 0.00050
Si10 0.00018 0.00068 -0.00184
Si11 -0.00057 -0.00010 0.00027
Si12 0.00076 -0.00023 -0.00027
Ti1 0.00202 0.00200 0.00066
Ti2 -0.00039 0.00041 -0.00137
Ti3 0.00053 -0.00036 0.00193
Ti4 -0.00135 -0.00156 0.00002
Se1 -0.00081 0.00185 -0.00095
Se2 0.00082 -0.00157 0.00100
Se3 -0.00032 0.00093 -0.00096
Se4 0.00168 -0.00206 -0.00347
Se5 -0.00035 0.00090 -0.00027
Se6 -0.00051 -0.00117 -0.00189
Se7 -0.00094 0.00058 0.00193
Se8 -0.00005 -0.00070 -0.00152
Se9 0.00152 0.00056 0.00149
Se10 0.00001 0.00131 -0.00097
Se11 -0.00010 -0.00015 0.00063
Se12 -0.00570 -0.00509 -0.00285
Se13 -0.00022 -0.00018 -0.00047
Se14 0.00018 -0.00078 0.00013
Se15 -0.00125 0.00039 -0.00112
Se16 0.16554 0.00034 0.04022
Se17 0.00020 0.00231 -0.00022
Se18 -0.02886 0.00108 -0.00686
Se19 -0.00098 0.00137 -0.00115
Se20 0.00070 -0.00177 0.00075
Se21 -0.00097 -0.00075 -0.00128
Se22 -0.00017 -0.00206 -0.00057
Se23 0.00020 0.00012 -0.00122
Se24 -0.00082 -0.00059 -0.00092
Se25 -0.00025 0.00248 0.00087
Se26 0.00038 -0.00077 -0.00096
Se27 0.00034 -0.00110 0.00080
Se28 0.00077 0.00240 0.00009
Se29 -0.00002 -0.00121 0.00013
Se30 0.00009 -0.00140 0.00102
Se31 -0.00038 -0.00236 0.00022
Se32 0.00099 -0.00058 0.00055
Se33 -0.00017 0.00063 -0.00033
Se34 0.00008 0.00065 0.00114
Se35 -0.01506 0.00294 -0.00387
Se36 0.00059 0.00099 0.00179
Pb1 0.00024 0.00022 -0.00062
Pb2 -0.00181 0.00100 0.00106
Pb3 0.00076 0.00039 0.00052
Pb4 -0.00026 0.00003 0.00088

Se16 moved by 0.00057 0.01499 -0.00003
Si1 -0.00271 -0.00262 0.00501
Si2 -0.02598 0.07931 -0.05292
Si3 0.00052 -0.00058 0.00291
Si4 0.03587 0.02942 0.00240
Si5 0.00033 0.00170 -0.00398
Si6 0.00052 0.00045 0.00081
Si7 -0.00009 -0.00212 0.00060
Si8 -0.00139 0.00220 -0.00049
Si9 -0.00025 -0.00130 0.00020
Si10 0.00050 -0.00004 -0.00192
Si11 -0.00051 -0.00096 -0.00071
Si12 0.00064 -0.00016 -0.00012
Ti1 0.00213 0.00283 0.00077
Ti2 -0.00002 0.00062 -0.00115
Ti3 0.00084 -0.00160 0.00213
Ti4 -0.00115 -0.00176 0.00097
Se1 -0.00078 0.00154 -0.00087
Se2 0.00053 -0.00168 0.00072
Se3 -0.00009 0.00098 -0.00138
Se4 -0.00096 0.00717 -0.00976
Se5 -0.00047 0.00064 -0.00035
Se6 0.00003 -0.00091 -0.00253
Se7 0.00046 0.00380 -0.00335
Se8 -0.00012 0.00032 -0.00350
Se9 0.00001 0.00017 0.00287
Se10 -0.00011 0.00130 -0.00170
Se11 -0.00029 -0.00054 0.00149
Se12 0.00509 -0.00014 0.00432
Se13 -0.00023 -0.00030 -0.00044
Se14 0.00023 -0.00095 0.00000
Se15 0.00099 -0.00249 -0.00066
Se16 -0.00723 -0.12527 0.06173
Se17 0.00037 0.00290 -0.00008
Se18 0.00901 -0.00235 0.00245
Se19 -0.00098 0.00205 -0.00156
Se20 0.00027 -0.00061 0.00003
Se21 -0.00088 -0.00089 -0.00150
Se22 0.00006 0.00057 -0.00051
Se23 0.00002 0.00034 -0.00153
Se24 -0.00084 -0.00080 -0.00105
Se25 -0.00014 0.00256 0.00097
Se26 0.00035 -0.00035 -0.00014
Se27 0.00039 -0.00075 0.00091
Se28 0.00086 0.00232 0.00015
Se29 0.00092 0.00014 -0.00065
Se30 0.00009 -0.00118 0.00143
Se31 -0.00084 -0.00209 -0.00040
Se32 0.00097 -0.00069 0.00049
Se33 -0.00037 0.00137 -0.00007
Se34 0.00006 0.00107 0.00106
Se35 -0.01350 0.00325 -0.00879
Se36 0.00079 0.00149 0.00195
Pb1 -0.00003 -0.00007 0.00064
Pb2 -0.00336 0.00237 0.00437
Pb3 0.00088 0.00089 0.00040
Pb4 -0.00045 -0.00055 0.00031

Se16 moved by -0.00057 -0.01499 0.00003
Si1 0.00381 -0.00243 -0.00456
Si2 0.02457 -0.07423 0.04870
Si3 -0.00126 -0.00078 -0.00022
Si4 -0.03560 -0.02682 -0.00288
Si5 -0.00183 -0.00122 0.00493
Si6 0.00049 -0.00012 -0.00108
Si7 -0.00032 -0.00091 0.00076
Si8 0.00027 0.00284 0.00009
Si9 0.00028 -0.00175 0.00018
Si10 0.00023 0.00140 -0.00077
Si11 -0.00050 0.00062 0.00099
Si12 0.00088 -0.00032 -0.00079
Ti1 0.00070 0.00017 -0.00051
Ti2 -0.00094 0.00004 -0.00259
Ti3 0.00012 0.00095 0.00162
Ti4 -0.00169 -0.00126 -0.00123
Se1 -0.00060 0.00220 -0.00079
Se2 0.00136 -0.00097 0.00142
Se3 -0.00064 0.00106 -0.00023
Se4 0.00123 -0.01204 0.00807
Se5 -0.00024 0.00122 0.00014
Se6 -0.00123 -0.00093 -0.00076
Se7 -0.00002 0.00030 0.00448
Se8 0.00005 -0.00179 0.00143
Se9 0.00199 0.00128 -0.00051
Se10 0.00016 0.00166 0.00000
Se11 -0.00016 0.00032 0.00074
Se12 -0.00657 -0.00475 -0.00477
Se13 -0.00007 -0.00010 -0.00023
Se14 0.00015 -0.00042 0.00060
Se15 -0.00301 0.00362 -0.00060
Se16 0.00839 0.12462 -0.05690
Se17 0.00016 0.00191 -0.00074
Se18 -0.00749 0.00372 -0.00067
Se19 -0.00092 0.00060 -0.00058
Se20 0.00110 -0.00314 0.00162
Se21 -0.00112 -0.00056 -0.00087
Se22 -0.00052 -0.00476 -0.00070
Se23 0.00043 -0.00011 -0.00071
Se24 -0.00079 -0.00056 -0.00071
Se25 -0.00020 0.00264 0.00058
Se26 0.00006 -0.00089 -0.00159
Se27 0.00034 -0.00129 0.00069
Se28 0.00068 0.00259 0.00034
Se29 -0.00021 -0.00200 0.00086
Se30 -0.00014 -0.00177 0.00026
Se31 0.00031 -0.00272 0.00122
Se32 0.00101 -0.00040 0.00077
Se33 -0.00001 0.00000 -0.00054
Se34 0.00001 0.00040 0.00099
Se35 0.01381 -0.00278 0.00951
Se36 0.00043 0.00036 0.00134
Pb1 0.00067 0.00032 -0.00252
Pb2 0.00186 -0.00335 -0.00476
Pb3 0.00069 0.00000 -0.00009
Pb4 -0.00020 0.00030 0.00158

Se16 moved by 0.00049 0.00146 0.01492
Si1 0.00217 0.00495 0.00348
Si2 0.01800 -0.03703 0.04515
Si3 -0.00134 -0.00014 -0.00002
Si4 0.01635 0.00630 0.01968
Si5 -0.00136 -0.00075 -0.00002
Si6 0.00053 -0.00032 -0.00216
Si7 -0.00019 -0.00198 0.00178
Si8 -0.00023 0.00290 0.00024
Si9 -0.00063 -0.00193 0.00032
Si10 0.00059 0.00089 -0.00048
Si11 -0.00042 0.00034 0.00088
Si12 0.00084 -0.00035 -0.00109
Ti1 0.00129 0.00114 -0.00209
Ti2 -0.00108 -0.00040 -0.00391
Ti3 0.00006 0.00053 0.00133
Ti4 -0.00176 -0.00144 -0.00143
Se1 0.00001 0.00218 -0.00034
Se2 0.00175 -0.00060 0.00179
Se3 -0.00097 0.00125 0.00052
Se4 0.00001 -0.00395 -0.00248
Se5 -0.00050 0.00112 0.00084
Se6 -0.00135 -0.00170 -0.00111
Se7 -0.00012 -0.01046 0.00817
Se8 0.00056 -0.00320 -0.00016
Se9 0.00043 0.00294 0.00616
Se10 0.00021 0.00164 0.00047
Se11 0.00009 0.00042 0.00189
Se12 0.00408 0.00015 0.00082
Se13 0.00013 -0.00010 -0.00009
Se14 0.00039 -0.00039 0.00110
Se15 -0.00230 0.00260 -0.00007
Se16 -0.04477 0.04797 -0.09130
Se17 0.00024 0.00230 -0.00090
Se18 -0.00311 -0.00299 -0.00222
Se19 -0.00085 0.00085 -0.00062
Se20 0.00122 -0.00286 0.00169
Se21 -0.00119 -0.00051 -0.00070
Se22 -0.00038 -0.00202 -0.00102
Se23 0.00040 -0.00004 -0.00063
Se24 -0.00070 -0.00066 -0.00088
Se25 -0.00010 0.00262 0.00034
Se26 0.00033 0.00012 0.00035
Se27 0.00034 -0.00105 0.00080
Se28 0.00085 0.00282 0.00062
Se29 -0.00062 -0.00213 0.00093
Se30 -0.00012 -0.00170 0.00042
Se31 0.00038 -0.00285 0.00134
Se32 0.00103 -0.00032 0.00095
Se33 0.00000 0.00025 -0.00036
Se34 -0.00005 0.00071 0.00070
Se35 0.01169 -0.00397 0.00373
Se36 0.00053 0.00086 0.00130
Pb1 0.00045 0.00025 -0.00256
Pb2 -0.00113 -0.00227 0.00849
Pb3 0.00074 0.00023 -0.00101
Pb4 -0.00039 -0.00024 0.00140

Se16 moved by -0.00049 -0.00146 -0.01492
Si1 -0.00104 -0.01008 -0.00315
Si2 -0.01868 0.04180 -0.04713
Si3 0.00060 -0.00123 0.00269
Si4 -0.01644 -0.00337 -0.02017
Si5 -0.00017 0.00124 0.00098
Si6 0.00049 0.00065 0.00190
Si7 -0.00022 -0.00107 -0.00042
Si8 -0.00088 0.00217 -0.00065
Si9 0.00066 -0.00112 0.00005
Si10 0.00015 0.00048 -0.00220
Si11 -0.00059 -0.00067 -0.00060
Si12 0.00069 -0.00014 0.00018
Ti1 0.00157 0.00190 0.00234
Ti2 0.00011 0.00105 0.00017
Ti3 0.00090 -0.00117 0.00242
Ti4 -0.00108 -0.00158 0.00117
Se1 -0.00138 0.00156 -0.00131
Se2 0.00015 -0.00204 0.00036
Se3 0.00023 0.00078 -0.00212
Se4 0.00033 -0.00128 0.00100
Se5 -0.00021 0.00074 -0.00106
Se6 0.00014 -0.00014 -0.00216
Se7 0.00057 0.01479 -0.00718
Se8 -0.00063 0.00174 -0.00188
Se9 0.00156 -0.00141 -0.00366
Se10 -0.00016 0.00132 -0.00216
Se11 -0.00053 -0.00065 0.00034
Se12 -0.00558 -0.00505 -0.00137
Se13 -0.00042 -0.00029 -0.00057
Se14 -0.00001 -0.00097 -0.00049
Se15 0.00029 -0.00149 -0.00119
Se16 0.04562 -0.04840 0.09341
Se17 0.00029 0.00251 0.00008
Se18 0.00460 0.00439 0.00389
Se19 -0.00105 0.00179 -0.00153
Se20 0.00016 -0.00090 -0.00003
Se21 -0.00081 -0.00094 -0.00167
Se22 -0.00008 -0.00207 -0.00018
Se23 0.00005 0.00027 -0.00160
Se24 -0.00094 -0.00071 -0.00088
Se25 -0.00024 0.00257 0.00121
Se26 0.00009 -0.00138 -0.00211
Se27 0.00040 -0.00098 0.00080
Se28 0.00069 0.00209 -0.00012
Se29 0.00131 0.00025 -0.00071
Se30 0.00007 -0.00127 0.00127
Se31 -0.00091 -0.00196 -0.00052
Se32 0.00096 -0.00077 0.00031
Se33 -0.00037 0.00111 -0.00025
Se34 0.00011 0.00078 0.00134
Se35 -0.01122 0.00432 -0.00306
Se36 0.00068 0.00098 0.00198
Pb1 0.00020 0.00000 0.00067
Pb2 -0.00059 0.00118 -0.00823
Pb3 0.00083 0.00067 0.00132
Pb4 -0.00026 -0.00001 0.00050

Se17 moved by 0.01500 -0.00003 -0.00002
Si1 0.00014 -0.00307 -0.00027
Si2 0.00022 0.00135 -0.00129
Si3 -0.00041 -0.00085 0.00065
Si4 0.00013 0.00176 -0.00056
Si5 -0.00035 0.00103 0.00188
Si6 0.00063 0.00025 -0.00075
Si7 0.00030 -0.00006 -0.00011
Si8 0.00145 0.00843 -0.00355
Si9 -0.00022 -0.00134 -0.00070
Si10 0.02004 -0.02002 0.01703
Si11 -0.00172 0.00036 0.00291
Si12 0.00087 -0.00038 -0.00116
Ti1 0.00134 0.00240 0.00027
Ti2 -0.00106 0.00042 -0.00330
Ti3 0.00052 -0.00124 0.00077
Ti4 -0.00193 -0.00182 -0.00060
Se1 -0.00046 0.00164 -0.00054
Se2 0.00070 -0.00261 0.00158
Se3 -0.00052 0.00123 -0.00047
Se4 0.00045 -0.00343 -0.00149
Se5 -0.00033 0.00071 0.00029
Se6 -0.00069 -0.00104 -0.00160
Se7 0.00043 0.00190 0.00028
Se8 0.00006 -0.00076 -0.00074
Se9 0.00098 0.00041 0.00091
Se10 -0.00002 0.00169 -0.00036
Se11 0.00101 0.00066 -0.00113
Se12 -0.00019 -0.00165 0.00022
Se13 0.00015 -0.00046 0.00013
Se14 0.00023 -0.00059 0.00046
Se15 -0.00109 -0.00006 -0.00096
Se16 -0.00014 0.00072 0.00082
Se17 -0.07474 0.01353 -0.05269
Se18 0.00083 0.00070 0.00081
Se19 -0.00083 0.00170 -0.00107
Se20 0.00089 -0.00167 0.00107
Se21 -0.00119 -0.00067 -0.00085
Se22 -0.00063 -0.00355 0.00024
Se23 0.00023 0.00032 -0.00085
Se24 -0.00111 -0.00082 -0.00043
Se25 -0.00038 0.00122 0.00166
Se26 0.00032 -0.00120 -0.00016
Se27 -0.00018 0.00342 -0.00019
Se28 0.00077 0.00258 0.00076
Se29 0.00030 -0.00078 -0.00041
Se30 -0.00193 -0.00257 0.00025
Se31 -0.00006 -0.00238 0.00083
Se32 0.00103 -0.00043 0.00088
Se33 -0.00084 0.00230 0.00083
Se34 0.01638 -0.01160 0.01340
Se35 -0.00014 0.00056 0.00012
Se36 0.00268 0.00052 0.00158
Pb1 0.00035 -0.00012 -0.00164
Pb2 -0.00064 -0.00030 0.00064
Pb3 0.00081 0.00061 -0.00064
Pb4 0.03753 0.01305 0.02722

Se17 moved by -0.01500 0.00003 0.00002
Si1 0.00097 -0.00199 0.00065
Si2 0.00017 0.00166 -0.00008
Si3 -0.00034 -0.00053 0.00201
Si4 -0.00016 0.00129 0.00017
Si5 -0.00118 -0.00055 -0.00095
Si6 0.00039 0.00009 0.00047
Si7 -0.00071 -0.00297 0.00148
Si8 -0.00248 -0.00334 0.00315
Si9 0.00026 -0.00170 0.00108
Si10 -0.01900 0.02147 -0.01981
Si11 0.00068 -0.00072 -0.00254
Si12 0.00066 -0.00011 0.00025
Ti1 0.00150 0.00064 -0.00002
Ti2 0.00006 0.00025 -0.00047
Ti3 0.00044 0.00057 0.00298
Ti4 -0.00091 -0.00121 0.00035
Se1 -0.00091 0.00210 -0.00111
Se2 0.00120 -0.00007 0.00060
Se3 -0.00022 0.00081 -0.00112
Se4 -0.00011 -0.00177 -0.00005
Se5 -0.00037 0.00114 -0.00049
Se6 -0.00053 -0.00080 -0.00168
Se7 0.00003 0.00221 0.00095
Se8 -0.00013 -0.00072 -0.00130
Se9 0.00103 0.00103 0.00147
Se10 0.00007 0.00128 -0.00133
Se11 -0.00142 -0.00093 0.00339
Se12 -0.00136 -0.00329 -0.00073
Se13 -0.00044 0.00006 -0.00080
Se14 0.00015 -0.00078 0.00015
Se15 -0.00090 0.00115 -0.00030
Se16 -0.00028 0.00052 0.00089
Se17 0.07329 -0.00957 0.05076
Se18 0.00080 0.00066 0.00096
Se19 -0.00107 0.00096 -0.00108
Se20 0.00049 -0.00208 0.00057
Se21 -0.00082 -0.00078 -0.00153
Se22 0.00017 -0.00054 -0.00146
Se23 0.00021 -0.00009 -0.00139
Se24 -0.00051 -0.00055 -0.00134
Se25 0.00003 0.00399 -0.00013
Se26 0.00009 -0.00004 -0.00156
Se27 0.00092 -0.00546 0.00178
Se28 0.00078 0.00234 -0.00026
Se29 0.00041 -0.00107 0.00061
Se30 0.00190 -0.00051 0.00143
Se31 -0.00046 -0.00243 0.00000
Se32 0.00096 -0.00066 0.00037
Se33 0.00039 -0.00089 -0.00148
Se34 -0.01644 0.01330 -0.01164
Se35 0.00043 -0.00018 0.00055
Se36 -0.00155 0.00121 0.00183
Pb1 0.00030 0.00036 -0.00026
Pb2 -0.00093 -0.00059 -0.00093
Pb3 0.00076 0.00030 0.00094
Pb4 -0.03632 -0.01249 -0.02401

Se17 moved by 0.00057 0.01499 -0.00003
Si1 0.00099 -0.00094 -0.00059
Si2 -0.00052 0.00031 0.00005
Si3 -0.00036 -0.00042 0.00121
Si4 0.00032 0.00091 0.00006
Si5 -0.00037 -0.00003 0.00002
Si6 0.00027 0.00018 -0.00008
Si7 -0.00007 -0.00244 0.00145
Si8 -0.00335 0.00108 -0.00008
Si9 -0.00009 -0.00194 0.00103
Si10 -0.02765 0.12164 -0.07921
Si11 0.00325 -0.00067 -0.00706
Si12 0.00053 -0.00041 -0.00003
Ti1 0.00210 0.00097 0.00012
Ti2 -0.00065 0.00104 -0.00149
Ti3 -0.00112 -0.00103 0.00264
Ti4 -0.00096 -0.00172 -0.00006
Se1 -0.00075 0.00210 -0.00108
Se2 -0.00004 -0.00155 0.00138
Se3 -0.00011 0.00070 -0.00131
Se4 -0.00058 -0.00186 0.00078
Se5 -0.00037 0.00106 -0.00045
Se6 -0.00086 -0.00092 -0.00159
Se7 0.00001 0.00291 0.00190
Se8 -0.00008 -0.00101 -0.00079
Se9 0.00111 0.00164 0.00110
Se10 0.00013 0.00131 -0.00098
Se11 0.00166 0.00126 -0.00219
Se12 0.00011 -0.00010 0.00118
Se13 -0.00031 0.00017 -0.00069
Se14 0.00017 -0.00090 0.00028
Se15 -0.00129 0.00096 -0.00036
Se16 -0.00011 0.00111 0.00070
Se17 0.00983 -0.15524 0.07672
Se18 0.00096 0.00092 0.00090
Se19 -0.00079 0.00121 -0.00087
Se20 0.00057 -0.00178 0.00048
Se21 -0.00084 -0.00053 -0.00126
Se22 -0.00017 -0.00216 -0.00105
Se23 0.00036 0.00034 -0.00108
Se24 -0.00056 -0.00048 -0.00129
Se25 0.00028 0.00306 0.00077
Se26 0.00017 -0.00033 -0.00131
Se27 -0.00150 -0.00535 0.00043
Se28 0.00088 0.00258 -0.00003
Se29 0.00028 -0.00109 0.00107
Se30 -0.00261 0.01204 0.00013
Se31 -0.00024 -0.00259 0.00040
Se32 0.00094 -0.00039 0.00064
Se33 0.00142 0.00309 0.00668
Se34 -0.00146 0.00144 -0.00197
Se35 -0.00014 0.00179 -0.00036
Se36 0.00122 0.00264 -0.00250
Pb1 0.00037 0.00065 -0.00092
Pb2 -0.00120 -0.00150 -0.00056
Pb3 0.00079 -0.00001 0.00058
Pb4 0.02044 0.01829 0.00854

Se17 moved by -0.00057 -0.01499 0.00003
Si1 0.00012 -0.00415 0.00098
Si2 0.00093 0.00272 -0.00143
Si3 -0.00038 -0.00095 0.00148
Si4 -0.00037 0.00211 -0.00045
Si5 -0.00116 0.00050 0.00089
Si6 0.00075 0.00015 -0.00019
Si7 -0.00034 -0.00058 -0.00007
Si8 0.00222 0.00404 -0.00032
Si9 0.00012 -0.00110 -0.00064
Si10 0.02640 -0.11532 0.07145
Si11 -0.00423 0.00042 0.00723
Si12 0.00099 -0.00007 -0.00087
Ti1 0.00072 0.00206 0.00016
Ti2 -0.00031 -0.00040 -0.00226
Ti3 0.00210 0.00041 0.00113
Ti4 -0.00186 -0.00129 -0.00019
Se1 -0.00063 0.00164 -0.00057
Se2 0.00195 -0.00110 0.00078
Se3 -0.00063 0.00134 -0.00028
Se4 0.00095 -0.00332 -0.00236
Se5 -0.00034 0.00080 0.00024
Se6 -0.00035 -0.00092 -0.00171
Se7 0.00046 0.00118 -0.00071
Se8 0.00002 -0.00046 -0.00127
Se9 0.00090 -0.00022 0.00128
Se10 -0.00008 0.00165 -0.00072
Se11 -0.00212 -0.00149 0.00449
Se12 -0.00169 -0.00486 -0.00170
Se13 0.00001 -0.00056 0.00002
Se14 0.00022 -0.00047 0.00032
Se15 -0.00070 0.00014 -0.00089
Se16 -0.00031 0.00013 0.00102
Se17 -0.00734 0.15512 -0.07242
Se18 0.00066 0.00045 0.00086
Se19 -0.00112 0.00143 -0.00128
Se20 0.00080 -0.00199 0.00116
Se21 -0.00116 -0.00093 -0.00112
Se22 -0.00030 -0.00195 -0.00017
Se23 0.00008 -0.00012 -0.00116
Se24 -0.00107 -0.00089 -0.00047
Se25 -0.00062 0.00212 0.00078
Se26 0.00025 -0.00092 -0.00041
Se27 0.00223 0.00325 0.00118
Se28 0.00066 0.00232 0.00052
Se29 0.00042 -0.00079 -0.00085
Se30 0.00251 -0.01457 0.00152
Se31 -0.00030 -0.00222 0.00042
Se32 0.00105 -0.00071 0.00061
Se33 -0.00182 -0.00179 -0.00723
Se34 0.00149 -0.00005 0.00401
Se35 0.00045 -0.00142 0.00103
Se36 -0.00002 -0.00081 0.00573
Pb1 0.00028 -0.00041 -0.00096
Pb2 -0.00038 0.00060 0.00024
Pb3 0.00078 0.00092 -0.00027
Pb4 -0.02089 -0.01871 -0.00657

Se17 moved by 0.00049 0.00146 0.01492
Si1 0.00015 -0.00208 -0.00011
Si2 -0.00065 0.00050 -0.00005
Si3 -0.00070 -0.00086 0.00022
Si4 0.00011 0.00184 0.00064
Si5 -0.00093 0.00003 0.00141
Si6 0.00060 0.00019 -0.00106
Si7 0.00009 0.00118 -0.00014
Si8 0.00685 0.00845 -0.00133
Si9 -0.00023 -0.00132 -0.00153
Si10 0.02076 -0.05716 0.05817
Si11 -0.00180 -0.00230 0.00417
Si12 0.00088 -0.00087 -0.00201
Ti1 0.00115 0.00158 -0.00033
Ti2 -0.00069 -0.00001 -0.00255
Ti3 -0.00210 -0.00387 0.00090
Ti4 -0.00234 -0.00195 -0.00116
Se1 -0.00051 0.00181 -0.00038
Se2 0.00136 -0.00128 0.00149
Se3 -0.00065 0.00110 -0.00043
Se4 -0.00060 -0.00024 0.00208
Se5 -0.00040 0.00075 0.00039
Se6 -0.00070 -0.00118 -0.00147
Se7 0.00030 0.00287 0.00139
Se8 0.00015 -0.00091 -0.00059
Se9 0.00120 0.00032 0.00127
Se10 0.00004 0.00178 -0.00016
Se11 -0.00174 -0.00330 0.00459
Se12 0.00007 -0.00187 -0.00061
Se13 0.00032 -0.00062 0.00054
Se14 0.00027 -0.00056 0.00058
Se15 -0.00081 0.00002 -0.00097
Se16 -0.00039 0.00101 0.00033
Se17 -0.05242 0.06210 -0.10496
Se18 0.00104 0.00084 0.00048
Se19 -0.00044 0.00152 -0.00065
Se20 0.00150 -0.00070 0.00142
Se21 -0.00127 -0.00043 -0.00040
Se22 -0.00098 -0.00397 -0.00002
Se23 0.00039 0.00088 -0.00056
Se24 -0.00117 -0.00132 0.00013
Se25 -0.00140 0.00063 0.00121
Se26 0.00039 -0.00142 0.00012
Se27 0.00067 0.00248 -0.00059
Se28 0.00070 0.00298 0.00136
Se29 0.00062 -0.00079 -0.00069
Se30 0.00042 -0.00216 -0.00358
Se31 0.00016 -0.00245 0.00110
Se32 0.00106 -0.00018 0.00119
Se33 0.00239 0.01051 0.00810
Se34 0.00442 -0.00834 0.00553
Se35 -0.00032 0.00025 -0.00016
Se36 -0.00059 -0.00921 0.01076
Pb1 0.00033 0.00022 -0.00233
Pb2 -0.00064 -0.00041 0.00115
Pb3 0.00075 0.00028 -0.00122
Pb4 0.02530 0.00565 0.01934

Se17 moved by -0.00049 -0.00146 -0.01492
Si1 0.00098 -0.00299 0.00049
Si2 0.00106 0.00251 -0.00132
Si3 -0.00004 -0.00051 0.00245
Si4 -0.00014 0.00121 -0.00103
Si5 -0.00060 0.00043 -0.00052
Si6 0.00041 0.00014 0.00079
Si7 -0.00050 -0.00421 0.00151
Si8 -0.00805 -0.00336 0.00092
Si9 0.00026 -0.00174 0.00191
Si10 -0.02076 0.06109 -0.06170
Si11 0.00077 0.00199 -0.00387
Si12 0.00063 0.00038 0.00110
Ti1 0.00170 0.00141 0.00058
Ti2 -0.00027 0.00066 -0.00117
Ti3 0.00302 0.00316 0.00285
Ti4 -0.00051 -0.00106 0.00091
Se1 -0.00087 0.00195 -0.00127
Se2 0.00056 -0.00135 0.00069
Se3 -0.00009 0.00093 -0.00117
Se4 0.00099 -0.00505 -0.00371
Se5 -0.00031 0.00111 -0.00061
Se6 -0.00051 -0.00067 -0.00180
Se7 0.00015 0.00123 -0.00018
Se8 -0.00022 -0.00057 -0.00145
Se9 0.00081 0.00112 0.00111
Se10 0.00002 0.00118 -0.00153
Se11 0.00125 0.00303 -0.00232
Se12 -0.00162 -0.00304 0.00013
Se13 -0.00061 0.00023 -0.00121
Se14 0.00012 -0.00081 0.00002
Se15 -0.00117 0.00109 -0.00028
Se16 -0.00003 0.00023 0.00140
Se17 0.05299 -0.06029 0.10479
Se18 0.00060 0.00052 0.00129
Se19 -0.00146 0.00112 -0.00149
Se20 -0.00011 -0.00302 0.00024
Se21 -0.00073 -0.00102 -0.00196
Se22 0.00052 -0.00012 -0.00119
Se23 0.00006 -0.00064 -0.00168
Se24 -0.00046 -0.00005 -0.00189
Se25 0.00107 0.00456 0.00034
Se26 0.00003 0.00018 -0.00184
Se27 0.00008 -0.00452 0.00219
Se28 0.00084 0.00194 -0.00087
Se29 0.00009 -0.00107 0.00089
Se30 -0.00046 -0.00086 0.00529
Se31 -0.00069 -0.00237 -0.00028
Se32 0.00092 -0.00091 0.00006
Se33 -0.00275 -0.00892 -0.00850
Se34 -0.00446 0.00990 -0.00348
Se35 0.00062 0.00014 0.00083
Se36 0.00181 0.01122 -0.00767
Pb1 0.00032 0.00004 0.00044
Pb2 -0.00092 -0.00049 -0.00145
Pb3 0.00082 0.00061 0.00153
Pb4 -0.02516 -0.00572 -0.01732

Se18 moved by 0.01500 -0.00003 -0.00002
Si1 0.00008 -0.00337 0.00285
Si2 0.12408 0.04312 0.02335
Si3 0.00028 -0.00113 0.00208
Si4 0.01406 -0.00015 -0.01857
Si5 -0.00286 -0.00036 0.00162
Si6 0.00034 0.00055 0.00100
Si7 -0.00092 -0.00209 0.00045
Si8 -0.00064 0.00204 -0.00008
Si9 0.00035 -0.00112 -0.00089
Si10 0.00008 0.00050 -0.00157
Si11 -0.00049 -0.00035 -0.00001
Si12 0.00083 -0.00018 -0.00051
Ti1 0.00201 0.00184 0.00071
Ti2 -0.00060 0.00062 -0.00090
Ti3 0.00073 -0.00048 0.00206
Ti4 -0.00147 -0.00156 0.00006
Se1 -0.00092 0.00181 -0.00106
Se2 0.00074 -0.00150 0.00096
Se3 -0.00003 0.00081 -0.00127
Se4 0.00547 0.00263 -0.00109
Se5 -0.00036 0.00074 -0.00050
Se6 -0.00077 -0.00137 -0.00197
Se7 0.01116 0.00313 0.00190
Se8 -0.00013 -0.00013 -0.00190
Se9 0.00109 0.00090 0.00117
Se10 0.00035 0.00127 -0.00183
Se11 0.00014 -0.00037 -0.00013
Se12 0.00088 -0.00096 -0.00394
Se13 -0.00032 -0.00065 -0.00059
Se14 0.00012 -0.00086 -0.00029
Se15 -0.00098 0.00028 -0.00137
Se16 0.02952 0.00770 -0.00451
Se17 0.00028 0.00256 -0.00020
Se18 -0.18480 -0.05331 0.00224
Se19 -0.00096 0.00151 -0.00125
Se20 0.00066 -0.00184 0.00084
Se21 -0.00100 -0.00074 -0.00123
Se22 -0.00021 -0.00182 -0.00060
Se23 0.00016 0.00016 -0.00114
Se24 -0.00159 -0.00009 -0.00014
Se25 -0.00009 0.00277 0.00078
Se26 0.00021 -0.00064 -0.00074
Se27 0.00038 -0.00095 0.00079
Se28 0.00071 0.00235 0.00046
Se29 0.00039 -0.00067 -0.00016
Se30 0.00007 -0.00139 0.00103
Se31 -0.00057 -0.00214 0.00004
Se32 0.00098 -0.00058 0.00060
Se33 -0.00023 0.00084 -0.00026
Se34 0.00022 0.00085 0.00107
Se35 0.00261 0.00116 -0.00117
Se36 0.00070 0.00109 0.00168
Pb1 0.00018 0.00009 -0.00017
Pb2 -0.00048 -0.00093 0.00137
Pb3 0.00088 0.00058 0.00030
Pb4 -0.00037 -0.00013 0.00064

Se18 moved by -0.01500 0.00003 0.00002
Si1 0.00096 -0.00169 -0.00240
Si2 -0.11564 -0.03671 -0.02316
Si3 -0.00101 -0.00025 0.00059
Si4 -0.01415 0.00296 0.01896
Si5 0.00131 0.00081 -0.00070
Si6 0.00068 -0.00022 -0.00126
Si7 0.00048 -0.00093 0.00092
Si8 -0.00048 0.00303 -0.00031
Si9 -0.00030 -0.00192 0.00126
Si10 0.00066 0.00087 -0.00111
Si11 -0.00052 0.00001 0.00028
Si12 0.00069 -0.00031 -0.00039
Ti1 0.00084 0.00118 -0.00046
Ti2 -0.00037 0.00004 -0.00283
Ti3 0.00023 -0.00018 0.00168
Ti4 -0.00137 -0.00146 -0.00031
Se1 -0.00046 0.00194 -0.00059
Se2 0.00116 -0.00115 0.00119
Se3 -0.00071 0.00122 -0.00033
Se4 -0.00501 -0.00770 -0.00046
Se5 -0.00035 0.00112 0.00028
Se6 -0.00042 -0.00052 -0.00129
Se7 -0.01059 0.00107 -0.00097
Se8 0.00006 -0.00134 -0.00016
Se9 0.00092 0.00056 0.00121
Se10 -0.00029 0.00169 0.00014
Se11 -0.00058 0.00014 0.00235
Se12 -0.00236 -0.00391 0.00337
Se13 0.00002 0.00025 -0.00007
Se14 0.00026 -0.00051 0.00089
Se15 -0.00101 0.00082 0.00011
Se16 -0.02984 -0.00653 0.00654
Se17 0.00025 0.00226 -0.00061
Se18 0.17800 0.05132 -0.00274
Se19 -0.00093 0.00114 -0.00090
Se20 0.00071 -0.00191 0.00081
Se21 -0.00100 -0.00071 -0.00115
Se22 -0.00025 -0.00228 -0.00062
Se23 0.00029 0.00007 -0.00110
Se24 -0.00002 -0.00121 -0.00161
Se25 -0.00024 0.00243 0.00077
Se26 0.00020 -0.00060 -0.00098
Se27 0.00036 -0.00109 0.00081
Se28 0.00084 0.00256 0.00003
Se29 0.00031 -0.00119 0.00037
Se30 -0.00012 -0.00157 0.00066
Se31 0.00003 -0.00267 0.00079
Se32 0.00100 -0.00052 0.00065
Se33 -0.00015 0.00053 -0.00035
Se34 -0.00015 0.00063 0.00098
Se35 -0.00223 -0.00075 0.00180
Se36 0.00051 0.00076 0.00161
Pb1 0.00046 0.00015 -0.00171
Pb2 -0.00108 0.00003 -0.00171
Pb3 0.00070 0.00032 0.00001
Pb4 -0.00028 -0.00012 0.00124

Se18 moved by 0.00057 0.01499 -0.00003
Si1 -0.00002 0.00001 0.00525
Si2 0.04367 0.02703 0.01085
Si3 -0.00051 0.00013 0.00312
Si4 0.00510 0.01422 -0.00932
Si5 0.00062 0.00281 -0.00094
Si6 0.00064 0.00013 -0.00012
Si7 -0.00134 -0.00098 0.00030
Si8 -0.00058 0.00200 0.00006
Si9 0.00031 -0.00032 -0.00059
Si10 0.00003 0.00019 -0.00163
Si11 -0.00048 -0.00066 -0.00001
Si12 0.00072 -0.00003 -0.00024
Ti1 0.00150 0.00218 0.00044
Ti2 0.00002 0.00037 -0.00197
Ti3 0.00091 -0.00083 0.00227
Ti4 -0.00130 -0.00139 0.00060
Se1 -0.00075 0.00178 -0.00083
Se2 0.00079 -0.00152 0.00092
Se3 -0.00038 0.00106 -0.00085
Se4 0.00947 0.00294 -0.00194
Se5 -0.00034 0.00085 -0.00019
Se6 -0.00096 0.00284 -0.00462
Se7 0.00227 -0.00010 -0.00121
Se8 0.00022 -0.00074 -0.00185
Se9 0.00055 0.00016 0.00124
Se10 -0.00014 0.00146 -0.00145
Se11 -0.00065 -0.00014 0.00241
Se12 -0.00363 -0.00474 0.00769
Se13 -0.00031 -0.00085 -0.00055
Se14 0.00025 -0.00077 0.00052
Se15 -0.00071 -0.00072 -0.00062
Se16 0.00048 -0.00215 -0.00271
Se17 0.00028 0.00265 -0.00026
Se18 -0.05889 -0.05498 0.00281
Se19 -0.00108 0.00155 -0.00142
Se20 0.00055 -0.00155 0.00061
Se21 -0.00095 -0.00088 -0.00142
Se22 -0.00030 -0.00201 -0.00062
Se23 0.00010 0.00018 -0.00140
Se24 -0.00028 0.00444 0.00018
Se25 0.00022 0.00300 0.00087
Se26 0.00011 -0.00074 -0.00082
Se27 0.00043 -0.00075 0.00076
Se28 0.00070 0.00213 0.00015
Se29 0.00014 -0.00048 -0.00061
Se30 0.00014 -0.00129 0.00117
Se31 -0.00041 -0.00219 -0.00026
Se32 0.00097 -0.00081 0.00048
Se33 -0.00029 0.00099 -0.00027
Se34 0.00027 0.00084 0.00101
Se35 0.00087 0.00332 -0.00995
Se36 0.00068 0.00107 0.00169
Pb1 0.00028 0.00011 -0.00030
Pb2 0.00034 0.00102 0.00238
Pb3 0.00101 0.00067 0.00055
Pb4 -0.00031 -0.00049 0.00059

Se18 moved by -0.00057 -0.01499 0.00003
Si1 0.00109 -0.00511 -0.00486
Si2 -0.04263 -0.02443 -0.01232
Si3 -0.00023 -0.00150 -0.00045
Si4 -0.00499 -0.01100 0.00822
Si5 -0.00215 -0.00233 0.00189
Si6 0.00037 0.00021 -0.00013
Si7 0.00094 -0.00208 0.00107
Si8 -0.00054 0.00306 -0.00046
Si9 -0.00026 -0.00275 0.00094
Si10 0.00071 0.00117 -0.00106
Si11 -0.00053 0.00033 0.00028
Si12 0.00080 -0.00046 -0.00068
Ti1 0.00134 0.00084 -0.00018
Ti2 -0.00098 0.00029 -0.00177
Ti3 0.00006 0.00017 0.00147
Ti4 -0.00154 -0.00163 -0.00086
Se1 -0.00063 0.00196 -0.00082
Se2 0.00110 -0.00113 0.00122
Se3 -0.00035 0.00098 -0.00075
Se4 -0.00894 -0.00798 0.00044
Se5 -0.00036 0.00101 -0.00003
Se6 -0.00026 -0.00453 0.00129
Se7 -0.00171 0.00430 0.00244
Se8 -0.00028 -0.00073 -0.00021
Se9 0.00145 0.00129 0.00113
Se10 0.00020 0.00149 -0.00025
Se11 0.00021 -0.00008 -0.00017
Se12 0.00210 -0.00017 -0.00821
Se13 0.00002 0.00046 -0.00009
Se14 0.00013 -0.00060 0.00008
Se15 -0.00128 0.00182 -0.00064
Se16 -0.00108 0.00337 0.00450
Se17 0.00025 0.00216 -0.00055
Se18 0.05971 0.05651 -0.00038
Se19 -0.00081 0.00110 -0.00073
Se20 0.00082 -0.00219 0.00104
Se21 -0.00106 -0.00057 -0.00095
Se22 -0.00016 -0.00208 -0.00059
Se23 0.00035 0.00005 -0.00084
Se24 -0.00136 -0.00599 -0.00197
Se25 -0.00056 0.00219 0.00068
Se26 0.00030 -0.00050 -0.00090
Se27 0.00030 -0.00128 0.00084
Se28 0.00085 0.00279 0.00035
Se29 0.00057 -0.00138 0.00082
Se30 -0.00020 -0.00166 0.00052
Se31 -0.00012 -0.00262 0.00108
Se32 0.00102 -0.00029 0.00078
Se33 -0.00009 0.00038 -0.00034
Se34 -0.00021 0.00064 0.00104
Se35 -0.00060 -0.00295 0.01071
Se36 0.00053 0.00077 0.00159
Pb1 0.00037 0.00013 -0.00158
Pb2 -0.00191 -0.00192 -0.00270
Pb3 0.00056 0.00024 -0.00024
Pb4 -0.00034 0.00024 0.00129

Se18 moved by 0.00049 0.00146 0.01492
Si1 -0.00057 0.00330 0.00362
Si2 0.04560 0.01923 0.02759
Si3 -0.00047 -0.00008 -0.00055
Si4 -0.03090 -0.00721 0.12913
Si5 0.00166 0.00396 -0.00377
Si6 0.00059 -0.00029 -0.00205
Si7 -0.00118 -0.00151 0.00105
Si8 -0.00052 0.00252 0.00036
Si9 0.00005 -0.00172 -0.00057
Si10 0.00064 0.00075 -0.00044
Si11 -0.00054 0.00015 0.00029
Si12 0.00078 -0.00033 -0.00086
Ti1 0.00045 0.00103 -0.00142
Ti2 -0.00029 -0.00008 -0.00388
Ti3 0.00009 -0.00005 0.00133
Ti4 -0.00160 -0.00154 -0.00088
Se1 -0.00017 0.00194 -0.00035
Se2 0.00148 -0.00093 0.00148
Se3 -0.00103 0.00139 0.00014
Se4 0.00182 -0.00238 -0.00312
Se5 -0.00034 0.00113 0.00065
Se6 -0.00092 -0.00363 -0.00126
Se7 -0.00967 -0.00618 0.00526
Se8 0.00025 -0.00157 -0.00047
Se9 0.00030 0.00081 0.00181
Se10 -0.00017 0.00144 0.00127
Se11 -0.00099 0.00000 0.00379
Se12 -0.00655 -0.00240 0.01597
Se13 0.00003 0.00005 0.00138
Se14 0.00038 -0.00040 0.00133
Se15 -0.00056 0.00027 0.00032
Se16 0.00828 0.00179 -0.00308
Se17 0.00019 0.00245 -0.00080
Se18 -0.00613 -0.00442 -0.18236
Se19 -0.00081 0.00110 -0.00071
Se20 0.00085 -0.00213 0.00107
Se21 -0.00109 -0.00062 -0.00090
Se22 -0.00013 -0.00212 -0.00074
Se23 0.00032 0.00005 -0.00079
Se24 -0.00005 0.00089 -0.00073
Se25 0.00014 0.00297 0.00048
Se26 0.00023 -0.00080 -0.00084
Se27 0.00034 -0.00109 0.00089
Se28 0.00077 0.00251 0.00041
Se29 0.00064 -0.00116 0.00069
Se30 -0.00013 -0.00151 0.00048
Se31 0.00017 -0.00280 0.00138
Se32 0.00103 -0.00040 0.00092
Se33 -0.00016 0.00058 -0.00030
Se34 -0.00006 0.00083 0.00064
Se35 -0.00078 -0.00407 0.00696
Se36 0.00060 0.00101 0.00129
Pb1 0.00041 0.00008 -0.00213
Pb2 -0.00271 -0.00076 0.00030
Pb3 0.00069 0.00031 -0.00055
Pb4 -0.00028 -0.00037 0.00126

Se18 moved by -0.00049 -0.00146 -0.01492
Si1 0.00172 -0.00836 -0.00330
Si2 -0.04528 -0.01633 -0.02947
Si3 -0.00027 -0.00129 0.00321
Si4 0.02779 0.00904 -0.12267
Si5 -0.00314 -0.00339 0.00464
Si6 0.00042 0.00064 0.00177
Si7 0.00078 -0.00151 0.00033
Si8 -0.00059 0.00255 -0.00076
Si9 -0.00001 -0.00134 0.00098
Si10 0.00011 0.00063 -0.00224
Si11 -0.00047 -0.00048 -0.00002
Si12 0.00074 -0.00015 -0.00005
Ti1 0.00238 0.00200 0.00166
Ti2 -0.00067 0.00073 0.00012
Ti3 0.00087 -0.00061 0.00241
Ti4 -0.00123 -0.00148 0.00062
Se1 -0.00120 0.00181 -0.00129
Se2 0.00042 -0.00171 0.00067
Se3 0.00029 0.00065 -0.00173
Se4 -0.00156 -0.00288 0.00157
Se5 -0.00037 0.00073 -0.00086
Se6 -0.00030 0.00178 -0.00198
Se7 0.01022 0.01031 -0.00408
Se8 -0.00032 0.00008 -0.00156
Se9 0.00169 0.00063 0.00057
Se10 0.00023 0.00153 -0.00298
Se11 0.00054 -0.00022 -0.00149
Se12 0.00486 -0.00239 -0.01600
Se13 -0.00032 -0.00045 -0.00210
Se14 0.00000 -0.00096 -0.00072
Se15 -0.00143 0.00081 -0.00157
Se16 -0.00876 -0.00060 0.00480
Se17 0.00034 0.00235 -0.00003
Se18 0.01113 0.00708 0.17734
Se19 -0.00109 0.00154 -0.00143
Se20 0.00053 -0.00162 0.00058
Se21 -0.00091 -0.00083 -0.00147
Se22 -0.00033 -0.00199 -0.00048
Se23 0.00012 0.00017 -0.00145
Se24 -0.00158 -0.00224 -0.00104
Se25 -0.00048 0.00222 0.00107
Se26 0.00018 -0.00044 -0.00088
Se27 0.00039 -0.00095 0.00071
Se28 0.00078 0.00241 0.00008
Se29 0.00006 -0.00070 -0.00047
Se30 0.00008 -0.00146 0.00120
Se31 -0.00069 -0.00201 -0.00055
Se32 0.00095 -0.00069 0.00033
Se33 -0.00022 0.00079 -0.00030
Se34 0.00012 0.00065 0.00141
Se35 0.00100 0.00439 -0.00617
Se36 0.00061 0.00083 0.00199
Pb1 0.00024 0.00016 0.00023
Pb2 0.00113 -0.00012 -0.00060
Pb3 0.00087 0.00059 0.00085
Pb4 -0.00037 0.00012 0.00064

Pb1 moved by 0.01500 -0.00003 -0.00002
Si1 -0.00571 0.00128 -0.00103
Si2 0.00084 0.00257 -0.00027
Si3 0.00978 -0.00865 0.00951
Si4 -0.00033 0.00141 -0.00022
Si5 -0.00134 -0.00033 0.00038
Si6 0.01220 -0.00293 0.00317
Si7 0.00008 -0.00123 0.00071
Si8 -0.00087 0.00219 0.00013
Si9 -0.00036 -0.00162 0.00045
Si10 0.00054 0.00082 -0.00139
Si11 -0.00020 -0.00019 0.00000
Si12 -0.00022 -0.00179 -0.00177
Ti1 0.00232 0.00129 0.00086
Ti2 -0.00875 -0.00539 0.00276
Ti3 -0.00235 0.00103 0.00267
Ti4 0.00223 0.00036 0.00132
Se1 -0.00111 0.00217 -0.00234
Se2 0.00098 -0.00160 0.00080
Se3 -0.00056 -0.00232 -0.00422
Se4 0.00039 -0.00418 0.00031
Se5 -0.00041 0.00302 -0.00069
Se6 -0.00013 0.00030 -0.00428
Se7 0.00021 0.00164 0.00045
Se8 0.00091 -0.00433 -0.00055
Se9 0.00121 0.00087 0.00092
Se10 -0.00158 0.00408 -0.00211
Se11 0.00008 0.00075 0.00066
Se12 -0.00059 -0.00221 0.00003
Se13 -0.00009 -0.00031 -0.00043
Se14 0.01226 -0.00404 -0.00972
Se15 -0.00111 0.00066 -0.00057
Se16 -0.00012 0.00027 0.00101
Se17 0.00029 0.00245 -0.00041
Se18 0.00067 0.00064 0.00098
Se19 0.00106 0.00165 -0.00317
Se20 0.00036 -0.00254 0.00033
Se21 -0.00086 -0.00071 -0.00099
Se22 -0.00019 -0.00218 -0.00091
Se23 0.00035 -0.00031 -0.00112
Se24 -0.00086 -0.00067 -0.00084
Se25 -0.00041 0.00284 0.00092
Se26 0.00014 -0.00075 -0.00091
Se27 0.00030 -0.00112 0.00114
Se28 0.00115 0.00314 0.00035
Se29 0.00053 -0.00116 -0.00004
Se30 -0.00010 -0.00144 0.00091
Se31 0.03773 0.01731 0.02333
Se32 0.00068 0.00033 0.00060
Se33 -0.00006 0.00093 -0.00035
Se34 0.00003 0.00074 0.00092
Se35 0.00020 0.00021 0.00035
Se36 0.00073 0.00090 0.00187
Pb1 -0.05920 -0.00369 -0.02027
Pb2 -0.00067 -0.00042 -0.00030
Pb3 0.00047 0.00050 0.00017
Pb4 -0.00055 -0.00023 0.00089

Pb1 moved by -0.01500 0.00003 0.00002
Si1 0.00680 -0.00639 0.00142
Si2 -0.00044 0.00045 -0.00109
Si3 -0.01037 0.00714 -0.00664
Si4 0.00030 0.00164 -0.00015
Si5 -0.00019 0.00082 0.00054
Si6 -0.01107 0.00316 -0.00356
Si7 -0.00048 -0.00179 0.00066
Si8 -0.00025 0.00287 -0.00052
Si9 0.00039 -0.00142 -0.00007
Si10 0.00021 0.00054 -0.00128
Si11 -0.00082 -0.00014 0.00027
Si12 0.00176 0.00133 0.00088
Ti1 0.00053 0.00172 -0.00059
Ti2 0.00775 0.00609 -0.00642
Ti3 0.00337 -0.00170 0.00109
Ti4 -0.00511 -0.00340 -0.00161
Se1 -0.00028 0.00156 0.00067
Se2 0.00092 -0.00106 0.00134
Se3 -0.00027 0.00442 0.00256
Se4 -0.00004 -0.00101 -0.00186
Se5 -0.00033 -0.00116 0.00048
Se6 -0.00107 -0.00209 0.00094
Se7 0.00025 0.00246 0.00076
Se8 -0.00100 0.00285 -0.00149
Se9 0.00080 0.00058 0.00144
Se10 0.00162 -0.00106 0.00042
Se11 -0.00052 -0.00099 0.00156
Se12 -0.00096 -0.00270 -0.00053
Se13 -0.00020 -0.00009 -0.00023
Se14 -0.01116 0.00211 0.00986
Se15 -0.00088 0.00043 -0.00068
Se16 -0.00029 0.00098 0.00070
Se17 0.00023 0.00237 -0.00041
Se18 0.00096 0.00072 0.00078
Se19 -0.00296 0.00105 0.00100
Se20 0.00101 -0.00120 0.00133
Se21 -0.00115 -0.00074 -0.00138
Se22 -0.00027 -0.00193 -0.00032
Se23 0.00008 0.00057 -0.00114
Se24 -0.00077 -0.00070 -0.00093
Se25 0.00007 0.00236 0.00063
Se26 0.00028 -0.00050 -0.00081
Se27 0.00043 -0.00091 0.00046
Se28 0.00040 0.00177 0.00014
Se29 0.00018 -0.00070 0.00025
Se30 0.00005 -0.00152 0.00078
Se31 -0.03614 -0.02122 -0.02117
Se32 0.00133 -0.00144 0.00066
Se33 -0.00032 0.00043 -0.00025
Se34 0.00003 0.00074 0.00112
Se35 0.00009 0.00019 0.00031
Se36 0.00048 0.00094 0.00141
Pb1 0.05693 0.00364 0.01752
Pb2 -0.00090 -0.00047 0.00000
Pb3 0.00110 0.00041 0.00012
Pb4 -0.00010 -0.00003 0.00101

Pb1 moved by 0.00057 0.01499 -0.00003
Si1 -0.00054 -0.00406 -0.00080
Si2 0.00039 0.00122 -0.00123
Si3 -0.00079 -0.01466 0.00345
Si4 0.00006 0.00264 0.00003
Si5 -0.00122 0.00124 0.00164
Si6 0.01088 0.00378 -0.00228
Si7 -0.00019 -0.00109 0.00090
Si8 -0.00094 0.00202 0.00037
Si9 0.00016 0.00069 0.00083
Si10 0.00060 -0.00034 -0.00126
Si11 0.00056 -0.00061 -0.00097
Si12 -0.00021 0.00268 0.00087
Ti1 0.00315 0.00359 0.00295
Ti2 -0.00199 0.00582 0.00852
Ti3 -0.00584 0.00093 -0.00389
Ti4 -0.00098 0.00646 -0.00084
Se1 -0.00254 -0.00053 -0.00215
Se2 -0.00096 -0.00271 -0.00113
Se3 -0.00052 0.03205 -0.00632
Se4 0.00026 -0.00212 -0.00082
Se5 -0.00346 -0.00131 -0.00180
Se6 -0.00083 0.00108 -0.00263
Se7 0.00019 0.00281 0.00090
Se8 -0.00218 0.00232 -0.00138
Se9 0.00114 -0.00052 -0.00050
Se10 -0.00056 0.00495 0.00188
Se11 -0.00010 -0.00067 -0.00061
Se12 -0.00072 -0.00329 -0.00092
Se13 0.00006 -0.00104 -0.00048
Se14 -0.00804 0.00244 0.00572
Se15 -0.00099 -0.00060 -0.00140
Se16 -0.00030 0.00040 0.00102
Se17 0.00003 0.00294 -0.00036
Se18 0.00077 0.00067 0.00086
Se19 0.00281 -0.00282 -0.00299
Se20 0.00237 -0.00337 0.00244
Se21 -0.00150 -0.00362 -0.00169
Se22 -0.00016 -0.00208 -0.00083
Se23 0.00007 0.00010 -0.00134
Se24 -0.00082 -0.00104 -0.00109
Se25 -0.00006 0.00265 0.00072
Se26 0.00005 -0.00104 -0.00094
Se27 0.00057 0.00028 0.00324
Se28 0.00078 0.00107 -0.00069
Se29 0.00048 -0.00139 0.00214
Se30 -0.00016 -0.00079 0.00129
Se31 0.01406 0.01628 0.00483
Se32 0.00129 -0.00288 0.00011
Se33 -0.00007 0.00175 -0.00005
Se34 0.00013 0.00115 0.00076
Se35 0.00035 -0.00027 0.00019
Se36 0.00066 0.00113 0.00171
Pb1 -0.00576 -0.05636 -0.00691
Pb2 -0.00053 0.00220 -0.00042
Pb3 0.00150 0.00518 -0.00037
Pb4 -0.00044 -0.00332 0.00170

Pb1 moved by -0.00057 -0.01499 0.00003
Si1 0.00161 -0.00090 0.00117
Si2 0.00002 0.00185 -0.00013
Si3 0.00006 0.01350 -0.00078
Si4 -0.00010 0.00041 -0.00043
Si5 -0.00030 -0.00076 -0.00075
Si6 -0.01002 -0.00346 0.00199
Si7 -0.00022 -0.00196 0.00048
Si8 -0.00018 0.00305 -0.00077
Si9 -0.00013 -0.00374 -0.00044
Si10 0.00014 0.00171 -0.00144
Si11 -0.00156 0.00028 0.00123
Si12 0.00169 -0.00314 -0.00177
Ti1 -0.00031 -0.00060 -0.00270
Ti2 0.00109 -0.00517 -0.01232
Ti3 0.00676 -0.00158 0.00763
Ti4 -0.00184 -0.00944 0.00056
Se1 0.00116 0.00426 0.00048
Se2 0.00287 0.00009 0.00329
Se3 -0.00055 -0.03191 0.00475
Se4 0.00007 -0.00313 -0.00070
Se5 0.00277 0.00317 0.00162
Se6 -0.00039 -0.00295 -0.00065
Se7 0.00027 0.00127 0.00032
Se8 0.00213 -0.00393 -0.00067
Se9 0.00085 0.00197 0.00288
Se10 0.00062 -0.00205 -0.00361
Se11 -0.00036 0.00044 0.00286
Se12 -0.00082 -0.00162 0.00044
Se13 -0.00037 0.00066 -0.00020
Se14 0.00869 -0.00394 -0.00526
Se15 -0.00100 0.00169 0.00016
Se16 -0.00011 0.00083 0.00071
Se17 0.00051 0.00186 -0.00045
Se18 0.00085 0.00069 0.00092
Se19 -0.00456 0.00553 0.00065
Se20 -0.00098 -0.00037 -0.00078
Se21 -0.00051 0.00213 -0.00067
Se22 -0.00030 -0.00202 -0.00039
Se23 0.00031 0.00020 -0.00093
Se24 -0.00081 -0.00032 -0.00068
Se25 -0.00028 0.00254 0.00083
Se26 0.00036 -0.00019 -0.00079
Se27 0.00016 -0.00232 -0.00162
Se28 0.00076 0.00383 0.00117
Se29 0.00023 -0.00046 -0.00193
Se30 0.00011 -0.00217 0.00041
Se31 -0.01427 -0.02121 -0.00387
Se32 0.00070 0.00179 0.00113
Se33 -0.00032 -0.00038 -0.00055
Se34 -0.00006 0.00033 0.00130
Se35 -0.00005 0.00066 0.00049
Se36 0.00055 0.00071 0.00158
Pb1 0.00620 0.05856 0.00531
Pb2 -0.00104 -0.00310 0.00011
Pb3 0.00008 -0.00426 0.00068
Pb4 -0.00021 0.00307 0.00017

Pb1 moved by 0.00049 0.00146 0.01492
Si1 0.00508 -0.01319 0.00598
Si2 -0.00107 -0.00250 0.00062
Si3 -0.00595 -0.01005 0.00215
Si4 0.00064 0.00111 0.00220
Si5 -0.00114 0.00070 0.00260
Si6 0.00099 0.00536 -0.01364
Si7 -0.00002 0.00025 0.00075
Si8 -0.00016 0.00239 0.00119
Si9 -0.00015 -0.00086 0.00011
Si10 0.00050 0.00073 0.00101
Si11 -0.00091 -0.00057 0.00241
Si12 0.00055 -0.00073 -0.00383
Ti1 0.00285 0.00350 0.00159
Ti2 0.00161 0.00738 -0.00059
Ti3 0.00564 -0.00333 0.00487
Ti4 -0.00406 -0.00730 -0.00284
Se1 -0.00095 0.00095 -0.00042
Se2 0.00026 -0.00367 0.00069
Se3 0.00046 0.00263 0.00092
Se4 0.00102 0.00163 -0.00321
Se5 -0.00049 -0.00146 0.00130
Se6 0.00098 0.00177 -0.00182
Se7 0.00054 0.00487 -0.00108
Se8 -0.00156 0.00471 0.00973
Se9 0.00151 0.00024 0.00012
Se10 0.00001 0.00606 0.00478
Se11 -0.00031 -0.00050 0.00083
Se12 -0.00075 -0.00282 -0.00178
Se13 0.00049 -0.00077 0.00037
Se14 -0.00715 -0.00066 0.01437
Se15 -0.00111 0.00015 -0.00151
Se16 -0.00053 0.00217 -0.00088
Se17 -0.00045 0.00250 -0.00178
Se18 0.00157 0.00129 -0.00038
Se19 -0.00484 0.00197 0.00593
Se20 0.00019 -0.00028 0.00036
Se21 -0.00163 -0.00045 0.00036
Se22 -0.00019 -0.00286 -0.00123
Se23 0.00108 -0.00023 0.00039
Se24 -0.00112 -0.00106 -0.00055
Se25 -0.00008 0.00265 0.00081
Se26 0.00025 -0.00130 -0.00036
Se27 0.00055 -0.00121 -0.00022
Se28 0.00066 0.00295 0.00099
Se29 0.00023 -0.00038 -0.00085
Se30 0.00007 -0.00203 -0.00079
Se31 0.02805 0.00665 0.01840
Se32 0.00150 0.00053 0.00197
Se33 -0.00065 0.00072 -0.00087
Se34 -0.00026 0.00111 -0.00016
Se35 -0.00067 0.00084 -0.00098
Se36 0.00073 0.00119 0.00044
Pb1 -0.02142 -0.01110 -0.05191
Pb2 -0.00076 -0.00059 0.00214
Pb3 0.00080 0.00054 -0.00213
Pb4 -0.00040 0.00033 0.00342

Pb1 moved by -0.00049 -0.00146 -0.01492
Si1 -0.00394 0.00805 -0.00550
Si2 0.00147 0.00551 -0.00197
Si3 0.00513 0.00863 0.00049
Si4 -0.00067 0.00194 -0.00256
Si5 -0.00039 -0.00020 -0.00167
Si6 0.00009 -0.00502 0.01331
Si7 -0.00038 -0.00326 0.00062
Si8 -0.00095 0.00268 -0.00157
Si9 0.00018 -0.00218 0.00028
Si10 0.00024 0.00063 -0.00367
Si11 -0.00011 0.00025 -0.00213
Si12 0.00097 0.00024 0.00291
Ti1 0.00000 -0.00049 -0.00131
Ti2 -0.00253 -0.00669 -0.00308
Ti3 -0.00467 0.00270 -0.00113
Ti4 0.00124 0.00427 0.00260
Se1 -0.00045 0.00278 -0.00125
Se2 0.00163 0.00105 0.00144
Se3 -0.00122 -0.00052 -0.00251
Se4 -0.00067 -0.00681 0.00166
Se5 -0.00024 0.00332 -0.00152
Se6 -0.00216 -0.00359 -0.00146
Se7 -0.00008 -0.00074 0.00227
Se8 0.00137 -0.00628 -0.01105
Se9 0.00049 0.00120 0.00224
Se10 0.00005 -0.00306 -0.00643
Se11 -0.00013 0.00026 0.00139
Se12 -0.00079 -0.00210 0.00128
Se13 -0.00077 0.00038 -0.00103
Se14 0.00800 -0.00108 -0.01405
Se15 -0.00087 0.00094 0.00025
Se16 0.00012 -0.00093 0.00259
Se17 0.00097 0.00231 0.00095
Se18 0.00006 0.00008 0.00214
Se19 0.00314 0.00099 -0.00845
Se20 0.00118 -0.00347 0.00129
Se21 -0.00037 -0.00100 -0.00273
Se22 -0.00027 -0.00125 0.00001
Se23 -0.00066 0.00047 -0.00262
Se24 -0.00051 -0.00031 -0.00122
Se25 -0.00026 0.00254 0.00073
Se26 0.00017 0.00006 -0.00136
Se27 0.00018 -0.00083 0.00182
Se28 0.00089 0.00196 -0.00050
Se29 0.00048 -0.00148 0.00106
Se30 -0.00012 -0.00093 0.00247
Se31 -0.02785 -0.01126 -0.01744
Se32 0.00048 -0.00162 -0.00071
Se33 0.00027 0.00063 0.00027
Se34 0.00032 0.00037 0.00220
Se35 0.00096 -0.00044 0.00164
Se36 0.00048 0.00065 0.00283
Pb1 0.02079 0.01121 0.04974
Pb2 -0.00081 -0.00030 -0.00243
Pb3 0.00077 0.00037 0.00242
Pb4 -0.00025 -0.00058 -0.00152

Pb2 moved by 0.01500 -0.00003 -0.00002
Si1 0.00106 -0.00158 0.00067
Si2 -0.00555 0.00484 -0.00126
Si3 -0.00061 -0.00073 0.00140
Si4 0.00759 -0.00690 0.00667
Si5 0.01195 -0.00386 0.00260
Si6 -0.00015 -0.00034 -0.00006
Si7 0.00010 -0.00149 0.00101
Si8 -0.00095 0.00276 -0.00010
Si9 -0.00027 -0.00178 0.00055
Si10 0.00074 0.00147 -0.00125
Si11 0.00125 0.00242 0.00205
Si12 0.00044 -0.00029 -0.00013
Ti1 -0.00727 -0.00367 0.00635
Ti2 0.00080 -0.00008 -0.00103
Ti3 -0.00475 -0.00300 0.00012
Ti4 0.00285 -0.00374 -0.00103
Se1 -0.00102 0.00179 -0.00137
Se2 0.00016 -0.00168 -0.00079
Se3 -0.00020 0.00113 -0.00128
Se4 0.00016 -0.00286 -0.00092
Se5 -0.00012 0.00185 -0.00052
Se6 -0.00072 -0.00096 -0.00161
Se7 0.00037 0.00053 0.00151
Se8 0.00004 -0.00108 -0.00093
Se9 0.00012 -0.00288 -0.00373
Se10 0.00021 0.00162 -0.00068
Se11 -0.00118 0.00197 0.00081
Se12 -0.00252 0.00046 -0.00112
Se13 -0.00017 -0.00009 -0.00045
Se14 0.00018 -0.00068 0.00033
Se15 0.01191 -0.00241 -0.01065
Se16 0.00080 -0.00204 0.00080
Se17 0.00041 0.00200 -0.00024
Se18 0.00110 0.00176 -0.00114
Se19 -0.00058 0.00187 -0.00048
Se20 -0.00062 0.00231 -0.00077
Se21 -0.00107 -0.00050 -0.00131
Se22 0.00010 -0.00238 -0.00059
Se23 0.00026 0.00038 -0.00095
Se24 -0.00073 -0.00046 -0.00100
Se25 -0.00012 0.00263 0.00075
Se26 0.00024 -0.00053 -0.00091
Se27 -0.00025 -0.00087 0.00058
Se28 0.00084 0.00247 0.00013
Se29 0.00151 0.00137 -0.00154
Se30 -0.00046 -0.00175 0.00063
Se31 -0.00024 -0.00240 0.00038
Se32 0.00083 -0.00062 0.00053
Se33 0.00089 -0.00055 -0.00020
Se34 0.00003 0.00062 0.00106
Se35 0.03222 0.01303 0.02042
Se36 0.00057 0.00065 0.00148
Pb1 0.00044 0.00036 -0.00095
Pb2 -0.05092 0.00101 -0.01293
Pb3 0.00095 0.00035 0.00017
Pb4 -0.00064 0.00058 0.00091

Pb2 moved by -0.01500 0.00003 0.00002
Si1 0.00005 -0.00348 -0.00028
Si2 0.00600 -0.00178 -0.00010
Si3 -0.00013 -0.00065 0.00127
Si4 -0.00779 0.01012 -0.00724
Si5 -0.01355 0.00443 -0.00152
Si6 0.00117 0.00067 -0.00022
Si7 -0.00052 -0.00155 0.00036
Si8 -0.00017 0.00230 -0.00030
Si9 0.00031 -0.00126 -0.00018
Si10 0.00000 -0.00011 -0.00143
Si11 -0.00228 -0.00277 -0.00177
Si12 0.00108 -0.00019 -0.00077
Ti1 0.01010 0.00659 -0.00619
Ti2 -0.00178 0.00074 -0.00273
Ti3 0.00571 0.00233 0.00361
Ti4 -0.00566 0.00071 0.00078
Se1 -0.00035 0.00197 -0.00028
Se2 0.00177 -0.00093 0.00295
Se3 -0.00054 0.00092 -0.00031
Se4 0.00017 -0.00234 -0.00063
Se5 -0.00059 0.00002 0.00033
Se6 -0.00049 -0.00089 -0.00167
Se7 0.00008 0.00357 -0.00030
Se8 -0.00010 -0.00040 -0.00111
Se9 0.00199 0.00427 0.00616
Se10 -0.00015 0.00135 -0.00100
Se11 0.00077 -0.00218 0.00142
Se12 0.00099 -0.00544 0.00061
Se13 -0.00013 -0.00030 -0.00022
Se14 0.00020 -0.00068 0.00029
Se15 -0.01453 0.00407 0.00992
Se16 -0.00118 0.00329 0.00090
Se17 0.00012 0.00282 -0.00058
Se18 0.00051 -0.00045 0.00296
Se19 -0.00132 0.00079 -0.00167
Se20 0.00199 -0.00600 0.00237
Se21 -0.00094 -0.00095 -0.00107
Se22 -0.00056 -0.00173 -0.00062
Se23 0.00018 -0.00014 -0.00130
Se24 -0.00090 -0.00091 -0.00077
Se25 -0.00022 0.00257 0.00080
Se26 0.00018 -0.00071 -0.00081
Se27 0.00099 -0.00115 0.00103
Se28 0.00070 0.00244 0.00037
Se29 -0.00084 -0.00331 0.00182
Se30 0.00042 -0.00121 0.00106
Se31 -0.00029 -0.00241 0.00044
Se32 0.00116 -0.00047 0.00072
Se33 -0.00127 0.00193 -0.00040
Se34 0.00004 0.00086 0.00099
Se35 -0.03404 -0.01327 -0.02103
Se36 0.00064 0.00119 0.00180
Pb1 0.00021 -0.00013 -0.00094
Pb2 0.05220 -0.00188 0.01337
Pb3 0.00063 0.00056 0.00012
Pb4 -0.00001 -0.00084 0.00099

Pb2 moved by 0.00057 0.01499 -0.00003
Si1 0.00082 -0.00235 -0.00028
Si2 -0.00099 0.00152 -0.00194
Si3 -0.00046 0.00031 0.00131
Si4 -0.00069 -0.01063 0.00035
Si5 0.00868 0.00270 -0.00057
Si6 0.00015 0.00077 0.00053
Si7 -0.00033 -0.00220 0.00161
Si8 -0.00047 0.00335 -0.00004
Si9 -0.00011 -0.00255 0.00046
Si10 0.00022 0.00378 -0.00095
Si11 -0.00032 0.00460 0.00380
Si12 0.00147 -0.00104 -0.00103
Ti1 0.00002 0.00605 0.01051
Ti2 0.00071 0.00282 0.00112
Ti3 -0.00411 0.00364 -0.00153
Ti4 -0.00052 -0.00320 -0.00643
Se1 -0.00294 0.00037 -0.00264
Se2 -0.00109 -0.00443 0.00038
Se3 -0.00015 -0.00040 -0.00217
Se4 0.00012 -0.00220 -0.00040
Se5 0.00019 0.00061 -0.00194
Se6 -0.00070 -0.00101 -0.00158
Se7 0.00021 0.00194 0.00070
Se8 -0.00014 -0.00106 -0.00083
Se9 0.00252 0.03219 -0.00055
Se10 0.00012 0.00071 -0.00135
Se11 -0.00231 -0.00107 -0.00136
Se12 -0.00099 0.00015 0.00241
Se13 -0.00042 0.00031 -0.00039
Se14 0.00016 -0.00158 -0.00042
Se15 -0.01110 0.00593 0.00624
Se16 -0.00162 0.00347 -0.00114
Se17 0.00042 0.00134 -0.00026
Se18 0.00035 0.00222 0.00035
Se19 -0.00013 0.00000 0.00073
Se20 0.00062 -0.00207 -0.00045
Se21 -0.00141 0.00049 0.00070
Se22 -0.00020 -0.00206 -0.00086
Se23 0.00112 0.00000 0.00046
Se24 -0.00068 -0.00046 -0.00105
Se25 -0.00016 0.00244 0.00041
Se26 0.00027 -0.00017 -0.00113
Se27 -0.00002 -0.00368 0.00086
Se28 0.00062 0.00305 0.00047
Se29 0.00260 -0.00009 -0.00082
Se30 0.00015 -0.00328 -0.00003
Se31 -0.00011 -0.00288 0.00028
Se32 0.00095 0.00046 0.00122
Se33 0.00157 -0.00202 -0.00029
Se34 -0.00025 0.00007 0.00097
Se35 0.00834 0.01490 0.00310
Se36 0.00067 0.00042 0.00139
Pb1 0.00036 0.00278 -0.00135
Pb2 -0.00141 -0.05571 -0.00791
Pb3 0.00069 -0.00185 0.00076
Pb4 -0.00029 0.00461 0.00057

Pb2 moved by -0.00057 -0.01499 0.00003
Si1 0.00029 -0.00276 0.00068
Si2 0.00144 0.00141 0.00059
Si3 -0.00028 -0.00169 0.00138
Si4 0.00065 0.01347 -0.00075
Si5 -0.01010 -0.00220 0.00150
Si6 0.00086 -0.00043 -0.00078
Si7 -0.00007 -0.00082 -0.00024
Si8 -0.00065 0.00174 -0.00037
Si9 0.00014 -0.00049 -0.00006
Si10 0.00052 -0.00244 -0.00175
Si11 -0.00069 -0.00499 -0.00355
Si12 0.00004 0.00055 0.00014
Ti1 0.00276 -0.00305 -0.01026
Ti2 -0.00168 -0.00213 -0.00487
Ti3 0.00513 -0.00432 0.00532
Ti4 -0.00234 0.00021 0.00624
Se1 0.00156 0.00336 0.00097
Se2 0.00300 0.00182 0.00179
Se3 -0.00058 0.00243 0.00057
Se4 0.00023 -0.00297 -0.00116
Se5 -0.00089 0.00126 0.00172
Se6 -0.00051 -0.00083 -0.00171
Se7 0.00026 0.00221 0.00049
Se8 0.00008 -0.00040 -0.00123
Se9 -0.00007 -0.02891 0.00316
Se10 -0.00007 0.00225 -0.00034
Se11 0.00184 0.00084 0.00357
Se12 -0.00056 -0.00501 -0.00286
Se13 0.00012 -0.00070 -0.00029
Se14 0.00022 0.00022 0.00102
Se15 0.00888 -0.00473 -0.00729
Se16 0.00120 -0.00213 0.00283
Se17 0.00012 0.00347 -0.00055
Se18 0.00129 -0.00083 0.00141
Se19 -0.00178 0.00265 -0.00289
Se20 0.00076 -0.00168 0.00213
Se21 -0.00058 -0.00195 -0.00309
Se22 -0.00026 -0.00204 -0.00035
Se23 -0.00068 0.00022 -0.00271
Se24 -0.00094 -0.00090 -0.00072
Se25 -0.00019 0.00275 0.00114
Se26 0.00014 -0.00107 -0.00060
Se27 0.00074 0.00166 0.00073
Se28 0.00093 0.00186 0.00001
Se29 -0.00205 -0.00191 0.00117
Se30 -0.00021 0.00035 0.00174
Se31 -0.00043 -0.00193 0.00053
Se32 0.00104 -0.00156 0.00002
Se33 -0.00197 0.00340 -0.00032
Se34 0.00032 0.00141 0.00108
Se35 -0.00818 -0.01435 -0.00248
Se36 0.00053 0.00142 0.00190
Pb1 0.00029 -0.00254 -0.00053
Pb2 -0.00013 0.05294 0.00702
Pb3 0.00089 0.00276 -0.00044
Pb4 -0.00037 -0.00489 0.00132

Pb2 moved by 0.00049 0.00146 0.01492
Si1 -0.00070 -0.00652 0.00157
Si2 0.00434 -0.00884 0.00425
Si3 0.00030 -0.00086 0.00357
Si4 -0.00534 -0.00959 0.00030
Si5 0.00023 0.00656 -0.01327
Si6 0.00020 0.00086 0.00210
Si7 -0.00013 -0.00169 0.00212
Si8 -0.00020 0.00480 -0.00049
Si9 0.00050 -0.00134 0.00237
Si10 0.00020 0.00145 -0.00202
Si11 -0.00060 -0.00222 -0.00535
Si12 0.00049 -0.00044 0.00146
Ti1 0.00444 0.00846 0.00291
Ti2 0.00076 0.00220 0.00009
Ti3 0.00020 -0.00464 0.00174
Ti4 0.00115 -0.00279 0.00294
Se1 -0.00180 0.00025 -0.00127
Se2 0.00024 -0.00248 0.00130
Se3 0.00028 0.00057 -0.00195
Se4 0.00081 0.00020 -0.00256
Se5 -0.00045 0.00051 -0.00087
Se6 0.00007 -0.00035 -0.00286
Se7 0.00122 0.00615 -0.00195
Se8 -0.00039 0.00078 -0.00283
Se9 0.00160 0.00441 0.00263
Se10 0.00007 0.00088 -0.00237
Se11 -0.00017 -0.00296 0.00171
Se12 -0.00113 0.00159 0.00597
Se13 -0.00089 0.00002 -0.00166
Se14 -0.00007 -0.00108 -0.00064
Se15 -0.01141 0.00176 0.01696
Se16 -0.00140 0.00548 0.00835
Se17 0.00106 0.00187 0.00092
Se18 0.00230 0.00332 0.00093
Se19 -0.00097 0.00295 -0.00171
Se20 -0.00004 0.00035 0.00175
Se21 -0.00051 -0.00098 -0.00239
Se22 -0.00028 -0.00222 -0.00092
Se23 -0.00036 0.00048 -0.00193
Se24 -0.00066 -0.00027 -0.00164
Se25 -0.00028 0.00176 0.00024
Se26 -0.00015 -0.00032 -0.00206
Se27 0.00020 -0.00043 0.00184
Se28 0.00083 0.00202 -0.00135
Se29 -0.00229 -0.00419 0.00616
Se30 -0.00016 -0.00075 0.00150
Se31 -0.00104 -0.00200 -0.00099
Se32 0.00084 -0.00087 -0.00003
Se33 -0.00065 0.00269 0.00076
Se34 0.00023 -0.00029 0.00192
Se35 0.02335 0.00725 0.01630
Se36 0.00025 0.00052 0.00216
Pb1 0.00018 0.00013 0.00133
Pb2 -0.01479 -0.01284 -0.04637
Pb3 0.00081 0.00082 0.00268
Pb4 -0.00031 -0.00017 -0.00131

Pb2 moved by -0.00049 -0.00146 -0.01492
Si1 0.00182 0.00147 -0.00119
Si2 -0.00396 0.01194 -0.00569
Si3 -0.00105 -0.00051 -0.00091
Si4 0.00538 0.01266 -0.00063
Si5 -0.00180 -0.00606 0.01423
Si6 0.00081 -0.00054 -0.00239
Si7 -0.00028 -0.00134 -0.00076
Si8 -0.00093 0.00024 0.00010
Si9 -0.00047 -0.00171 -0.00200
Si10 0.00054 -0.00008 -0.00065
Si11 -0.00042 0.00189 0.00564
Si12 0.00104 -0.00006 -0.00237
Ti1 -0.00165 -0.00547 -0.00270
Ti2 -0.00174 -0.00154 -0.00386
Ti3 0.00072 0.00398 0.00197
Ti4 -0.00394 -0.00026 -0.00321
Se1 0.00043 0.00348 -0.00038
Se2 0.00167 -0.00014 0.00087
Se3 -0.00102 0.00146 0.00036
Se4 -0.00048 -0.00542 0.00104
Se5 -0.00026 0.00136 0.00067
Se6 -0.00129 -0.00150 -0.00041
Se7 -0.00077 -0.00207 0.00316
Se8 0.00033 -0.00227 0.00080
Se9 0.00043 -0.00301 -0.00029
Se10 -0.00001 0.00209 0.00070
Se11 -0.00026 0.00274 0.00053
Se12 -0.00043 -0.00653 -0.00650
Se13 0.00060 -0.00042 0.00100
Se14 0.00045 -0.00029 0.00125
Se15 0.00880 -0.00019 -0.01771
Se16 0.00108 -0.00411 -0.00717
Se17 -0.00054 0.00295 -0.00175
Se18 -0.00070 -0.00198 0.00083
Se19 -0.00092 -0.00030 -0.00043
Se20 0.00144 -0.00413 -0.00001
Se21 -0.00150 -0.00047 0.00003
Se22 -0.00017 -0.00187 -0.00028
Se23 0.00081 -0.00025 -0.00030
Se24 -0.00097 -0.00110 -0.00012
Se25 -0.00005 0.00344 0.00132
Se26 0.00057 -0.00092 0.00035
Se27 0.00055 -0.00160 -0.00024
Se28 0.00071 0.00290 0.00185
Se29 0.00288 0.00218 -0.00583
Se30 0.00011 -0.00221 0.00019
Se31 0.00051 -0.00281 0.00182
Se32 0.00114 -0.00022 0.00129
Se33 0.00027 -0.00133 -0.00137
Se34 -0.00017 0.00178 0.00013
Se35 -0.02375 -0.00698 -0.01584
Se36 0.00096 0.00132 0.00112
Pb1 0.00047 0.00011 -0.00323
Pb2 0.01457 0.01168 0.04617
Pb3 0.00076 0.00008 -0.00239
Pb4 -0.00034 -0.00008 0.00321
```

### The stretched cell

Its vectors, as rows in Å, are:

```
 6.1443   0.0099   0.0064
 0.6139  14.7120   0.0056
 0.5832   1.6777  16.6259
```

It returned this stress in GPa, positive in tension:

```
 0.2181   0.0002   0.0018
 0.0002   0.2149  -0.0015
 0.0018  -0.0015   0.2157
```

So its pressure is -0.2166 GPa from the relaxed cell's 0.0003, at a volume +1.20% from it. The largest force left on an atom is 2.4 meV/Å. Its displaced cells returned these forces in eV/Å, with the shifts in Å:

```
at rest
Si1 0.00064 -0.00230 0.00026
Si2 0.00017 0.00135 -0.00073
Si3 -0.00028 -0.00055 0.00137
Si4 -0.00008 0.00151 -0.00026
Si5 -0.00080 0.00023 0.00039
Si6 0.00050 0.00023 -0.00010
Si7 -0.00017 -0.00135 0.00073
Si8 -0.00064 0.00230 -0.00026
Si9 0.00008 -0.00151 0.00026
Si10 0.00028 0.00055 -0.00137
Si11 -0.00050 -0.00023 0.00010
Si12 0.00080 -0.00023 -0.00039
Ti1 0.00122 0.00142 0.00009
Ti2 -0.00036 0.00036 -0.00190
Ti3 0.00036 -0.00036 0.00190
Ti4 -0.00122 -0.00142 -0.00009
Se1 -0.00073 0.00161 -0.00091
Se2 0.00103 -0.00114 0.00131
Se3 -0.00031 0.00084 -0.00077
Se4 0.00022 -0.00228 -0.00054
Se5 -0.00043 0.00076 -0.00018
Se6 -0.00043 -0.00065 -0.00150
Se7 0.00025 0.00188 0.00036
Se8 0.00005 -0.00063 -0.00094
Se9 0.00101 0.00082 0.00120
Se10 -0.00007 0.00127 -0.00085
Se11 -0.00012 0.00008 0.00118
Se12 -0.00061 -0.00214 -0.00017
Se13 -0.00010 -0.00012 -0.00038
Se14 0.00037 -0.00059 0.00049
Se15 -0.00104 0.00047 -0.00060
Se16 -0.00028 0.00050 0.00074
Se17 0.00011 0.00214 -0.00046
Se18 0.00083 0.00066 0.00074
Se19 -0.00103 0.00114 -0.00131
Se20 0.00073 -0.00161 0.00091
Se21 -0.00101 -0.00082 -0.00120
Se22 -0.00025 -0.00188 -0.00036
Se23 0.00012 -0.00008 -0.00118
Se24 -0.00083 -0.00066 -0.00074
Se25 -0.00022 0.00228 0.00054
Se26 0.00028 -0.00050 -0.00074
Se27 0.00031 -0.00084 0.00077
Se28 0.00061 0.00214 0.00017
Se29 0.00043 -0.00076 0.00018
Se30 0.00007 -0.00127 0.00085
Se31 -0.00011 -0.00214 0.00046
Se32 0.00104 -0.00047 0.00060
Se33 -0.00037 0.00059 -0.00049
Se34 -0.00005 0.00063 0.00094
Se35 0.00010 0.00012 0.00038
Se36 0.00043 0.00065 0.00150
Pb1 0.00031 0.00018 -0.00093
Pb2 -0.00075 -0.00057 -0.00017
Pb3 0.00075 0.00057 0.00017
Pb4 -0.00031 -0.00018 0.00093

Si1 moved by 0.01500 0.00002 0.00002
Si1 -0.21105 -0.03916 0.00192
Si2 0.00475 0.01702 -0.00386
Si3 0.02755 -0.00125 -0.02424
Si4 -0.00202 0.00111 -0.00037
Si5 -0.00103 0.00029 -0.00007
Si6 0.00240 0.00195 -0.00416
Si7 0.00032 -0.00023 0.00064
Si8 -0.00123 0.00309 -0.00019
Si9 0.00043 -0.00167 0.00047
Si10 0.00135 0.00068 -0.00052
Si11 -0.00043 -0.00012 0.00027
Si12 0.00079 -0.00017 -0.00023
Ti1 0.00152 0.00106 -0.00129
Ti2 -0.00117 0.00015 -0.00244
Ti3 0.00059 -0.00041 0.00199
Ti4 -0.00150 -0.00152 -0.00038
Se1 -0.00042 0.00177 -0.00065
Se2 0.00139 -0.00101 0.00145
Se3 -0.00101 0.00091 -0.00057
Se4 0.03009 -0.00349 -0.04514
Se5 -0.00080 0.00103 0.00152
Se6 0.11496 0.04266 0.03385
Se7 0.01489 0.01230 0.00202
Se8 0.02461 -0.02470 0.01829
Se9 0.00087 0.00097 0.00177
Se10 -0.00274 0.00001 0.00385
Se11 0.00001 0.00021 0.00145
Se12 0.00034 -0.00219 -0.00007
Se13 0.00030 0.00018 -0.00035
Se14 0.00160 -0.00166 0.00153
Se15 -0.00106 0.00079 -0.00018
Se16 0.00052 -0.00278 0.00264
Se17 -0.00027 0.00261 -0.00084
Se18 0.00037 0.00020 -0.00036
Se19 -0.00069 0.00174 -0.00178
Se20 0.00074 -0.00174 0.00104
Se21 -0.00106 -0.00081 -0.00116
Se22 -0.00042 -0.00236 -0.00055
Se23 0.00008 -0.00018 -0.00096
Se24 -0.00094 -0.00073 -0.00072
Se25 -0.00093 0.00196 0.00021
Se26 0.00027 -0.00125 -0.00038
Se27 0.00028 -0.00090 0.00061
Se28 0.00064 0.00230 0.00010
Se29 0.00034 -0.00094 0.00026
Se30 -0.00009 -0.00129 0.00069
Se31 0.00164 -0.00489 0.00817
Se32 0.00118 -0.00050 0.00060
Se33 -0.00030 0.00047 -0.00047
Se34 -0.00025 0.00019 0.00019
Se35 0.00069 0.00010 0.00071
Se36 0.00045 0.00102 0.00163
Pb1 -0.00600 -0.00062 0.00371
Pb2 -0.00027 -0.00033 -0.00147
Pb3 0.00040 0.00065 0.00052
Pb4 -0.00063 -0.00050 0.00131

Si1 moved by -0.01500 -0.00002 -0.00002
Si1 0.20406 0.02943 -0.00280
Si2 -0.00426 -0.01434 0.00239
Si3 -0.02780 0.00035 0.02674
Si4 0.00183 0.00190 -0.00012
Si5 -0.00057 0.00016 0.00085
Si6 -0.00137 -0.00147 0.00391
Si7 -0.00065 -0.00245 0.00082
Si8 -0.00007 0.00152 -0.00033
Si9 -0.00026 -0.00134 0.00005
Si10 -0.00078 0.00041 -0.00222
Si11 -0.00057 -0.00034 -0.00006
Si12 0.00081 -0.00028 -0.00054
Ti1 0.00091 0.00178 0.00145
Ti2 0.00044 0.00056 -0.00136
Ti3 0.00014 -0.00031 0.00181
Ti4 -0.00093 -0.00132 0.00020
Se1 -0.00105 0.00146 -0.00117
Se2 0.00068 -0.00126 0.00117
Se3 0.00038 0.00077 -0.00097
Se4 -0.02945 -0.00110 0.04488
Se5 -0.00006 0.00050 -0.00187
Se6 -0.10822 -0.04031 -0.03553
Se7 -0.01416 -0.00792 -0.00111
Se8 -0.02453 0.02422 -0.02098
Se9 0.00114 0.00068 0.00063
Se10 0.00256 0.00252 -0.00549
Se11 -0.00025 -0.00004 0.00091
Se12 -0.00155 -0.00209 -0.00027
Se13 -0.00050 -0.00043 -0.00043
Se14 -0.00085 0.00047 -0.00053
Se15 -0.00101 0.00015 -0.00102
Se16 -0.00107 0.00376 -0.00113
Se17 0.00049 0.00167 -0.00009
Se18 0.00128 0.00113 0.00182
Se19 -0.00137 0.00053 -0.00083
Se20 0.00072 -0.00148 0.00079
Se21 -0.00096 -0.00083 -0.00124
Se22 -0.00008 -0.00140 -0.00018
Se23 0.00017 0.00001 -0.00139
Se24 -0.00073 -0.00060 -0.00076
Se25 0.00049 0.00258 0.00087
Se26 0.00030 0.00025 -0.00110
Se27 0.00035 -0.00077 0.00094
Se28 0.00058 0.00198 0.00023
Se29 0.00052 -0.00059 0.00011
Se30 0.00022 -0.00125 0.00101
Se31 -0.00196 0.00061 -0.00720
Se32 0.00089 -0.00044 0.00060
Se33 -0.00043 0.00071 -0.00051
Se34 0.00015 0.00105 0.00168
Se35 -0.00048 0.00015 0.00005
Se36 0.00041 0.00027 0.00138
Pb1 0.00659 0.00099 -0.00555
Pb2 -0.00123 -0.00080 0.00112
Pb3 0.00110 0.00048 -0.00017
Pb4 -0.00001 0.00015 0.00057

Si1 moved by 0.00063 0.01499 0.00001
Si1 -0.04095 -0.25198 0.01340
Si2 0.01578 0.00517 -0.03870
Si3 -0.01439 -0.00940 -0.01185
Si4 -0.00229 0.00091 -0.00657
Si5 -0.00047 -0.00005 -0.00164
Si6 0.00125 0.00004 0.00000
Si7 0.00003 0.00119 -0.00010
Si8 0.00012 0.00382 0.00044
Si9 0.00056 0.00031 0.00036
Si10 0.00051 -0.00052 0.00097
Si11 -0.00042 -0.00016 0.00018
Si12 0.00067 0.00037 0.00024
Ti1 0.00052 0.00048 -0.00214
Ti2 -0.00130 -0.00105 -0.00385
Ti3 -0.00082 0.00023 0.00053
Ti4 -0.00104 0.00033 -0.00018
Se1 0.00002 0.00249 -0.00027
Se2 0.00157 -0.00039 0.00156
Se3 0.00001 0.00247 0.00040
Se4 -0.00054 0.01984 0.00606
Se5 -0.00032 0.00164 0.00104
Se6 0.04775 0.03008 0.01603
Se7 0.01178 0.12552 0.04710
Se8 -0.02393 0.07058 -0.04560
Se9 0.00059 0.00134 0.00238
Se10 -0.00053 0.00497 0.00287
Se11 -0.00020 0.00066 0.00223
Se12 -0.00044 -0.00141 0.00196
Se13 -0.00094 -0.00108 -0.00093
Se14 -0.00092 0.00221 0.00085
Se15 -0.00127 0.00143 0.00040
Se16 -0.00120 0.00032 0.00834
Se17 -0.00027 0.00358 -0.00028
Se18 0.00008 0.00317 0.00637
Se19 -0.00143 -0.00125 0.00007
Se20 0.00110 -0.00241 0.00143
Se21 -0.00097 -0.00137 -0.00137
Se22 -0.00047 -0.00285 -0.00062
Se23 0.00039 -0.00060 -0.00096
Se24 -0.00131 -0.00117 -0.00069
Se25 -0.00040 0.00142 0.00066
Se26 0.00018 -0.00091 -0.00034
Se27 0.00024 -0.00078 0.00108
Se28 0.00054 0.00133 -0.00049
Se29 0.00031 -0.00154 0.00079
Se30 0.00006 -0.00111 0.00018
Se31 0.00578 -0.00399 0.00668
Se32 0.00122 -0.00148 0.00005
Se33 -0.00015 0.00061 -0.00037
Se34 -0.00036 0.00040 0.00059
Se35 0.00150 -0.00120 0.00299
Se36 0.00061 0.00109 0.00073
Pb1 0.00373 -0.00158 -0.01095
Pb2 0.00015 -0.00038 -0.00426
Pb3 0.00096 0.00130 0.00234
Pb4 -0.00066 -0.00063 0.00084

Si1 moved by -0.00063 -0.01499 -0.00001
Si1 0.04402 0.25463 -0.00685
Si2 -0.01562 -0.00239 0.03770
Si3 0.01374 0.00843 0.01465
Si4 0.00215 0.00213 0.00614
Si5 -0.00113 0.00049 0.00242
Si6 -0.00023 0.00042 -0.00025
Si7 -0.00037 -0.00387 0.00154
Si8 -0.00139 0.00081 -0.00096
Si9 -0.00039 -0.00332 0.00014
Si10 0.00004 0.00161 -0.00369
Si11 -0.00059 -0.00031 0.00004
Si12 0.00092 -0.00082 -0.00102
Ti1 0.00192 0.00235 0.00232
Ti2 0.00058 0.00177 0.00005
Ti3 0.00155 -0.00095 0.00329
Ti4 -0.00139 -0.00317 0.00001
Se1 -0.00149 0.00073 -0.00156
Se2 0.00050 -0.00188 0.00105
Se3 -0.00064 -0.00080 -0.00192
Se4 0.00123 -0.02444 -0.00787
Se5 -0.00055 -0.00011 -0.00140
Se6 -0.04754 -0.03165 -0.01893
Se7 -0.01259 -0.13058 -0.04968
Se8 0.02250 -0.07008 0.04112
Se9 0.00143 0.00030 0.00001
Se10 0.00041 -0.00244 -0.00449
Se11 -0.00004 -0.00050 0.00013
Se12 -0.00077 -0.00288 -0.00231
Se13 0.00073 0.00084 0.00016
Se14 0.00167 -0.00342 0.00014
Se15 -0.00080 -0.00050 -0.00160
Se16 0.00066 0.00065 -0.00694
Se17 0.00050 0.00068 -0.00067
Se18 0.00157 -0.00187 -0.00500
Se19 -0.00064 0.00352 -0.00270
Se20 0.00036 -0.00081 0.00039
Se21 -0.00104 -0.00028 -0.00103
Se22 -0.00003 -0.00091 -0.00010
Se23 -0.00014 0.00043 -0.00140
Se24 -0.00036 -0.00016 -0.00079
Se25 -0.00004 0.00312 0.00042
Se26 0.00039 -0.00010 -0.00113
Se27 0.00040 -0.00090 0.00046
Se28 0.00067 0.00294 0.00083
Se29 0.00056 0.00002 -0.00043
Se30 0.00008 -0.00143 0.00151
Se31 -0.00604 -0.00030 -0.00578
Se32 0.00085 0.00054 0.00115
Se33 -0.00059 0.00057 -0.00062
Se34 0.00027 0.00085 0.00129
Se35 -0.00131 0.00145 -0.00224
Se36 0.00025 0.00020 0.00227
Pb1 -0.00314 0.00198 0.00914
Pb2 -0.00166 -0.00075 0.00395
Pb3 0.00054 -0.00017 -0.00200
Pb4 0.00003 0.00028 0.00104

Si1 moved by 0.00052 0.00151 0.01492
Si1 -0.00472 -0.01886 -0.23158
Si2 -0.00177 -0.03602 -0.02678
Si3 0.01178 0.00133 -0.00667
Si4 0.00021 -0.00089 0.00075
Si5 -0.00117 0.00096 0.00404
Si6 0.00106 0.00137 0.00386
Si7 -0.00028 -0.00148 -0.00021
Si8 -0.00051 0.00318 -0.00129
Si9 0.00019 -0.00161 -0.00090
Si10 0.00085 0.00178 -0.00179
Si11 -0.00063 0.00002 0.00072
Si12 0.00079 -0.00027 -0.00021
Ti1 0.00201 0.00243 0.00283
Ti2 0.00003 0.00162 0.00137
Ti3 0.00106 -0.00026 0.00302
Ti4 -0.00106 -0.00183 0.00054
Se1 -0.00176 0.00097 -0.00183
Se2 0.00017 -0.00159 0.00047
Se3 0.00080 -0.00018 -0.00289
Se4 -0.04254 0.01106 0.13141
Se5 -0.00063 0.00028 -0.00121
Se6 0.02839 0.01582 0.02714
Se7 0.00328 0.06009 0.04454
Se8 0.01135 -0.04283 0.04716
Se9 0.00200 0.00042 -0.00035
Se10 -0.00265 -0.00018 -0.00233
Se11 -0.00002 -0.00027 -0.00020
Se12 -0.00138 -0.00232 -0.00189
Se13 0.00013 0.00005 0.00007
Se14 0.00024 -0.00125 -0.00060
Se15 -0.00153 0.00048 -0.00196
Se16 -0.00191 0.00522 0.00441
Se17 -0.00038 0.00155 -0.00065
Se18 0.00336 0.00597 0.00411
Se19 -0.00112 0.00189 -0.00196
Se20 0.00039 -0.00145 0.00054
Se21 -0.00097 -0.00082 -0.00139
Se22 -0.00034 -0.00207 0.00022
Se23 -0.00008 0.00001 -0.00143
Se24 -0.00079 -0.00050 -0.00022
Se25 -0.00045 0.00216 0.00092
Se26 0.00042 -0.00081 -0.00024
Se27 0.00048 -0.00104 0.00036
Se28 0.00066 0.00207 0.00040
Se29 0.00038 -0.00070 -0.00025
Se30 -0.00012 -0.00187 0.00077
Se31 -0.00286 -0.00218 0.00020
Se32 0.00096 -0.00034 0.00051
Se33 -0.00046 0.00025 -0.00091
Se34 -0.00041 0.00091 0.00148
Se35 -0.00061 0.00082 -0.00045
Se36 0.00020 -0.00036 0.00140
Pb1 -0.00073 -0.00086 0.00389
Pb2 -0.00015 -0.00099 0.00084
Pb3 0.00086 0.00083 0.00006
Pb4 -0.00001 0.00029 0.00219

Si1 moved by -0.00052 -0.00151 -0.01492
Si1 0.01132 0.01389 0.22565
Si2 0.00215 0.03863 0.02496
Si3 -0.01237 -0.00231 0.00940
Si4 -0.00035 0.00390 -0.00121
Si5 -0.00044 -0.00051 -0.00326
Si6 -0.00006 -0.00090 -0.00412
Si7 -0.00007 -0.00122 0.00165
Si8 -0.00077 0.00143 0.00076
Si9 -0.00002 -0.00139 0.00140
Si10 -0.00029 -0.00069 -0.00093
Si11 -0.00038 -0.00049 -0.00051
Si12 0.00081 -0.00018 -0.00056
Ti1 0.00042 0.00040 -0.00266
Ti2 -0.00075 -0.00090 -0.00519
Ti3 -0.00034 -0.00046 0.00080
Ti4 -0.00137 -0.00100 -0.00071
Se1 0.00030 0.00226 0.00000
Se2 0.00190 -0.00067 0.00215
Se3 -0.00144 0.00184 0.00136
Se4 0.03940 -0.01589 -0.12473
Se5 -0.00023 0.00124 0.00085
Se6 -0.02953 -0.01725 -0.03035
Se7 -0.00293 -0.05747 -0.04357
Se8 -0.01241 0.04338 -0.05002
Se9 0.00001 0.00122 0.00275
Se10 0.00249 0.00270 0.00068
Se11 -0.00022 0.00043 0.00255
Se12 0.00017 -0.00196 0.00154
Se13 -0.00034 -0.00030 -0.00084
Se14 0.00050 0.00006 0.00159
Se15 -0.00054 0.00045 0.00076
Se16 0.00133 -0.00417 -0.00293
Se17 0.00060 0.00273 -0.00028
Se18 -0.00167 -0.00457 -0.00263
Se19 -0.00095 0.00038 -0.00065
Se20 0.00107 -0.00178 0.00129
Se21 -0.00104 -0.00082 -0.00101
Se22 -0.00015 -0.00169 -0.00094
Se23 0.00033 -0.00018 -0.00093
Se24 -0.00088 -0.00082 -0.00126
Se25 0.00001 0.00238 0.00017
Se26 0.00015 -0.00019 -0.00123
Se27 0.00015 -0.00063 0.00118
Se28 0.00056 0.00220 -0.00006
Se29 0.00048 -0.00083 0.00061
Se30 0.00025 -0.00068 0.00092
Se31 0.00255 -0.00211 0.00068
Se32 0.00111 -0.00060 0.00068
Se33 -0.00028 0.00094 -0.00007
Se34 0.00032 0.00034 0.00041
Se35 0.00080 -0.00057 0.00121
Se36 0.00066 0.00164 0.00159
Pb1 0.00134 0.00127 -0.00576
Pb2 -0.00136 -0.00014 -0.00116
Pb3 0.00064 0.00031 0.00029
Pb4 -0.00062 -0.00065 -0.00032

Si2 moved by 0.01500 0.00002 0.00002
Si1 0.00506 0.01320 -0.00351
Si2 -0.20812 -0.02692 -0.00011
Si3 -0.00213 -0.00124 0.00108
Si4 0.02691 0.00267 -0.02630
Si5 0.00100 0.00206 -0.00361
Si6 0.00007 0.00035 -0.00030
Si7 0.00181 -0.00055 0.00060
Si8 -0.00016 0.00248 -0.00040
Si9 -0.00058 -0.00121 0.00160
Si10 0.00001 0.00117 -0.00100
Si11 -0.00054 -0.00004 -0.00008
Si12 0.00066 -0.00017 -0.00017
Ti1 0.00036 0.00097 -0.00065
Ti2 0.00017 -0.00006 -0.00336
Ti3 0.00018 -0.00021 0.00178
Ti4 -0.00107 -0.00114 -0.00004
Se1 -0.00040 0.00170 -0.00065
Se2 0.00138 -0.00082 0.00163
Se3 -0.00039 0.00090 0.00004
Se4 0.01456 0.00883 0.00309
Se5 -0.00032 0.00093 0.00006
Se6 -0.00095 -0.00109 -0.00251
Se7 0.02852 0.00087 -0.04491
Se8 0.00095 -0.00378 0.00113
Se9 0.00031 0.00095 0.00151
Se10 0.00149 0.00147 -0.00100
Se11 -0.00066 0.00017 0.00299
Se12 -0.00347 -0.00377 0.00442
Se13 0.00000 -0.00034 -0.00115
Se14 0.00036 -0.00021 0.00087
Se15 0.00006 -0.00055 0.00035
Se16 0.02407 -0.02544 0.02149
Se17 0.00000 0.00153 -0.00112
Se18 0.11399 0.03801 0.03703
Se19 -0.00106 0.00082 -0.00109
Se20 0.00063 -0.00164 0.00082
Se21 -0.00094 -0.00084 -0.00122
Se22 -0.00017 -0.00221 -0.00023
Se23 0.00021 -0.00016 -0.00125
Se24 -0.00150 -0.00160 -0.00153
Se25 -0.00062 0.00186 0.00078
Se26 0.00025 -0.00040 -0.00073
Se27 0.00031 -0.00092 0.00082
Se28 0.00068 0.00218 -0.00012
Se29 0.00104 -0.00058 0.00034
Se30 0.00000 -0.00137 0.00066
Se31 0.00042 -0.00203 0.00076
Se32 0.00099 -0.00064 0.00043
Se33 -0.00043 0.00046 -0.00062
Se34 0.00005 0.00073 0.00088
Se35 0.00150 -0.00339 0.00780
Se36 0.00010 0.00016 0.00148
Pb1 0.00093 0.00030 -0.00223
Pb2 -0.00656 -0.00165 0.00412
Pb3 0.00104 0.00043 0.00026
Pb4 -0.00003 -0.00020 0.00110

Si2 moved by -0.01500 -0.00002 -0.00002
Si1 -0.00394 -0.01779 0.00405
Si2 0.21730 0.03455 0.00025
Si3 0.00159 0.00015 0.00164
Si4 -0.02741 0.00015 0.02602
Si5 -0.00262 -0.00163 0.00443
Si6 0.00095 0.00011 0.00009
Si7 -0.00217 -0.00214 0.00086
Si8 -0.00113 0.00212 -0.00012
Si9 0.00076 -0.00180 -0.00109
Si10 0.00055 -0.00008 -0.00174
Si11 -0.00046 -0.00042 0.00029
Si12 0.00093 -0.00028 -0.00061
Ti1 0.00208 0.00187 0.00083
Ti2 -0.00090 0.00079 -0.00043
Ti3 0.00055 -0.00051 0.00203
Ti4 -0.00137 -0.00170 -0.00013
Se1 -0.00107 0.00152 -0.00118
Se2 0.00068 -0.00145 0.00099
Se3 -0.00024 0.00078 -0.00159
Se4 -0.01435 -0.01397 -0.00436
Se5 -0.00054 0.00060 -0.00043
Se6 0.00011 -0.00020 -0.00048
Se7 -0.02820 0.00290 0.04475
Se8 -0.00087 0.00254 -0.00303
Se9 0.00171 0.00070 0.00088
Se10 -0.00163 0.00107 -0.00069
Se11 0.00042 0.00000 -0.00064
Se12 0.00230 -0.00049 -0.00482
Se13 -0.00020 0.00010 0.00040
Se14 0.00038 -0.00097 0.00012
Se15 -0.00214 0.00149 -0.00156
Se16 -0.02466 0.02563 -0.01924
Se17 0.00021 0.00274 0.00019
Se18 -0.12043 -0.04014 -0.03699
Se19 -0.00101 0.00146 -0.00152
Se20 0.00083 -0.00158 0.00101
Se21 -0.00108 -0.00080 -0.00118
Se22 -0.00033 -0.00153 -0.00049
Se23 0.00004 0.00000 -0.00111
Se24 -0.00016 0.00030 0.00006
Se25 0.00019 0.00270 0.00030
Se26 0.00032 -0.00059 -0.00076
Se27 0.00032 -0.00075 0.00072
Se28 0.00053 0.00210 0.00046
Se29 -0.00018 -0.00095 0.00003
Se30 0.00013 -0.00117 0.00103
Se31 -0.00064 -0.00224 0.00017
Se32 0.00108 -0.00030 0.00077
Se33 -0.00031 0.00072 -0.00037
Se34 -0.00014 0.00051 0.00100
Se35 -0.00119 0.00365 -0.00708
Se36 0.00076 0.00115 0.00153
Pb1 -0.00031 0.00005 0.00037
Pb2 0.00509 0.00052 -0.00448
Pb3 0.00046 0.00071 0.00009
Pb4 -0.00060 -0.00016 0.00077

Si2 moved by 0.00063 0.01499 0.00001
Si1 0.01662 0.00143 -0.03850
Si2 -0.04015 -0.25577 0.00941
Si3 -0.00241 -0.00207 -0.00503
Si4 -0.01522 -0.00485 -0.01248
Si5 -0.00039 0.00004 -0.00019
Si6 0.00078 -0.00039 -0.00222
Si7 0.00070 0.00042 0.00080
Si8 0.00048 0.00479 -0.00068
Si9 0.00049 -0.00125 0.00164
Si10 0.00094 0.00232 -0.00038
Si11 -0.00053 0.00080 0.00101
Si12 0.00082 -0.00018 -0.00039
Ti1 0.00031 -0.00005 -0.00261
Ti2 -0.00099 -0.00074 -0.00436
Ti3 -0.00028 0.00119 0.00127
Ti4 -0.00135 -0.00074 -0.00116
Se1 0.00000 0.00219 -0.00041
Se2 0.00203 0.00004 0.00199
Se3 -0.00082 0.00138 0.00046
Se4 0.01280 0.12807 0.04927
Se5 -0.00047 0.00145 0.00101
Se6 -0.00140 0.00234 0.00434
Se7 -0.00159 0.02505 0.00912
Se8 -0.00109 -0.00015 0.00665
Se9 0.00114 0.00224 0.00300
Se10 0.00030 0.00217 0.00119
Se11 -0.00021 0.00085 0.00266
Se12 -0.00028 0.00091 0.00370
Se13 -0.00012 0.00009 -0.00095
Se14 0.00012 0.00054 0.00147
Se15 -0.00207 0.00299 0.00031
Se16 -0.02265 0.07433 -0.04287
Se17 -0.00015 0.00090 -0.00134
Se18 0.04562 0.02761 0.01647
Se19 -0.00114 -0.00022 -0.00042
Se20 0.00109 -0.00295 0.00161
Se21 -0.00108 -0.00077 -0.00103
Se22 -0.00061 -0.00281 -0.00042
Se23 0.00038 -0.00049 -0.00079
Se24 -0.00139 -0.00024 -0.00083
Se25 -0.00065 0.00131 0.00051
Se26 0.00013 -0.00111 -0.00111
Se27 0.00029 -0.00124 0.00075
Se28 0.00055 0.00222 -0.00016
Se29 0.00001 -0.00205 0.00106
Se30 -0.00032 -0.00217 -0.00012
Se31 0.00141 -0.00313 0.00331
Se32 0.00105 -0.00058 0.00059
Se33 -0.00015 -0.00044 -0.00087
Se34 -0.00041 0.00030 0.00101
Se35 0.00581 -0.00278 0.00625
Se36 -0.00028 -0.00009 0.00111
Pb1 0.00139 -0.00022 -0.00503
Pb2 0.00210 -0.00064 -0.01020
Pb3 0.00080 -0.00009 0.00004
Pb4 0.00003 0.00023 0.00258

Si2 moved by -0.00063 -0.01499 -0.00001
Si1 -0.01516 -0.00612 0.03858
Si2 0.03815 0.25162 -0.01706
Si3 0.00183 0.00094 0.00770
Si4 0.01517 0.00777 0.01191
Si5 -0.00122 0.00041 0.00100
Si6 0.00023 0.00086 0.00202
Si7 -0.00105 -0.00312 0.00068
Si8 -0.00177 -0.00019 0.00017
Si9 -0.00033 -0.00176 -0.00114
Si10 -0.00038 -0.00123 -0.00236
Si11 -0.00048 -0.00126 -0.00080
Si12 0.00078 -0.00027 -0.00039
Ti1 0.00211 0.00288 0.00278
Ti2 0.00027 0.00146 0.00055
Ti3 0.00100 -0.00191 0.00253
Ti4 -0.00108 -0.00209 0.00097
Se1 -0.00147 0.00103 -0.00142
Se2 0.00004 -0.00231 0.00062
Se3 0.00019 0.00030 -0.00201
Se4 -0.01098 -0.12395 -0.04715
Se5 -0.00039 0.00008 -0.00137
Se6 0.00055 -0.00360 -0.00724
Se7 0.00181 -0.02125 -0.00766
Se8 0.00116 -0.00108 -0.00846
Se9 0.00088 -0.00059 -0.00062
Se10 -0.00044 0.00038 -0.00287
Se11 -0.00003 -0.00069 -0.00031
Se12 -0.00096 -0.00518 -0.00411
Se13 -0.00007 -0.00034 0.00019
Se14 0.00061 -0.00171 -0.00048
Se15 -0.00002 -0.00204 -0.00151
Se16 0.02377 -0.07545 0.04711
Se17 0.00036 0.00336 0.00041
Se18 -0.04471 -0.02591 -0.01502
Se19 -0.00093 0.00248 -0.00219
Se20 0.00038 -0.00028 0.00022
Se21 -0.00094 -0.00088 -0.00136
Se22 0.00011 -0.00094 -0.00030
Se23 -0.00014 0.00032 -0.00156
Se24 -0.00028 -0.00108 -0.00066
Se25 0.00022 0.00325 0.00057
Se26 0.00043 0.00012 -0.00037
Se27 0.00033 -0.00044 0.00080
Se28 0.00067 0.00206 0.00050
Se29 0.00085 0.00052 -0.00069
Se30 0.00045 -0.00037 0.00181
Se31 -0.00161 -0.00114 -0.00236
Se32 0.00102 -0.00035 0.00061
Se33 -0.00059 0.00162 -0.00011
Se34 0.00032 0.00094 0.00087
Se35 -0.00557 0.00303 -0.00545
Se36 0.00114 0.00140 0.00190
Pb1 -0.00075 0.00057 0.00313
Pb2 -0.00356 -0.00053 0.00980
Pb3 0.00070 0.00122 0.00030
Pb4 -0.00065 -0.00059 -0.00071

Si2 moved by 0.00052 0.00151 0.01492
Si1 -0.00068 -0.03930 -0.02548
Si2 -0.01282 -0.01163 -0.22251
Si3 0.00013 -0.00329 0.00169
Si4 0.01118 0.00384 -0.00793
Si5 -0.00018 0.00091 0.00467
Si6 0.00030 0.00135 0.00358
Si7 -0.00014 -0.00108 -0.00131
Si8 -0.00060 0.00174 -0.00115
Si9 0.00019 -0.00036 -0.00094
Si10 0.00022 0.00045 -0.00135
Si11 -0.00056 -0.00040 0.00022
Si12 0.00076 -0.00001 0.00003
Ti1 0.00165 0.00272 0.00355
Ti2 0.00041 0.00138 0.00100
Ti3 0.00067 -0.00068 0.00261
Ti4 -0.00083 -0.00131 0.00099
Se1 -0.00178 0.00118 -0.00179
Se2 -0.00005 -0.00186 0.00037
Se3 0.00087 0.00041 -0.00236
Se4 0.00467 0.05551 0.04331
Se5 -0.00033 0.00038 -0.00158
Se6 0.00175 0.00499 0.00216
Se7 -0.03914 0.01506 0.12286
Se8 -0.00166 0.00420 0.00258
Se9 0.00211 0.00001 -0.00115
Se10 -0.00114 0.00102 -0.00252
Se11 -0.00026 -0.00030 0.00001
Se12 -0.00293 -0.00287 -0.00187
Se13 -0.00061 -0.00074 -0.00021
Se14 -0.00029 -0.00055 -0.00100
Se15 -0.00119 -0.00006 -0.00174
Se16 0.01237 -0.04398 0.04814
Se17 -0.00037 0.00271 -0.00003
Se18 0.03142 0.01519 0.03019
Se19 -0.00125 0.00135 -0.00168
Se20 0.00040 -0.00114 0.00043
Se21 -0.00090 -0.00111 -0.00157
Se22 -0.00011 -0.00197 0.00036
Se23 -0.00002 -0.00005 -0.00154
Se24 -0.00113 -0.00098 -0.00035
Se25 -0.00031 0.00204 0.00141
Se26 0.00053 -0.00067 0.00021
Se27 0.00042 -0.00088 0.00055
Se28 0.00060 0.00157 0.00011
Se29 0.00058 -0.00054 -0.00025
Se30 0.00010 -0.00133 0.00091
Se31 -0.00076 -0.00145 -0.00018
Se32 0.00102 -0.00083 0.00021
Se33 -0.00045 0.00074 -0.00064
Se34 -0.00015 0.00101 0.00119
Se35 -0.00264 0.00007 -0.00012
Se36 0.00042 0.00024 0.00144
Pb1 0.00086 -0.00039 0.00000
Pb2 -0.00117 -0.00179 0.00392
Pb3 0.00108 0.00139 0.00146
Pb4 -0.00026 0.00006 0.00111

Si2 moved by -0.00052 -0.00151 -0.01492
Si1 0.00190 0.03476 0.02636
Si2 0.00792 0.01459 0.22761
Si3 -0.00070 0.00219 0.00100
Si4 -0.01133 -0.00096 0.00742
Si5 -0.00140 -0.00048 -0.00383
Si6 0.00072 -0.00088 -0.00380
Si7 -0.00019 -0.00161 0.00278
Si8 -0.00069 0.00286 0.00064
Si9 -0.00003 -0.00266 0.00146
Si10 0.00034 0.00064 -0.00139
Si11 -0.00044 -0.00007 -0.00002
Si12 0.00084 -0.00044 -0.00081
Ti1 0.00078 0.00012 -0.00337
Ti2 -0.00114 -0.00066 -0.00479
Ti3 0.00005 -0.00003 0.00120
Ti4 -0.00160 -0.00152 -0.00117
Se1 0.00032 0.00204 -0.00004
Se2 0.00211 -0.00042 0.00224
Se3 -0.00149 0.00127 0.00080
Se4 -0.00406 -0.05892 -0.04462
Se5 -0.00053 0.00115 0.00121
Se6 -0.00262 -0.00635 -0.00517
Se7 0.04322 -0.01108 -0.12980
Se8 0.00176 -0.00550 -0.00446
Se9 -0.00007 0.00164 0.00353
Se10 0.00101 0.00153 0.00084
Se11 0.00001 0.00047 0.00235
Se12 0.00174 -0.00138 0.00148
Se13 0.00041 0.00050 -0.00056
Se14 0.00102 -0.00063 0.00198
Se15 -0.00089 0.00101 0.00054
Se16 -0.01188 0.04331 -0.04589
Se17 0.00059 0.00156 -0.00089
Se18 -0.02947 -0.01370 -0.02848
Se19 -0.00082 0.00092 -0.00093
Se20 0.00106 -0.00209 0.00140
Se21 -0.00112 -0.00054 -0.00083
Se22 -0.00039 -0.00177 -0.00109
Se23 0.00026 -0.00011 -0.00081
Se24 -0.00054 -0.00035 -0.00114
Se25 -0.00013 0.00251 -0.00033
Se26 0.00003 -0.00032 -0.00169
Se27 0.00021 -0.00080 0.00099
Se28 0.00062 0.00271 0.00023
Se29 0.00029 -0.00099 0.00062
Se30 0.00004 -0.00122 0.00079
Se31 0.00055 -0.00282 0.00112
Se32 0.00106 -0.00011 0.00098
Se33 -0.00028 0.00045 -0.00034
Se34 0.00006 0.00024 0.00069
Se35 0.00293 0.00019 0.00093
Se36 0.00044 0.00107 0.00158
Pb1 -0.00023 0.00074 -0.00188
Pb2 -0.00031 0.00061 -0.00428
Pb3 0.00042 -0.00025 -0.00111
Pb4 -0.00037 -0.00042 0.00075

Si3 moved by 0.01500 0.00002 0.00002
Si1 0.02846 -0.01757 0.01309
Si2 -0.00171 -0.00071 -0.00003
Si3 -0.18500 -0.02197 -0.00483
Si4 0.00070 0.00166 0.00011
Si5 -0.00055 0.00017 0.00067
Si6 -0.00230 -0.00477 0.00666
Si7 -0.00044 -0.00067 0.00061
Si8 0.00044 0.00250 0.00026
Si9 -0.00005 -0.00150 -0.00091
Si10 -0.00069 -0.00007 -0.00049
Si11 -0.00070 -0.00038 0.00048
Si12 0.00061 -0.00057 -0.00077
Ti1 0.00083 0.00143 0.00061
Ti2 0.00114 0.00096 -0.00242
Ti3 -0.00021 0.00013 0.00250
Ti4 -0.00044 -0.00143 0.00040
Se1 -0.00091 0.00159 -0.00085
Se2 0.00092 -0.00105 0.00135
Se3 0.00095 0.00202 -0.00063
Se4 0.00090 0.00149 -0.00349
Se5 -0.00011 0.00085 -0.00188
Se6 0.01502 0.00131 -0.03397
Se7 -0.00099 0.00454 -0.00216
Se8 0.09764 0.03442 0.00919
Se9 0.00112 0.00072 0.00100
Se10 0.01678 0.02674 0.00067
Se11 -0.00031 0.00005 0.00116
Se12 -0.00087 -0.00205 -0.00060
Se13 0.00001 -0.00031 0.00029
Se14 -0.00100 0.00013 -0.00107
Se15 -0.00100 0.00029 -0.00085
Se16 -0.00047 0.00142 -0.00035
Se17 0.00006 0.00214 -0.00078
Se18 0.00147 0.00053 0.00063
Se19 -0.00130 0.00029 -0.00071
Se20 0.00069 -0.00157 0.00067
Se21 -0.00086 -0.00098 -0.00112
Se22 -0.00031 -0.00197 -0.00030
Se23 0.00039 0.00036 -0.00212
Se24 -0.00105 -0.00093 -0.00046
Se25 0.00046 0.00161 0.00035
Se26 0.00044 -0.00041 -0.00056
Se27 0.00055 -0.00097 0.00058
Se28 0.00043 0.00170 0.00050
Se29 0.00050 -0.00068 -0.00021
Se30 0.00035 -0.00132 0.00020
Se31 0.01942 -0.02857 0.02235
Se32 0.00081 -0.00030 0.00065
Se33 -0.00043 0.00059 -0.00068
Se34 -0.00006 0.00093 0.00097
Se35 -0.00020 0.00016 0.00015
Se36 0.00049 0.00100 0.00088
Pb1 0.01035 -0.00081 -0.00634
Pb2 -0.00099 -0.00065 0.00053
Pb3 0.00110 0.00046 0.00000
Pb4 -0.00014 0.00003 0.00106

Si3 moved by -0.01500 -0.00002 -0.00002
Si1 -0.02685 0.01295 -0.01232
Si2 0.00201 0.00340 -0.00140
Si3 0.17559 0.01872 0.00478
Si4 -0.00086 0.00135 -0.00062
Si5 -0.00105 0.00028 0.00011
Si6 0.00319 0.00521 -0.00681
Si7 0.00010 -0.00202 0.00085
Si8 -0.00170 0.00211 -0.00078
Si9 0.00022 -0.00151 0.00141
Si10 0.00123 0.00115 -0.00223
Si11 -0.00030 -0.00008 -0.00026
Si12 0.00099 0.00013 0.00000
Ti1 0.00158 0.00141 -0.00043
Ti2 -0.00183 -0.00024 -0.00141
Ti3 0.00093 -0.00085 0.00131
Ti4 -0.00200 -0.00140 -0.00057
Se1 -0.00056 0.00164 -0.00098
Se2 0.00114 -0.00121 0.00127
Se3 -0.00158 -0.00033 -0.00087
Se4 -0.00054 -0.00602 0.00240
Se5 -0.00074 0.00067 0.00146
Se6 -0.01564 -0.00270 0.03175
Se7 0.00148 -0.00077 0.00284
Se8 -0.09018 -0.03347 -0.00957
Se9 0.00090 0.00092 0.00140
Se10 -0.01644 -0.02386 -0.00225
Se11 0.00006 0.00011 0.00120
Se12 -0.00035 -0.00223 0.00026
Se13 -0.00021 0.00006 -0.00106
Se14 0.00171 -0.00131 0.00204
Se15 -0.00107 0.00065 -0.00035
Se16 -0.00010 -0.00041 0.00181
Se17 0.00016 0.00213 -0.00015
Se18 0.00020 0.00080 0.00085
Se19 -0.00078 0.00197 -0.00190
Se20 0.00077 -0.00166 0.00116
Se21 -0.00116 -0.00067 -0.00128
Se22 -0.00019 -0.00179 -0.00042
Se23 -0.00015 -0.00053 -0.00023
Se24 -0.00062 -0.00040 -0.00103
Se25 -0.00090 0.00294 0.00073
Se26 0.00013 -0.00059 -0.00092
Se27 0.00008 -0.00071 0.00097
Se28 0.00078 0.00257 -0.00016
Se29 0.00036 -0.00085 0.00057
Se30 -0.00021 -0.00122 0.00148
Se31 -0.01907 0.02398 -0.02114
Se32 0.00127 -0.00064 0.00055
Se33 -0.00031 0.00059 -0.00031
Se34 -0.00003 0.00032 0.00091
Se35 0.00040 0.00009 0.00062
Se36 0.00036 0.00029 0.00210
Pb1 -0.00963 0.00123 0.00436
Pb2 -0.00052 -0.00048 -0.00087
Pb3 0.00041 0.00068 0.00034
Pb4 -0.00049 -0.00038 0.00081

Si3 moved by 0.00063 0.01499 0.00001
Si1 0.00101 -0.01174 0.00357
Si2 -0.00060 -0.00019 -0.00326
Si3 -0.02605 -0.26123 0.04126
Si4 0.00028 0.00164 -0.00093
Si5 -0.00095 0.00034 0.00089
Si6 -0.01163 -0.00485 0.03121
Si7 0.00044 0.00044 0.00043
Si8 -0.00046 0.00124 0.00111
Si9 -0.00004 0.00041 -0.00027
Si10 -0.00037 0.00008 -0.00076
Si11 -0.00031 -0.00028 -0.00001
Si12 0.00081 0.00076 0.00021
Ti1 -0.00009 0.00191 0.00274
Ti2 0.00102 -0.00129 0.00100
Ti3 -0.00041 -0.00058 -0.00002
Ti4 -0.00179 0.00058 -0.00056
Se1 -0.00110 0.00167 -0.00088
Se2 0.00012 -0.00051 0.00025
Se3 0.00396 0.00501 -0.00446
Se4 0.00198 -0.00010 -0.00158
Se5 0.00039 -0.00062 -0.00706
Se6 -0.00267 0.01164 -0.00232
Se7 0.00134 0.00441 0.00109
Se8 0.03360 0.02922 0.00002
Se9 0.00124 0.00012 0.00044
Se10 0.02838 0.11393 0.01565
Se11 -0.00024 0.00026 0.00024
Se12 -0.00060 -0.00225 -0.00027
Se13 -0.00001 -0.00079 0.00024
Se14 -0.00156 0.00711 -0.00339
Se15 -0.00097 -0.00002 -0.00155
Se16 -0.00034 0.00064 0.00119
Se17 -0.00004 0.00239 -0.00065
Se18 0.00046 0.00140 0.00123
Se19 -0.00092 -0.00045 -0.00053
Se20 0.00120 -0.00216 0.00158
Se21 -0.00137 -0.00175 -0.00151
Se22 -0.00022 -0.00259 -0.00118
Se23 0.00070 -0.00089 -0.00105
Se24 -0.00104 -0.00117 -0.00061
Se25 -0.00071 0.00276 0.00097
Se26 0.00030 -0.00122 -0.00045
Se27 0.00025 -0.00027 0.00153
Se28 0.00075 0.00140 -0.00023
Se29 0.00046 -0.00107 0.00088
Se30 0.00012 -0.00101 0.00085
Se31 -0.01935 0.11760 -0.07040
Se32 0.00147 -0.00188 0.00034
Se33 -0.00031 0.00095 -0.00052
Se34 0.00005 0.00145 0.00120
Se35 0.00018 -0.00024 0.00058
Se36 0.00049 0.00083 0.00137
Pb1 -0.00736 -0.01387 -0.00894
Pb2 -0.00078 0.00046 -0.00039
Pb3 0.00152 0.00364 0.00059
Pb4 -0.00021 -0.00126 0.00113

Si3 moved by -0.00063 -0.01499 -0.00001
Si1 0.00029 0.00732 -0.00299
Si2 0.00093 0.00293 0.00184
Si3 0.02881 0.26313 -0.02958
Si4 -0.00045 0.00138 0.00042
Si5 -0.00065 0.00009 -0.00013
Si6 0.01265 0.00520 -0.03149
Si7 -0.00077 -0.00311 0.00103
Si8 -0.00082 0.00336 -0.00162
Si9 0.00021 -0.00341 0.00077
Si10 0.00093 0.00101 -0.00197
Si11 -0.00070 -0.00018 0.00021
Si12 0.00079 -0.00121 -0.00098
Ti1 0.00251 0.00091 -0.00255
Ti2 -0.00174 0.00195 -0.00485
Ti3 0.00114 -0.00014 0.00383
Ti4 -0.00064 -0.00342 0.00038
Se1 -0.00036 0.00156 -0.00095
Se2 0.00195 -0.00174 0.00236
Se3 -0.00460 -0.00330 0.00298
Se4 -0.00158 -0.00451 0.00052
Se5 -0.00125 0.00215 0.00662
Se6 0.00213 -0.01297 -0.00158
Se7 -0.00084 -0.00067 -0.00041
Se8 -0.03328 -0.03086 -0.00198
Se9 0.00078 0.00153 0.00196
Se10 -0.03042 -0.11889 -0.02060
Se11 -0.00001 -0.00008 0.00213
Se12 -0.00062 -0.00202 -0.00006
Se13 -0.00019 0.00053 -0.00100
Se14 0.00233 -0.00824 0.00451
Se15 -0.00111 0.00096 0.00035
Se16 -0.00022 0.00035 0.00030
Se17 0.00026 0.00188 -0.00028
Se18 0.00121 -0.00008 0.00025
Se19 -0.00115 0.00272 -0.00209
Se20 0.00027 -0.00106 0.00024
Se21 -0.00065 0.00010 -0.00089
Se22 -0.00028 -0.00118 0.00045
Se23 -0.00045 0.00071 -0.00130
Se24 -0.00063 -0.00016 -0.00087
Se25 0.00027 0.00179 0.00011
Se26 0.00026 0.00021 -0.00103
Se27 0.00038 -0.00141 0.00002
Se28 0.00047 0.00286 0.00056
Se29 0.00041 -0.00046 -0.00052
Se30 0.00002 -0.00154 0.00084
Se31 0.01725 -0.11697 0.06648
Se32 0.00061 0.00094 0.00086
Se33 -0.00043 0.00023 -0.00046
Se34 -0.00014 -0.00020 0.00067
Se35 0.00002 0.00049 0.00019
Se36 0.00037 0.00047 0.00164
Pb1 0.00790 0.01422 0.00710
Pb2 -0.00073 -0.00159 0.00004
Pb3 -0.00001 -0.00249 -0.00024
Pb4 -0.00042 0.00091 0.00074

Si3 moved by 0.00052 0.00151 0.01492
Si1 -0.02386 -0.01586 -0.00496
Si2 -0.00024 -0.00519 0.00006
Si3 -0.01081 0.00784 -0.23875
Si4 0.00036 0.00073 0.00308
Si5 -0.00120 0.00098 0.00342
Si6 -0.00142 0.00971 0.01437
Si7 0.00026 -0.00017 0.00060
Si8 0.00025 0.00448 -0.00079
Si9 -0.00029 -0.00159 -0.00274
Si10 0.00105 0.00104 0.00012
Si11 -0.00072 -0.00024 0.00143
Si12 0.00106 -0.00030 -0.00053
Ti1 0.00241 0.00255 0.00273
Ti2 0.00167 0.00380 0.00216
Ti3 0.00077 -0.00012 0.00353
Ti4 -0.00079 -0.00147 0.00141
Se1 -0.00197 0.00051 -0.00187
Se2 0.00000 -0.00147 0.00019
Se3 0.00155 0.00015 -0.00180
Se4 0.00436 0.00361 -0.00178
Se5 -0.00088 0.00046 -0.00006
Se6 -0.02253 0.00262 0.12811
Se7 0.00441 0.00785 0.00073
Se8 0.01937 0.00523 0.01850
Se9 0.00170 0.00025 -0.00037
Se10 0.00774 0.03985 0.02275
Se11 -0.00019 -0.00057 -0.00034
Se12 -0.00045 -0.00266 -0.00215
Se13 0.00069 -0.00049 0.00126
Se14 -0.00122 -0.00148 -0.00330
Se15 -0.00116 -0.00005 -0.00177
Se16 -0.00064 0.00213 -0.00082
Se17 -0.00058 0.00206 -0.00153
Se18 0.00159 0.00245 -0.00133
Se19 -0.00143 0.00090 -0.00122
Se20 0.00023 -0.00152 0.00028
Se21 -0.00104 -0.00067 -0.00162
Se22 -0.00072 -0.00235 0.00044
Se23 -0.00050 -0.00013 -0.00142
Se24 -0.00108 -0.00101 0.00017
Se25 -0.00066 0.00172 -0.00010
Se26 0.00075 -0.00117 0.00016
Se27 0.00077 -0.00107 0.00000
Se28 0.00029 0.00170 0.00100
Se29 0.00043 -0.00063 -0.00071
Se30 0.00002 -0.00192 -0.00028
Se31 0.01543 -0.06437 0.06041
Se32 0.00081 -0.00025 0.00064
Se33 -0.00047 0.00036 -0.00107
Se34 -0.00068 0.00057 0.00030
Se35 -0.00073 0.00106 -0.00122
Se36 0.00009 0.00092 0.00140
Pb1 0.00824 0.00058 -0.00143
Pb2 -0.00067 -0.00048 0.00211
Pb3 0.00093 0.00133 -0.00053
Pb4 -0.00031 -0.00018 0.00315

Si3 moved by -0.00052 -0.00151 -0.01492
Si1 0.02500 0.01124 0.00544
Si2 0.00057 0.00789 -0.00145
Si3 0.01484 -0.00938 0.23563
Si4 -0.00052 0.00228 -0.00356
Si5 -0.00039 -0.00053 -0.00263
Si6 0.00241 -0.00943 -0.01460
Si7 -0.00058 -0.00250 0.00086
Si8 -0.00153 0.00012 0.00029
Si9 0.00046 -0.00142 0.00325
Si10 -0.00049 0.00005 -0.00285
Si11 -0.00029 -0.00022 -0.00121
Si12 0.00054 -0.00014 -0.00025
Ti1 0.00001 0.00029 -0.00254
Ti2 -0.00237 -0.00307 -0.00596
Ti3 -0.00003 -0.00060 0.00028
Ti4 -0.00165 -0.00137 -0.00158
Se1 0.00050 0.00271 0.00004
Se2 0.00206 -0.00080 0.00242
Se3 -0.00217 0.00152 0.00025
Se4 -0.00397 -0.00819 0.00070
Se5 0.00002 0.00105 -0.00038
Se6 0.01847 -0.00440 -0.12395
Se7 -0.00385 -0.00406 -0.00006
Se8 -0.01946 -0.00660 -0.02061
Se9 0.00031 0.00139 0.00276
Se10 -0.00818 -0.03851 -0.02450
Se11 -0.00005 0.00073 0.00269
Se12 -0.00077 -0.00162 0.00180
Se13 -0.00088 0.00025 -0.00202
Se14 0.00195 0.00030 0.00424
Se15 -0.00091 0.00098 0.00056
Se16 0.00007 -0.00113 0.00229
Se17 0.00079 0.00222 0.00059
Se18 0.00008 -0.00111 0.00277
Se19 -0.00064 0.00138 -0.00140
Se20 0.00123 -0.00170 0.00155
Se21 -0.00098 -0.00098 -0.00078
Se22 0.00023 -0.00141 -0.00117
Se23 0.00074 -0.00004 -0.00092
Se24 -0.00059 -0.00032 -0.00165
Se25 0.00022 0.00281 0.00116
Se26 -0.00018 0.00017 -0.00164
Se27 -0.00014 -0.00060 0.00154
Se28 0.00093 0.00257 -0.00066
Se29 0.00043 -0.00090 0.00108
Se30 0.00011 -0.00062 0.00197
Se31 -0.01635 0.06253 -0.06028
Se32 0.00126 -0.00069 0.00056
Se33 -0.00026 0.00082 0.00009
Se34 0.00059 0.00068 0.00157
Se35 0.00093 -0.00081 0.00197
Se36 0.00076 0.00037 0.00161
Pb1 -0.00766 -0.00021 -0.00047
Pb2 -0.00084 -0.00065 -0.00244
Pb3 0.00058 -0.00018 0.00086
Pb4 -0.00032 -0.00017 -0.00127

Si4 moved by 0.01500 0.00002 0.00002
Si1 -0.00126 -0.00445 0.00082
Si2 0.02714 -0.01501 0.01117
Si3 0.00050 -0.00022 0.00175
Si4 -0.17300 -0.02258 -0.00554
Si5 -0.00365 -0.00541 0.00755
Si6 0.00087 0.00013 0.00015
Si7 -0.00083 -0.00091 0.00082
Si8 -0.00030 0.00276 -0.00021
Si9 0.00095 -0.00171 0.00068
Si10 0.00014 0.00043 -0.00173
Si11 -0.00022 -0.00046 0.00027
Si12 0.00087 -0.00029 -0.00016
Ti1 0.00284 0.00208 -0.00024
Ti2 -0.00093 0.00046 -0.00116
Ti3 0.00040 -0.00042 0.00242
Ti4 -0.00118 -0.00153 0.00013
Se1 -0.00085 0.00170 -0.00097
Se2 0.00086 -0.00123 0.00131
Se3 -0.00016 0.00068 -0.00109
Se4 -0.00113 0.00024 -0.00311
Se5 -0.00058 0.00074 -0.00029
Se6 0.00022 -0.00082 -0.00156
Se7 0.00149 0.00580 -0.00253
Se8 -0.00020 0.00027 -0.00200
Se9 0.00232 0.00182 0.00110
Se10 -0.00042 0.00139 -0.00132
Se11 0.00032 0.00039 -0.00103
Se12 0.01897 0.02470 0.00575
Se13 -0.00031 0.00031 -0.00033
Se14 0.00041 -0.00086 0.00020
Se15 -0.00230 0.00124 -0.00220
Se16 0.08858 0.03107 0.01001
Se17 0.00027 0.00233 -0.00032
Se18 0.01494 0.00522 -0.03001
Se19 -0.00108 0.00122 -0.00156
Se20 0.00074 -0.00177 0.00093
Se21 -0.00099 -0.00085 -0.00138
Se22 -0.00089 -0.00170 -0.00071
Se23 0.00009 -0.00006 -0.00132
Se24 -0.00053 -0.00041 -0.00074
Se25 -0.00027 0.00218 0.00045
Se26 0.00010 -0.00073 -0.00127
Se27 0.00036 -0.00064 0.00060
Se28 0.00050 0.00210 -0.00007
Se29 -0.00013 -0.00097 0.00021
Se30 0.00013 -0.00112 0.00107
Se31 -0.00037 -0.00221 0.00021
Se32 0.00105 -0.00041 0.00058
Se33 -0.00022 0.00055 -0.00045
Se34 0.00007 0.00025 0.00123
Se35 0.01952 -0.02313 0.01630
Se36 0.00042 0.00074 0.00172
Pb1 0.00001 0.00028 -0.00026
Pb2 0.00688 -0.00167 -0.00526
Pb3 0.00049 0.00047 0.00064
Pb4 -0.00066 0.00000 0.00079

Si4 moved by -0.01500 -0.00002 -0.00002
Si1 0.00258 -0.00015 -0.00031
Si2 -0.02716 0.01772 -0.01287
Si3 -0.00106 -0.00088 0.00098
Si4 0.18166 0.02709 0.00789
Si5 0.00217 0.00588 -0.00682
Si6 0.00013 0.00034 -0.00036
Si7 0.00051 -0.00179 0.00064
Si8 -0.00099 0.00183 -0.00031
Si9 -0.00080 -0.00130 -0.00017
Si10 0.00042 0.00067 -0.00100
Si11 -0.00078 0.00000 -0.00007
Si12 0.00072 -0.00017 -0.00062
Ti1 -0.00043 0.00076 0.00044
Ti2 0.00022 0.00026 -0.00266
Ti3 0.00031 -0.00030 0.00138
Ti4 -0.00125 -0.00131 -0.00031
Se1 -0.00062 0.00152 -0.00086
Se2 0.00120 -0.00104 0.00130
Se3 -0.00047 0.00100 -0.00045
Se4 0.00158 -0.00480 0.00208
Se5 -0.00028 0.00079 -0.00008
Se6 -0.00108 -0.00048 -0.00144
Se7 -0.00092 -0.00207 0.00327
Se8 0.00029 -0.00154 0.00013
Se9 -0.00030 -0.00018 0.00125
Se10 0.00029 0.00115 -0.00036
Se11 -0.00058 -0.00022 0.00344
Se12 -0.02070 -0.02914 -0.00616
Se13 0.00011 -0.00055 -0.00044
Se14 0.00032 -0.00032 0.00079
Se15 0.00025 -0.00030 0.00102
Se16 -0.09647 -0.03203 -0.01016
Se17 -0.00005 0.00194 -0.00061
Se18 -0.01353 -0.00373 0.03080
Se19 -0.00098 0.00105 -0.00106
Se20 0.00072 -0.00145 0.00089
Se21 -0.00103 -0.00080 -0.00101
Se22 0.00039 -0.00204 -0.00001
Se23 0.00016 -0.00011 -0.00104
Se24 -0.00115 -0.00091 -0.00074
Se25 -0.00017 0.00237 0.00064
Se26 0.00047 -0.00026 -0.00020
Se27 0.00026 -0.00104 0.00095
Se28 0.00072 0.00218 0.00041
Se29 0.00100 -0.00056 0.00017
Se30 0.00000 -0.00142 0.00062
Se31 0.00015 -0.00206 0.00072
Se32 0.00102 -0.00053 0.00062
Se33 -0.00051 0.00063 -0.00054
Se34 -0.00016 0.00100 0.00065
Se35 -0.01986 0.02388 -0.01589
Se36 0.00043 0.00055 0.00129
Pb1 0.00063 0.00008 -0.00161
Pb2 -0.00846 0.00048 0.00501
Pb3 0.00102 0.00066 -0.00030
Pb4 0.00004 -0.00036 0.00108

Si4 moved by 0.00063 0.01499 0.00001
Si1 0.00017 -0.00301 -0.00207
Si2 0.00254 -0.00578 0.00274
Si3 -0.00009 -0.00041 0.00059
Si4 -0.03368 -0.26293 0.02600
Si5 -0.01211 -0.00889 0.02913
Si6 0.00038 0.00005 0.00004
Si7 0.00009 -0.00109 0.00185
Si8 -0.00080 0.00414 -0.00054
Si9 -0.00008 -0.00305 0.00148
Si10 0.00028 0.00245 -0.00166
Si11 -0.00054 0.00116 0.00014
Si12 0.00105 -0.00085 -0.00049
Ti1 0.00229 0.00007 0.00247
Ti2 -0.00201 0.00103 0.00055
Ti3 -0.00016 0.00174 0.00137
Ti4 -0.00191 -0.00137 -0.00200
Se1 -0.00162 0.00189 -0.00188
Se2 0.00086 -0.00132 0.00172
Se3 -0.00008 0.00004 -0.00138
Se4 0.00065 -0.00056 0.00021
Se5 -0.00025 0.00110 -0.00106
Se6 -0.00085 -0.00016 -0.00093
Se7 0.00119 0.00298 -0.00057
Se8 -0.00001 -0.00059 -0.00039
Se9 0.00498 0.00477 -0.00169
Se10 -0.00001 0.00126 -0.00094
Se11 0.00136 -0.00021 -0.00541
Se12 0.03245 0.11088 0.02977
Se13 -0.00025 0.00075 -0.00021
Se14 0.00038 -0.00105 -0.00047
Se15 -0.00279 0.00796 -0.00306
Se16 0.03047 0.02886 0.00220
Se17 0.00028 0.00137 -0.00012
Se18 -0.00009 0.01352 -0.00907
Se19 -0.00073 0.00019 -0.00047
Se20 0.00138 -0.00365 0.00214
Se21 -0.00106 -0.00037 -0.00060
Se22 0.00023 -0.00228 -0.00037
Se23 0.00054 -0.00032 -0.00056
Se24 -0.00043 0.00037 -0.00110
Se25 -0.00022 0.00184 0.00025
Se26 0.00016 -0.00028 -0.00118
Se27 0.00002 -0.00184 0.00080
Se28 0.00068 0.00252 -0.00037
Se29 0.00102 -0.00153 0.00110
Se30 -0.00031 -0.00149 0.00031
Se31 0.00005 -0.00255 0.00070
Se32 0.00097 0.00022 0.00072
Se33 0.00001 -0.00058 -0.00056
Se34 -0.00009 0.00014 0.00119
Se35 -0.01545 0.12454 -0.06009
Se36 0.00012 0.00002 0.00157
Pb1 0.00023 0.00134 -0.00139
Pb2 -0.00930 -0.01263 -0.01022
Pb3 0.00048 -0.00049 0.00048
Pb4 -0.00040 0.00207 0.00134

Si4 moved by -0.00063 -0.01499 -0.00001
Si1 0.00111 -0.00164 0.00255
Si2 -0.00223 0.00831 -0.00427
Si3 -0.00047 -0.00069 0.00215
Si4 0.02990 0.26590 -0.03579
Si5 0.01049 0.00943 -0.02830
Si6 0.00063 0.00043 -0.00023
Si7 -0.00044 -0.00161 -0.00040
Si8 -0.00049 0.00045 0.00003
Si9 0.00026 0.00005 -0.00099
Si10 0.00029 -0.00136 -0.00106
Si11 -0.00047 -0.00161 0.00006
Si12 0.00055 0.00040 -0.00029
Ti1 0.00015 0.00283 -0.00225
Ti2 0.00130 -0.00030 -0.00437
Ti3 0.00086 -0.00248 0.00242
Ti4 -0.00051 -0.00148 0.00182
Se1 0.00015 0.00132 0.00005
Se2 0.00120 -0.00095 0.00090
Se3 -0.00055 0.00164 -0.00017
Se4 -0.00021 -0.00398 -0.00126
Se5 -0.00062 0.00041 0.00068
Se6 0.00000 -0.00113 -0.00207
Se7 -0.00065 0.00083 0.00128
Se8 0.00010 -0.00065 -0.00149
Se9 -0.00295 -0.00316 0.00403
Se10 -0.00012 0.00128 -0.00076
Se11 -0.00160 0.00037 0.00783
Se12 -0.03170 -0.10907 -0.02641
Se13 0.00005 -0.00100 -0.00056
Se14 0.00036 -0.00013 0.00145
Se15 0.00068 -0.00708 0.00174
Se16 -0.03115 -0.02751 -0.00062
Se17 -0.00005 0.00291 -0.00081
Se18 0.00154 -0.01232 0.01128
Se19 -0.00133 0.00208 -0.00214
Se20 0.00007 0.00046 -0.00035
Se21 -0.00096 -0.00128 -0.00180
Se22 -0.00073 -0.00147 -0.00035
Se23 -0.00029 0.00016 -0.00179
Se24 -0.00124 -0.00170 -0.00038
Se25 -0.00022 0.00272 0.00083
Se26 0.00041 -0.00072 -0.00030
Se27 0.00060 0.00017 0.00074
Se28 0.00053 0.00176 0.00072
Se29 -0.00015 -0.00001 -0.00070
Se30 0.00045 -0.00103 0.00138
Se31 -0.00027 -0.00172 0.00023
Se32 0.00110 -0.00116 0.00048
Se33 -0.00075 0.00177 -0.00042
Se34 0.00000 0.00112 0.00069
Se35 0.01752 -0.13056 0.06575
Se36 0.00074 0.00128 0.00144
Pb1 0.00040 -0.00099 -0.00047
Pb2 0.00789 0.01152 0.00990
Pb3 0.00103 0.00162 -0.00014
Pb4 -0.00023 -0.00243 0.00052

Si4 moved by 0.00052 0.00151 0.01492
Si1 0.00043 -0.00876 0.00163
Si2 -0.02468 -0.01093 -0.00564
Si3 0.00013 -0.00122 0.00466
Si4 -0.01729 0.00436 -0.23094
Si5 -0.00305 0.00739 0.01881
Si6 -0.00003 0.00130 0.00319
Si7 0.00117 0.00002 -0.00054
Si8 -0.00043 0.00260 -0.00145
Si9 0.00051 -0.00045 0.00129
Si10 -0.00087 0.00027 -0.00431
Si11 -0.00057 -0.00017 0.00088
Si12 0.00075 -0.00019 0.00070
Ti1 0.00321 0.00468 0.00519
Ti2 0.00087 0.00183 0.00144
Ti3 0.00041 -0.00049 0.00304
Ti4 -0.00053 -0.00159 0.00123
Se1 -0.00222 0.00113 -0.00219
Se2 -0.00036 -0.00254 0.00032
Se3 0.00062 0.00013 -0.00261
Se4 0.00485 0.00376 -0.00071
Se5 -0.00034 0.00019 -0.00204
Se6 0.00032 0.00116 -0.00351
Se7 0.00442 0.00707 -0.00123
Se8 -0.00029 0.00096 -0.00259
Se9 0.00316 0.00042 -0.00055
Se10 0.00024 0.00045 -0.00287
Se11 -0.00048 -0.00020 0.00050
Se12 0.01362 0.04683 0.03241
Se13 -0.00084 -0.00045 -0.00134
Se14 0.00012 -0.00115 -0.00093
Se15 -0.00268 0.00035 -0.00483
Se16 0.02006 0.00626 0.02058
Se17 -0.00009 0.00234 0.00038
Se18 -0.01621 -0.00471 0.12141
Se19 -0.00126 0.00147 -0.00185
Se20 0.00022 -0.00106 0.00026
Se21 -0.00073 -0.00103 -0.00179
Se22 -0.00074 -0.00182 -0.00004
Se23 0.00004 -0.00006 -0.00173
Se24 -0.00175 -0.00122 -0.00142
Se25 -0.00078 0.00149 0.00129
Se26 0.00000 -0.00052 -0.00068
Se27 0.00043 -0.00105 0.00040
Se28 0.00051 0.00162 -0.00059
Se29 0.00077 -0.00141 0.00064
Se30 0.00074 -0.00094 0.00193
Se31 -0.00101 -0.00132 -0.00134
Se32 0.00089 -0.00074 -0.00009
Se33 -0.00037 0.00047 -0.00081
Se34 0.00034 0.00031 0.00183
Se35 0.01131 -0.05589 0.04858
Se36 0.00037 0.00062 0.00252
Pb1 0.00027 0.00056 0.00141
Pb2 0.00584 -0.00151 -0.00098
Pb3 0.00110 0.00071 0.00229
Pb4 -0.00013 0.00068 0.00080

Si4 moved by -0.00052 -0.00151 -0.01492
Si1 0.00086 0.00415 -0.00118
Si2 0.02515 0.01360 0.00421
Si3 -0.00068 0.00011 -0.00196
Si4 0.01284 -0.00326 0.23608
Si5 0.00148 -0.00675 -0.01795
Si6 0.00103 -0.00083 -0.00340
Si7 -0.00152 -0.00272 0.00199
Si8 -0.00085 0.00200 0.00094
Si9 -0.00034 -0.00255 -0.00080
Si10 0.00144 0.00083 0.00159
Si11 -0.00044 -0.00028 -0.00067
Si12 0.00085 -0.00026 -0.00148
Ti1 -0.00081 -0.00185 -0.00502
Ti2 -0.00158 -0.00111 -0.00527
Ti3 0.00031 -0.00022 0.00076
Ti4 -0.00190 -0.00125 -0.00142
Se1 0.00076 0.00209 0.00037
Se2 0.00243 0.00028 0.00230
Se3 -0.00125 0.00155 0.00108
Se4 -0.00448 -0.00835 -0.00033
Se5 -0.00052 0.00134 0.00168
Se6 -0.00117 -0.00246 0.00054
Se7 -0.00387 -0.00328 0.00194
Se8 0.00038 -0.00221 0.00072
Se9 -0.00115 0.00123 0.00294
Se10 -0.00037 0.00208 0.00119
Se11 0.00023 0.00038 0.00193
Se12 -0.01423 -0.04908 -0.03220
Se13 0.00064 0.00020 0.00058
Se14 0.00062 -0.00002 0.00192
Se15 0.00062 0.00058 0.00367
Se16 -0.02051 -0.00514 -0.01886
Se17 0.00030 0.00192 -0.00131
Se18 0.02088 0.00726 -0.12680
Se19 -0.00080 0.00080 -0.00076
Se20 0.00124 -0.00217 0.00157
Se21 -0.00128 -0.00061 -0.00061
Se22 0.00024 -0.00192 -0.00067
Se23 0.00020 -0.00011 -0.00063
Se24 0.00009 -0.00010 -0.00005
Se25 0.00034 0.00307 -0.00021
Se26 0.00058 -0.00048 -0.00080
Se27 0.00020 -0.00063 0.00114
Se28 0.00070 0.00266 0.00094
Se29 0.00009 -0.00013 -0.00026
Se30 -0.00061 -0.00160 -0.00025
Se31 0.00079 -0.00296 0.00228
Se32 0.00118 -0.00019 0.00129
Se33 -0.00037 0.00071 -0.00018
Se34 -0.00043 0.00095 0.00005
Se35 -0.01072 0.05455 -0.04761
Se36 0.00049 0.00068 0.00048
Pb1 0.00036 -0.00021 -0.00329
Pb2 -0.00732 0.00034 0.00065
Pb3 0.00041 0.00043 -0.00196
Pb4 -0.00050 -0.00104 0.00107

Si5 moved by 0.01500 0.00002 0.00002
Si1 0.00042 -0.00196 -0.00013
Si2 0.00196 0.00169 -0.00021
Si3 -0.00003 -0.00070 0.00097
Si4 -0.00292 -0.00961 -0.00126
Si5 -0.20873 -0.00891 -0.01670
Si6 0.00172 -0.00074 -0.00087
Si7 -0.00030 -0.00132 0.00069
Si8 -0.00065 0.00218 -0.00026
Si9 0.00016 -0.00126 0.00018
Si10 0.00009 0.00056 -0.00111
Si11 -0.00075 0.00000 0.00051
Si12 0.00131 -0.00070 -0.00061
Ti1 0.02462 0.00427 -0.01830
Ti2 -0.00820 -0.00328 0.00192
Ti3 0.00019 -0.00027 0.00189
Ti4 -0.00136 -0.00203 -0.00055
Se1 0.00116 0.00472 0.00068
Se2 0.00751 0.00148 0.00445
Se3 -0.00072 0.00034 0.00002
Se4 0.00060 -0.00251 -0.00021
Se5 -0.00179 0.00050 0.00178
Se6 -0.00053 -0.00056 -0.00140
Se7 0.00014 0.00170 0.00034
Se8 0.00012 -0.00067 -0.00078
Se9 0.11190 -0.00147 0.03027
Se10 -0.00024 0.00167 -0.00084
Se11 0.01944 0.03155 0.01226
Se12 0.02397 0.01175 -0.03859
Se13 0.00007 -0.00024 -0.00015
Se14 -0.00017 -0.00061 -0.00090
Se15 0.02191 -0.03910 0.02383
Se16 0.00057 0.00158 0.00005
Se17 0.00045 0.00241 -0.00061
Se18 -0.00122 0.00212 0.00307
Se19 -0.00106 0.00123 -0.00133
Se20 0.00084 -0.00147 0.00087
Se21 -0.00135 -0.00088 -0.00111
Se22 -0.00027 -0.00186 -0.00033
Se23 0.00015 0.00002 -0.00100
Se24 -0.00077 -0.00072 -0.00071
Se25 -0.00020 0.00233 0.00050
Se26 0.00028 -0.00062 -0.00065
Se27 0.00032 -0.00077 0.00077
Se28 0.00051 0.00228 -0.00009
Se29 -0.00034 -0.00199 0.00141
Se30 0.00015 -0.00118 0.00078
Se31 0.00000 -0.00236 0.00063
Se32 0.00078 -0.00020 0.00094
Se33 -0.00025 0.00049 -0.00064
Se34 -0.00012 0.00078 0.00083
Se35 -0.00075 0.00360 -0.00084
Se36 0.00044 0.00069 0.00147
Pb1 -0.00027 -0.00030 -0.00126
Pb2 0.01215 0.00787 -0.00042
Pb3 0.00044 0.00132 -0.00015
Pb4 -0.00137 -0.00085 0.00091

Si5 moved by -0.01500 -0.00002 -0.00002
Si1 0.00088 -0.00264 0.00065
Si2 -0.00166 0.00101 -0.00126
Si3 -0.00053 -0.00039 0.00177
Si4 0.00286 0.01274 0.00078
Si5 0.21737 0.01094 0.01794
Si6 -0.00073 0.00122 0.00066
Si7 -0.00003 -0.00137 0.00077
Si8 -0.00063 0.00243 -0.00026
Si9 0.00001 -0.00175 0.00033
Si10 0.00047 0.00053 -0.00164
Si11 -0.00025 -0.00047 -0.00031
Si12 0.00028 0.00025 -0.00016
Ti1 -0.02236 -0.00149 0.01857
Ti2 0.00760 0.00398 -0.00573
Ti3 0.00054 -0.00046 0.00193
Ti4 -0.00106 -0.00079 0.00039
Se1 -0.00259 -0.00155 -0.00249
Se2 -0.00548 -0.00374 -0.00192
Se3 0.00009 0.00134 -0.00159
Se4 -0.00017 -0.00205 -0.00086
Se5 0.00094 0.00103 -0.00218
Se6 -0.00032 -0.00074 -0.00161
Se7 0.00036 0.00206 0.00039
Se8 -0.00003 -0.00058 -0.00109
Se9 -0.11948 0.00290 -0.02909
Se10 0.00010 0.00087 -0.00085
Se11 -0.02018 -0.03134 -0.00980
Se12 -0.02567 -0.01607 0.03787
Se13 -0.00027 -0.00001 -0.00062
Se14 0.00091 -0.00057 0.00192
Se15 -0.02361 0.03884 -0.02403
Se16 -0.00114 -0.00058 0.00147
Se17 -0.00023 0.00186 -0.00031
Se18 0.00290 -0.00082 -0.00162
Se19 -0.00101 0.00104 -0.00129
Se20 0.00063 -0.00175 0.00096
Se21 -0.00067 -0.00077 -0.00130
Se22 -0.00023 -0.00189 -0.00040
Se23 0.00010 -0.00018 -0.00136
Se24 -0.00090 -0.00061 -0.00078
Se25 -0.00024 0.00222 0.00058
Se26 0.00029 -0.00038 -0.00084
Se27 0.00031 -0.00091 0.00077
Se28 0.00071 0.00199 0.00044
Se29 0.00122 0.00048 -0.00107
Se30 -0.00002 -0.00137 0.00091
Se31 -0.00022 -0.00191 0.00030
Se32 0.00129 -0.00075 0.00026
Se33 -0.00049 0.00070 -0.00035
Se34 0.00003 0.00047 0.00106
Se35 0.00099 -0.00342 0.00165
Se36 0.00042 0.00061 0.00154
Pb1 0.00091 0.00065 -0.00060
Pb2 -0.01383 -0.00912 0.00005
Pb3 0.00107 -0.00019 0.00049
Pb4 0.00075 0.00051 0.00096

Si5 moved by 0.00063 0.01499 0.00001
Si1 0.00070 -0.00256 0.00101
Si2 0.00208 0.00111 -0.00004
Si3 -0.00032 -0.00042 0.00210
Si4 -0.00586 -0.00780 0.00790
Si5 -0.02168 -0.20500 -0.00831
Si6 -0.00033 -0.00097 0.00068
Si7 -0.00012 -0.00130 0.00093
Si8 -0.00059 0.00289 -0.00037
Si9 0.00003 -0.00212 0.00034
Si10 -0.00009 0.00155 -0.00153
Si11 -0.00042 0.00037 0.00009
Si12 0.00034 0.00018 -0.00052
Ti1 0.00492 -0.02473 -0.00764
Ti2 -0.01031 -0.00046 0.01014
Ti3 0.00067 0.00129 0.00230
Ti4 -0.00129 -0.00041 -0.00055
Se1 0.00256 0.00529 -0.00139
Se2 0.00305 0.00280 0.00279
Se3 0.00086 -0.00035 -0.00221
Se4 0.00017 -0.00226 -0.00145
Se5 -0.00089 0.00295 -0.00151
Se6 -0.00026 -0.00070 -0.00176
Se7 0.00032 0.00204 -0.00019
Se8 -0.00001 -0.00049 -0.00129
Se9 0.00855 0.01672 0.01094
Se10 0.00024 0.00167 -0.00152
Se11 0.03233 0.11352 0.04921
Se12 0.01235 0.02299 -0.02346
Se13 -0.00022 0.00023 -0.00030
Se14 0.00043 -0.00154 -0.00077
Se15 -0.02304 0.07034 -0.04060
Se16 -0.00058 0.00196 -0.00036
Se17 0.00080 0.00176 -0.00056
Se18 0.00022 0.00329 0.00425
Se19 -0.00107 0.00045 -0.00106
Se20 0.00073 -0.00276 0.00124
Se21 -0.00092 -0.00068 -0.00098
Se22 -0.00020 -0.00204 -0.00039
Se23 0.00036 -0.00053 -0.00112
Se24 -0.00078 -0.00047 -0.00083
Se25 -0.00025 0.00210 0.00053
Se26 0.00028 -0.00043 -0.00084
Se27 0.00009 -0.00167 0.00051
Se28 0.00068 0.00213 0.00052
Se29 0.00039 -0.00049 0.00002
Se30 0.00003 -0.00160 0.00068
Se31 -0.00024 -0.00231 -0.00011
Se32 0.00131 -0.00059 0.00041
Se33 -0.00010 -0.00040 -0.00067
Se34 -0.00013 0.00032 0.00105
Se35 0.00085 0.00069 -0.00271
Se36 0.00032 0.00033 0.00177
Pb1 -0.00025 0.00121 -0.00058
Pb2 -0.00460 0.00241 0.00585
Pb3 0.00069 -0.00025 0.00002
Pb4 -0.00181 0.00277 0.00036

Si5 moved by -0.00063 -0.01499 -0.00001
Si1 0.00059 -0.00204 -0.00049
Si2 -0.00175 0.00160 -0.00141
Si3 -0.00024 -0.00067 0.00064
Si4 0.00565 0.01096 -0.00844
Si5 0.01527 0.20235 0.00205
Si6 0.00132 0.00148 -0.00088
Si7 -0.00022 -0.00139 0.00052
Si8 -0.00070 0.00171 -0.00015
Si9 0.00014 -0.00090 0.00016
Si10 0.00064 -0.00045 -0.00122
Si11 -0.00058 -0.00083 0.00012
Si12 0.00124 -0.00062 -0.00025
Ti1 -0.00259 0.02737 0.00764
Ti2 0.00953 0.00124 -0.01390
Ti3 0.00005 -0.00201 0.00152
Ti4 -0.00113 -0.00242 0.00039
Se1 -0.00402 -0.00205 -0.00044
Se2 -0.00093 -0.00505 -0.00018
Se3 -0.00147 0.00201 0.00064
Se4 0.00026 -0.00230 0.00037
Se5 0.00002 -0.00141 0.00108
Se6 -0.00059 -0.00059 -0.00125
Se7 0.00018 0.00171 0.00092
Se8 0.00011 -0.00077 -0.00059
Se9 -0.00575 -0.01485 -0.00826
Se10 -0.00037 0.00086 -0.00017
Se11 -0.03047 -0.10790 -0.04294
Se12 -0.01366 -0.02754 0.02362
Se13 0.00001 -0.00048 -0.00046
Se14 0.00032 0.00035 0.00183
Se15 0.02319 -0.07170 0.04183
Se16 0.00000 -0.00099 0.00185
Se17 -0.00058 0.00250 -0.00036
Se18 0.00146 -0.00198 -0.00278
Se19 -0.00100 0.00182 -0.00156
Se20 0.00073 -0.00046 0.00058
Se21 -0.00110 -0.00096 -0.00142
Se22 -0.00030 -0.00171 -0.00033
Se23 -0.00012 0.00037 -0.00125
Se24 -0.00089 -0.00086 -0.00065
Se25 -0.00019 0.00245 0.00055
Se26 0.00029 -0.00057 -0.00064
Se27 0.00054 -0.00002 0.00103
Se28 0.00054 0.00215 -0.00017
Se29 0.00047 -0.00104 0.00033
Se30 0.00011 -0.00095 0.00101
Se31 0.00002 -0.00196 0.00105
Se32 0.00077 -0.00036 0.00079
Se33 -0.00063 0.00158 -0.00032
Se34 0.00003 0.00093 0.00084
Se35 -0.00069 -0.00044 0.00354
Se36 0.00054 0.00096 0.00124
Pb1 0.00089 -0.00086 -0.00130
Pb2 0.00310 -0.00358 -0.00617
Pb3 0.00081 0.00138 0.00031
Pb4 0.00118 -0.00309 0.00152

Si5 moved by 0.00052 0.00151 0.01492
Si1 0.00019 -0.00431 0.00418
Si2 -0.00360 0.00091 0.00377
Si3 0.00000 -0.00004 0.00439
Si4 0.00635 0.02841 0.01565
Si5 -0.02887 -0.02626 -0.22201
Si6 -0.00042 0.00099 0.00218
Si7 0.00005 -0.00135 0.00116
Si8 -0.00048 0.00298 -0.00016
Si9 0.00031 -0.00167 0.00135
Si10 -0.00015 0.00126 -0.00157
Si11 -0.00061 -0.00008 -0.00185
Si12 0.00054 -0.00033 0.00051
Ti1 0.01147 0.00211 -0.00296
Ti2 -0.00205 0.00576 0.00939
Ti3 0.00044 -0.00021 0.00214
Ti4 -0.00074 -0.00167 0.00049
Se1 -0.00192 0.00102 0.00018
Se2 0.00109 -0.00144 0.00245
Se3 0.00075 -0.00058 -0.00272
Se4 0.00014 -0.00216 -0.00344
Se5 -0.00134 0.00037 -0.00100
Se6 0.00053 -0.00068 -0.00331
Se7 0.00099 0.00246 -0.00087
Se8 -0.00019 0.00022 -0.00312
Se9 0.01710 0.00702 0.01975
Se10 0.00024 0.00047 -0.00265
Se11 0.01818 0.06500 0.04561
Se12 -0.03579 -0.02895 0.09994
Se13 -0.00078 0.00005 -0.00134
Se14 -0.00008 -0.00095 0.00040
Se15 0.01601 -0.03565 0.04458
Se16 -0.00239 -0.00363 0.00050
Se17 0.00152 0.00166 0.00051
Se18 0.00184 -0.00052 -0.00297
Se19 -0.00103 0.00123 -0.00140
Se20 0.00059 -0.00156 0.00080
Se21 -0.00073 -0.00072 -0.00144
Se22 -0.00023 -0.00184 -0.00058
Se23 0.00020 -0.00014 -0.00139
Se24 -0.00088 -0.00044 -0.00118
Se25 -0.00031 0.00194 0.00049
Se26 0.00011 -0.00018 -0.00137
Se27 -0.00016 -0.00131 0.00086
Se28 0.00063 0.00193 -0.00049
Se29 0.00059 -0.00072 0.00113
Se30 -0.00015 -0.00105 0.00119
Se31 -0.00083 -0.00171 -0.00116
Se32 0.00118 -0.00070 0.00069
Se33 -0.00023 0.00076 0.00001
Se34 -0.00004 -0.00009 0.00146
Se35 0.00232 -0.00765 0.00371
Se36 0.00031 0.00032 0.00209
Pb1 0.00020 0.00146 0.00107
Pb2 0.00086 -0.00123 -0.01341
Pb3 0.00105 -0.00006 0.00203
Pb4 -0.00180 0.00154 -0.00226

Si5 moved by -0.00052 -0.00151 -0.01492
Si1 0.00111 -0.00028 -0.00368
Si2 0.00391 0.00180 -0.00527
Si3 -0.00056 -0.00105 -0.00166
Si4 -0.00649 -0.02558 -0.01648
Si5 0.02179 0.02388 0.22870
Si6 0.00142 -0.00050 -0.00239
Si7 -0.00039 -0.00134 0.00029
Si8 -0.00080 0.00163 -0.00036
Si9 -0.00014 -0.00135 -0.00084
Si10 0.00070 -0.00016 -0.00118
Si11 -0.00040 -0.00039 0.00207
Si12 0.00104 -0.00012 -0.00129
Ti1 -0.00907 0.00068 0.00297
Ti2 0.00132 -0.00496 -0.01319
Ti3 0.00028 -0.00050 0.00168
Ti4 -0.00169 -0.00116 -0.00067
Se1 0.00052 0.00216 -0.00195
Se2 0.00101 -0.00080 0.00016
Se3 -0.00138 0.00226 0.00119
Se4 0.00028 -0.00240 0.00238
Se5 0.00049 0.00114 0.00062
Se6 -0.00139 -0.00062 0.00030
Se7 -0.00050 0.00129 0.00160
Se8 0.00028 -0.00147 0.00125
Se9 -0.01457 -0.00538 -0.01719
Se10 -0.00037 0.00206 0.00097
Se11 -0.01742 -0.06201 -0.04233
Se12 0.03741 0.02602 -0.10732
Se13 0.00058 -0.00030 0.00058
Se14 0.00082 -0.00023 0.00062
Se15 -0.01713 0.03534 -0.04536
Se16 0.00184 0.00465 0.00101
Se17 -0.00131 0.00257 -0.00143
Se18 -0.00015 0.00178 0.00438
Se19 -0.00103 0.00104 -0.00121
Se20 0.00088 -0.00166 0.00102
Se21 -0.00129 -0.00092 -0.00096
Se22 -0.00027 -0.00191 -0.00014
Se23 0.00005 -0.00003 -0.00097
Se24 -0.00079 -0.00089 -0.00030
Se25 -0.00013 0.00261 0.00060
Se26 0.00046 -0.00081 -0.00011
Se27 0.00079 -0.00038 0.00068
Se28 0.00059 0.00234 0.00084
Se29 0.00027 -0.00081 -0.00077
Se30 0.00029 -0.00150 0.00050
Se31 0.00061 -0.00256 0.00210
Se32 0.00089 -0.00024 0.00051
Se33 -0.00050 0.00041 -0.00100
Se34 -0.00006 0.00134 0.00043
Se35 -0.00213 0.00796 -0.00294
Se36 0.00055 0.00097 0.00092
Pb1 0.00043 -0.00111 -0.00294
Pb2 -0.00229 0.00018 0.01311
Pb3 0.00046 0.00119 -0.00169
Pb4 0.00118 -0.00190 0.00415

Si6 moved by 0.01500 0.00002 0.00002
Si1 0.00254 -0.00164 0.00070
Si2 -0.00029 0.00163 -0.00094
Si3 -0.00305 -0.01262 0.00077
Si4 0.00029 0.00137 -0.00078
Si5 0.00043 -0.00067 -0.00049
Si6 -0.21674 -0.00553 -0.01336
Si7 -0.00021 -0.00137 0.00067
Si8 -0.00057 0.00239 -0.00039
Si9 0.00037 -0.00155 0.00019
Si10 0.00008 0.00075 -0.00159
Si11 -0.00006 -0.00053 -0.00001
Si12 0.00055 -0.00013 -0.00049
Ti1 -0.00565 -0.00175 0.00356
Ti2 0.02382 0.00339 -0.01867
Ti3 -0.00031 -0.00063 0.00137
Ti4 -0.00085 -0.00083 0.00017
Se1 0.00493 0.00326 0.00223
Se2 0.00187 0.00145 0.00253
Se3 0.11976 -0.00362 0.02898
Se4 0.00018 -0.00265 -0.00064
Se5 0.01513 0.03199 0.00698
Se6 -0.00268 0.00102 0.00073
Se7 0.00118 0.00168 0.00060
Se8 0.00100 0.00040 -0.00174
Se9 0.00053 0.00048 0.00198
Se10 0.02541 0.01183 -0.04246
Se11 -0.00199 -0.00005 0.00337
Se12 -0.00081 -0.00189 -0.00005
Se13 -0.00045 -0.00009 -0.00042
Se14 0.02351 -0.03803 0.02730
Se15 -0.00132 0.00024 -0.00183
Se16 -0.00018 0.00049 0.00079
Se17 0.00020 0.00192 -0.00036
Se18 0.00067 0.00078 0.00082
Se19 -0.00169 -0.00004 0.00009
Se20 0.00081 -0.00156 0.00082
Se21 -0.00092 -0.00087 -0.00135
Se22 -0.00027 -0.00186 -0.00028
Se23 0.00055 -0.00063 -0.00097
Se24 -0.00082 -0.00064 -0.00078
Se25 -0.00020 0.00218 0.00060
Se26 0.00033 -0.00052 -0.00065
Se27 0.00033 -0.00104 0.00082
Se28 0.00057 0.00205 0.00016
Se29 0.00048 -0.00077 0.00042
Se30 0.00007 -0.00126 0.00080
Se31 -0.00134 0.00166 -0.00120
Se32 0.00090 -0.00090 0.00094
Se33 -0.00026 0.00114 -0.00062
Se34 -0.00003 0.00056 0.00126
Se35 0.00018 -0.00013 0.00055
Se36 0.00037 0.00055 0.00161
Pb1 0.01250 0.00975 -0.00171
Pb2 -0.00143 -0.00092 -0.00044
Pb3 0.00252 0.00090 -0.00011
Pb4 0.00007 0.00086 0.00053

Si6 moved by -0.01500 -0.00002 -0.00002
Si1 -0.00122 -0.00297 -0.00017
Si2 0.00060 0.00106 -0.00050
Si3 0.00240 0.01140 0.00194
Si4 -0.00045 0.00164 0.00027
Si5 -0.00201 0.00110 0.00126
Si6 0.20755 0.00474 0.01266
Si7 -0.00013 -0.00132 0.00079
Si8 -0.00071 0.00222 -0.00013
Si9 -0.00020 -0.00146 0.00033
Si10 0.00048 0.00034 -0.00114
Si11 -0.00095 0.00007 0.00021
Si12 0.00105 -0.00031 -0.00028
Ti1 0.00798 0.00459 -0.00337
Ti2 -0.02440 -0.00263 0.01473
Ti3 0.00103 -0.00008 0.00243
Ti4 -0.00158 -0.00199 -0.00035
Se1 -0.00638 -0.00004 -0.00398
Se2 0.00016 -0.00366 0.00007
Se3 -0.11083 0.00524 -0.02930
Se4 0.00026 -0.00191 -0.00045
Se5 -0.01557 -0.03053 -0.00742
Se6 0.00180 -0.00229 -0.00370
Se7 -0.00067 0.00208 0.00010
Se8 -0.00091 -0.00166 -0.00017
Se9 0.00149 0.00116 0.00043
Se10 -0.02507 -0.00921 0.04125
Se11 0.00173 0.00022 -0.00098
Se12 -0.00040 -0.00238 -0.00030
Se13 0.00024 -0.00015 -0.00035
Se14 -0.02312 0.03795 -0.02738
Se15 -0.00075 0.00069 0.00061
Se16 -0.00039 0.00051 0.00068
Se17 0.00002 0.00235 -0.00056
Se18 0.00100 0.00055 0.00066
Se19 -0.00039 0.00229 -0.00267
Se20 0.00066 -0.00167 0.00100
Se21 -0.00110 -0.00078 -0.00106
Se22 -0.00023 -0.00190 -0.00044
Se23 -0.00029 0.00045 -0.00138
Se24 -0.00085 -0.00069 -0.00071
Se25 -0.00024 0.00237 0.00048
Se26 0.00024 -0.00048 -0.00083
Se27 0.00030 -0.00063 0.00073
Se28 0.00065 0.00223 0.00018
Se29 0.00039 -0.00076 -0.00005
Se30 0.00007 -0.00128 0.00090
Se31 0.00107 -0.00587 0.00208
Se32 0.00117 -0.00004 0.00026
Se33 -0.00048 0.00003 -0.00036
Se34 -0.00006 0.00069 0.00063
Se35 0.00002 0.00038 0.00022
Se36 0.00048 0.00074 0.00140
Pb1 -0.01171 -0.00922 -0.00016
Pb2 -0.00009 -0.00021 0.00010
Pb3 -0.00099 0.00025 0.00043
Pb4 -0.00069 -0.00122 0.00135

Si6 moved by 0.00063 0.01499 0.00001
Si1 0.00243 -0.00254 0.00139
Si2 0.00027 0.00073 0.00044
Si3 -0.00537 -0.00592 0.01165
Si4 -0.00017 0.00131 0.00081
Si5 -0.00172 -0.00101 0.00126
Si6 -0.01082 -0.19724 -0.00148
Si7 0.00002 -0.00033 0.00045
Si8 -0.00053 0.00237 -0.00002
Si9 -0.00013 -0.00012 0.00018
Si10 0.00012 0.00051 -0.00138
Si11 -0.00078 0.00012 -0.00012
Si12 0.00102 0.00037 -0.00031
Ti1 -0.00632 0.00035 0.01139
Ti2 0.00539 -0.02624 -0.00580
Ti3 0.00051 0.00016 0.00174
Ti4 -0.00107 0.00003 0.00066
Se1 -0.00003 0.00539 -0.00003
Se2 0.00391 0.00259 0.00034
Se3 0.00334 0.01687 0.00647
Se4 0.00033 -0.00200 -0.00126
Se5 0.02556 0.10631 0.03896
Se6 -0.00125 0.00220 0.00137
Se7 0.00032 0.00201 -0.00096
Se8 -0.00049 0.00046 -0.00235
Se9 0.00196 0.00012 -0.00013
Se10 0.00945 0.02163 -0.01551
Se11 -0.00136 0.00231 0.00016
Se12 -0.00028 -0.00155 -0.00078
Se13 0.00007 -0.00056 -0.00060
Se14 -0.02317 0.06846 -0.04500
Se15 -0.00110 -0.00006 -0.00231
Se16 -0.00033 0.00080 0.00021
Se17 0.00021 0.00213 -0.00042
Se18 0.00119 0.00063 0.00027
Se19 -0.00155 0.00085 -0.00157
Se20 0.00064 -0.00199 0.00105
Se21 -0.00149 -0.00217 -0.00190
Se22 -0.00029 -0.00230 -0.00040
Se23 0.00039 -0.00071 -0.00129
Se24 -0.00102 -0.00114 -0.00038
Se25 -0.00030 0.00215 0.00067
Se26 0.00022 -0.00128 -0.00015
Se27 0.00030 -0.00065 0.00087
Se28 0.00065 0.00178 0.00004
Se29 0.00042 -0.00100 0.00020
Se30 0.00010 -0.00129 0.00099
Se31 0.00045 -0.00260 -0.00183
Se32 0.00122 -0.00101 0.00061
Se33 -0.00030 0.00032 -0.00062
Se34 -0.00001 0.00071 0.00106
Se35 -0.00009 0.00022 -0.00037
Se36 0.00042 0.00064 0.00147
Pb1 -0.00262 0.00430 0.00377
Pb2 -0.00127 0.00004 0.00048
Pb3 0.00339 0.00548 -0.00252
Pb4 -0.00042 -0.00060 0.00049

Si6 moved by -0.00063 -0.01499 -0.00001
Si1 -0.00114 -0.00208 -0.00087
Si2 0.00007 0.00196 -0.00190
Si3 0.00483 0.00470 -0.00886
Si4 0.00001 0.00169 -0.00132
Si5 0.00013 0.00142 -0.00048
Si6 0.01651 0.20183 0.00821
Si7 -0.00035 -0.00237 0.00101
Si8 -0.00076 0.00222 -0.00049
Si9 0.00030 -0.00291 0.00034
Si10 0.00044 0.00058 -0.00135
Si11 -0.00022 -0.00058 0.00033
Si12 0.00057 -0.00082 -0.00048
Ti1 0.00880 0.00245 -0.01128
Ti2 -0.00602 0.02713 0.00217
Ti3 0.00022 -0.00088 0.00206
Ti4 -0.00137 -0.00286 -0.00085
Se1 -0.00150 -0.00216 -0.00181
Se2 -0.00185 -0.00487 0.00228
Se3 -0.00481 -0.01541 -0.00830
Se4 0.00011 -0.00254 0.00017
Se5 -0.02863 -0.11080 -0.04297
Se6 0.00039 -0.00347 -0.00436
Se7 0.00020 0.00175 0.00168
Se8 0.00059 -0.00168 0.00046
Se9 0.00005 0.00154 0.00254
Se10 -0.00939 -0.01896 0.01307
Se11 0.00114 -0.00214 0.00226
Se12 -0.00094 -0.00272 0.00043
Se13 -0.00027 0.00033 -0.00017
Se14 0.02191 -0.06774 0.04357
Se15 -0.00097 0.00101 0.00108
Se16 -0.00024 0.00020 0.00128
Se17 0.00000 0.00214 -0.00052
Se18 0.00048 0.00070 0.00121
Se19 -0.00052 0.00143 -0.00103
Se20 0.00083 -0.00123 0.00078
Se21 -0.00052 0.00053 -0.00049
Se22 -0.00021 -0.00146 -0.00033
Se23 -0.00014 0.00054 -0.00106
Se24 -0.00065 -0.00018 -0.00111
Se25 -0.00014 0.00240 0.00041
Se26 0.00035 0.00029 -0.00134
Se27 0.00033 -0.00102 0.00068
Se28 0.00056 0.00251 0.00031
Se29 0.00044 -0.00053 0.00017
Se30 0.00003 -0.00125 0.00070
Se31 -0.00063 -0.00166 0.00272
Se32 0.00086 0.00007 0.00060
Se33 -0.00044 0.00086 -0.00037
Se34 -0.00008 0.00055 0.00082
Se35 0.00029 0.00003 0.00113
Se36 0.00044 0.00066 0.00153
Pb1 0.00326 -0.00388 -0.00565
Pb2 -0.00025 -0.00117 -0.00081
Pb3 -0.00190 -0.00438 0.00282
Pb4 -0.00021 0.00024 0.00140

Si6 moved by 0.00052 0.00151 0.01492
Si1 -0.00313 -0.00202 0.00451
Si2 -0.00004 -0.00082 0.00330
Si3 0.00575 0.02959 0.01365
Si4 0.00017 0.00160 0.00312
Si5 -0.00162 0.00087 0.00269
Si6 -0.01706 -0.02366 -0.23346
Si7 -0.00034 -0.00034 0.00074
Si8 -0.00046 0.00238 0.00037
Si9 0.00024 -0.00134 0.00101
Si10 0.00062 0.00042 -0.00005
Si11 -0.00062 -0.00043 0.00109
Si12 0.00121 -0.00020 -0.00236
Ti1 0.00154 0.00589 0.00835
Ti2 0.01042 0.00366 -0.00347
Ti3 0.00099 -0.00076 0.00215
Ti4 -0.00158 -0.00138 0.00000
Se1 -0.00116 0.00099 -0.00049
Se2 -0.00088 -0.00137 0.00221
Se3 0.01394 0.00526 0.01664
Se4 0.00084 -0.00161 -0.00168
Se5 0.00996 0.05572 0.04095
Se6 0.00064 -0.00254 -0.00518
Se7 -0.00030 0.00195 -0.00273
Se8 -0.00237 -0.00509 -0.00043
Se9 0.00160 -0.00013 -0.00041
Se10 -0.04138 -0.01759 0.11577
Se11 -0.00137 -0.00038 0.00127
Se12 -0.00038 -0.00268 -0.00204
Se13 0.00068 -0.00047 -0.00039
Se14 0.01919 -0.03993 0.05123
Se15 -0.00131 -0.00004 -0.00104
Se16 -0.00051 0.00150 -0.00144
Se17 -0.00048 0.00222 -0.00134
Se18 0.00195 0.00069 -0.00124
Se19 -0.00175 0.00140 -0.00115
Se20 0.00067 -0.00139 0.00081
Se21 -0.00189 -0.00220 -0.00152
Se22 -0.00026 -0.00242 -0.00051
Se23 -0.00008 -0.00051 -0.00086
Se24 -0.00100 -0.00086 -0.00052
Se25 -0.00024 0.00237 0.00041
Se26 0.00014 -0.00140 0.00014
Se27 0.00068 -0.00046 0.00064
Se28 0.00057 0.00299 0.00078
Se29 0.00044 -0.00063 -0.00013
Se30 0.00009 -0.00154 0.00001
Se31 0.00265 -0.00945 0.00482
Se32 0.00116 -0.00098 0.00187
Se33 -0.00063 0.00058 -0.00089
Se34 -0.00022 0.00080 -0.00003
Se35 -0.00061 0.00085 -0.00127
Se36 0.00050 0.00085 0.00093
Pb1 0.00326 -0.00169 -0.01403
Pb2 -0.00071 0.00011 0.00203
Pb3 0.00291 0.00481 -0.00591
Pb4 -0.00047 -0.00123 0.00310

Si6 moved by -0.00052 -0.00151 -0.01492
Si1 0.00443 -0.00260 -0.00395
Si2 0.00036 0.00349 -0.00474
Si3 -0.00633 -0.03044 -0.01063
Si4 -0.00033 0.00140 -0.00362
Si5 0.00002 -0.00045 -0.00190
Si6 0.02398 0.02506 0.22681
Si7 0.00000 -0.00235 0.00072
Si8 -0.00082 0.00223 -0.00088
Si9 -0.00007 -0.00168 -0.00049
Si10 -0.00006 0.00067 -0.00268
Si11 -0.00038 -0.00004 -0.00087
Si12 0.00037 -0.00025 0.00157
Ti1 0.00090 -0.00312 -0.00816
Ti2 -0.01111 -0.00293 -0.00020
Ti3 -0.00026 0.00004 0.00167
Ti4 -0.00086 -0.00147 -0.00019
Se1 -0.00034 0.00221 -0.00134
Se2 0.00288 -0.00088 0.00036
Se3 -0.01507 -0.00354 -0.01833
Se4 -0.00040 -0.00293 0.00059
Se5 -0.01159 -0.05643 -0.04184
Se6 -0.00151 0.00131 0.00222
Se7 0.00080 0.00182 0.00341
Se8 0.00243 0.00381 -0.00148
Se9 0.00041 0.00177 0.00280
Se10 0.03807 0.01966 -0.10993
Se11 0.00111 0.00057 0.00109
Se12 -0.00083 -0.00159 0.00169
Se13 -0.00088 0.00025 -0.00039
Se14 -0.01972 0.04037 -0.05099
Se15 -0.00076 0.00098 -0.00018
Se16 -0.00006 -0.00049 0.00291
Se17 0.00069 0.00205 0.00041
Se18 -0.00029 0.00064 0.00272
Se19 -0.00032 0.00089 -0.00146
Se20 0.00079 -0.00183 0.00102
Se21 -0.00012 0.00056 -0.00086
Se22 -0.00024 -0.00134 -0.00022
Se23 0.00033 0.00034 -0.00149
Se24 -0.00067 -0.00047 -0.00097
Se25 -0.00020 0.00218 0.00067
Se26 0.00042 0.00040 -0.00163
Se27 -0.00005 -0.00123 0.00090
Se28 0.00065 0.00129 -0.00043
Se29 0.00043 -0.00090 0.00049
Se30 0.00004 -0.00100 0.00168
Se31 -0.00287 0.00510 -0.00390
Se32 0.00092 0.00005 -0.00066
Se33 -0.00010 0.00060 -0.00010
Se34 0.00012 0.00045 0.00190
Se35 0.00080 -0.00060 0.00203
Se36 0.00036 0.00044 0.00207
Pb1 -0.00271 0.00198 0.01213
Pb2 -0.00080 -0.00124 -0.00236
Pb3 -0.00141 -0.00369 0.00623
Pb4 -0.00015 0.00089 -0.00123

Ti1 moved by 0.01500 0.00002 0.00002
Si1 0.00095 -0.00301 0.00112
Si2 -0.00068 0.00049 -0.00017
Si3 -0.00065 -0.00181 0.00271
Si4 0.00155 0.00248 0.00161
Si5 0.02254 0.00284 0.00946
Si6 -0.00626 -0.00694 0.00119
Si7 -0.00002 -0.00148 0.00113
Si8 -0.00092 0.00249 -0.00011
Si9 0.00012 -0.00221 0.00101
Si10 0.00104 -0.00005 -0.00090
Si11 -0.00014 -0.00010 -0.00028
Si12 0.00065 -0.00030 0.00010
Ti1 -0.14770 0.00766 -0.04222
Ti2 0.04379 0.02937 0.00175
Ti3 -0.00033 -0.00018 0.00097
Ti4 -0.00102 -0.00106 -0.00040
Se1 0.04162 -0.04250 0.03135
Se2 0.00960 0.01151 0.00691
Se3 -0.00028 0.00114 -0.00153
Se4 0.00020 -0.00188 -0.00119
Se5 -0.00027 0.00260 -0.00353
Se6 -0.00053 -0.00020 -0.00151
Se7 0.00049 0.00225 -0.00009
Se8 -0.00005 -0.00016 -0.00170
Se9 0.01266 -0.00091 -0.01619
Se10 0.00090 0.00330 -0.00081
Se11 0.01153 -0.01560 0.01339
Se12 -0.00174 -0.00264 -0.00321
Se13 -0.00126 -0.00011 -0.00131
Se14 -0.00250 -0.00070 -0.00204
Se15 0.01636 0.01495 0.00131
Se16 -0.00087 0.00120 0.00061
Se17 0.00003 0.00259 -0.00075
Se18 0.00142 0.00072 -0.00025
Se19 -0.00103 0.00062 -0.00087
Se20 0.00074 -0.00193 0.00124
Se21 -0.00101 -0.00123 -0.00131
Se22 -0.00017 -0.00189 -0.00051
Se23 0.00033 -0.00026 -0.00102
Se24 -0.00088 -0.00054 -0.00094
Se25 -0.00019 0.00222 0.00047
Se26 0.00021 -0.00027 -0.00105
Se27 0.00009 -0.00117 0.00083
Se28 0.00068 0.00211 0.00009
Se29 0.00046 -0.00136 0.00007
Se30 -0.00009 -0.00106 0.00109
Se31 -0.00061 -0.00165 -0.00048
Se32 0.00119 -0.00009 0.00048
Se33 -0.00059 0.00050 0.00057
Se34 -0.00007 0.00040 0.00138
Se35 0.00013 -0.00086 -0.00174
Se36 0.00042 0.00078 0.00119
Pb1 0.00130 0.00191 0.00023
Pb2 -0.00946 -0.00156 0.00330
Pb3 0.00484 0.00147 0.00231
Pb4 0.00349 0.00013 -0.00176

Ti1 moved by -0.01500 -0.00002 -0.00002
Si1 0.00033 -0.00158 -0.00061
Si2 0.00103 0.00223 -0.00130
Si3 0.00010 0.00075 0.00001
Si4 -0.00172 0.00048 -0.00214
Si5 -0.02438 -0.00261 -0.00900
Si6 0.00735 0.00760 -0.00143
Si7 -0.00032 -0.00121 0.00033
Si8 -0.00035 0.00211 -0.00040
Si9 0.00005 -0.00080 -0.00051
Si10 -0.00052 0.00115 -0.00184
Si11 -0.00088 -0.00038 0.00049
Si12 0.00095 -0.00015 -0.00088
Ti1 0.14660 -0.00416 0.04125
Ti2 -0.04476 -0.02827 -0.00520
Ti3 0.00106 -0.00056 0.00283
Ti4 -0.00142 -0.00178 0.00022
Se1 -0.04009 0.04394 -0.03071
Se2 -0.00675 -0.01284 -0.00409
Se3 -0.00030 0.00049 0.00005
Se4 0.00024 -0.00268 0.00012
Se5 -0.00036 -0.00125 0.00305
Se6 -0.00032 -0.00111 -0.00150
Se7 0.00001 0.00150 0.00082
Se8 0.00014 -0.00110 -0.00017
Se9 -0.01006 0.00252 0.01798
Se10 -0.00105 -0.00079 -0.00090
Se11 -0.01237 0.01696 -0.01174
Se12 0.00063 -0.00158 0.00290
Se13 0.00108 -0.00013 0.00056
Se14 0.00331 -0.00050 0.00302
Se15 -0.01870 -0.01497 -0.00273
Se16 0.00031 -0.00021 0.00089
Se17 0.00017 0.00164 -0.00017
Se18 0.00024 0.00061 0.00176
Se19 -0.00104 0.00166 -0.00174
Se20 0.00073 -0.00128 0.00059
Se21 -0.00101 -0.00041 -0.00109
Se22 -0.00032 -0.00187 -0.00021
Se23 -0.00009 0.00010 -0.00133
Se24 -0.00079 -0.00079 -0.00054
Se25 -0.00025 0.00233 0.00061
Se26 0.00036 -0.00074 -0.00042
Se27 0.00056 -0.00047 0.00073
Se28 0.00053 0.00217 0.00025
Se29 0.00041 -0.00014 0.00030
Se30 0.00023 -0.00149 0.00060
Se31 0.00040 -0.00263 0.00142
Se32 0.00088 -0.00083 0.00071
Se33 -0.00015 0.00069 -0.00156
Se34 -0.00003 0.00086 0.00048
Se35 0.00007 0.00113 0.00252
Se36 0.00043 0.00051 0.00183
Pb1 -0.00069 -0.00156 -0.00213
Pb2 0.00805 0.00036 -0.00368
Pb3 -0.00340 -0.00036 -0.00199
Pb4 -0.00413 -0.00057 0.00373

Ti1 moved by 0.00063 0.01499 0.00001
Si1 0.00030 -0.00325 0.00142
Si2 -0.00031 -0.00013 0.00076
Si3 -0.00029 -0.00012 0.00251
Si4 0.00064 0.00015 0.00320
Si5 0.00303 -0.02580 0.00397
Si6 -0.00295 -0.00100 0.00471
Si7 0.00012 -0.00068 0.00077
Si8 -0.00075 0.00407 -0.00085
Si9 -0.00002 -0.00147 0.00011
Si10 0.00029 0.00253 -0.00161
Si11 0.00009 0.00120 -0.00004
Si12 0.00017 0.00080 -0.00071
Ti1 0.00025 -0.14003 -0.00385
Ti2 0.02782 -0.03022 0.01701
Ti3 0.00095 0.00303 0.00396
Ti4 -0.00085 0.00043 -0.00060
Se1 -0.01892 0.03704 -0.01630
Se2 0.00936 0.07004 -0.00007
Se3 -0.00052 0.00485 -0.00440
Se4 0.00047 -0.00189 -0.00144
Se5 0.00009 0.00588 -0.00834
Se6 -0.00019 -0.00055 -0.00189
Se7 0.00063 0.00258 -0.00040
Se8 -0.00006 -0.00024 -0.00173
Se9 -0.00384 0.01361 0.01397
Se10 0.00042 0.00168 -0.00168
Se11 -0.02315 0.02700 -0.00368
Se12 -0.00019 0.00071 -0.00378
Se13 0.00044 0.00005 0.00003
Se14 0.00028 0.00187 0.00166
Se15 0.01270 0.02812 -0.00313
Se16 -0.00080 0.00182 0.00022
Se17 0.00095 0.00133 -0.00027
Se18 0.00119 0.00133 0.00011
Se19 -0.00137 -0.00019 -0.00117
Se20 0.00039 -0.00378 0.00104
Se21 -0.00084 -0.00050 -0.00091
Se22 -0.00028 -0.00234 -0.00022
Se23 0.00033 -0.00070 -0.00131
Se24 -0.00089 -0.00056 -0.00076
Se25 -0.00037 0.00154 0.00083
Se26 0.00034 -0.00070 -0.00070
Se27 -0.00061 -0.00380 -0.00057
Se28 0.00068 0.00194 0.00045
Se29 -0.00021 -0.00226 0.00012
Se30 -0.00009 -0.00178 0.00085
Se31 -0.00043 -0.00235 -0.00003
Se32 0.00145 -0.00054 0.00010
Se33 -0.00008 -0.00133 -0.00018
Se34 -0.00021 -0.00067 0.00235
Se35 -0.00068 0.00007 -0.00286
Se36 0.00018 0.00002 0.00199
Pb1 0.00010 0.00244 0.00080
Pb2 -0.00568 0.00414 0.00641
Pb3 -0.00119 -0.00124 -0.00064
Pb4 0.00213 0.00786 -0.00522

Ti1 moved by -0.00063 -0.01499 -0.00001
Si1 0.00099 -0.00135 -0.00091
Si2 0.00065 0.00284 -0.00223
Si3 -0.00027 -0.00101 0.00022
Si4 -0.00081 0.00287 -0.00375
Si5 -0.00474 0.02631 -0.00331
Si6 0.00395 0.00144 -0.00487
Si7 -0.00045 -0.00200 0.00068
Si8 -0.00053 0.00054 0.00032
Si9 0.00019 -0.00153 0.00039
Si10 0.00026 -0.00142 -0.00115
Si11 -0.00110 -0.00165 0.00023
Si12 0.00143 -0.00125 -0.00007
Ti1 0.00038 0.13872 0.00351
Ti2 -0.02835 0.03059 -0.02065
Ti3 -0.00019 -0.00372 -0.00012
Ti4 -0.00159 -0.00326 0.00043
Se1 0.01829 -0.03370 0.01492
Se2 -0.00489 -0.06703 0.00322
Se3 -0.00013 -0.00316 0.00281
Se4 -0.00004 -0.00267 0.00036
Se5 -0.00091 -0.00405 0.00778
Se6 -0.00067 -0.00073 -0.00111
Se7 -0.00014 0.00118 0.00114
Se8 0.00016 -0.00101 -0.00014
Se9 0.00587 -0.01148 -0.01134
Se10 -0.00055 0.00091 0.00001
Se11 0.02241 -0.02689 0.00583
Se12 -0.00095 -0.00501 0.00347
Se13 -0.00064 -0.00030 -0.00080
Se14 0.00050 -0.00309 -0.00060
Se15 -0.01605 -0.02877 0.00160
Se16 0.00023 -0.00083 0.00127
Se17 -0.00073 0.00294 -0.00065
Se18 0.00047 -0.00001 0.00139
Se19 -0.00070 0.00246 -0.00145
Se20 0.00107 0.00052 0.00078
Se21 -0.00117 -0.00114 -0.00149
Se22 -0.00022 -0.00142 -0.00050
Se23 -0.00009 0.00054 -0.00105
Se24 -0.00078 -0.00077 -0.00072
Se25 -0.00007 0.00301 0.00026
Se26 0.00023 -0.00031 -0.00078
Se27 0.00123 0.00209 0.00210
Se28 0.00054 0.00234 -0.00011
Se29 0.00108 0.00071 0.00023
Se30 0.00022 -0.00077 0.00085
Se31 0.00021 -0.00192 0.00096
Se32 0.00061 -0.00041 0.00109
Se33 -0.00065 0.00247 -0.00078
Se34 0.00012 0.00191 -0.00045
Se35 0.00088 0.00019 0.00365
Se36 0.00067 0.00127 0.00103
Pb1 0.00052 -0.00211 -0.00267
Pb2 0.00428 -0.00535 -0.00682
Pb3 0.00268 0.00238 0.00097
Pb4 -0.00271 -0.00816 0.00704

Ti1 moved by 0.00052 0.00151 0.01492
Si1 -0.00074 -0.00457 0.00340
Si2 -0.00064 -0.00147 0.00318
Si3 0.00022 0.00206 0.00387
Si4 -0.00030 0.00378 0.00501
Si5 -0.01785 -0.00912 -0.00060
Si6 0.00337 0.01109 0.00749
Si7 -0.00009 -0.00235 0.00193
Si8 -0.00095 0.00239 0.00033
Si9 0.00030 -0.00344 0.00177
Si10 0.00078 0.00023 0.00015
Si11 -0.00018 0.00065 0.00009
Si12 0.00026 -0.00058 0.00024
Ti1 -0.04601 -0.01338 -0.12562
Ti2 0.01136 0.01885 -0.00921
Ti3 -0.00165 0.00120 -0.00038
Ti4 -0.00148 -0.00172 -0.00366
Se1 0.03758 -0.02669 0.03283
Se2 0.00555 0.00253 0.01311
Se3 0.00095 -0.00125 0.00002
Se4 0.00099 -0.00132 -0.00245
Se5 0.00015 -0.00639 0.00585
Se6 0.00047 -0.00090 -0.00340
Se7 0.00098 0.00303 -0.00136
Se8 -0.00050 0.00000 -0.00299
Se9 -0.01194 0.00938 0.05161
Se10 -0.00042 -0.00225 -0.00317
Se11 0.00046 0.00382 0.01298
Se12 0.00352 -0.00213 -0.00396
Se13 -0.00106 0.00106 -0.00152
Se14 -0.00041 -0.00146 0.00077
Se15 0.00901 0.00985 0.00974
Se16 -0.00089 0.00133 -0.00162
Se17 0.00028 0.00207 -0.00095
Se18 0.00147 0.00104 -0.00096
Se19 -0.00038 0.00011 0.00020
Se20 0.00133 -0.00272 0.00197
Se21 -0.00036 0.00097 0.00026
Se22 -0.00006 -0.00151 -0.00093
Se23 0.00066 -0.00002 -0.00025
Se24 -0.00065 0.00006 -0.00157
Se25 -0.00012 0.00235 0.00011
Se26 0.00015 0.00056 -0.00207
Se27 -0.00020 -0.00135 0.00119
Se28 0.00069 0.00247 0.00002
Se29 -0.00093 -0.00289 0.00258
Se30 -0.00006 -0.00084 0.00087
Se31 -0.00067 -0.00207 -0.00070
Se32 0.00119 0.00030 0.00052
Se33 0.00010 -0.00009 0.00060
Se34 -0.00031 0.00032 0.00105
Se35 -0.00122 0.00088 -0.00150
Se36 0.00045 0.00076 0.00110
Pb1 0.00114 0.00335 0.00048
Pb2 0.00515 0.00975 0.00220
Pb3 -0.00009 -0.00584 0.00373
Pb4 0.00164 0.00012 -0.00234

Ti1 moved by -0.00052 -0.00151 -0.01492
Si1 0.00203 -0.00001 -0.00291
Si2 0.00098 0.00419 -0.00467
Si3 -0.00078 -0.00317 -0.00115
Si4 0.00015 -0.00073 -0.00557
Si5 0.01656 0.00963 0.00137
Si6 -0.00236 -0.01049 -0.00757
Si7 -0.00025 -0.00035 -0.00047
Si8 -0.00033 0.00219 -0.00085
Si9 -0.00013 0.00042 -0.00127
Si10 -0.00022 0.00085 -0.00289
Si11 -0.00084 -0.00113 0.00011
Si12 0.00133 0.00012 -0.00101
Ti1 0.04565 0.01799 0.12730
Ti2 -0.01201 -0.01786 0.00519
Ti3 0.00239 -0.00195 0.00417
Ti4 -0.00096 -0.00112 0.00349
Se1 -0.03754 0.02887 -0.03441
Se2 -0.00337 -0.00498 -0.01068
Se3 -0.00157 0.00290 -0.00147
Se4 -0.00056 -0.00324 0.00139
Se5 -0.00159 0.00782 -0.00512
Se6 -0.00133 -0.00040 0.00040
Se7 -0.00049 0.00072 0.00209
Se8 0.00059 -0.00126 0.00112
Se9 0.01571 -0.00822 -0.05208
Se10 0.00027 0.00482 0.00150
Se11 -0.00077 -0.00376 -0.01061
Se12 -0.00476 -0.00216 0.00356
Se13 0.00085 -0.00129 0.00074
Se14 0.00112 0.00028 0.00024
Se15 -0.01131 -0.00915 -0.01073
Se16 0.00032 -0.00034 0.00313
Se17 -0.00008 0.00221 0.00001
Se18 0.00020 0.00028 0.00246
Se19 -0.00169 0.00217 -0.00282
Se20 0.00014 -0.00048 -0.00015
Se21 -0.00165 -0.00261 -0.00266
Se22 -0.00044 -0.00224 0.00021
Se23 -0.00041 -0.00013 -0.00211
Se24 -0.00102 -0.00138 0.00008
Se25 -0.00032 0.00222 0.00097
Se26 0.00041 -0.00155 0.00058
Se27 0.00085 -0.00029 0.00037
Se28 0.00053 0.00181 0.00032
Se29 0.00182 0.00139 -0.00224
Se30 0.00020 -0.00169 0.00083
Se31 0.00045 -0.00220 0.00164
Se32 0.00087 -0.00122 0.00067
Se33 -0.00084 0.00128 -0.00158
Se34 0.00022 0.00094 0.00082
Se35 0.00145 -0.00064 0.00232
Se36 0.00041 0.00054 0.00191
Pb1 -0.00051 -0.00302 -0.00236
Pb2 -0.00675 -0.01101 -0.00250
Pb3 0.00160 0.00697 -0.00338
Pb4 -0.00228 -0.00056 0.00427

Ti2 moved by 0.01500 0.00002 0.00002
Si1 -0.00017 -0.00322 0.00078
Si2 0.00070 0.00068 0.00011
Si3 0.00120 0.00080 0.00323
Si4 -0.00066 -0.00014 0.00118
Si5 -0.00872 -0.00948 -0.00005
Si6 0.02468 0.00501 0.00953
Si7 -0.00035 -0.00198 0.00111
Si8 -0.00041 0.00110 0.00056
Si9 0.00012 -0.00201 0.00036
Si10 -0.00029 -0.00021 -0.00087
Si11 -0.00118 -0.00006 0.00074
Si12 0.00062 0.00010 -0.00034
Ti1 0.04559 0.02736 0.00754
Ti2 -0.14512 0.01063 -0.04337
Ti3 -0.00021 -0.00002 -0.00024
Ti4 -0.00191 -0.00080 -0.00217
Se1 0.01008 0.01428 0.00299
Se2 0.04298 -0.03856 0.02913
Se3 0.00637 -0.00079 -0.01590
Se4 0.00036 -0.00182 -0.00091
Se5 0.02259 -0.02052 0.01526
Se6 0.00021 -0.00070 -0.00257
Se7 0.00009 0.00225 -0.00033
Se8 -0.00063 0.00000 -0.00124
Se9 0.00162 0.00134 -0.00018
Se10 -0.00161 -0.00009 -0.00379
Se11 0.00392 0.00668 -0.00735
Se12 0.00086 0.00041 0.00023
Se13 0.00060 0.00071 0.00006
Se14 0.01495 0.01260 0.00142
Se15 -0.00396 0.00132 -0.00292
Se16 -0.00036 0.00098 0.00009
Se17 -0.00041 0.00217 -0.00069
Se18 0.00072 0.00118 0.00089
Se19 -0.00014 0.00070 -0.00088
Se20 0.00143 -0.00221 0.00181
Se21 -0.00071 0.00048 -0.00015
Se22 -0.00009 -0.00161 -0.00080
Se23 0.00032 0.00018 -0.00063
Se24 -0.00059 -0.00026 -0.00117
Se25 -0.00014 0.00283 0.00012
Se26 0.00026 -0.00009 -0.00122
Se27 0.00065 0.00100 0.00185
Se28 0.00065 0.00236 0.00026
Se29 0.00043 -0.00037 0.00077
Se30 0.00021 -0.00120 0.00074
Se31 -0.00007 -0.00369 -0.00179
Se32 0.00120 -0.00035 0.00021
Se33 -0.00050 0.00028 -0.00099
Se34 -0.00002 0.00163 -0.00061
Se35 -0.00037 0.00085 -0.00055
Se36 0.00057 0.00090 0.00123
Pb1 -0.00800 -0.00078 0.00169
Pb2 0.00062 0.00060 0.00091
Pb3 -0.00445 -0.00413 0.00061
Pb4 -0.00351 -0.00632 0.00630

Ti2 moved by -0.01500 -0.00002 -0.00002
Si1 0.00145 -0.00140 -0.00025
Si2 -0.00036 0.00200 -0.00156
Si3 -0.00176 -0.00184 -0.00049
Si4 0.00049 0.00312 -0.00168
Si5 0.00705 0.00970 0.00081
Si6 -0.02347 -0.00430 -0.00950
Si7 0.00002 -0.00071 0.00035
Si8 -0.00087 0.00350 -0.00108
Si9 0.00004 -0.00099 0.00015
Si10 0.00084 0.00130 -0.00187
Si11 0.00017 -0.00040 -0.00053
Si12 0.00096 -0.00054 -0.00045
Ti1 -0.04296 -0.02510 -0.00761
Ti2 0.14787 -0.01017 0.04075
Ti3 0.00093 -0.00068 0.00403
Ti4 -0.00053 -0.00202 0.00197
Se1 -0.01244 -0.01198 -0.00509
Se2 -0.04369 0.03810 -0.02881
Se3 -0.00753 0.00245 0.01482
Se4 0.00008 -0.00272 -0.00018
Se5 -0.02267 0.02078 -0.01478
Se6 -0.00106 -0.00060 -0.00045
Se7 0.00040 0.00152 0.00105
Se8 0.00072 -0.00124 -0.00066
Se9 0.00037 0.00036 0.00251
Se10 0.00137 0.00258 0.00207
Se11 -0.00439 -0.00625 0.00972
Se12 -0.00206 -0.00466 -0.00056
Se13 -0.00079 -0.00095 -0.00082
Se14 -0.01397 -0.01289 -0.00031
Se15 0.00182 -0.00036 0.00173
Se16 -0.00020 0.00002 0.00138
Se17 0.00061 0.00210 -0.00024
Se18 0.00095 0.00015 0.00060
Se19 -0.00192 0.00154 -0.00172
Se20 0.00005 -0.00102 0.00003
Se21 -0.00130 -0.00210 -0.00223
Se22 -0.00041 -0.00215 0.00008
Se23 -0.00006 -0.00035 -0.00172
Se24 -0.00108 -0.00107 -0.00032
Se25 -0.00030 0.00173 0.00096
Se26 0.00031 -0.00090 -0.00027
Se27 -0.00002 -0.00266 -0.00029
Se28 0.00057 0.00192 0.00009
Se29 0.00043 -0.00116 -0.00040
Se30 -0.00007 -0.00134 0.00095
Se31 -0.00016 -0.00060 0.00272
Se32 0.00087 -0.00059 0.00098
Se33 -0.00023 0.00089 0.00000
Se34 -0.00007 -0.00037 0.00248
Se35 0.00057 -0.00059 0.00131
Se36 0.00029 0.00039 0.00177
Pb1 0.00853 0.00119 -0.00354
Pb2 -0.00211 -0.00172 -0.00124
Pb3 0.00587 0.00518 -0.00027
Pb4 0.00284 0.00594 -0.00439

Ti2 moved by 0.00063 0.01499 0.00001
Si1 0.00040 -0.00376 0.00171
Si2 -0.00024 0.00023 0.00046
Si3 0.00038 -0.00214 0.00507
Si4 -0.00001 0.00211 0.00122
Si5 -0.00475 -0.00085 0.00593
Si6 0.00462 -0.02644 0.00626
Si7 -0.00003 0.00016 0.00027
Si8 -0.00068 0.00283 -0.00018
Si9 0.00003 0.00058 -0.00007
Si10 0.00074 0.00027 -0.00110
Si11 -0.00081 0.00030 -0.00031
Si12 0.00088 0.00143 -0.00040
Ti1 0.03175 -0.02898 0.02096
Ti2 0.00508 -0.13711 -0.00258
Ti3 0.00065 0.00224 0.00182
Ti4 -0.00106 0.00196 0.00105
Se1 0.00668 0.07231 -0.00728
Se2 -0.01969 0.03211 -0.01377
Se3 -0.00637 0.01396 0.01305
Se4 0.00056 -0.00160 -0.00135
Se5 -0.02506 0.02824 -0.00766
Se6 -0.00017 0.00007 -0.00209
Se7 0.00040 0.00238 -0.00046
Se8 -0.00054 0.00090 -0.00171
Se9 0.00097 0.00498 -0.00221
Se10 0.00019 0.00434 -0.00466
Se11 0.00073 0.00536 -0.00886
Se12 -0.00005 -0.00162 -0.00112
Se13 0.00197 -0.00056 0.00070
Se14 0.01414 0.02499 -0.00280
Se15 -0.00179 0.00210 0.00074
Se16 -0.00038 0.00082 -0.00011
Se17 0.00016 0.00265 -0.00079
Se18 0.00115 0.00073 0.00027
Se19 -0.00162 -0.00118 -0.00115
Se20 0.00065 -0.00329 0.00143
Se21 -0.00157 -0.00208 -0.00217
Se22 -0.00032 -0.00252 -0.00031
Se23 0.00064 -0.00109 -0.00124
Se24 -0.00097 -0.00113 -0.00043
Se25 -0.00036 0.00193 0.00079
Se26 0.00031 -0.00168 0.00014
Se27 -0.00003 -0.00148 0.00065
Se28 0.00061 0.00161 0.00004
Se29 0.00039 -0.00170 0.00012
Se30 -0.00001 -0.00117 0.00123
Se31 -0.00102 -0.00274 -0.00292
Se32 0.00138 -0.00207 0.00038
Se33 -0.00057 -0.00031 -0.00037
Se34 -0.00006 0.00030 0.00134
Se35 -0.00002 -0.00014 -0.00020
Se36 0.00040 0.00072 0.00139
Pb1 -0.00526 0.00600 0.00564
Pb2 -0.00113 0.00203 0.00150
Pb3 -0.00222 0.00415 -0.00400
Pb4 0.00095 0.00079 -0.00185

Ti2 moved by -0.00063 -0.01499 -0.00001
Si1 0.00088 -0.00087 -0.00117
Si2 0.00057 0.00245 -0.00191
Si3 -0.00093 0.00104 -0.00228
Si4 -0.00015 0.00093 -0.00172
Si5 0.00318 0.00134 -0.00521
Si6 -0.00346 0.02680 -0.00634
Si7 -0.00031 -0.00287 0.00121
Si8 -0.00060 0.00176 -0.00033
Si9 0.00014 -0.00360 0.00061
Si10 -0.00019 0.00082 -0.00163
Si11 -0.00020 -0.00077 0.00053
Si12 0.00072 -0.00189 -0.00036
Ti1 -0.02959 0.03206 -0.02090
Ti2 -0.00380 0.14206 -0.00084
Ti3 0.00005 -0.00297 0.00194
Ti4 -0.00138 -0.00482 -0.00125
Se1 -0.01081 -0.07438 0.00487
Se2 0.02113 -0.03447 0.01607
Se3 0.00566 -0.01282 -0.01472
Se4 -0.00012 -0.00294 0.00025
Se5 0.02473 -0.02657 0.00751
Se6 -0.00068 -0.00136 -0.00093
Se7 0.00009 0.00138 0.00117
Se8 0.00063 -0.00213 -0.00017
Se9 0.00106 -0.00334 0.00463
Se10 -0.00040 -0.00176 0.00292
Se11 -0.00100 -0.00561 0.01144
Se12 -0.00117 -0.00271 0.00075
Se13 -0.00220 0.00031 -0.00148
Se14 -0.01220 -0.02461 0.00398
Se15 -0.00030 -0.00111 -0.00198
Se16 -0.00019 0.00018 0.00159
Se17 0.00004 0.00160 -0.00014
Se18 0.00053 0.00059 0.00120
Se19 -0.00044 0.00345 -0.00145
Se20 0.00083 0.00009 0.00041
Se21 -0.00044 0.00044 -0.00021
Se22 -0.00017 -0.00123 -0.00042
Se23 -0.00039 0.00093 -0.00110
Se24 -0.00069 -0.00019 -0.00107
Se25 -0.00007 0.00263 0.00028
Se26 0.00026 0.00070 -0.00163
Se27 0.00067 -0.00017 0.00091
Se28 0.00061 0.00267 0.00029
Se29 0.00047 0.00019 0.00027
Se30 0.00014 -0.00137 0.00046
Se31 0.00079 -0.00155 0.00382
Se32 0.00069 0.00115 0.00080
Se33 -0.00018 0.00151 -0.00063
Se34 -0.00003 0.00096 0.00052
Se35 0.00022 0.00039 0.00096
Se36 0.00046 0.00057 0.00162
Pb1 0.00576 -0.00553 -0.00745
Pb2 -0.00037 -0.00314 -0.00185
Pb3 0.00374 -0.00307 0.00443
Pb4 -0.00157 -0.00115 0.00373

Ti2 moved by 0.00052 0.00151 0.01492
Si1 0.00006 -0.00441 0.00393
Si2 -0.00132 -0.00118 0.00262
Si3 -0.00069 0.00224 0.00560
Si4 0.00064 0.00394 0.00303
Si5 0.00233 0.01155 0.01082
Si6 -0.01508 -0.00559 0.00012
Si7 -0.00029 -0.00183 0.00147
Si8 -0.00055 0.00095 0.00102
Si9 0.00059 -0.00185 0.00140
Si10 0.00090 -0.00144 0.00047
Si11 -0.00108 -0.00030 0.00035
Si12 0.00078 0.00034 -0.00019
Ti1 0.00909 0.01761 -0.00664
Ti2 -0.04497 -0.01324 -0.12975
Ti3 -0.00175 -0.00005 -0.00289
Ti4 -0.00215 0.00102 -0.00249
Se1 0.00733 0.00801 0.01049
Se2 0.03825 -0.02312 0.03040
Se3 -0.01229 0.00908 0.04445
Se4 0.00083 -0.00121 -0.00219
Se5 0.00673 0.00023 0.01077
Se6 0.00004 -0.00056 -0.00307
Se7 0.00113 0.00278 -0.00159
Se8 -0.00063 -0.00008 -0.00309
Se9 0.00174 -0.00165 0.00138
Se10 0.00391 0.00033 -0.00417
Se11 -0.00562 -0.01108 0.01640
Se12 -0.00114 -0.00504 -0.00294
Se13 0.00017 0.00027 -0.00034
Se14 0.00876 0.00620 0.01006
Se15 -0.00115 -0.00075 -0.00050
Se16 -0.00081 0.00130 -0.00148
Se17 -0.00118 0.00265 -0.00121
Se18 0.00181 0.00059 -0.00135
Se19 -0.00087 -0.00176 0.00145
Se20 0.00198 -0.00278 0.00245
Se21 -0.00094 -0.00033 -0.00040
Se22 -0.00006 -0.00164 -0.00101
Se23 0.00111 -0.00057 0.00016
Se24 -0.00065 -0.00031 -0.00130
Se25 -0.00005 0.00290 -0.00004
Se26 0.00024 -0.00031 -0.00124
Se27 0.00082 0.00171 0.00265
Se28 0.00060 0.00244 0.00006
Se29 0.00035 -0.00113 0.00158
Se30 0.00008 -0.00061 0.00081
Se31 -0.00138 -0.00145 -0.00105
Se32 0.00105 -0.00070 0.00034
Se33 -0.00053 0.00076 -0.00028
Se34 -0.00003 0.00166 -0.00065
Se35 -0.00037 0.00023 -0.00089
Se36 0.00065 0.00135 0.00045
Pb1 0.00469 0.01082 0.00008
Pb2 0.00019 0.00274 0.00174
Pb3 -0.00144 -0.00255 0.00005
Pb4 0.00016 -0.00623 0.00418

Ti2 moved by -0.00052 -0.00151 -0.01492
Si1 0.00123 -0.00022 -0.00338
Si2 0.00164 0.00385 -0.00405
Si3 0.00011 -0.00338 -0.00281
Si4 -0.00081 -0.00091 -0.00352
Si5 -0.00394 -0.01124 -0.01020
Si6 0.01582 0.00601 -0.00030
Si7 -0.00005 -0.00085 -0.00001
Si8 -0.00073 0.00366 -0.00154
Si9 -0.00042 -0.00115 -0.00088
Si10 -0.00034 0.00255 -0.00321
Si11 0.00008 -0.00015 -0.00014
Si12 0.00082 -0.00078 -0.00058
Ti1 -0.00665 -0.01507 0.00708
Ti2 0.04641 0.01228 0.12532
Ti3 0.00245 -0.00066 0.00668
Ti4 -0.00029 -0.00383 0.00232
Se1 -0.00896 -0.00454 -0.01222
Se2 -0.03756 0.02175 -0.02783
Se3 0.01011 -0.00689 -0.04362
Se4 -0.00039 -0.00333 0.00109
Se5 -0.00755 0.00139 -0.01120
Se6 -0.00089 -0.00073 0.00005
Se7 -0.00062 0.00099 0.00229
Se8 0.00072 -0.00116 0.00120
Se9 0.00028 0.00331 0.00091
Se10 -0.00403 0.00224 0.00254
Se11 0.00634 0.01136 -0.01558
Se12 -0.00007 0.00074 0.00256
Se13 -0.00035 -0.00051 -0.00042
Se14 -0.00789 -0.00726 -0.00926
Se15 -0.00091 0.00170 -0.00073
Se16 0.00024 -0.00030 0.00294
Se17 0.00139 0.00160 0.00028
Se18 -0.00014 0.00074 0.00282
Se19 -0.00122 0.00398 -0.00404
Se20 -0.00051 -0.00044 -0.00062
Se21 -0.00108 -0.00133 -0.00201
Se22 -0.00044 -0.00212 0.00029
Se23 -0.00085 0.00040 -0.00251
Se24 -0.00102 -0.00102 -0.00019
Se25 -0.00038 0.00165 0.00112
Se26 0.00033 -0.00070 -0.00023
Se27 -0.00019 -0.00340 -0.00110
Se28 0.00061 0.00183 0.00027
Se29 0.00051 -0.00039 -0.00121
Se30 0.00006 -0.00193 0.00088
Se31 0.00113 -0.00282 0.00193
Se32 0.00102 -0.00024 0.00085
Se33 -0.00022 0.00042 -0.00072
Se34 -0.00006 -0.00042 0.00253
Se35 0.00057 0.00002 0.00165
Se36 0.00021 -0.00006 0.00256
Pb1 -0.00398 -0.01034 -0.00200
Pb2 -0.00169 -0.00384 -0.00207
Pb3 0.00291 0.00367 0.00028
Pb4 -0.00078 0.00590 -0.00231

Se1 moved by 0.01500 0.00002 0.00002
Si1 0.00096 -0.00156 -0.00086
Si2 0.00050 0.00207 -0.00187
Si3 -0.00045 -0.00091 0.00017
Si4 -0.00020 0.00063 -0.00166
Si5 0.00106 0.00345 -0.00124
Si6 0.00619 0.00078 -0.00073
Si7 -0.00027 -0.00099 0.00037
Si8 -0.00063 0.00267 -0.00064
Si9 0.00009 -0.00085 -0.00032
Si10 0.00024 0.00101 -0.00191
Si11 -0.00043 -0.00033 0.00005
Si12 0.00091 -0.00023 -0.00053
Ti1 0.04085 -0.01799 0.03723
Ti2 0.01103 0.00903 0.00506
Ti3 0.00104 -0.00048 0.00313
Ti4 -0.00121 -0.00177 0.00054
Se1 -0.09961 0.01499 -0.04440
Se2 -0.00672 -0.00743 -0.00206
Se3 -0.00023 0.00385 0.00079
Se4 -0.00002 -0.00258 0.00005
Se5 0.02863 0.00603 -0.00112
Se6 -0.00060 -0.00071 -0.00098
Se7 0.00001 0.00160 0.00089
Se8 0.00017 -0.00093 -0.00021
Se9 -0.00030 -0.00115 0.00735
Se10 -0.00022 0.00168 -0.00006
Se11 0.00987 -0.00299 -0.00054
Se12 -0.00099 -0.00203 0.00110
Se13 0.00128 0.00001 0.00047
Se14 0.00484 -0.00098 0.00290
Se15 0.00541 -0.00029 -0.00240
Se16 -0.00016 0.00039 0.00146
Se17 0.00033 0.00205 -0.00026
Se18 0.00060 0.00060 0.00128
Se19 -0.00107 0.00176 -0.00198
Se20 0.00035 -0.00176 0.00040
Se21 -0.00102 -0.00094 -0.00152
Se22 -0.00032 -0.00204 -0.00009
Se23 -0.00015 -0.00001 -0.00153
Se24 -0.00086 -0.00080 -0.00056
Se25 -0.00026 0.00208 0.00074
Se26 0.00027 -0.00090 -0.00021
Se27 0.00029 -0.00132 0.00032
Se28 0.00056 0.00200 0.00015
Se29 0.00060 -0.00039 -0.00031
Se30 0.00008 -0.00144 0.00084
Se31 0.00011 -0.00227 0.00126
Se32 0.00172 0.00027 0.00040
Se33 -0.00037 0.00060 -0.00067
Se34 -0.00002 0.00038 0.00132
Se35 0.00023 0.00020 0.00099
Se36 0.00038 0.00052 0.00171
Pb1 -0.00020 -0.00171 -0.00108
Pb2 -0.00112 -0.00279 -0.00109
Pb3 -0.00060 0.00051 -0.00052
Pb4 -0.00057 0.00145 0.00039

Se1 moved by -0.01500 -0.00002 -0.00002
Si1 0.00033 -0.00305 0.00139
Si2 -0.00017 0.00062 0.00042
Si3 -0.00010 -0.00019 0.00258
Si4 0.00003 0.00239 0.00116
Si5 -0.00270 -0.00299 0.00199
Si6 -0.00513 -0.00023 0.00060
Si7 -0.00007 -0.00171 0.00110
Si8 -0.00065 0.00193 0.00012
Si9 0.00008 -0.00216 0.00084
Si10 0.00032 0.00008 -0.00082
Si11 -0.00058 -0.00014 0.00016
Si12 0.00070 -0.00023 -0.00023
Ti1 -0.04077 0.02263 -0.03956
Ti2 -0.01151 -0.00768 -0.00888
Ti3 -0.00033 -0.00024 0.00065
Ti4 -0.00123 -0.00108 -0.00073
Se1 0.10018 -0.01440 0.04477
Se2 0.00882 0.00520 0.00469
Se3 -0.00040 -0.00224 -0.00233
Se4 0.00046 -0.00197 -0.00114
Se5 -0.02948 -0.00419 0.00107
Se6 -0.00026 -0.00058 -0.00203
Se7 0.00049 0.00217 -0.00017
Se8 -0.00008 -0.00032 -0.00168
Se9 0.00240 0.00276 -0.00492
Se10 0.00009 0.00086 -0.00164
Se11 -0.01020 0.00319 0.00292
Se12 -0.00021 -0.00225 -0.00145
Se13 -0.00148 -0.00026 -0.00123
Se14 -0.00416 -0.00031 -0.00195
Se15 -0.00743 0.00117 0.00111
Se16 -0.00041 0.00061 0.00001
Se17 -0.00011 0.00223 -0.00067
Se18 0.00107 0.00073 0.00020
Se19 -0.00100 0.00051 -0.00062
Se20 0.00111 -0.00146 0.00144
Se21 -0.00099 -0.00070 -0.00088
Se22 -0.00017 -0.00172 -0.00063
Se23 0.00040 -0.00015 -0.00082
Se24 -0.00081 -0.00052 -0.00093
Se25 -0.00017 0.00248 0.00034
Se26 0.00030 -0.00010 -0.00127
Se27 0.00034 -0.00035 0.00123
Se28 0.00066 0.00228 0.00018
Se29 0.00026 -0.00114 0.00068
Se30 0.00005 -0.00109 0.00086
Se31 -0.00034 -0.00199 -0.00035
Se32 0.00035 -0.00121 0.00080
Se33 -0.00036 0.00058 -0.00032
Se34 -0.00007 0.00088 0.00056
Se35 -0.00003 0.00005 -0.00022
Se36 0.00048 0.00078 0.00130
Pb1 0.00083 0.00207 -0.00079
Pb2 -0.00037 0.00168 0.00074
Pb3 0.00208 0.00060 0.00090
Pb4 -0.00006 -0.00183 0.00148

Se1 moved by 0.00063 0.01499 0.00001
Si1 0.00081 -0.00140 -0.00053
Si2 0.00027 0.00195 -0.00128
Si3 -0.00031 -0.00050 0.00021
Si4 0.00000 0.00175 -0.00083
Si5 0.00243 0.00387 -0.00075
Si6 0.00236 0.00402 -0.00116
Si7 -0.00020 -0.00266 0.00133
Si8 -0.00077 0.00152 -0.00003
Si9 -0.00007 -0.00352 0.00100
Si10 0.00032 0.00002 -0.00125
Si11 -0.00044 -0.00062 0.00036
Si12 0.00094 -0.00138 -0.00023
Ti1 -0.04079 0.03760 -0.02869
Ti2 0.01427 0.07617 -0.00288
Ti3 -0.00020 -0.00203 0.00098
Ti4 -0.00153 -0.00357 -0.00096
Se1 0.00905 -0.13546 0.02577
Se2 -0.00273 0.01507 -0.00709
Se3 -0.00175 0.00492 0.00377
Se4 0.00005 -0.00262 -0.00024
Se5 0.00986 -0.00089 0.00195
Se6 -0.00057 -0.00085 -0.00117
Se7 0.00013 0.00155 0.00080
Se8 0.00027 -0.00095 -0.00023
Se9 0.00141 -0.00309 0.00416
Se10 -0.00044 0.00121 -0.00008
Se11 0.00189 0.00162 -0.00149
Se12 -0.00095 -0.00264 0.00020
Se13 -0.00283 0.00028 -0.00216
Se14 0.00674 0.00393 0.00486
Se15 -0.00345 -0.00058 0.00074
Se16 -0.00025 0.00017 0.00113
Se17 -0.00010 0.00242 -0.00055
Se18 0.00075 0.00056 0.00086
Se19 -0.00040 0.00284 -0.00161
Se20 0.00057 0.00143 0.00142
Se21 -0.00066 -0.00061 -0.00055
Se22 -0.00015 -0.00132 -0.00058
Se23 -0.00009 0.00041 -0.00105
Se24 -0.00079 -0.00034 -0.00104
Se25 -0.00008 0.00273 0.00025
Se26 0.00018 0.00064 -0.00170
Se27 0.00055 -0.00006 0.00116
Se28 0.00065 0.00254 0.00019
Se29 0.00063 -0.00006 0.00033
Se30 0.00009 -0.00110 0.00076
Se31 0.00012 -0.00208 0.00163
Se32 0.00169 0.00157 0.00076
Se33 -0.00036 0.00152 -0.00058
Se34 0.00001 0.00107 0.00052
Se35 0.00020 0.00005 0.00066
Se36 0.00056 0.00083 0.00135
Pb1 0.00048 -0.00234 -0.00167
Pb2 -0.00089 -0.00216 -0.00163
Pb3 0.00473 0.00027 0.00225
Pb4 -0.00115 -0.00167 0.00260

Se1 moved by -0.00063 -0.01499 -0.00001
Si1 0.00048 -0.00321 0.00105
Si2 0.00006 0.00074 -0.00019
Si3 -0.00025 -0.00059 0.00253
Si4 -0.00017 0.00125 0.00031
Si5 -0.00398 -0.00348 0.00147
Si6 -0.00140 -0.00344 0.00098
Si7 -0.00014 -0.00002 0.00013
Si8 -0.00051 0.00309 -0.00050
Si9 0.00024 0.00052 -0.00049
Si10 0.00023 0.00108 -0.00149
Si11 -0.00056 0.00015 -0.00015
Si12 0.00065 0.00093 -0.00055
Ti1 0.04217 -0.03504 0.02837
Ti2 -0.01272 -0.07012 -0.00050
Ti3 0.00092 0.00131 0.00284
Ti4 -0.00089 0.00073 0.00079
Se1 -0.01224 0.13339 -0.02749
Se2 0.00473 -0.01693 0.00947
Se3 0.00109 -0.00327 -0.00526
Se4 0.00039 -0.00193 -0.00084
Se5 -0.01045 0.00220 -0.00240
Se6 -0.00029 -0.00045 -0.00184
Se7 0.00037 0.00221 -0.00007
Se8 -0.00018 -0.00030 -0.00166
Se9 0.00065 0.00475 -0.00160
Se10 0.00030 0.00132 -0.00162
Se11 -0.00192 -0.00155 0.00386
Se12 -0.00027 -0.00163 -0.00053
Se13 0.00265 -0.00052 0.00141
Se14 -0.00587 -0.00499 -0.00379
Se15 0.00135 0.00164 -0.00194
Se16 -0.00031 0.00083 0.00035
Se17 0.00032 0.00185 -0.00038
Se18 0.00092 0.00077 0.00063
Se19 -0.00167 -0.00059 -0.00099
Se20 0.00091 -0.00472 0.00038
Se21 -0.00135 -0.00102 -0.00185
Se22 -0.00035 -0.00244 -0.00014
Se23 0.00034 -0.00058 -0.00131
Se24 -0.00088 -0.00099 -0.00044
Se25 -0.00036 0.00183 0.00084
Se26 0.00039 -0.00165 0.00023
Se27 0.00009 -0.00161 0.00039
Se28 0.00057 0.00174 0.00015
Se29 0.00023 -0.00146 0.00003
Se30 0.00005 -0.00144 0.00093
Se31 -0.00034 -0.00219 -0.00070
Se32 0.00036 -0.00254 0.00045
Se33 -0.00037 -0.00034 -0.00042
Se34 -0.00010 0.00018 0.00136
Se35 0.00000 0.00021 0.00011
Se36 0.00030 0.00046 0.00166
Pb1 0.00018 0.00271 -0.00021
Pb2 -0.00061 0.00101 0.00130
Pb3 -0.00327 0.00082 -0.00192
Pb4 0.00049 0.00133 -0.00072

Se1 moved by 0.00052 0.00151 0.01492
Si1 0.00093 -0.00156 -0.00084
Si2 0.00045 0.00192 -0.00175
Si3 -0.00022 -0.00052 0.00026
Si4 -0.00013 0.00055 -0.00154
Si5 0.00117 0.00016 0.00123
Si6 0.00396 0.00139 0.00002
Si7 -0.00027 -0.00077 0.00022
Si8 -0.00053 0.00275 -0.00068
Si9 0.00009 -0.00044 -0.00047
Si10 0.00004 0.00119 -0.00207
Si11 -0.00058 -0.00013 0.00001
Si12 0.00077 -0.00001 -0.00052
Ti1 0.02840 -0.01200 0.03244
Ti2 0.00536 0.00155 0.01001
Ti3 0.00121 -0.00007 0.00331
Ti4 -0.00092 -0.00153 0.00089
Se1 -0.04629 0.01666 -0.06591
Se2 -0.00337 -0.00852 -0.00350
Se3 -0.00046 0.01013 0.00344
Se4 -0.00005 -0.00254 -0.00001
Se5 0.00305 0.00539 -0.00126
Se6 -0.00054 -0.00073 -0.00104
Se7 0.00001 0.00161 0.00080
Se8 0.00017 -0.00089 -0.00012
Se9 0.00270 -0.00292 0.01489
Se10 -0.00020 0.00151 -0.00049
Se11 0.00619 -0.00613 0.00410
Se12 -0.00079 -0.00181 0.00035
Se13 0.00226 0.00010 0.00086
Se14 0.00216 -0.00164 0.00247
Se15 -0.00079 0.00333 0.00060
Se16 -0.00016 0.00041 0.00131
Se17 0.00038 0.00189 -0.00003
Se18 0.00058 0.00066 0.00126
Se19 -0.00112 0.00168 -0.00213
Se20 0.00018 -0.00077 0.00064
Se21 -0.00120 -0.00074 -0.00163
Se22 -0.00033 -0.00213 -0.00005
Se23 -0.00021 0.00005 -0.00166
Se24 -0.00083 -0.00085 -0.00050
Se25 -0.00029 0.00203 0.00079
Se26 0.00033 -0.00111 0.00000
Se27 0.00028 -0.00137 0.00032
Se28 0.00055 0.00195 0.00015
Se29 0.00058 -0.00068 -0.00039
Se30 0.00009 -0.00154 0.00090
Se31 0.00021 -0.00251 0.00123
Se32 0.00084 -0.00110 0.00038
Se33 -0.00026 0.00027 -0.00065
Se34 0.00003 0.00039 0.00125
Se35 0.00015 0.00027 0.00078
Se36 0.00035 0.00044 0.00181
Pb1 -0.00131 -0.00140 -0.00056
Pb2 -0.00134 -0.00256 -0.00060
Pb3 -0.00045 -0.00061 0.00111
Pb4 -0.00084 0.00131 0.00053

Se1 moved by -0.00052 -0.00151 -0.01492
Si1 0.00036 -0.00305 0.00136
Si2 -0.00012 0.00077 0.00029
Si3 -0.00033 -0.00057 0.00249
Si4 -0.00004 0.00246 0.00103
Si5 -0.00273 0.00029 -0.00057
Si6 -0.00294 -0.00090 -0.00019
Si7 -0.00007 -0.00192 0.00123
Si8 -0.00075 0.00186 0.00016
Si9 0.00008 -0.00256 0.00098
Si10 0.00052 -0.00009 -0.00067
Si11 -0.00042 -0.00033 0.00019
Si12 0.00083 -0.00044 -0.00026
Ti1 -0.02743 0.01561 -0.03265
Ti2 -0.00606 -0.00118 -0.01386
Ti3 -0.00049 -0.00066 0.00050
Ti4 -0.00150 -0.00131 -0.00105
Se1 0.04629 -0.01404 0.06495
Se2 0.00542 0.00624 0.00617
Se3 -0.00016 -0.00829 -0.00490
Se4 0.00048 -0.00201 -0.00107
Se5 -0.00387 -0.00384 0.00082
Se6 -0.00032 -0.00056 -0.00197
Se7 0.00049 0.00215 -0.00008
Se8 -0.00008 -0.00036 -0.00176
Se9 -0.00072 0.00468 -0.01288
Se10 0.00007 0.00103 -0.00121
Se11 -0.00648 0.00634 -0.00179
Se12 -0.00042 -0.00246 -0.00070
Se13 -0.00242 -0.00033 -0.00161
Se14 -0.00150 0.00037 -0.00152
Se15 -0.00127 -0.00244 -0.00185
Se16 -0.00041 0.00058 0.00018
Se17 -0.00016 0.00238 -0.00090
Se18 0.00108 0.00067 0.00023
Se19 -0.00095 0.00060 -0.00049
Se20 0.00128 -0.00245 0.00119
Se21 -0.00082 -0.00091 -0.00077
Se22 -0.00016 -0.00163 -0.00067
Se23 0.00045 -0.00021 -0.00070
Se24 -0.00084 -0.00048 -0.00099
Se25 -0.00014 0.00252 0.00030
Se26 0.00023 0.00010 -0.00148
Se27 0.00035 -0.00031 0.00123
Se28 0.00066 0.00233 0.00019
Se29 0.00028 -0.00085 0.00075
Se30 0.00004 -0.00100 0.00080
Se31 -0.00043 -0.00177 -0.00031
Se32 0.00123 0.00017 0.00080
Se33 -0.00048 0.00091 -0.00034
Se34 -0.00012 0.00086 0.00063
Se35 0.00005 -0.00002 -0.00001
Se36 0.00050 0.00085 0.00120
Pb1 0.00191 0.00176 -0.00129
Pb2 -0.00017 0.00142 0.00024
Pb3 0.00197 0.00165 -0.00069
Pb4 0.00022 -0.00167 0.00133

Se2 moved by 0.01500 0.00002 0.00002
Si1 0.00100 -0.00178 -0.00069
Si2 0.00052 0.00233 -0.00194
Si3 -0.00038 -0.00147 0.00042
Si4 -0.00025 0.00134 -0.00165
Si5 0.00569 0.00190 -0.00001
Si6 0.00139 0.00307 -0.00230
Si7 -0.00019 -0.00145 0.00052
Si8 -0.00030 0.00190 -0.00032
Si9 0.00003 -0.00120 -0.00001
Si10 0.00002 0.00068 -0.00178
Si11 -0.00115 -0.00072 -0.00054
Si12 0.00077 -0.00026 -0.00038
Ti1 0.00932 0.00800 0.00363
Ti2 0.04402 -0.02280 0.03817
Ti3 0.00126 -0.00099 0.00212
Ti4 -0.00121 -0.00175 0.00061
Se1 -0.00851 -0.00178 -0.00475
Se2 -0.10777 0.01811 -0.04061
Se3 -0.00068 -0.00110 0.00520
Se4 -0.00001 -0.00253 0.00000
Se5 0.00862 -0.00148 -0.00142
Se6 -0.00064 -0.00063 -0.00106
Se7 -0.00003 0.00153 0.00098
Se8 0.00015 -0.00068 -0.00041
Se9 0.00056 0.00361 0.00359
Se10 -0.00025 0.00155 0.00032
Se11 0.03346 0.00234 0.00092
Se12 -0.00101 -0.00192 0.00075
Se13 -0.00018 -0.00046 -0.00028
Se14 0.00851 -0.00258 -0.00143
Se15 0.00306 -0.00007 0.00204
Se16 -0.00016 0.00007 0.00158
Se17 -0.00013 0.00110 0.00013
Se18 0.00063 0.00051 0.00131
Se19 -0.00116 0.00178 -0.00180
Se20 0.00069 -0.00098 0.00076
Se21 -0.00097 -0.00093 -0.00136
Se22 -0.00028 -0.00180 -0.00026
Se23 0.00004 0.00000 -0.00134
Se24 -0.00084 -0.00079 -0.00060
Se25 -0.00021 0.00246 0.00051
Se26 0.00031 -0.00053 -0.00065
Se27 0.00101 0.00043 0.00130
Se28 0.00061 0.00207 0.00015
Se29 0.00086 -0.00068 -0.00024
Se30 0.00018 -0.00122 0.00097
Se31 0.00001 -0.00198 0.00094
Se32 0.00097 -0.00055 0.00061
Se33 0.00006 -0.00130 0.00047
Se34 0.00030 0.00096 0.00023
Se35 0.00042 -0.00018 0.00128
Se36 0.00047 0.00064 0.00168
Pb1 0.00025 -0.00176 -0.00150
Pb2 -0.00166 -0.00263 -0.00069
Pb3 0.00114 0.00137 0.00005
Pb4 0.00168 0.00322 -0.00324

Se2 moved by -0.01500 -0.00002 -0.00002
Si1 0.00028 -0.00282 0.00120
Si2 -0.00018 0.00037 0.00047
Si3 -0.00017 0.00036 0.00231
Si4 0.00008 0.00167 0.00112
Si5 -0.00732 -0.00156 0.00071
Si6 -0.00032 -0.00263 0.00211
Si7 -0.00014 -0.00123 0.00093
Si8 -0.00098 0.00273 -0.00022
Si9 0.00013 -0.00180 0.00051
Si10 0.00054 0.00044 -0.00098
Si11 0.00015 0.00026 0.00074
Si12 0.00082 -0.00019 -0.00039
Ti1 -0.00707 -0.00572 -0.00342
Ti2 -0.04257 0.02165 -0.03954
Ti3 -0.00052 0.00028 0.00171
Ti4 -0.00122 -0.00108 -0.00077
Se1 0.00704 0.00500 0.00289
Se2 0.10781 -0.01795 0.04113
Se3 -0.00001 0.00281 -0.00676
Se4 0.00044 -0.00202 -0.00108
Se5 -0.00943 0.00300 0.00104
Se6 -0.00022 -0.00067 -0.00194
Se7 0.00052 0.00222 -0.00025
Se8 -0.00005 -0.00057 -0.00146
Se9 0.00147 -0.00188 -0.00120
Se10 0.00010 0.00101 -0.00200
Se11 -0.03364 -0.00244 0.00111
Se12 -0.00020 -0.00235 -0.00109
Se13 -0.00002 0.00021 -0.00049
Se14 -0.00783 0.00148 0.00254
Se15 -0.00510 0.00108 -0.00319
Se16 -0.00041 0.00092 -0.00009
Se17 0.00035 0.00314 -0.00104
Se18 0.00104 0.00082 0.00019
Se19 -0.00091 0.00049 -0.00083
Se20 0.00077 -0.00225 0.00106
Se21 -0.00105 -0.00073 -0.00105
Se22 -0.00022 -0.00196 -0.00045
Se23 0.00021 -0.00017 -0.00103
Se24 -0.00083 -0.00054 -0.00088
Se25 -0.00023 0.00209 0.00058
Se26 0.00025 -0.00048 -0.00083
Se27 -0.00039 -0.00213 0.00024
Se28 0.00061 0.00221 0.00018
Se29 0.00001 -0.00085 0.00060
Se30 -0.00005 -0.00133 0.00072
Se31 -0.00023 -0.00229 -0.00001
Se32 0.00110 -0.00039 0.00058
Se33 -0.00078 0.00249 -0.00146
Se34 -0.00038 0.00027 0.00167
Se35 -0.00021 0.00042 -0.00050
Se36 0.00038 0.00065 0.00134
Pb1 0.00036 0.00209 -0.00035
Pb2 0.00014 0.00151 0.00035
Pb3 0.00037 -0.00021 0.00028
Pb4 -0.00232 -0.00341 0.00499

Se2 moved by 0.00063 0.01499 0.00001
Si1 0.00078 -0.00154 -0.00032
Si2 0.00049 0.00255 -0.00163
Si3 -0.00020 0.00003 0.00093
Si4 -0.00018 0.00131 -0.00171
Si5 0.00210 0.00405 -0.00045
Si6 0.00306 0.00400 -0.00087
Si7 -0.00049 -0.00269 0.00108
Si8 -0.00001 -0.00014 0.00072
Si9 0.00017 -0.00245 0.00068
Si10 -0.00058 -0.00100 -0.00144
Si11 -0.00170 -0.00048 0.00040
Si12 0.00089 -0.00092 -0.00022
Ti1 0.01257 0.06707 -0.00347
Ti2 -0.03632 0.03445 -0.02474
Ti3 -0.00002 -0.00269 -0.00074
Ti4 -0.00174 -0.00273 -0.00095
Se1 -0.00732 0.01752 -0.00980
Se2 0.01547 -0.12966 0.02914
Se3 -0.00015 -0.00364 0.00066
Se4 0.00000 -0.00258 -0.00001
Se5 0.00090 0.00359 -0.00299
Se6 -0.00050 -0.00083 -0.00146
Se7 0.00004 0.00133 0.00067
Se8 0.00005 -0.00112 -0.00046
Se9 -0.00109 0.00568 0.00704
Se10 -0.00044 0.00062 -0.00065
Se11 0.01153 -0.00247 0.00284
Se12 -0.00120 -0.00199 0.00097
Se13 -0.00085 0.00024 -0.00087
Se14 -0.00295 -0.00228 0.00266
Se15 0.00515 0.00437 0.00461
Se16 -0.00002 0.00011 0.00155
Se17 -0.00120 0.00226 -0.00059
Se18 0.00065 0.00046 0.00120
Se19 -0.00039 0.00196 -0.00103
Se20 0.00136 0.00011 0.00126
Se21 -0.00084 -0.00028 -0.00067
Se22 -0.00011 -0.00122 -0.00073
Se23 0.00006 0.00044 -0.00083
Se24 -0.00065 -0.00043 -0.00100
Se25 -0.00001 0.00339 -0.00012
Se26 0.00025 0.00022 -0.00128
Se27 0.00150 0.00350 0.00302
Se28 0.00060 0.00249 0.00014
Se29 0.00136 0.00163 0.00017
Se30 0.00033 -0.00095 0.00083
Se31 0.00023 -0.00225 0.00068
Se32 0.00095 0.00022 0.00073
Se33 -0.00272 0.00708 -0.00299
Se34 0.00052 0.00264 -0.00216
Se35 0.00040 0.00003 0.00168
Se36 0.00072 0.00121 0.00112
Pb1 0.00005 -0.00121 -0.00301
Pb2 -0.00136 -0.00379 -0.00104
Pb3 0.00132 -0.00076 0.00183
Pb4 -0.00046 -0.00445 0.00161

Se2 moved by -0.00063 -0.01499 -0.00001
Si1 0.00050 -0.00306 0.00084
Si2 -0.00016 0.00014 0.00017
Si3 -0.00036 -0.00111 0.00181
Si4 0.00002 0.00169 0.00119
Si5 -0.00365 -0.00373 0.00117
Si6 -0.00210 -0.00348 0.00072
Si7 0.00015 -0.00001 0.00038
Si8 -0.00126 0.00472 -0.00123
Si9 0.00001 -0.00057 -0.00016
Si10 0.00111 0.00209 -0.00130
Si11 0.00068 0.00004 -0.00020
Si12 0.00071 0.00047 -0.00055
Ti1 -0.01227 -0.06955 0.00323
Ti2 0.03667 -0.03348 0.02144
Ti3 0.00074 0.00196 0.00452
Ti4 -0.00070 -0.00010 0.00076
Se1 0.00599 -0.01472 0.00820
Se2 -0.01182 0.13247 -0.02628
Se3 -0.00054 0.00532 -0.00244
Se4 0.00044 -0.00198 -0.00108
Se5 -0.00195 -0.00199 0.00258
Se6 -0.00035 -0.00046 -0.00156
Se7 0.00046 0.00243 0.00005
Se8 0.00003 -0.00013 -0.00142
Se9 0.00315 -0.00399 -0.00470
Se10 0.00030 0.00191 -0.00105
Se11 -0.01209 0.00290 -0.00040
Se12 -0.00001 -0.00228 -0.00130
Se13 0.00065 -0.00047 0.00010
Se14 0.00372 0.00094 -0.00166
Se15 -0.00735 -0.00353 -0.00590
Se16 -0.00054 0.00089 -0.00006
Se17 0.00139 0.00200 -0.00034
Se18 0.00102 0.00087 0.00029
Se19 -0.00166 0.00032 -0.00158
Se20 0.00012 -0.00332 0.00057
Se21 -0.00117 -0.00136 -0.00173
Se22 -0.00039 -0.00253 0.00000
Se23 0.00019 -0.00060 -0.00152
Se24 -0.00102 -0.00089 -0.00049
Se25 -0.00043 0.00118 0.00119
Se26 0.00032 -0.00121 -0.00021
Se27 -0.00087 -0.00514 -0.00144
Se28 0.00061 0.00180 0.00020
Se29 -0.00048 -0.00312 0.00019
Se30 -0.00019 -0.00159 0.00086
Se31 -0.00044 -0.00203 0.00024
Se32 0.00112 -0.00115 0.00047
Se33 0.00190 -0.00570 0.00193
Se34 -0.00060 -0.00136 0.00399
Se35 -0.00019 0.00022 -0.00091
Se36 0.00014 0.00009 0.00189
Pb1 0.00055 0.00160 0.00112
Pb2 -0.00018 0.00263 0.00071
Pb3 0.00016 0.00186 -0.00149
Pb4 -0.00005 0.00416 0.00015

Se2 moved by 0.00052 0.00151 0.01492
Si1 0.00081 -0.00196 -0.00069
Si2 0.00053 0.00217 -0.00187
Si3 -0.00023 -0.00157 0.00028
Si4 -0.00009 0.00189 -0.00148
Si5 0.00285 0.00199 0.00117
Si6 0.00199 -0.00032 0.00079
Si7 0.00001 -0.00062 0.00029
Si8 -0.00104 0.00344 -0.00094
Si9 -0.00016 -0.00075 -0.00033
Si10 0.00077 0.00115 -0.00140
Si11 0.00072 -0.00059 0.00025
Si12 0.00078 -0.00005 -0.00049
Ti1 0.00814 0.00676 0.01180
Ti2 0.02673 -0.01331 0.02678
Ti3 0.00077 -0.00048 0.00435
Ti4 -0.00084 -0.00144 0.00133
Se1 -0.00498 -0.00497 -0.00586
Se2 -0.04223 0.01573 -0.07038
Se3 0.00227 -0.00273 0.01529
Se4 0.00002 -0.00252 -0.00004
Se5 0.00468 -0.00447 0.00422
Se6 -0.00063 -0.00058 -0.00099
Se7 -0.00011 0.00166 0.00094
Se8 0.00022 -0.00069 -0.00043
Se9 0.00095 0.01008 0.00600
Se10 -0.00014 0.00181 -0.00046
Se11 0.00417 0.00392 -0.00035
Se12 -0.00084 -0.00214 0.00007
Se13 0.00022 -0.00065 -0.00009
Se14 -0.00037 0.00265 0.00238
Se15 0.00009 -0.00126 0.00102
Se16 -0.00018 0.00008 0.00157
Se17 0.00055 0.00204 0.00024
Se18 0.00070 0.00049 0.00122
Se19 -0.00145 0.00153 -0.00208
Se20 0.00012 -0.00170 0.00018
Se21 -0.00113 -0.00134 -0.00180
Se22 -0.00037 -0.00219 -0.00004
Se23 -0.00004 -0.00019 -0.00173
Se24 -0.00099 -0.00098 -0.00037
Se25 -0.00034 0.00171 0.00101
Se26 0.00035 -0.00093 -0.00029
Se27 -0.00088 -0.00426 -0.00090
Se28 0.00062 0.00188 0.00023
Se29 0.00043 -0.00055 -0.00075
Se30 -0.00009 -0.00134 0.00076
Se31 -0.00006 -0.00192 0.00088
Se32 0.00098 -0.00085 0.00064
Se33 -0.00053 -0.00014 -0.00078
Se34 -0.00037 -0.00035 0.00272
Se35 0.00051 -0.00040 0.00117
Se36 0.00027 0.00035 0.00178
Pb1 -0.00003 -0.00221 -0.00132
Pb2 -0.00278 -0.00155 0.00001
Pb3 0.00141 0.00228 -0.00052
Pb4 -0.00177 -0.00158 0.00704

Se2 moved by -0.00052 -0.00151 -0.01492
Si1 0.00048 -0.00265 0.00121
Si2 -0.00019 0.00053 0.00041
Si3 -0.00033 0.00047 0.00245
Si4 -0.00008 0.00111 0.00096
Si5 -0.00445 -0.00158 -0.00045
Si6 -0.00103 0.00078 -0.00089
Si7 -0.00035 -0.00208 0.00117
Si8 -0.00024 0.00116 0.00042
Si9 0.00033 -0.00226 0.00084
Si10 -0.00022 -0.00004 -0.00135
Si11 -0.00175 0.00014 -0.00005
Si12 0.00081 -0.00041 -0.00029
Ti1 -0.00576 -0.00360 -0.01152
Ti2 -0.02616 0.01336 -0.03041
Ti3 -0.00004 -0.00024 -0.00057
Ti4 -0.00159 -0.00139 -0.00151
Se1 0.00352 0.00819 0.00398
Se2 0.04283 -0.01769 0.07244
Se3 -0.00284 0.00429 -0.01638
Se4 0.00042 -0.00204 -0.00104
Se5 -0.00553 0.00597 -0.00451
Se6 -0.00022 -0.00071 -0.00202
Se7 0.00061 0.00210 -0.00022
Se8 -0.00013 -0.00056 -0.00146
Se9 0.00106 -0.00861 -0.00371
Se10 0.00000 0.00072 -0.00123
Se11 -0.00443 -0.00375 0.00278
Se12 -0.00038 -0.00214 -0.00040
Se13 -0.00042 0.00041 -0.00068
Se14 0.00105 -0.00378 -0.00134
Se15 -0.00208 0.00227 -0.00218
Se16 -0.00038 0.00092 -0.00008
Se17 -0.00034 0.00225 -0.00121
Se18 0.00096 0.00084 0.00027
Se19 -0.00061 0.00074 -0.00053
Se20 0.00135 -0.00152 0.00166
Se21 -0.00089 -0.00030 -0.00059
Se22 -0.00012 -0.00157 -0.00068
Se23 0.00029 0.00003 -0.00063
Se24 -0.00068 -0.00035 -0.00112
Se25 -0.00010 0.00285 0.00007
Se26 0.00022 -0.00007 -0.00119
Se27 0.00153 0.00263 0.00247
Se28 0.00060 0.00240 0.00011
Se29 0.00043 -0.00098 0.00112
Se30 0.00023 -0.00121 0.00094
Se31 -0.00016 -0.00235 0.00004
Se32 0.00109 -0.00008 0.00056
Se33 -0.00019 0.00128 -0.00018
Se34 0.00028 0.00160 -0.00085
Se35 -0.00031 0.00066 -0.00039
Se36 0.00059 0.00094 0.00122
Pb1 0.00067 0.00259 -0.00054
Pb2 0.00130 0.00042 -0.00037
Pb3 0.00010 -0.00116 0.00087
Pb4 0.00130 0.00148 -0.00543

Se3 moved by 0.01500 0.00002 0.00002
Si1 -0.00005 -0.00195 0.00138
Si2 0.00008 0.00084 0.00052
Si3 0.00095 0.00364 0.00277
Si4 0.00007 0.00173 0.00066
Si5 -0.00121 0.00139 0.00135
Si6 0.11119 -0.00055 0.00993
Si7 -0.00017 -0.00136 0.00084
Si8 -0.00067 0.00223 -0.00009
Si9 0.00013 -0.00180 0.00040
Si10 0.00052 0.00047 -0.00091
Si11 -0.00048 -0.00025 0.00047
Si12 0.00080 -0.00045 -0.00085
Ti1 0.00121 0.00123 0.00140
Ti2 0.00675 -0.00597 -0.01298
Ti3 0.00069 -0.00072 0.00243
Ti4 -0.00145 -0.00232 -0.00052
Se1 -0.00065 0.00019 -0.00086
Se2 0.00069 -0.00091 0.00388
Se3 -0.17437 -0.00033 0.00304
Se4 0.00033 -0.00214 -0.00085
Se5 0.01222 0.00295 0.00172
Se6 -0.00037 -0.00122 -0.00213
Se7 0.00042 0.00185 -0.00089
Se8 -0.00051 -0.00158 -0.00144
Se9 0.00166 0.00080 0.00022
Se10 0.01679 -0.00071 -0.00402
Se11 0.00325 0.00024 -0.00190
Se12 -0.00062 -0.00256 -0.00071
Se13 -0.00001 0.00002 -0.00032
Se14 0.02340 0.00502 -0.00180
Se15 -0.00062 0.00037 -0.00056
Se16 -0.00033 0.00078 0.00012
Se17 -0.00003 0.00235 -0.00074
Se18 0.00116 0.00065 0.00008
Se19 -0.00034 0.00228 -0.00264
Se20 0.00071 -0.00138 0.00086
Se21 -0.00104 -0.00051 -0.00087
Se22 -0.00023 -0.00190 -0.00046
Se23 -0.00025 0.00044 -0.00128
Se24 -0.00082 -0.00060 -0.00077
Se25 -0.00021 0.00236 0.00047
Se26 0.00032 -0.00047 -0.00078
Se27 0.00042 -0.00094 0.00057
Se28 0.00060 0.00242 0.00035
Se29 0.00038 -0.00056 -0.00002
Se30 0.00006 -0.00132 0.00055
Se31 -0.00049 -0.00410 0.00101
Se32 0.00108 -0.00015 0.00071
Se33 -0.00039 0.00075 -0.00069
Se34 -0.00009 0.00066 0.00074
Se35 -0.00012 0.00032 0.00002
Se36 0.00049 0.00073 0.00127
Pb1 -0.00010 0.00032 -0.00035
Pb2 -0.00057 -0.00037 0.00046
Pb3 0.00016 0.00009 0.00009
Pb4 -0.00036 0.00001 0.00111

Se3 moved by -0.01500 -0.00002 -0.00002
Si1 0.00135 -0.00267 -0.00084
Si2 0.00023 0.00184 -0.00196
Si3 -0.00158 -0.00483 -0.00003
Si4 -0.00023 0.00128 -0.00116
Si5 -0.00040 -0.00097 -0.00057
Si6 -0.11943 0.00085 -0.01140
Si7 -0.00017 -0.00132 0.00062
Si8 -0.00061 0.00238 -0.00043
Si9 0.00003 -0.00121 0.00012
Si10 0.00004 0.00062 -0.00182
Si11 -0.00052 -0.00021 -0.00027
Si12 0.00079 0.00000 0.00007
Ti1 0.00120 0.00161 -0.00116
Ti2 -0.00715 0.00658 0.00862
Ti3 0.00001 0.00001 0.00135
Ti4 -0.00098 -0.00048 0.00034
Se1 -0.00084 0.00303 -0.00088
Se2 0.00135 -0.00132 -0.00127
Se3 0.18318 0.00227 -0.00278
Se4 0.00011 -0.00241 -0.00024
Se5 -0.01325 -0.00166 -0.00234
Se6 -0.00049 -0.00007 -0.00087
Se7 0.00009 0.00192 0.00158
Se8 0.00062 0.00032 -0.00049
Se9 0.00036 0.00083 0.00217
Se10 -0.01720 0.00329 0.00272
Se11 -0.00353 -0.00005 0.00432
Se12 -0.00060 -0.00171 0.00036
Se13 -0.00019 -0.00027 -0.00045
Se14 -0.02272 -0.00601 0.00253
Se15 -0.00146 0.00056 -0.00066
Se16 -0.00023 0.00022 0.00135
Se17 0.00025 0.00192 -0.00019
Se18 0.00051 0.00068 0.00141
Se19 -0.00174 -0.00005 0.00008
Se20 0.00076 -0.00185 0.00098
Se21 -0.00098 -0.00114 -0.00153
Se22 -0.00027 -0.00186 -0.00027
Se23 0.00051 -0.00061 -0.00107
Se24 -0.00085 -0.00073 -0.00072
Se25 -0.00023 0.00219 0.00061
Se26 0.00025 -0.00053 -0.00070
Se27 0.00021 -0.00073 0.00099
Se28 0.00062 0.00186 -0.00001
Se29 0.00048 -0.00097 0.00039
Se30 0.00008 -0.00122 0.00114
Se31 0.00019 -0.00011 -0.00015
Se32 0.00099 -0.00079 0.00049
Se33 -0.00035 0.00044 -0.00030
Se34 0.00000 0.00060 0.00114
Se35 0.00032 -0.00007 0.00074
Se36 0.00037 0.00056 0.00174
Pb1 0.00091 0.00008 -0.00150
Pb2 -0.00094 -0.00075 -0.00079
Pb3 0.00137 0.00107 0.00023
Pb4 -0.00026 -0.00038 0.00077

Se3 moved by 0.00063 0.01499 0.00001
Si1 0.00068 -0.00066 -0.00088
Si2 0.00022 0.00186 -0.00117
Si3 0.00095 0.00374 0.00028
Si4 -0.00023 0.00072 -0.00085
Si5 -0.00131 -0.00090 -0.00087
Si6 0.00116 0.01667 0.00343
Si7 -0.00025 -0.00174 0.00073
Si8 -0.00071 0.00236 -0.00046
Si9 0.00029 -0.00254 0.00015
Si10 0.00016 0.00112 -0.00164
Si11 -0.00071 -0.00004 0.00050
Si12 0.00087 -0.00107 -0.00079
Ti1 0.00156 0.00535 -0.00236
Ti2 -0.00177 0.01373 0.00450
Ti3 0.00221 -0.00111 0.00452
Ti4 -0.00157 -0.00440 -0.00033
Se1 0.00229 0.00545 0.00773
Se2 -0.00091 -0.00552 -0.00155
Se3 -0.00945 -0.06124 -0.01970
Se4 0.00011 -0.00288 -0.00024
Se5 0.00892 0.00339 0.00401
Se6 -0.00022 -0.00129 -0.00134
Se7 0.00030 0.00151 0.00053
Se8 0.00019 -0.00102 0.00132
Se9 0.00109 0.00048 0.00211
Se10 -0.00100 -0.00230 -0.00061
Se11 -0.00199 0.00171 0.00574
Se12 -0.00058 -0.00155 0.00053
Se13 -0.00041 0.00047 -0.00042
Se14 -0.00115 -0.00302 -0.00224
Se15 -0.00098 0.00124 -0.00041
Se16 -0.00019 0.00045 0.00101
Se17 0.00030 0.00183 -0.00036
Se18 0.00063 0.00070 0.00112
Se19 0.00027 0.00546 -0.00532
Se20 0.00024 -0.00081 0.00031
Se21 -0.00094 -0.00002 -0.00071
Se22 -0.00022 -0.00174 -0.00032
Se23 -0.00099 0.00110 -0.00202
Se24 -0.00077 -0.00042 -0.00083
Se25 -0.00021 0.00229 0.00055
Se26 0.00036 -0.00023 -0.00081
Se27 0.00022 -0.00145 -0.00009
Se28 0.00059 0.00255 0.00050
Se29 0.00042 -0.00030 -0.00068
Se30 0.00010 -0.00155 0.00071
Se31 0.00441 -0.00653 0.00441
Se32 0.00105 0.00050 0.00080
Se33 -0.00041 0.00028 -0.00046
Se34 -0.00007 0.00048 0.00110
Se35 0.00007 0.00035 0.00063
Se36 0.00041 0.00050 0.00167
Pb1 -0.00284 0.03080 -0.00260
Pb2 -0.00064 -0.00198 -0.00049
Pb3 0.00079 -0.00199 0.00101
Pb4 -0.00035 0.00119 0.00064

Se3 moved by -0.00063 -0.01499 -0.00001
Si1 0.00061 -0.00396 0.00140
Si2 0.00011 0.00083 -0.00029
Si3 -0.00149 -0.00482 0.00245
Si4 0.00006 0.00228 0.00034
Si5 -0.00028 0.00132 0.00163
Si6 0.00046 -0.01592 -0.00334
Si7 -0.00008 -0.00095 0.00073
Si8 -0.00058 0.00225 -0.00006
Si9 -0.00013 -0.00048 0.00036
Si10 0.00040 -0.00002 -0.00110
Si11 -0.00030 -0.00042 -0.00029
Si12 0.00073 0.00061 0.00002
Ti1 0.00093 -0.00262 0.00253
Ti2 0.00095 -0.01267 -0.00806
Ti3 -0.00147 0.00039 -0.00068
Ti4 -0.00086 0.00154 0.00016
Se1 -0.00377 -0.00237 -0.00977
Se2 0.00301 0.00326 0.00425
Se3 0.00781 0.06079 0.01780
Se4 0.00033 -0.00167 -0.00084
Se5 -0.00984 -0.00184 -0.00441
Se6 -0.00063 -0.00001 -0.00167
Se7 0.00020 0.00225 0.00020
Se8 -0.00009 -0.00022 -0.00318
Se9 0.00092 0.00119 0.00028
Se10 0.00093 0.00482 -0.00110
Se11 0.00171 -0.00156 -0.00336
Se12 -0.00064 -0.00273 -0.00087
Se13 0.00020 -0.00072 -0.00035
Se14 0.00193 0.00183 0.00320
Se15 -0.00110 -0.00029 -0.00077
Se16 -0.00038 0.00055 0.00047
Se17 -0.00008 0.00244 -0.00057
Se18 0.00104 0.00063 0.00036
Se19 -0.00234 -0.00317 0.00267
Se20 0.00122 -0.00241 0.00151
Se21 -0.00107 -0.00162 -0.00169
Se22 -0.00028 -0.00201 -0.00041
Se23 0.00123 -0.00125 -0.00035
Se24 -0.00090 -0.00091 -0.00066
Se25 -0.00023 0.00227 0.00053
Se26 0.00021 -0.00076 -0.00068
Se27 0.00041 -0.00023 0.00163
Se28 0.00063 0.00173 -0.00016
Se29 0.00044 -0.00123 0.00103
Se30 0.00004 -0.00100 0.00098
Se31 -0.00456 0.00220 -0.00343
Se32 0.00102 -0.00143 0.00040
Se33 -0.00033 0.00089 -0.00053
Se34 -0.00002 0.00077 0.00079
Se35 0.00013 -0.00010 0.00013
Se36 0.00045 0.00079 0.00134
Pb1 0.00379 -0.02862 0.00069
Pb2 -0.00086 0.00084 0.00015
Pb3 0.00071 0.00309 -0.00065
Pb4 -0.00028 -0.00153 0.00122

Se3 moved by 0.00052 0.00151 0.01492
Si1 0.00081 -0.00098 -0.00205
Si2 0.00098 0.00256 -0.00244
Si3 0.00001 -0.00366 0.00068
Si4 -0.00041 0.00085 -0.00205
Si5 -0.00007 -0.00130 -0.00154
Si6 0.03306 0.00798 0.01655
Si7 -0.00013 -0.00142 0.00052
Si8 -0.00081 0.00262 -0.00071
Si9 -0.00007 -0.00158 -0.00011
Si10 0.00008 0.00136 -0.00222
Si11 -0.00048 -0.00012 0.00002
Si12 0.00080 -0.00057 -0.00033
Ti1 0.00047 -0.00174 0.00100
Ti2 -0.01481 0.01555 0.04046
Ti3 0.00161 -0.00062 0.00402
Ti4 -0.00121 -0.00306 0.00041
Se1 0.00110 0.00632 0.00358
Se2 0.00668 -0.00025 0.01638
Se3 -0.00444 -0.02359 -0.09229
Se4 -0.00019 -0.00270 0.00023
Se5 0.00227 0.00285 -0.00187
Se6 -0.00038 -0.00051 -0.00097
Se7 -0.00055 0.00087 0.00286
Se8 -0.00037 0.00146 0.00305
Se9 0.00019 0.00192 0.00313
Se10 -0.01353 0.00186 0.00713
Se11 -0.00266 0.00028 0.00615
Se12 -0.00073 -0.00133 0.00100
Se13 -0.00028 -0.00004 -0.00039
Se14 -0.00191 -0.00302 -0.00272
Se15 -0.00120 0.00134 -0.00015
Se16 -0.00010 -0.00008 0.00210
Se17 0.00043 0.00164 -0.00008
Se18 0.00036 0.00062 0.00175
Se19 -0.00036 0.00378 -0.00366
Se20 0.00023 -0.00112 0.00038
Se21 -0.00090 -0.00064 -0.00123
Se22 -0.00027 -0.00183 -0.00019
Se23 -0.00046 0.00056 -0.00183
Se24 -0.00084 -0.00067 -0.00066
Se25 -0.00028 0.00211 0.00074
Se26 0.00030 -0.00036 -0.00076
Se27 0.00011 -0.00175 0.00004
Se28 0.00062 0.00205 0.00016
Se29 0.00052 -0.00053 -0.00051
Se30 0.00006 -0.00150 0.00102
Se31 -0.00058 -0.00295 -0.00030
Se32 0.00111 -0.00008 0.00048
Se33 -0.00030 0.00041 -0.00051
Se34 -0.00003 0.00026 0.00156
Se35 0.00045 -0.00008 0.00121
Se36 0.00037 0.00037 0.00202
Pb1 -0.00363 -0.00201 0.00107
Pb2 -0.00127 -0.00210 -0.00120
Pb3 0.00056 0.00027 0.00130
Pb4 0.00004 0.00232 -0.00019

Se3 moved by -0.00052 -0.00151 -0.01492
Si1 0.00045 -0.00362 0.00261
Si2 -0.00064 0.00011 0.00103
Si3 -0.00056 0.00263 0.00213
Si4 0.00024 0.00217 0.00156
Si5 -0.00155 0.00175 0.00232
Si6 -0.03194 -0.00751 -0.01648
Si7 -0.00021 -0.00128 0.00095
Si8 -0.00047 0.00198 0.00020
Si9 0.00024 -0.00143 0.00064
Si10 0.00048 -0.00027 -0.00051
Si11 -0.00053 -0.00034 0.00019
Si12 0.00079 0.00013 -0.00045
Ti1 0.00197 0.00459 -0.00084
Ti2 0.01575 -0.01561 -0.04634
Ti3 -0.00090 -0.00010 -0.00025
Ti4 -0.00123 0.00025 -0.00060
Se1 -0.00259 -0.00324 -0.00551
Se2 -0.00477 -0.00196 -0.01419
Se3 0.00215 0.02625 0.09290
Se4 0.00063 -0.00184 -0.00132
Se5 -0.00306 -0.00137 0.00152
Se6 -0.00048 -0.00079 -0.00205
Se7 0.00105 0.00286 -0.00210
Se8 0.00043 -0.00265 -0.00485
Se9 0.00184 -0.00030 -0.00077
Se10 0.01327 0.00062 -0.00879
Se11 0.00241 -0.00011 -0.00383
Se12 -0.00048 -0.00295 -0.00135
Se13 0.00008 -0.00020 -0.00038
Se14 0.00276 0.00191 0.00372
Se15 -0.00087 -0.00041 -0.00105
Se16 -0.00047 0.00108 -0.00062
Se17 -0.00021 0.00263 -0.00085
Se18 0.00132 0.00071 -0.00027
Se19 -0.00172 -0.00155 0.00108
Se20 0.00124 -0.00211 0.00146
Se21 -0.00112 -0.00101 -0.00116
Se22 -0.00023 -0.00192 -0.00053
Se23 0.00071 -0.00073 -0.00051
Se24 -0.00083 -0.00065 -0.00083
Se25 -0.00016 0.00245 0.00034
Se26 0.00026 -0.00064 -0.00072
Se27 0.00053 0.00008 0.00152
Se28 0.00060 0.00224 0.00017
Se29 0.00034 -0.00100 0.00089
Se30 0.00008 -0.00104 0.00068
Se31 0.00031 -0.00131 0.00120
Se32 0.00097 -0.00087 0.00071
Se33 -0.00044 0.00078 -0.00048
Se34 -0.00007 0.00100 0.00031
Se35 -0.00025 0.00033 -0.00045
Se36 0.00049 0.00093 0.00099
Pb1 0.00434 0.00221 -0.00295
Pb2 -0.00022 0.00099 0.00087
Pb3 0.00094 0.00086 -0.00097
Pb4 -0.00067 -0.00272 0.00207

Se4 moved by 0.01500 0.00002 0.00002
Si1 0.03027 -0.00427 -0.04195
Si2 0.01470 0.01319 0.00230
Si3 0.00045 0.00123 0.00537
Si4 -0.00143 0.00197 0.00442
Si5 -0.00042 0.00016 0.00033
Si6 0.00046 0.00034 0.00051
Si7 -0.00057 -0.00177 0.00070
Si8 -0.00135 0.00214 -0.00045
Si9 0.00004 -0.00151 -0.00030
Si10 0.00096 0.00003 -0.00178
Si11 -0.00049 -0.00031 0.00009
Si12 0.00081 -0.00025 -0.00048
Ti1 0.00120 0.00167 0.00084
Ti2 -0.00022 0.00070 -0.00133
Ti3 0.00044 -0.00051 0.00208
Ti4 -0.00119 -0.00157 0.00003
Se1 -0.00097 0.00145 -0.00115
Se2 0.00081 -0.00134 0.00114
Se3 -0.00020 0.00073 -0.00118
Se4 -0.05604 -0.02197 0.04853
Se5 -0.00041 0.00066 -0.00046
Se6 0.00998 0.00020 -0.01272
Se7 -0.00457 0.00090 -0.00421
Se8 0.00097 -0.00094 -0.00072
Se9 0.00120 0.00079 0.00069
Se10 0.00003 0.00113 -0.00143
Se11 -0.00011 -0.00003 0.00085
Se12 0.00183 -0.00224 -0.00127
Se13 -0.00024 -0.00024 -0.00022
Se14 0.00038 -0.00080 0.00029
Se15 -0.00104 0.00025 -0.00065
Se16 -0.00175 -0.00070 0.00079
Se17 0.00036 0.00158 -0.00087
Se18 0.00591 0.00973 0.00129
Se19 -0.00103 0.00135 -0.00145
Se20 0.00069 -0.00147 0.00082
Se21 -0.00101 -0.00081 -0.00120
Se22 -0.00012 -0.00172 -0.00029
Se23 0.00009 0.00000 -0.00123
Se24 -0.00074 -0.00033 -0.00048
Se25 -0.00007 0.00243 0.00055
Se26 0.00035 -0.00047 -0.00069
Se27 0.00033 -0.00083 0.00071
Se28 0.00062 0.00210 0.00032
Se29 0.00043 -0.00063 0.00006
Se30 -0.00001 -0.00128 0.00091
Se31 -0.00033 -0.00167 -0.00086
Se32 0.00102 -0.00041 0.00063
Se33 -0.00035 0.00071 -0.00043
Se34 -0.00013 0.00103 0.00113
Se35 -0.00032 0.00034 -0.00060
Se36 0.00069 0.00106 0.00160
Pb1 0.00056 0.00028 -0.00012
Pb2 -0.00072 -0.00062 0.00045
Pb3 0.00079 0.00059 0.00007
Pb4 -0.00052 -0.00005 0.00101

Se4 moved by -0.01500 -0.00002 -0.00002
Si1 -0.02927 -0.00013 0.04173
Si2 -0.01422 -0.00987 -0.00342
Si3 -0.00099 -0.00227 -0.00263
Si4 0.00128 0.00100 -0.00498
Si5 -0.00119 0.00029 0.00048
Si6 0.00055 0.00012 -0.00072
Si7 0.00023 -0.00093 0.00076
Si8 0.00006 0.00245 -0.00008
Si9 0.00013 -0.00151 0.00082
Si10 -0.00040 0.00106 -0.00095
Si11 -0.00052 -0.00015 0.00011
Si12 0.00078 -0.00020 -0.00030
Ti1 0.00124 0.00116 -0.00066
Ti2 -0.00050 0.00003 -0.00248
Ti3 0.00028 -0.00021 0.00172
Ti4 -0.00124 -0.00127 -0.00020
Se1 -0.00049 0.00177 -0.00067
Se2 0.00126 -0.00093 0.00148
Se3 -0.00043 0.00095 -0.00037
Se4 0.05672 0.01656 -0.04900
Se5 -0.00045 0.00087 0.00009
Se6 -0.01078 -0.00143 0.00942
Se7 0.00502 0.00291 0.00500
Se8 -0.00089 -0.00034 -0.00115
Se9 0.00081 0.00086 0.00171
Se10 -0.00016 0.00140 -0.00026
Se11 -0.00013 0.00019 0.00150
Se12 -0.00306 -0.00206 0.00099
Se13 0.00004 0.00000 -0.00055
Se14 0.00036 -0.00039 0.00069
Se15 -0.00103 0.00068 -0.00055
Se16 0.00120 0.00173 0.00069
Se17 -0.00016 0.00271 -0.00006
Se18 -0.00433 -0.00854 0.00017
Se19 -0.00104 0.00092 -0.00116
Se20 0.00078 -0.00175 0.00100
Se21 -0.00101 -0.00083 -0.00120
Se22 -0.00037 -0.00204 -0.00043
Se23 0.00015 -0.00016 -0.00113
Se24 -0.00092 -0.00099 -0.00101
Se25 -0.00036 0.00212 0.00053
Se26 0.00022 -0.00053 -0.00080
Se27 0.00030 -0.00085 0.00084
Se28 0.00059 0.00218 0.00002
Se29 0.00044 -0.00089 0.00030
Se30 0.00015 -0.00126 0.00079
Se31 0.00011 -0.00259 0.00177
Se32 0.00105 -0.00052 0.00057
Se33 -0.00039 0.00048 -0.00055
Se34 0.00004 0.00022 0.00076
Se35 0.00051 -0.00008 0.00137
Se36 0.00016 0.00025 0.00141
Pb1 0.00007 0.00008 -0.00174
Pb2 -0.00079 -0.00052 -0.00078
Pb3 0.00071 0.00054 0.00027
Pb4 -0.00011 -0.00030 0.00085

Se4 moved by 0.00063 0.01499 0.00001
Si1 0.00047 0.01982 0.01022
Si2 0.01127 0.12308 0.04224
Si3 0.00349 0.00155 0.00709
Si4 0.00237 0.00313 0.00577
Si5 -0.00102 0.00025 0.00050
Si6 0.00013 0.00052 0.00057
Si7 -0.00061 -0.00232 0.00061
Si8 -0.00098 0.00146 -0.00028
Si9 -0.00001 -0.00194 -0.00051
Si10 -0.00037 0.00105 -0.00196
Si11 -0.00059 -0.00036 0.00022
Si12 0.00085 -0.00041 -0.00071
Ti1 0.00161 0.00179 0.00102
Ti2 0.00009 0.00102 -0.00090
Ti3 0.00091 -0.00074 0.00256
Ti4 -0.00127 -0.00216 0.00006
Se1 -0.00104 0.00128 -0.00114
Se2 0.00077 -0.00143 0.00110
Se3 -0.00018 0.00023 -0.00116
Se4 -0.02017 -0.16775 -0.05235
Se5 -0.00048 0.00034 -0.00074
Se6 0.00162 -0.00356 -0.01088
Se7 -0.00151 0.00746 0.01318
Se8 0.00169 0.00004 -0.01332
Se9 0.00100 0.00041 0.00066
Se10 0.00022 0.00028 -0.00252
Se11 -0.00006 -0.00019 0.00058
Se12 -0.00038 -0.00319 -0.00234
Se13 0.00012 0.00005 -0.00001
Se14 0.00094 -0.00177 0.00020
Se15 -0.00089 -0.00021 -0.00099
Se16 -0.00084 0.00958 -0.00149
Se17 -0.00049 0.00278 0.00143
Se18 0.00612 0.00643 0.00023
Se19 -0.00085 0.00224 -0.00200
Se20 0.00053 -0.00115 0.00062
Se21 -0.00104 -0.00066 -0.00113
Se22 0.00001 -0.00122 -0.00016
Se23 -0.00001 0.00015 -0.00128
Se24 -0.00065 -0.00029 -0.00041
Se25 -0.00006 0.00270 0.00060
Se26 0.00040 -0.00049 -0.00070
Se27 0.00040 -0.00083 0.00060
Se28 0.00062 0.00233 0.00057
Se29 0.00047 -0.00042 -0.00018
Se30 0.00026 -0.00134 0.00100
Se31 -0.00152 -0.00160 -0.00158
Se32 0.00098 -0.00014 0.00079
Se33 -0.00049 0.00068 -0.00054
Se34 0.00046 0.00100 0.00091
Se35 -0.00146 0.00030 -0.00160
Se36 0.00072 0.00135 0.00141
Pb1 -0.00126 0.00076 0.00327
Pb2 -0.00097 -0.00016 0.00261
Pb3 0.00077 0.00043 -0.00065
Pb4 -0.00011 -0.00015 0.00094

Se4 moved by -0.00063 -0.01499 -0.00001
Si1 0.00049 -0.02439 -0.00909
Si2 -0.01226 -0.12896 -0.04698
Si3 -0.00404 -0.00268 -0.00442
Si4 -0.00254 -0.00012 -0.00629
Si5 -0.00059 0.00019 0.00025
Si6 0.00088 -0.00006 -0.00079
Si7 0.00027 -0.00037 0.00086
Si8 -0.00030 0.00315 -0.00023
Si9 0.00018 -0.00107 0.00103
Si10 0.00090 0.00007 -0.00077
Si11 -0.00041 -0.00010 -0.00001
Si12 0.00074 -0.00004 -0.00007
Ti1 0.00082 0.00103 -0.00087
Ti2 -0.00082 -0.00031 -0.00292
Ti3 -0.00019 0.00002 0.00124
Ti4 -0.00116 -0.00068 -0.00024
Se1 -0.00042 0.00195 -0.00068
Se2 0.00130 -0.00083 0.00152
Se3 -0.00045 0.00145 -0.00038
Se4 0.02238 0.17222 0.05409
Se5 -0.00038 0.00119 0.00038
Se6 -0.00246 0.00224 0.00799
Se7 0.00200 -0.00381 -0.01270
Se8 -0.00161 -0.00128 0.01140
Se9 0.00100 0.00123 0.00177
Se10 -0.00036 0.00227 0.00084
Se11 -0.00018 0.00036 0.00179
Se12 -0.00086 -0.00110 0.00203
Se13 -0.00032 -0.00030 -0.00076
Se14 -0.00021 0.00059 0.00079
Se15 -0.00118 0.00115 -0.00021
Se16 0.00027 -0.00883 0.00305
Se17 0.00071 0.00147 -0.00235
Se18 -0.00454 -0.00522 0.00121
Se19 -0.00122 0.00003 -0.00061
Se20 0.00093 -0.00208 0.00121
Se21 -0.00098 -0.00099 -0.00127
Se22 -0.00050 -0.00253 -0.00056
Se23 0.00025 -0.00032 -0.00107
Se24 -0.00101 -0.00104 -0.00107
Se25 -0.00038 0.00185 0.00048
Se26 0.00017 -0.00050 -0.00078
Se27 0.00023 -0.00085 0.00095
Se28 0.00060 0.00195 -0.00023
Se29 0.00039 -0.00111 0.00055
Se30 -0.00012 -0.00121 0.00069
Se31 0.00131 -0.00268 0.00254
Se32 0.00110 -0.00080 0.00041
Se33 -0.00024 0.00050 -0.00045
Se34 -0.00053 0.00026 0.00098
Se35 0.00166 -0.00005 0.00236
Se36 0.00013 -0.00002 0.00159
Pb1 0.00188 -0.00041 -0.00515
Pb2 -0.00052 -0.00096 -0.00297
Pb3 0.00073 0.00070 0.00099
Pb4 -0.00052 -0.00021 0.00093

Se4 moved by 0.00052 0.00151 0.01492
Si1 -0.04154 0.00870 0.12488
Si2 0.00534 0.06153 0.04296
Si3 -0.00281 -0.00121 0.00101
Si4 -0.00245 0.00253 0.00036
Si5 -0.00049 -0.00070 -0.00244
Si6 0.00038 -0.00044 -0.00108
Si7 0.00001 -0.00150 0.00158
Si8 -0.00103 0.00234 0.00010
Si9 -0.00002 -0.00183 0.00094
Si10 0.00004 0.00102 -0.00213
Si11 -0.00045 -0.00012 -0.00004
Si12 0.00076 -0.00025 -0.00047
Ti1 0.00060 0.00060 -0.00161
Ti2 -0.00067 -0.00034 -0.00333
Ti3 0.00000 -0.00013 0.00138
Ti4 -0.00129 -0.00121 -0.00052
Se1 -0.00018 0.00185 -0.00046
Se2 0.00154 -0.00066 0.00171
Se3 -0.00060 0.00108 -0.00007
Se4 0.04319 -0.07423 -0.19188
Se5 -0.00042 0.00100 0.00033
Se6 0.00039 -0.00261 0.00190
Se7 -0.00520 0.01537 0.01457
Se8 -0.00090 -0.00361 0.00574
Se9 0.00013 0.00130 0.00235
Se10 0.00039 0.00146 -0.00053
Se11 -0.00014 0.00036 0.00178
Se12 -0.00079 -0.00276 0.00349
Se13 0.00013 0.00017 -0.00052
Se14 0.00017 0.00001 0.00097
Se15 -0.00069 0.00055 0.00049
Se16 0.00231 -0.00753 -0.00045
Se17 -0.00035 0.00338 0.00190
Se18 0.00118 0.00028 -0.00158
Se19 -0.00105 0.00060 -0.00084
Se20 0.00091 -0.00186 0.00115
Se21 -0.00103 -0.00074 -0.00107
Se22 -0.00020 -0.00176 -0.00068
Se23 0.00022 -0.00016 -0.00103
Se24 -0.00080 -0.00053 -0.00101
Se25 -0.00019 0.00239 0.00026
Se26 0.00021 -0.00032 -0.00116
Se27 0.00026 -0.00082 0.00096
Se28 0.00064 0.00234 0.00015
Se29 0.00037 -0.00091 0.00047
Se30 0.00010 -0.00133 0.00093
Se31 0.00068 -0.00213 0.00069
Se32 0.00103 -0.00041 0.00071
Se33 -0.00033 0.00052 -0.00040
Se34 0.00020 0.00034 0.00084
Se35 0.00095 -0.00030 0.00093
Se36 0.00059 0.00080 0.00186
Pb1 0.00123 0.00011 -0.00296
Pb2 -0.00092 -0.00016 -0.00167
Pb3 0.00072 0.00020 -0.00039
Pb4 -0.00017 -0.00026 0.00093

Se4 moved by -0.00052 -0.00151 -0.01492
Si1 0.04652 -0.01310 -0.13198
Si2 -0.00507 -0.06001 -0.04420
Si3 0.00225 0.00010 0.00169
Si4 0.00230 0.00050 -0.00076
Si5 -0.00112 0.00113 0.00320
Si6 0.00063 0.00090 0.00088
Si7 -0.00035 -0.00120 -0.00012
Si8 -0.00027 0.00225 -0.00062
Si9 0.00019 -0.00117 -0.00043
Si10 0.00050 0.00009 -0.00066
Si11 -0.00056 -0.00035 0.00024
Si12 0.00083 -0.00020 -0.00030
Ti1 0.00183 0.00224 0.00178
Ti2 -0.00005 0.00106 -0.00047
Ti3 0.00072 -0.00059 0.00242
Ti4 -0.00114 -0.00162 0.00035
Se1 -0.00128 0.00138 -0.00136
Se2 0.00053 -0.00161 0.00090
Se3 -0.00003 0.00060 -0.00147
Se4 -0.04671 0.07081 0.19858
Se5 -0.00044 0.00053 -0.00069
Se6 -0.00123 0.00137 -0.00487
Se7 0.00588 -0.01204 -0.01432
Se8 0.00104 0.00243 -0.00770
Se9 0.00186 0.00034 0.00007
Se10 -0.00053 0.00109 -0.00117
Se11 -0.00010 -0.00019 0.00057
Se12 -0.00043 -0.00155 -0.00380
Se13 -0.00033 -0.00042 -0.00024
Se14 0.00056 -0.00119 0.00002
Se15 -0.00137 0.00038 -0.00168
Se16 -0.00284 0.00856 0.00191
Se17 0.00058 0.00091 -0.00277
Se18 0.00055 0.00116 0.00304
Se19 -0.00102 0.00167 -0.00177
Se20 0.00055 -0.00136 0.00068
Se21 -0.00099 -0.00091 -0.00133
Se22 -0.00030 -0.00198 -0.00005
Se23 0.00002 -0.00001 -0.00133
Se24 -0.00086 -0.00079 -0.00048
Se25 -0.00025 0.00217 0.00083
Se26 0.00035 -0.00068 -0.00032
Se27 0.00037 -0.00085 0.00059
Se28 0.00058 0.00193 0.00019
Se29 0.00049 -0.00062 -0.00011
Se30 0.00004 -0.00122 0.00077
Se31 -0.00089 -0.00215 0.00025
Se32 0.00104 -0.00053 0.00049
Se33 -0.00041 0.00067 -0.00058
Se34 -0.00028 0.00091 0.00104
Se35 -0.00077 0.00054 -0.00019
Se36 0.00027 0.00052 0.00116
Pb1 -0.00061 0.00025 0.00109
Pb2 -0.00059 -0.00096 0.00136
Pb3 0.00078 0.00094 0.00074
Pb4 -0.00046 -0.00010 0.00094

Se5 moved by 0.01500 0.00002 0.00002
Si1 0.00027 -0.00217 0.00006
Si2 0.00028 0.00130 -0.00063
Si3 0.00004 0.00028 0.00082
Si4 -0.00024 0.00170 -0.00018
Si5 -0.00216 -0.00017 -0.00044
Si6 0.01569 0.02704 0.00762
Si7 0.00044 -0.00180 0.00090
Si8 -0.00073 0.00218 -0.00029
Si9 -0.00049 -0.00090 0.00055
Si10 0.00035 0.00057 -0.00137
Si11 -0.00046 -0.00024 0.00011
Si12 0.00002 -0.00023 -0.00020
Ti1 0.00132 0.00206 0.00063
Ti2 0.02173 -0.02476 0.00667
Ti3 0.00036 -0.00040 0.00183
Ti4 -0.00119 -0.00207 -0.00141
Se1 0.02833 0.01038 0.00052
Se2 0.00996 -0.00012 0.00599
Se3 0.01244 0.00980 0.00061
Se4 0.00024 -0.00233 -0.00053
Se5 -0.09487 -0.01677 -0.02292
Se6 -0.00020 -0.00101 -0.00195
Se7 0.00025 0.00193 0.00037
Se8 -0.00006 -0.00070 -0.00054
Se9 0.00338 -0.00099 -0.00175
Se10 -0.00019 -0.00127 -0.00168
Se11 0.00192 0.00070 0.00364
Se12 -0.00010 -0.00223 -0.00013
Se13 0.00015 -0.00220 0.00074
Se14 0.00041 -0.00101 0.00230
Se15 -0.00094 0.00027 0.00069
Se16 -0.00028 0.00039 0.00060
Se17 0.00012 0.00210 -0.00049
Se18 0.00083 0.00067 0.00076
Se19 -0.00061 0.00205 -0.00142
Se20 0.00090 -0.00142 0.00104
Se21 0.00001 0.00131 0.00001
Se22 -0.00024 -0.00161 -0.00053
Se23 0.00022 0.00019 -0.00102
Se24 -0.00080 -0.00088 -0.00044
Se25 -0.00022 0.00232 0.00048
Se26 0.00067 0.00004 -0.00172
Se27 0.00026 -0.00085 0.00087
Se28 0.00073 0.00204 0.00002
Se29 0.00042 -0.00076 0.00032
Se30 0.00004 -0.00123 0.00086
Se31 -0.00012 -0.00225 0.00077
Se32 0.00068 -0.00057 0.00028
Se33 -0.00036 0.00061 -0.00044
Se34 -0.00005 0.00063 0.00091
Se35 0.00013 0.00011 0.00044
Se36 0.00046 0.00065 0.00152
Pb1 0.00006 -0.00297 -0.00086
Pb2 -0.00050 -0.00002 -0.00032
Pb3 0.00185 0.00267 -0.00253
Pb4 -0.00014 -0.00007 0.00083

Se5 moved by -0.01500 -0.00002 -0.00002
Si1 0.00100 -0.00244 0.00046
Si2 0.00006 0.00138 -0.00083
Si3 -0.00058 -0.00132 0.00190
Si4 0.00007 0.00131 -0.00033
Si5 0.00056 0.00062 0.00123
Si6 -0.01502 -0.02629 -0.00784
Si7 -0.00078 -0.00090 0.00056
Si8 -0.00055 0.00242 -0.00023
Si9 0.00065 -0.00212 -0.00004
Si10 0.00021 0.00052 -0.00136
Si11 -0.00055 -0.00022 0.00010
Si12 0.00158 -0.00022 -0.00058
Ti1 0.00124 0.00107 -0.00102
Ti2 -0.02355 0.02692 -0.01134
Ti3 0.00036 -0.00032 0.00198
Ti4 -0.00125 -0.00077 0.00123
Se1 -0.02976 -0.00752 -0.00261
Se2 -0.00807 -0.00222 -0.00343
Se3 -0.01301 -0.00794 -0.00208
Se4 0.00020 -0.00222 -0.00056
Se5 0.09543 0.01677 0.02416
Se6 -0.00064 -0.00029 -0.00107
Se7 0.00025 0.00183 0.00035
Se8 0.00014 -0.00056 -0.00134
Se9 -0.00133 0.00263 0.00416
Se10 0.00002 0.00372 -0.00002
Se11 -0.00215 -0.00059 -0.00123
Se12 -0.00112 -0.00204 -0.00021
Se13 -0.00034 0.00198 -0.00151
Se14 0.00032 -0.00021 -0.00134
Se15 -0.00111 0.00068 -0.00189
Se16 -0.00028 0.00061 0.00088
Se17 0.00010 0.00217 -0.00044
Se18 0.00084 0.00066 0.00072
Se19 -0.00146 0.00023 -0.00120
Se20 0.00056 -0.00181 0.00079
Se21 -0.00203 -0.00297 -0.00242
Se22 -0.00026 -0.00214 -0.00020
Se23 0.00002 -0.00034 -0.00134
Se24 -0.00087 -0.00045 -0.00105
Se25 -0.00021 0.00223 0.00061
Se26 -0.00011 -0.00103 0.00024
Se27 0.00037 -0.00083 0.00068
Se28 0.00049 0.00224 0.00032
Se29 0.00044 -0.00077 0.00004
Se30 0.00009 -0.00131 0.00083
Se31 -0.00009 -0.00203 0.00017
Se32 0.00139 -0.00034 0.00092
Se33 -0.00038 0.00057 -0.00054
Se34 -0.00004 0.00062 0.00097
Se35 0.00007 0.00014 0.00033
Se36 0.00040 0.00064 0.00148
Pb1 0.00056 0.00329 -0.00101
Pb2 -0.00101 -0.00111 -0.00001
Pb3 -0.00040 -0.00164 0.00292
Pb4 -0.00049 -0.00029 0.00104

Se5 moved by 0.00063 0.01499 0.00001
Si1 0.00089 -0.00143 -0.00033
Si2 0.00034 0.00203 -0.00120
Si3 -0.00018 -0.00190 0.00119
Si4 -0.00012 0.00185 -0.00087
Si5 -0.00110 0.00238 -0.00025
Si6 0.03335 0.11157 0.04665
Si7 0.00004 -0.00265 0.00109
Si8 -0.00082 0.00153 -0.00012
Si9 -0.00014 -0.00223 -0.00028
Si10 0.00037 0.00024 -0.00121
Si11 -0.00051 -0.00047 0.00026
Si12 -0.00046 0.00009 -0.00032
Ti1 0.00314 0.00616 -0.00757
Ti2 -0.02053 0.02763 -0.00438
Ti3 0.00076 -0.00133 0.00162
Ti4 -0.00183 -0.00291 -0.00212
Se1 0.00551 0.00029 0.00377
Se2 -0.00077 0.00187 -0.00397
Se3 0.00249 0.00367 0.00107
Se4 0.00011 -0.00270 -0.00025
Se5 -0.02141 -0.18639 -0.03334
Se6 -0.00079 -0.00047 -0.00114
Se7 0.00016 0.00157 0.00064
Se8 0.00018 -0.00094 -0.00027
Se9 0.00151 0.00173 0.00099
Se10 0.00087 0.00335 0.00121
Se11 0.00048 0.00049 -0.00344
Se12 -0.00046 -0.00267 0.00035
Se13 -0.00094 0.00052 -0.00109
Se14 -0.00829 0.02222 0.00019
Se15 -0.00014 0.00304 0.00552
Se16 -0.00026 0.00019 0.00098
Se17 -0.00011 0.00231 -0.00066
Se18 0.00064 0.00057 0.00097
Se19 -0.00094 0.00354 -0.00133
Se20 0.00111 -0.00092 0.00092
Se21 0.00051 0.00253 0.00070
Se22 -0.00010 -0.00125 -0.00066
Se23 0.00020 0.00084 -0.00070
Se24 -0.00057 -0.00022 -0.00101
Se25 -0.00009 0.00261 0.00035
Se26 0.00061 0.00062 -0.00209
Se27 0.00051 -0.00038 0.00096
Se28 0.00075 0.00218 0.00041
Se29 0.00043 -0.00034 0.00030
Se30 0.00009 -0.00117 0.00076
Se31 0.00003 -0.00227 0.00065
Se32 0.00051 0.00462 0.00007
Se33 -0.00040 0.00096 -0.00047
Se34 -0.00007 0.00096 0.00070
Se35 0.00026 0.00013 0.00107
Se36 0.00053 0.00079 0.00136
Pb1 0.00234 -0.00241 -0.00330
Pb2 0.00011 -0.00087 -0.00060
Pb3 0.00276 0.00156 -0.00330
Pb4 -0.00056 -0.00070 0.00151

Se5 moved by -0.00063 -0.01499 -0.00001
Si1 0.00040 -0.00317 0.00085
Si2 0.00000 0.00067 -0.00027
Si3 -0.00039 0.00082 0.00155
Si4 -0.00005 0.00114 0.00035
Si5 -0.00045 -0.00197 0.00102
Si6 -0.03001 -0.10516 -0.04295
Si7 -0.00038 -0.00003 0.00037
Si8 -0.00046 0.00308 -0.00041
Si9 0.00032 -0.00078 0.00081
Si10 0.00019 0.00086 -0.00153
Si11 -0.00050 0.00000 -0.00006
Si12 0.00208 -0.00057 -0.00045
Ti1 -0.00071 -0.00365 0.00774
Ti2 0.01890 -0.02673 0.00027
Ti3 -0.00003 0.00060 0.00220
Ti4 -0.00061 0.00006 0.00196
Se1 -0.00712 0.00306 -0.00563
Se2 0.00295 -0.00399 0.00655
Se3 -0.00316 -0.00210 -0.00261
Se4 0.00032 -0.00185 -0.00083
Se5 0.01948 0.18167 0.02918
Se6 -0.00007 -0.00082 -0.00186
Se7 0.00034 0.00219 0.00008
Se8 -0.00008 -0.00032 -0.00161
Se9 0.00047 -0.00003 0.00148
Se10 -0.00099 -0.00078 -0.00288
Se11 -0.00071 -0.00034 0.00585
Se12 -0.00077 -0.00159 -0.00068
Se13 0.00073 -0.00077 0.00031
Se14 0.00888 -0.02272 0.00079
Se15 -0.00194 -0.00211 -0.00683
Se16 -0.00031 0.00081 0.00051
Se17 0.00033 0.00196 -0.00027
Se18 0.00103 0.00076 0.00052
Se19 -0.00114 -0.00128 -0.00128
Se20 0.00035 -0.00230 0.00090
Se21 -0.00254 -0.00422 -0.00312
Se22 -0.00039 -0.00252 -0.00005
Se23 0.00004 -0.00101 -0.00167
Se24 -0.00111 -0.00111 -0.00047
Se25 -0.00035 0.00194 0.00073
Se26 -0.00005 -0.00164 0.00063
Se27 0.00012 -0.00129 0.00058
Se28 0.00047 0.00211 -0.00008
Se29 0.00043 -0.00119 0.00006
Se30 0.00005 -0.00138 0.00093
Se31 -0.00026 -0.00200 0.00027
Se32 0.00159 -0.00574 0.00114
Se33 -0.00034 0.00022 -0.00052
Se34 -0.00002 0.00029 0.00118
Se35 -0.00006 0.00012 -0.00030
Se36 0.00033 0.00050 0.00166
Pb1 -0.00168 0.00281 0.00140
Pb2 -0.00163 -0.00029 0.00026
Pb3 -0.00141 -0.00059 0.00386
Pb4 -0.00007 0.00035 0.00036

Se5 moved by 0.00052 0.00151 0.01492
Si1 0.00235 -0.00107 -0.00101
Si2 0.00043 0.00259 -0.00230
Si3 -0.00192 -0.00742 0.00226
Si4 -0.00020 0.00069 -0.00208
Si5 0.00108 -0.00093 -0.00046
Si6 0.01159 0.05352 0.04201
Si7 0.00003 -0.00064 0.00025
Si8 -0.00059 0.00282 -0.00074
Si9 0.00006 -0.00067 0.00058
Si10 -0.00009 0.00123 -0.00231
Si11 -0.00027 -0.00025 -0.00020
Si12 0.00187 -0.00040 0.00055
Ti1 -0.00154 -0.00594 0.00527
Ti2 0.01316 -0.00582 0.00949
Ti3 0.00098 -0.00056 0.00325
Ti4 -0.00139 -0.00164 0.00209
Se1 -0.00036 0.00398 -0.00157
Se2 -0.00003 -0.00352 0.00562
Se3 0.00236 0.00551 -0.00275
Se4 -0.00006 -0.00286 0.00006
Se5 -0.02921 -0.04958 -0.09039
Se6 -0.00173 0.00097 0.00075
Se7 0.00000 0.00128 0.00109
Se8 0.00062 -0.00009 -0.00041
Se9 -0.00147 0.00486 0.00563
Se10 0.00356 0.01525 0.00397
Se11 0.00394 -0.00419 0.00997
Se12 -0.00128 -0.00169 0.00137
Se13 0.00031 -0.00271 0.00166
Se14 0.00184 -0.00104 -0.00363
Se15 0.00025 0.00452 0.00440
Se16 -0.00012 0.00021 0.00175
Se17 0.00047 0.00177 0.00002
Se18 0.00043 0.00058 0.00156
Se19 -0.00142 0.00141 -0.00223
Se20 0.00029 -0.00136 0.00035
Se21 -0.00200 -0.00300 -0.00275
Se22 -0.00040 -0.00216 0.00000
Se23 -0.00025 0.00034 -0.00169
Se24 -0.00106 -0.00128 -0.00015
Se25 -0.00032 0.00195 0.00085
Se26 0.00027 -0.00108 -0.00008
Se27 0.00013 -0.00163 0.00019
Se28 0.00056 0.00185 -0.00014
Se29 0.00057 -0.00061 -0.00032
Se30 0.00007 -0.00141 0.00106
Se31 -0.00060 -0.00112 -0.00035
Se32 0.00085 0.00065 -0.00058
Se33 -0.00032 0.00059 -0.00061
Se34 0.00001 0.00034 0.00170
Se35 0.00043 0.00015 0.00124
Se36 0.00033 0.00037 0.00198
Pb1 -0.00007 -0.00177 0.00043
Pb2 -0.00114 -0.00239 -0.00078
Pb3 -0.00058 -0.00044 0.00620
Pb4 -0.00040 0.00184 -0.00002

Se5 moved by -0.00052 -0.00151 -0.01492
Si1 -0.00105 -0.00353 0.00153
Si2 -0.00010 0.00011 0.00084
Si3 0.00134 0.00628 0.00053
Si4 0.00003 0.00233 0.00157
Si5 -0.00272 0.00139 0.00120
Si6 -0.00983 -0.05073 -0.04159
Si7 -0.00036 -0.00207 0.00122
Si8 -0.00070 0.00177 0.00022
Si9 0.00011 -0.00235 -0.00005
Si10 0.00065 -0.00014 -0.00043
Si11 -0.00074 -0.00021 0.00041
Si12 -0.00029 -0.00005 -0.00132
Ti1 0.00461 0.00883 -0.00602
Ti2 -0.01412 0.00665 -0.01316
Ti3 -0.00026 -0.00016 0.00054
Ti4 -0.00104 -0.00119 -0.00227
Se1 -0.00124 -0.00071 -0.00016
Se2 0.00225 0.00128 -0.00298
Se3 -0.00301 -0.00383 0.00116
Se4 0.00050 -0.00169 -0.00115
Se5 0.02725 0.04854 0.09006
Se6 0.00086 -0.00224 -0.00371
Se7 0.00050 0.00248 -0.00037
Se8 -0.00053 -0.00115 -0.00148
Se9 0.00353 -0.00328 -0.00333
Se10 -0.00364 -0.01240 -0.00547
Se11 -0.00426 0.00450 -0.00779
Se12 0.00008 -0.00258 -0.00171
Se13 -0.00050 0.00239 -0.00236
Se14 -0.00105 -0.00024 0.00461
Se15 -0.00235 -0.00368 -0.00571
Se16 -0.00045 0.00079 -0.00027
Se17 -0.00026 0.00250 -0.00095
Se18 0.00124 0.00075 -0.00007
Se19 -0.00064 0.00086 -0.00038
Se20 0.00118 -0.00186 0.00148
Se21 -0.00001 0.00138 0.00036
Se22 -0.00009 -0.00159 -0.00073
Se23 0.00050 -0.00049 -0.00066
Se24 -0.00061 -0.00005 -0.00133
Se25 -0.00011 0.00260 0.00023
Se26 0.00030 0.00009 -0.00141
Se27 0.00050 -0.00003 0.00136
Se28 0.00066 0.00243 0.00048
Se29 0.00029 -0.00092 0.00069
Se30 0.00007 -0.00113 0.00064
Se31 0.00037 -0.00314 0.00127
Se32 0.00123 -0.00155 0.00177
Se33 -0.00042 0.00060 -0.00037
Se34 -0.00010 0.00092 0.00018
Se35 -0.00022 0.00010 -0.00046
Se36 0.00053 0.00093 0.00103
Pb1 0.00070 0.00214 -0.00228
Pb2 -0.00034 0.00127 0.00042
Pb3 0.00198 0.00137 -0.00574
Pb4 -0.00022 -0.00222 0.00189

Se6 moved by 0.01500 0.00002 0.00002
Si1 0.10857 0.03903 0.02052
Si2 -0.00034 0.00041 0.00158
Si3 0.01508 -0.00348 -0.01975
Si4 0.00056 0.00106 0.00052
Si5 -0.00090 0.00039 0.00133
Si6 -0.00172 -0.00047 0.00111
Si7 -0.00050 -0.00204 0.00080
Si8 -0.00064 0.00248 -0.00050
Si9 0.00008 -0.00181 0.00023
Si10 0.00035 0.00060 -0.00171
Si11 -0.00056 -0.00024 0.00018
Si12 0.00081 -0.00033 -0.00049
Ti1 0.00111 0.00166 0.00097
Ti2 0.00027 0.00059 -0.00148
Ti3 0.00050 -0.00040 0.00212
Ti4 -0.00122 -0.00166 -0.00004
Se1 -0.00090 0.00148 -0.00101
Se2 0.00083 -0.00120 0.00112
Se3 -0.00026 0.00104 -0.00075
Se4 0.01051 -0.00074 -0.00012
Se5 -0.00021 0.00039 -0.00144
Se6 -0.17062 -0.05086 0.00869
Se7 0.00402 0.00639 -0.00021
Se8 0.03006 0.00603 -0.00655
Se9 0.00126 0.00064 0.00077
Se10 0.00179 0.00215 -0.00518
Se11 -0.00015 -0.00006 0.00086
Se12 -0.00043 -0.00222 -0.00094
Se13 0.00018 0.00017 -0.00018
Se14 0.00033 -0.00084 -0.00021
Se15 -0.00106 0.00032 -0.00106
Se16 -0.00037 0.00111 -0.00006
Se17 0.00002 0.00192 -0.00053
Se18 0.00069 0.00037 0.00041
Se19 -0.00099 0.00143 -0.00150
Se20 0.00068 -0.00148 0.00083
Se21 -0.00100 -0.00081 -0.00119
Se22 -0.00012 -0.00161 -0.00017
Se23 0.00015 -0.00002 -0.00127
Se24 -0.00075 -0.00059 -0.00074
Se25 0.00005 0.00256 0.00066
Se26 0.00029 -0.00031 -0.00082
Se27 0.00038 -0.00086 0.00071
Se28 0.00058 0.00224 0.00025
Se29 0.00046 -0.00067 0.00007
Se30 0.00002 -0.00139 0.00083
Se31 0.00193 -0.00162 -0.00087
Se32 0.00102 -0.00033 0.00069
Se33 -0.00042 0.00058 -0.00056
Se34 -0.00044 0.00017 0.00058
Se35 -0.00018 0.00039 0.00006
Se36 0.00075 0.00066 0.00137
Pb1 0.00076 -0.00009 0.00068
Pb2 -0.00085 -0.00065 0.00053
Pb3 0.00072 0.00064 -0.00018
Pb4 -0.00019 -0.00012 0.00103

Se6 moved by -0.01500 -0.00002 -0.00002
Si1 -0.11464 -0.04724 -0.02135
Si2 0.00073 0.00230 -0.00306
Si3 -0.01558 0.00256 0.02161
Si4 -0.00074 0.00196 -0.00103
Si5 -0.00069 0.00006 -0.00056
Si6 0.00275 0.00097 -0.00134
Si7 0.00017 -0.00064 0.00067
Si8 -0.00067 0.00213 0.00000
Si9 0.00009 -0.00119 0.00028
Si10 0.00022 0.00049 -0.00103
Si11 -0.00045 -0.00022 0.00003
Si12 0.00079 -0.00012 -0.00028
Ti1 0.00132 0.00118 -0.00080
Ti2 -0.00100 0.00013 -0.00232
Ti3 0.00022 -0.00033 0.00168
Ti4 -0.00121 -0.00117 -0.00013
Se1 -0.00056 0.00175 -0.00082
Se2 0.00124 -0.00107 0.00150
Se3 -0.00037 0.00063 -0.00081
Se4 -0.01023 -0.00393 -0.00070
Se5 -0.00066 0.00114 0.00109
Se6 0.17752 0.05313 -0.00953
Se7 -0.00361 -0.00273 0.00093
Se8 -0.03008 -0.00724 0.00436
Se9 0.00075 0.00100 0.00163
Se10 -0.00200 0.00036 0.00356
Se11 -0.00009 0.00022 0.00150
Se12 -0.00079 -0.00206 0.00060
Se13 -0.00038 -0.00042 -0.00059
Se14 0.00041 -0.00035 0.00120
Se15 -0.00101 0.00062 -0.00013
Se16 -0.00019 -0.00012 0.00155
Se17 0.00020 0.00235 -0.00040
Se18 0.00095 0.00099 0.00105
Se19 -0.00108 0.00084 -0.00112
Se20 0.00078 -0.00174 0.00100
Se21 -0.00102 -0.00084 -0.00121
Se22 -0.00037 -0.00215 -0.00056
Se23 0.00009 -0.00014 -0.00108
Se24 -0.00092 -0.00074 -0.00075
Se25 -0.00049 0.00199 0.00041
Se26 0.00027 -0.00070 -0.00066
Se27 0.00025 -0.00082 0.00083
Se28 0.00064 0.00204 0.00009
Se29 0.00040 -0.00086 0.00030
Se30 0.00011 -0.00116 0.00086
Se31 -0.00222 -0.00267 0.00185
Se32 0.00106 -0.00061 0.00051
Se33 -0.00032 0.00061 -0.00042
Se34 0.00036 0.00107 0.00128
Se35 0.00039 -0.00014 0.00071
Se36 0.00013 0.00064 0.00164
Pb1 -0.00016 0.00044 -0.00252
Pb2 -0.00065 -0.00048 -0.00088
Pb3 0.00079 0.00049 0.00052
Pb4 -0.00044 -0.00024 0.00083

Se6 moved by 0.00063 0.01499 0.00001
Si1 0.04611 0.02880 0.01336
Si2 -0.00030 0.00430 0.00478
Si3 0.00222 0.01157 0.00319
Si4 -0.00023 0.00198 0.00155
Si5 -0.00071 0.00017 0.00040
Si6 0.00207 0.00296 -0.00235
Si7 -0.00068 -0.00210 0.00040
Si8 -0.00027 0.00275 -0.00134
Si9 0.00018 -0.00215 0.00029
Si10 0.00064 0.00071 -0.00113
Si11 -0.00060 -0.00024 0.00031
Si12 0.00084 -0.00055 -0.00069
Ti1 0.00167 0.00150 -0.00015
Ti2 -0.00039 0.00109 -0.00187
Ti3 0.00062 -0.00030 0.00261
Ti4 -0.00108 -0.00206 0.00008
Se1 -0.00081 0.00141 -0.00098
Se2 0.00104 -0.00132 0.00138
Se3 -0.00088 0.00024 -0.00055
Se4 0.00144 -0.00519 -0.00227
Se5 -0.00079 0.00094 0.00137
Se6 -0.05883 -0.05541 -0.01410
Se7 0.00890 0.00725 -0.00139
Se8 0.00199 -0.00373 -0.00463
Se9 0.00098 0.00086 0.00118
Se10 -0.00354 0.00030 0.00875
Se11 -0.00007 -0.00003 0.00114
Se12 -0.00072 -0.00218 -0.00050
Se13 0.00022 0.00028 -0.00023
Se14 0.00069 -0.00203 0.00075
Se15 -0.00099 0.00040 -0.00043
Se16 -0.00004 0.00053 -0.00010
Se17 0.00001 0.00211 -0.00066
Se18 0.00045 0.00370 -0.00219
Se19 -0.00104 0.00171 -0.00167
Se20 0.00060 -0.00142 0.00069
Se21 -0.00095 -0.00062 -0.00114
Se22 -0.00034 -0.00192 0.00010
Se23 0.00016 0.00022 -0.00146
Se24 -0.00066 -0.00050 -0.00069
Se25 0.00020 0.00298 0.00060
Se26 0.00022 0.00003 -0.00086
Se27 0.00040 -0.00099 0.00050
Se28 0.00055 0.00234 0.00035
Se29 0.00044 -0.00062 -0.00011
Se30 0.00004 -0.00142 0.00071
Se31 -0.00021 -0.00052 -0.01004
Se32 0.00094 -0.00009 0.00074
Se33 -0.00041 0.00050 -0.00056
Se34 -0.00043 0.00104 0.00262
Se35 -0.00001 0.00042 -0.00025
Se36 0.00045 0.00067 0.00144
Pb1 0.00154 0.00217 0.00160
Pb2 -0.00079 -0.00068 0.00045
Pb3 0.00049 0.00007 -0.00017
Pb4 -0.00033 0.00004 0.00114

Se6 moved by -0.00063 -0.01499 -0.00001
Si1 -0.04591 -0.03307 -0.01284
Si2 0.00066 -0.00160 -0.00624
Si3 -0.00300 -0.01263 0.00036
Si4 0.00006 0.00103 -0.00206
Si5 -0.00088 0.00028 0.00037
Si6 -0.00105 -0.00251 0.00209
Si7 0.00033 -0.00059 0.00105
Si8 -0.00102 0.00188 0.00081
Si9 -0.00001 -0.00085 0.00023
Si10 -0.00007 0.00038 -0.00160
Si11 -0.00041 -0.00022 -0.00011
Si12 0.00076 0.00010 -0.00008
Ti1 0.00076 0.00133 0.00032
Ti2 -0.00033 -0.00037 -0.00194
Ti3 0.00010 -0.00042 0.00120
Ti4 -0.00135 -0.00078 -0.00026
Se1 -0.00066 0.00182 -0.00084
Se2 0.00102 -0.00095 0.00123
Se3 0.00026 0.00145 -0.00100
Se4 -0.00106 0.00055 0.00117
Se5 -0.00008 0.00059 -0.00174
Se6 0.05929 0.05406 0.01050
Se7 -0.00858 -0.00365 0.00207
Se8 -0.00173 0.00249 0.00269
Se9 0.00103 0.00079 0.00122
Se10 0.00341 0.00224 -0.01047
Se11 -0.00018 0.00019 0.00122
Se12 -0.00050 -0.00210 0.00016
Se13 -0.00043 -0.00053 -0.00054
Se14 0.00005 0.00084 0.00023
Se15 -0.00108 0.00054 -0.00077
Se16 -0.00053 0.00046 0.00159
Se17 0.00021 0.00216 -0.00027
Se18 0.00123 -0.00251 0.00371
Se19 -0.00103 0.00056 -0.00095
Se20 0.00087 -0.00181 0.00113
Se21 -0.00106 -0.00103 -0.00126
Se22 -0.00016 -0.00183 -0.00082
Se23 0.00008 -0.00039 -0.00089
Se24 -0.00101 -0.00083 -0.00080
Se25 -0.00063 0.00161 0.00048
Se26 0.00035 -0.00102 -0.00062
Se27 0.00022 -0.00069 0.00105
Se28 0.00067 0.00194 -0.00001
Se29 0.00043 -0.00091 0.00048
Se30 0.00009 -0.00113 0.00098
Se31 0.00001 -0.00375 0.01091
Se32 0.00113 -0.00085 0.00045
Se33 -0.00033 0.00068 -0.00043
Se34 0.00033 0.00020 -0.00074
Se35 0.00022 -0.00018 0.00103
Se36 0.00041 0.00063 0.00157
Pb1 -0.00092 -0.00182 -0.00346
Pb2 -0.00071 -0.00045 -0.00080
Pb3 0.00101 0.00106 0.00052
Pb4 -0.00030 -0.00040 0.00073

Se6 moved by 0.00052 0.00151 0.01492
Si1 0.04314 0.01810 0.02838
Si2 -0.00093 0.00741 0.00305
Si3 -0.03073 0.00173 0.12445
Si4 -0.00013 0.00211 -0.00213
Si5 -0.00068 -0.00003 -0.00136
Si6 0.00277 0.00321 -0.00433
Si7 -0.00025 -0.00184 0.00067
Si8 -0.00048 0.00158 -0.00040
Si9 0.00030 -0.00153 0.00126
Si10 -0.00029 0.00046 -0.00143
Si11 -0.00041 -0.00027 -0.00045
Si12 0.00077 0.00000 0.00014
Ti1 0.00125 0.00105 -0.00176
Ti2 -0.00139 -0.00010 -0.00335
Ti3 0.00013 -0.00046 0.00094
Ti4 -0.00152 -0.00100 -0.00051
Se1 -0.00023 0.00190 -0.00051
Se2 0.00146 -0.00112 0.00181
Se3 -0.00099 0.00098 -0.00021
Se4 -0.01037 -0.01146 0.00398
Se5 -0.00090 0.00114 0.00212
Se6 -0.00418 -0.02052 -0.17984
Se7 0.00182 0.00188 -0.00187
Se8 0.00910 0.00060 -0.00488
Se9 0.00050 0.00117 0.00207
Se10 -0.00537 0.00335 0.01400
Se11 -0.00005 0.00026 0.00185
Se12 -0.00064 -0.00198 0.00109
Se13 -0.00029 0.00004 -0.00092
Se14 0.00078 -0.00066 0.00135
Se15 -0.00094 0.00073 0.00024
Se16 0.00000 -0.00038 0.00125
Se17 0.00021 0.00217 -0.00027
Se18 0.00042 -0.00184 0.00109
Se19 -0.00086 0.00081 -0.00104
Se20 0.00092 -0.00175 0.00120
Se21 -0.00100 -0.00083 -0.00119
Se22 -0.00022 -0.00188 -0.00045
Se23 0.00000 -0.00044 -0.00066
Se24 -0.00077 -0.00057 -0.00109
Se25 -0.00007 0.00226 0.00091
Se26 0.00013 -0.00013 -0.00111
Se27 0.00009 -0.00068 0.00125
Se28 0.00063 0.00223 -0.00018
Se29 0.00045 -0.00090 0.00063
Se30 0.00014 -0.00094 0.00127
Se31 -0.00031 -0.00590 0.00885
Se32 0.00115 -0.00066 0.00048
Se33 -0.00033 0.00074 -0.00025
Se34 -0.00016 0.00265 0.00445
Se35 0.00052 -0.00038 0.00128
Se36 0.00030 0.00059 0.00157
Pb1 -0.00216 -0.00048 -0.00068
Pb2 -0.00076 -0.00053 -0.00133
Pb3 0.00058 0.00025 0.00069
Pb4 -0.00017 -0.00014 -0.00012

Se6 moved by -0.00052 -0.00151 -0.01492
Si1 -0.04177 -0.02264 -0.02738
Si2 0.00124 -0.00473 -0.00444
Si3 0.03348 -0.00240 -0.12870
Si4 -0.00003 0.00090 0.00163
Si5 -0.00091 0.00048 0.00214
Si6 -0.00180 -0.00282 0.00416
Si7 -0.00008 -0.00086 0.00079
Si8 -0.00081 0.00302 -0.00012
Si9 -0.00014 -0.00149 -0.00075
Si10 0.00085 0.00065 -0.00131
Si11 -0.00060 -0.00020 0.00065
Si12 0.00083 -0.00045 -0.00091
Ti1 0.00117 0.00179 0.00196
Ti2 0.00068 0.00081 -0.00045
Ti3 0.00060 -0.00026 0.00287
Ti4 -0.00091 -0.00184 0.00034
Se1 -0.00124 0.00133 -0.00132
Se2 0.00060 -0.00115 0.00080
Se3 0.00037 0.00071 -0.00134
Se4 0.01073 0.00688 -0.00503
Se5 0.00004 0.00038 -0.00253
Se6 -0.00030 0.01875 0.18373
Se7 -0.00128 0.00193 0.00259
Se8 -0.00894 -0.00179 0.00300
Se9 0.00152 0.00048 0.00032
Se10 0.00537 -0.00097 -0.01609
Se11 -0.00019 -0.00009 0.00051
Se12 -0.00057 -0.00229 -0.00143
Se13 0.00009 -0.00028 0.00015
Se14 -0.00004 -0.00052 -0.00036
Se15 -0.00113 0.00021 -0.00144
Se16 -0.00056 0.00138 0.00022
Se17 0.00000 0.00209 -0.00067
Se18 0.00125 0.00318 0.00035
Se19 -0.00120 0.00146 -0.00158
Se20 0.00054 -0.00147 0.00062
Se21 -0.00102 -0.00081 -0.00120
Se22 -0.00028 -0.00188 -0.00027
Se23 0.00024 0.00028 -0.00169
Se24 -0.00090 -0.00076 -0.00039
Se25 -0.00036 0.00229 0.00018
Se26 0.00043 -0.00087 -0.00037
Se27 0.00054 -0.00100 0.00030
Se28 0.00058 0.00205 0.00052
Se29 0.00041 -0.00063 -0.00027
Se30 0.00000 -0.00161 0.00042
Se31 0.00017 0.00171 -0.00806
Se32 0.00092 -0.00028 0.00072
Se33 -0.00041 0.00045 -0.00073
Se34 0.00006 -0.00134 -0.00248
Se35 -0.00033 0.00063 -0.00052
Se36 0.00055 0.00070 0.00143
Pb1 0.00280 0.00082 -0.00119
Pb2 -0.00075 -0.00060 0.00100
Pb3 0.00093 0.00089 -0.00036
Pb4 -0.00045 -0.00021 0.00199

Se7 moved by 0.01500 0.00002 0.00002
Si1 0.01508 0.00919 0.00165
Si2 0.02866 -0.00157 -0.04226
Si3 -0.00153 0.00063 0.00548
Si4 0.00111 0.00235 0.00379
Si5 -0.00091 0.00030 0.00114
Si6 0.00144 0.00025 -0.00072
Si7 -0.00010 -0.00171 0.00090
Si8 -0.00081 0.00209 -0.00033
Si9 -0.00055 -0.00100 -0.00025
Si10 0.00022 0.00058 -0.00185
Si11 -0.00052 -0.00027 0.00009
Si12 0.00078 -0.00018 -0.00037
Ti1 0.00145 0.00179 0.00078
Ti2 -0.00052 0.00052 -0.00103
Ti3 0.00052 -0.00044 0.00210
Ti4 -0.00114 -0.00145 0.00010
Se1 -0.00097 0.00150 -0.00114
Se2 0.00076 -0.00133 0.00097
Se3 -0.00015 0.00088 -0.00158
Se4 -0.00455 -0.00383 -0.00577
Se5 -0.00043 0.00068 -0.00043
Se6 0.00342 0.00801 -0.00094
Se7 -0.05706 -0.01664 0.05028
Se8 -0.00156 -0.00220 -0.00053
Se9 0.00115 0.00067 0.00076
Se10 0.00502 0.00094 -0.00166
Se11 -0.00008 0.00003 0.00081
Se12 -0.00052 -0.00220 -0.00080
Se13 0.00002 0.00026 0.00019
Se14 0.00031 -0.00078 0.00061
Se15 -0.00102 0.00025 -0.00086
Se16 0.00079 0.00061 0.00055
Se17 0.00029 0.00190 -0.00040
Se18 0.01095 0.00216 -0.00983
Se19 -0.00106 0.00127 -0.00145
Se20 0.00066 -0.00151 0.00082
Se21 -0.00098 -0.00084 -0.00122
Se22 -0.00018 -0.00173 -0.00029
Se23 0.00009 -0.00004 -0.00126
Se24 -0.00081 -0.00072 -0.00063
Se25 -0.00009 0.00252 0.00056
Se26 0.00029 -0.00022 -0.00087
Se27 0.00033 -0.00081 0.00075
Se28 0.00073 0.00201 0.00027
Se29 0.00044 -0.00062 0.00001
Se30 0.00007 -0.00132 0.00095
Se31 -0.00050 -0.00207 -0.00031
Se32 0.00097 -0.00051 0.00052
Se33 -0.00041 0.00061 -0.00052
Se34 -0.00008 0.00071 0.00111
Se35 -0.00010 0.00069 -0.00070
Se36 0.00055 0.00055 0.00154
Pb1 0.00031 0.00015 -0.00061
Pb2 -0.00056 -0.00059 0.00078
Pb3 0.00105 0.00059 0.00013
Pb4 -0.00026 -0.00011 0.00096

Se7 moved by -0.01500 -0.00002 -0.00002
Si1 -0.01397 -0.01446 -0.00147
Si2 -0.02807 0.00408 0.04161
Si3 0.00095 -0.00166 -0.00271
Si4 -0.00130 0.00061 -0.00430
Si5 -0.00069 0.00015 -0.00036
Si6 -0.00042 0.00021 0.00046
Si7 -0.00025 -0.00098 0.00055
Si8 -0.00047 0.00252 -0.00020
Si9 0.00073 -0.00202 0.00078
Si10 0.00034 0.00052 -0.00089
Si11 -0.00048 -0.00019 0.00011
Si12 0.00082 -0.00027 -0.00041
Ti1 0.00098 0.00104 -0.00061
Ti2 -0.00021 0.00020 -0.00277
Ti3 0.00020 -0.00027 0.00171
Ti4 -0.00129 -0.00139 -0.00028
Se1 -0.00050 0.00173 -0.00069
Se2 0.00131 -0.00094 0.00164
Se3 -0.00048 0.00080 0.00004
Se4 0.00504 -0.00077 0.00465
Se5 -0.00043 0.00085 0.00006
Se6 -0.00420 -0.00918 -0.00205
Se7 0.05740 0.02120 -0.05018
Se8 0.00164 0.00091 -0.00135
Se9 0.00086 0.00098 0.00164
Se10 -0.00513 0.00165 -0.00015
Se11 -0.00016 0.00014 0.00154
Se12 -0.00069 -0.00207 0.00046
Se13 -0.00024 -0.00051 -0.00097
Se14 0.00042 -0.00040 0.00038
Se15 -0.00105 0.00069 -0.00033
Se16 -0.00134 0.00042 0.00093
Se17 -0.00007 0.00236 -0.00054
Se18 -0.00931 -0.00088 0.01161
Se19 -0.00100 0.00099 -0.00117
Se20 0.00081 -0.00172 0.00101
Se21 -0.00104 -0.00081 -0.00118
Se22 -0.00032 -0.00204 -0.00043
Se23 0.00016 -0.00012 -0.00110
Se24 -0.00085 -0.00061 -0.00085
Se25 -0.00034 0.00202 0.00052
Se26 0.00028 -0.00078 -0.00060
Se27 0.00029 -0.00087 0.00079
Se28 0.00049 0.00227 0.00007
Se29 0.00042 -0.00091 0.00036
Se30 0.00007 -0.00122 0.00074
Se31 0.00028 -0.00221 0.00124
Se32 0.00110 -0.00043 0.00068
Se33 -0.00033 0.00057 -0.00046
Se34 -0.00001 0.00053 0.00077
Se35 0.00031 -0.00046 0.00150
Se36 0.00030 0.00074 0.00147
Pb1 0.00032 0.00020 -0.00127
Pb2 -0.00095 -0.00055 -0.00114
Pb3 0.00045 0.00054 0.00023
Pb4 -0.00036 -0.00024 0.00091

Se7 moved by 0.00063 0.01499 0.00001
Si1 0.01175 0.13018 0.04789
Si2 0.00044 0.02441 0.00810
Si3 0.00231 0.00193 0.00718
Si4 0.00389 0.00247 0.00493
Si5 -0.00098 0.00040 0.00100
Si6 0.00036 0.00038 -0.00006
Si7 -0.00050 -0.00229 0.00074
Si8 -0.00113 0.00134 -0.00035
Si9 0.00022 -0.00190 0.00031
Si10 0.00019 -0.00016 -0.00179
Si11 -0.00049 -0.00065 -0.00040
Si12 0.00081 -0.00039 -0.00033
Ti1 0.00160 0.00212 0.00120
Ti2 -0.00001 0.00086 -0.00101
Ti3 0.00064 -0.00102 0.00221
Ti4 -0.00122 -0.00188 0.00034
Se1 -0.00103 0.00129 -0.00115
Se2 0.00067 -0.00168 0.00113
Se3 -0.00033 0.00047 -0.00179
Se4 -0.00101 0.00339 0.01261
Se5 -0.00038 0.00045 -0.00077
Se6 0.00432 0.00503 -0.00217
Se7 -0.02157 -0.17892 -0.05304
Se8 -0.00073 0.00938 -0.00376
Se9 0.00109 0.00034 0.00053
Se10 0.00050 0.00015 -0.00346
Se11 -0.00008 -0.00026 0.00061
Se12 -0.00033 -0.00275 -0.00173
Se13 0.00115 0.00100 0.00035
Se14 0.00055 -0.00134 0.00019
Se15 -0.00054 -0.00060 -0.00105
Se16 0.00124 0.00208 -0.01200
Se17 0.00007 0.00293 0.00022
Se18 0.00242 -0.00142 -0.00789
Se19 -0.00096 0.00179 -0.00169
Se20 0.00056 -0.00104 0.00060
Se21 -0.00096 -0.00081 -0.00135
Se22 -0.00009 -0.00141 -0.00024
Se23 -0.00002 0.00014 -0.00135
Se24 -0.00062 -0.00062 -0.00079
Se25 -0.00006 0.00293 0.00058
Se26 0.00034 0.00139 -0.00094
Se27 0.00030 -0.00070 0.00080
Se28 0.00067 0.00247 0.00031
Se29 0.00070 -0.00013 -0.00019
Se30 0.00015 -0.00092 0.00131
Se31 -0.00167 -0.00219 -0.00152
Se32 0.00100 -0.00021 0.00072
Se33 -0.00045 0.00103 -0.00030
Se34 -0.00002 0.00079 0.00113
Se35 -0.00124 0.00092 -0.00134
Se36 0.00070 0.00059 0.00149
Pb1 -0.00009 0.00097 0.00183
Pb2 -0.00220 -0.00068 0.00400
Pb3 0.00049 0.00055 -0.00006
Pb4 -0.00045 -0.00020 0.00018

Se7 moved by -0.00063 -0.01499 -0.00001
Si1 -0.00920 -0.12605 -0.04403
Si2 0.00023 -0.02173 -0.01016
Si3 -0.00287 -0.00302 -0.00444
Si4 -0.00405 0.00058 -0.00535
Si5 -0.00061 0.00006 -0.00021
Si6 0.00068 0.00010 -0.00012
Si7 0.00017 -0.00042 0.00072
Si8 -0.00016 0.00326 -0.00018
Si9 -0.00007 -0.00112 0.00018
Si10 0.00037 0.00125 -0.00095
Si11 -0.00052 0.00019 0.00061
Si12 0.00078 -0.00006 -0.00044
Ti1 0.00084 0.00072 -0.00101
Ti2 -0.00072 -0.00013 -0.00276
Ti3 0.00009 0.00030 0.00160
Ti4 -0.00120 -0.00096 -0.00051
Se1 -0.00044 0.00193 -0.00068
Se2 0.00138 -0.00059 0.00147
Se3 -0.00028 0.00121 0.00020
Se4 0.00145 -0.00784 -0.01343
Se5 -0.00048 0.00107 0.00040
Se6 -0.00509 -0.00621 -0.00079
Se7 0.02034 0.17351 0.05092
Se8 0.00083 -0.01037 0.00180
Se9 0.00093 0.00130 0.00186
Se10 -0.00060 0.00239 0.00174
Se11 -0.00016 0.00042 0.00173
Se12 -0.00088 -0.00153 0.00137
Se13 -0.00140 -0.00128 -0.00114
Se14 0.00019 0.00015 0.00080
Se15 -0.00153 0.00153 -0.00015
Se16 -0.00179 -0.00109 0.01350
Se17 0.00015 0.00134 -0.00115
Se18 -0.00077 0.00278 0.00923
Se19 -0.00111 0.00048 -0.00093
Se20 0.00090 -0.00218 0.00122
Se21 -0.00106 -0.00084 -0.00105
Se22 -0.00040 -0.00235 -0.00049
Se23 0.00026 -0.00030 -0.00101
Se24 -0.00105 -0.00070 -0.00069
Se25 -0.00038 0.00162 0.00050
Se26 0.00023 -0.00246 -0.00054
Se27 0.00033 -0.00097 0.00074
Se28 0.00055 0.00180 0.00003
Se29 0.00017 -0.00140 0.00055
Se30 -0.00001 -0.00162 0.00038
Se31 0.00145 -0.00208 0.00245
Se32 0.00107 -0.00073 0.00048
Se33 -0.00029 0.00015 -0.00069
Se34 -0.00007 0.00046 0.00075
Se35 0.00143 -0.00066 0.00208
Se36 0.00015 0.00070 0.00151
Pb1 0.00071 -0.00062 -0.00368
Pb2 0.00070 -0.00045 -0.00432
Pb3 0.00102 0.00058 0.00039
Pb4 -0.00018 -0.00016 0.00169

Se7 moved by 0.00052 0.00151 0.01492
Si1 0.00364 0.05955 0.04394
Si2 -0.04556 0.01361 0.12952
Si3 -0.00255 0.00058 0.00241
Si4 -0.00252 0.00084 -0.00100
Si5 -0.00084 -0.00030 -0.00071
Si6 0.00077 -0.00107 -0.00305
Si7 -0.00008 -0.00150 0.00145
Si8 -0.00088 0.00196 0.00034
Si9 -0.00026 -0.00152 0.00058
Si10 0.00033 -0.00033 -0.00054
Si11 -0.00042 -0.00031 -0.00009
Si12 0.00083 -0.00027 -0.00060
Ti1 0.00081 0.00075 -0.00141
Ti2 -0.00101 -0.00037 -0.00362
Ti3 -0.00004 -0.00036 0.00130
Ti4 -0.00136 -0.00131 -0.00061
Se1 -0.00025 0.00199 -0.00056
Se2 0.00160 -0.00092 0.00181
Se3 -0.00153 0.00103 0.00157
Se4 -0.00476 0.01151 0.01411
Se5 -0.00041 0.00101 0.00045
Se6 -0.00043 -0.00157 -0.00358
Se7 0.04861 -0.07066 -0.19898
Se8 0.00282 -0.00864 -0.00207
Se9 0.00072 0.00114 0.00196
Se10 -0.00043 0.00024 0.00394
Se11 -0.00009 0.00029 0.00174
Se12 -0.00019 -0.00190 0.00023
Se13 0.00031 0.00011 -0.00021
Se14 0.00087 -0.00054 0.00160
Se15 -0.00122 0.00103 -0.00003
Se16 -0.00148 -0.00321 0.00753
Se17 -0.00007 0.00336 0.00018
Se18 0.00221 -0.00130 0.00447
Se19 -0.00093 0.00084 -0.00100
Se20 0.00098 -0.00178 0.00120
Se21 -0.00107 -0.00080 -0.00102
Se22 -0.00016 -0.00171 -0.00069
Se23 0.00022 -0.00011 -0.00095
Se24 -0.00080 -0.00066 -0.00088
Se25 -0.00013 0.00254 0.00021
Se26 0.00027 -0.00026 -0.00110
Se27 0.00022 -0.00078 0.00094
Se28 0.00066 0.00230 0.00021
Se29 0.00029 -0.00099 0.00054
Se30 0.00011 -0.00095 0.00082
Se31 0.00061 -0.00259 0.00088
Se32 0.00106 -0.00043 0.00071
Se33 -0.00026 0.00077 -0.00022
Se34 -0.00004 0.00062 0.00063
Se35 0.00096 0.00002 0.00074
Se36 0.00065 0.00109 0.00137
Pb1 0.00013 0.00055 -0.00235
Pb2 -0.00002 -0.00050 -0.00231
Pb3 0.00074 0.00028 -0.00011
Pb4 -0.00063 -0.00036 0.00031

Se7 moved by -0.00052 -0.00151 -0.01492
Si1 -0.00224 -0.06295 -0.04368
Si2 0.04220 -0.01116 -0.12346
Si3 0.00198 -0.00170 0.00021
Si4 0.00236 0.00219 0.00053
Si5 -0.00076 0.00076 0.00149
Si6 0.00024 0.00155 0.00286
Si7 -0.00027 -0.00116 -0.00002
Si8 -0.00040 0.00266 -0.00087
Si9 0.00045 -0.00148 -0.00006
Si10 0.00023 0.00142 -0.00220
Si11 -0.00058 -0.00015 0.00030
Si12 0.00076 -0.00018 -0.00017
Ti1 0.00162 0.00209 0.00159
Ti2 0.00029 0.00109 -0.00018
Ti3 0.00076 -0.00037 0.00251
Ti4 -0.00107 -0.00151 0.00045
Se1 -0.00122 0.00124 -0.00127
Se2 0.00046 -0.00135 0.00080
Se3 0.00093 0.00067 -0.00318
Se4 0.00500 -0.01565 -0.01476
Se5 -0.00045 0.00052 -0.00082
Se6 -0.00048 0.00017 0.00060
Se7 -0.04423 0.07327 0.19206
Se8 -0.00276 0.00733 0.00023
Se9 0.00130 0.00050 0.00043
Se10 0.00030 0.00235 -0.00565
Se11 -0.00016 -0.00013 0.00061
Se12 -0.00103 -0.00238 -0.00057
Se13 -0.00052 -0.00037 -0.00057
Se14 -0.00014 -0.00063 -0.00062
Se15 -0.00086 -0.00009 -0.00117
Se16 0.00086 0.00414 -0.00598
Se17 0.00029 0.00090 -0.00111
Se18 -0.00054 0.00258 -0.00302
Se19 -0.00114 0.00143 -0.00162
Se20 0.00048 -0.00145 0.00062
Se21 -0.00095 -0.00085 -0.00138
Se22 -0.00034 -0.00206 -0.00003
Se23 0.00002 -0.00006 -0.00141
Se24 -0.00088 -0.00067 -0.00060
Se25 -0.00031 0.00200 0.00088
Se26 0.00030 -0.00076 -0.00036
Se27 0.00041 -0.00090 0.00060
Se28 0.00055 0.00197 0.00012
Se29 0.00057 -0.00053 -0.00017
Se30 0.00003 -0.00159 0.00087
Se31 -0.00081 -0.00168 0.00008
Se32 0.00101 -0.00051 0.00049
Se33 -0.00048 0.00042 -0.00077
Se34 -0.00005 0.00063 0.00125
Se35 -0.00076 0.00024 0.00001
Se36 0.00020 0.00021 0.00164
Pb1 0.00050 -0.00021 0.00045
Pb2 -0.00148 -0.00063 0.00198
Pb3 0.00077 0.00086 0.00048
Pb4 0.00000 0.00000 0.00156

Se8 moved by 0.01500 0.00002 0.00002
Si1 0.02527 -0.02694 0.01419
Si2 0.00107 0.00021 -0.00235
Si3 0.09015 0.02794 0.01395
Si4 -0.00032 0.00146 -0.00058
Si5 -0.00072 0.00016 0.00015
Si6 0.00144 -0.00035 -0.00245
Si7 -0.00007 -0.00172 0.00066
Si8 -0.00083 0.00200 -0.00059
Si9 0.00020 -0.00155 0.00064
Si10 0.00026 0.00063 -0.00201
Si11 -0.00048 -0.00020 -0.00007
Si12 0.00072 -0.00030 -0.00036
Ti1 0.00111 0.00131 -0.00045
Ti2 -0.00103 -0.00020 -0.00251
Ti3 0.00038 -0.00038 0.00192
Ti4 -0.00123 -0.00158 -0.00033
Se1 -0.00060 0.00184 -0.00081
Se2 0.00113 -0.00113 0.00148
Se3 -0.00088 0.00102 -0.00115
Se4 0.00112 -0.00068 -0.00169
Se5 -0.00053 0.00090 0.00037
Se6 0.02964 -0.00011 0.00655
Se7 -0.00136 0.00118 0.00326
Se8 -0.16637 -0.00432 -0.03868
Se9 0.00098 0.00094 0.00142
Se10 0.00476 0.00521 0.00188
Se11 -0.00008 0.00014 0.00134
Se12 -0.00061 -0.00201 0.00001
Se13 -0.00025 -0.00007 -0.00059
Se14 0.00064 -0.00037 0.00099
Se15 -0.00104 0.00061 -0.00043
Se16 -0.00026 0.00042 0.00135
Se17 0.00020 0.00208 -0.00029
Se18 0.00075 0.00091 0.00101
Se19 -0.00070 0.00166 -0.00169
Se20 0.00076 -0.00156 0.00098
Se21 -0.00095 -0.00086 -0.00113
Se22 -0.00028 -0.00185 -0.00036
Se23 0.00015 0.00009 -0.00132
Se24 -0.00071 -0.00049 -0.00086
Se25 -0.00031 0.00278 0.00073
Se26 0.00025 -0.00047 -0.00082
Se27 0.00027 -0.00086 0.00080
Se28 0.00061 0.00214 0.00007
Se29 0.00043 -0.00079 0.00025
Se30 0.00006 -0.00123 0.00104
Se31 0.01546 -0.00426 0.00461
Se32 0.00104 -0.00042 0.00061
Se33 -0.00035 0.00058 -0.00042
Se34 -0.00008 0.00055 0.00097
Se35 0.00021 0.00007 0.00055
Se36 0.00003 0.00028 0.00144
Pb1 0.00123 -0.00194 -0.00176
Pb2 -0.00069 -0.00068 -0.00051
Pb3 0.00074 0.00029 0.00037
Pb4 -0.00031 -0.00008 0.00065

Se8 moved by -0.01500 -0.00002 -0.00002
Si1 -0.02388 0.02145 -0.01281
Si2 -0.00076 0.00252 0.00089
Si3 -0.09768 -0.03132 -0.01264
Si4 0.00016 0.00155 0.00006
Si5 -0.00087 0.00029 0.00062
Si6 -0.00048 0.00080 0.00234
Si7 -0.00026 -0.00097 0.00080
Si8 -0.00044 0.00261 0.00007
Si9 -0.00003 -0.00146 -0.00013
Si10 0.00029 0.00044 -0.00072
Si11 -0.00052 -0.00027 0.00028
Si12 0.00087 -0.00015 -0.00040
Ti1 0.00131 0.00152 0.00063
Ti2 0.00032 0.00092 -0.00130
Ti3 0.00033 -0.00034 0.00188
Ti4 -0.00119 -0.00124 0.00017
Se1 -0.00086 0.00139 -0.00101
Se2 0.00093 -0.00114 0.00113
Se3 0.00026 0.00068 -0.00036
Se4 -0.00073 -0.00388 0.00065
Se5 -0.00033 0.00063 -0.00076
Se6 -0.03050 -0.00130 -0.00935
Se7 0.00185 0.00258 -0.00258
Se8 0.17370 0.00625 0.03755
Se9 0.00104 0.00071 0.00098
Se10 -0.00496 -0.00280 -0.00368
Se11 -0.00017 0.00002 0.00102
Se12 -0.00061 -0.00227 -0.00034
Se13 0.00004 -0.00018 -0.00017
Se14 0.00005 -0.00077 -0.00002
Se15 -0.00103 0.00033 -0.00076
Se16 -0.00030 0.00058 0.00013
Se17 0.00002 0.00220 -0.00064
Se18 0.00092 0.00041 0.00048
Se19 -0.00138 0.00057 -0.00090
Se20 0.00071 -0.00167 0.00085
Se21 -0.00107 -0.00078 -0.00128
Se22 -0.00022 -0.00191 -0.00036
Se23 0.00009 -0.00025 -0.00104
Se24 -0.00096 -0.00083 -0.00063
Se25 -0.00013 0.00178 0.00035
Se26 0.00032 -0.00053 -0.00066
Se27 0.00036 -0.00081 0.00075
Se28 0.00060 0.00214 0.00027
Se29 0.00044 -0.00074 0.00012
Se30 0.00008 -0.00131 0.00064
Se31 -0.01593 0.00016 -0.00393
Se32 0.00103 -0.00052 0.00058
Se33 -0.00038 0.00061 -0.00057
Se34 -0.00001 0.00070 0.00092
Se35 -0.00001 0.00017 0.00022
Se36 0.00083 0.00101 0.00154
Pb1 -0.00051 0.00230 -0.00023
Pb2 -0.00082 -0.00045 0.00017
Pb3 0.00077 0.00085 -0.00002
Pb4 -0.00031 -0.00028 0.00122

Se8 moved by 0.00063 0.01499 0.00001
Si1 -0.02204 0.06728 -0.04753
Si2 -0.00295 0.00189 0.00411
Si3 0.03727 0.02956 0.00384
Si4 0.00081 0.00149 0.00129
Si5 -0.00084 0.00037 0.00121
Si6 0.00157 0.00124 -0.00483
Si7 -0.00005 -0.00168 0.00114
Si8 -0.00108 0.00208 0.00006
Si9 -0.00028 -0.00198 0.00002
Si10 0.00058 0.00137 -0.00154
Si11 -0.00057 -0.00015 0.00026
Si12 0.00095 -0.00054 -0.00108
Ti1 0.00168 0.00178 0.00064
Ti2 0.00023 0.00183 -0.00156
Ti3 0.00136 -0.00073 0.00295
Ti4 -0.00145 -0.00271 -0.00027
Se1 -0.00103 0.00131 -0.00113
Se2 0.00099 -0.00163 0.00130
Se3 -0.00128 0.00048 0.00134
Se4 -0.00003 -0.00154 -0.00365
Se5 -0.00050 0.00046 0.00041
Se6 0.00751 -0.00402 0.00012
Se7 -0.00134 0.01163 -0.00842
Se8 -0.01280 -0.11798 0.05072
Se9 0.00123 0.00072 0.00075
Se10 0.00649 0.00522 0.00363
Se11 -0.00017 -0.00019 0.00099
Se12 -0.00068 -0.00224 -0.00098
Se13 0.00013 -0.00002 -0.00015
Se14 0.00238 -0.00357 0.00099
Se15 -0.00097 0.00022 -0.00090
Se16 -0.00033 0.00151 -0.00179
Se17 0.00008 0.00188 -0.00058
Se18 0.00140 0.00065 -0.00009
Se19 -0.00068 0.00314 -0.00251
Se20 0.00048 -0.00115 0.00064
Se21 -0.00109 -0.00048 -0.00093
Se22 -0.00016 -0.00172 -0.00039
Se23 -0.00003 0.00019 -0.00105
Se24 -0.00075 -0.00058 -0.00067
Se25 0.00019 0.00265 0.00021
Se26 0.00037 -0.00022 -0.00079
Se27 0.00034 -0.00099 0.00042
Se28 0.00059 0.00232 0.00062
Se29 0.00044 -0.00043 -0.00014
Se30 -0.00005 -0.00143 0.00113
Se31 -0.01188 -0.00103 -0.00822
Se32 0.00099 0.00008 0.00095
Se33 -0.00045 0.00050 -0.00054
Se34 -0.00012 0.00072 0.00082
Se35 -0.00047 0.00052 -0.00038
Se36 -0.00005 0.00107 0.00349
Pb1 -0.00321 0.00359 0.00424
Pb2 -0.00106 -0.00087 0.00135
Pb3 0.00063 -0.00007 -0.00073
Pb4 -0.00029 0.00022 0.00123

Se8 moved by -0.00063 -0.01499 -0.00001
Si1 0.02492 -0.07341 0.05063
Si2 0.00330 0.00078 -0.00561
Si3 -0.03822 -0.03015 -0.00101
Si4 -0.00098 0.00151 -0.00180
Si5 -0.00076 0.00009 -0.00044
Si6 -0.00058 -0.00077 0.00459
Si7 -0.00028 -0.00100 0.00032
Si8 -0.00020 0.00252 -0.00057
Si9 0.00045 -0.00103 0.00050
Si10 -0.00002 -0.00026 -0.00119
Si11 -0.00044 -0.00032 -0.00006
Si12 0.00064 0.00009 0.00030
Ti1 0.00075 0.00106 -0.00047
Ti2 -0.00095 -0.00110 -0.00225
Ti3 -0.00064 0.00001 0.00086
Ti4 -0.00099 -0.00013 0.00010
Se1 -0.00043 0.00192 -0.00070
Se2 0.00108 -0.00064 0.00131
Se3 0.00066 0.00118 -0.00289
Se4 0.00048 -0.00301 0.00262
Se5 -0.00036 0.00106 -0.00077
Se6 -0.00826 0.00271 -0.00315
Se7 0.00191 -0.00820 0.00928
Se8 0.01161 0.11816 -0.05547
Se9 0.00079 0.00093 0.00165
Se10 -0.00672 -0.00273 -0.00537
Se11 -0.00008 0.00035 0.00137
Se12 -0.00054 -0.00204 0.00065
Se13 -0.00033 -0.00023 -0.00062
Se14 -0.00162 0.00236 0.00001
Se15 -0.00110 0.00072 -0.00030
Se16 -0.00023 -0.00051 0.00329
Se17 0.00013 0.00239 -0.00035
Se18 0.00026 0.00069 0.00158
Se19 -0.00139 -0.00087 -0.00010
Se20 0.00098 -0.00207 0.00118
Se21 -0.00092 -0.00117 -0.00146
Se22 -0.00034 -0.00204 -0.00034
Se23 0.00028 -0.00036 -0.00130
Se24 -0.00092 -0.00074 -0.00082
Se25 -0.00061 0.00191 0.00087
Se26 0.00019 -0.00078 -0.00069
Se27 0.00029 -0.00069 0.00113
Se28 0.00062 0.00196 -0.00028
Se29 0.00042 -0.00110 0.00051
Se30 0.00018 -0.00112 0.00057
Se31 0.01168 -0.00334 0.00910
Se32 0.00108 -0.00101 0.00025
Se33 -0.00028 0.00069 -0.00045
Se34 0.00003 0.00053 0.00106
Se35 0.00067 -0.00028 0.00115
Se36 0.00089 0.00022 -0.00045
Pb1 0.00376 -0.00312 -0.00600
Pb2 -0.00044 -0.00026 -0.00170
Pb3 0.00087 0.00121 0.00108
Pb4 -0.00034 -0.00057 0.00064

Se8 moved by 0.00052 0.00151 0.01492
Si1 0.01919 -0.04090 0.04851
Si2 0.00193 0.00883 0.00245
Si3 0.01572 0.00400 0.02123
Si4 -0.00106 0.00209 -0.00179
Si5 -0.00064 -0.00012 -0.00169
Si6 -0.00013 -0.00106 0.00001
Si7 -0.00022 -0.00132 0.00102
Si8 -0.00143 0.00196 0.00036
Si9 0.00033 -0.00132 0.00110
Si10 0.00033 0.00089 -0.00206
Si11 -0.00019 -0.00011 -0.00087
Si12 0.00069 -0.00015 0.00005
Ti1 0.00050 0.00069 -0.00183
Ti2 -0.00061 -0.00027 -0.00395
Ti3 -0.00107 0.00007 0.00043
Ti4 -0.00079 -0.00018 -0.00016
Se1 -0.00003 0.00227 -0.00021
Se2 0.00155 -0.00073 0.00177
Se3 -0.00090 0.00303 0.00312
Se4 0.00046 -0.01457 0.00718
Se5 -0.00004 0.00139 0.00036
Se6 -0.00405 -0.00439 -0.00445
Se7 0.00045 0.00007 -0.00135
Se8 -0.04499 0.04271 -0.09708
Se9 0.00051 0.00113 0.00234
Se10 0.00440 0.00436 -0.00047
Se11 -0.00023 0.00031 0.00205
Se12 -0.00050 -0.00210 0.00122
Se13 -0.00041 -0.00014 -0.00083
Se14 -0.00125 0.00194 0.00083
Se15 -0.00093 0.00082 0.00018
Se16 0.00022 -0.00189 0.00159
Se17 0.00039 0.00235 -0.00009
Se18 0.00003 -0.00013 0.00134
Se19 -0.00170 -0.00166 0.00066
Se20 0.00109 -0.00200 0.00123
Se21 -0.00088 -0.00096 -0.00127
Se22 -0.00007 -0.00168 -0.00070
Se23 0.00033 -0.00035 -0.00118
Se24 -0.00078 -0.00066 -0.00111
Se25 0.00000 0.00229 0.00041
Se26 0.00018 -0.00041 -0.00106
Se27 0.00011 -0.00069 0.00135
Se28 0.00059 0.00198 -0.00018
Se29 0.00040 -0.00097 0.00093
Se30 -0.00010 -0.00093 0.00176
Se31 0.01146 -0.00553 0.00424
Se32 0.00101 -0.00080 0.00041
Se33 -0.00023 0.00075 -0.00017
Se34 -0.00003 0.00051 0.00109
Se35 0.00078 -0.00041 0.00133
Se36 0.00000 0.00240 0.00505
Pb1 0.00097 -0.00001 0.00793
Pb2 -0.00072 -0.00042 -0.00186
Pb3 0.00077 0.00041 0.00095
Pb4 -0.00042 -0.00038 -0.00013

Se8 moved by -0.00052 -0.00151 -0.01492
Si1 -0.01669 0.03442 -0.04715
Si2 -0.00161 -0.00608 -0.00383
Si3 -0.01619 -0.00501 -0.01841
Si4 0.00089 0.00092 0.00128
Si5 -0.00095 0.00057 0.00247
Si6 0.00116 0.00152 -0.00028
Si7 -0.00012 -0.00137 0.00045
Si8 0.00015 0.00266 -0.00087
Si9 -0.00017 -0.00170 -0.00058
Si10 0.00022 0.00021 -0.00067
Si11 -0.00081 -0.00035 0.00108
Si12 0.00090 -0.00030 -0.00083
Ti1 0.00193 0.00214 0.00200
Ti2 -0.00012 0.00098 0.00014
Ti3 0.00181 -0.00080 0.00338
Ti4 -0.00165 -0.00267 -0.00003
Se1 -0.00143 0.00095 -0.00162
Se2 0.00052 -0.00154 0.00085
Se3 0.00029 -0.00142 -0.00476
Se4 0.00000 0.00981 -0.00804
Se5 -0.00082 0.00014 -0.00071
Se6 0.00335 0.00307 0.00155
Se7 0.00005 0.00370 0.00201
Se8 0.04362 -0.04216 0.09459
Se9 0.00151 0.00051 0.00006
Se10 -0.00456 -0.00181 -0.00116
Se11 -0.00001 -0.00015 0.00030
Se12 -0.00072 -0.00218 -0.00157
Se13 0.00021 -0.00011 0.00007
Se14 0.00202 -0.00315 0.00017
Se15 -0.00115 0.00012 -0.00137
Se16 -0.00077 0.00287 -0.00012
Se17 -0.00017 0.00193 -0.00085
Se18 0.00164 0.00146 0.00014
Se19 -0.00036 0.00396 -0.00330
Se20 0.00037 -0.00122 0.00060
Se21 -0.00114 -0.00069 -0.00112
Se22 -0.00042 -0.00208 -0.00003
Se23 -0.00009 0.00018 -0.00117
Se24 -0.00089 -0.00067 -0.00038
Se25 -0.00044 0.00227 0.00067
Se26 0.00039 -0.00059 -0.00042
Se27 0.00051 -0.00099 0.00019
Se28 0.00063 0.00231 0.00053
Se29 0.00046 -0.00056 -0.00057
Se30 0.00023 -0.00161 -0.00007
Se31 -0.01187 0.00130 -0.00331
Se32 0.00107 -0.00014 0.00079
Se33 -0.00051 0.00044 -0.00082
Se34 -0.00006 0.00074 0.00078
Se35 -0.00058 0.00066 -0.00057
Se36 0.00083 -0.00103 -0.00196
Pb1 -0.00017 0.00047 -0.01045
Pb2 -0.00079 -0.00070 0.00152
Pb3 0.00073 0.00072 -0.00062
Pb4 -0.00021 0.00002 0.00201

Se9 moved by 0.01500 0.00002 0.00002
Si1 0.00051 -0.00271 0.00130
Si2 -0.00055 0.00152 0.00036
Si3 -0.00017 -0.00032 0.00203
Si4 0.00125 0.00546 0.00147
Si5 0.11955 0.00281 0.01271
Si6 0.00003 0.00122 0.00041
Si7 -0.00010 -0.00142 0.00084
Si8 -0.00069 0.00234 -0.00023
Si9 0.00010 -0.00156 0.00053
Si10 0.00043 0.00018 -0.00138
Si11 -0.00041 -0.00073 -0.00074
Si12 0.00045 -0.00012 -0.00011
Ti1 0.01241 -0.00383 -0.01329
Ti2 0.00028 0.00028 -0.00121
Ti3 0.00067 -0.00094 0.00203
Ti4 -0.00122 -0.00125 0.00056
Se1 -0.00205 0.00203 0.00082
Se2 0.00059 -0.00322 0.00144
Se3 0.00033 0.00091 -0.00163
Se4 0.00041 -0.00229 -0.00141
Se5 0.00194 0.00118 -0.00285
Se6 -0.00017 -0.00068 -0.00202
Se7 0.00039 0.00195 0.00006
Se8 0.00002 -0.00041 -0.00146
Se9 -0.18553 -0.00536 0.00585
Se10 -0.00005 0.00083 -0.00119
Se11 0.01160 0.00202 0.00402
Se12 0.01579 -0.00329 -0.00458
Se13 -0.00024 -0.00011 -0.00061
Se14 0.00071 -0.00066 0.00071
Se15 0.02321 0.00624 -0.00304
Se16 -0.00082 -0.00044 0.00029
Se17 0.00011 0.00234 -0.00034
Se18 0.00092 0.00022 0.00009
Se19 -0.00100 0.00130 -0.00145
Se20 0.00072 -0.00127 0.00069
Se21 -0.00083 -0.00072 -0.00137
Se22 -0.00022 -0.00183 -0.00043
Se23 0.00005 -0.00002 -0.00138
Se24 -0.00083 -0.00061 -0.00085
Se25 -0.00022 0.00225 0.00052
Se26 0.00025 -0.00038 -0.00094
Se27 0.00028 -0.00077 0.00088
Se28 0.00067 0.00205 0.00004
Se29 0.00147 0.00074 -0.00103
Se30 -0.00001 -0.00103 0.00103
Se31 -0.00030 -0.00197 0.00018
Se32 0.00120 -0.00069 0.00061
Se33 -0.00051 0.00105 -0.00026
Se34 0.00001 0.00054 0.00108
Se35 0.00013 -0.00227 0.00092
Se36 0.00044 0.00070 0.00151
Pb1 0.00053 0.00031 -0.00044
Pb2 -0.00211 0.00093 0.00024
Pb3 0.00072 0.00014 0.00069
Pb4 -0.00014 -0.00065 0.00033

Se9 moved by -0.01500 -0.00002 -0.00002
Si1 0.00078 -0.00189 -0.00079
Si2 0.00086 0.00119 -0.00184
Si3 -0.00039 -0.00077 0.00070
Si4 -0.00135 -0.00237 -0.00198
Si5 -0.11187 -0.00193 -0.01065
Si6 0.00099 -0.00073 -0.00062
Si7 -0.00024 -0.00127 0.00062
Si8 -0.00059 0.00227 -0.00029
Si9 0.00006 -0.00145 -0.00003
Si10 0.00013 0.00091 -0.00137
Si11 -0.00059 0.00026 0.00094
Si12 0.00113 -0.00033 -0.00067
Ti1 -0.01031 0.00677 0.01407
Ti2 -0.00097 0.00041 -0.00264
Ti3 0.00007 0.00022 0.00179
Ti4 -0.00121 -0.00158 -0.00072
Se1 0.00064 0.00117 -0.00264
Se2 0.00148 0.00095 0.00106
Se3 -0.00097 0.00079 0.00008
Se4 0.00002 -0.00227 0.00034
Se5 -0.00276 0.00033 0.00241
Se6 -0.00068 -0.00061 -0.00099
Se7 0.00010 0.00181 0.00066
Se8 0.00008 -0.00085 -0.00042
Se9 0.17807 0.00654 -0.00531
Se10 -0.00009 0.00170 -0.00050
Se11 -0.01170 -0.00167 -0.00141
Se12 -0.01675 -0.00096 0.00385
Se13 0.00005 -0.00014 -0.00015
Se14 0.00003 -0.00052 0.00030
Se15 -0.02523 -0.00553 0.00209
Se16 0.00023 0.00145 0.00125
Se17 0.00011 0.00192 -0.00058
Se18 0.00075 0.00110 0.00140
Se19 -0.00107 0.00097 -0.00117
Se20 0.00075 -0.00196 0.00114
Se21 -0.00118 -0.00093 -0.00103
Se22 -0.00028 -0.00193 -0.00030
Se23 0.00020 -0.00014 -0.00098
Se24 -0.00084 -0.00072 -0.00064
Se25 -0.00022 0.00230 0.00056
Se26 0.00032 -0.00062 -0.00054
Se27 0.00035 -0.00091 0.00067
Se28 0.00055 0.00223 0.00031
Se29 -0.00058 -0.00223 0.00136
Se30 0.00015 -0.00151 0.00066
Se31 0.00008 -0.00230 0.00076
Se32 0.00087 -0.00026 0.00059
Se33 -0.00024 0.00014 -0.00073
Se34 -0.00010 0.00071 0.00081
Se35 0.00015 0.00245 -0.00010
Se36 0.00042 0.00059 0.00150
Pb1 0.00011 0.00004 -0.00143
Pb2 0.00041 -0.00212 -0.00061
Pb3 0.00078 0.00098 -0.00036
Pb4 -0.00047 0.00029 0.00155

Se9 moved by 0.00063 0.01499 0.00001
Si1 0.00078 -0.00180 -0.00015
Si2 0.00026 0.00277 -0.00165
Si3 -0.00037 -0.00123 0.00089
Si4 0.00096 0.00559 -0.00102
Si5 0.00150 0.01606 0.00543
Si6 0.00015 -0.00041 -0.00095
Si7 -0.00018 -0.00129 0.00044
Si8 -0.00063 0.00176 -0.00020
Si9 0.00006 -0.00106 0.00001
Si10 0.00013 -0.00038 -0.00111
Si11 -0.00054 -0.00159 -0.00118
Si12 0.00073 -0.00008 -0.00029
Ti1 0.00001 0.01366 0.00698
Ti2 0.00012 0.00455 -0.00480
Ti3 0.00166 -0.00169 0.00250
Ti4 -0.00163 -0.00108 0.00171
Se1 -0.00274 -0.00222 -0.00423
Se2 0.00375 0.00357 0.01024
Se3 -0.00030 0.00048 0.00035
Se4 0.00019 -0.00269 -0.00005
Se5 -0.00213 0.00174 0.00375
Se6 -0.00060 -0.00061 -0.00118
Se7 0.00010 0.00141 0.00072
Se8 0.00016 -0.00072 -0.00064
Se9 -0.01185 -0.05657 -0.02200
Se10 -0.00009 0.00188 -0.00021
Se11 0.00829 0.00096 0.00575
Se12 -0.00011 -0.00557 -0.00114
Se13 0.00007 -0.00037 -0.00025
Se14 0.00040 -0.00008 0.00073
Se15 -0.00183 -0.00202 -0.00303
Se16 -0.00015 -0.00010 0.00293
Se17 -0.00014 0.00286 -0.00086
Se18 0.00101 0.00009 0.00087
Se19 -0.00113 0.00169 -0.00189
Se20 0.00061 -0.00139 0.00097
Se21 -0.00090 -0.00128 -0.00181
Se22 -0.00027 -0.00186 -0.00034
Se23 -0.00016 0.00005 -0.00161
Se24 -0.00085 -0.00081 -0.00062
Se25 -0.00021 0.00244 0.00061
Se26 0.00030 -0.00066 -0.00053
Se27 0.00063 -0.00005 0.00088
Se28 0.00065 0.00199 0.00011
Se29 0.00260 0.00257 -0.00246
Se30 0.00010 -0.00074 0.00107
Se31 -0.00005 -0.00193 0.00074
Se32 0.00103 -0.00071 0.00046
Se33 -0.00093 0.00156 -0.00043
Se34 -0.00008 0.00097 0.00078
Se35 0.00438 -0.00408 0.00374
Se36 0.00044 0.00085 0.00147
Pb1 0.00045 -0.00109 -0.00128
Pb2 -0.00427 0.02772 0.00055
Pb3 0.00097 0.00179 -0.00019
Pb4 -0.00032 -0.00281 0.00144

Se9 moved by -0.00063 -0.01499 -0.00001
Si1 0.00050 -0.00280 0.00068
Si2 0.00007 -0.00007 0.00019
Si3 -0.00019 0.00014 0.00184
Si4 -0.00113 -0.00259 0.00052
Si5 -0.00372 -0.01589 -0.00497
Si6 0.00086 0.00090 0.00075
Si7 -0.00015 -0.00140 0.00102
Si8 -0.00065 0.00285 -0.00032
Si9 0.00011 -0.00196 0.00050
Si10 0.00042 0.00149 -0.00163
Si11 -0.00046 0.00114 0.00139
Si12 0.00087 -0.00037 -0.00049
Ti1 0.00255 -0.01113 -0.00716
Ti2 -0.00090 -0.00373 0.00099
Ti3 -0.00095 0.00098 0.00130
Ti4 -0.00080 -0.00176 -0.00190
Se1 0.00125 0.00542 0.00234
Se2 -0.00167 -0.00569 -0.00741
Se3 -0.00032 0.00118 -0.00189
Se4 0.00025 -0.00187 -0.00103
Se5 0.00130 -0.00020 -0.00414
Se6 -0.00026 -0.00069 -0.00183
Se7 0.00040 0.00235 0.00000
Se8 -0.00007 -0.00053 -0.00124
Se9 0.01494 0.06026 0.02507
Se10 -0.00005 0.00066 -0.00148
Se11 -0.00845 -0.00082 -0.00335
Se12 -0.00118 0.00131 0.00082
Se13 -0.00028 0.00012 -0.00052
Se14 0.00034 -0.00110 0.00025
Se15 -0.00028 0.00296 0.00187
Se16 -0.00043 0.00109 -0.00146
Se17 0.00035 0.00142 -0.00008
Se18 0.00066 0.00124 0.00062
Se19 -0.00093 0.00058 -0.00072
Se20 0.00085 -0.00183 0.00085
Se21 -0.00112 -0.00036 -0.00058
Se22 -0.00023 -0.00190 -0.00039
Se23 0.00041 -0.00022 -0.00074
Se24 -0.00081 -0.00052 -0.00086
Se25 -0.00023 0.00211 0.00047
Se26 0.00027 -0.00033 -0.00096
Se27 0.00000 -0.00163 0.00067
Se28 0.00056 0.00229 0.00022
Se29 -0.00175 -0.00413 0.00286
Se30 0.00004 -0.00181 0.00063
Se31 -0.00017 -0.00234 0.00019
Se32 0.00104 -0.00022 0.00074
Se33 0.00020 -0.00038 -0.00056
Se34 -0.00001 0.00028 0.00110
Se35 -0.00425 0.00438 -0.00301
Se36 0.00041 0.00044 0.00154
Pb1 0.00018 0.00145 -0.00059
Pb2 0.00239 -0.03055 -0.00108
Pb3 0.00054 -0.00068 0.00054
Pb4 -0.00031 0.00245 0.00043

Se9 moved by 0.00052 0.00151 0.01492
Si1 0.00122 -0.00110 -0.00145
Si2 0.00048 0.00329 -0.00334
Si3 -0.00048 -0.00136 -0.00016
Si4 0.00000 -0.00084 -0.00177
Si5 0.03245 0.01019 0.01772
Si6 0.00123 -0.00117 -0.00167
Si7 -0.00018 -0.00117 0.00032
Si8 -0.00060 0.00208 -0.00043
Si9 -0.00010 -0.00086 -0.00041
Si10 0.00035 0.00013 -0.00174
Si11 -0.00065 -0.00108 -0.00031
Si12 0.00087 0.00001 -0.00063
Ti1 -0.01655 0.01617 0.05274
Ti2 -0.00163 -0.00258 -0.00154
Ti3 0.00154 -0.00154 0.00284
Ti4 -0.00137 -0.00108 0.00155
Se1 0.00519 0.00384 0.01240
Se2 0.00367 0.00510 0.00644
Se3 -0.00127 0.00177 0.00121
Se4 -0.00029 -0.00285 0.00070
Se5 -0.00348 0.00075 0.00475
Se6 -0.00087 -0.00064 -0.00059
Se7 -0.00020 0.00119 0.00124
Se8 0.00027 -0.00109 0.00026
Se9 0.00074 -0.02928 -0.09985
Se10 -0.00024 0.00228 0.00025
Se11 0.00236 0.00169 0.00035
Se12 -0.01444 -0.00315 0.00815
Se13 0.00036 -0.00055 0.00016
Se14 0.00024 0.00028 0.00092
Se15 -0.00434 -0.00258 -0.00445
Se16 -0.00054 0.00194 0.00571
Se17 -0.00023 0.00221 -0.00042
Se18 0.00083 0.00062 0.00138
Se19 -0.00120 0.00173 -0.00203
Se20 0.00040 -0.00091 0.00043
Se21 -0.00116 -0.00147 -0.00172
Se22 -0.00027 -0.00202 -0.00016
Se23 -0.00019 0.00005 -0.00163
Se24 -0.00088 -0.00091 -0.00042
Se25 -0.00022 0.00236 0.00067
Se26 0.00037 -0.00082 -0.00025
Se27 0.00068 -0.00028 0.00069
Se28 0.00063 0.00202 0.00033
Se29 0.00190 0.00148 -0.00191
Se30 0.00011 -0.00129 0.00087
Se31 0.00025 -0.00220 0.00130
Se32 0.00101 -0.00083 0.00062
Se33 -0.00080 0.00123 -0.00067
Se34 0.00003 0.00092 0.00083
Se35 0.00031 -0.00099 0.00012
Se36 0.00044 0.00073 0.00150
Pb1 0.00000 -0.00170 -0.00187
Pb2 -0.00627 0.00091 0.00162
Pb3 0.00066 0.00257 -0.00118
Pb4 -0.00016 -0.00117 0.00251

Se9 moved by -0.00052 -0.00151 -0.01492
Si1 0.00007 -0.00349 0.00194
Si2 -0.00013 -0.00058 0.00184
Si3 -0.00008 0.00026 0.00287
Si4 -0.00016 0.00378 0.00118
Si5 -0.03409 -0.00980 -0.01723
Si6 -0.00021 0.00162 0.00145
Si7 -0.00015 -0.00151 0.00114
Si8 -0.00068 0.00253 -0.00009
Si9 0.00027 -0.00215 0.00091
Si10 0.00021 0.00096 -0.00100
Si11 -0.00036 0.00061 0.00051
Si12 0.00072 -0.00046 -0.00015
Ti1 0.01715 -0.01258 -0.05003
Ti2 0.00090 0.00328 -0.00224
Ti3 -0.00081 0.00081 0.00098
Ti4 -0.00106 -0.00175 -0.00172
Se1 -0.00650 -0.00064 -0.01386
Se2 -0.00158 -0.00719 -0.00372
Se3 0.00063 -0.00007 -0.00273
Se4 0.00072 -0.00170 -0.00177
Se5 0.00261 0.00078 -0.00507
Se6 0.00001 -0.00065 -0.00241
Se7 0.00070 0.00257 -0.00051
Se8 -0.00018 -0.00016 -0.00213
Se9 0.00315 0.03006 0.09959
Se10 0.00010 0.00028 -0.00193
Se11 -0.00268 -0.00147 0.00198
Se12 0.01334 -0.00105 -0.00850
Se13 -0.00056 0.00029 -0.00092
Se14 0.00049 -0.00146 0.00007
Se15 0.00210 0.00342 0.00325
Se16 -0.00001 -0.00100 -0.00433
Se17 0.00044 0.00206 -0.00051
Se18 0.00084 0.00071 0.00013
Se19 -0.00087 0.00054 -0.00059
Se20 0.00106 -0.00231 0.00140
Se21 -0.00086 -0.00018 -0.00068
Se22 -0.00023 -0.00173 -0.00056
Se23 0.00043 -0.00022 -0.00073
Se24 -0.00079 -0.00043 -0.00106
Se25 -0.00022 0.00219 0.00041
Se26 0.00020 -0.00018 -0.00123
Se27 -0.00004 -0.00139 0.00085
Se28 0.00058 0.00226 0.00001
Se29 -0.00102 -0.00299 0.00226
Se30 0.00003 -0.00126 0.00082
Se31 -0.00047 -0.00207 -0.00036
Se32 0.00106 -0.00011 0.00058
Se33 0.00006 -0.00004 -0.00032
Se34 -0.00012 0.00033 0.00106
Se35 -0.00007 0.00122 0.00067
Se36 0.00042 0.00057 0.00151
Pb1 0.00061 0.00204 -0.00001
Pb2 0.00467 -0.00194 -0.00192
Pb3 0.00084 -0.00142 0.00150
Pb4 -0.00047 0.00081 -0.00061

Se10 moved by 0.01500 0.00002 0.00002
Si1 -0.00199 -0.00263 -0.00218
Si2 0.00172 0.00165 -0.00187
Si3 0.01603 0.02822 0.00596
Si4 -0.00044 0.00157 0.00006
Si5 -0.00097 0.00054 0.00067
Si6 0.02543 0.00863 -0.04195
Si7 -0.00023 -0.00173 0.00080
Si8 -0.00080 0.00230 -0.00044
Si9 0.00016 -0.00188 0.00098
Si10 0.00056 0.00058 -0.00143
Si11 -0.00050 -0.00020 0.00012
Si12 0.00088 -0.00027 -0.00061
Ti1 0.00218 0.00186 -0.00033
Ti2 -0.00184 0.00070 0.00209
Ti3 0.00050 -0.00044 0.00191
Ti4 -0.00137 -0.00156 -0.00020
Se1 -0.00089 0.00124 -0.00101
Se2 0.00085 -0.00149 0.00128
Se3 0.01676 -0.00085 -0.01482
Se4 0.00031 -0.00199 -0.00011
Se5 -0.00054 0.00169 0.00334
Se6 0.00148 -0.00416 -0.00656
Se7 0.00531 0.00218 -0.00016
Se8 0.00492 0.00583 0.00278
Se9 0.00103 0.00080 0.00103
Se10 -0.06625 -0.03506 0.04480
Se11 0.00049 0.00015 0.00034
Se12 -0.00054 -0.00226 -0.00031
Se13 0.00009 -0.00058 -0.00079
Se14 0.00166 -0.00144 0.00427
Se15 -0.00102 0.00051 -0.00036
Se16 -0.00028 0.00038 0.00091
Se17 0.00007 0.00223 -0.00047
Se18 0.00113 0.00050 0.00059
Se19 -0.00092 0.00139 -0.00150
Se20 0.00075 -0.00160 0.00094
Se21 -0.00109 -0.00079 -0.00116
Se22 -0.00025 -0.00180 -0.00033
Se23 0.00002 -0.00005 -0.00105
Se24 -0.00076 -0.00052 -0.00085
Se25 -0.00030 0.00247 0.00055
Se26 0.00019 -0.00039 -0.00083
Se27 0.00030 -0.00081 0.00076
Se28 0.00062 0.00248 0.00018
Se29 0.00041 -0.00074 0.00018
Se30 0.00002 -0.00127 0.00091
Se31 -0.00206 -0.00461 0.00120
Se32 0.00112 -0.00044 0.00067
Se33 -0.00037 0.00057 -0.00049
Se34 -0.00006 0.00052 0.00079
Se35 0.00012 0.00023 0.00023
Se36 0.00038 0.00062 0.00158
Pb1 -0.00138 -0.00018 -0.00102
Pb2 -0.00058 -0.00047 -0.00014
Pb3 0.00032 0.00069 0.00002
Pb4 -0.00039 -0.00032 0.00103

Se10 moved by -0.01500 -0.00002 -0.00002
Si1 0.00330 -0.00192 0.00274
Si2 -0.00140 0.00103 0.00047
Si3 -0.01718 -0.02960 -0.00322
Si4 0.00028 0.00144 -0.00056
Si5 -0.00063 -0.00009 0.00012
Si6 -0.02505 -0.00818 0.04116
Si7 -0.00010 -0.00096 0.00066
Si8 -0.00049 0.00230 -0.00008
Si9 0.00002 -0.00111 -0.00046
Si10 0.00000 0.00051 -0.00131
Si11 -0.00051 -0.00027 0.00008
Si12 0.00071 -0.00018 -0.00017
Ti1 0.00023 0.00097 0.00054
Ti2 0.00115 -0.00002 -0.00591
Ti3 0.00022 -0.00028 0.00189
Ti4 -0.00106 -0.00127 0.00002
Se1 -0.00059 0.00198 -0.00082
Se2 0.00121 -0.00076 0.00133
Se3 -0.01725 0.00250 0.01297
Se4 0.00013 -0.00256 -0.00098
Se5 -0.00031 -0.00019 -0.00377
Se6 -0.00232 0.00293 0.00362
Se7 -0.00483 0.00151 0.00099
Se8 -0.00479 -0.00700 -0.00460
Se9 0.00099 0.00084 0.00136
Se10 0.06708 0.03790 -0.04591
Se11 -0.00073 0.00001 0.00200
Se12 -0.00068 -0.00201 -0.00003
Se13 -0.00029 0.00032 0.00002
Se14 -0.00092 0.00028 -0.00323
Se15 -0.00105 0.00043 -0.00084
Se16 -0.00029 0.00062 0.00056
Se17 0.00015 0.00204 -0.00046
Se18 0.00054 0.00083 0.00088
Se19 -0.00115 0.00088 -0.00111
Se20 0.00072 -0.00163 0.00089
Se21 -0.00093 -0.00086 -0.00124
Se22 -0.00025 -0.00196 -0.00040
Se23 0.00023 -0.00011 -0.00130
Se24 -0.00091 -0.00081 -0.00063
Se25 -0.00014 0.00209 0.00053
Se26 0.00038 -0.00061 -0.00065
Se27 0.00033 -0.00087 0.00079
Se28 0.00060 0.00180 0.00016
Se29 0.00046 -0.00079 0.00019
Se30 0.00012 -0.00127 0.00078
Se31 0.00186 0.00028 -0.00027
Se32 0.00095 -0.00050 0.00053
Se33 -0.00037 0.00062 -0.00050
Se34 -0.00003 0.00074 0.00110
Se35 0.00008 0.00001 0.00053
Se36 0.00047 0.00067 0.00143
Pb1 0.00200 0.00053 -0.00085
Pb2 -0.00093 -0.00066 -0.00020
Pb3 0.00120 0.00046 0.00033
Pb4 -0.00023 -0.00005 0.00084

Se10 moved by 0.00063 0.01499 0.00001
Si1 -0.00073 0.00145 -0.00162
Si2 0.00043 0.00225 -0.00113
Si3 0.02644 0.11965 0.03002
Si4 0.00002 0.00149 -0.00107
Si5 -0.00041 0.00062 -0.00046
Si6 0.01196 0.02031 -0.02257
Si7 -0.00027 -0.00226 0.00077
Si8 -0.00067 0.00246 -0.00089
Si9 0.00024 -0.00178 0.00064
Si10 0.00024 0.00082 -0.00205
Si11 -0.00049 -0.00025 -0.00017
Si12 0.00090 -0.00056 -0.00013
Ti1 0.00330 0.00173 -0.00359
Ti2 -0.00176 0.00347 -0.00299
Ti3 0.00044 -0.00026 0.00256
Ti4 -0.00100 -0.00194 0.00038
Se1 -0.00032 0.00152 -0.00068
Se2 0.00130 -0.00180 0.00191
Se3 -0.00162 -0.00270 -0.00023
Se4 0.00009 -0.00325 -0.00023
Se5 -0.00295 0.00296 0.01366
Se6 0.00053 -0.00177 0.00057
Se7 0.00012 0.00079 -0.00061
Se8 0.00429 0.00349 0.00182
Se9 0.00057 0.00145 0.00215
Se10 -0.03992 -0.16286 -0.01884
Se11 0.00008 -0.00040 0.00170
Se12 -0.00075 -0.00208 0.00053
Se13 -0.00144 0.00272 -0.00131
Se14 0.00002 -0.00352 -0.00449
Se15 -0.00103 0.00099 0.00090
Se16 -0.00012 0.00029 0.00095
Se17 0.00030 0.00197 -0.00016
Se18 0.00063 0.00062 0.00083
Se19 -0.00097 0.00146 -0.00141
Se20 0.00056 -0.00144 0.00063
Se21 -0.00077 -0.00030 -0.00128
Se22 -0.00030 -0.00152 -0.00007
Se23 0.00008 0.00015 -0.00155
Se24 -0.00074 -0.00046 -0.00082
Se25 -0.00023 0.00222 0.00049
Se26 0.00020 -0.00018 -0.00099
Se27 0.00026 -0.00111 0.00057
Se28 0.00049 0.00300 0.00034
Se29 0.00047 -0.00066 0.00003
Se30 0.00006 -0.00128 0.00112
Se31 -0.00116 0.01148 -0.00138
Se32 0.00085 -0.00013 0.00041
Se33 -0.00035 0.00055 -0.00039
Se34 -0.00001 0.00046 0.00129
Se35 0.00028 0.00009 0.00097
Se36 0.00031 0.00050 0.00186
Pb1 0.00298 0.00364 0.00336
Pb2 -0.00064 -0.00135 -0.00071
Pb3 0.00042 -0.00126 0.00101
Pb4 -0.00025 0.00051 0.00036

Se10 moved by -0.00063 -0.01499 -0.00001
Si1 0.00200 -0.00604 0.00214
Si2 -0.00010 0.00046 -0.00033
Si3 -0.02511 -0.11346 -0.02416
Si4 -0.00019 0.00151 0.00055
Si5 -0.00119 -0.00018 0.00122
Si6 -0.01111 -0.02010 0.02297
Si7 -0.00006 -0.00043 0.00069
Si8 -0.00062 0.00214 0.00036
Si9 -0.00007 -0.00128 -0.00012
Si10 0.00032 0.00028 -0.00069
Si11 -0.00051 -0.00021 0.00037
Si12 0.00070 0.00011 -0.00063
Ti1 -0.00087 0.00110 0.00376
Ti2 0.00104 -0.00278 -0.00088
Ti3 0.00028 -0.00045 0.00126
Ti4 -0.00142 -0.00089 -0.00055
Se1 -0.00113 0.00170 -0.00114
Se2 0.00078 -0.00046 0.00070
Se3 0.00095 0.00439 -0.00117
Se4 0.00035 -0.00129 -0.00084
Se5 0.00208 -0.00145 -0.01416
Se6 -0.00140 0.00052 -0.00351
Se7 0.00041 0.00298 0.00131
Se8 -0.00410 -0.00466 -0.00364
Se9 0.00144 0.00020 0.00025
Se10 0.03800 0.15797 0.01331
Se11 -0.00033 0.00057 0.00067
Se12 -0.00047 -0.00219 -0.00086
Se13 0.00127 -0.00304 0.00054
Se14 0.00069 0.00229 0.00551
Se15 -0.00105 -0.00005 -0.00209
Se16 -0.00045 0.00071 0.00054
Se17 -0.00008 0.00230 -0.00076
Se18 0.00103 0.00071 0.00067
Se19 -0.00109 0.00080 -0.00120
Se20 0.00090 -0.00179 0.00119
Se21 -0.00124 -0.00135 -0.00113
Se22 -0.00020 -0.00224 -0.00065
Se23 0.00016 -0.00032 -0.00081
Se24 -0.00093 -0.00087 -0.00067
Se25 -0.00021 0.00233 0.00059
Se26 0.00037 -0.00082 -0.00049
Se27 0.00037 -0.00057 0.00098
Se28 0.00072 0.00125 0.00000
Se29 0.00039 -0.00087 0.00034
Se30 0.00007 -0.00126 0.00058
Se31 0.00095 -0.01536 0.00225
Se32 0.00122 -0.00080 0.00078
Se33 -0.00039 0.00063 -0.00060
Se34 -0.00008 0.00078 0.00059
Se35 -0.00008 0.00015 -0.00019
Se36 0.00054 0.00079 0.00115
Pb1 -0.00237 -0.00321 -0.00520
Pb2 -0.00086 0.00021 0.00036
Pb3 0.00107 0.00240 -0.00066
Pb4 -0.00038 -0.00087 0.00150

Se10 moved by 0.00052 0.00151 0.01492
Si1 0.00502 0.00152 -0.00200
Si2 0.00008 0.00346 -0.00267
Si3 0.00440 0.03067 0.02604
Si4 -0.00056 0.00143 -0.00232
Si5 -0.00075 -0.00040 -0.00142
Si6 -0.03772 -0.00988 0.10825
Si7 -0.00036 -0.00239 0.00090
Si8 -0.00081 0.00167 -0.00033
Si9 0.00032 -0.00208 0.00145
Si10 -0.00035 0.00061 -0.00253
Si11 -0.00055 -0.00009 -0.00077
Si12 0.00074 -0.00042 -0.00001
Ti1 0.00150 0.00063 -0.00253
Ti2 -0.00343 -0.00294 -0.00477
Ti3 0.00027 0.00003 0.00190
Ti4 -0.00095 -0.00149 -0.00004
Se1 0.00008 0.00232 -0.00063
Se2 0.00221 -0.00106 0.00169
Se3 -0.00322 0.00083 0.00683
Se4 -0.00037 -0.00401 0.00001
Se5 -0.00150 0.00303 0.00572
Se6 -0.00467 0.00895 0.01291
Se7 -0.00036 -0.00078 0.00533
Se8 0.00338 0.00435 -0.00076
Se9 0.00062 0.00152 0.00231
Se10 0.03756 -0.03458 -0.17525
Se11 0.00021 0.00077 0.00252
Se12 -0.00066 -0.00158 0.00123
Se13 -0.00085 0.00101 -0.00168
Se14 0.00237 -0.00505 0.01235
Se15 -0.00117 0.00120 0.00059
Se16 -0.00014 -0.00038 0.00217
Se17 0.00061 0.00197 0.00024
Se18 -0.00011 0.00014 0.00273
Se19 -0.00090 0.00116 -0.00142
Se20 0.00071 -0.00168 0.00094
Se21 -0.00081 -0.00056 -0.00121
Se22 -0.00015 -0.00139 -0.00041
Se23 0.00023 0.00008 -0.00135
Se24 -0.00066 -0.00034 -0.00114
Se25 -0.00017 0.00243 0.00060
Se26 0.00012 0.00009 -0.00122
Se27 0.00002 -0.00098 0.00095
Se28 0.00059 0.00252 -0.00005
Se29 0.00045 -0.00084 0.00039
Se30 0.00013 -0.00101 0.00159
Se31 -0.00094 -0.00171 -0.00411
Se32 0.00095 -0.00029 0.00039
Se33 -0.00037 0.00036 -0.00014
Se34 0.00015 0.00088 0.00184
Se35 0.00057 -0.00030 0.00145
Se36 0.00040 0.00050 0.00198
Pb1 -0.00075 0.00345 0.00488
Pb2 -0.00062 -0.00116 -0.00170
Pb3 0.00050 -0.00052 0.00098
Pb4 -0.00030 0.00033 -0.00069

Se10 moved by -0.00052 -0.00151 -0.01492
Si1 -0.00382 -0.00615 0.00256
Si2 0.00024 -0.00079 0.00124
Si3 -0.00460 -0.03035 -0.02320
Si4 0.00039 0.00158 0.00184
Si5 -0.00085 0.00085 0.00222
Si6 0.04193 0.01061 -0.11577
Si7 0.00003 -0.00028 0.00056
Si8 -0.00048 0.00294 -0.00019
Si9 -0.00016 -0.00091 -0.00094
Si10 0.00091 0.00048 -0.00018
Si11 -0.00045 -0.00038 0.00098
Si12 0.00085 -0.00002 -0.00077
Ti1 0.00093 0.00221 0.00274
Ti2 0.00276 0.00370 0.00096
Ti3 0.00045 -0.00076 0.00190
Ti4 -0.00148 -0.00135 -0.00015
Se1 -0.00156 0.00089 -0.00120
Se2 -0.00015 -0.00120 0.00090
Se3 0.00271 0.00088 -0.00848
Se4 0.00080 -0.00054 -0.00109
Se5 0.00067 -0.00161 -0.00637
Se6 0.00377 -0.01009 -0.01561
Se7 0.00086 0.00453 -0.00460
Se8 -0.00327 -0.00558 -0.00115
Se9 0.00140 0.00011 0.00006
Se10 -0.04123 0.03540 0.18112
Se11 -0.00046 -0.00059 -0.00017
Se12 -0.00056 -0.00270 -0.00158
Se13 0.00065 -0.00124 0.00093
Se14 -0.00167 0.00401 -0.01169
Se15 -0.00090 -0.00028 -0.00180
Se16 -0.00043 0.00139 -0.00070
Se17 -0.00040 0.00230 -0.00118
Se18 0.00178 0.00117 -0.00123
Se19 -0.00117 0.00111 -0.00120
Se20 0.00076 -0.00155 0.00089
Se21 -0.00121 -0.00109 -0.00119
Se22 -0.00035 -0.00238 -0.00032
Se23 0.00002 -0.00025 -0.00099
Se24 -0.00101 -0.00099 -0.00034
Se25 -0.00027 0.00212 0.00048
Se26 0.00045 -0.00110 -0.00026
Se27 0.00061 -0.00069 0.00060
Se28 0.00063 0.00176 0.00039
Se29 0.00041 -0.00069 -0.00002
Se30 0.00001 -0.00154 0.00009
Se31 0.00073 -0.00271 0.00509
Se32 0.00112 -0.00066 0.00081
Se33 -0.00037 0.00083 -0.00085
Se34 -0.00025 0.00037 0.00002
Se35 -0.00038 0.00055 -0.00069
Se36 0.00045 0.00079 0.00102
Pb1 0.00134 -0.00314 -0.00685
Pb2 -0.00088 0.00004 0.00138
Pb3 0.00101 0.00168 -0.00065
Pb4 -0.00033 -0.00070 0.00258

Se11 moved by 0.01500 0.00002 0.00002
Si1 0.00077 -0.00238 0.00036
Si2 -0.00036 0.00128 -0.00084
Si3 -0.00046 -0.00065 0.00131
Si4 0.00035 0.00294 -0.00077
Si5 0.01921 0.03085 0.01456
Si6 -0.00135 -0.00094 -0.00118
Si7 -0.00008 -0.00109 0.00056
Si8 -0.00068 0.00257 -0.00050
Si9 0.00005 -0.00109 0.00014
Si10 0.00054 0.00113 -0.00206
Si11 -0.00009 0.00002 -0.00014
Si12 0.00082 0.00001 -0.00034
Ti1 0.01361 -0.02250 0.00292
Ti2 0.00371 0.00089 -0.00772
Ti3 0.00055 0.00015 0.00283
Ti4 -0.00101 -0.00122 0.00042
Se1 0.00941 0.00314 0.00500
Se2 0.03452 0.00949 0.00356
Se3 0.00306 -0.00115 -0.00326
Se4 0.00023 -0.00222 -0.00057
Se5 0.00160 0.00130 0.00381
Se6 -0.00046 -0.00059 -0.00144
Se7 0.00029 0.00192 0.00039
Se8 0.00009 -0.00068 -0.00105
Se9 0.01262 0.00864 0.00249
Se10 0.00055 0.00145 -0.00054
Se11 -0.09878 -0.01897 -0.01906
Se12 -0.00137 -0.00510 -0.00165
Se13 0.00013 -0.00039 -0.00023
Se14 0.00040 -0.00015 0.00277
Se15 0.00084 -0.00301 0.00078
Se16 -0.00042 0.00041 0.00106
Se17 0.00124 0.00381 -0.00182
Se18 0.00118 0.00023 0.00002
Se19 -0.00112 0.00108 -0.00146
Se20 0.00046 -0.00182 0.00062
Se21 -0.00108 -0.00111 -0.00148
Se22 -0.00028 -0.00202 -0.00025
Se23 0.00010 -0.00027 -0.00142
Se24 -0.00089 -0.00078 -0.00064
Se25 -0.00025 0.00215 0.00066
Se26 0.00030 -0.00069 -0.00057
Se27 -0.00006 -0.00192 0.00031
Se28 0.00061 0.00199 0.00013
Se29 0.00053 -0.00069 -0.00020
Se30 -0.00003 -0.00131 0.00096
Se31 -0.00010 -0.00200 0.00062
Se32 0.00103 -0.00067 0.00053
Se33 0.00038 -0.00004 -0.00111
Se34 -0.00001 0.00046 0.00117
Se35 0.00011 -0.00018 0.00058
Se36 0.00046 0.00069 0.00138
Pb1 0.00066 0.00027 -0.00107
Pb2 -0.00186 -0.00256 0.00003
Pb3 0.00079 0.00147 -0.00046
Pb4 -0.00043 -0.00015 0.00183

Se11 moved by -0.01500 -0.00002 -0.00002
Si1 0.00051 -0.00222 0.00016
Si2 0.00071 0.00141 -0.00062
Si3 -0.00010 -0.00043 0.00142
Si4 -0.00055 0.00002 0.00027
Si5 -0.02041 -0.03075 -0.01390
Si6 0.00235 0.00141 0.00095
Si7 -0.00025 -0.00160 0.00090
Si8 -0.00060 0.00204 -0.00003
Si9 0.00012 -0.00193 0.00038
Si10 0.00001 0.00000 -0.00069
Si11 -0.00093 -0.00048 0.00035
Si12 0.00077 -0.00047 -0.00044
Ti1 -0.01034 0.02404 -0.00221
Ti2 -0.00460 -0.00049 0.00472
Ti3 0.00017 -0.00087 0.00097
Ti4 -0.00142 -0.00162 -0.00060
Se1 -0.01063 0.00017 -0.00672
Se2 -0.03255 -0.01135 -0.00065
Se3 -0.00372 0.00282 0.00166
Se4 0.00021 -0.00234 -0.00052
Se5 -0.00246 0.00029 -0.00420
Se6 -0.00040 -0.00071 -0.00157
Se7 0.00021 0.00184 0.00033
Se8 0.00000 -0.00058 -0.00083
Se9 -0.01067 -0.00716 -0.00018
Se10 -0.00068 0.00109 -0.00114
Se11 0.09753 0.02049 0.01990
Se12 0.00019 0.00092 0.00133
Se13 -0.00033 0.00014 -0.00054
Se14 0.00030 -0.00105 -0.00175
Se15 -0.00295 0.00401 -0.00193
Se16 -0.00014 0.00059 0.00042
Se17 -0.00105 0.00043 0.00090
Se18 0.00049 0.00111 0.00148
Se19 -0.00095 0.00119 -0.00115
Se20 0.00101 -0.00141 0.00121
Se21 -0.00093 -0.00054 -0.00091
Se22 -0.00021 -0.00174 -0.00048
Se23 0.00015 0.00010 -0.00094
Se24 -0.00078 -0.00055 -0.00085
Se25 -0.00019 0.00241 0.00043
Se26 0.00026 -0.00030 -0.00092
Se27 0.00070 0.00026 0.00124
Se28 0.00061 0.00229 0.00021
Se29 0.00033 -0.00084 0.00057
Se30 0.00017 -0.00124 0.00073
Se31 -0.00012 -0.00227 0.00032
Se32 0.00104 -0.00026 0.00066
Se33 -0.00112 0.00123 0.00013
Se34 -0.00008 0.00078 0.00071
Se35 0.00008 0.00044 0.00018
Se36 0.00039 0.00060 0.00163
Pb1 -0.00002 0.00008 -0.00081
Pb2 0.00037 0.00147 -0.00037
Pb3 0.00071 -0.00034 0.00080
Pb4 -0.00023 -0.00014 0.00000

Se11 moved by 0.00063 0.01499 0.00001
Si1 0.00077 -0.00173 -0.00015
Si2 0.00023 0.00211 -0.00120
Si3 -0.00032 -0.00037 0.00069
Si4 0.00024 0.00126 -0.00055
Si5 0.03010 0.10822 0.05055
Si6 0.00028 0.00244 -0.00084
Si7 -0.00024 -0.00174 0.00080
Si8 -0.00073 0.00180 -0.00012
Si9 0.00011 -0.00173 0.00030
Si10 0.00073 -0.00024 -0.00138
Si11 -0.00103 -0.00083 -0.00025
Si12 0.00090 -0.00067 -0.00040
Ti1 -0.01412 0.02793 0.00195
Ti2 0.00631 0.00583 -0.01426
Ti3 0.00064 -0.00137 0.00154
Ti4 -0.00139 -0.00202 0.00005
Se1 -0.00346 0.00332 -0.00698
Se2 0.00483 -0.00358 0.00545
Se3 0.00000 0.00236 -0.00088
Se4 0.00011 -0.00254 -0.00023
Se5 0.00030 0.00118 -0.00447
Se6 -0.00057 -0.00075 -0.00131
Se7 0.00020 0.00154 0.00061
Se8 0.00011 -0.00090 -0.00069
Se9 0.00337 0.00202 0.00270
Se10 0.00003 0.00078 -0.00010
Se11 -0.02307 -0.17188 -0.03972
Se12 0.00017 -0.00164 0.00129
Se13 -0.00038 -0.00008 -0.00054
Se14 0.00144 0.00345 0.00851
Se15 -0.00981 0.02257 0.00171
Se16 -0.00025 0.00006 0.00135
Se17 0.00075 0.00340 -0.00333
Se18 0.00058 0.00063 0.00086
Se19 -0.00095 0.00165 -0.00148
Se20 0.00080 -0.00113 0.00098
Se21 -0.00095 -0.00070 -0.00109
Se22 -0.00021 -0.00167 -0.00041
Se23 -0.00006 0.00024 -0.00118
Se24 -0.00079 -0.00061 -0.00080
Se25 -0.00014 0.00250 0.00044
Se26 0.00028 -0.00030 -0.00089
Se27 0.00083 0.00028 0.00127
Se28 0.00060 0.00227 0.00008
Se29 0.00070 0.00015 0.00048
Se30 0.00009 -0.00104 0.00099
Se31 0.00010 -0.00193 0.00120
Se32 0.00088 -0.00013 0.00070
Se33 -0.00136 0.00179 -0.00013
Se34 0.00013 0.00089 0.00065
Se35 0.00008 -0.00021 0.00054
Se36 0.00049 0.00095 0.00111
Pb1 0.00115 -0.00041 -0.00131
Pb2 0.00118 -0.00174 -0.00304
Pb3 0.00099 0.00052 0.00046
Pb4 -0.00066 -0.00021 0.00048

Se11 moved by -0.00063 -0.01499 -0.00001
Si1 0.00051 -0.00287 0.00067
Si2 0.00011 0.00058 -0.00026
Si3 -0.00024 -0.00070 0.00205
Si4 -0.00040 0.00174 0.00003
Si5 -0.03398 -0.11314 -0.05407
Si6 0.00069 -0.00192 0.00064
Si7 -0.00010 -0.00096 0.00066
Si8 -0.00055 0.00280 -0.00040
Si9 0.00006 -0.00128 0.00022
Si10 -0.00018 0.00134 -0.00136
Si11 0.00001 0.00036 0.00046
Si12 0.00069 0.00022 -0.00037
Ti1 0.01747 -0.02536 -0.00146
Ti2 -0.00696 -0.00466 0.01029
Ti3 0.00008 0.00064 0.00225
Ti4 -0.00104 -0.00081 -0.00023
Se1 0.00188 -0.00024 0.00519
Se2 -0.00274 0.00113 -0.00283
Se3 -0.00057 -0.00073 -0.00073
Se4 0.00033 -0.00201 -0.00085
Se5 -0.00116 0.00036 0.00405
Se6 -0.00029 -0.00055 -0.00170
Se7 0.00030 0.00222 0.00011
Se8 -0.00002 -0.00035 -0.00119
Se9 -0.00129 -0.00027 -0.00029
Se10 -0.00016 0.00174 -0.00159
Se11 0.02396 0.17810 0.04628
Se12 -0.00141 -0.00266 -0.00165
Se13 0.00018 -0.00016 -0.00023
Se14 -0.00068 -0.00460 -0.00739
Se15 0.00790 -0.02228 -0.00297
Se16 -0.00031 0.00095 0.00013
Se17 -0.00053 0.00084 0.00235
Se18 0.00109 0.00070 0.00062
Se19 -0.00111 0.00062 -0.00113
Se20 0.00067 -0.00209 0.00085
Se21 -0.00106 -0.00094 -0.00130
Se22 -0.00028 -0.00209 -0.00032
Se23 0.00031 -0.00040 -0.00117
Se24 -0.00088 -0.00072 -0.00068
Se25 -0.00030 0.00205 0.00064
Se26 0.00029 -0.00070 -0.00059
Se27 -0.00019 -0.00194 0.00028
Se28 0.00061 0.00201 0.00026
Se29 0.00017 -0.00168 -0.00012
Se30 0.00004 -0.00151 0.00071
Se31 -0.00032 -0.00234 -0.00027
Se32 0.00119 -0.00080 0.00049
Se33 0.00060 -0.00059 -0.00084
Se34 -0.00022 0.00037 0.00123
Se35 0.00013 0.00046 0.00023
Se36 0.00037 0.00034 0.00190
Pb1 -0.00051 0.00079 -0.00056
Pb2 -0.00271 0.00056 0.00273
Pb3 0.00050 0.00059 -0.00011
Pb4 0.00004 -0.00013 0.00136

Se11 moved by 0.00052 0.00151 0.01492
Si1 0.00092 -0.00122 -0.00126
Si2 0.00195 0.00281 -0.00215
Si3 -0.00030 -0.00147 -0.00011
Si4 -0.00223 -0.00494 -0.00030
Si5 0.01339 0.05621 0.04458
Si6 0.00261 -0.00073 -0.00005
Si7 -0.00024 -0.00099 0.00033
Si8 -0.00044 0.00248 -0.00054
Si9 -0.00006 -0.00089 -0.00035
Si10 -0.00060 0.00067 -0.00163
Si11 -0.00034 -0.00041 0.00037
Si12 0.00099 -0.00021 -0.00060
Ti1 0.01258 -0.00191 0.01219
Ti2 -0.00857 -0.00891 0.01464
Ti3 0.00094 -0.00054 0.00323
Ti4 -0.00107 -0.00160 0.00088
Se1 -0.00248 -0.00077 0.00189
Se2 0.00242 0.00053 0.00002
Se3 -0.00330 0.00563 0.00382
Se4 -0.00011 -0.00289 0.00016
Se5 0.00215 -0.00399 0.00887
Se6 -0.00076 -0.00068 -0.00080
Se7 -0.00012 0.00131 0.00102
Se8 0.00021 -0.00084 -0.00003
Se9 0.00429 0.00559 0.00006
Se10 -0.00087 0.00177 0.00055
Se11 -0.02383 -0.05834 -0.10287
Se12 0.00355 0.01121 0.00669
Se13 0.00034 -0.00054 0.00016
Se14 0.00227 0.00501 0.00771
Se15 -0.00066 0.00284 -0.00416
Se16 0.00023 0.00082 0.00154
Se17 -0.00161 -0.00022 0.00201
Se18 -0.00038 0.00197 0.00330
Se19 -0.00118 0.00154 -0.00191
Se20 0.00038 -0.00143 0.00043
Se21 -0.00120 -0.00125 -0.00160
Se22 -0.00032 -0.00203 -0.00011
Se23 -0.00014 -0.00005 -0.00153
Se24 -0.00086 -0.00093 -0.00039
Se25 -0.00027 0.00219 0.00070
Se26 0.00038 -0.00088 -0.00026
Se27 0.00025 -0.00159 0.00024
Se28 0.00059 0.00203 0.00025
Se29 0.00062 -0.00019 -0.00036
Se30 0.00019 -0.00162 0.00072
Se31 0.00020 -0.00208 0.00112
Se32 0.00104 -0.00054 0.00061
Se33 -0.00007 0.00046 -0.00102
Se34 -0.00017 0.00077 0.00092
Se35 -0.00025 0.00125 -0.00004
Se36 0.00034 0.00040 0.00201
Pb1 -0.00014 -0.00158 -0.00107
Pb2 -0.00086 -0.00311 0.00043
Pb3 0.00099 0.00221 -0.00072
Pb4 -0.00038 -0.00028 0.00242

Se11 moved by -0.00052 -0.00151 -0.01492
Si1 0.00036 -0.00340 0.00179
Si2 -0.00164 -0.00013 0.00070
Si3 -0.00025 0.00037 0.00286
Si4 0.00210 0.00802 -0.00025
Si5 -0.01597 -0.05861 -0.04481
Si6 -0.00156 0.00117 -0.00010
Si7 -0.00009 -0.00170 0.00113
Si8 -0.00084 0.00214 0.00001
Si9 0.00022 -0.00211 0.00087
Si10 0.00116 0.00046 -0.00112
Si11 -0.00067 -0.00006 -0.00017
Si12 0.00061 -0.00024 -0.00017
Ti1 -0.00996 0.00468 -0.01208
Ti2 0.00684 0.00951 -0.01704
Ti3 -0.00021 -0.00018 0.00058
Ti4 -0.00136 -0.00123 -0.00105
Se1 0.00088 0.00396 -0.00378
Se2 -0.00021 -0.00286 0.00250
Se3 0.00264 -0.00388 -0.00527
Se4 0.00055 -0.00166 -0.00125
Se5 -0.00296 0.00536 -0.00906
Se6 -0.00010 -0.00061 -0.00221
Se7 0.00062 0.00246 -0.00030
Se8 -0.00012 -0.00040 -0.00185
Se9 -0.00228 -0.00397 0.00238
Se10 0.00073 0.00076 -0.00225
Se11 0.02530 0.06184 0.10488
Se12 -0.00483 -0.01582 -0.00730
Se13 -0.00054 0.00029 -0.00094
Se14 -0.00147 -0.00607 -0.00657
Se15 -0.00145 -0.00185 0.00301
Se16 -0.00080 0.00017 -0.00006
Se17 0.00189 0.00453 -0.00297
Se18 0.00207 -0.00067 -0.00187
Se19 -0.00088 0.00073 -0.00071
Se20 0.00109 -0.00180 0.00140
Se21 -0.00081 -0.00040 -0.00081
Se22 -0.00017 -0.00173 -0.00061
Se23 0.00038 -0.00011 -0.00083
Se24 -0.00081 -0.00040 -0.00110
Se25 -0.00017 0.00236 0.00039
Se26 0.00019 -0.00012 -0.00123
Se27 0.00038 -0.00009 0.00131
Se28 0.00063 0.00225 0.00008
Se29 0.00024 -0.00133 0.00073
Se30 -0.00006 -0.00092 0.00098
Se31 -0.00042 -0.00219 -0.00021
Se32 0.00103 -0.00040 0.00058
Se33 -0.00067 0.00073 0.00003
Se34 0.00008 0.00047 0.00098
Se35 0.00046 -0.00103 0.00082
Se36 0.00052 0.00089 0.00100
Pb1 0.00073 0.00195 -0.00077
Pb2 -0.00065 0.00199 -0.00079
Pb3 0.00053 -0.00107 0.00107
Pb4 -0.00024 -0.00007 -0.00056

Se12 moved by 0.01500 0.00002 0.00002
Si1 0.00160 -0.00217 -0.00059
Si2 -0.00272 0.00180 -0.00304
Si3 -0.00054 -0.00053 0.00153
Si4 0.02006 0.03302 0.00996
Si5 0.02434 0.01222 -0.03816
Si6 0.00030 0.00057 0.00009
Si7 -0.00009 -0.00140 0.00072
Si8 -0.00062 0.00223 -0.00020
Si9 -0.00002 -0.00142 0.00016
Si10 0.00011 0.00069 -0.00170
Si11 -0.00054 -0.00019 0.00006
Si12 0.00069 -0.00015 -0.00037
Ti1 0.00001 0.00186 0.00425
Ti2 0.00111 0.00086 -0.00256
Ti3 0.00040 -0.00037 0.00190
Ti4 -0.00114 -0.00135 -0.00002
Se1 -0.00112 0.00128 -0.00105
Se2 0.00063 -0.00171 0.00114
Se3 -0.00033 0.00087 -0.00090
Se4 0.00267 -0.00212 -0.00084
Se5 0.00007 0.00089 -0.00089
Se6 -0.00025 -0.00077 -0.00153
Se7 0.00033 0.00215 0.00076
Se8 0.00004 -0.00070 -0.00081
Se9 0.01721 0.00067 -0.01317
Se10 0.00000 0.00113 -0.00088
Se11 -0.00092 0.00092 0.00538
Se12 -0.06696 -0.04727 0.03533
Se13 -0.00011 -0.00024 -0.00050
Se14 0.00042 -0.00050 0.00086
Se15 0.00070 -0.00045 0.00329
Se16 0.00477 0.00609 0.00488
Se17 0.00048 0.00261 0.00005
Se18 0.00247 -0.00236 -0.00477
Se19 -0.00103 0.00113 -0.00130
Se20 0.00068 -0.00157 0.00085
Se21 -0.00095 -0.00078 -0.00118
Se22 -0.00013 -0.00182 -0.00031
Se23 0.00012 -0.00009 -0.00120
Se24 -0.00090 -0.00073 -0.00074
Se25 -0.00020 0.00229 0.00057
Se26 0.00029 -0.00042 -0.00068
Se27 0.00030 -0.00085 0.00079
Se28 0.00063 0.00210 0.00025
Se29 0.00055 -0.00063 0.00012
Se30 0.00008 -0.00138 0.00084
Se31 -0.00011 -0.00204 0.00039
Se32 0.00107 -0.00055 0.00056
Se33 -0.00043 0.00063 -0.00052
Se34 -0.00004 0.00061 0.00092
Se35 -0.00217 -0.00251 0.00112
Se36 0.00040 0.00059 0.00154
Pb1 0.00049 0.00022 -0.00092
Pb2 -0.00255 -0.00058 -0.00053
Pb3 0.00083 0.00041 0.00024
Pb4 0.00004 -0.00021 0.00079

Se12 moved by -0.01500 -0.00002 -0.00002
Si1 -0.00030 -0.00242 0.00107
Si2 0.00304 0.00086 0.00155
Si3 -0.00003 -0.00057 0.00120
Si4 -0.01959 -0.02989 -0.01052
Si5 -0.02531 -0.01181 0.03942
Si6 0.00071 -0.00010 -0.00030
Si7 -0.00024 -0.00128 0.00074
Si8 -0.00067 0.00237 -0.00032
Si9 0.00019 -0.00158 0.00036
Si10 0.00046 0.00039 -0.00104
Si11 -0.00046 -0.00028 0.00015
Si12 0.00090 -0.00030 -0.00040
Ti1 0.00240 0.00100 -0.00406
Ti2 -0.00182 -0.00013 -0.00127
Ti3 0.00032 -0.00036 0.00191
Ti4 -0.00129 -0.00148 -0.00015
Se1 -0.00034 0.00193 -0.00078
Se2 0.00144 -0.00055 0.00147
Se3 -0.00030 0.00081 -0.00064
Se4 -0.00222 -0.00239 -0.00029
Se5 -0.00095 0.00063 0.00053
Se6 -0.00061 -0.00053 -0.00147
Se7 0.00016 0.00161 -0.00003
Se8 0.00005 -0.00056 -0.00106
Se9 -0.01535 0.00096 0.01586
Se10 -0.00014 0.00141 -0.00081
Se11 0.00066 -0.00073 -0.00299
Se12 0.06475 0.04293 -0.03617
Se13 -0.00009 -0.00001 -0.00027
Se14 0.00032 -0.00068 0.00013
Se15 -0.00278 0.00137 -0.00454
Se16 -0.00538 -0.00517 -0.00347
Se17 -0.00025 0.00167 -0.00097
Se18 -0.00083 0.00363 0.00618
Se19 -0.00103 0.00114 -0.00132
Se20 0.00078 -0.00165 0.00097
Se21 -0.00106 -0.00087 -0.00122
Se22 -0.00037 -0.00194 -0.00041
Se23 0.00012 -0.00007 -0.00116
Se24 -0.00077 -0.00060 -0.00074
Se25 -0.00023 0.00227 0.00051
Se26 0.00028 -0.00058 -0.00080
Se27 0.00033 -0.00082 0.00076
Se28 0.00059 0.00218 0.00009
Se29 0.00031 -0.00090 0.00025
Se30 0.00006 -0.00115 0.00085
Se31 -0.00011 -0.00223 0.00054
Se32 0.00100 -0.00039 0.00063
Se33 -0.00031 0.00055 -0.00047
Se34 -0.00005 0.00064 0.00096
Se35 0.00235 0.00281 -0.00034
Se36 0.00045 0.00070 0.00147
Pb1 0.00014 0.00013 -0.00095
Pb2 0.00104 -0.00055 0.00018
Pb3 0.00068 0.00073 0.00010
Pb4 -0.00067 -0.00014 0.00108

Se12 moved by 0.00063 0.01499 0.00001
Si1 0.00063 -0.00156 -0.00002
Si2 -0.00159 0.00448 -0.00183
Si3 -0.00020 -0.00066 0.00087
Si4 0.02643 0.10874 0.03467
Si5 0.01414 0.02562 -0.03194
Si6 0.00074 0.00082 -0.00071
Si7 -0.00012 -0.00127 0.00015
Si8 -0.00048 0.00149 -0.00025
Si9 0.00004 -0.00112 -0.00030
Si10 -0.00016 -0.00015 -0.00173
Si11 -0.00060 -0.00059 0.00099
Si12 0.00094 -0.00024 -0.00059
Ti1 0.00064 0.00433 0.00003
Ti2 0.00224 0.00082 -0.00496
Ti3 0.00058 -0.00090 0.00226
Ti4 -0.00124 -0.00161 0.00027
Se1 -0.00065 0.00108 -0.00054
Se2 0.00123 -0.00103 0.00128
Se3 -0.00074 0.00145 -0.00001
Se4 0.00022 -0.00332 -0.00104
Se5 -0.00050 0.00023 0.00029
Se6 -0.00050 -0.00069 -0.00135
Se7 0.00018 0.00127 0.00068
Se8 0.00018 -0.00073 -0.00090
Se9 0.00054 -0.00256 -0.00014
Se10 -0.00019 0.00132 -0.00029
Se11 -0.00316 0.00074 0.01503
Se12 -0.04717 -0.15285 -0.01397
Se13 0.00009 -0.00040 -0.00014
Se14 0.00042 -0.00002 0.00205
Se15 -0.00134 -0.00134 -0.00630
Se16 0.00261 0.00287 0.00329
Se17 0.00046 0.00366 -0.00042
Se18 0.00239 -0.00189 0.00061
Se19 -0.00110 0.00148 -0.00160
Se20 0.00059 -0.00121 0.00068
Se21 -0.00110 -0.00097 -0.00130
Se22 -0.00037 -0.00153 -0.00022
Se23 -0.00003 0.00005 -0.00130
Se24 -0.00094 -0.00096 -0.00064
Se25 -0.00026 0.00247 0.00073
Se26 0.00034 -0.00063 -0.00038
Se27 0.00059 -0.00044 0.00063
Se28 0.00057 0.00212 0.00035
Se29 0.00034 -0.00072 -0.00011
Se30 0.00041 -0.00041 0.00113
Se31 0.00001 -0.00202 0.00095
Se32 0.00092 -0.00043 0.00054
Se33 -0.00060 0.00091 -0.00072
Se34 -0.00005 0.00080 0.00076
Se35 0.00024 0.01392 0.00033
Se36 0.00052 0.00084 0.00157
Pb1 0.00054 -0.00068 -0.00123
Pb2 0.00230 0.00186 0.00367
Pb3 0.00077 0.00116 -0.00031
Pb4 0.00028 -0.00164 0.00144

Se12 moved by -0.00063 -0.01499 -0.00001
Si1 0.00066 -0.00305 0.00055
Si2 0.00193 -0.00180 0.00038
Si3 -0.00035 -0.00043 0.00188
Si4 -0.02864 -0.11158 -0.03880
Si5 -0.01569 -0.02475 0.03237
Si6 0.00027 -0.00036 0.00051
Si7 -0.00022 -0.00142 0.00131
Si8 -0.00080 0.00312 -0.00027
Si9 0.00013 -0.00189 0.00083
Si10 0.00071 0.00126 -0.00101
Si11 -0.00041 0.00013 -0.00080
Si12 0.00066 -0.00021 -0.00018
Ti1 0.00180 -0.00146 0.00020
Ti2 -0.00295 -0.00010 0.00117
Ti3 0.00014 0.00018 0.00155
Ti4 -0.00119 -0.00123 -0.00044
Se1 -0.00083 0.00214 -0.00129
Se2 0.00083 -0.00125 0.00133
Se3 0.00012 0.00023 -0.00154
Se4 0.00019 -0.00125 -0.00003
Se5 -0.00036 0.00129 -0.00067
Se6 -0.00035 -0.00061 -0.00167
Se7 0.00031 0.00247 0.00004
Se8 -0.00009 -0.00052 -0.00100
Se9 0.00151 0.00423 0.00241
Se10 0.00005 0.00121 -0.00141
Se11 0.00295 -0.00058 -0.01257
Se12 0.04793 0.15446 0.01769
Se13 -0.00030 0.00015 -0.00063
Se14 0.00032 -0.00117 -0.00107
Se15 -0.00071 0.00233 0.00509
Se16 -0.00326 -0.00193 -0.00187
Se17 -0.00022 0.00064 -0.00050
Se18 -0.00070 0.00319 0.00084
Se19 -0.00096 0.00079 -0.00101
Se20 0.00088 -0.00202 0.00114
Se21 -0.00092 -0.00067 -0.00110
Se22 -0.00012 -0.00222 -0.00050
Se23 0.00027 -0.00021 -0.00106
Se24 -0.00073 -0.00037 -0.00085
Se25 -0.00018 0.00208 0.00035
Se26 0.00023 -0.00037 -0.00111
Se27 0.00004 -0.00124 0.00092
Se28 0.00065 0.00216 -0.00002
Se29 0.00052 -0.00081 0.00048
Se30 -0.00027 -0.00212 0.00056
Se31 -0.00024 -0.00226 -0.00003
Se32 0.00115 -0.00050 0.00065
Se33 -0.00014 0.00028 -0.00026
Se34 -0.00005 0.00045 0.00112
Se35 -0.00006 -0.01410 0.00045
Se36 0.00033 0.00045 0.00144
Pb1 0.00009 0.00104 -0.00063
Pb2 -0.00379 -0.00306 -0.00405
Pb3 0.00073 -0.00004 0.00067
Pb4 -0.00090 0.00128 0.00042

Se12 moved by 0.00052 0.00151 0.01492
Si1 0.00078 -0.00010 -0.00174
Si2 0.00454 0.00538 -0.00314
Si3 -0.00070 -0.00065 -0.00064
Si4 0.00883 0.04006 0.03277
Si5 -0.03809 -0.01936 0.10656
Si6 0.00065 -0.00031 -0.00198
Si7 -0.00046 -0.00166 0.00065
Si8 -0.00069 0.00156 0.00004
Si9 -0.00016 -0.00199 -0.00051
Si10 0.00056 0.00007 -0.00055
Si11 -0.00053 -0.00040 0.00082
Si12 0.00054 0.00013 -0.00111
Ti1 -0.00193 -0.00178 -0.00309
Ti2 0.00034 -0.00053 -0.00492
Ti3 0.00047 -0.00054 0.00185
Ti4 -0.00129 -0.00115 -0.00023
Se1 0.00054 0.00185 -0.00042
Se2 0.00197 -0.00004 0.00139
Se3 -0.00089 0.00163 0.00043
Se4 -0.00083 -0.00450 0.00329
Se5 -0.00039 0.00122 0.00133
Se6 -0.00120 -0.00095 -0.00017
Se7 -0.00038 0.00031 0.00098
Se8 0.00023 -0.00146 0.00055
Se9 -0.00280 -0.00035 0.00922
Se10 -0.00022 0.00197 0.00055
Se11 -0.00196 0.00175 0.00975
Se12 0.03011 -0.03434 -0.18185
Se13 0.00036 0.00012 0.00059
Se14 0.00038 0.00015 0.00202
Se15 0.00066 -0.00426 0.00873
Se16 0.00276 0.00534 0.00181
Se17 0.00037 0.00332 -0.00094
Se18 -0.00240 0.00823 0.01551
Se19 -0.00106 0.00115 -0.00128
Se20 0.00070 -0.00155 0.00086
Se21 -0.00115 -0.00089 -0.00104
Se22 -0.00016 -0.00171 -0.00031
Se23 0.00007 -0.00016 -0.00110
Se24 -0.00066 -0.00077 -0.00053
Se25 -0.00007 0.00269 0.00050
Se26 0.00044 -0.00060 -0.00034
Se27 0.00053 -0.00048 0.00071
Se28 0.00068 0.00232 0.00091
Se29 0.00028 -0.00050 -0.00018
Se30 0.00011 -0.00101 0.00064
Se31 0.00043 -0.00242 0.00165
Se32 0.00132 -0.00076 0.00113
Se33 -0.00049 0.00072 -0.00067
Se34 -0.00015 0.00110 0.00052
Se35 -0.00032 0.00188 -0.00438
Se36 0.00052 0.00085 0.00114
Pb1 0.00059 -0.00063 -0.00244
Pb2 -0.00128 0.00246 0.00632
Pb3 0.00063 0.00086 -0.00147
Pb4 -0.00014 -0.00129 0.00180

Se12 moved by -0.00052 -0.00151 -0.01492
Si1 0.00052 -0.00449 0.00223
Si2 -0.00411 -0.00267 0.00164
Si3 0.00014 -0.00045 0.00335
Si4 -0.00961 -0.03931 -0.03385
Si5 0.03365 0.01864 -0.09894
Si6 0.00036 0.00077 0.00175
Si7 0.00011 -0.00103 0.00080
Si8 -0.00060 0.00304 -0.00056
Si9 0.00033 -0.00102 0.00101
Si10 0.00001 0.00101 -0.00218
Si11 -0.00048 -0.00006 -0.00060
Si12 0.00105 -0.00058 0.00032
Ti1 0.00431 0.00457 0.00327
Ti2 -0.00107 0.00124 0.00108
Ti3 0.00025 -0.00018 0.00196
Ti4 -0.00114 -0.00168 0.00005
Se1 -0.00199 0.00136 -0.00138
Se2 0.00012 -0.00221 0.00123
Se3 0.00026 0.00006 -0.00196
Se4 0.00127 -0.00004 -0.00439
Se5 -0.00048 0.00030 -0.00169
Se6 0.00034 -0.00034 -0.00283
Se7 0.00088 0.00344 -0.00025
Se8 -0.00014 0.00020 -0.00241
Se9 0.00469 0.00195 -0.00674
Se10 0.00008 0.00058 -0.00223
Se11 0.00169 -0.00148 -0.00706
Se12 -0.02788 0.03351 0.17491
Se13 -0.00055 -0.00036 -0.00134
Se14 0.00036 -0.00133 -0.00102
Se15 -0.00268 0.00505 -0.00968
Se16 -0.00336 -0.00437 -0.00031
Se17 -0.00016 0.00097 -0.00001
Se18 0.00409 -0.00703 -0.01438
Se19 -0.00101 0.00113 -0.00134
Se20 0.00076 -0.00168 0.00096
Se21 -0.00087 -0.00076 -0.00136
Se22 -0.00034 -0.00204 -0.00041
Se23 0.00017 -0.00001 -0.00126
Se24 -0.00101 -0.00055 -0.00095
Se25 -0.00037 0.00187 0.00059
Se26 0.00013 -0.00040 -0.00113
Se27 0.00011 -0.00119 0.00083
Se28 0.00053 0.00196 -0.00056
Se29 0.00058 -0.00102 0.00054
Se30 0.00002 -0.00152 0.00105
Se31 -0.00064 -0.00186 -0.00071
Se32 0.00075 -0.00018 0.00007
Se33 -0.00025 0.00047 -0.00032
Se34 0.00005 0.00016 0.00136
Se35 0.00052 -0.00150 0.00511
Se36 0.00034 0.00045 0.00187
Pb1 0.00004 0.00097 0.00055
Pb2 -0.00019 -0.00356 -0.00656
Pb3 0.00087 0.00027 0.00179
Pb4 -0.00048 0.00092 0.00009

Se13 moved by 0.01500 0.00002 0.00002
Si1 0.00105 -0.00316 0.00057
Si2 0.00027 0.00132 -0.00124
Si3 -0.00017 -0.00047 0.00214
Si4 -0.00030 0.00136 -0.00097
Si5 -0.00063 0.00011 -0.00028
Si6 0.00015 0.00040 0.00067
Si7 0.00113 0.00427 -0.00269
Si8 -0.00005 0.00368 -0.00113
Si9 0.01963 -0.01862 0.01231
Si10 -0.00002 0.00064 -0.00220
Si11 -0.00043 -0.00042 -0.00059
Si12 -0.00006 0.00059 0.00173
Ti1 0.00004 0.00201 -0.00087
Ti2 0.00034 0.00240 -0.00187
Ti3 -0.00011 -0.00046 0.00145
Ti4 -0.00119 -0.00220 -0.00136
Se1 0.00065 -0.00118 0.00167
Se2 0.00095 -0.00188 0.00170
Se3 -0.00022 0.00053 -0.00092
Se4 0.00008 -0.00205 -0.00033
Se5 -0.00019 -0.00006 0.00026
Se6 -0.00015 -0.00033 -0.00174
Se7 0.00038 0.00316 0.00066
Se8 -0.00010 -0.00039 -0.00127
Se9 0.00086 0.00100 0.00164
Se10 0.00013 -0.00008 -0.00146
Se11 0.00011 -0.00020 0.00163
Se12 -0.00061 -0.00195 0.00026
Se13 -0.06945 0.01678 -0.04860
Se14 0.00030 -0.00107 0.00028
Se15 -0.00101 0.00075 -0.00034
Se16 -0.00021 0.00042 0.00102
Se17 0.00042 0.00195 0.00002
Se18 0.00071 0.00053 0.00099
Se19 -0.00072 0.00142 -0.00093
Se20 0.00086 -0.00152 0.00095
Se21 -0.00102 0.00350 -0.00143
Se22 -0.00044 -0.00321 0.00065
Se23 0.00014 -0.00011 -0.00153
Se24 0.00152 0.00005 -0.00182
Se25 -0.00063 0.00072 0.00158
Se26 0.01503 -0.01470 0.01154
Se27 0.00010 -0.00086 0.00113
Se28 -0.00167 0.00248 -0.00020
Se29 0.00046 -0.00061 0.00049
Se30 0.00009 -0.00109 0.00130
Se31 -0.00037 -0.00232 0.00004
Se32 0.00124 0.00073 0.00192
Se33 -0.00033 0.00068 -0.00026
Se34 0.00007 0.00005 0.00168
Se35 0.00032 0.00011 0.00076
Se36 0.00014 0.00055 0.00195
Pb1 0.00037 0.00041 -0.00035
Pb2 -0.00079 -0.00083 -0.00088
Pb3 0.03358 0.00715 0.02214
Pb4 -0.00025 0.00001 0.00009

Se13 moved by -0.01500 -0.00002 -0.00002
Si1 0.00024 -0.00144 -0.00005
Si2 0.00008 0.00138 -0.00022
Si3 -0.00039 -0.00064 0.00059
Si4 0.00013 0.00165 0.00048
Si5 -0.00097 0.00035 0.00107
Si6 0.00085 0.00004 -0.00088
Si7 -0.00156 -0.00701 0.00415
Si8 -0.00122 0.00091 0.00061
Si9 -0.01974 0.01571 -0.01185
Si10 0.00058 0.00045 -0.00053
Si11 -0.00058 -0.00004 0.00080
Si12 0.00167 -0.00102 -0.00263
Ti1 0.00239 0.00083 0.00108
Ti2 -0.00104 -0.00172 -0.00193
Ti3 0.00083 -0.00026 0.00235
Ti4 -0.00124 -0.00063 0.00117
Se1 -0.00211 0.00443 -0.00352
Se2 0.00111 -0.00038 0.00090
Se3 -0.00041 0.00115 -0.00062
Se4 0.00036 -0.00251 -0.00075
Se5 -0.00068 0.00163 -0.00069
Se6 -0.00071 -0.00096 -0.00127
Se7 0.00012 0.00061 0.00008
Se8 0.00019 -0.00086 -0.00061
Se9 0.00116 0.00064 0.00074
Se10 -0.00025 0.00264 -0.00022
Se11 -0.00035 0.00037 0.00071
Se12 -0.00060 -0.00233 -0.00062
Se13 0.07112 -0.01660 0.04913
Se14 0.00043 -0.00010 0.00072
Se15 -0.00107 0.00018 -0.00086
Se16 -0.00036 0.00058 0.00046
Se17 -0.00020 0.00232 -0.00096
Se18 0.00096 0.00081 0.00049
Se19 -0.00134 0.00085 -0.00168
Se20 0.00060 -0.00171 0.00088
Se21 -0.00099 -0.00513 -0.00094
Se22 -0.00004 -0.00056 -0.00136
Se23 0.00011 -0.00006 -0.00081
Se24 -0.00309 -0.00125 0.00023
Se25 0.00020 0.00381 -0.00049
Se26 -0.01434 0.01348 -0.01278
Se27 0.00053 -0.00081 0.00042
Se28 0.00286 0.00193 0.00055
Se29 0.00040 -0.00092 -0.00013
Se30 0.00005 -0.00145 0.00039
Se31 0.00015 -0.00194 0.00089
Se32 0.00091 -0.00172 -0.00072
Se33 -0.00041 0.00050 -0.00073
Se34 -0.00016 0.00121 0.00020
Se35 -0.00012 0.00014 0.00000
Se36 0.00072 0.00076 0.00105
Pb1 0.00026 -0.00007 -0.00153
Pb2 -0.00071 -0.00029 0.00055
Pb3 -0.03394 -0.00657 -0.02309
Pb4 -0.00038 -0.00038 0.00178

Se13 moved by 0.00063 0.01499 0.00001
Si1 0.00097 -0.00331 0.00054
Si2 -0.00004 0.00157 -0.00139
Si3 -0.00046 -0.00118 0.00111
Si4 0.00034 0.00236 -0.00072
Si5 -0.00090 0.00058 0.00050
Si6 0.00052 -0.00021 -0.00040
Si7 -0.00360 -0.00389 0.00093
Si8 -0.00065 0.00104 0.00053
Si9 -0.02178 0.12316 -0.06438
Si10 0.00030 0.00018 -0.00043
Si11 -0.00075 -0.00014 0.00080
Si12 0.00426 0.00018 -0.00825
Ti1 0.00116 0.00163 0.00121
Ti2 0.00052 -0.00002 -0.00148
Ti3 0.00105 -0.00066 0.00199
Ti4 -0.00222 -0.00149 0.00065
Se1 -0.00053 0.00187 -0.00061
Se2 0.00069 -0.00080 0.00076
Se3 -0.00016 0.00142 -0.00076
Se4 0.00009 -0.00209 -0.00025
Se5 -0.00252 0.00147 -0.00276
Se6 -0.00012 -0.00024 -0.00140
Se7 0.00065 0.00306 0.00049
Se8 0.00009 -0.00051 -0.00098
Se9 0.00102 0.00058 0.00082
Se10 -0.00054 0.00413 -0.00002
Se11 -0.00038 0.00012 0.00078
Se12 -0.00072 -0.00240 0.00012
Se13 0.01285 -0.15797 0.06914
Se14 0.00019 -0.00017 0.00059
Se15 -0.00101 0.00023 -0.00068
Se16 -0.00030 0.00039 0.00088
Se17 -0.00014 0.00250 -0.00091
Se18 0.00043 0.00008 0.00098
Se19 -0.00131 0.00107 -0.00181
Se20 0.00081 -0.00169 0.00107
Se21 -0.00335 -0.00475 -0.00182
Se22 0.00031 -0.00117 -0.00053
Se23 -0.00019 -0.00040 -0.00001
Se24 0.00017 0.00242 -0.00533
Se25 -0.00002 0.00238 0.00014
Se26 -0.00201 0.00213 -0.00455
Se27 0.00050 -0.00062 0.00056
Se28 -0.00215 0.01603 0.00053
Se29 0.00042 -0.00075 0.00022
Se30 0.00018 -0.00130 0.00044
Se31 0.00015 -0.00081 0.00035
Se32 0.00303 -0.00041 0.00511
Se33 -0.00043 0.00067 -0.00056
Se34 -0.00009 0.00100 0.00040
Se35 0.00009 -0.00021 0.00041
Se36 0.00068 0.00093 0.00098
Pb1 0.00023 -0.00069 -0.00136
Pb2 -0.00064 -0.00007 -0.00005
Pb3 0.01560 0.01537 0.00682
Pb4 -0.00032 -0.00064 0.00159

Se13 moved by -0.00063 -0.01499 -0.00001
Si1 0.00032 -0.00129 -0.00002
Si2 0.00038 0.00113 -0.00008
Si3 -0.00009 0.00012 0.00164
Si4 -0.00050 0.00066 0.00020
Si5 -0.00069 -0.00012 0.00027
Si6 0.00049 0.00067 0.00017
Si7 0.00330 0.00116 0.00053
Si8 -0.00064 0.00357 -0.00106
Si9 0.02386 -0.13247 0.06991
Si10 0.00026 0.00091 -0.00231
Si11 -0.00025 -0.00033 -0.00060
Si12 -0.00270 -0.00072 0.00757
Ti1 0.00124 0.00123 -0.00103
Ti2 -0.00120 0.00076 -0.00230
Ti3 -0.00034 -0.00007 0.00181
Ti4 -0.00023 -0.00138 -0.00084
Se1 -0.00091 0.00131 -0.00118
Se2 0.00137 -0.00148 0.00184
Se3 -0.00046 0.00027 -0.00079
Se4 0.00034 -0.00246 -0.00083
Se5 0.00163 0.00008 0.00232
Se6 -0.00073 -0.00105 -0.00161
Se7 -0.00013 0.00071 0.00024
Se8 0.00000 -0.00074 -0.00090
Se9 0.00100 0.00106 0.00158
Se10 0.00037 -0.00154 -0.00167
Se11 0.00013 0.00004 0.00157
Se12 -0.00050 -0.00188 -0.00046
Se13 -0.01502 0.16412 -0.07507
Se14 0.00055 -0.00102 0.00040
Se15 -0.00106 0.00071 -0.00052
Se16 -0.00027 0.00061 0.00060
Se17 0.00036 0.00178 -0.00001
Se18 0.00123 0.00124 0.00050
Se19 -0.00074 0.00121 -0.00081
Se20 0.00066 -0.00153 0.00076
Se21 0.00135 0.00316 -0.00058
Se22 -0.00082 -0.00258 -0.00020
Se23 0.00043 0.00025 -0.00236
Se24 -0.00182 -0.00376 0.00392
Se25 -0.00041 0.00218 0.00095
Se26 0.00263 -0.00306 0.00312
Se27 0.00013 -0.00106 0.00099
Se28 0.00340 -0.01223 -0.00018
Se29 0.00045 -0.00077 0.00015
Se30 -0.00004 -0.00124 0.00125
Se31 -0.00038 -0.00345 0.00057
Se32 -0.00094 -0.00045 -0.00392
Se33 -0.00031 0.00052 -0.00043
Se34 0.00000 0.00025 0.00148
Se35 0.00011 0.00046 0.00036
Se36 0.00017 0.00037 0.00203
Pb1 0.00039 0.00104 -0.00050
Pb2 -0.00087 -0.00106 -0.00030
Pb3 -0.01415 -0.01408 -0.00648
Pb4 -0.00031 0.00028 0.00028

Se13 moved by 0.00052 0.00151 0.01492
Si1 0.00073 -0.00297 0.00081
Si2 -0.00062 0.00083 -0.00055
Si3 0.00037 -0.00003 0.00292
Si4 0.00001 0.00176 -0.00130
Si5 -0.00057 0.00033 -0.00060
Si6 0.00047 -0.00002 -0.00007
Si7 0.00695 0.00408 -0.00069
Si8 -0.00030 0.00480 -0.00131
Si9 0.01465 -0.05331 0.04794
Si10 0.00004 0.00072 -0.00291
Si11 -0.00036 -0.00098 -0.00143
Si12 -0.00011 -0.00322 0.00254
Ti1 0.00024 0.00191 -0.00098
Ti2 0.00017 0.00146 -0.00194
Ti3 -0.00050 -0.00093 0.00071
Ti4 -0.00341 -0.00457 -0.00157
Se1 0.00018 -0.00026 0.00059
Se2 0.00110 -0.00161 0.00161
Se3 -0.00023 0.00085 -0.00078
Se4 0.00036 -0.00189 -0.00069
Se5 0.00048 0.00008 0.00158
Se6 -0.00018 -0.00045 -0.00206
Se7 0.00087 0.00276 0.00047
Se8 -0.00016 -0.00036 -0.00142
Se9 0.00078 0.00095 0.00171
Se10 -0.00050 0.00061 -0.00198
Se11 0.00002 -0.00008 0.00172
Se12 -0.00074 -0.00191 0.00082
Se13 -0.04930 0.05904 -0.08426
Se14 0.00031 -0.00077 0.00039
Se15 -0.00098 0.00073 -0.00026
Se16 -0.00015 0.00040 0.00099
Se17 0.00057 0.00178 0.00043
Se18 0.00063 0.00038 0.00221
Se19 -0.00018 0.00238 -0.00073
Se20 0.00134 -0.00137 0.00128
Se21 -0.00075 0.00225 -0.00189
Se22 -0.00130 -0.00350 0.00022
Se23 0.00029 0.00004 -0.00152
Se24 -0.00218 -0.01072 0.00646
Se25 -0.00119 0.00030 0.00132
Se26 0.00487 -0.00986 0.00337
Se27 -0.00003 -0.00055 0.00157
Se28 0.00098 0.00352 -0.00457
Se29 0.00048 -0.00008 0.00098
Se30 -0.00007 -0.00069 0.00183
Se31 -0.00030 -0.00259 0.00001
Se32 0.00390 0.00670 0.00849
Se33 -0.00024 0.00089 0.00010
Se34 0.00012 -0.00013 0.00193
Se35 0.00048 0.00010 0.00101
Se36 0.00012 0.00005 0.00244
Pb1 0.00021 0.00000 -0.00028
Pb2 -0.00087 -0.00060 -0.00146
Pb3 0.02379 0.00411 0.01715
Pb4 -0.00029 -0.00036 -0.00033

Se13 moved by -0.00052 -0.00151 -0.01492
Si1 0.00056 -0.00163 -0.00029
Si2 0.00096 0.00186 -0.00090
Si3 -0.00094 -0.00108 -0.00019
Si4 -0.00018 0.00125 0.00079
Si5 -0.00102 0.00012 0.00137
Si6 0.00055 0.00048 -0.00010
Si7 -0.00722 -0.00680 0.00216
Si8 -0.00098 -0.00020 0.00079
Si9 -0.01408 0.04860 -0.04716
Si10 0.00052 0.00037 0.00017
Si11 -0.00064 0.00052 0.00164
Si12 0.00172 0.00276 -0.00336
Ti1 0.00218 0.00093 0.00114
Ti2 -0.00091 -0.00072 -0.00186
Ti3 0.00123 0.00021 0.00309
Ti4 0.00101 0.00178 0.00139
Se1 -0.00164 0.00347 -0.00240
Se2 0.00097 -0.00066 0.00101
Se3 -0.00040 0.00083 -0.00077
Se4 0.00007 -0.00267 -0.00040
Se5 -0.00135 0.00148 -0.00202
Se6 -0.00067 -0.00084 -0.00095
Se7 -0.00036 0.00100 0.00025
Se8 0.00025 -0.00089 -0.00046
Se9 0.00124 0.00070 0.00069
Se10 0.00038 0.00193 0.00030
Se11 -0.00026 0.00024 0.00065
Se12 -0.00048 -0.00236 -0.00115
Se13 0.04942 -0.05720 0.08353
Se14 0.00043 -0.00042 0.00060
Se15 -0.00109 0.00021 -0.00093
Se16 -0.00042 0.00060 0.00049
Se17 -0.00035 0.00249 -0.00135
Se18 0.00103 0.00096 -0.00068
Se19 -0.00190 -0.00013 -0.00190
Se20 0.00012 -0.00185 0.00055
Se21 -0.00129 -0.00389 -0.00049
Se22 0.00079 -0.00025 -0.00095
Se23 -0.00005 -0.00019 -0.00083
Se24 0.00050 0.00924 -0.00781
Se25 0.00075 0.00424 -0.00024
Se26 -0.00421 0.00878 -0.00487
Se27 0.00066 -0.00112 -0.00003
Se28 0.00021 0.00085 0.00490
Se29 0.00038 -0.00145 -0.00061
Se30 0.00021 -0.00186 -0.00014
Se31 0.00008 -0.00168 0.00091
Se32 -0.00188 -0.00781 -0.00752
Se33 -0.00050 0.00029 -0.00108
Se34 -0.00021 0.00138 -0.00005
Se35 -0.00028 0.00015 -0.00024
Se36 0.00074 0.00125 0.00057
Pb1 0.00042 0.00036 -0.00159
Pb2 -0.00063 -0.00054 0.00112
Pb3 -0.02310 -0.00309 -0.01699
Pb4 -0.00033 0.00001 0.00219

Se14 moved by 0.01500 0.00002 0.00002
Si1 0.00186 -0.00365 0.00022
Si2 0.00016 0.00110 -0.00135
Si3 -0.00162 -0.00241 0.00002
Si4 -0.00004 0.00151 -0.00051
Si5 -0.00134 0.00029 -0.00004
Si6 0.02401 -0.02386 0.02150
Si7 -0.00023 -0.00113 0.00063
Si8 -0.00058 0.00252 -0.00037
Si9 0.00023 -0.00113 0.00022
Si10 0.00022 0.00061 -0.00148
Si11 -0.00039 -0.00017 -0.00018
Si12 0.00092 0.00004 -0.00028
Ti1 -0.00165 0.00143 -0.00058
Ti2 0.01381 0.01248 0.00458
Ti3 0.00023 -0.00054 0.00178
Ti4 -0.00144 -0.00113 0.00036
Se1 0.00372 0.00772 0.00015
Se2 0.00923 -0.00487 0.00063
Se3 0.02274 -0.00179 -0.00360
Se4 0.00023 -0.00170 -0.00079
Se5 -0.00040 -0.00776 0.00214
Se6 -0.00046 -0.00033 -0.00112
Se7 0.00019 0.00206 0.00084
Se8 0.00034 0.00135 -0.00279
Se9 0.00135 0.00084 0.00106
Se10 0.00119 0.00089 0.00114
Se11 -0.00006 0.00118 0.00298
Se12 -0.00056 -0.00209 -0.00016
Se13 -0.00016 -0.00030 -0.00043
Se14 -0.08561 0.02875 -0.02088
Se15 -0.00060 0.00044 -0.00049
Se16 -0.00028 0.00054 0.00092
Se17 0.00016 0.00210 -0.00038
Se18 0.00077 0.00072 0.00092
Se19 -0.00061 -0.00118 -0.00125
Se20 0.00073 -0.00161 0.00102
Se21 -0.00114 -0.00138 -0.00157
Se22 -0.00029 -0.00196 -0.00024
Se23 0.00087 -0.00109 -0.00081
Se24 -0.00087 -0.00077 -0.00071
Se25 -0.00020 0.00215 0.00059
Se26 0.00026 -0.00069 -0.00053
Se27 0.00029 -0.00088 0.00085
Se28 0.00055 0.00191 0.00007
Se29 0.00044 -0.00080 0.00024
Se30 0.00007 -0.00125 0.00085
Se31 -0.00070 -0.00035 0.00296
Se32 0.00118 -0.00095 0.00066
Se33 -0.00027 0.00123 -0.00117
Se34 -0.00003 0.00054 0.00109
Se35 0.00014 0.00007 0.00052
Se36 0.00038 0.00061 0.00155
Pb1 0.01244 -0.00903 -0.00829
Pb2 -0.00074 -0.00060 -0.00042
Pb3 0.00182 0.00237 -0.00051
Pb4 -0.00023 -0.00007 0.00046

Se14 moved by -0.01500 -0.00002 -0.00002
Si1 -0.00059 -0.00096 0.00031
Si2 0.00017 0.00159 -0.00009
Si3 0.00108 0.00135 0.00275
Si4 -0.00013 0.00150 0.00001
Si5 -0.00027 0.00014 0.00084
Si6 -0.02258 0.02309 -0.02071
Si7 -0.00011 -0.00156 0.00083
Si8 -0.00071 0.00209 -0.00015
Si9 -0.00006 -0.00188 0.00030
Si10 0.00034 0.00048 -0.00126
Si11 -0.00062 -0.00029 0.00038
Si12 0.00068 -0.00049 -0.00049
Ti1 0.00417 0.00139 0.00076
Ti2 -0.01509 -0.01273 -0.00866
Ti3 0.00050 -0.00017 0.00204
Ti4 -0.00099 -0.00171 -0.00053
Se1 -0.00526 -0.00454 -0.00197
Se2 -0.00712 0.00249 0.00188
Se3 -0.02342 0.00323 0.00222
Se4 0.00021 -0.00285 -0.00029
Se5 -0.00051 0.00935 -0.00249
Se6 -0.00038 -0.00097 -0.00189
Se7 0.00030 0.00170 -0.00014
Se8 -0.00025 -0.00261 0.00091
Se9 0.00067 0.00081 0.00133
Se10 -0.00138 0.00169 -0.00292
Se11 -0.00015 -0.00096 -0.00060
Se12 -0.00065 -0.00218 -0.00018
Se13 -0.00004 0.00005 -0.00034
Se14 0.08727 -0.02803 0.02056
Se15 -0.00148 0.00050 -0.00072
Se16 -0.00029 0.00047 0.00055
Se17 0.00006 0.00217 -0.00055
Se18 0.00090 0.00061 0.00056
Se19 -0.00145 0.00346 -0.00135
Se20 0.00074 -0.00162 0.00080
Se21 -0.00088 -0.00027 -0.00083
Se22 -0.00021 -0.00180 -0.00049
Se23 -0.00063 0.00093 -0.00155
Se24 -0.00080 -0.00056 -0.00078
Se25 -0.00024 0.00240 0.00049
Se26 0.00031 -0.00031 -0.00095
Se27 0.00033 -0.00080 0.00070
Se28 0.00067 0.00237 0.00027
Se29 0.00042 -0.00074 0.00013
Se30 0.00007 -0.00129 0.00085
Se31 0.00043 -0.00397 -0.00209
Se32 0.00089 0.00001 0.00054
Se33 -0.00047 -0.00005 0.00018
Se34 -0.00006 0.00071 0.00079
Se35 0.00006 0.00018 0.00024
Se36 0.00048 0.00068 0.00146
Pb1 -0.01245 0.00993 0.00698
Pb2 -0.00076 -0.00052 0.00009
Pb3 -0.00032 -0.00123 0.00085
Pb4 -0.00039 -0.00029 0.00141

Se14 moved by 0.00063 0.01499 0.00001
Si1 -0.00038 0.00051 -0.00065
Si2 0.00054 0.00244 -0.00083
Si3 0.00038 0.00705 -0.00036
Si4 -0.00035 0.00106 -0.00078
Si5 -0.00084 -0.00072 0.00011
Si6 -0.03550 0.06802 -0.04401
Si7 -0.00030 -0.00236 0.00098
Si8 -0.00076 0.00233 -0.00061
Si9 0.00005 -0.00266 0.00026
Si10 0.00027 0.00091 -0.00164
Si11 0.00006 -0.00052 0.00009
Si12 0.00070 -0.00120 -0.00011
Ti1 0.00100 0.00389 -0.00109
Ti2 0.01235 0.02451 0.00199
Ti3 0.00004 -0.00127 0.00215
Ti4 -0.00131 -0.00330 -0.00056
Se1 -0.00086 0.00632 -0.00229
Se2 -0.00068 -0.00280 0.00471
Se3 0.00616 -0.00188 -0.00328
Se4 0.00001 -0.00343 0.00018
Se5 -0.00084 0.02258 -0.00272
Se6 -0.00068 -0.00206 -0.00141
Se7 0.00006 0.00115 0.00050
Se8 0.00026 -0.00353 0.00184
Se9 0.00095 0.00134 0.00202
Se10 -0.00087 -0.00161 -0.00500
Se11 0.00031 0.00412 0.00636
Se12 -0.00052 -0.00157 0.00051
Se13 -0.00059 0.00032 -0.00059
Se14 0.02501 -0.13494 0.03335
Se15 -0.00098 0.00047 -0.00031
Se16 -0.00018 0.00022 0.00110
Se17 0.00017 0.00193 -0.00035
Se18 0.00065 0.00059 0.00107
Se19 -0.00295 0.00757 -0.00263
Se20 0.00074 -0.00068 0.00050
Se21 -0.00056 0.00011 -0.00069
Se22 -0.00023 -0.00145 -0.00023
Se23 -0.00048 0.00109 -0.00140
Se24 -0.00068 -0.00035 -0.00089
Se25 -0.00010 0.00236 0.00045
Se26 0.00034 0.00018 -0.00124
Se27 0.00047 -0.00115 0.00062
Se28 0.00065 0.00244 0.00026
Se29 0.00046 -0.00040 0.00014
Se30 0.00004 -0.00130 0.00061
Se31 0.00155 -0.00011 0.00949
Se32 0.00093 0.00132 0.00019
Se33 0.00029 0.00219 -0.00174
Se34 -0.00006 0.00053 0.00111
Se35 0.00019 0.00019 0.00068
Se36 0.00041 0.00055 0.00166
Pb1 -0.00315 0.00381 -0.00047
Pb2 -0.00077 -0.00151 -0.00050
Pb3 -0.00044 -0.00216 0.00243
Pb4 0.00003 0.00087 0.00099

Se14 moved by -0.00063 -0.01499 -0.00001
Si1 0.00165 -0.00510 0.00118
Si2 -0.00021 0.00025 -0.00062
Si3 -0.00092 -0.00808 0.00314
Si4 0.00018 0.00195 0.00027
Si5 -0.00076 0.00117 0.00067
Si6 0.03861 -0.06940 0.04629
Si7 -0.00004 -0.00033 0.00048
Si8 -0.00053 0.00227 0.00009
Si9 0.00012 -0.00035 0.00026
Si10 0.00028 0.00018 -0.00110
Si11 -0.00106 0.00006 0.00011
Si12 0.00089 0.00075 -0.00067
Ti1 0.00145 -0.00108 0.00120
Ti2 -0.01425 -0.02506 -0.00633
Ti3 0.00065 0.00054 0.00163
Ti4 -0.00111 0.00047 0.00039
Se1 -0.00055 -0.00313 0.00052
Se2 0.00269 0.00056 -0.00215
Se3 -0.00679 0.00364 0.00176
Se4 0.00043 -0.00113 -0.00126
Se5 0.00001 -0.02167 0.00240
Se6 -0.00018 0.00076 -0.00161
Se7 0.00044 0.00261 0.00021
Se8 -0.00017 0.00226 -0.00371
Se9 0.00106 0.00031 0.00038
Se10 0.00072 0.00416 0.00329
Se11 -0.00057 -0.00399 -0.00408
Se12 -0.00070 -0.00271 -0.00085
Se13 0.00039 -0.00056 -0.00018
Se14 -0.02487 0.13710 -0.03444
Se15 -0.00110 0.00047 -0.00089
Se16 -0.00039 0.00078 0.00038
Se17 0.00005 0.00235 -0.00059
Se18 0.00102 0.00074 0.00041
Se19 0.00083 -0.00517 -0.00002
Se20 0.00073 -0.00254 0.00132
Se21 -0.00145 -0.00176 -0.00171
Se22 -0.00027 -0.00231 -0.00050
Se23 0.00074 -0.00126 -0.00096
Se24 -0.00099 -0.00097 -0.00059
Se25 -0.00034 0.00220 0.00063
Se26 0.00023 -0.00119 -0.00023
Se27 0.00017 -0.00053 0.00094
Se28 0.00057 0.00184 0.00008
Se29 0.00041 -0.00113 0.00023
Se30 0.00009 -0.00124 0.00108
Se31 -0.00175 -0.00418 -0.00848
Se32 0.00115 -0.00226 0.00101
Se33 -0.00100 -0.00097 0.00071
Se34 -0.00003 0.00073 0.00077
Se35 0.00001 0.00005 0.00008
Se36 0.00045 0.00074 0.00134
Pb1 0.00345 -0.00327 -0.00124
Pb2 -0.00073 0.00038 0.00016
Pb3 0.00196 0.00330 -0.00212
Pb4 -0.00065 -0.00123 0.00090

Se14 moved by 0.00052 0.00151 0.01492
Si1 0.00161 -0.00177 -0.00099
Si2 0.00057 0.00239 -0.00236
Si3 -0.00180 -0.00373 -0.00216
Si4 -0.00039 0.00052 -0.00163
Si5 -0.00221 -0.00111 0.00038
Si6 0.02530 -0.03970 0.05114
Si7 -0.00031 -0.00181 0.00064
Si8 -0.00063 0.00244 -0.00073
Si9 0.00013 -0.00168 -0.00005
Si10 0.00010 0.00056 -0.00197
Si11 -0.00057 -0.00037 -0.00028
Si12 0.00064 -0.00048 0.00017
Ti1 -0.00139 0.00290 0.00018
Ti2 0.00230 -0.00018 0.00871
Ti3 -0.00016 -0.00031 0.00215
Ti4 -0.00019 -0.00134 0.00090
Se1 0.00178 0.00647 0.00045
Se2 -0.00087 0.00079 0.00332
Se3 -0.00109 -0.00214 -0.00401
Se4 0.00000 -0.00265 0.00003
Se5 0.00135 0.00240 -0.00451
Se6 -0.00115 -0.00049 -0.00064
Se7 0.00034 0.00151 0.00153
Se8 0.00058 -0.00037 -0.00048
Se9 0.00121 0.00110 0.00168
Se10 0.00364 -0.00425 0.01134
Se11 0.00212 0.00824 0.00794
Se12 -0.00025 -0.00056 0.00124
Se13 -0.00037 0.00002 -0.00051
Se14 -0.02074 0.02208 -0.09897
Se15 -0.00093 0.00106 -0.00040
Se16 -0.00010 0.00017 0.00160
Se17 0.00028 0.00208 -0.00020
Se18 0.00025 0.00087 0.00178
Se19 -0.00025 -0.00079 -0.00152
Se20 0.00056 -0.00159 0.00074
Se21 -0.00074 -0.00069 -0.00134
Se22 -0.00028 -0.00164 -0.00009
Se23 -0.00052 0.00038 -0.00173
Se24 -0.00077 -0.00059 -0.00077
Se25 -0.00015 0.00223 0.00063
Se26 0.00031 -0.00023 -0.00087
Se27 0.00014 -0.00083 0.00075
Se28 0.00059 0.00194 0.00003
Se29 0.00049 -0.00071 0.00005
Se30 0.00007 -0.00117 0.00117
Se31 0.00103 0.00454 0.00835
Se32 0.00088 -0.00039 0.00022
Se33 -0.00096 -0.00041 0.00061
Se34 0.00002 0.00056 0.00129
Se35 0.00034 0.00005 0.00100
Se36 0.00035 0.00057 0.00177
Pb1 -0.00984 0.00694 0.01386
Pb2 -0.00077 -0.00137 -0.00106
Pb3 0.00077 0.00034 0.00137
Pb4 -0.00033 0.00019 0.00027

Se14 moved by -0.00052 -0.00151 -0.01492
Si1 -0.00031 -0.00287 0.00152
Si2 -0.00025 0.00028 0.00090
Si3 0.00123 0.00259 0.00493
Si4 0.00023 0.00250 0.00113
Si5 0.00063 0.00154 0.00034
Si6 -0.02310 0.03838 -0.05052
Si7 -0.00003 -0.00088 0.00082
Si8 -0.00065 0.00217 0.00021
Si9 0.00004 -0.00133 0.00057
Si10 0.00046 0.00053 -0.00076
Si11 -0.00043 -0.00009 0.00049
Si12 0.00095 0.00004 -0.00094
Ti1 0.00387 -0.00007 0.00000
Ti2 -0.00297 0.00091 -0.01248
Ti3 0.00089 -0.00041 0.00166
Ti4 -0.00226 -0.00150 -0.00109
Se1 -0.00327 -0.00326 -0.00231
Se2 0.00292 -0.00311 -0.00074
Se3 0.00049 0.00380 0.00244
Se4 0.00044 -0.00188 -0.00112
Se5 -0.00220 -0.00077 0.00414
Se6 0.00030 -0.00080 -0.00238
Se7 0.00016 0.00226 -0.00081
Se8 -0.00048 -0.00084 -0.00145
Se9 0.00079 0.00054 0.00072
Se10 -0.00373 0.00664 -0.01276
Se11 -0.00243 -0.00827 -0.00576
Se12 -0.00098 -0.00375 -0.00160
Se13 0.00017 -0.00026 -0.00025
Se14 0.02067 -0.02161 0.09874
Se15 -0.00115 -0.00013 -0.00080
Se16 -0.00047 0.00084 -0.00013
Se17 -0.00006 0.00219 -0.00073
Se18 0.00142 0.00046 -0.00031
Se19 -0.00181 0.00305 -0.00109
Se20 0.00091 -0.00163 0.00109
Se21 -0.00128 -0.00096 -0.00105
Se22 -0.00022 -0.00212 -0.00063
Se23 0.00078 -0.00055 -0.00062
Se24 -0.00090 -0.00073 -0.00071
Se25 -0.00029 0.00232 0.00046
Se26 0.00026 -0.00077 -0.00061
Se27 0.00049 -0.00085 0.00080
Se28 0.00063 0.00234 0.00031
Se29 0.00038 -0.00082 0.00031
Se30 0.00007 -0.00138 0.00052
Se31 -0.00122 -0.00862 -0.00729
Se32 0.00120 -0.00054 0.00098
Se33 0.00025 0.00162 -0.00162
Se34 -0.00012 0.00069 0.00059
Se35 -0.00014 0.00019 -0.00024
Se36 0.00050 0.00072 0.00124
Pb1 0.00993 -0.00625 -0.01542
Pb2 -0.00074 0.00025 0.00072
Pb3 0.00073 0.00078 -0.00102
Pb4 -0.00030 -0.00054 0.00161

Se15 moved by 0.01500 0.00002 0.00002
Si1 0.00062 -0.00253 -0.00022
Si2 0.00127 0.00028 -0.00082
Si3 -0.00024 -0.00048 0.00123
Si4 -0.00136 -0.00018 -0.00172
Si5 0.02173 -0.02312 0.01821
Si6 0.00022 0.00018 -0.00037
Si7 -0.00022 -0.00133 0.00071
Si8 -0.00050 0.00247 -0.00036
Si9 0.00010 -0.00157 0.00011
Si10 0.00005 0.00098 -0.00163
Si11 -0.00064 -0.00005 0.00021
Si12 0.00054 0.00005 -0.00026
Ti1 0.01900 0.01558 0.00851
Ti2 -0.00329 -0.00025 -0.00186
Ti3 0.00053 -0.00003 0.00188
Ti4 -0.00105 -0.00100 0.00003
Se1 0.00568 -0.00103 -0.00058
Se2 0.00514 0.00500 0.00163
Se3 0.00011 0.00088 -0.00096
Se4 0.00021 -0.00213 -0.00020
Se5 -0.00036 0.00166 0.00104
Se6 -0.00045 -0.00060 -0.00141
Se7 0.00026 0.00237 0.00013
Se8 0.00004 -0.00057 -0.00083
Se9 0.02529 -0.00085 -0.00280
Se10 -0.00005 0.00128 -0.00098
Se11 0.00181 -0.00885 0.00240
Se12 0.00116 -0.00256 0.00152
Se13 -0.00007 -0.00010 -0.00033
Se14 0.00081 -0.00055 0.00059
Se15 -0.09203 0.02589 -0.01768
Se16 -0.00001 0.00239 -0.00061
Se17 0.00002 0.00185 -0.00025
Se18 0.00084 0.00096 0.00115
Se19 -0.00110 0.00106 -0.00135
Se20 0.00141 -0.00098 0.00063
Se21 -0.00085 -0.00083 -0.00123
Se22 -0.00032 -0.00191 -0.00033
Se23 0.00012 -0.00024 -0.00116
Se24 -0.00084 -0.00068 -0.00070
Se25 -0.00024 0.00222 0.00054
Se26 0.00029 -0.00052 -0.00070
Se27 0.00036 -0.00082 0.00084
Se28 0.00064 0.00202 0.00047
Se29 0.00007 -0.00126 0.00006
Se30 0.00015 -0.00146 0.00078
Se31 -0.00008 -0.00219 0.00054
Se32 0.00144 -0.00132 0.00123
Se33 -0.00022 0.00048 -0.00065
Se34 -0.00004 0.00058 0.00091
Se35 0.00029 0.00212 0.00312
Se36 0.00041 0.00055 0.00163
Pb1 0.00022 0.00019 -0.00105
Pb2 0.01326 -0.01167 -0.01055
Pb3 0.00060 0.00051 0.00005
Pb4 -0.00071 0.00010 0.00144

Se15 moved by -0.01500 -0.00002 -0.00002
Si1 0.00067 -0.00207 0.00073
Si2 -0.00092 0.00242 -0.00065
Si3 -0.00032 -0.00061 0.00150
Si4 0.00119 0.00316 0.00118
Si5 -0.02376 0.02490 -0.01834
Si6 0.00080 0.00030 0.00015
Si7 -0.00012 -0.00136 0.00075
Si8 -0.00078 0.00213 -0.00017
Si9 0.00007 -0.00144 0.00040
Si10 0.00051 0.00011 -0.00111
Si11 -0.00038 -0.00042 -0.00001
Si12 0.00104 -0.00050 -0.00051
Ti1 -0.01606 -0.01180 -0.00799
Ti2 0.00250 0.00099 -0.00194
Ti3 0.00020 -0.00070 0.00193
Ti4 -0.00137 -0.00183 -0.00019
Se1 -0.00716 0.00431 -0.00117
Se2 -0.00301 -0.00720 0.00097
Se3 -0.00074 0.00080 -0.00059
Se4 0.00022 -0.00243 -0.00087
Se5 -0.00052 -0.00016 -0.00142
Se6 -0.00040 -0.00069 -0.00160
Se7 0.00023 0.00139 0.00059
Se8 0.00005 -0.00069 -0.00104
Se9 -0.02319 0.00274 0.00503
Se10 -0.00009 0.00126 -0.00071
Se11 -0.00200 0.00896 -0.00006
Se12 -0.00232 -0.00177 -0.00180
Se13 -0.00013 -0.00014 -0.00043
Se14 -0.00007 -0.00063 0.00040
Se15 0.08917 -0.02702 0.01769
Se16 -0.00056 -0.00139 0.00210
Se17 0.00019 0.00242 -0.00067
Se18 0.00083 0.00038 0.00034
Se19 -0.00097 0.00122 -0.00127
Se20 0.00004 -0.00226 0.00121
Se21 -0.00117 -0.00081 -0.00117
Se22 -0.00018 -0.00185 -0.00039
Se23 0.00012 0.00007 -0.00120
Se24 -0.00083 -0.00064 -0.00079
Se25 -0.00020 0.00234 0.00054
Se26 0.00028 -0.00048 -0.00078
Se27 0.00027 -0.00085 0.00071
Se28 0.00058 0.00226 -0.00012
Se29 0.00079 -0.00023 0.00031
Se30 -0.00001 -0.00108 0.00091
Se31 -0.00014 -0.00208 0.00040
Se32 0.00063 0.00038 -0.00003
Se33 -0.00052 0.00071 -0.00034
Se34 -0.00005 0.00067 0.00096
Se35 -0.00004 -0.00185 -0.00232
Se36 0.00045 0.00074 0.00138
Pb1 0.00041 0.00016 -0.00083
Pb2 -0.01424 0.01005 0.00960
Pb3 0.00091 0.00062 0.00029
Pb4 0.00008 -0.00047 0.00044

Se15 moved by 0.00063 0.01499 0.00001
Si1 0.00096 -0.00136 0.00015
Si2 -0.00080 0.00386 -0.00150
Si3 -0.00046 -0.00103 0.00089
Si4 0.00061 0.00890 -0.00124
Si5 -0.04000 0.07297 -0.04170
Si6 0.00027 -0.00030 -0.00057
Si7 -0.00034 -0.00145 0.00039
Si8 -0.00067 0.00130 -0.00003
Si9 0.00014 -0.00082 -0.00010
Si10 0.00044 -0.00085 -0.00103
Si11 -0.00094 -0.00076 -0.00034
Si12 0.00105 -0.00034 -0.00061
Ti1 0.01745 0.03043 0.00696
Ti2 0.00034 0.00192 -0.00329
Ti3 0.00050 -0.00196 0.00183
Ti4 -0.00084 -0.00149 0.00069
Se1 -0.00116 0.00041 0.00216
Se2 0.00060 0.00311 -0.00086
Se3 -0.00039 0.00161 0.00003
Se4 0.00000 -0.00294 -0.00036
Se5 -0.00064 0.00340 0.00376
Se6 -0.00058 -0.00071 -0.00123
Se7 0.00003 0.00084 0.00103
Se8 0.00018 -0.00088 -0.00056
Se9 0.00791 -0.00202 -0.00193
Se10 -0.00003 0.00179 -0.00016
Se11 -0.00363 0.02259 0.00144
Se12 -0.00142 -0.00396 -0.00455
Se13 0.00019 -0.00037 -0.00010
Se14 0.00036 -0.00059 0.00110
Se15 0.02224 -0.14294 0.02938
Se16 -0.00014 -0.00243 0.00289
Se17 -0.00048 0.00264 -0.00104
Se18 0.00055 -0.00064 0.00066
Se19 -0.00112 0.00182 -0.00176
Se20 0.00148 0.00042 0.00004
Se21 -0.00121 -0.00106 -0.00153
Se22 -0.00029 -0.00162 -0.00034
Se23 -0.00008 0.00026 -0.00128
Se24 -0.00086 -0.00090 -0.00059
Se25 -0.00017 0.00260 0.00057
Se26 0.00031 -0.00064 -0.00052
Se27 0.00064 0.00011 0.00107
Se28 0.00053 0.00217 -0.00010
Se29 0.00031 0.00432 0.00076
Se30 0.00010 -0.00095 0.00099
Se31 0.00002 -0.00199 0.00083
Se32 0.00021 0.00006 -0.00050
Se33 -0.00085 0.00239 -0.00059
Se34 0.00000 0.00117 0.00055
Se35 0.00132 0.00018 0.00773
Se36 0.00057 0.00102 0.00128
Pb1 0.00039 -0.00104 -0.00125
Pb2 -0.00381 0.00482 0.00057
Pb3 0.00067 0.00160 -0.00023
Pb4 0.00049 -0.00264 0.00214

Se15 moved by -0.00063 -0.01499 -0.00001
Si1 0.00032 -0.00324 0.00036
Si2 0.00115 -0.00117 0.00003
Si3 -0.00010 -0.00006 0.00184
Si4 -0.00080 -0.00594 0.00068
Si5 0.03612 -0.07032 0.04003
Si6 0.00074 0.00076 0.00036
Si7 0.00000 -0.00124 0.00107
Si8 -0.00061 0.00330 -0.00049
Si9 0.00002 -0.00219 0.00061
Si10 0.00012 0.00195 -0.00171
Si11 -0.00008 0.00027 0.00055
Si12 0.00053 -0.00011 -0.00016
Ti1 -0.01381 -0.02634 -0.00617
Ti2 -0.00109 -0.00118 -0.00046
Ti3 0.00024 0.00124 0.00198
Ti4 -0.00160 -0.00135 -0.00084
Se1 -0.00024 0.00279 -0.00393
Se2 0.00142 -0.00536 0.00342
Se3 -0.00023 0.00007 -0.00158
Se4 0.00043 -0.00161 -0.00071
Se5 -0.00022 -0.00184 -0.00408
Se6 -0.00028 -0.00059 -0.00178
Se7 0.00047 0.00292 -0.00031
Se8 -0.00009 -0.00037 -0.00132
Se9 -0.00589 0.00359 0.00429
Se10 -0.00011 0.00075 -0.00153
Se11 0.00330 -0.02182 0.00093
Se12 0.00023 -0.00033 0.00423
Se13 -0.00039 0.00013 -0.00066
Se14 0.00038 -0.00060 -0.00011
Se15 -0.02347 0.14033 -0.02867
Se16 -0.00043 0.00345 -0.00142
Se17 0.00069 0.00163 0.00011
Se18 0.00112 0.00197 0.00083
Se19 -0.00095 0.00045 -0.00085
Se20 -0.00005 -0.00368 0.00180
Se21 -0.00080 -0.00058 -0.00087
Se22 -0.00021 -0.00214 -0.00038
Se23 0.00033 -0.00042 -0.00108
Se24 -0.00081 -0.00043 -0.00090
Se25 -0.00027 0.00195 0.00051
Se26 0.00026 -0.00036 -0.00096
Se27 0.00000 -0.00179 0.00048
Se28 0.00069 0.00211 0.00046
Se29 0.00058 -0.00601 -0.00040
Se30 0.00004 -0.00159 0.00070
Se31 -0.00024 -0.00228 0.00010
Se32 0.00188 -0.00101 0.00172
Se33 0.00011 -0.00122 -0.00040
Se34 -0.00009 0.00009 0.00133
Se35 -0.00113 0.00009 -0.00700
Se36 0.00029 0.00027 0.00173
Pb1 0.00023 0.00139 -0.00063
Pb2 0.00258 -0.00612 -0.00106
Pb3 0.00083 -0.00048 0.00057
Pb4 -0.00112 0.00228 -0.00025

Se15 moved by 0.00052 0.00151 0.01492
Si1 0.00110 -0.00123 -0.00124
Si2 0.00105 0.00245 -0.00208
Si3 -0.00054 -0.00153 0.00025
Si4 -0.00164 -0.00009 -0.00436
Si5 0.01943 -0.03462 0.04497
Si6 -0.00075 -0.00146 -0.00036
Si7 -0.00036 -0.00136 0.00031
Si8 -0.00064 0.00166 -0.00027
Si9 0.00007 -0.00132 -0.00048
Si10 0.00034 0.00016 -0.00128
Si11 -0.00022 -0.00029 0.00131
Si12 0.00116 -0.00044 -0.00030
Ti1 0.00533 0.00225 0.01139
Ti2 -0.00271 0.00196 -0.00199
Ti3 0.00000 -0.00069 0.00167
Ti4 -0.00129 -0.00190 -0.00003
Se1 -0.00233 0.00283 0.00056
Se2 0.00373 0.00462 0.00212
Se3 -0.00026 0.00110 -0.00027
Se4 0.00015 -0.00273 0.00061
Se5 0.00085 0.00723 0.00471
Se6 -0.00091 -0.00046 -0.00063
Se7 -0.00004 0.00134 0.00105
Se8 0.00022 -0.00095 -0.00010
Se9 -0.00011 -0.00183 -0.00275
Se10 0.00017 0.00281 0.00026
Se11 0.00094 0.00426 -0.00263
Se12 0.00323 -0.00810 0.00899
Se13 0.00019 -0.00024 -0.00002
Se14 0.00050 -0.00031 0.00072
Se15 -0.01890 0.01608 -0.09017
Se16 0.00024 0.00019 0.00148
Se17 -0.00027 0.00245 -0.00086
Se18 0.00006 0.00057 0.00172
Se19 -0.00103 0.00133 -0.00133
Se20 0.00063 -0.00123 0.00060
Se21 -0.00101 -0.00099 -0.00120
Se22 -0.00033 -0.00173 -0.00026
Se23 0.00004 0.00005 -0.00118
Se24 -0.00086 -0.00082 -0.00043
Se25 -0.00018 0.00249 0.00063
Se26 0.00036 -0.00065 -0.00040
Se27 0.00046 -0.00055 0.00067
Se28 0.00056 0.00209 0.00069
Se29 0.00009 -0.00076 -0.00087
Se30 0.00014 -0.00143 0.00067
Se31 0.00017 -0.00212 0.00106
Se32 0.00159 -0.00159 0.00207
Se33 -0.00035 0.00035 -0.00085
Se34 -0.00002 0.00102 0.00068
Se35 0.00151 0.00455 0.00864
Se36 0.00053 0.00082 0.00135
Pb1 0.00035 -0.00073 -0.00174
Pb2 -0.01079 0.00720 0.01713
Pb3 0.00065 0.00128 -0.00059
Pb4 -0.00029 -0.00098 0.00237

Se15 moved by -0.00052 -0.00151 -0.01492
Si1 0.00020 -0.00336 0.00176
Si2 -0.00072 0.00028 0.00060
Si3 -0.00002 0.00043 0.00248
Si4 0.00149 0.00316 0.00384
Si5 -0.02194 0.03651 -0.04470
Si6 0.00174 0.00192 0.00019
Si7 0.00002 -0.00133 0.00114
Si8 -0.00065 0.00294 -0.00025
Si9 0.00010 -0.00170 0.00099
Si10 0.00022 0.00094 -0.00147
Si11 -0.00079 -0.00018 -0.00111
Si12 0.00045 -0.00002 -0.00046
Ti1 -0.00289 0.00061 -0.01126
Ti2 0.00194 -0.00121 -0.00181
Ti3 0.00073 -0.00001 0.00214
Ti4 -0.00115 -0.00094 -0.00015
Se1 0.00087 0.00042 -0.00236
Se2 -0.00162 -0.00684 0.00053
Se3 -0.00037 0.00058 -0.00128
Se4 0.00029 -0.00183 -0.00169
Se5 -0.00166 -0.00553 -0.00493
Se6 0.00005 -0.00083 -0.00236
Se7 0.00053 0.00240 -0.00032
Se8 -0.00013 -0.00030 -0.00178
Se9 0.00210 0.00350 0.00517
Se10 -0.00030 -0.00024 -0.00194
Se11 -0.00117 -0.00420 0.00497
Se12 -0.00449 0.00397 -0.00955
Se13 -0.00039 -0.00001 -0.00075
Se14 0.00024 -0.00087 0.00027
Se15 0.01714 -0.01640 0.09003
Se16 -0.00081 0.00076 0.00004
Se17 0.00049 0.00182 -0.00006
Se18 0.00161 0.00075 -0.00023
Se19 -0.00104 0.00094 -0.00129
Se20 0.00084 -0.00201 0.00123
Se21 -0.00100 -0.00066 -0.00120
Se22 -0.00016 -0.00203 -0.00046
Se23 0.00021 -0.00021 -0.00118
Se24 -0.00081 -0.00050 -0.00105
Se25 -0.00025 0.00206 0.00045
Se26 0.00021 -0.00034 -0.00108
Se27 0.00017 -0.00113 0.00088
Se28 0.00065 0.00219 -0.00035
Se29 0.00077 -0.00073 0.00124
Se30 -0.00001 -0.00111 0.00103
Se31 -0.00038 -0.00215 -0.00013
Se32 0.00049 0.00062 -0.00083
Se33 -0.00039 0.00083 -0.00014
Se34 -0.00007 0.00023 0.00121
Se35 -0.00135 -0.00446 -0.00803
Se36 0.00032 0.00047 0.00166
Pb1 0.00028 0.00108 -0.00013
Pb2 0.00994 -0.00873 -0.01797
Pb3 0.00086 -0.00014 0.00093
Pb4 -0.00034 0.00062 -0.00050

Se16 moved by 0.01500 0.00002 0.00002
Si1 0.00144 -0.00327 -0.00128
Si2 0.02450 -0.02236 0.01263
Si3 -0.00046 -0.00060 0.00103
Si4 0.09591 0.02959 0.01501
Si5 0.00009 -0.00009 -0.00179
Si6 0.00060 0.00018 -0.00032
Si7 -0.00020 -0.00150 0.00100
Si8 -0.00066 0.00220 -0.00012
Si9 -0.00010 -0.00162 -0.00002
Si10 0.00044 0.00056 -0.00091
Si11 -0.00046 -0.00030 -0.00004
Si12 0.00079 -0.00023 -0.00056
Ti1 0.00062 0.00093 -0.00045
Ti2 -0.00044 0.00027 -0.00242
Ti3 0.00034 -0.00034 0.00185
Ti4 -0.00129 -0.00136 -0.00022
Se1 -0.00060 0.00164 -0.00079
Se2 0.00116 -0.00088 0.00138
Se3 -0.00036 0.00094 -0.00060
Se4 -0.00125 -0.00276 0.00215
Se5 -0.00043 0.00079 -0.00002
Se6 -0.00052 -0.00040 -0.00125
Se7 0.00134 0.00333 -0.00102
Se8 0.00006 -0.00068 -0.00044
Se9 0.00048 0.00098 0.00093
Se10 -0.00006 0.00144 -0.00072
Se11 -0.00026 0.00011 0.00171
Se12 0.00450 0.00064 0.00252
Se13 -0.00003 -0.00014 -0.00025
Se14 0.00038 -0.00049 0.00066
Se15 -0.00074 0.00058 -0.00009
Se16 -0.17199 -0.00237 -0.04002
Se17 0.00015 0.00219 -0.00064
Se18 0.03071 0.00063 0.00841
Se19 -0.00100 0.00110 -0.00124
Se20 0.00072 -0.00171 0.00097
Se21 -0.00104 -0.00080 -0.00111
Se22 -0.00024 -0.00181 -0.00038
Se23 0.00014 -0.00009 -0.00109
Se24 -0.00087 -0.00076 -0.00073
Se25 -0.00015 0.00239 0.00046
Se26 0.00017 -0.00035 -0.00061
Se27 0.00035 -0.00076 0.00079
Se28 0.00062 0.00220 0.00032
Se29 0.00083 -0.00044 0.00012
Se30 -0.00003 -0.00135 0.00070
Se31 0.00001 -0.00218 0.00065
Se32 0.00104 -0.00044 0.00067
Se33 -0.00040 0.00065 -0.00047
Se34 -0.00008 0.00072 0.00083
Se35 0.01490 -0.00291 0.00483
Se36 0.00044 0.00058 0.00136
Pb1 0.00040 0.00007 -0.00126
Pb2 0.00013 -0.00198 -0.00095
Pb3 0.00077 0.00063 -0.00017
Pb4 -0.00036 -0.00034 0.00100

Se16 moved by -0.01500 -0.00002 -0.00002
Si1 -0.00014 -0.00136 0.00181
Si2 -0.02424 0.02597 -0.01488
Si3 -0.00010 -0.00050 0.00172
Si4 -0.08916 -0.02451 -0.01395
Si5 -0.00164 0.00056 0.00247
Si6 0.00040 0.00028 0.00012
Si7 -0.00013 -0.00120 0.00046
Si8 -0.00062 0.00241 -0.00040
Si9 0.00026 -0.00139 0.00053
Si10 0.00012 0.00053 -0.00182
Si11 -0.00055 -0.00017 0.00023
Si12 0.00080 -0.00022 -0.00021
Ti1 0.00180 0.00190 0.00062
Ti2 -0.00028 0.00045 -0.00139
Ti3 0.00038 -0.00039 0.00195
Ti4 -0.00114 -0.00147 0.00005
Se1 -0.00086 0.00159 -0.00103
Se2 0.00091 -0.00139 0.00123
Se3 -0.00026 0.00074 -0.00095
Se4 0.00170 -0.00179 -0.00320
Se5 -0.00043 0.00074 -0.00035
Se6 -0.00033 -0.00089 -0.00176
Se7 -0.00079 0.00041 0.00171
Se8 0.00003 -0.00058 -0.00144
Se9 0.00153 0.00065 0.00144
Se10 -0.00007 0.00111 -0.00098
Se11 0.00001 0.00004 0.00067
Se12 -0.00566 -0.00482 -0.00274
Se13 -0.00018 -0.00011 -0.00052
Se14 0.00036 -0.00070 0.00032
Se15 -0.00129 0.00031 -0.00110
Se16 0.16419 0.00039 0.04058
Se17 0.00007 0.00209 -0.00029
Se18 -0.02904 0.00082 -0.00713
Se19 -0.00106 0.00117 -0.00138
Se20 0.00074 -0.00150 0.00085
Se21 -0.00097 -0.00084 -0.00129
Se22 -0.00025 -0.00193 -0.00034
Se23 0.00010 -0.00008 -0.00127
Se24 -0.00080 -0.00056 -0.00075
Se25 -0.00029 0.00217 0.00063
Se26 0.00040 -0.00064 -0.00086
Se27 0.00028 -0.00091 0.00076
Se28 0.00060 0.00208 0.00002
Se29 0.00005 -0.00106 0.00024
Se30 0.00016 -0.00119 0.00100
Se31 -0.00023 -0.00209 0.00027
Se32 0.00103 -0.00049 0.00052
Se33 -0.00034 0.00054 -0.00052
Se34 -0.00001 0.00053 0.00105
Se35 -0.01445 0.00296 -0.00384
Se36 0.00042 0.00071 0.00165
Pb1 0.00023 0.00028 -0.00061
Pb2 -0.00172 0.00084 0.00072
Pb3 0.00073 0.00051 0.00052
Pb4 -0.00027 -0.00002 0.00086

Se16 moved by 0.00063 0.01499 0.00001
Si1 -0.00260 -0.00236 0.00505
Si2 -0.02528 0.07724 -0.05214
Si3 0.00063 -0.00044 0.00295
Si4 0.03537 0.02927 0.00221
Si5 0.00033 0.00164 -0.00402
Si6 0.00050 0.00053 0.00086
Si7 -0.00007 -0.00197 0.00062
Si8 -0.00139 0.00191 -0.00050
Si9 -0.00016 -0.00128 0.00021
Si10 0.00038 -0.00018 -0.00196
Si11 -0.00052 -0.00102 -0.00072
Si12 0.00068 -0.00015 -0.00008
Ti1 0.00188 0.00269 0.00076
Ti2 0.00011 0.00066 -0.00116
Ti3 0.00077 -0.00156 0.00221
Ti4 -0.00098 -0.00162 0.00098
Se1 -0.00084 0.00129 -0.00096
Se2 0.00061 -0.00150 0.00094
Se3 -0.00004 0.00078 -0.00135
Se4 -0.00110 0.00712 -0.00947
Se5 -0.00054 0.00046 -0.00043
Se6 0.00018 -0.00063 -0.00240
Se7 0.00038 0.00352 -0.00359
Se8 -0.00003 0.00038 -0.00342
Se9 0.00004 0.00027 0.00275
Se10 -0.00019 0.00107 -0.00171
Se11 -0.00022 -0.00035 0.00157
Se12 0.00525 0.00015 0.00442
Se13 -0.00017 -0.00023 -0.00046
Se14 0.00041 -0.00087 0.00019
Se15 0.00086 -0.00253 -0.00063
Se16 -0.00774 -0.12191 0.06078
Se17 0.00024 0.00258 -0.00014
Se18 0.00925 -0.00228 0.00245
Se19 -0.00106 0.00185 -0.00181
Se20 0.00033 -0.00046 0.00020
Se21 -0.00089 -0.00099 -0.00150
Se22 0.00003 0.00000 -0.00031
Se23 -0.00007 0.00012 -0.00157
Se24 -0.00088 -0.00080 -0.00091
Se25 -0.00019 0.00229 0.00071
Se26 0.00042 -0.00027 -0.00019
Se27 0.00035 -0.00057 0.00089
Se28 0.00069 0.00201 0.00008
Se29 0.00098 0.00036 -0.00054
Se30 0.00017 -0.00096 0.00141
Se31 -0.00070 -0.00181 -0.00036
Se32 0.00102 -0.00061 0.00046
Se33 -0.00056 0.00128 -0.00028
Se34 -0.00002 0.00090 0.00100
Se35 -0.01334 0.00322 -0.00860
Se36 0.00062 0.00117 0.00181
Pb1 -0.00005 -0.00002 0.00063
Pb2 -0.00326 0.00221 0.00435
Pb3 0.00085 0.00100 0.00040
Pb4 -0.00044 -0.00062 0.00033

Se16 moved by -0.00063 -0.01499 -0.00001
Si1 0.00387 -0.00223 -0.00448
Si2 0.02386 -0.07265 0.04793
Si3 -0.00119 -0.00065 -0.00021
Si4 -0.03524 -0.02672 -0.00283
Si5 -0.00190 -0.00120 0.00484
Si6 0.00051 -0.00006 -0.00106
Si7 -0.00026 -0.00072 0.00083
Si8 0.00010 0.00267 -0.00002
Si9 0.00033 -0.00173 0.00030
Si10 0.00018 0.00126 -0.00079
Si11 -0.00049 0.00056 0.00094
Si12 0.00091 -0.00030 -0.00069
Ti1 0.00053 0.00013 -0.00057
Ti2 -0.00083 0.00007 -0.00264
Ti3 -0.00004 0.00085 0.00161
Ti4 -0.00145 -0.00122 -0.00115
Se1 -0.00063 0.00193 -0.00087
Se2 0.00145 -0.00078 0.00167
Se3 -0.00059 0.00090 -0.00020
Se4 0.00147 -0.01136 0.00825
Se5 -0.00032 0.00107 0.00006
Se6 -0.00103 -0.00066 -0.00061
Se7 0.00010 0.00024 0.00423
Se8 0.00012 -0.00163 0.00152
Se9 0.00197 0.00137 -0.00037
Se10 0.00005 0.00147 0.00001
Se11 -0.00003 0.00052 0.00078
Se12 -0.00641 -0.00441 -0.00473
Se13 -0.00003 -0.00002 -0.00030
Se14 0.00033 -0.00032 0.00080
Se15 -0.00296 0.00350 -0.00057
Se16 0.00871 0.12117 -0.05629
Se17 -0.00002 0.00169 -0.00079
Se18 -0.00769 0.00362 -0.00096
Se19 -0.00101 0.00042 -0.00081
Se20 0.00113 -0.00277 0.00162
Se21 -0.00113 -0.00065 -0.00089
Se22 -0.00052 -0.00382 -0.00041
Se23 0.00032 -0.00029 -0.00078
Se24 -0.00079 -0.00052 -0.00058
Se25 -0.00025 0.00227 0.00037
Se26 0.00015 -0.00073 -0.00129
Se27 0.00028 -0.00111 0.00066
Se28 0.00053 0.00227 0.00026
Se29 -0.00012 -0.00189 0.00091
Se30 -0.00003 -0.00158 0.00029
Se31 0.00048 -0.00246 0.00129
Se32 0.00105 -0.00033 0.00074
Se33 -0.00017 -0.00010 -0.00071
Se34 -0.00007 0.00034 0.00089
Se35 0.01357 -0.00290 0.00942
Se36 0.00023 0.00013 0.00120
Pb1 0.00067 0.00038 -0.00249
Pb2 0.00183 -0.00342 -0.00478
Pb3 0.00066 0.00012 -0.00006
Pb4 -0.00019 0.00026 0.00154

Se16 moved by 0.00052 0.00151 0.01492
Si1 0.00221 0.00516 0.00350
Si2 0.01817 -0.03664 0.04527
Si3 -0.00126 -0.00005 -0.00006
Si4 0.01627 0.00607 0.01966
Si5 -0.00137 -0.00071 -0.00022
Si6 0.00057 -0.00028 -0.00213
Si7 -0.00014 -0.00179 0.00171
Si8 -0.00036 0.00264 0.00016
Si9 -0.00048 -0.00190 0.00036
Si10 0.00048 0.00075 -0.00055
Si11 -0.00042 0.00028 0.00084
Si12 0.00088 -0.00032 -0.00099
Ti1 0.00113 0.00102 -0.00218
Ti2 -0.00096 -0.00043 -0.00395
Ti3 -0.00007 0.00042 0.00135
Ti4 -0.00151 -0.00138 -0.00131
Se1 -0.00002 0.00194 -0.00041
Se2 0.00182 -0.00039 0.00199
Se3 -0.00090 0.00113 0.00053
Se4 0.00010 -0.00364 -0.00227
Se5 -0.00058 0.00097 0.00079
Se6 -0.00117 -0.00144 -0.00096
Se7 0.00011 -0.01049 0.00786
Se8 0.00064 -0.00307 -0.00008
Se9 0.00040 0.00301 0.00623
Se10 0.00009 0.00146 0.00048
Se11 0.00019 0.00063 0.00196
Se12 0.00430 0.00058 0.00102
Se13 0.00017 -0.00001 -0.00016
Se14 0.00056 -0.00027 0.00129
Se15 -0.00220 0.00238 -0.00005
Se16 -0.04568 0.04737 -0.08985
Se17 0.00004 0.00201 -0.00093
Se18 -0.00286 -0.00290 -0.00227
Se19 -0.00094 0.00067 -0.00086
Se20 0.00122 -0.00249 0.00167
Se21 -0.00120 -0.00062 -0.00075
Se22 -0.00035 -0.00187 -0.00070
Se23 0.00028 -0.00022 -0.00072
Se24 -0.00075 -0.00066 -0.00075
Se25 -0.00016 0.00232 0.00013
Se26 0.00042 0.00006 0.00009
Se27 0.00028 -0.00087 0.00077
Se28 0.00068 0.00249 0.00053
Se29 -0.00048 -0.00196 0.00094
Se30 -0.00002 -0.00149 0.00044
Se31 0.00055 -0.00258 0.00142
Se32 0.00107 -0.00026 0.00091
Se33 -0.00018 0.00015 -0.00056
Se34 -0.00012 0.00061 0.00063
Se35 0.01138 -0.00400 0.00375
Se36 0.00037 0.00058 0.00117
Pb1 0.00043 0.00027 -0.00254
Pb2 -0.00095 -0.00229 0.00733
Pb3 0.00068 0.00035 -0.00092
Pb4 -0.00036 -0.00029 0.00138

Se16 moved by -0.00052 -0.00151 -0.01492
Si1 -0.00091 -0.00982 -0.00305
Si2 -0.01894 0.04106 -0.04735
Si3 0.00071 -0.00105 0.00278
Si4 -0.01646 -0.00318 -0.02028
Si5 -0.00024 0.00116 0.00105
Si6 0.00044 0.00074 0.00193
Si7 -0.00019 -0.00091 -0.00026
Si8 -0.00092 0.00197 -0.00069
Si9 0.00064 -0.00111 0.00015
Si10 0.00008 0.00034 -0.00219
Si11 -0.00059 -0.00074 -0.00062
Si12 0.00071 -0.00013 0.00021
Ti1 0.00131 0.00183 0.00235
Ti2 0.00023 0.00116 0.00015
Ti3 0.00079 -0.00113 0.00246
Ti4 -0.00093 -0.00145 0.00113
Se1 -0.00145 0.00128 -0.00142
Se2 0.00024 -0.00187 0.00062
Se3 0.00028 0.00055 -0.00207
Se4 0.00034 -0.00094 0.00125
Se5 -0.00028 0.00055 -0.00115
Se6 0.00031 0.00015 -0.00204
Se7 0.00037 0.01446 -0.00736
Se8 -0.00056 0.00184 -0.00180
Se9 0.00160 -0.00129 -0.00370
Se10 -0.00023 0.00109 -0.00217
Se11 -0.00043 -0.00046 0.00039
Se12 -0.00548 -0.00484 -0.00141
Se13 -0.00037 -0.00024 -0.00061
Se14 0.00018 -0.00091 -0.00030
Se15 0.00010 -0.00142 -0.00116
Se16 0.04638 -0.04804 0.09179
Se17 0.00018 0.00226 -0.00001
Se18 0.00437 0.00427 0.00365
Se19 -0.00112 0.00160 -0.00176
Se20 0.00025 -0.00075 0.00016
Se21 -0.00082 -0.00103 -0.00165
Se22 -0.00014 -0.00188 -0.00001
Se23 -0.00003 0.00005 -0.00164
Se24 -0.00092 -0.00067 -0.00073
Se25 -0.00028 0.00224 0.00095
Se26 0.00015 -0.00108 -0.00160
Se27 0.00035 -0.00080 0.00077
Se28 0.00054 0.00179 -0.00018
Se29 0.00133 0.00042 -0.00057
Se30 0.00015 -0.00106 0.00125
Se31 -0.00077 -0.00169 -0.00049
Se32 0.00100 -0.00068 0.00029
Se33 -0.00055 0.00103 -0.00043
Se34 0.00003 0.00065 0.00125
Se35 -0.01101 0.00421 -0.00297
Se36 0.00049 0.00071 0.00183
Pb1 0.00020 0.00009 0.00067
Pb2 -0.00069 0.00097 -0.00718
Pb3 0.00082 0.00079 0.00125
Pb4 -0.00027 -0.00007 0.00049

Se17 moved by 0.01500 0.00002 0.00002
Si1 0.00026 -0.00266 -0.00019
Si2 0.00005 0.00108 -0.00118
Si3 -0.00033 -0.00070 0.00069
Si4 0.00007 0.00166 -0.00047
Si5 -0.00046 0.00090 0.00174
Si6 0.00060 0.00033 -0.00071
Si7 0.00035 0.00015 -0.00010
Si8 0.00120 0.00816 -0.00363
Si9 -0.00017 -0.00133 -0.00066
Si10 0.01967 -0.01842 0.01578
Si11 -0.00172 0.00034 0.00291
Si12 0.00091 -0.00036 -0.00111
Ti1 0.00115 0.00227 0.00018
Ti2 -0.00088 0.00045 -0.00320
Ti3 0.00041 -0.00128 0.00074
Ti4 -0.00172 -0.00172 -0.00060
Se1 -0.00051 0.00139 -0.00063
Se2 0.00079 -0.00245 0.00191
Se3 -0.00045 0.00103 -0.00047
Se4 0.00048 -0.00288 -0.00095
Se5 -0.00042 0.00054 0.00021
Se6 -0.00052 -0.00074 -0.00138
Se7 0.00043 0.00184 0.00019
Se8 0.00014 -0.00065 -0.00065
Se9 0.00101 0.00057 0.00089
Se10 -0.00011 0.00147 -0.00035
Se11 0.00104 0.00066 -0.00068
Se12 -0.00025 -0.00182 0.00005
Se13 0.00021 -0.00039 0.00010
Se14 0.00042 -0.00053 0.00066
Se15 -0.00112 -0.00012 -0.00092
Se16 -0.00025 0.00063 0.00066
Se17 -0.07383 0.01197 -0.05272
Se18 0.00086 0.00068 0.00064
Se19 -0.00091 0.00147 -0.00129
Se20 0.00096 -0.00139 0.00120
Se21 -0.00120 -0.00076 -0.00084
Se22 -0.00064 -0.00342 0.00052
Se23 0.00013 0.00013 -0.00089
Se24 -0.00114 -0.00082 -0.00027
Se25 -0.00044 0.00088 0.00147
Se26 0.00040 -0.00109 -0.00002
Se27 -0.00004 0.00366 -0.00013
Se28 0.00060 0.00227 0.00070
Se29 0.00041 -0.00062 -0.00033
Se30 -0.00188 -0.00228 0.00017
Se31 0.00010 -0.00212 0.00088
Se32 0.00107 -0.00034 0.00086
Se33 -0.00097 0.00230 0.00049
Se34 0.01559 -0.01172 0.01324
Se35 -0.00016 0.00040 0.00018
Se36 0.00246 0.00039 0.00128
Pb1 0.00034 -0.00006 -0.00162
Pb2 -0.00062 -0.00041 0.00058
Pb3 0.00077 0.00071 -0.00064
Pb4 0.03784 0.01276 0.02775

Se17 moved by -0.01500 -0.00002 -0.00002
Si1 0.00102 -0.00193 0.00070
Si2 0.00027 0.00159 -0.00027
Si3 -0.00024 -0.00040 0.00204
Si4 -0.00024 0.00135 -0.00004
Si5 -0.00114 -0.00045 -0.00095
Si6 0.00041 0.00013 0.00049
Si7 -0.00070 -0.00283 0.00156
Si8 -0.00240 -0.00353 0.00312
Si9 0.00034 -0.00167 0.00117
Si10 -0.01882 0.01955 -0.01857
Si11 0.00069 -0.00083 -0.00259
Si12 0.00069 -0.00009 0.00033
Ti1 0.00129 0.00059 -0.00001
Ti2 0.00013 0.00029 -0.00063
Ti3 0.00032 0.00055 0.00308
Ti4 -0.00071 -0.00112 0.00043
Se1 -0.00095 0.00183 -0.00119
Se2 0.00127 0.00013 0.00074
Se3 -0.00017 0.00065 -0.00107
Se4 -0.00004 -0.00167 -0.00013
Se5 -0.00044 0.00098 -0.00057
Se6 -0.00034 -0.00055 -0.00162
Se7 0.00007 0.00193 0.00055
Se8 -0.00005 -0.00060 -0.00122
Se9 0.00101 0.00107 0.00151
Se10 -0.00003 0.00108 -0.00133
Se11 -0.00125 -0.00053 0.00305
Se12 -0.00097 -0.00248 -0.00039
Se13 -0.00041 0.00013 -0.00086
Se14 0.00032 -0.00065 0.00033
Se15 -0.00095 0.00105 -0.00028
Se16 -0.00032 0.00037 0.00082
Se17 0.07207 -0.00851 0.05060
Se18 0.00081 0.00065 0.00085
Se19 -0.00116 0.00081 -0.00132
Se20 0.00050 -0.00184 0.00062
Se21 -0.00082 -0.00089 -0.00156
Se22 0.00014 -0.00032 -0.00125
Se23 0.00011 -0.00029 -0.00147
Se24 -0.00053 -0.00052 -0.00121
Se25 0.00000 0.00369 -0.00041
Se26 0.00017 0.00010 -0.00146
Se27 0.00066 -0.00535 0.00166
Se28 0.00061 0.00201 -0.00036
Se29 0.00045 -0.00090 0.00068
Se30 0.00204 -0.00038 0.00152
Se31 -0.00031 -0.00216 0.00006
Se32 0.00101 -0.00060 0.00034
Se33 0.00016 -0.00107 -0.00151
Se34 -0.01581 0.01319 -0.01164
Se35 0.00036 -0.00016 0.00059
Se36 -0.00169 0.00079 0.00185
Pb1 0.00029 0.00041 -0.00026
Pb2 -0.00088 -0.00071 -0.00091
Pb3 0.00074 0.00043 0.00097
Pb4 -0.03659 -0.01231 -0.02454

Se17 moved by 0.00063 0.01499 0.00001
Si1 0.00109 -0.00090 -0.00051
Si2 -0.00044 0.00013 -0.00004
Si3 -0.00027 -0.00030 0.00124
Si4 0.00011 0.00073 0.00002
Si5 -0.00051 -0.00013 0.00001
Si6 0.00029 0.00024 -0.00003
Si7 -0.00004 -0.00228 0.00148
Si8 -0.00332 0.00084 -0.00017
Si9 0.00000 -0.00191 0.00109
Si10 -0.02625 0.12058 -0.07794
Si11 0.00323 -0.00079 -0.00720
Si12 0.00058 -0.00039 0.00003
Ti1 0.00169 0.00064 0.00010
Ti2 -0.00035 0.00088 -0.00149
Ti3 -0.00117 -0.00091 0.00266
Ti4 -0.00074 -0.00166 -0.00004
Se1 -0.00081 0.00188 -0.00118
Se2 0.00001 -0.00102 0.00125
Se3 -0.00010 0.00054 -0.00123
Se4 -0.00033 -0.00162 0.00062
Se5 -0.00046 0.00093 -0.00054
Se6 -0.00065 -0.00067 -0.00145
Se7 0.00002 0.00267 0.00151
Se8 -0.00001 -0.00087 -0.00069
Se9 0.00122 0.00152 0.00119
Se10 0.00002 0.00111 -0.00098
Se11 0.00160 0.00131 -0.00144
Se12 -0.00014 -0.00065 0.00084
Se13 -0.00027 0.00023 -0.00075
Se14 0.00034 -0.00080 0.00047
Se15 -0.00132 0.00096 -0.00034
Se16 -0.00024 0.00095 0.00057
Se17 0.00839 -0.15257 0.07569
Se18 0.00099 0.00092 0.00074
Se19 -0.00087 0.00103 -0.00109
Se20 0.00060 -0.00155 0.00055
Se21 -0.00085 -0.00063 -0.00128
Se22 -0.00019 -0.00201 -0.00078
Se23 0.00026 0.00012 -0.00114
Se24 -0.00058 -0.00046 -0.00115
Se25 0.00023 0.00273 0.00052
Se26 0.00024 -0.00020 -0.00119
Se27 -0.00169 -0.00496 0.00041
Se28 0.00071 0.00226 -0.00011
Se29 0.00032 -0.00090 0.00120
Se30 -0.00250 0.01242 0.00002
Se31 -0.00008 -0.00231 0.00046
Se32 0.00098 -0.00032 0.00061
Se33 0.00140 0.00259 0.00593
Se34 -0.00161 0.00131 -0.00203
Se35 -0.00010 0.00145 -0.00021
Se36 0.00104 0.00222 -0.00254
Pb1 0.00036 0.00071 -0.00093
Pb2 -0.00114 -0.00166 -0.00060
Pb3 0.00075 0.00010 0.00061
Pb4 0.02056 0.01846 0.00923

Se17 moved by -0.00063 -0.01499 -0.00001
Si1 0.00019 -0.00373 0.00103
Si2 0.00078 0.00256 -0.00143
Si3 -0.00028 -0.00080 0.00151
Si4 -0.00029 0.00227 -0.00053
Si5 -0.00109 0.00057 0.00076
Si6 0.00072 0.00022 -0.00017
Si7 -0.00029 -0.00041 -0.00002
Si8 0.00201 0.00382 -0.00036
Si9 0.00017 -0.00109 -0.00057
Si10 0.02490 -0.11460 0.07019
Si11 -0.00421 0.00041 0.00732
Si12 0.00101 -0.00005 -0.00080
Ti1 0.00074 0.00221 0.00010
Ti2 -0.00037 -0.00017 -0.00233
Ti3 0.00191 0.00023 0.00117
Ti4 -0.00167 -0.00116 -0.00013
Se1 -0.00065 0.00134 -0.00065
Se2 0.00206 -0.00126 0.00138
Se3 -0.00053 0.00115 -0.00030
Se4 0.00079 -0.00293 -0.00173
Se5 -0.00040 0.00060 0.00018
Se6 -0.00021 -0.00063 -0.00156
Se7 0.00048 0.00107 -0.00080
Se8 0.00010 -0.00037 -0.00119
Se9 0.00080 0.00011 0.00122
Se10 -0.00016 0.00143 -0.00072
Se11 -0.00187 -0.00115 0.00385
Se12 -0.00110 -0.00366 -0.00120
Se13 0.00007 -0.00048 -0.00002
Se14 0.00040 -0.00038 0.00052
Se15 -0.00075 -0.00002 -0.00086
Se16 -0.00034 0.00005 0.00092
Se17 -0.00634 0.15195 -0.07157
Se18 0.00067 0.00041 0.00074
Se19 -0.00120 0.00124 -0.00153
Se20 0.00086 -0.00169 0.00127
Se21 -0.00116 -0.00103 -0.00113
Se22 -0.00031 -0.00175 0.00005
Se23 -0.00002 -0.00029 -0.00122
Se24 -0.00109 -0.00087 -0.00033
Se25 -0.00067 0.00181 0.00056
Se26 0.00032 -0.00080 -0.00030
Se27 0.00231 0.00322 0.00114
Se28 0.00051 0.00201 0.00044
Se29 0.00054 -0.00065 -0.00082
Se30 0.00259 -0.01454 0.00163
Se31 -0.00014 -0.00196 0.00046
Se32 0.00109 -0.00063 0.00059
Se33 -0.00215 -0.00147 -0.00686
Se34 0.00149 -0.00015 0.00390
Se35 0.00030 -0.00122 0.00098
Se36 -0.00019 -0.00094 0.00549
Pb1 0.00026 -0.00036 -0.00093
Pb2 -0.00037 0.00053 0.00025
Pb3 0.00075 0.00104 -0.00027
Pb4 -0.02098 -0.01898 -0.00728

Se17 moved by 0.00052 0.00151 0.01492
Si1 0.00030 -0.00196 -0.00003
Si2 -0.00055 0.00036 -0.00014
Si3 -0.00059 -0.00069 0.00030
Si4 0.00008 0.00177 0.00057
Si5 -0.00091 0.00011 0.00137
Si6 0.00058 0.00028 -0.00100
Si7 0.00015 0.00142 -0.00016
Si8 0.00674 0.00823 -0.00147
Si9 -0.00018 -0.00130 -0.00151
Si10 0.01962 -0.05598 0.05785
Si11 -0.00181 -0.00246 0.00412
Si12 0.00094 -0.00083 -0.00194
Ti1 0.00098 0.00155 -0.00040
Ti2 -0.00060 0.00010 -0.00260
Ti3 -0.00205 -0.00373 0.00086
Ti4 -0.00213 -0.00190 -0.00119
Se1 -0.00053 0.00155 -0.00049
Se2 0.00152 -0.00131 0.00206
Se3 -0.00057 0.00093 -0.00042
Se4 -0.00022 -0.00037 0.00169
Se5 -0.00046 0.00058 0.00030
Se6 -0.00052 -0.00084 -0.00127
Se7 0.00030 0.00264 0.00104
Se8 0.00022 -0.00078 -0.00051
Se9 0.00115 0.00049 0.00127
Se10 -0.00006 0.00156 -0.00017
Se11 -0.00128 -0.00256 0.00369
Se12 -0.00004 -0.00196 -0.00054
Se13 0.00038 -0.00056 0.00051
Se14 0.00045 -0.00050 0.00075
Se15 -0.00086 -0.00008 -0.00093
Se16 -0.00045 0.00088 0.00023
Se17 -0.05276 0.06110 -0.10313
Se18 0.00105 0.00083 0.00035
Se19 -0.00054 0.00133 -0.00090
Se20 0.00153 -0.00046 0.00152
Se21 -0.00129 -0.00051 -0.00038
Se22 -0.00102 -0.00387 0.00025
Se23 0.00029 0.00068 -0.00059
Se24 -0.00121 -0.00130 0.00029
Se25 -0.00148 0.00028 0.00104
Se26 0.00047 -0.00131 0.00027
Se27 0.00068 0.00277 -0.00046
Se28 0.00054 0.00264 0.00129
Se29 0.00072 -0.00060 -0.00057
Se30 0.00049 -0.00181 -0.00368
Se31 0.00031 -0.00217 0.00113
Se32 0.00110 -0.00009 0.00116
Se33 0.00229 0.00979 0.00711
Se34 0.00448 -0.00844 0.00554
Se35 -0.00035 0.00018 -0.00011
Se36 -0.00078 -0.00949 0.01055
Pb1 0.00032 0.00027 -0.00225
Pb2 -0.00063 -0.00054 0.00107
Pb3 0.00070 0.00040 -0.00120
Pb4 0.02549 0.00572 0.01987

Se17 moved by -0.00052 -0.00151 -0.01492
Si1 0.00099 -0.00264 0.00054
Si2 0.00089 0.00231 -0.00133
Si3 0.00004 -0.00040 0.00243
Si4 -0.00025 0.00124 -0.00109
Si5 -0.00069 0.00033 -0.00060
Si6 0.00042 0.00018 0.00079
Si7 -0.00048 -0.00411 0.00163
Si8 -0.00810 -0.00360 0.00093
Si9 0.00035 -0.00172 0.00202
Si10 -0.01977 0.05960 -0.06143
Si11 0.00078 0.00203 -0.00387
Si12 0.00065 0.00038 0.00117
Ti1 0.00146 0.00126 0.00057
Ti2 -0.00012 0.00062 -0.00119
Ti3 0.00273 0.00296 0.00295
Ti4 -0.00031 -0.00092 0.00102
Se1 -0.00094 0.00169 -0.00134
Se2 0.00057 -0.00095 0.00059
Se3 -0.00006 0.00075 -0.00113
Se4 0.00069 -0.00426 -0.00284
Se5 -0.00041 0.00095 -0.00066
Se6 -0.00034 -0.00045 -0.00173
Se7 0.00020 0.00112 -0.00032
Se8 -0.00013 -0.00048 -0.00136
Se9 0.00087 0.00115 0.00113
Se10 -0.00007 0.00098 -0.00152
Se11 0.00100 0.00270 -0.00130
Se12 -0.00117 -0.00232 0.00021
Se13 -0.00058 0.00032 -0.00128
Se14 0.00029 -0.00069 0.00024
Se15 -0.00121 0.00102 -0.00026
Se16 -0.00011 0.00012 0.00125
Se17 0.05297 -0.05981 0.10284
Se18 0.00063 0.00050 0.00114
Se19 -0.00153 0.00093 -0.00171
Se20 -0.00006 -0.00274 0.00032
Se21 -0.00073 -0.00113 -0.00201
Se22 0.00053 0.00013 -0.00097
Se23 -0.00004 -0.00083 -0.00178
Se24 -0.00046 -0.00003 -0.00177
Se25 0.00105 0.00427 0.00005
Se26 0.00010 0.00032 -0.00175
Se27 -0.00004 -0.00444 0.00199
Se28 0.00068 0.00164 -0.00095
Se29 0.00015 -0.00093 0.00093
Se30 -0.00035 -0.00080 0.00539
Se31 -0.00052 -0.00210 -0.00020
Se32 0.00097 -0.00085 0.00003
Se33 -0.00300 -0.00840 -0.00791
Se34 -0.00468 0.00978 -0.00366
Se35 0.00055 0.00007 0.00088
Se36 0.00165 0.01095 -0.00772
Pb1 0.00031 0.00009 0.00038
Pb2 -0.00087 -0.00059 -0.00141
Pb3 0.00080 0.00073 0.00154
Pb4 -0.02529 -0.00589 -0.01785

Se18 moved by 0.01500 0.00002 0.00002
Si1 0.00015 -0.00302 0.00291
Si2 0.12133 0.04346 0.02252
Si3 0.00036 -0.00095 0.00215
Si4 0.01412 0.00000 -0.01871
Si5 -0.00286 -0.00032 0.00151
Si6 0.00034 0.00060 0.00099
Si7 -0.00085 -0.00187 0.00051
Si8 -0.00075 0.00183 -0.00016
Si9 0.00040 -0.00111 -0.00073
Si10 0.00007 0.00035 -0.00158
Si11 -0.00049 -0.00042 -0.00005
Si12 0.00086 -0.00017 -0.00044
Ti1 0.00181 0.00175 0.00067
Ti2 -0.00048 0.00067 -0.00095
Ti3 0.00061 -0.00051 0.00209
Ti4 -0.00126 -0.00147 0.00010
Se1 -0.00097 0.00154 -0.00115
Se2 0.00083 -0.00131 0.00120
Se3 0.00001 0.00062 -0.00125
Se4 0.00540 0.00291 -0.00092
Se5 -0.00044 0.00057 -0.00057
Se6 -0.00055 -0.00105 -0.00187
Se7 0.01043 0.00309 0.00114
Se8 -0.00004 -0.00005 -0.00181
Se9 0.00110 0.00100 0.00118
Se10 0.00023 0.00106 -0.00178
Se11 0.00023 -0.00018 -0.00004
Se12 0.00107 -0.00065 -0.00365
Se13 -0.00023 -0.00052 -0.00054
Se14 0.00031 -0.00078 -0.00007
Se15 -0.00103 0.00018 -0.00135
Se16 0.02964 0.00770 -0.00453
Se17 0.00013 0.00230 -0.00027
Se18 -0.18164 -0.05439 0.00319
Se19 -0.00104 0.00132 -0.00148
Se20 0.00071 -0.00157 0.00092
Se21 -0.00101 -0.00084 -0.00124
Se22 -0.00023 -0.00166 -0.00035
Se23 0.00006 -0.00003 -0.00120
Se24 -0.00141 -0.00009 -0.00006
Se25 -0.00012 0.00246 0.00055
Se26 0.00025 -0.00055 -0.00065
Se27 0.00033 -0.00077 0.00076
Se28 0.00055 0.00203 0.00036
Se29 0.00047 -0.00049 -0.00007
Se30 0.00014 -0.00118 0.00101
Se31 -0.00042 -0.00187 0.00007
Se32 0.00103 -0.00049 0.00058
Se33 -0.00041 0.00075 -0.00044
Se34 0.00008 0.00071 0.00098
Se35 0.00245 0.00103 -0.00117
Se36 0.00051 0.00082 0.00155
Pb1 0.00018 0.00016 -0.00018
Pb2 -0.00043 -0.00106 0.00135
Pb3 0.00083 0.00069 0.00031
Pb4 -0.00037 -0.00018 0.00066

Se18 moved by -0.01500 -0.00002 -0.00002
Si1 0.00107 -0.00158 -0.00235
Si2 -0.11313 -0.03735 -0.02250
Si3 -0.00090 -0.00015 0.00058
Si4 -0.01435 0.00278 0.01899
Si5 0.00125 0.00074 -0.00072
Si6 0.00067 -0.00013 -0.00120
Si7 0.00049 -0.00082 0.00095
Si8 -0.00053 0.00277 -0.00035
Si9 -0.00022 -0.00189 0.00123
Si10 0.00049 0.00074 -0.00115
Si11 -0.00052 -0.00005 0.00025
Si12 0.00073 -0.00028 -0.00033
Ti1 0.00063 0.00108 -0.00050
Ti2 -0.00025 0.00005 -0.00285
Ti3 0.00012 -0.00021 0.00171
Ti4 -0.00117 -0.00136 -0.00028
Se1 -0.00050 0.00169 -0.00068
Se2 0.00124 -0.00096 0.00141
Se3 -0.00064 0.00105 -0.00030
Se4 -0.00486 -0.00734 -0.00016
Se5 -0.00043 0.00096 0.00020
Se6 -0.00029 -0.00028 -0.00112
Se7 -0.00980 0.00076 -0.00069
Se8 0.00013 -0.00119 -0.00009
Se9 0.00092 0.00065 0.00123
Se10 -0.00036 0.00148 0.00009
Se11 -0.00046 0.00035 0.00238
Se12 -0.00221 -0.00360 0.00323
Se13 0.00002 0.00027 -0.00023
Se14 0.00043 -0.00041 0.00106
Se15 -0.00105 0.00076 0.00015
Se16 -0.03011 -0.00677 0.00631
Se17 0.00009 0.00198 -0.00066
Se18 0.17505 0.05233 -0.00392
Se19 -0.00102 0.00095 -0.00114
Se20 0.00076 -0.00166 0.00091
Se21 -0.00101 -0.00080 -0.00116
Se22 -0.00027 -0.00209 -0.00038
Se23 0.00018 -0.00013 -0.00115
Se24 -0.00024 -0.00119 -0.00141
Se25 -0.00031 0.00210 0.00053
Se26 0.00031 -0.00045 -0.00083
Se27 0.00030 -0.00090 0.00078
Se28 0.00067 0.00224 -0.00002
Se29 0.00039 -0.00103 0.00044
Se30 -0.00001 -0.00136 0.00068
Se31 0.00019 -0.00240 0.00085
Se32 0.00105 -0.00045 0.00062
Se33 -0.00033 0.00044 -0.00054
Se34 -0.00017 0.00054 0.00090
Se35 -0.00217 -0.00076 0.00189
Se36 0.00034 0.00048 0.00146
Pb1 0.00044 0.00020 -0.00169
Pb2 -0.00106 -0.00007 -0.00172
Pb3 0.00068 0.00044 0.00004
Pb4 -0.00026 -0.00017 0.00121

Se18 moved by 0.00063 0.01499 0.00001
Si1 0.00013 0.00019 0.00542
Si2 0.04438 0.02796 0.01079
Si3 -0.00039 0.00018 0.00311
Si4 0.00503 0.01426 -0.00879
Si5 0.00058 0.00278 -0.00101
Si6 0.00061 0.00021 -0.00003
Si7 -0.00114 -0.00092 0.00039
Si8 -0.00071 0.00178 -0.00005
Si9 0.00035 -0.00047 -0.00047
Si10 0.00001 0.00004 -0.00167
Si11 -0.00048 -0.00072 -0.00005
Si12 0.00075 -0.00002 -0.00019
Ti1 0.00129 0.00210 0.00042
Ti2 0.00015 0.00042 -0.00196
Ti3 0.00078 -0.00086 0.00230
Ti4 -0.00110 -0.00132 0.00063
Se1 -0.00081 0.00151 -0.00092
Se2 0.00087 -0.00134 0.00115
Se3 -0.00031 0.00087 -0.00085
Se4 0.00964 0.00346 -0.00185
Se5 -0.00042 0.00066 -0.00028
Se6 -0.00075 0.00252 -0.00437
Se7 0.00224 -0.00019 -0.00138
Se8 0.00030 -0.00063 -0.00179
Se9 0.00057 0.00027 0.00123
Se10 -0.00022 0.00122 -0.00140
Se11 -0.00055 0.00006 0.00247
Se12 -0.00353 -0.00450 0.00770
Se13 -0.00024 -0.00071 -0.00060
Se14 0.00042 -0.00068 0.00068
Se15 -0.00075 -0.00086 -0.00060
Se16 0.00079 -0.00215 -0.00275
Se17 0.00012 0.00240 -0.00031
Se18 -0.06024 -0.05440 0.00198
Se19 -0.00115 0.00138 -0.00165
Se20 0.00059 -0.00128 0.00070
Se21 -0.00095 -0.00097 -0.00143
Se22 -0.00030 -0.00182 -0.00036
Se23 0.00000 -0.00002 -0.00145
Se24 -0.00032 0.00336 0.00019
Se25 0.00011 0.00264 0.00063
Se26 0.00018 -0.00064 -0.00071
Se27 0.00038 -0.00059 0.00073
Se28 0.00054 0.00184 0.00010
Se29 0.00022 -0.00030 -0.00048
Se30 0.00021 -0.00107 0.00116
Se31 -0.00027 -0.00191 -0.00021
Se32 0.00102 -0.00071 0.00046
Se33 -0.00048 0.00091 -0.00045
Se34 0.00013 0.00070 0.00093
Se35 0.00084 0.00321 -0.00999
Se36 0.00050 0.00082 0.00159
Pb1 0.00026 0.00016 -0.00028
Pb2 0.00046 0.00092 0.00243
Pb3 0.00097 0.00079 0.00052
Pb4 -0.00032 -0.00055 0.00060

Se18 moved by -0.00063 -0.01499 -0.00001
Si1 0.00112 -0.00483 -0.00490
Si2 -0.04331 -0.02567 -0.01233
Si3 -0.00017 -0.00128 -0.00038
Si4 -0.00505 -0.01109 0.00757
Si5 -0.00219 -0.00233 0.00184
Si6 0.00040 0.00026 -0.00017
Si7 0.00080 -0.00180 0.00107
Si8 -0.00057 0.00282 -0.00048
Si9 -0.00017 -0.00255 0.00096
Si10 0.00055 0.00105 -0.00107
Si11 -0.00053 0.00025 0.00026
Si12 0.00085 -0.00043 -0.00059
Ti1 0.00114 0.00074 -0.00024
Ti2 -0.00087 0.00030 -0.00184
Ti3 -0.00005 0.00013 0.00150
Ti4 -0.00133 -0.00152 -0.00080
Se1 -0.00066 0.00172 -0.00091
Se2 0.00119 -0.00093 0.00146
Se3 -0.00031 0.00081 -0.00070
Se4 -0.00902 -0.00785 0.00081
Se5 -0.00044 0.00086 -0.00009
Se6 -0.00012 -0.00368 0.00132
Se7 -0.00164 0.00405 0.00210
Se8 -0.00020 -0.00061 -0.00010
Se9 0.00145 0.00137 0.00117
Se10 0.00008 0.00132 -0.00031
Se11 0.00030 0.00011 -0.00011
Se12 0.00233 0.00021 -0.00806
Se13 0.00005 0.00047 -0.00014
Se14 0.00032 -0.00050 0.00030
Se15 -0.00133 0.00180 -0.00060
Se16 -0.00153 0.00313 0.00430
Se17 0.00009 0.00187 -0.00062
Se18 0.06098 0.05585 0.00014
Se19 -0.00091 0.00089 -0.00096
Se20 0.00087 -0.00194 0.00113
Se21 -0.00106 -0.00068 -0.00097
Se22 -0.00019 -0.00193 -0.00036
Se23 0.00024 -0.00015 -0.00091
Se24 -0.00135 -0.00484 -0.00170
Se25 -0.00056 0.00191 0.00046
Se26 0.00039 -0.00036 -0.00076
Se27 0.00025 -0.00108 0.00081
Se28 0.00068 0.00244 0.00024
Se29 0.00064 -0.00123 0.00085
Se30 -0.00008 -0.00147 0.00054
Se31 0.00005 -0.00236 0.00113
Se32 0.00106 -0.00023 0.00074
Se33 -0.00026 0.00027 -0.00054
Se34 -0.00022 0.00055 0.00095
Se35 -0.00067 -0.00299 0.01085
Se36 0.00035 0.00048 0.00142
Pb1 0.00037 0.00020 -0.00158
Pb2 -0.00196 -0.00205 -0.00278
Pb3 0.00053 0.00035 -0.00018
Pb4 -0.00031 0.00019 0.00127

Se18 moved by 0.00052 0.00151 0.01492
Si1 -0.00050 0.00363 0.00365
Si2 0.04485 0.01934 0.02749
Si3 -0.00038 0.00000 -0.00054
Si4 -0.03106 -0.00679 0.12776
Si5 0.00163 0.00391 -0.00384
Si6 0.00059 -0.00023 -0.00200
Si7 -0.00107 -0.00137 0.00112
Si8 -0.00063 0.00229 0.00028
Si9 0.00012 -0.00175 -0.00049
Si10 0.00053 0.00061 -0.00051
Si11 -0.00054 0.00008 0.00027
Si12 0.00083 -0.00030 -0.00080
Ti1 0.00024 0.00090 -0.00148
Ti2 -0.00016 -0.00010 -0.00394
Ti3 -0.00001 -0.00008 0.00137
Ti4 -0.00140 -0.00142 -0.00083
Se1 -0.00021 0.00170 -0.00043
Se2 0.00157 -0.00073 0.00170
Se3 -0.00097 0.00124 0.00020
Se4 0.00183 -0.00209 -0.00297
Se5 -0.00041 0.00097 0.00059
Se6 -0.00078 -0.00327 -0.00111
Se7 -0.00985 -0.00636 0.00513
Se8 0.00033 -0.00145 -0.00036
Se9 0.00031 0.00092 0.00183
Se10 -0.00022 0.00135 0.00104
Se11 -0.00089 0.00023 0.00389
Se12 -0.00638 -0.00216 0.01587
Se13 0.00013 0.00003 0.00097
Se14 0.00055 -0.00028 0.00151
Se15 -0.00060 0.00022 0.00035
Se16 0.00844 0.00181 -0.00315
Se17 0.00001 0.00217 -0.00083
Se18 -0.00526 -0.00502 -0.18048
Se19 -0.00091 0.00090 -0.00095
Se20 0.00090 -0.00188 0.00116
Se21 -0.00111 -0.00071 -0.00091
Se22 -0.00014 -0.00193 -0.00050
Se23 0.00022 -0.00014 -0.00085
Se24 -0.00013 0.00068 -0.00053
Se25 0.00008 0.00263 0.00025
Se26 0.00028 -0.00068 -0.00073
Se27 0.00030 -0.00089 0.00087
Se28 0.00060 0.00221 0.00037
Se29 0.00071 -0.00099 0.00072
Se30 -0.00003 -0.00132 0.00050
Se31 0.00034 -0.00254 0.00145
Se32 0.00108 -0.00034 0.00088
Se33 -0.00034 0.00048 -0.00050
Se34 -0.00014 0.00071 0.00057
Se35 -0.00081 -0.00414 0.00698
Se36 0.00044 0.00072 0.00116
Pb1 0.00039 0.00012 -0.00213
Pb2 -0.00274 -0.00089 0.00023
Pb3 0.00065 0.00043 -0.00054
Pb4 -0.00026 -0.00042 0.00125

Se18 moved by -0.00052 -0.00151 -0.01492
Si1 0.00182 -0.00823 -0.00321
Si2 -0.04459 -0.01677 -0.02945
Si3 -0.00018 -0.00110 0.00325
Si4 0.02782 0.00859 -0.12156
Si5 -0.00318 -0.00338 0.00458
Si6 0.00041 0.00070 0.00178
Si7 0.00074 -0.00132 0.00035
Si8 -0.00065 0.00232 -0.00080
Si9 0.00005 -0.00127 0.00102
Si10 0.00003 0.00049 -0.00222
Si11 -0.00047 -0.00054 -0.00007
Si12 0.00076 -0.00015 0.00002
Ti1 0.00218 0.00193 0.00165
Ti2 -0.00055 0.00082 0.00011
Ti3 0.00073 -0.00064 0.00243
Ti4 -0.00103 -0.00141 0.00065
Se1 -0.00125 0.00153 -0.00139
Se2 0.00050 -0.00154 0.00092
Se3 0.00034 0.00044 -0.00174
Se4 -0.00147 -0.00252 0.00188
Se5 -0.00045 0.00055 -0.00095
Se6 -0.00008 0.00197 -0.00186
Se7 0.01043 0.01015 -0.00445
Se8 -0.00025 0.00020 -0.00150
Se9 0.00170 0.00072 0.00057
Se10 0.00008 0.00120 -0.00274
Se11 0.00064 -0.00005 -0.00148
Se12 0.00502 -0.00200 -0.01575
Se13 -0.00033 -0.00028 -0.00179
Se14 0.00019 -0.00090 -0.00052
Se15 -0.00147 0.00070 -0.00154
Se16 -0.00907 -0.00086 0.00463
Se17 0.00021 0.00210 -0.00010
Se18 0.01030 0.00762 0.17530
Se19 -0.00116 0.00137 -0.00166
Se20 0.00057 -0.00134 0.00066
Se21 -0.00091 -0.00093 -0.00149
Se22 -0.00035 -0.00183 -0.00022
Se23 0.00003 -0.00002 -0.00151
Se24 -0.00154 -0.00200 -0.00095
Se25 -0.00052 0.00192 0.00084
Se26 0.00028 -0.00032 -0.00075
Se27 0.00033 -0.00078 0.00068
Se28 0.00062 0.00207 -0.00003
Se29 0.00015 -0.00054 -0.00035
Se30 0.00016 -0.00122 0.00119
Se31 -0.00055 -0.00174 -0.00051
Se32 0.00100 -0.00060 0.00032
Se33 -0.00039 0.00071 -0.00048
Se34 0.00005 0.00054 0.00131
Se35 0.00094 0.00431 -0.00609
Se36 0.00041 0.00057 0.00185
Pb1 0.00024 0.00023 0.00024
Pb2 0.00122 -0.00022 -0.00057
Pb3 0.00085 0.00070 0.00088
Pb4 -0.00037 0.00006 0.00063

Pb1 moved by 0.01500 0.00002 0.00002
Si1 -0.00567 0.00136 -0.00093
Si2 0.00079 0.00238 -0.00031
Si3 0.00978 -0.00870 0.00992
Si4 -0.00039 0.00143 -0.00027
Si5 -0.00139 -0.00031 0.00036
Si6 0.01268 -0.00325 0.00274
Si7 0.00012 -0.00101 0.00074
Si8 -0.00095 0.00197 0.00010
Si9 -0.00027 -0.00157 0.00046
Si10 0.00045 0.00064 -0.00137
Si11 -0.00012 -0.00035 -0.00005
Si12 -0.00025 -0.00167 -0.00169
Ti1 0.00222 0.00117 0.00092
Ti2 -0.00864 -0.00477 0.00333
Ti3 -0.00280 0.00103 0.00235
Ti4 0.00257 0.00084 0.00150
Se1 -0.00126 0.00177 -0.00254
Se2 0.00098 -0.00139 0.00098
Se3 -0.00086 -0.00239 -0.00446
Se4 0.00047 -0.00385 0.00053
Se5 -0.00071 0.00278 -0.00076
Se6 0.00004 0.00060 -0.00417
Se7 0.00025 0.00149 0.00021
Se8 0.00090 -0.00414 -0.00004
Se9 0.00122 0.00095 0.00086
Se10 -0.00177 0.00407 -0.00210
Se11 0.00021 0.00090 0.00064
Se12 -0.00043 -0.00193 0.00007
Se13 -0.00004 -0.00021 -0.00048
Se14 0.01316 -0.00470 -0.00970
Se15 -0.00113 0.00055 -0.00057
Se16 -0.00020 0.00014 0.00089
Se17 0.00013 0.00219 -0.00047
Se18 0.00070 0.00062 0.00083
Se19 0.00097 0.00087 -0.00291
Se20 0.00048 -0.00243 0.00048
Se21 -0.00085 -0.00084 -0.00104
Se22 -0.00020 -0.00202 -0.00068
Se23 0.00002 -0.00042 -0.00122
Se24 -0.00089 -0.00067 -0.00068
Se25 -0.00043 0.00249 0.00067
Se26 0.00024 -0.00062 -0.00077
Se27 0.00026 -0.00087 0.00114
Se28 0.00096 0.00271 0.00027
Se29 0.00061 -0.00102 0.00011
Se30 -0.00001 -0.00120 0.00085
Se31 0.03817 0.01759 0.02346
Se32 0.00065 0.00034 0.00055
Se33 -0.00029 0.00093 -0.00055
Se34 -0.00005 0.00065 0.00083
Se35 0.00017 0.00012 0.00040
Se36 0.00056 0.00063 0.00164
Pb1 -0.05944 -0.00272 -0.02080
Pb2 -0.00064 -0.00045 -0.00032
Pb3 0.00048 0.00063 0.00016
Pb4 -0.00056 -0.00034 0.00091

Pb1 moved by -0.01500 -0.00002 -0.00002
Si1 0.00693 -0.00601 0.00145
Si2 -0.00045 0.00030 -0.00114
Si3 -0.01020 0.00747 -0.00700
Si4 0.00023 0.00158 -0.00023
Si5 -0.00021 0.00077 0.00043
Si6 -0.01156 0.00362 -0.00308
Si7 -0.00045 -0.00167 0.00072
Si8 -0.00033 0.00263 -0.00061
Si9 0.00043 -0.00144 0.00005
Si10 0.00011 0.00045 -0.00136
Si11 -0.00089 -0.00011 0.00027
Si12 0.00186 0.00123 0.00093
Ti1 0.00023 0.00167 -0.00073
Ti2 0.00789 0.00555 -0.00706
Ti3 0.00357 -0.00176 0.00148
Ti4 -0.00504 -0.00370 -0.00171
Se1 -0.00022 0.00144 0.00070
Se2 0.00109 -0.00089 0.00163
Se3 0.00013 0.00412 0.00286
Se4 -0.00003 -0.00069 -0.00162
Se5 -0.00019 -0.00126 0.00041
Se6 -0.00088 -0.00184 0.00110
Se7 0.00025 0.00227 0.00051
Se8 -0.00084 0.00289 -0.00185
Se9 0.00080 0.00070 0.00152
Se10 0.00162 -0.00146 0.00042
Se11 -0.00046 -0.00074 0.00170
Se12 -0.00079 -0.00236 -0.00042
Se13 -0.00015 -0.00004 -0.00028
Se14 -0.01172 0.00293 0.01023
Se15 -0.00094 0.00038 -0.00063
Se16 -0.00037 0.00086 0.00059
Se17 0.00009 0.00209 -0.00046
Se18 0.00097 0.00071 0.00065
Se19 -0.00303 0.00146 0.00025
Se20 0.00098 -0.00080 0.00136
Se21 -0.00118 -0.00081 -0.00135
Se22 -0.00030 -0.00174 -0.00006
Se23 0.00021 0.00028 -0.00116
Se24 -0.00078 -0.00066 -0.00080
Se25 -0.00001 0.00206 0.00041
Se26 0.00033 -0.00038 -0.00070
Se27 0.00036 -0.00081 0.00041
Se28 0.00026 0.00157 0.00007
Se29 0.00026 -0.00051 0.00025
Se30 0.00015 -0.00134 0.00084
Se31 -0.03625 -0.02096 -0.02118
Se32 0.00144 -0.00129 0.00065
Se33 -0.00045 0.00025 -0.00044
Se34 -0.00005 0.00060 0.00104
Se35 0.00003 0.00013 0.00036
Se36 0.00030 0.00067 0.00136
Pb1 0.05716 0.00278 0.01808
Pb2 -0.00086 -0.00068 -0.00001
Pb3 0.00102 0.00051 0.00017
Pb4 -0.00007 -0.00003 0.00097

Pb1 moved by 0.00063 0.01499 0.00001
Si1 -0.00044 -0.00385 -0.00066
Si2 0.00033 0.00100 -0.00124
Si3 -0.00086 -0.01479 0.00356
Si4 0.00000 0.00267 0.00000
Si5 -0.00130 0.00126 0.00158
Si6 0.01041 0.00378 -0.00255
Si7 -0.00018 -0.00093 0.00093
Si8 -0.00098 0.00185 0.00028
Si9 0.00025 0.00073 0.00090
Si10 0.00049 -0.00054 -0.00128
Si11 0.00056 -0.00070 -0.00096
Si12 0.00005 0.00269 0.00102
Ti1 0.00298 0.00359 0.00303
Ti2 -0.00167 0.00595 0.00837
Ti3 -0.00591 0.00093 -0.00408
Ti4 -0.00071 0.00670 -0.00051
Se1 -0.00264 -0.00083 -0.00226
Se2 -0.00088 -0.00246 -0.00091
Se3 -0.00043 0.02953 -0.00604
Se4 0.00033 -0.00178 -0.00062
Se5 -0.00355 -0.00163 -0.00180
Se6 -0.00068 0.00139 -0.00246
Se7 0.00022 0.00265 0.00066
Se8 -0.00204 0.00261 -0.00141
Se9 0.00115 -0.00045 -0.00057
Se10 -0.00050 0.00479 0.00206
Se11 -0.00001 -0.00049 -0.00056
Se12 -0.00055 -0.00299 -0.00087
Se13 0.00014 -0.00100 -0.00049
Se14 -0.00845 0.00311 0.00656
Se15 -0.00102 -0.00074 -0.00138
Se16 -0.00038 0.00028 0.00087
Se17 -0.00013 0.00268 -0.00042
Se18 0.00080 0.00064 0.00069
Se19 0.00244 -0.00328 -0.00267
Se20 0.00236 -0.00321 0.00250
Se21 -0.00147 -0.00345 -0.00190
Se22 -0.00018 -0.00191 -0.00056
Se23 0.00008 -0.00010 -0.00129
Se24 -0.00084 -0.00103 -0.00095
Se25 -0.00010 0.00231 0.00046
Se26 0.00013 -0.00094 -0.00081
Se27 0.00050 0.00051 0.00319
Se28 0.00059 0.00070 -0.00079
Se29 0.00055 -0.00130 0.00227
Se30 -0.00007 -0.00057 0.00131
Se31 0.01410 0.01681 0.00504
Se32 0.00131 -0.00291 0.00003
Se33 -0.00026 0.00166 -0.00023
Se34 0.00006 0.00101 0.00070
Se35 0.00030 -0.00035 0.00025
Se36 0.00049 0.00086 0.00152
Pb1 -0.00489 -0.05440 -0.00839
Pb2 -0.00046 0.00218 -0.00042
Pb3 0.00144 0.00521 -0.00035
Pb4 -0.00048 -0.00345 0.00169

Pb1 moved by -0.00063 -0.01499 -0.00001
Si1 0.00168 -0.00066 0.00116
Si2 0.00002 0.00173 -0.00022
Si3 0.00031 0.01390 -0.00083
Si4 -0.00017 0.00035 -0.00053
Si5 -0.00029 -0.00081 -0.00082
Si6 -0.00955 -0.00332 0.00232
Si7 -0.00016 -0.00178 0.00053
Si8 -0.00031 0.00276 -0.00081
Si9 -0.00008 -0.00374 -0.00038
Si10 0.00007 0.00164 -0.00147
Si11 -0.00156 0.00023 0.00116
Si12 0.00151 -0.00311 -0.00178
Ti1 -0.00056 -0.00079 -0.00287
Ti2 0.00102 -0.00523 -0.01223
Ti3 0.00659 -0.00164 0.00788
Ti4 -0.00170 -0.00948 0.00032
Se1 0.00117 0.00404 0.00043
Se2 0.00296 0.00021 0.00354
Se3 -0.00055 -0.02961 0.00450
Se4 0.00010 -0.00282 -0.00044
Se5 0.00271 0.00315 0.00146
Se6 -0.00018 -0.00272 -0.00055
Se7 0.00028 0.00108 0.00007
Se8 0.00214 -0.00399 -0.00047
Se9 0.00086 0.00210 0.00297
Se10 0.00037 -0.00231 -0.00379
Se11 -0.00024 0.00064 0.00292
Se12 -0.00066 -0.00129 0.00054
Se13 -0.00035 0.00076 -0.00028
Se14 0.00948 -0.00444 -0.00574
Se15 -0.00105 0.00168 0.00019
Se16 -0.00018 0.00070 0.00063
Se17 0.00035 0.00159 -0.00050
Se18 0.00086 0.00068 0.00080
Se19 -0.00437 0.00563 -0.00013
Se20 -0.00089 -0.00001 -0.00067
Se21 -0.00055 0.00178 -0.00049
Se22 -0.00031 -0.00184 -0.00016
Se23 0.00010 0.00001 -0.00110
Se24 -0.00083 -0.00029 -0.00054
Se25 -0.00033 0.00225 0.00062
Se26 0.00044 -0.00006 -0.00068
Se27 0.00012 -0.00219 -0.00162
Se28 0.00062 0.00356 0.00112
Se29 0.00031 -0.00022 -0.00190
Se30 0.00021 -0.00197 0.00040
Se31 -0.01398 -0.02119 -0.00395
Se32 0.00076 0.00197 0.00116
Se33 -0.00048 -0.00047 -0.00075
Se34 -0.00015 0.00024 0.00119
Se35 -0.00009 0.00059 0.00053
Se36 0.00036 0.00043 0.00149
Pb1 0.00527 0.05656 0.00682
Pb2 -0.00105 -0.00331 0.00007
Pb3 0.00008 -0.00406 0.00070
Pb4 -0.00015 0.00308 0.00017

Pb1 moved by 0.00052 0.00151 0.01492
Si1 0.00497 -0.01258 0.00587
Si2 -0.00109 -0.00267 0.00063
Si3 -0.00537 -0.01003 0.00232
Si4 0.00059 0.00114 0.00216
Si5 -0.00120 0.00069 0.00250
Si6 0.00114 0.00521 -0.01382
Si7 0.00000 0.00035 0.00076
Si8 -0.00032 0.00213 0.00106
Si9 -0.00006 -0.00087 0.00015
Si10 0.00043 0.00063 0.00083
Si11 -0.00080 -0.00071 0.00222
Si12 0.00068 -0.00056 -0.00344
Ti1 0.00260 0.00330 0.00163
Ti2 0.00186 0.00718 -0.00037
Ti3 0.00496 -0.00318 0.00468
Ti4 -0.00376 -0.00652 -0.00268
Se1 -0.00109 0.00064 -0.00066
Se2 0.00027 -0.00330 0.00091
Se3 0.00023 0.00208 0.00075
Se4 0.00105 0.00189 -0.00299
Se5 -0.00069 -0.00176 0.00122
Se6 0.00116 0.00206 -0.00172
Se7 0.00057 0.00469 -0.00132
Se8 -0.00097 0.00468 0.00806
Se9 0.00152 0.00034 0.00010
Se10 -0.00026 0.00600 0.00487
Se11 -0.00023 -0.00032 0.00087
Se12 -0.00058 -0.00252 -0.00171
Se13 0.00052 -0.00067 0.00028
Se14 -0.00751 0.00017 0.01549
Se15 -0.00114 0.00004 -0.00145
Se16 -0.00061 0.00204 -0.00100
Se17 -0.00059 0.00222 -0.00176
Se18 0.00158 0.00128 -0.00054
Se19 -0.00464 0.00172 0.00465
Se20 0.00034 -0.00012 0.00051
Se21 -0.00166 -0.00056 0.00027
Se22 -0.00022 -0.00264 -0.00094
Se23 0.00101 -0.00057 0.00032
Se24 -0.00111 -0.00103 -0.00041
Se25 -0.00013 0.00228 0.00053
Se26 0.00034 -0.00115 -0.00024
Se27 0.00050 -0.00101 -0.00009
Se28 0.00047 0.00252 0.00089
Se29 0.00034 -0.00025 -0.00063
Se30 0.00015 -0.00177 -0.00069
Se31 0.02878 0.00760 0.01891
Se32 0.00155 0.00048 0.00184
Se33 -0.00083 0.00077 -0.00113
Se34 -0.00032 0.00097 -0.00018
Se35 -0.00072 0.00076 -0.00093
Se36 0.00054 0.00087 0.00042
Pb1 -0.02192 -0.01227 -0.05029
Pb2 -0.00069 -0.00066 0.00205
Pb3 0.00073 0.00075 -0.00202
Pb4 -0.00037 0.00024 0.00327

Pb1 moved by -0.00052 -0.00151 -0.01492
Si1 -0.00367 0.00790 -0.00526
Si2 0.00141 0.00534 -0.00207
Si3 0.00475 0.00887 0.00038
Si4 -0.00075 0.00188 -0.00265
Si5 -0.00040 -0.00023 -0.00170
Si6 -0.00007 -0.00474 0.01355
Si7 -0.00034 -0.00302 0.00070
Si8 -0.00096 0.00247 -0.00157
Si9 0.00022 -0.00213 0.00036
Si10 0.00013 0.00046 -0.00355
Si11 -0.00022 0.00026 -0.00200
Si12 0.00092 0.00010 0.00265
Ti1 -0.00016 -0.00047 -0.00143
Ti2 -0.00254 -0.00643 -0.00337
Ti3 -0.00422 0.00248 -0.00086
Ti4 0.00134 0.00368 0.00251
Se1 -0.00039 0.00257 -0.00118
Se2 0.00179 0.00105 0.00170
Se3 -0.00089 -0.00033 -0.00228
Se4 -0.00060 -0.00643 0.00191
Se5 -0.00020 0.00328 -0.00159
Se6 -0.00199 -0.00333 -0.00128
Se7 -0.00007 -0.00090 0.00201
Se8 0.00095 -0.00600 -0.00931
Se9 0.00050 0.00131 0.00229
Se10 0.00013 -0.00341 -0.00651
Se11 -0.00001 0.00047 0.00147
Se12 -0.00064 -0.00176 0.00135
Se13 -0.00071 0.00042 -0.00105
Se14 0.00874 -0.00175 -0.01481
Se15 -0.00093 0.00089 0.00024
Se16 0.00004 -0.00103 0.00246
Se17 0.00081 0.00205 0.00082
Se18 0.00009 0.00005 0.00201
Se19 0.00275 0.00084 -0.00758
Se20 0.00112 -0.00311 0.00131
Se21 -0.00036 -0.00109 -0.00266
Se22 -0.00028 -0.00113 0.00021
Se23 -0.00080 0.00042 -0.00267
Se24 -0.00056 -0.00030 -0.00107
Se25 -0.00030 0.00226 0.00055
Se26 0.00023 0.00015 -0.00123
Se27 0.00013 -0.00067 0.00162
Se28 0.00074 0.00175 -0.00055
Se29 0.00052 -0.00128 0.00098
Se30 -0.00001 -0.00077 0.00238
Se31 -0.02824 -0.01165 -0.01782
Se32 0.00052 -0.00142 -0.00064
Se33 0.00009 0.00041 0.00014
Se34 0.00023 0.00028 0.00205
Se35 0.00092 -0.00051 0.00169
Se36 0.00032 0.00043 0.00257
Pb1 0.02119 0.01253 0.04819
Pb2 -0.00081 -0.00046 -0.00238
Pb3 0.00077 0.00039 0.00234
Pb4 -0.00026 -0.00060 -0.00139

Pb2 moved by 0.01500 0.00002 0.00002
Si1 0.00112 -0.00142 0.00076
Si2 -0.00564 0.00442 -0.00126
Si3 -0.00051 -0.00057 0.00146
Si4 0.00751 -0.00736 0.00691
Si5 0.01218 -0.00412 0.00203
Si6 -0.00017 -0.00025 0.00001
Si7 0.00012 -0.00131 0.00105
Si8 -0.00099 0.00253 -0.00016
Si9 -0.00018 -0.00177 0.00064
Si10 0.00062 0.00130 -0.00128
Si11 0.00124 0.00234 0.00197
Si12 0.00048 -0.00027 -0.00007
Ti1 -0.00755 -0.00324 0.00682
Ti2 0.00099 -0.00007 -0.00097
Ti3 -0.00480 -0.00313 0.00016
Ti4 0.00293 -0.00354 -0.00087
Se1 -0.00111 0.00149 -0.00148
Se2 0.00014 -0.00168 -0.00065
Se3 -0.00013 0.00094 -0.00132
Se4 0.00025 -0.00250 -0.00069
Se5 -0.00018 0.00163 -0.00068
Se6 -0.00053 -0.00068 -0.00150
Se7 0.00044 0.00042 0.00124
Se8 0.00011 -0.00094 -0.00088
Se9 -0.00018 -0.00245 -0.00391
Se10 0.00011 0.00138 -0.00073
Se11 -0.00123 0.00208 0.00090
Se12 -0.00240 0.00096 -0.00097
Se13 -0.00014 -0.00001 -0.00052
Se14 0.00038 -0.00061 0.00048
Se15 0.01239 -0.00301 -0.01083
Se16 0.00066 -0.00207 0.00083
Se17 0.00024 0.00175 -0.00030
Se18 0.00114 0.00184 -0.00136
Se19 -0.00065 0.00171 -0.00072
Se20 -0.00062 0.00248 -0.00069
Se21 -0.00104 -0.00061 -0.00131
Se22 0.00005 -0.00216 -0.00036
Se23 0.00016 0.00017 -0.00098
Se24 -0.00076 -0.00045 -0.00087
Se25 -0.00018 0.00229 0.00051
Se26 0.00030 -0.00041 -0.00082
Se27 -0.00029 -0.00077 0.00060
Se28 0.00068 0.00216 0.00005
Se29 0.00153 0.00124 -0.00132
Se30 -0.00037 -0.00158 0.00063
Se31 -0.00009 -0.00214 0.00041
Se32 0.00088 -0.00054 0.00051
Se33 0.00071 -0.00065 -0.00038
Se34 -0.00006 0.00051 0.00097
Se35 0.03279 0.01332 0.02080
Se36 0.00039 0.00039 0.00135
Pb1 0.00042 0.00047 -0.00091
Pb2 -0.05151 0.00157 -0.01342
Pb3 0.00090 0.00042 0.00023
Pb4 -0.00058 0.00051 0.00086

Pb2 moved by -0.01500 -0.00002 -0.00002
Si1 0.00016 -0.00318 -0.00025
Si2 0.00601 -0.00171 -0.00019
Si3 -0.00005 -0.00053 0.00126
Si4 -0.00783 0.01054 -0.00759
Si5 -0.01384 0.00465 -0.00108
Si6 0.00117 0.00071 -0.00023
Si7 -0.00047 -0.00138 0.00041
Si8 -0.00029 0.00207 -0.00036
Si9 0.00035 -0.00123 -0.00014
Si10 -0.00007 -0.00022 -0.00146
Si11 -0.00226 -0.00281 -0.00174
Si12 0.00111 -0.00017 -0.00070
Ti1 0.00996 0.00597 -0.00673
Ti2 -0.00173 0.00079 -0.00286
Ti3 0.00551 0.00240 0.00363
Ti4 -0.00533 0.00069 0.00070
Se1 -0.00035 0.00174 -0.00034
Se2 0.00195 -0.00056 0.00328
Se3 -0.00050 0.00074 -0.00022
Se4 0.00018 -0.00205 -0.00039
Se5 -0.00069 -0.00009 0.00033
Se6 -0.00033 -0.00061 -0.00151
Se7 0.00005 0.00333 -0.00052
Se8 -0.00002 -0.00031 -0.00100
Se9 0.00230 0.00403 0.00635
Se10 -0.00024 0.00117 -0.00095
Se11 0.00101 -0.00190 0.00144
Se12 0.00120 -0.00530 0.00061
Se13 -0.00006 -0.00024 -0.00025
Se14 0.00036 -0.00057 0.00051
Se15 -0.01509 0.00452 0.01016
Se16 -0.00119 0.00308 0.00063
Se17 -0.00002 0.00253 -0.00063
Se18 0.00051 -0.00057 0.00290
Se19 -0.00142 0.00058 -0.00190
Se20 0.00207 -0.00565 0.00247
Se21 -0.00098 -0.00104 -0.00109
Se22 -0.00055 -0.00160 -0.00036
Se23 0.00008 -0.00033 -0.00139
Se24 -0.00091 -0.00089 -0.00061
Se25 -0.00026 0.00226 0.00057
Se26 0.00026 -0.00059 -0.00066
Se27 0.00092 -0.00089 0.00095
Se28 0.00053 0.00212 0.00030
Se29 -0.00071 -0.00284 0.00174
Se30 0.00051 -0.00096 0.00106
Se31 -0.00012 -0.00213 0.00052
Se32 0.00119 -0.00040 0.00069
Se33 -0.00144 0.00184 -0.00061
Se34 -0.00003 0.00075 0.00091
Se35 -0.03471 -0.01370 -0.02134
Se36 0.00046 0.00091 0.00166
Pb1 0.00020 -0.00013 -0.00096
Pb2 0.05285 -0.00266 0.01385
Pb3 0.00060 0.00073 0.00011
Pb4 -0.00005 -0.00088 0.00102

Pb2 moved by 0.00063 0.01499 0.00001
Si1 0.00089 -0.00211 -0.00017
Si2 -0.00114 0.00141 -0.00191
Si3 -0.00037 0.00048 0.00137
Si4 -0.00082 -0.01101 0.00036
Si5 0.00828 0.00269 -0.00081
Si6 0.00011 0.00083 0.00054
Si7 -0.00029 -0.00199 0.00164
Si8 -0.00057 0.00305 -0.00008
Si9 -0.00002 -0.00256 0.00053
Si10 0.00017 0.00363 -0.00092
Si11 -0.00012 0.00476 0.00393
Si12 0.00154 -0.00107 -0.00094
Ti1 -0.00015 0.00600 0.01035
Ti2 0.00085 0.00289 0.00114
Ti3 -0.00448 0.00331 -0.00149
Ti4 -0.00013 -0.00334 -0.00636
Se1 -0.00298 0.00011 -0.00271
Se2 -0.00106 -0.00426 0.00063
Se3 -0.00011 -0.00058 -0.00221
Se4 0.00017 -0.00187 -0.00018
Se5 0.00013 0.00049 -0.00203
Se6 -0.00052 -0.00075 -0.00146
Se7 0.00024 0.00173 0.00046
Se8 -0.00007 -0.00094 -0.00077
Se9 0.00266 0.03062 -0.00044
Se10 0.00004 0.00049 -0.00137
Se11 -0.00219 -0.00090 -0.00123
Se12 -0.00071 0.00048 0.00260
Se13 -0.00038 0.00039 -0.00047
Se14 0.00033 -0.00154 -0.00023
Se15 -0.01146 0.00629 0.00686
Se16 -0.00166 0.00332 -0.00114
Se17 0.00027 0.00102 -0.00032
Se18 0.00035 0.00224 0.00019
Se19 -0.00023 -0.00018 0.00055
Se20 0.00063 -0.00171 -0.00025
Se21 -0.00143 0.00043 0.00068
Se22 -0.00021 -0.00191 -0.00065
Se23 0.00103 -0.00014 0.00045
Se24 -0.00071 -0.00044 -0.00091
Se25 -0.00019 0.00214 0.00018
Se26 0.00034 -0.00006 -0.00101
Se27 -0.00020 -0.00334 0.00074
Se28 0.00045 0.00274 0.00040
Se29 0.00255 0.00022 -0.00089
Se30 0.00017 -0.00310 -0.00008
Se31 0.00003 -0.00261 0.00033
Se32 0.00097 0.00057 0.00120
Se33 0.00147 -0.00226 -0.00049
Se34 -0.00032 -0.00001 0.00086
Se35 0.00827 0.01520 0.00316
Se36 0.00050 0.00013 0.00123
Pb1 0.00043 0.00292 -0.00131
Pb2 -0.00070 -0.05458 -0.00896
Pb3 0.00061 -0.00179 0.00079
Pb4 -0.00028 0.00447 0.00064

Pb2 moved by -0.00063 -0.01499 -0.00001
Si1 0.00038 -0.00253 0.00069
Si2 0.00151 0.00119 0.00047
Si3 -0.00018 -0.00158 0.00138
Si4 0.00065 0.01381 -0.00089
Si5 -0.00977 -0.00223 0.00161
Si6 0.00089 -0.00037 -0.00073
Si7 -0.00004 -0.00069 -0.00018
Si8 -0.00071 0.00157 -0.00045
Si9 0.00018 -0.00044 0.00000
Si10 0.00038 -0.00257 -0.00184
Si11 -0.00089 -0.00528 -0.00375
Si12 0.00005 0.00062 0.00018
Ti1 0.00253 -0.00318 -0.01017
Ti2 -0.00158 -0.00214 -0.00495
Ti3 0.00525 -0.00406 0.00535
Ti4 -0.00232 0.00053 0.00626
Se1 0.00151 0.00310 0.00087
Se2 0.00314 0.00203 0.00200
Se3 -0.00052 0.00225 0.00066
Se4 0.00027 -0.00266 -0.00090
Se5 -0.00098 0.00105 0.00166
Se6 -0.00033 -0.00053 -0.00156
Se7 0.00026 0.00207 0.00024
Se8 0.00016 -0.00030 -0.00112
Se9 -0.00020 -0.02726 0.00308
Se10 -0.00017 0.00205 -0.00033
Se11 0.00192 0.00106 0.00357
Se12 -0.00051 -0.00471 -0.00289
Se13 0.00017 -0.00064 -0.00031
Se14 0.00040 0.00036 0.00121
Se15 0.00913 -0.00524 -0.00784
Se16 0.00108 -0.00222 0.00259
Se17 -0.00005 0.00326 -0.00060
Se18 0.00132 -0.00088 0.00130
Se19 -0.00184 0.00246 -0.00317
Se20 0.00084 -0.00152 0.00210
Se21 -0.00058 -0.00209 -0.00310
Se22 -0.00028 -0.00185 -0.00007
Se23 -0.00079 -0.00002 -0.00282
Se24 -0.00096 -0.00089 -0.00057
Se25 -0.00024 0.00241 0.00090
Se26 0.00022 -0.00094 -0.00047
Se27 0.00082 0.00168 0.00081
Se28 0.00076 0.00153 -0.00007
Se29 -0.00185 -0.00192 0.00140
Se30 -0.00003 0.00059 0.00179
Se31 -0.00026 -0.00166 0.00059
Se32 0.00110 -0.00151 -0.00001
Se33 -0.00222 0.00345 -0.00050
Se34 0.00023 0.00126 0.00103
Se35 -0.00821 -0.01481 -0.00245
Se36 0.00035 0.00116 0.00179
Pb1 0.00020 -0.00258 -0.00055
Pb2 -0.00075 0.05171 0.00800
Pb3 0.00090 0.00294 -0.00044
Pb4 -0.00036 -0.00485 0.00123

Pb2 moved by 0.00052 0.00151 0.01492
Si1 -0.00059 -0.00627 0.00167
Si2 0.00413 -0.00865 0.00407
Si3 0.00040 -0.00069 0.00364
Si4 -0.00498 -0.00979 0.00040
Si5 0.00026 0.00634 -0.01351
Si6 0.00017 0.00093 0.00209
Si7 -0.00009 -0.00154 0.00212
Si8 -0.00031 0.00452 -0.00058
Si9 0.00053 -0.00133 0.00237
Si10 0.00011 0.00130 -0.00205
Si11 -0.00067 -0.00229 -0.00523
Si12 0.00055 -0.00045 0.00145
Ti1 0.00425 0.00816 0.00288
Ti2 0.00086 0.00223 0.00012
Ti3 0.00014 -0.00429 0.00179
Ti4 0.00118 -0.00258 0.00281
Se1 -0.00187 0.00003 -0.00136
Se2 0.00029 -0.00231 0.00148
Se3 0.00033 0.00036 -0.00195
Se4 0.00082 0.00050 -0.00231
Se5 -0.00052 0.00035 -0.00093
Se6 0.00026 -0.00007 -0.00274
Se7 0.00120 0.00591 -0.00219
Se8 -0.00030 0.00086 -0.00274
Se9 0.00155 0.00439 0.00252
Se10 -0.00002 0.00067 -0.00237
Se11 -0.00015 -0.00283 0.00182
Se12 -0.00104 0.00206 0.00612
Se13 -0.00084 0.00008 -0.00167
Se14 0.00012 -0.00100 -0.00043
Se15 -0.01201 0.00240 0.01786
Se16 -0.00120 0.00533 0.00714
Se17 0.00087 0.00156 0.00081
Se18 0.00230 0.00338 0.00071
Se19 -0.00106 0.00268 -0.00195
Se20 -0.00002 0.00060 0.00150
Se21 -0.00053 -0.00107 -0.00233
Se22 -0.00028 -0.00211 -0.00066
Se23 -0.00041 0.00023 -0.00191
Se24 -0.00069 -0.00029 -0.00151
Se25 -0.00031 0.00145 0.00003
Se26 -0.00005 -0.00021 -0.00186
Se27 0.00017 -0.00026 0.00182
Se28 0.00066 0.00171 -0.00139
Se29 -0.00208 -0.00412 0.00649
Se30 -0.00009 -0.00063 0.00148
Se31 -0.00089 -0.00171 -0.00093
Se32 0.00090 -0.00076 -0.00006
Se33 -0.00083 0.00255 0.00050
Se34 0.00012 -0.00035 0.00180
Se35 0.02405 0.00766 0.01691
Se36 0.00009 0.00026 0.00204
Pb1 0.00017 0.00022 0.00127
Pb2 -0.01513 -0.01383 -0.04639
Pb3 0.00080 0.00094 0.00257
Pb4 -0.00032 -0.00022 -0.00121

Pb2 moved by -0.00052 -0.00151 -0.01492
Si1 0.00189 0.00169 -0.00117
Si2 -0.00382 0.01142 -0.00560
Si3 -0.00096 -0.00041 -0.00092
Si4 0.00488 0.01284 -0.00087
Si5 -0.00189 -0.00588 0.01435
Si6 0.00083 -0.00047 -0.00232
Si7 -0.00025 -0.00115 -0.00067
Si8 -0.00098 0.00007 0.00006
Si9 -0.00036 -0.00168 -0.00187
Si10 0.00045 -0.00021 -0.00068
Si11 -0.00034 0.00183 0.00547
Si12 0.00105 -0.00001 -0.00223
Ti1 -0.00186 -0.00536 -0.00275
Ti2 -0.00159 -0.00150 -0.00395
Ti3 0.00054 0.00356 0.00199
Ti4 -0.00356 -0.00028 -0.00301
Se1 0.00041 0.00318 -0.00047
Se2 0.00180 0.00006 0.00115
Se3 -0.00097 0.00132 0.00042
Se4 -0.00039 -0.00507 0.00125
Se5 -0.00034 0.00119 0.00058
Se6 -0.00112 -0.00123 -0.00026
Se7 -0.00071 -0.00217 0.00292
Se8 0.00039 -0.00212 0.00088
Se9 0.00050 -0.00280 -0.00016
Se10 -0.00012 0.00188 0.00070
Se11 -0.00008 0.00300 0.00053
Se12 -0.00018 -0.00637 -0.00651
Se13 0.00064 -0.00033 0.00091
Se14 0.00062 -0.00017 0.00142
Se15 0.00930 -0.00097 -0.01853
Se16 0.00070 -0.00421 -0.00613
Se17 -0.00065 0.00272 -0.00175
Se18 -0.00066 -0.00207 0.00077
Se19 -0.00101 -0.00040 -0.00065
Se20 0.00150 -0.00385 0.00040
Se21 -0.00149 -0.00057 -0.00006
Se22 -0.00021 -0.00164 -0.00005
Se23 0.00065 -0.00039 -0.00044
Se24 -0.00098 -0.00104 0.00003
Se25 -0.00012 0.00311 0.00106
Se26 0.00062 -0.00079 0.00039
Se27 0.00046 -0.00142 -0.00027
Se28 0.00055 0.00257 0.00174
Se29 0.00283 0.00243 -0.00601
Se30 0.00023 -0.00191 0.00021
Se31 0.00068 -0.00256 0.00187
Se32 0.00116 -0.00017 0.00126
Se33 0.00010 -0.00138 -0.00149
Se34 -0.00022 0.00160 0.00007
Se35 -0.02458 -0.00754 -0.01636
Se36 0.00077 0.00103 0.00096
Pb1 0.00046 0.00013 -0.00315
Pb2 0.01505 0.01243 0.04608
Pb3 0.00071 0.00020 -0.00225
Pb4 -0.00031 -0.00015 0.00310
```

### The modes' shifts

Each relaxed mode's eigenvector was applied to the two cells' dynamical matrices, which gives its frequency in each to first order and keeps the modes paired. The bulk modulus from the two cells is 0.4435/0.02400 = 18.5 GPa. For the highest mode the slope is (485.38 − 483.01)/0.4435 = 5.35 cm⁻¹ per GPa, and its Grüneisen parameter, the modulus times the slope over the frequency, is 18.5 × 5.35/484.2 = 0.20. An error bar is half the difference between the slopes from squeezing and from stretching, so it holds both the noise and the curvature.

| cm⁻¹ | Symmetry | Squeezed | Stretched | Slope (cm⁻¹ per GPa) | Grüneisen parameter | Kinetic energy and motion |
| --- | --- | --- | --- | --- | --- | --- |
| 13.14 | Ag | 13.41 | 13.02 | 0.87 ± 0.32 | 1.22 | Se 64%, Pb 24% |
| 23.94 | Ag | 24.57 | 23.36 | 2.74 ± 0.06 | 2.11 | Se 53%, Pb 38% |
| 24.63 | Au | 24.82 | 24.51 | 0.70 ± 0.14 | 0.53 | Se 69%, Pb 20% |
| 25.92 | Ag | 26.36 | 25.57 | 1.79 ± 0.19 | 1.28 | Se 51%, Pb 43% |
| 29.12 | Ag | 29.92 | 28.42 | 3.37 ± 0.15 | 2.14 | Se 72%, Pb 15% |
| 31.92 | Au | 32.49 | 31.42 | 2.42 ± 0.08 | 1.40 | Pb 61%, Se 36% |
| 32.18 | Au | 32.71 | 31.69 | 2.31 ± 0.03 | 1.33 | Se 74% |
| 32.70 | Ag | 34.16 | 31.40 | 6.22 ± 0.22 | 3.52 | Se 52%, Pb 40% |
| 34.27 | Ag | 34.70 | 33.90 | 1.79 ± 0.10 | 0.97 | Pb 60%, Se 35% |
| 35.74 | Au | 36.20 | 35.36 | 1.91 ± 0.15 | 0.99 | Pb 49%, Se 47% |
| 37.72 | Au | 38.28 | 37.19 | 2.46 ± 0.03 | 1.20 | Pb 68%, Se 29% |
| 38.85 | Ag | 40.05 | 37.78 | 5.12 ± 0.19 | 2.43 | Se 48%, Pb 45% |
| 40.30 | Au | 40.91 | 39.73 | 2.66 ± 0.03 | 1.22 | Pb 60%, Se 34% |
| 41.21 | Ag | 41.78 | 40.69 | 2.44 ± 0.05 | 1.09 | Pb 56%, Se 37% |
| 43.33 | Ag | 44.25 | 42.45 | 4.07 ± 0.02 | 1.73 | Se 55%, Pb 36% |
| 50.51 | Au | 51.55 | 49.56 | 4.47 ± 0.12 | 1.63 | Se 83% |
| 51.20 | Ag | 52.39 | 50.13 | 5.10 ± 0.13 | 1.84 | Se 83% |
| 54.85 | Au | 55.87 | 53.91 | 4.42 ± 0.08 | 1.49 | Se 68%, Pb 26% |
| 55.96 | Ag | 57.04 | 54.98 | 4.63 ± 0.10 | 1.53 | Se 55%, Pb 41% |
| 57.03 | Ag | 57.79 | 56.34 | 3.26 ± 0.10 | 1.06 | Se 78%, Pb 15% |
| 57.44 | Au | 58.07 | 56.84 | 2.78 ± 0.02 | 0.89 | Se 73%, Pb 20% |
| 57.76 | Au | 58.32 | 57.25 | 2.43 ± 0.05 | 0.78 | Se 59%, Pb 32% |
| 59.67 | Ag | 60.79 | 58.60 | 4.93 ± 0.01 | 1.53 | Se 78% |
| 60.28 | Ag | 61.08 | 59.57 | 3.41 ± 0.13 | 1.04 | Se 79% |
| 60.71 | Au | 61.53 | 59.96 | 3.56 ± 0.10 | 1.08 | Se 87% |
| 60.91 | Au | 61.73 | 60.15 | 3.56 ± 0.08 | 1.08 | Se 77% |
| 62.71 | Ag | 64.01 | 61.56 | 5.53 ± 0.18 | 1.63 | Se 91% |
| 63.21 | Au | 64.29 | 62.22 | 4.65 ± 0.09 | 1.36 | Se 84% |
| 64.18 | Ag | 65.33 | 63.09 | 5.05 ± 0.05 | 1.45 | Se 78% |
| 64.78 | Au | 65.87 | 63.77 | 4.73 ± 0.07 | 1.35 | Se 84% |
| 66.31 | Ag | 67.35 | 65.37 | 4.48 ± 0.14 | 1.25 | Se 81% |
| 69.14 | Au | 70.02 | 68.36 | 3.74 ± 0.14 | 1.00 | Se 71% |
| 70.39 | Ag | 71.94 | 68.93 | 6.78 ± 0.04 | 1.78 | Se 77% |
| 72.83 | Au | 73.86 | 71.90 | 4.42 ± 0.12 | 1.12 | Se 86% |
| 73.90 | Ag | 75.21 | 72.73 | 5.59 ± 0.18 | 1.40 | Se 88% |
| 75.84 | Ag | 76.77 | 74.96 | 4.07 ± 0.04 | 0.99 | Se 79% |
| 76.86 | Au | 77.77 | 76.01 | 3.97 ± 0.05 | 0.96 | Se 75%, Pb 15% |
| 79.60 | Au | 80.34 | 78.92 | 3.20 ± 0.10 | 0.74 | Se 87% |
| 79.87 | Ag | 80.42 | 79.35 | 2.42 ± 0.04 | 0.56 | Se 73% |
| 80.88 | Ag | 81.52 | 80.30 | 2.75 ± 0.10 | 0.63 | Se 91% |
| 82.04 | Au | 82.92 | 81.26 | 3.74 ± 0.13 | 0.84 | Se 80% |
| 86.42 | Ag | 87.05 | 85.85 | 2.69 ± 0.07 | 0.58 | Se 92% |
| 86.60 | Au | 87.28 | 85.98 | 2.94 ± 0.06 | 0.63 | Se 90% |
| 87.11 | Au | 87.86 | 86.45 | 3.16 ± 0.13 | 0.67 | Se 85% |
| 88.30 | Ag | 89.40 | 87.30 | 4.72 ± 0.10 | 0.99 | Se 85% |
| 94.45 | Au | 95.08 | 93.85 | 2.77 ± 0.02 | 0.54 | Se 85% |
| 95.15 | Ag | 96.02 | 94.35 | 3.75 ± 0.06 | 0.73 | Se 89% |
| 96.63 | Ag | 97.38 | 95.94 | 3.23 ± 0.05 | 0.62 | Se 92% |
| 96.75 | Au | 97.43 | 96.14 | 2.91 ± 0.09 | 0.56 | Se 89% |
| 99.11 | Au | 99.62 | 98.61 | 2.28 ± 0.04 | 0.42 | Se 87% |
| 99.49 | Ag | 100.23 | 98.81 | 3.20 ± 0.06 | 0.59 | Se 87% |
| 100.94 | Au | 101.54 | 100.39 | 2.58 ± 0.05 | 0.47 | Se 84% |
| 101.09 | Ag | 101.82 | 100.41 | 3.18 ± 0.04 | 0.58 | Se 83% |
| 105.82 | Au | 106.42 | 105.27 | 2.59 ± 0.05 | 0.45 | Se 85% |
| 107.22 | Ag | 107.78 | 106.73 | 2.36 ± 0.11 | 0.41 | Se 83% |
| 107.91 | Ag | 108.38 | 107.47 | 2.06 ± 0.04 | 0.35 | Se 80% |
| 108.43 | Au | 108.88 | 108.01 | 1.95 ± 0.05 | 0.33 | Se 79% |
| 109.88 | Au | 110.69 | 109.15 | 3.47 ± 0.09 | 0.58 | Se 88% |
| 110.41 | Ag | 111.02 | 109.90 | 2.52 ± 0.15 | 0.42 | Se 83% |
| 111.48 | Ag | 112.28 | 110.73 | 3.49 ± 0.06 | 0.58 | Se 87% |
| 112.52 | Au | 113.05 | 112.02 | 2.33 ± 0.05 | 0.38 | Se 85% |
| 115.77 | Ag | 116.81 | 114.79 | 4.55 ± 0.01 | 0.73 | Se 85% |
| 115.91 | Au | 116.87 | 114.99 | 4.25 ± 0.03 | 0.68 | Se 85% |
| 117.50 | Ag | 117.74 | 117.26 | 1.07 ± 0.01 | 0.17 | Se 78%, Ti 15% |
| 119.05 | Au | 119.36 | 118.74 | 1.38 ± 0.02 | 0.21 | Se 83% |
| 120.22 | Au | 120.66 | 119.80 | 1.95 ± 0.01 | 0.30 | Se 84% |
| 121.50 | Ag | 121.98 | 121.07 | 2.05 ± 0.06 | 0.31 | Se 86% |
| 122.60 | Au | 123.49 | 121.73 | 3.97 ± 0.06 | 0.60 | Se 90% |
| 123.56 | Ag | 124.21 | 122.91 | 2.93 ± 0.08 | 0.44 | Se 93% |
| 128.90 | Ag | 129.35 | 128.48 | 1.95 ± 0.05 | 0.28 | Se 89% |
| 129.12 | Au | 129.47 | 128.80 | 1.52 ± 0.02 | 0.22 | Se 88% |
| 131.30 | Au | 131.64 | 130.98 | 1.49 ± 0.04 | 0.21 | Se 88% |
| 131.54 | Ag | 131.98 | 131.13 | 1.90 ± 0.02 | 0.27 | Se 89% |
| 133.60 | Au | 134.25 | 132.96 | 2.92 ± 0.07 | 0.40 | Se 87% |
| 134.08 | Ag | 134.83 | 133.37 | 3.30 ± 0.01 | 0.46 | Se 89% |
| 135.09 | Au | 135.41 | 134.79 | 1.41 ± 0.03 | 0.19 | Se 88% |
| 135.61 | Ag | 136.14 | 135.11 | 2.31 ± 0.03 | 0.31 | Se 87% |
| 138.06 | Ag | 138.25 | 137.90 | 0.79 ± 0.05 | 0.11 | Se 86% |
| 138.96 | Au | 139.33 | 138.62 | 1.58 ± 0.05 | 0.21 | Se 86% |
| 141.67 | Ag | 141.93 | 141.43 | 1.12 ± 0.02 | 0.15 | Se 84% |
| 142.32 | Au | 142.58 | 142.08 | 1.14 ± 0.03 | 0.15 | Se 85% |
| 144.00 | Ag | 144.31 | 143.68 | 1.43 ± 0.04 | 0.18 | Se 84% |
| 144.61 | Au | 144.94 | 144.30 | 1.45 ± 0.01 | 0.19 | Se 85% |
| 145.47 | Au | 145.87 | 145.08 | 1.79 ± 0.01 | 0.23 | Se 89% |
| 146.63 | Ag | 147.03 | 146.24 | 1.79 ± 0.03 | 0.23 | Se 89% |
| 150.17 | Au | 150.80 | 149.55 | 2.81 ± 0.07 | 0.35 | Se 93% |
| 150.30 | Ag | 151.15 | 149.48 | 3.75 ± 0.04 | 0.46 | Se 93% |
| 155.35 | Ag | 155.65 | 155.05 | 1.36 ± 0.04 | 0.16 | Se 93% |
| 155.45 | Au | 155.77 | 155.13 | 1.45 ± 0.08 | 0.17 | Se 93% |
| 158.59 | Ag | 158.72 | 158.47 | 0.58 ± 0.02 | 0.07 | Se 88% |
| 158.91 | Au | 159.09 | 158.77 | 0.73 ± 0.06 | 0.09 | Se 87% |
| 160.86 | Au | 160.93 | 160.78 | 0.33 ± 0.03 | 0.04 | Se 87% |
| 161.09 | Ag | 161.19 | 161.01 | 0.41 ± 0.04 | 0.05 | Se 88% |
| 166.03 | Ag | 166.03 | 166.04 | -0.01 ± 0.03 | 0.00 | Se 86% |
| 166.11 | Au | 166.13 | 166.10 | 0.06 ± 0.01 | 0.01 | Se 86% |
| 167.79 | Au | 168.09 | 167.50 | 1.33 ± 0.01 | 0.15 | Se 87% |
| 168.18 | Ag | 168.43 | 167.94 | 1.11 ± 0.01 | 0.12 | Se 88% |
| 172.99 | Au | 173.27 | 172.71 | 1.28 ± 0.03 | 0.14 | Se 86% |
| 173.53 | Ag | 173.89 | 173.17 | 1.61 ± 0.03 | 0.17 | Se 86% |
| 175.68 | Ag | 176.15 | 175.20 | 2.13 ± 0.09 | 0.22 | Se 74%, Ti 23% |
| 175.76 | Au | 176.25 | 175.26 | 2.23 ± 0.06 | 0.23 | Se 74%, Ti 23% |
| 177.84 | Au | 177.93 | 177.74 | 0.43 ± 0.04 | 0.04 | Se 87% |
| 178.51 | Ag | 178.77 | 178.27 | 1.13 ± 0.03 | 0.12 | Se 87% |
| 191.85 | Au | 192.57 | 191.10 | 3.31 ± 0.16 | 0.32 | Se 91% |
| 192.42 | Ag | 193.07 | 191.74 | 3.00 ± 0.16 | 0.29 | Se 84% |
| 198.20 | Ag | 197.96 | 198.41 | -1.00 ± 0.07 | -0.09 | Se 75%, Ti 24% |
| 199.24 | Au | 198.87 | 199.57 | -1.57 ± 0.06 | -0.15 | Se 71%, Ti 28% |
| 202.30 | Ag | 202.82 | 201.76 | 2.39 ± 0.11 | 0.22 | Se 94% |
| 202.94 | Au | 203.60 | 202.28 | 2.96 ± 0.08 | 0.27 | Se 93% |
| 205.58 | Au | 205.68 | 205.45 | 0.52 ± 0.11 | 0.05 | Se 76%, Ti 23% |
| 206.96 | Ag | 207.08 | 206.81 | 0.61 ± 0.07 | 0.05 | Se 75%, Ti 24% |
| 216.64 | Au | 217.19 | 216.08 | 2.52 ± 0.10 | 0.21 | Se 94% |
| 217.95 | Ag | 218.64 | 217.27 | 3.08 ± 0.07 | 0.26 | Se 93% |
| 221.10 | Au | 221.32 | 220.83 | 1.09 ± 0.12 | 0.09 | Se 92% |
| 221.27 | Ag | 221.53 | 220.98 | 1.23 ± 0.12 | 0.10 | Se 91% |
| 223.23 | Ag | 223.62 | 222.78 | 1.89 ± 0.17 | 0.16 | Se 73%, Ti 27% |
| 224.23 | Au | 224.55 | 223.85 | 1.59 ± 0.17 | 0.13 | Se 77%, Ti 22% |
| 225.66 | Au | 226.10 | 225.19 | 2.05 ± 0.11 | 0.17 | Se 91% |
| 225.67 | Ag | 225.99 | 225.30 | 1.57 ± 0.14 | 0.13 | Se 88% |
| 229.24 | Ag | 229.18 | 229.28 | -0.21 ± 0.06 | -0.02 | Se 52%, Ti 47% |
| 231.64 | Au | 231.67 | 231.58 | 0.21 ± 0.10 | 0.02 | Ti 56%, Se 43% |
| 237.91 | Ag | 238.33 | 237.47 | 1.94 ± 0.10 | 0.15 | Se 99% |
| 238.18 | Au | 238.53 | 237.80 | 1.64 ± 0.12 | 0.13 | Se 99% |
| 248.73 | Ag | 248.54 | 248.84 | -0.70 ± 0.15 | -0.05 | Ti 69%, Se 30% |
| 249.48 | Au | 249.16 | 249.74 | -1.31 ± 0.09 | -0.10 | Ti 70%, Se 28% |
| 307.61 | Ag | 308.46 | 306.63 | 4.14 ± 0.36 | 0.25 | Ti 80%, Se 18% |
| 308.26 | Au | 308.72 | 307.66 | 2.40 ± 0.37 | 0.14 | Ti 81%, Se 18% |
| 315.62 | Ag | 316.29 | 314.87 | 3.20 ± 0.26 | 0.19 | Ti 70%, Se 26% |
| 317.42 | Au | 318.20 | 316.54 | 3.73 ± 0.34 | 0.22 | Ti 70%, Se 27% |
| 345.34 | Ag | 346.23 | 344.42 | 4.06 ± 0.18 | 0.22 | Si 75%, Se 25%; stretches Si–Se |
| 345.76 | Au | 346.62 | 344.86 | 3.98 ± 0.19 | 0.21 | Si 75%, Se 25%; stretches Si–Se |
| 350.61 | Au | 351.49 | 349.69 | 4.06 ± 0.17 | 0.21 | Si 76%, Se 24%; stretches Si–Se |
| 351.18 | Ag | 352.10 | 350.24 | 4.19 ± 0.16 | 0.22 | Si 75%, Se 24%; stretches Si–Se |
| 361.27 | Ag | 362.20 | 360.29 | 4.30 ± 0.21 | 0.22 | Si 82%, Se 18%; stretches Si–Se |
| 361.57 | Au | 362.50 | 360.59 | 4.31 ± 0.22 | 0.22 | Si 82%, Se 18%; stretches Si–Se |
| 374.86 | Ag | 375.65 | 374.03 | 3.64 ± 0.16 | 0.18 | Si 78%, Se 21%; stretches Si–Se |
| 376.90 | Au | 377.65 | 376.13 | 3.42 ± 0.15 | 0.17 | Si 77%, Se 21%; stretches Si–Se |
| 385.39 | Au | 386.01 | 384.73 | 2.90 ± 0.14 | 0.14 | Si 80%, Se 20%; stretches Si–Se |
| 390.08 | Ag | 390.75 | 389.39 | 3.08 ± 0.15 | 0.15 | Si 80%, Se 19%; stretches Si–Se |
| 396.66 | Au | 397.68 | 395.60 | 4.67 ± 0.19 | 0.22 | Si 80%, Se 18%; stretches Si–Se |
| 397.59 | Ag | 398.74 | 396.40 | 5.27 ± 0.21 | 0.25 | Si 80%, Se 18%; stretches Si–Se |
| 398.18 | Au | 399.69 | 396.61 | 6.95 ± 0.29 | 0.32 | Si 79%, Se 18%; stretches Si–Se |
| 399.55 | Ag | 400.79 | 398.26 | 5.70 ± 0.23 | 0.26 | Si 81%, Se 17%; stretches Si–Se |
| 403.64 | Au | 404.66 | 402.58 | 4.67 ± 0.21 | 0.21 | Si 83%, Se 17%; stretches Si–Se |
| 403.96 | Ag | 405.13 | 402.77 | 5.31 ± 0.19 | 0.24 | Si 82%, Se 17%; stretches Si–Se |
| 404.90 | Au | 405.85 | 403.91 | 4.36 ± 0.19 | 0.20 | Si 83%, Se 16%; stretches Si–Se |
| 406.04 | Ag | 406.80 | 405.26 | 3.48 ± 0.15 | 0.16 | Si 80%, Se 19%; stretches Si–Se |
| 408.11 | Au | 408.76 | 407.39 | 3.08 ± 0.20 | 0.14 | Si 82%, Se 17%; stretches Si–Se |
| 408.11 | Ag | 409.06 | 407.11 | 4.41 ± 0.22 | 0.20 | Si 84%, Se 16%; stretches Si–Se |
| 417.85 | Au | 418.29 | 417.35 | 2.13 ± 0.18 | 0.09 | Si 81%, Se 17%; stretches Si–Se |
| 420.07 | Ag | 420.71 | 419.37 | 3.02 ± 0.19 | 0.13 | Si 82%, Se 17%; stretches Si–Se |
| 425.32 | Au | 425.78 | 424.80 | 2.22 ± 0.19 | 0.10 | Si 84%, Se 16%; stretches Si–Se |
| 428.05 | Ag | 428.52 | 427.52 | 2.25 ± 0.21 | 0.10 | Si 84%, Se 16%; stretches Si–Se |
| 433.20 | Ag | 433.87 | 432.48 | 3.12 ± 0.16 | 0.13 | Si 84%, Se 16%; stretches Si–Se |
| 433.47 | Au | 434.21 | 432.67 | 3.46 ± 0.20 | 0.15 | Si 84%; stretches Si–Se |
| 434.01 | Au | 434.67 | 433.32 | 3.03 ± 0.17 | 0.13 | Si 85%, Se 15%; stretches Si–Se |
| 436.01 | Ag | 436.73 | 435.26 | 3.31 ± 0.18 | 0.14 | Si 85%; stretches Si–Se |
| 472.99 | Au | 473.98 | 471.96 | 4.55 ± 0.22 | 0.18 | Si 83%, Se 17%; stretches Si–Se |
| 474.03 | Ag | 474.69 | 473.27 | 3.19 ± 0.30 | 0.12 | Si 87%; stretches Si–Se |
| 475.16 | Au | 475.97 | 474.24 | 3.89 ± 0.33 | 0.15 | Si 87%; stretches Si–Se |
| 475.71 | Ag | 476.72 | 474.66 | 4.64 ± 0.23 | 0.18 | Si 84%, Se 16%; stretches Si–Se |
| 479.71 | Ag | 480.77 | 478.59 | 4.91 ± 0.27 | 0.19 | Si 83%, Se 17%; stretches Si–Se |
| 481.61 | Au | 482.68 | 480.48 | 4.94 ± 0.27 | 0.19 | Si 82%, Se 18%; stretches Si–Se |
| 483.06 | Ag | 484.20 | 481.85 | 5.31 ± 0.29 | 0.20 | Si 83%, Se 17%; stretches Si–Se |
| 484.22 | Au | 485.38 | 483.01 | 5.35 ± 0.25 | 0.20 | Si 85%, Se 15%; stretches Si–Se |

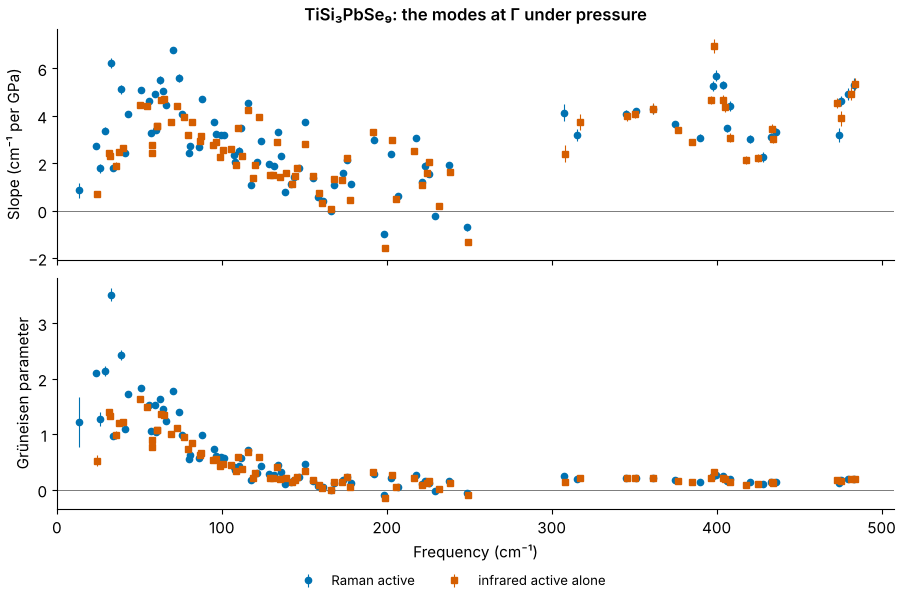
The slope with pressure (top) and the Grüneisen parameter (bottom) of each mode at Γ of polymorph F2 of TiSi3PbSe9. An error bar is half the difference between the slopes from squeezing and from stretching.

The error bars are numerical, and rounded up. They leave out the functional's own error, which is usually the larger, and all effects of temperature.


```
Our DFT code, r²SCAN+rVV10, the stress and forces of a strained cell: 56 atoms (P-1 at rest), 6×3×2 k-points, 500 eV, 15 s (median of 12 runs) on one NVIDIA H100 GPU
Our DFT code, r²SCAN+rVV10, the forces in the squeezed cell: 56 atoms (P-1 at rest), 5×2×2 k-points, 500 eV, 5 s (median of 169 runs) on one NVIDIA H100 GPU
Our DFT code, r²SCAN+rVV10, the forces in the stretched cell: 56 atoms (P-1 at rest), 5×2×2 k-points, 500 eV, 5 s (median of 169 runs) on one NVIDIA H100 GPU
```

## Optical properties of TiSi3PbSe9 in polymorph F2

Values are for ordering F2-1 (P-1) alone. It stands for 100% of this polymorph's weight at 300 K, which includes any orderings that have no DFT of their own.

#### Set-up

The cell has 56 atoms, and these vectors in Å, which fix the axes x, y and z and all fractional coordinates: a₁ = (6.1358, 0.0130, -0.0010); a₂ = (0.5585, 14.6448, -0.0139); a₃ = (0.5617, 1.6803, 16.5720). The ground state is that of r²SCAN+rVV10 in VASP, at 600 eV on a 3×1×1 mesh, with 376 valence electrons.

```
       N       E                     dE             d eps       ncg     rms          rms(c)
DAV:   1    -0.934253783059E+03   -0.93425E+03   -0.12439E+01  1576   0.241E+01    0.905E+00
DAV:   2    -0.934732084662E+03   -0.47830E+00   -0.68899E+00  1584   0.263E+01    0.142E+01
DAV:   3    -0.932156522652E+03    0.25756E+01   -0.72932E+00  1528   0.258E+01    0.469E+00
DAV:   4    -0.932119227382E+03    0.37295E-01   -0.61524E-01  1680   0.379E+00    0.341E+00
DAV:   5    -0.932089373015E+03    0.29854E-01   -0.38376E-01  1672   0.425E+00    0.150E+00
DAV:   6    -0.932065757937E+03    0.23615E-01   -0.14767E-01  1544   0.269E+00    0.411E-01
DAV:   7    -0.932067216160E+03   -0.14582E-02   -0.21001E-02  1704   0.749E-01    0.141E-01
DAV:   8    -0.932067124003E+03    0.92158E-04   -0.25027E-03  1520   0.363E-01    0.716E-02
DAV:   9    -0.932067130951E+03   -0.69478E-05   -0.85127E-04  1624   0.908E-02    0.330E-02
DAV:  10    -0.932067124578E+03    0.63724E-05   -0.16776E-04  1296   0.720E-02
   1 F= -.93206712E+03 E0= -.93206712E+03  d E =-.648480E-69
```

Its density was then held while many empty bands were found on other meshes. ε₂ is the sum of the squared dipoles of all the vertical transitions at each energy, broadened by Gaussians of 0.1 eV, since tetrahedra need too much memory in so large a cell. This treats electrons and holes as independent, so it has no excitons, no local fields and no transitions that need a phonon. These are the optical run's main settings.

```
ENCUT = 600
NBANDS = 595
ISMEAR = 0
SIGMA = 0.1
METAGGA = R2SCAN
LUSE_VDW = True
BPARAM = 11.95
CPARAM = 0.0093
ICHARG = 11
LOPTICS = True
OMEGAMAX = 120
NEDOS = 12001
CSHIFT = 1e-06
```

#### Convergence

Both meshes are moved off Γ by half a step, along each axis that has more than one point. A point that lies right on a light band's edge gives that edge too much weight, and here the edge is at Γ.

On the 4×1×1 mesh VASP's real part begins with the static tensor:

```
  frequency dependent      REAL DIELECTRIC FUNCTION (independent particle, no local field effects) density-density
     E(ev)        X           Y           Z
    0.000000    9.830265    8.373096    8.419126
```

On the 5×2×2 mesh VASP's real part begins with the static tensor:

```
  frequency dependent      REAL DIELECTRIC FUNCTION (independent particle, no local field effects) density-density
     E(ev)        X           Y           Z
    0.000000   10.040776    8.234468    8.388078
```

| Mesh | Distinct points | Bands | Complete to (eV) | Least direct gap (eV) | ε₁(0) along x | Along y | Along z | Mean |
| --- | --- | --- | --- | --- | --- | --- | --- | --- |
| 4×1×1 | 2 | 608 | 22.34 | 1.018 | 9.822 | 8.369 | 8.415 | 8.869 |
| 5×2×2 | 10 | 608 | 22.42 | 0.989 | 10.033 | 8.230 | 8.385 | 8.883 |

A run is complete up to its top band's lowest level, measured from the valence top. VASP rounds the number of bands up to suit its processors, so two meshes can have unlike numbers. The finer mesh is the one used from here on. As a check, the static limit was also summed directly from the dipoles at the mesh's points, as ε = 1 + (8π e²/V) Σ w r²/ΔE, where r² is the squared dipole as a mean over x, y and z, with e² = 14.400 eV Å, V = 1489.15 Å³ and w each point's weight with its spins. That gives 8.883, against 8.888 from VASP. Up to 20 eV, where both runs are complete, this sum is 8.823 on the coarser mesh and 8.837 on the finer. The table shows how this sum and the oscillator strengths build up with the transitions' energy.

| Up to (eV) | ε₁(0) so far | Electrons' worth of strength |
| --- | --- | --- |
| 1 | 1.010 | 0.01 |
| 2 | 2.305 | 3.39 |
| 3 | 3.232 | 9.70 |
| 4 | 4.411 | 25.54 |
| 5 | 5.628 | 52.02 |
| 6 | 6.582 | 83.03 |
| 7 | 7.237 | 112.63 |
| 8 | 7.726 | 142.21 |
| 10 | 8.326 | 193.48 |
| 12 | 8.605 | 229.25 |
| 14 | 8.722 | 250.07 |
| 16 | 8.781 | 264.26 |
| 18 | 8.815 | 274.85 |
| 20 | 8.837 | 283.22 |
| 22 | 8.853 | 290.96 |
| 24 | 8.860 | 295.16 |
| 26 | 8.864 | 297.35 |
| 28 | 8.865 | 298.60 |
| 30 | 8.867 | 299.67 |
| all | 8.883 | 323.33 |

A complete set of bands would give about the cell's 376 electrons, so 53 are missing, all in transitions above 22.42 eV. One electron's strength at the energy ΔE adds (4π e² ħ²/mV)/ΔE² = 0.93 eV²/ΔE² to the static permittivity. So the permittivity here is too low, by at most 53 × 0.93/22.42² = 0.10, and by less as far as those transitions lie higher.

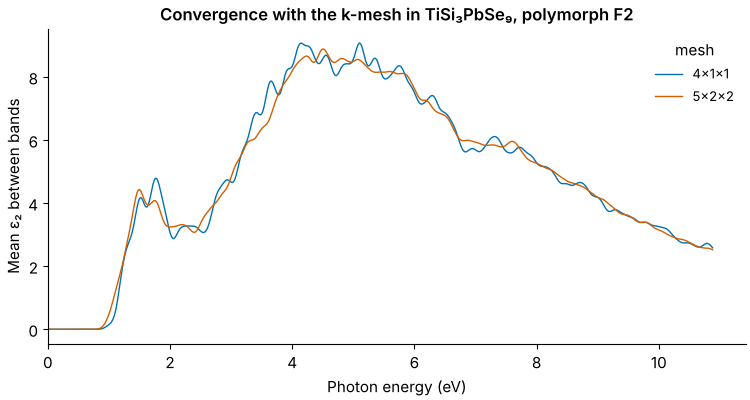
The mean ε₂ of transitions between bands on each k-mesh, as calculated, with no shift and no further smoothing.

#### The gap

The band edges were sought on the finer mesh and in a further run at the held density, at Γ and at the band edges' own points. These are VASP's levels in eV round the gap, where the edges and the least direct gap lie.

```
 k-point     2 :       0.0000    0.0000    0.5000
  band No.  band energies     occupation
    187       2.2387      2.00000
    188       2.3513      2.00000
    189       3.2490      0.00000
    190       3.2754      0.00000
 k-point     3 :       0.5000    0.5000    0.5000
  band No.  band energies     occupation
    187       2.1051      2.00000
    188       2.1603      2.00000
    189       3.1948      0.00000
    190       3.2469      0.00000
 k-point     4 :       0.0000    0.0000    0.0000
  band No.  band energies     occupation
    187       2.2258      2.00000
    188       2.3486      2.00000
    189       3.2431      0.00000
    190       3.2763      0.00000
```

So r²SCAN+rVV10 has the valence top at (0, 0, 0.5) and the conduction bottom at (0.5, 0.5, 0.5), and its gap is 3.1948 − 2.3513 = 0.843 eV. The least direct gap is 0.894 eV, at Γ.

A semilocal functional tends to make gaps too narrow, so the levels were calculated again in the hybrid HSE06. A gap needs fewer k-points than a spectrum does. It was run at 500 eV on a 3×2×1 mesh, with the band edges' own points added at no weight where the mesh lacks them. r²SCAN was run first with the same settings and no rVV10, to give the starting orbitals and a gap to compare with.

```
 k-point     5 :       0.0000    0.0000    0.5000
  band No.  band energies     occupation
    187       2.2471      2.00000
    188       2.3593      2.00000
    189       3.2632      0.00000
    190       3.2902      0.00000
 k-point     6 :       0.5000    0.5000    0.5000
  band No.  band energies     occupation
    187       2.1151      2.00000
    188       2.1707      2.00000
    189       3.2109      0.00000
    190       3.2619      0.00000
 k-point     1 :       0.0000    0.0000    0.0000
  band No.  band energies     occupation
    187       2.2346      2.00000
    188       2.3565      2.00000
    189       3.2576      0.00000
    190       3.2911      0.00000
```

Its gap is 3.2109 − 2.3593 = 0.852 eV, and its least direct gap among these few points 0.901 eV. The hybrid then took these settings and cycles.

```
ENCUT = 500
NBANDS = 224
GGA = PE
LHFCALC = True
HFSCREEN = 0.20787
PRECFOCK = Fast
```

```
       N       E                     dE             d eps       ncg     rms          rms(c)
DAV:   1    -0.334283571882E+03   -0.33428E+03   -0.17316E+01  4752   0.279E+01    0.434E+00
DAV:   2    -0.334009818499E+03    0.27375E+00   -0.82370E-01  4944   0.659E+00    0.306E+00
DAV:   3    -0.333935768075E+03    0.74050E-01   -0.38185E-01  4824   0.375E+00    0.231E+00
DAV:   4    -0.333887184369E+03    0.48584E-01   -0.98217E-02  4752   0.199E+00    0.164E+00
DAV:   5    -0.333873247191E+03    0.13937E-01   -0.44716E-02  4632   0.114E+00    0.118E+00
DAV:   6    -0.333869924576E+03    0.33226E-02   -0.13005E-02  3712   0.687E-01    0.875E-01
DAV:   7    -0.333867384904E+03    0.25397E-02   -0.39668E-03  2640   0.485E-01    0.643E-01
DAV:   8    -0.333866761647E+03    0.62326E-03   -0.25318E-03  2192   0.292E-01    0.478E-01
DAV:   9    -0.333866321305E+03    0.44034E-03   -0.10290E-03  1728   0.340E-01
   1 F= -.33386632E+03 E0= -.33386632E+03  d E =-.423135E-35
```

These are its levels at every point that was run.

```
 k-point     1 :       0.0000    0.0000    0.0000
  band No.  band energies     occupation
    187       1.9938      2.00000
    188       2.1333      2.00000
    189       3.5865      0.00000
    190       3.6182      0.00000
 k-point     2 :       0.3333    0.0000    0.0000
  band No.  band energies     occupation
    187       1.8030      2.00000
    188       1.8166      2.00000
    189       3.5338      0.00000
    190       3.5703      0.00000
 k-point     3 :       0.0000    0.5000    0.0000
  band No.  band energies     occupation
    187       2.0326      2.00000
    188       2.0773      2.00000
    189       3.5733      0.00000
    190       3.6225      0.00000
 k-point     4 :       0.3333    0.5000    0.0000
  band No.  band energies     occupation
    187       1.8109      2.00000
    188       1.8380      2.00000
    189       3.5171      0.00000
    190       3.5981      0.00000
 k-point     5 :       0.0000    0.0000    0.5000
  band No.  band energies     occupation
    187       2.0059      2.00000
    188       2.1386      2.00000
    189       3.5926      0.00000
    190       3.6175      0.00000
 k-point     6 :       0.5000    0.5000    0.5000
  band No.  band energies     occupation
    187       1.7987      2.00000
    188       1.8545      2.00000
    189       3.5054      0.00000
    190       3.5576      0.00000
```

The valence top lies at (0, 0, 0.5) and the conduction bottom at (0.5, 0.5, 0.5), so the gap is 3.5054 − 2.1386 = 1.367 eV. Among these points the least direct gap is 1.453 eV, at Γ. At the same settings the hybrid thus changes the gap by +0.515 eV. Those settings, with no rVV10, a lower cutoff and fewer points, take the gap from r²SCAN+rVV10's 0.843 to 0.852 eV, which no error bar here covers. Against the gap of the spectrum's own bands, HSE06's lies 1.3668 − 0.8435 = 0.5233 eV higher. Moving all their empty levels up by that puts their least direct gap at 0.894 + 0.523 = 1.42 eV.

For an error bar both were run again on a 2×1×1 mesh. First r²SCAN, then HSE06:

```
 k-point     3 :       0.0000    0.0000    0.5000
  band No.  band energies     occupation
    187       2.2461      2.00000
    188       2.3581      2.00000
    189       3.2606      0.00000
    190       3.2881      0.00000
 k-point     4 :       0.5000    0.5000    0.5000
  band No.  band energies     occupation
    187       2.1209      2.00000
    188       2.1769      2.00000
    189       3.2073      0.00000
    190       3.2580      0.00000
```

```
 k-point     3 :       0.0000    0.0000    0.5000
  band No.  band energies     occupation
    187       1.9955      2.00000
    188       2.1294      2.00000
    189       3.5956      0.00000
    190       3.6206      0.00000
 k-point     4 :       0.5000    0.5000    0.5000
  band No.  band energies     occupation
    187       1.7997      2.00000
    188       1.8557      2.00000
    189       3.5011      0.00000
    190       3.5526      0.00000
```

Here the gaps are 3.2073 − 2.3581 = 0.849 eV and 3.5011 − 2.1294 = 1.372 eV, so the hybrid's change is +0.522 eV. HSE06's gaps on the two meshes differ by |1.3668 − 1.3717| = 0.0049 eV.

Heavy atoms' orbitals make up part of the band edges, so r²SCAN was also run with spinors and spin–orbit coupling, self-consistently on a 2×1×1 mesh with the band edges' own points added. Without the coupling it gave edges that are already printed above. These are the edges with it, where each level holds one electron.

```
 k-point     1 :       0.0000    0.0000    0.0000
  band No.  band energies     occupation
    373       2.2468      1.00000
    374       2.2468      1.00000
    375       2.3841      1.00000
    376       2.3841      1.00000
    377       3.2553      0.00000
    378       3.2554      0.00000
    379       3.2888      0.00000
    380       3.2888      0.00000
 k-point     4 :       0.5000    0.5000    0.5000
  band No.  band energies     occupation
    373       2.1096      1.00000
    374       2.1096      1.00000
    375       2.1669      1.00000
    376       2.1669      1.00000
    377       3.2083      0.00000
    378       3.2083      0.00000
    379       3.2584      0.00000
    380       3.2584      0.00000
```

The gap goes from 3.2073 − 2.3581 = 0.849 eV to 3.2083 − 2.3841 = 0.824 eV, a change of -0.025 eV. Added to HSE06's gap, that gives 1.34 eV. The spectrum below leaves the coupling out.

#### Which transitions are allowed

A transition's oscillator strength along an axis is f = ΔE |r|² / (ħ²/2m), with r the dipole between its two states, read from VASP's file WAVEDER. It is added up over degenerate levels, for one spin. ħ²/2m is 3.810 eV Å². Here and below, physical constants are CODATA's. V1 is the highest filled band and C1 the lowest empty one. Here a transition counts as allowed if f reaches 0.05 along some axis, as forbidden if it stays under 0.001, and as weak in between. These are the lowest at the points of the further run, among those from at most the 11 highest filled bands to at most the 7 lowest empty ones, with r²SCAN+rVV10's own energies.

At (0.1, -0.25, 0.25):

| ΔE (eV) | From | To | r² along x, y, z (Å²) | f along x | f along y | f along z | Kind |
| --- | --- | --- | --- | --- | --- | --- | --- |
| 0.989 | V1 (Se p 84%) | C1 (Ti d 85%) | 0.3187, 0.0303, 0.0156 | 0.0827 | 0.0079 | 0.0040 | allowed |
| 1.030 | V1 (Se p 84%) | C2 (Ti d 85%) | 0.1184, 0.0106, 0.0086 | 0.0320 | 0.0029 | 0.0023 | weak |
| 1.108 | V2 (Se p 86%) | C1 (Ti d 85%) | 0.0315, 0.0049, 0.0003 | 0.0092 | 0.0014 | 0.0001 | weak |
| 1.141 | V3 (Se p 87%) | C1 (Ti d 85%) | 0.0128, 0.0908, 0.0216 | 0.0038 | 0.0272 | 0.0065 | weak |
| 1.150 | V2 (Se p 86%) | C2 (Ti d 85%) | 0.2243, 0.0272, 0.0088 | 0.0677 | 0.0082 | 0.0027 | allowed |
| 1.174 | V4 (Se p 88%) | C1 (Ti d 85%) | 0.0001, 0.0008, 0.0015 | 0.0000 | 0.0003 | 0.0004 | forbidden |
| 1.183 | V3 (Se p 87%) | C2 (Ti d 85%) | 0.2402, 0.0497, 0.0168 | 0.0746 | 0.0154 | 0.0052 | allowed |
| 1.215 | V4 (Se p 88%) | C2 (Ti d 85%) | 0.2172, 0.0012, 0.0041 | 0.0693 | 0.0004 | 0.0013 | allowed |
| 1.244 | V5 (Se p 88%) | C1 (Ti d 85%) | 0.5207, 0.3991, 0.0655 | 0.1700 | 0.1303 | 0.0214 | allowed |
| 1.263 | V1 (Se p 84%) | C3 (Ti d 82%) | 0.4996, 0.0006, 0.0020 | 0.1656 | 0.0002 | 0.0007 | allowed |
| 1.286 | V5 (Se p 88%) | C2 (Ti d 85%) | 0.0703, 0.0324, 0.0834 | 0.0237 | 0.0109 | 0.0282 | weak |
| 1.317 | V6 (Se p 90%) | C1 (Ti d 85%) | 0.1746, 0.0080, 0.0421 | 0.0603 | 0.0027 | 0.0145 | allowed |

At (0, 0, 0.5):

| ΔE (eV) | From | To | r² along x, y, z (Å²) | f along x | f along y | f along z | Kind |
| --- | --- | --- | --- | --- | --- | --- | --- |
| 0.898 | V1 (Se p 81% and Ti d 11%) | C1 (Ti d 86%) | 2.3191, 0.1723, 0.1227 | 0.5464 | 0.0406 | 0.0289 | allowed |
| 0.924 | V1 (Se p 81% and Ti d 11%) | C2 (Ti d 84%) | 0.0000, 0.0000, 0.0000 | 0.0000 | 0.0000 | 0.0000 | forbidden |
| 1.010 | V2 (Se p 83% and Ti d 11%) | C1 (Ti d 86%) | 0.0000, 0.0000, 0.0000 | 0.0000 | 0.0000 | 0.0000 | forbidden |
| 1.037 | V2 (Se p 83% and Ti d 11%) | C2 (Ti d 84%) | 2.4004, 0.0890, 0.0073 | 0.6532 | 0.0242 | 0.0020 | allowed |
| 1.128 | V3 (Se p 89%) | C1 (Ti d 86%) | 0.0000, 0.0000, 0.0000 | 0.0000 | 0.0000 | 0.0000 | forbidden |
| 1.154 | V3 (Se p 89%) | C2 (Ti d 84%) | 0.4999, 0.0040, 0.1163 | 0.1514 | 0.0012 | 0.0352 | allowed |
| 1.180 | V1 (Se p 81% and Ti d 11%) | C3 (Ti d 80% and Se p 12%) | 0.0000, 0.0000, 0.0000 | 0.0000 | 0.0000 | 0.0000 | forbidden |
| 1.183 | V4 (Se p 88%) | C1 (Ti d 86%) | 0.0812, 0.0528, 0.0061 | 0.0252 | 0.0164 | 0.0019 | weak |
| 1.209 | V4 (Se p 88%) | C2 (Ti d 84%) | 0.0000, 0.0000, 0.0000 | 0.0000 | 0.0000 | 0.0000 | forbidden |
| 1.245 | V5 (Se p 94%) | C1 (Ti d 86%) | 0.0000, 0.0000, 0.0000 | 0.0000 | 0.0000 | 0.0000 | forbidden |
| 1.272 | V5 (Se p 94%) | C2 (Ti d 84%) | 0.2293, 0.0154, 0.1801 | 0.0765 | 0.0051 | 0.0601 | allowed |
| 1.281 | V6 (Se p 89%) | C1 (Ti d 86%) | 0.4449, 0.6515, 0.0110 | 0.1496 | 0.2191 | 0.0037 | allowed |

At (0.5, 0.5, 0.5):

| ΔE (eV) | From | To | r² along x, y, z (Å²) | f along x | f along y | f along z | Kind |
| --- | --- | --- | --- | --- | --- | --- | --- |
| 1.034 | V1 (Se p 94%) | C1 (Ti d 81% and Se p 11%) | 0.0000, 0.0000, 0.0000 | 0.0000 | 0.0000 | 0.0000 | forbidden |
| 1.087 | V1 (Se p 94%) | C2 (Ti d 80% and Se p 12%) | 0.0001, 0.0098, 0.0249 | 0.0000 | 0.0028 | 0.0071 | weak |
| 1.090 | V2 (Se p 93%) | C1 (Ti d 81% and Se p 11%) | 0.0341, 0.0074, 0.0669 | 0.0097 | 0.0021 | 0.0191 | weak |
| 1.142 | V2 (Se p 93%) | C2 (Ti d 80% and Se p 12%) | 0.0000, 0.0000, 0.0000 | 0.0000 | 0.0000 | 0.0000 | forbidden |
| 1.166 | V3 (Se p 87%) | C1 (Ti d 81% and Se p 11%) | 0.0000, 0.0000, 0.0000 | 0.0000 | 0.0000 | 0.0000 | forbidden |
| 1.219 | V3 (Se p 87%) | C2 (Ti d 80% and Se p 12%) | 0.0073, 0.0510, 0.0176 | 0.0023 | 0.0163 | 0.0056 | weak |
| 1.230 | V4 (Se p 93%) | C1 (Ti d 81% and Se p 11%) | 0.0026, 0.0004, 0.0001 | 0.0008 | 0.0001 | 0.0000 | forbidden |
| 1.240 | V1 (Se p 94%) | C3 (Ti d 82% and Se p 11%) | 0.0000, 0.0000, 0.0000 | 0.0000 | 0.0000 | 0.0000 | forbidden |
| 1.240 | V5 (Se p 91%) | C1 (Ti d 81% and Se p 11%) | 0.0000, 0.0000, 0.0000 | 0.0000 | 0.0000 | 0.0000 | forbidden |
| 1.282 | V4 (Se p 93%) | C2 (Ti d 80% and Se p 12%) | 0.0000, 0.0000, 0.0000 | 0.0000 | 0.0000 | 0.0000 | forbidden |
| 1.293 | V5 (Se p 91%) | C2 (Ti d 80% and Se p 12%) | 0.1384, 0.1183, 0.0438 | 0.0469 | 0.0401 | 0.0149 | weak |
| 1.295 | V2 (Se p 93%) | C3 (Ti d 82% and Se p 11%) | 0.0000, 0.0529, 0.0263 | 0.0000 | 0.0180 | 0.0089 | weak |

At Γ:

| ΔE (eV) | From | To | r² along x, y, z (Å²) | f along x | f along y | f along z | Kind |
| --- | --- | --- | --- | --- | --- | --- | --- |
| 0.895 | V1 (Se p 82% and Ti d 11%) | C1 (Ti d 87%) | 2.2574, 0.2262, 0.0341 | 0.5300 | 0.0531 | 0.0080 | allowed |
| 0.928 | V1 (Se p 82% and Ti d 11%) | C2 (Ti d 84%) | 0.0000, 0.0000, 0.0000 | 0.0000 | 0.0000 | 0.0000 | forbidden |
| 1.017 | V2 (Se p 82% and Ti d 11%) | C1 (Ti d 87%) | 0.0000, 0.0000, 0.0000 | 0.0000 | 0.0000 | 0.0000 | forbidden |
| 1.050 | V2 (Se p 82% and Ti d 11%) | C2 (Ti d 84%) | 2.5866, 0.0863, 0.0450 | 0.7132 | 0.0238 | 0.0124 | allowed |
| 1.167 | V1 (Se p 82% and Ti d 11%) | C3 (Ti d 80% and Se p 12%) | 0.0000, 0.0000, 0.0000 | 0.0000 | 0.0000 | 0.0000 | forbidden |
| 1.167 | V3 (Se p 89%) | C1 (Ti d 87%) | 0.0055, 0.0113, 0.0052 | 0.0017 | 0.0034 | 0.0016 | weak |
| 1.200 | V3 (Se p 89%) | C2 (Ti d 84%) | 0.0000, 0.0000, 0.0000 | 0.0000 | 0.0000 | 0.0000 | forbidden |
| 1.214 | V4 (Se p 89%) | C1 (Ti d 87%) | 0.0000, 0.0000, 0.0000 | 0.0000 | 0.0000 | 0.0000 | forbidden |
| 1.247 | V4 (Se p 89%) | C2 (Ti d 84%) | 0.1288, 0.0027, 0.0002 | 0.0422 | 0.0009 | 0.0001 | weak |
| 1.262 | V5 (Se p 89%) | C1 (Ti d 87%) | 0.0669, 0.4676, 0.0810 | 0.0221 | 0.1549 | 0.0268 | allowed |
| 1.265 | V6 (Se p 92%) | C1 (Ti d 87%) | 0.1356, 0.0339, 0.0132 | 0.0450 | 0.0112 | 0.0044 | weak |
| 1.289 | V2 (Se p 82% and Ti d 11%) | C3 (Ti d 80% and Se p 12%) | 0.0204, 0.1586, 0.0436 | 0.0069 | 0.0537 | 0.0148 | allowed |

The lowest transition, at Γ, goes from Se p 82% and Ti d 11% to Ti d 87%. It is allowed, with f = 0.530 along x.

#### The spectrum

These are rows of VASP's imaginary part, every 0.1 eV and then every 0.5, on the 5×2×2 mesh, from just under the gap, before any shift.

```
  frequency dependent IMAGINARY DIELECTRIC FUNCTION (independent particle, no local field effects) density-density
     E(ev)      X         Y         Z
    0.600000    0.000000    0.000000    0.000000
    0.700000    0.000065    0.000008    0.000006
    0.800000    0.009543    0.001210    0.000999
    0.900000    0.219014    0.031896    0.023643
    1.000000    1.079419    0.231737    0.113780
    1.100000    2.356416    0.835430    0.271228
    1.200000    3.574512    1.607403    0.522245
    1.300000    5.050386    2.417724    0.981649
    1.400000    6.543780    3.029413    1.723745
    1.500000    7.956736    2.988660    2.233944
    1.600000    6.461132    2.718063    2.862699
    1.700000    5.089477    3.632099    3.340041
    1.800000    4.124097    4.695660    3.067986
    1.900000    3.731009    3.678772    2.748147
    2.000000    3.540933    3.365177    2.774877
    2.100000    3.616571    3.496761    2.777985
    2.200000    3.644777    3.370841    2.929042
    2.300000    3.631786    2.977311    3.024239
    2.400000    3.430288    2.871450    2.998189
    2.500000    3.900001    2.937306    3.238260
    2.600000    4.606477    2.947223    3.426783
    2.700000    4.942022    2.915582    3.812425
    2.800000    5.113229    2.990519    4.354677
    2.900000    5.305057    2.913484    5.028719
    3.000000    5.770098    3.003331    5.668636
    3.100000    6.286192    3.334256    6.330672
    3.200000    7.125707    3.473199    6.440516
    3.300000    7.870534    3.766826    6.295244
    3.400000    8.004874    3.920661    6.303449
    3.500000    8.236369    3.958731    6.782400
    3.600000    8.685761    4.097628    6.916186
    3.700000    9.139285    4.729298    7.365764
    3.800000    9.268879    5.393605    8.017556
    3.900000    9.674934    5.982979    8.061012
    4.000000   10.309199    6.283305    7.978619
    4.100000   10.189634    6.873876    8.287100
    4.200000    9.961197    7.175239    8.741152
    4.300000    9.376205    7.560985    8.749184
    4.400000    9.040160    8.004570    8.595996
    4.500000    9.520982    8.311663    8.795988
    4.600000    9.150361    8.165039    8.609654
    4.700000    8.857679    8.297556    8.263428
    4.800000    9.225101    8.360226    8.209280
    4.900000    9.093205    8.314273    8.127172
    5.000000    8.692029    8.317624    8.441087
    5.100000    8.647579    8.382560    8.596059
    5.200000    8.431842    8.101656    8.602068
    5.300000    7.940354    8.153265    8.480219
    5.400000    7.754915    8.293038    8.381295
    5.500000    7.734911    8.262311    8.386963
    5.600000    7.762110    8.417510    8.351413
    5.700000    7.619727    8.525792    8.213132
    5.800000    7.550464    8.717116    8.072019
    5.900000    7.393182    8.727967    7.843635
    6.000000    7.039213    8.196482    7.636173
    6.100000    6.587018    7.771992    7.561244
    6.200000    6.266792    7.954218    7.484729
    6.300000    6.218444    7.604843    7.189647
    6.400000    6.263468    7.286327    7.034202
    6.500000    6.382819    7.265865    6.689352
    6.600000    6.061252    7.241070    6.251162
    6.700000    5.579385    6.879009    5.942655
    6.800000    5.282964    6.542167    6.098631
    6.900000    5.419437    6.531149    5.976644
    7.000000    5.380045    6.597455    5.849061
    7.100000    5.386581    6.352998    5.864060
    7.200000    5.206657    6.379817    5.855102
    7.300000    4.985332    6.556028    5.996288
    7.400000    4.947281    6.478658    5.963191
    7.500000    5.010567    6.792192    5.717130
    7.600000    5.023861    7.127841    5.708510
    7.700000    4.909254    6.883631    5.613005
    7.800000    4.763891    6.355838    5.448606
    7.900000    4.670162    6.034544    5.266165
    8.000000    4.580642    5.932936    5.237179
    8.100000    4.564924    5.756041    5.214449
    8.200000    4.408367    5.696223    5.181509
    8.300000    4.326271    5.609191    4.997312
    8.400000    4.267182    5.280121    4.895728
    8.500000    4.169875    5.085026    4.820860
    8.600000    4.089321    4.979825    4.828428
    8.700000    4.071660    4.864961    4.726417
    8.800000    4.214103    4.693568    4.495237
    8.900000    4.069574    4.652803    4.247325
    9.000000    3.834923    4.527737    4.171504
    9.100000    3.792593    4.483095    4.010958
    9.200000    3.705944    4.328693    3.793417
    9.300000    3.682106    4.084170    3.594891
    9.400000    3.627138    3.914801    3.431329
    9.500000    3.537629    3.822910    3.478868
    9.600000    3.394488    3.591297    3.455979
    9.700000    3.326377    3.469428    3.363677
    9.800000    3.434164    3.410206    3.298948
    9.900000    3.361192    3.269845    3.121077
   10.000000    3.134866    3.265328    3.055052
   10.100000    3.024639    3.140279    3.020381
   10.200000    2.956507    2.960428    2.928244
   10.300000    2.893429    2.813508    2.923305
   10.400000    2.816667    2.795404    2.892486
   10.500000    2.714678    2.720944    2.824540
   10.600000    2.642666    2.552865    2.773109
   10.700000    2.644741    2.472263    2.658613
   10.800000    2.607371    2.490812    2.615513
   11.000000    2.438276    2.408346    2.448076
   11.500000    2.064165    1.930680    2.003576
   12.000000    1.732980    1.540761    1.581765
   12.500000    1.462040    1.301375    1.324026
   13.000000    1.176441    1.081290    1.104284
   13.500000    1.031521    0.925418    0.974417
   14.000000    0.896900    0.814432    0.952053
   14.500000    0.771598    0.727821    0.772030
   15.000000    0.673856    0.650399    0.659587
   15.500000    0.630269    0.602484    0.624509
   16.000000    0.582246    0.552361    0.549548
   16.500000    0.518572    0.519761    0.488058
   17.000000    0.444422    0.456268    0.450178
   17.500000    0.400170    0.416245    0.405122
   18.000000    0.356195    0.362738    0.374819
   18.500000    0.318971    0.334721    0.338093
   19.000000    0.281226    0.301589    0.298236
   19.500000    0.298657    0.328994    0.337642
   20.000000    0.321062    0.341940    0.343974
   20.500000    0.286962    0.290403    0.293601
   21.000000    0.280326    0.295602    0.286963
   21.500000    0.227510    0.236377    0.237254
   22.000000    0.174335    0.179836    0.181183
```

Every transition under 30 eV was moved up by the 0.523 eV that brings the gap to HSE06's, with its dipole kept, and ε₁ was found again. That takes the mean static permittivity from 8.88 to 7.88, with principal values from 7.28 to 8.96.

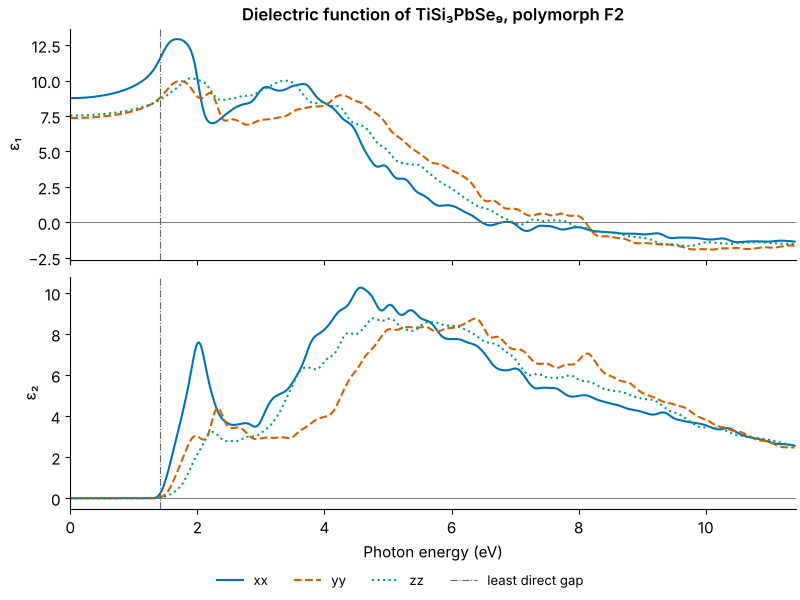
The real (top) and imaginary (bottom) diagonal parts of the dielectric tensor from independent transitions in r²SCAN+rVV10, moved up by 0.52 eV to HSE06's gap, smoothed by 0.05 eV.

The table gives the tensor that results, in the axes above, each value as a mean over 0.02 eV. The complex index is n + ik = √ε, the absorption coefficient is α = 4πk/λ, and the reflectance face on is |(√ε − 1)/(√ε + 1)|². In the table n, k and α are those of the mean of the tensor's diagonal, and R is the mean over its three principal polarisations.

| Energy (eV) | ε₁ xx | ε₁ yy | ε₁ zz | ε₁ xy | ε₁ xz | ε₁ yz | ε₂ xx | ε₂ yy | ε₂ zz | ε₂ xy | ε₂ xz | ε₂ yz | n | k | α (1/µm) | R (%) |
| --- | --- | --- | --- | --- | --- | --- | --- | --- | --- | --- | --- | --- | --- | --- | --- | --- |
| 0.0 | 8.76 | 7.36 | 7.53 | 0.34 | 0.41 | 0.10 | 0.00 | 0.00 | 0.00 | 0.00 | 0.00 | 0.00 | 2.808 | 0.000 | 0.00 | 22.5 |
| 0.5 | 8.94 | 7.47 | 7.63 | 0.36 | 0.43 | 0.11 | 0.00 | 0.00 | 0.00 | 0.00 | 0.00 | 0.00 | 2.830 | 0.000 | 0.00 | 22.8 |
| 0.6 | 9.02 | 7.52 | 7.67 | 0.36 | 0.45 | 0.12 | 0.00 | 0.00 | 0.00 | 0.00 | 0.00 | 0.00 | 2.841 | 0.000 | 0.00 | 22.9 |
| 0.7 | 9.13 | 7.58 | 7.73 | 0.37 | 0.46 | 0.13 | 0.00 | 0.00 | 0.00 | 0.00 | 0.00 | 0.00 | 2.854 | 0.000 | 0.00 | 23.1 |
| 0.8 | 9.26 | 7.65 | 7.80 | 0.39 | 0.48 | 0.13 | 0.00 | 0.00 | 0.00 | 0.00 | 0.00 | 0.00 | 2.870 | 0.000 | 0.00 | 23.3 |
| 0.9 | 9.42 | 7.75 | 7.87 | 0.41 | 0.51 | 0.14 | 0.00 | 0.00 | 0.00 | 0.00 | 0.00 | 0.00 | 2.889 | 0.000 | 0.00 | 23.5 |
| 1.0 | 9.61 | 7.86 | 7.97 | 0.43 | 0.54 | 0.16 | 0.00 | 0.00 | 0.00 | 0.00 | 0.00 | 0.00 | 2.912 | 0.000 | 0.00 | 23.8 |
| 1.1 | 9.86 | 8.00 | 8.08 | 0.46 | 0.58 | 0.17 | 0.00 | 0.00 | 0.00 | 0.00 | 0.00 | 0.00 | 2.940 | 0.000 | 0.00 | 24.1 |
| 1.2 | 10.19 | 8.17 | 8.22 | 0.51 | 0.64 | 0.19 | 0.00 | 0.00 | 0.00 | 0.00 | 0.00 | 0.00 | 2.976 | 0.000 | 0.00 | 24.6 |
| 1.3 | 10.66 | 8.39 | 8.39 | 0.59 | 0.73 | 0.22 | 0.00 | 0.00 | 0.00 | 0.00 | 0.00 | 0.00 | 3.025 | 0.000 | 0.00 | 25.1 |
| 1.4 | 11.43 | 8.73 | 8.62 | 0.73 | 0.88 | 0.27 | 0.00 | 0.00 | 0.00 | 0.00 | 0.00 | 0.00 | 3.097 | 0.000 | 0.00 | 26.0 |
| 1.5 | 12.37 | 9.22 | 8.90 | 0.89 | 1.03 | 0.29 | 0.83 | 0.16 | 0.09 | 0.24 | 0.21 | 0.05 | 3.188 | 0.056 | 0.85 | 27.0 |
| 1.6 | 12.91 | 9.78 | 9.22 | 0.94 | 1.12 | 0.31 | 2.07 | 0.65 | 0.23 | 0.56 | 0.39 | 0.02 | 3.265 | 0.150 | 2.44 | 28.0 |
| 1.7 | 12.93 | 9.99 | 9.57 | 0.73 | 1.22 | 0.46 | 3.26 | 1.43 | 0.45 | 0.92 | 0.65 | -0.02 | 3.301 | 0.260 | 4.48 | 28.7 |
| 1.8 | 12.79 | 9.95 | 9.99 | 0.46 | 1.26 | 0.74 | 4.64 | 2.18 | 0.83 | 1.06 | 1.07 | 0.13 | 3.325 | 0.384 | 7.00 | 29.3 |
| 1.9 | 12.28 | 9.49 | 10.23 | 0.06 | 1.00 | 0.79 | 6.07 | 2.94 | 1.55 | 1.27 | 1.66 | 0.59 | 3.309 | 0.532 | 10.25 | 29.8 |
| 2.0 | 10.25 | 8.80 | 10.04 | -0.45 | 0.20 | 0.50 | 7.96 | 3.07 | 2.16 | 1.09 | 1.92 | 0.85 | 3.189 | 0.689 | 13.97 | 29.7 |
| 2.1 | 7.50 | 8.73 | 9.95 | -0.77 | -0.31 | 0.29 | 6.92 | 2.74 | 2.68 | 0.80 | 1.61 | 0.85 | 3.031 | 0.679 | 14.45 | 28.4 |
| 2.2 | 6.97 | 9.33 | 9.38 | -1.08 | -0.61 | 0.31 | 5.33 | 3.30 | 3.28 | 0.26 | 1.33 | 1.00 | 3.000 | 0.662 | 14.76 | 27.6 |
| 2.3 | 7.02 | 8.42 | 8.70 | -0.76 | -0.75 | -0.12 | 4.33 | 4.65 | 3.15 | -0.45 | 0.99 | 1.36 | 2.920 | 0.693 | 16.15 | 26.7 |
| 2.4 | 7.48 | 7.06 | 8.60 | -0.25 | -0.81 | -0.63 | 3.80 | 3.94 | 2.80 | -0.48 | 0.79 | 1.06 | 2.845 | 0.618 | 15.03 | 25.4 |
| 2.5 | 7.78 | 7.27 | 8.72 | -0.01 | -0.90 | -0.77 | 3.59 | 3.38 | 2.79 | -0.49 | 0.51 | 0.86 | 2.872 | 0.566 | 14.34 | 25.3 |
| 2.6 | 8.13 | 7.26 | 8.75 | 0.27 | -0.85 | -1.01 | 3.57 | 3.44 | 2.77 | -0.29 | 0.24 | 0.46 | 2.893 | 0.564 | 14.85 | 25.3 |
| 2.7 | 8.31 | 6.99 | 8.93 | 0.27 | -0.72 | -0.70 | 3.63 | 3.44 | 2.87 | -0.04 | 0.01 | 0.12 | 2.899 | 0.571 | 15.64 | 25.3 |
| 2.8 | 8.38 | 6.85 | 8.92 | 0.11 | -0.51 | -0.59 | 3.69 | 3.06 | 3.03 | 0.11 | -0.16 | 0.25 | 2.893 | 0.564 | 15.99 | 25.2 |
| 2.9 | 8.66 | 7.06 | 9.01 | -0.08 | -0.23 | -0.67 | 3.41 | 2.86 | 2.98 | 0.03 | -0.11 | 0.18 | 2.919 | 0.528 | 15.53 | 25.3 |
| 3.0 | 9.43 | 7.25 | 9.33 | -0.11 | -0.18 | -0.64 | 3.71 | 2.91 | 3.16 | -0.16 | 0.09 | 0.08 | 2.994 | 0.544 | 16.55 | 26.2 |
| 3.1 | 9.59 | 7.25 | 9.48 | 0.06 | -0.37 | -0.69 | 4.49 | 2.97 | 3.41 | -0.18 | 0.15 | 0.06 | 3.022 | 0.599 | 18.82 | 26.8 |
| 3.2 | 9.37 | 7.32 | 9.75 | -0.14 | -0.46 | -0.76 | 4.94 | 2.93 | 3.74 | -0.08 | -0.06 | -0.21 | 3.036 | 0.637 | 20.67 | 27.1 |
| 3.3 | 9.27 | 7.43 | 9.97 | -0.21 | -0.38 | -0.49 | 5.07 | 2.98 | 4.20 | -0.50 | -0.26 | -0.47 | 3.056 | 0.668 | 22.33 | 27.5 |
| 3.4 | 9.39 | 7.47 | 10.01 | 0.14 | -0.16 | -0.13 | 5.23 | 2.94 | 4.87 | -0.61 | -0.37 | -0.38 | 3.076 | 0.707 | 24.36 | 28.0 |
| 3.5 | 9.65 | 7.82 | 9.90 | 0.18 | -0.02 | -0.10 | 5.63 | 2.93 | 5.52 | -0.61 | -0.35 | -0.13 | 3.113 | 0.754 | 26.73 | 28.7 |
| 3.6 | 9.70 | 8.00 | 9.43 | 0.44 | 0.23 | -0.13 | 6.16 | 3.28 | 6.22 | -0.79 | -0.32 | -0.15 | 3.121 | 0.836 | 30.51 | 29.4 |
| 3.7 | 9.84 | 8.06 | 8.79 | 0.69 | 0.28 | -0.04 | 6.86 | 3.42 | 6.39 | -0.67 | 0.02 | -0.09 | 3.113 | 0.893 | 33.47 | 29.7 |
| 3.8 | 9.30 | 8.18 | 8.40 | 0.96 | 0.08 | 0.00 | 7.77 | 3.69 | 6.35 | -0.62 | -0.03 | 0.02 | 3.090 | 0.961 | 37.01 | 30.0 |
| 3.9 | 8.70 | 8.16 | 8.45 | 1.19 | 0.29 | -0.09 | 7.99 | 3.88 | 6.23 | -0.23 | 0.00 | 0.15 | 3.066 | 0.983 | 38.87 | 29.9 |
| 4.0 | 8.43 | 8.23 | 8.48 | 0.93 | 0.13 | -0.15 | 8.21 | 3.97 | 6.71 | 0.10 | 0.23 | 0.08 | 3.071 | 1.025 | 41.56 | 30.3 |
| 4.1 | 8.19 | 8.52 | 8.16 | 0.80 | 0.01 | 0.00 | 8.56 | 4.04 | 6.89 | -0.03 | 0.16 | 0.19 | 3.068 | 1.059 | 44.00 | 30.7 |
| 4.2 | 7.77 | 8.96 | 8.27 | 0.83 | -0.15 | -0.20 | 9.06 | 4.54 | 7.19 | -0.08 | 0.15 | 0.45 | 3.097 | 1.119 | 47.65 | 31.6 |
| 4.3 | 7.22 | 8.98 | 7.94 | 1.05 | -0.21 | -0.49 | 9.23 | 5.26 | 7.91 | -0.14 | -0.22 | 0.39 | 3.084 | 1.211 | 52.77 | 32.3 |
| 4.4 | 7.00 | 8.79 | 7.14 | 1.17 | 0.16 | -0.61 | 9.49 | 5.86 | 8.11 | 0.11 | -0.38 | 0.20 | 3.048 | 1.283 | 57.22 | 32.7 |
| 4.5 | 6.41 | 8.53 | 6.95 | 1.27 | 0.49 | -0.64 | 10.19 | 6.21 | 7.93 | 0.10 | -0.20 | 0.02 | 3.017 | 1.344 | 61.30 | 33.1 |
| 4.6 | 5.30 | 8.42 | 6.82 | 1.57 | 0.46 | -0.51 | 10.28 | 6.75 | 8.21 | 0.56 | 0.18 | -0.14 | 2.974 | 1.415 | 65.95 | 33.5 |
| 4.7 | 4.59 | 7.97 | 6.48 | 1.15 | 0.22 | -0.36 | 10.03 | 7.12 | 8.66 | 1.02 | 0.11 | -0.07 | 2.918 | 1.474 | 70.21 | 33.7 |
| 4.8 | 3.86 | 7.74 | 5.71 | 0.84 | 0.45 | -0.36 | 9.57 | 7.46 | 8.81 | 0.86 | 0.02 | 0.06 | 2.841 | 1.516 | 73.74 | 33.8 |
| 4.9 | 4.04 | 7.39 | 5.38 | 1.01 | 0.55 | -0.50 | 8.99 | 7.89 | 8.59 | 0.84 | 0.33 | 0.15 | 2.809 | 1.511 | 75.06 | 33.4 |
| 5.0 | 3.91 | 6.74 | 5.08 | 0.88 | 0.42 | -0.75 | 9.50 | 8.30 | 8.76 | 1.19 | 0.54 | 0.15 | 2.787 | 1.589 | 80.51 | 34.1 |
| 5.1 | 3.12 | 6.19 | 4.43 | 0.62 | 0.23 | -0.96 | 9.29 | 8.17 | 8.71 | 1.13 | 0.67 | -0.22 | 2.686 | 1.624 | 83.94 | 34.0 |
| 5.2 | 3.07 | 5.92 | 4.19 | 0.64 | -0.01 | -0.67 | 8.84 | 8.27 | 8.29 | 1.22 | 0.72 | -0.54 | 2.639 | 1.603 | 84.50 | 33.3 |
| 5.3 | 3.05 | 5.49 | 4.12 | 0.35 | -0.26 | -0.41 | 9.12 | 8.36 | 8.22 | 1.33 | 0.55 | -0.38 | 2.624 | 1.632 | 87.68 | 33.5 |
| 5.4 | 2.36 | 5.13 | 4.07 | 0.18 | -0.23 | -0.50 | 9.18 | 8.32 | 8.12 | 1.13 | 0.38 | -0.24 | 2.571 | 1.660 | 90.88 | 33.8 |
| 5.5 | 2.00 | 4.85 | 4.08 | 0.31 | -0.27 | -0.63 | 8.76 | 8.31 | 8.36 | 1.12 | 0.41 | -0.23 | 2.536 | 1.671 | 93.13 | 33.9 |
| 5.6 | 1.82 | 4.51 | 3.64 | 0.16 | -0.41 | -0.76 | 8.68 | 8.39 | 8.60 | 1.40 | 0.25 | -0.39 | 2.500 | 1.711 | 97.10 | 34.2 |
| 5.7 | 1.39 | 4.13 | 3.29 | -0.28 | -0.35 | -0.80 | 8.51 | 8.16 | 8.57 | 1.31 | 0.11 | -0.51 | 2.434 | 1.728 | 99.83 | 34.3 |
| 5.8 | 1.12 | 4.16 | 2.89 | -0.38 | -0.37 | -0.87 | 8.03 | 8.10 | 8.54 | 0.91 | 0.03 | -0.80 | 2.386 | 1.724 | 101.33 | 34.2 |
| 5.9 | 1.23 | 3.94 | 2.65 | -0.13 | -0.31 | -0.67 | 7.76 | 8.28 | 8.40 | 0.75 | -0.15 | -1.12 | 2.362 | 1.724 | 103.11 | 34.0 |
| 6.0 | 1.19 | 3.66 | 2.40 | -0.04 | -0.16 | -0.35 | 7.75 | 8.29 | 8.42 | 0.91 | -0.26 | -1.26 | 2.336 | 1.744 | 106.07 | 34.1 |
| 6.1 | 1.01 | 3.48 | 2.07 | -0.20 | 0.08 | 0.01 | 7.77 | 8.37 | 8.37 | 1.00 | -0.31 | -1.24 | 2.307 | 1.771 | 109.48 | 34.4 |
| 6.2 | 0.73 | 3.21 | 1.73 | -0.27 | 0.28 | 0.20 | 7.66 | 8.48 | 8.24 | 0.88 | -0.12 | -0.95 | 2.262 | 1.797 | 112.89 | 34.8 |
| 6.3 | 0.56 | 2.87 | 1.46 | -0.29 | 0.24 | 0.04 | 7.54 | 8.68 | 8.10 | 0.89 | 0.07 | -0.89 | 2.224 | 1.822 | 116.35 | 35.2 |
| 6.4 | 0.23 | 2.21 | 1.15 | -0.34 | 0.21 | 0.18 | 7.45 | 8.81 | 7.89 | 0.82 | 0.07 | -1.14 | 2.160 | 1.863 | 120.84 | 35.7 |
| 6.5 | -0.07 | 1.50 | 1.02 | -0.34 | 0.21 | 0.56 | 7.13 | 8.37 | 7.65 | 0.84 | 0.16 | -1.05 | 2.071 | 1.864 | 122.78 | 35.7 |
| 6.6 | -0.26 | 1.51 | 0.90 | -0.46 | 0.15 | 0.68 | 6.70 | 7.76 | 7.56 | 0.86 | 0.21 | -0.75 | 2.012 | 1.825 | 122.06 | 35.1 |
| 6.7 | -0.12 | 1.53 | 0.63 | -0.56 | 0.11 | 0.72 | 6.32 | 7.92 | 7.55 | 0.72 | 0.17 | -0.65 | 1.997 | 1.818 | 123.46 | 35.0 |
| 6.8 | 0.01 | 1.03 | 0.32 | -0.54 | 0.14 | 0.82 | 6.24 | 7.74 | 7.26 | 0.65 | 0.19 | -0.38 | 1.942 | 1.822 | 125.58 | 35.1 |
| 6.9 | 0.05 | 0.94 | 0.19 | -0.63 | 0.17 | 0.68 | 6.23 | 7.34 | 7.06 | 0.57 | 0.19 | -0.14 | 1.909 | 1.802 | 126.03 | 34.8 |
| 7.0 | -0.09 | 0.99 | -0.10 | -0.56 | 0.17 | 0.51 | 6.36 | 7.24 | 6.80 | 0.36 | 0.30 | -0.08 | 1.880 | 1.808 | 128.29 | 35.1 |
| 7.1 | -0.54 | 0.76 | -0.19 | -0.41 | 0.12 | 0.43 | 6.18 | 7.27 | 6.34 | 0.37 | 0.29 | -0.07 | 1.817 | 1.814 | 130.55 | 35.4 |
| 7.2 | -0.64 | 0.46 | 0.03 | -0.42 | 0.15 | 0.37 | 5.69 | 6.98 | 5.97 | 0.33 | 0.30 | 0.00 | 1.755 | 1.770 | 129.13 | 34.7 |
| 7.3 | -0.41 | 0.48 | 0.27 | -0.17 | 0.20 | 0.20 | 5.32 | 6.60 | 6.04 | 0.28 | 0.42 | 0.00 | 1.747 | 1.713 | 126.78 | 33.5 |
| 7.4 | -0.20 | 0.65 | 0.08 | -0.09 | 0.04 | 0.15 | 5.39 | 6.53 | 6.05 | 0.61 | 0.61 | -0.08 | 1.757 | 1.705 | 127.89 | 33.1 |
| 7.5 | -0.27 | 0.57 | 0.12 | -0.27 | -0.20 | 0.05 | 5.37 | 6.59 | 5.87 | 0.73 | 0.55 | -0.14 | 1.744 | 1.704 | 129.52 | 33.0 |
| 7.6 | -0.29 | 0.44 | 0.14 | -0.39 | -0.25 | 0.05 | 5.39 | 6.40 | 5.87 | 0.81 | 0.40 | -0.31 | 1.729 | 1.701 | 131.04 | 32.9 |
| 7.7 | -0.50 | 0.65 | 0.13 | -0.66 | -0.30 | 0.13 | 5.29 | 6.34 | 5.86 | 0.82 | 0.32 | -0.44 | 1.721 | 1.694 | 132.17 | 32.8 |
| 7.8 | -0.50 | 0.53 | 0.10 | -0.82 | -0.25 | 0.32 | 5.02 | 6.56 | 5.95 | 0.55 | 0.22 | -0.47 | 1.716 | 1.703 | 134.66 | 33.2 |
| 7.9 | -0.37 | 0.44 | -0.21 | -0.67 | -0.24 | 0.39 | 4.93 | 6.46 | 6.01 | 0.40 | 0.16 | -0.41 | 1.696 | 1.710 | 136.92 | 33.4 |
| 8.0 | -0.32 | 0.50 | -0.35 | -0.62 | -0.11 | 0.53 | 4.99 | 6.70 | 5.73 | 0.50 | 0.08 | -0.44 | 1.696 | 1.713 | 138.88 | 33.4 |
| 8.1 | -0.44 | 0.09 | -0.37 | -0.75 | 0.01 | 0.72 | 5.04 | 7.08 | 5.72 | 0.53 | 0.23 | -0.24 | 1.690 | 1.759 | 144.42 | 34.4 |
| 8.2 | -0.61 | -0.64 | -0.53 | -0.89 | -0.09 | 0.66 | 4.94 | 6.99 | 5.65 | 0.46 | 0.35 | -0.01 | 1.627 | 1.800 | 149.63 | 35.6 |
| 8.3 | -0.65 | -1.00 | -0.68 | -1.02 | -0.20 | 0.55 | 4.78 | 6.46 | 5.49 | 0.24 | 0.34 | 0.10 | 1.558 | 1.789 | 150.51 | 36.0 |
| 8.4 | -0.67 | -0.99 | -0.69 | -0.93 | -0.24 | 0.42 | 4.71 | 6.08 | 5.30 | -0.04 | 0.28 | 0.12 | 1.523 | 1.761 | 149.94 | 35.8 |
| 8.5 | -0.71 | -1.00 | -0.69 | -0.68 | -0.28 | 0.40 | 4.60 | 5.97 | 5.27 | -0.13 | 0.24 | 0.09 | 1.507 | 1.752 | 150.95 | 35.6 |
| 8.6 | -0.73 | -1.11 | -0.77 | -0.50 | -0.26 | 0.38 | 4.57 | 5.80 | 5.20 | -0.04 | 0.16 | 0.12 | 1.482 | 1.751 | 152.64 | 35.7 |
| 8.7 | -0.81 | -1.11 | -0.87 | -0.48 | -0.21 | 0.33 | 4.43 | 5.67 | 5.18 | 0.15 | 0.14 | 0.15 | 1.457 | 1.748 | 154.13 | 35.8 |
| 8.8 | -0.79 | -1.31 | -1.00 | -0.63 | -0.12 | 0.25 | 4.34 | 5.66 | 5.03 | 0.19 | 0.16 | 0.15 | 1.428 | 1.753 | 156.39 | 36.1 |
| 8.9 | -0.80 | -1.50 | -1.03 | -0.66 | -0.14 | 0.23 | 4.29 | 5.36 | 4.92 | 0.14 | 0.34 | 0.06 | 1.391 | 1.745 | 157.38 | 36.3 |
| 9.0 | -0.85 | -1.47 | -1.10 | -0.75 | -0.33 | 0.30 | 4.21 | 5.13 | 4.84 | 0.14 | 0.32 | 0.07 | 1.364 | 1.732 | 157.99 | 36.3 |
| 9.1 | -0.85 | -1.47 | -1.14 | -0.82 | -0.36 | 0.28 | 4.10 | 5.01 | 4.82 | 0.01 | 0.23 | 0.10 | 1.348 | 1.723 | 158.90 | 36.5 |
| 9.2 | -0.76 | -1.53 | -1.35 | -0.78 | -0.37 | 0.30 | 4.06 | 4.90 | 4.78 | -0.08 | 0.19 | 0.12 | 1.327 | 1.725 | 160.83 | 36.8 |
| 9.3 | -0.81 | -1.58 | -1.54 | -0.81 | -0.38 | 0.28 | 4.21 | 4.73 | 4.56 | -0.17 | 0.14 | 0.14 | 1.299 | 1.731 | 163.17 | 37.5 |
| 9.4 | -1.08 | -1.53 | -1.57 | -0.71 | -0.36 | 0.28 | 4.13 | 4.65 | 4.29 | -0.26 | 0.13 | 0.20 | 1.261 | 1.727 | 164.57 | 38.1 |
| 9.5 | -1.12 | -1.64 | -1.52 | -0.73 | -0.44 | 0.19 | 3.86 | 4.57 | 4.19 | -0.28 | 0.12 | 0.23 | 1.228 | 1.713 | 164.96 | 38.1 |
| 9.6 | -1.06 | -1.67 | -1.64 | -0.63 | -0.43 | 0.12 | 3.81 | 4.49 | 4.07 | -0.46 | -0.01 | 0.20 | 1.208 | 1.708 | 166.16 | 38.4 |
| 9.7 | -1.09 | -1.85 | -1.67 | -0.49 | -0.38 | 0.11 | 3.72 | 4.38 | 3.84 | -0.40 | -0.01 | 0.14 | 1.169 | 1.703 | 167.43 | 38.7 |
| 9.8 | -1.08 | -1.93 | -1.66 | -0.51 | -0.39 | 0.09 | 3.68 | 4.13 | 3.64 | -0.41 | -0.04 | 0.13 | 1.133 | 1.685 | 167.41 | 39.0 |
| 9.9 | -1.12 | -1.89 | -1.52 | -0.39 | -0.37 | 0.09 | 3.64 | 3.94 | 3.43 | -0.50 | -0.09 | 0.05 | 1.108 | 1.655 | 166.06 | 38.7 |
| 10.0 | -1.20 | -1.89 | -1.37 | -0.26 | -0.34 | 0.19 | 3.57 | 3.84 | 3.46 | -0.43 | -0.13 | 0.04 | 1.102 | 1.644 | 166.58 | 38.4 |
| 10.1 | -1.22 | -1.96 | -1.42 | -0.25 | -0.30 | 0.20 | 3.42 | 3.66 | 3.48 | -0.33 | -0.16 | 0.11 | 1.074 | 1.639 | 167.77 | 38.8 |
| 10.2 | -1.15 | -1.84 | -1.46 | -0.31 | -0.26 | 0.18 | 3.33 | 3.48 | 3.38 | -0.32 | -0.17 | 0.11 | 1.054 | 1.611 | 166.55 | 38.5 |
| 10.3 | -1.12 | -1.84 | -1.49 | -0.28 | -0.22 | 0.22 | 3.41 | 3.45 | 3.33 | -0.43 | -0.17 | 0.12 | 1.054 | 1.611 | 168.19 | 38.6 |
| 10.4 | -1.33 | -1.84 | -1.54 | -0.10 | -0.21 | 0.22 | 3.40 | 3.30 | 3.17 | -0.42 | -0.14 | 0.21 | 1.019 | 1.615 | 170.21 | 39.4 |
| 10.5 | -1.42 | -1.80 | -1.45 | -0.07 | -0.22 | 0.15 | 3.17 | 3.26 | 3.06 | -0.22 | -0.18 | 0.23 | 0.993 | 1.594 | 169.58 | 39.2 |
| 10.6 | -1.37 | -1.88 | -1.44 | -0.18 | -0.15 | 0.11 | 3.04 | 3.17 | 3.03 | -0.20 | -0.19 | 0.24 | 0.973 | 1.584 | 170.17 | 39.5 |
| 10.7 | -1.34 | -1.89 | -1.42 | -0.19 | -0.12 | 0.06 | 2.97 | 3.00 | 2.95 | -0.23 | -0.17 | 0.23 | 0.949 | 1.565 | 169.74 | 39.5 |
| 10.8 | -1.34 | -1.84 | -1.39 | -0.17 | -0.08 | 0.04 | 2.91 | 2.84 | 2.92 | -0.24 | -0.16 | 0.18 | 0.934 | 1.547 | 169.37 | 39.4 |
| 10.9 | -1.35 | -1.74 | -1.42 | -0.17 | -0.05 | 0.07 | 2.84 | 2.80 | 2.91 | -0.20 | -0.08 | 0.16 | 0.927 | 1.537 | 169.82 | 39.2 |
| 11.0 | -1.37 | -1.79 | -1.45 | -0.20 | -0.13 | 0.08 | 2.74 | 2.76 | 2.84 | -0.20 | -0.02 | 0.18 | 0.905 | 1.535 | 171.11 | 39.7 |
| 11.1 | -1.31 | -1.80 | -1.48 | -0.23 | -0.19 | 0.06 | 2.64 | 2.59 | 2.79 | -0.21 | -0.10 | 0.20 | 0.881 | 1.519 | 170.88 | 40.1 |
| 11.2 | -1.29 | -1.69 | -1.52 | -0.24 | -0.14 | 0.06 | 2.64 | 2.48 | 2.68 | -0.26 | -0.15 | 0.20 | 0.867 | 1.499 | 170.22 | 40.0 |
| 11.3 | -1.32 | -1.62 | -1.49 | -0.21 | -0.10 | 0.04 | 2.62 | 2.48 | 2.62 | -0.31 | -0.14 | 0.24 | 0.863 | 1.490 | 170.69 | 39.9 |
| 11.4 | -1.37 | -1.65 | -1.54 | -0.18 | -0.11 | -0.03 | 2.55 | 2.47 | 2.55 | -0.31 | -0.13 | 0.25 | 0.844 | 1.494 | 172.58 | 40.5 |
| 11.5 | -1.37 | -1.65 | -1.50 | -0.15 | -0.09 | -0.05 | 2.45 | 2.41 | 2.45 | -0.33 | -0.15 | 0.21 | 0.824 | 1.479 | 172.40 | 40.6 |
| 12.0 | -1.32 | -1.64 | -1.49 | 0.02 | -0.06 | -0.09 | 2.06 | 1.95 | 2.00 | -0.27 | -0.15 | 0.14 | 0.710 | 1.410 | 171.51 | 42.4 |
| 12.5 | -1.32 | -1.45 | -1.40 | 0.05 | -0.01 | -0.03 | 1.74 | 1.55 | 1.59 | -0.22 | -0.05 | 0.04 | 0.613 | 1.329 | 168.34 | 44.1 |
| 13.0 | -1.24 | -1.28 | -1.29 | 0.08 | -0.04 | -0.02 | 1.47 | 1.32 | 1.35 | -0.19 | -0.10 | 0.07 | 0.549 | 1.254 | 165.25 | 45.0 |
| 13.5 | -1.05 | -1.05 | -1.03 | 0.06 | -0.04 | -0.07 | 1.18 | 1.09 | 1.11 | -0.12 | -0.04 | -0.02 | 0.496 | 1.135 | 155.34 | 43.8 |
| 14.0 | -0.90 | -0.94 | -0.83 | 0.09 | -0.04 | 0.02 | 1.04 | 0.93 | 0.97 | -0.10 | -0.07 | -0.02 | 0.467 | 1.052 | 149.23 | 42.8 |
| 14.5 | -0.78 | -0.73 | -0.71 | 0.06 | 0.00 | 0.02 | 0.90 | 0.81 | 0.95 | -0.07 | -0.12 | 0.03 | 0.457 | 0.973 | 142.99 | 40.7 |
| 15.0 | -0.67 | -0.63 | -0.67 | 0.08 | 0.08 | -0.02 | 0.77 | 0.73 | 0.78 | -0.03 | -0.07 | 0.03 | 0.417 | 0.912 | 138.59 | 41.2 |
| 15.5 | -0.55 | -0.49 | -0.52 | 0.05 | 0.06 | -0.03 | 0.68 | 0.65 | 0.66 | 0.00 | -0.01 | 0.01 | 0.401 | 0.825 | 129.56 | 39.3 |
| 16.0 | -0.42 | -0.39 | -0.42 | 0.01 | 0.00 | -0.02 | 0.63 | 0.60 | 0.62 | 0.01 | -0.02 | -0.01 | 0.408 | 0.757 | 122.77 | 36.2 |
| 16.5 | -0.35 | -0.31 | -0.35 | 0.02 | 0.01 | -0.02 | 0.58 | 0.55 | 0.55 | -0.01 | -0.02 | 0.00 | 0.400 | 0.704 | 117.71 | 34.8 |
| 17.0 | -0.30 | -0.25 | -0.27 | 0.02 | 0.01 | 0.00 | 0.52 | 0.52 | 0.49 | -0.01 | -0.02 | -0.01 | 0.392 | 0.651 | 112.19 | 33.6 |
| 17.5 | -0.23 | -0.20 | -0.20 | 0.00 | 0.00 | 0.00 | 0.45 | 0.46 | 0.45 | -0.01 | -0.02 | -0.01 | 0.381 | 0.596 | 105.72 | 32.6 |
| 18.0 | -0.16 | -0.14 | -0.12 | 0.00 | 0.01 | 0.00 | 0.40 | 0.42 | 0.41 | -0.01 | -0.01 | 0.00 | 0.382 | 0.536 | 97.79 | 30.5 |
| 18.5 | -0.06 | -0.06 | -0.06 | 0.00 | 0.01 | 0.01 | 0.36 | 0.37 | 0.38 | -0.01 | -0.01 | 0.00 | 0.394 | 0.464 | 87.03 | 27.0 |
| 19.0 | -0.02 | -0.01 | -0.01 | -0.01 | 0.01 | 0.00 | 0.32 | 0.34 | 0.34 | -0.01 | -0.01 | 0.00 | 0.400 | 0.416 | 80.16 | 25.0 |
| 19.5 | 0.05 | 0.06 | 0.06 | 0.01 | 0.02 | 0.00 | 0.28 | 0.30 | 0.30 | -0.01 | -0.01 | 0.01 | 0.422 | 0.350 | 69.08 | 21.3 |
| 20.0 | 0.13 | 0.14 | 0.15 | 0.01 | 0.00 | 0.00 | 0.30 | 0.33 | 0.33 | -0.02 | 0.00 | 0.00 | 0.494 | 0.324 | 65.65 | 15.4 |
| 20.5 | 0.16 | 0.16 | 0.15 | 0.00 | 0.01 | 0.01 | 0.32 | 0.34 | 0.34 | -0.02 | 0.00 | 0.00 | 0.512 | 0.325 | 67.46 | 14.4 |
| 21.0 | 0.16 | 0.15 | 0.15 | 0.01 | 0.00 | 0.00 | 0.29 | 0.29 | 0.29 | -0.02 | 0.00 | 0.01 | 0.491 | 0.296 | 62.93 | 15.0 |
| 21.5 | 0.16 | 0.16 | 0.16 | 0.00 | 0.00 | 0.00 | 0.28 | 0.29 | 0.29 | -0.02 | 0.00 | 0.01 | 0.495 | 0.291 | 63.35 | 14.6 |
| 22.0 | 0.16 | 0.15 | 0.16 | 0.01 | 0.00 | -0.01 | 0.23 | 0.24 | 0.24 | -0.01 | 0.00 | 0.00 | 0.468 | 0.254 | 56.62 | 15.6 |
| 22.5 | 0.21 | 0.20 | 0.20 | 0.01 | 0.00 | 0.00 | 0.17 | 0.18 | 0.18 | 0.00 | -0.01 | 0.00 | 0.489 | 0.183 | 41.80 | 13.1 |

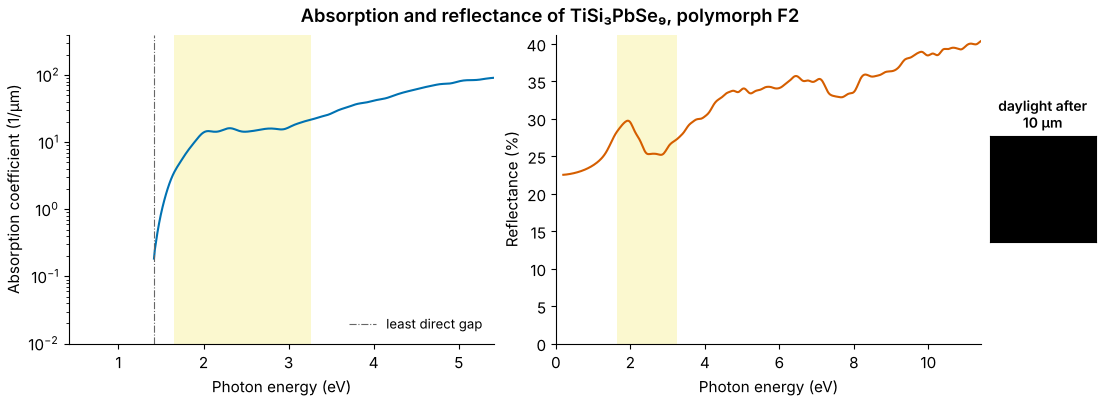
The absorption coefficient of the mean permittivity (left), and the reflectance face on as a mean over polarisations, smoothed by 0.05 eV (middle), moved up by 0.52 eV to HSE06's gap. Yellow marks the visible range. The square is the colour of daylight after 10 µm of the crystal, with no loss to reflection.

Daylight that has passed 10 µm of the crystal has the CIELAB coordinates L* 0, a* 0, b* 0, which is black. With no shift it has L* 0, a* 0, b* 0, which is black. Daylight and the eye are the CIE's standards, D65 and the observer of 1931.

These are the most prominent peaks of the mean ε₂ between bands below 11 eV, after smoothing by 0.1 eV. The shares are those of the transitions within 0.25 eV of each, by the shells on which they start and end.

| Energy (eV) | ε₂ | Largest shares |
| --- | --- | --- |
| 2.08 | 4.10 | Se p → Ti d 73% and Se p → Se p 8% |
| 5.02 | 8.70 | Se p → Se p 26%, Se p → Ti d 23% and Se p → Pb p 10% |

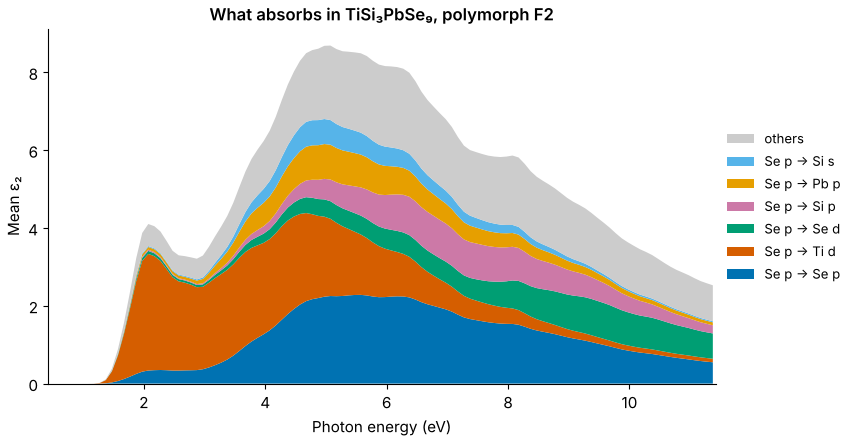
The mean ε₂, moved up by 0.52 eV to HSE06's gap, smoothed by 0.1 eV and split by the shells on which its transitions start and end. The shares are those at the coarser mesh's points, by the states' weights in the atoms' spheres.

#### Energy loss and films

A fast electron loses energy in proportion to −Im(1/ε), which peaks at a plasmon, where ε₁ passes through zero. A peak at which ε₁ stays far from zero comes from transitions between bands, and the main plasmon can lie above the range shown. Local fields, which are left out, move such peaks, and transitions above 30 eV count here only by their static part.

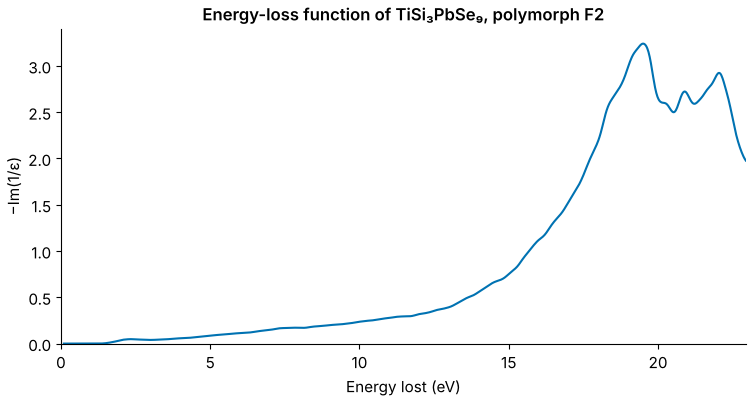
The loss function of the mean permittivity, as fast electrons would see it at small angles, moved up by 0.52 eV to HSE06's gap, smoothed by 0.1 eV.

| Peak (eV) | −Im(1/ε) | ε₁ there | ε₂ there |
| --- | --- | --- | --- |
| 19.50 | 3.24 | 0.06 | 0.30 |
| 22.04 | 2.92 | 0.16 | 0.23 |

A free-standing film of thickness d passes the share |(1 − r²) e^(iδ) / (1 − r² e^(2iδ))|² of the light, with r = (√ε − 1)/(√ε + 1) and δ = 2π √ε d/λ. The table gives it in %, for the mean permittivity.

| Wavelength (nm) | 50 nm | 200 nm | 1000 nm |
| --- | --- | --- | --- |
| 193 | 0.2 | 0.0 | 0.0 |
| 248 | 1.0 | 0.0 | 0.0 |
| 355 | 16.5 | 0.3 | 0.0 |
| 405 | 23.5 | 1.5 | 0.0 |
| 486 | 24.1 | 3.1 | 0.0 |
| 589 | 21.3 | 3.2 | 0.0 |
| 656 | 22.2 | 7.6 | 0.0 |
| 1064 | 49.6 | 82.6 | 37.8 |
| 1550 | 67.6 | 54.3 | 49.3 |
| 2500 | 84.3 | 40.0 | 54.5 |

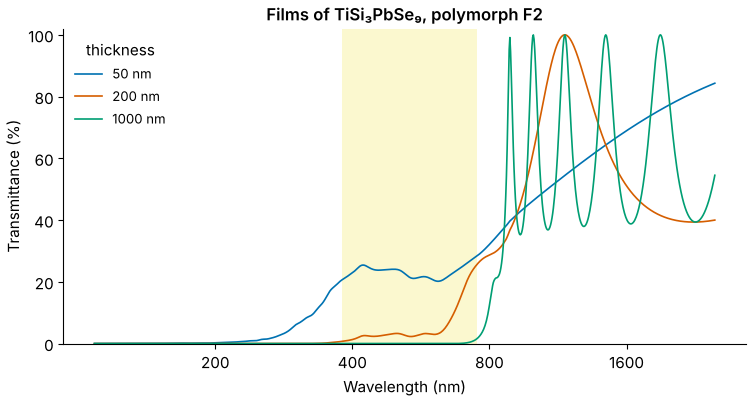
The transmittance of free-standing films of fine grains, with their interference fringes, moved up by 0.52 eV to HSE06's gap. Yellow marks the visible range.

#### Refractive index

Under the gap the principal indices are the roots of the tensor's eigenvalues, and the birefringence is the greatest less the least. The lattice's part, which lowers the index in the infrared, is left out.

| Wavelength (nm) | Least | Middle | Greatest | Mean | Birefringence |
| --- | --- | --- | --- | --- | --- |
| 1064 | 2.819 | 2.832 | 3.220 | 2.957 | 0.402 |
| 1550 | 2.750 | 2.767 | 3.081 | 2.866 | 0.331 |
| 2500 | 2.717 | 2.738 | 3.025 | 2.827 | 0.308 |
| 5000 | 2.703 | 2.726 | 3.001 | 2.810 | 0.299 |

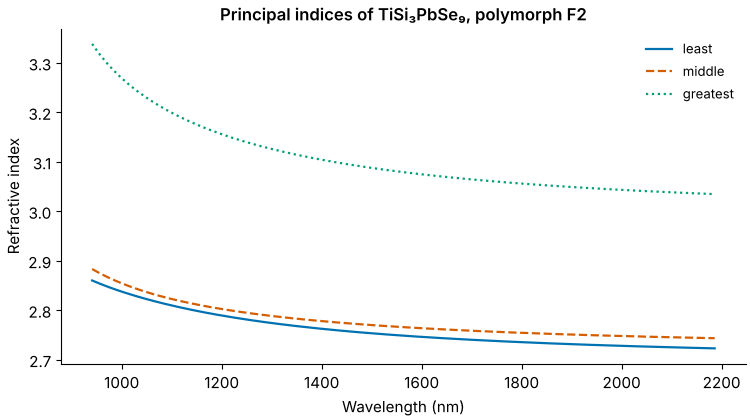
The three principal refractive indices where the crystal doesn't absorb by direct transitions, moved up by 0.52 eV to HSE06's gap. The lattice's part is left out.

Up to 1.06 eV the mean permittivity fits Sellmeier's form n² = 5.4055 + 2.4793 λ²/(λ² − 0.29760), with λ in µm, and misses by 4.3e-04 as a root mean square. From it come the group index, n − λ dn/dλ, and the dispersion of the group velocity, λ³/(2πc²) d²n/dλ². The lattice's part, which turns the dispersion negative in the infrared, is left out.

| Wavelength (nm) | Index | Group index | Dispersion (fs²/mm) |
| --- | --- | --- | --- |
| 1550 | 2.870 | 3.009 | 1346 |
| 2500 | 2.830 | 2.876 | 648 |

#### As a solar absorber

A film of thickness d with a mirror behind it absorbs the share 1 − exp(−2αd) of each energy in the standard spectrum AM1.5G (ASTM G173, 1000 W/m²), which gives its short-circuit current J. Its dark current is taken as the emission of a perfect absorber with its gap of 1.3668 eV, without spin–orbit coupling, at 300 K: J₀ = 2πq (kT)³ (x² + 2x + 2) exp(−x)/(h³c²) = 8.68e-18 mA/cm², with q the electron's charge and x the gap over kT. So a weak edge lowers the current, and isn't allowed to raise the open-circuit voltage, V = kT ln(J/J₀ + 1)/q. The efficiency is the greatest power on the diode's curve, J × V × the fill factor, over the sunlight's. All the sunlight above the gap would give 34.1 mA/cm² and 33.6%, which is Shockley and Queisser's limit. Defects, reflection and transport are left out.

| Thickness (nm) | J (mA/cm²) | Share of the light above the gap (%) | V (V) | Fill factor | Efficiency (%) |
| --- | --- | --- | --- | --- | --- |
| 50 | 17.50 | 51 | 1.090 | 0.890 | 17.0 |
| 100 | 22.90 | 67 | 1.097 | 0.890 | 22.3 |
| 200 | 26.40 | 77 | 1.100 | 0.890 | 25.9 |
| 500 | 29.22 | 86 | 1.103 | 0.891 | 28.7 |
| 1000 | 30.60 | 90 | 1.104 | 0.891 | 30.1 |
| 2000 | 31.50 | 92 | 1.105 | 0.891 | 31.0 |
| 5000 | 32.04 | 94 | 1.105 | 0.891 | 31.5 |

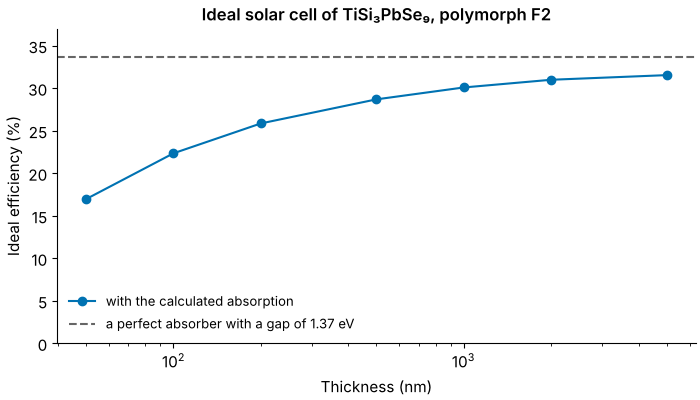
An ideal solar cell's efficiency against the film's thickness, with two passes of the light and a perfect absorber's dark current.

#### Error bars

Each value was found again from the coarser mesh's spectrum, and with the gap raised by its own error bar. Its error bar is the root of the sum of the two changes' squares. That covers the sampling of the Brillouin zone alone. The last column has each value with r²SCAN+rVV10's own gap, and so shows how much it hangs on the functional. Neither covers excitons, local fields or the lattice's motion.

|  | Finer mesh | Coarser mesh | Gap raised by its error bar | ± | With no shift |
| --- | --- | --- | --- | --- | --- |
| Mean electronic permittivity after the shift | 7.884 | 7.890 | 7.876 | 0.009 | 8.883 |
| Least principal permittivity | 7.280 | 7.391 | 7.274 | 0.111 | 8.122 |
| Greatest principal permittivity | 8.963 | 8.832 | 8.953 | 0.132 | 10.294 |
| Mean index at 1064 nm | 2.9571 | 2.9489 | 2.9546 | 0.0085 | – |
| Birefringence at 1064 nm without local fields | 0.4016 | 0.3436 | 0.3998 | 0.0580 | – |
| Energy at which absorption first reaches 1 per µm (eV) | 1.512 | 1.605 | 1.517 | 0.094 | 1.027 |
| Absorption 0.5 eV above the least direct gap (1/µm) | 10.95 | 9.38 | 10.98 | 1.57 | 7.81 |
| Absorption 1 eV above the least direct gap (1/µm) | 14.76 | 17.30 | 14.80 | 2.54 | 11.32 |
| Ideal solar efficiency of a 500 nm film (%) | 28.69 | 26.23 | 28.61 | 2.45 | 24.57 |
| Ideal solar efficiency of a 2 µm film (%) | 30.99 | 29.27 | 30.84 | 1.73 | 26.36 |
| Solar limit of a perfect absorber with the same gap (%) | 33.63 | 33.63 | 33.62 | 0.01 | 26.96 |
| Reflectance at 589 nm (%) | 28.39 | 29.28 | 28.44 | 0.89 | 25.94 |

The error bar of HSE06's gaps is the 0.0049 eV between its two meshes, and covers the mesh alone.

#### Limits

The least gap is 0.05 eV under the least direct one, and absorption between the two, which needs a phonon, is left out.

The shift rests on HSE06. Another hybrid can give another gap, which the error bars don't cover.

Local fields differ between the axes, so they can change the birefringence by far more than its error bar here. A self-consistent response to a field includes them, and this spectrum doesn't.

Gaussians at a few k-points give the absorption just above the edge as separate bumps, and what they spill under the least direct gap is cut from ε₂ but kept in ε₁. So the onset and any thin film's efficiency are rough.



Further known sources of error: the limited number of empty bands.

## Carrier masses, polarons and mobility of TiSi3PbSe9 (F2)

The bands are VASP's, in r²SCAN, with a Hubbard U where the polymorph has one.

The values are those of state F2-1, which stands for the polymorph.

### The bands

The cell, in Å, is the one relaxed in r²SCAN+rVV10, with 56 atoms. Tensors below are in its Cartesian frame, directions in square brackets are the nearest short multiples of its vectors, within 8°, and k-points are fractions of its reciprocal vectors.

```
    6.1358     0.0130    -0.0010
    0.5585    14.6448    -0.0139
    0.5617     1.6803    16.5720
```

The density was found in r²SCAN without spin–orbit coupling, in VASP, with plane waves to 500 eV on a 4×2×2 mesh. rVV10, which serves the forces, is left out.

VASP printed these iterations, with the energy, its change and the residuals:

```
       N       E                     dE             d eps       ncg     rms          rms(c)
DAV:   1    -0.946527727409E+03   -0.94653E+03   -0.16514E+01  9672   0.309E+01    0.108E+01
DAV:   2    -0.944114266328E+03    0.24135E+01   -0.90841E+00  9160   0.238E+01    0.140E+01
DAV:   3    -0.942379131455E+03    0.17351E+01   -0.90387E+00  8936   0.297E+01    0.535E+00
DAV:   4    -0.942012595162E+03    0.36654E+00   -0.10965E+00  9776   0.716E+00    0.166E+00
DAV:   5    -0.942081741782E+03   -0.69147E-01   -0.44752E-01  9184   0.395E+00    0.156E+00
DAV:   6    -0.942038095153E+03    0.43647E-01   -0.85713E-02  9424   0.271E+00    0.419E-01
DAV:   7    -0.942041008817E+03   -0.29137E-02   -0.30580E-02  9584   0.917E-01    0.290E-01
DAV:   8    -0.942039682384E+03    0.13264E-02   -0.78682E-03  9752   0.471E-01    0.138E-01
DAV:   9    -0.942039623609E+03    0.58775E-04   -0.23317E-03  8824   0.149E-01    0.475E-02
DAV:  10    -0.942039610386E+03    0.13222E-04   -0.24870E-04  5752   0.812E-02    0.225E-02
DAV:  11    -0.942039617155E+03   -0.67693E-05   -0.89252E-05  4832   0.709E-02
   1 F= -.94203962E+03 E0= -.94203962E+03  d E =-.322813E-21
```

Transport needs the bands' slopes within a few kT of each edge, which a uniform mesh smooths over where a valley is narrow. So the levels were found on an 8×4×4 mesh, and its spacing was then halved, up to three times, wherever a band bends sharply near an edge. That gave 156 distinct k-points, 68 of them on the uniform mesh. 24 valence and 11 conduction bands come within 1.2 eV of the edges, and BoltzTraP2 fitted each by a Fourier series that reaches 122 Å in real space.

These are the levels in eV that VASP returned at those k-points, beginning with the nearest to either edge. V1 is the highest valence level and C1 the lowest conduction level.

| k | V3 | V2 | V1 | C1 | C2 | C3 |
| --- | --- | --- | --- | --- | --- | --- |
| (0, 0, 0.5) | 2.1307 | 2.2456 | 2.3579 | 3.2617 | 3.2887 | 3.5456 |
| (0, 0, 0.375) | 2.1222 | 2.2439 | 2.3576 | 3.2608 | 3.2889 | 3.5432 |
| (0, 0, 0.25) | 2.0986 | 2.2396 | 2.3567 | 3.2587 | 3.2893 | 3.5375 |
| (0, 0.125, −0.375) | 2.1187 | 2.2455 | 2.3561 | 3.2590 | 3.2901 | 3.5470 |
| (0.5, 0.5, 0.5) | 2.0386 | 2.1166 | 2.1723 | 3.2100 | 3.2611 | 3.4132 |
| (0, 0, 0.125) | 2.0828 | 2.2350 | 2.3557 | 3.2568 | 3.2895 | 3.5321 |
| (0.375, 0.25, 0.5) | 2.0431 | 2.1170 | 2.1336 | 3.2102 | 3.2758 | 3.4148 |
| (0.5, 0.25, 0.5) | 2.0473 | 2.1059 | 2.1588 | 3.2102 | 3.2566 | 3.4098 |
| (0.375, 0.5, 0.5) | 2.0609 | 2.1066 | 2.1423 | 3.2103 | 3.2762 | 3.4157 |
| (0, 0.125, −0.25) | 2.0960 | 2.2412 | 2.3554 | 3.2581 | 3.2895 | 3.5417 |
| (0, 0, 0) | 2.0846 | 2.2331 | 2.3553 | 3.2561 | 3.2896 | 3.5299 |
| (0.375, 0.5, −0.25) | 2.0295 | 2.0967 | 2.1254 | 3.2108 | 3.2769 | 3.4087 |
| (0.5, 0.5, 0.25) | 2.0171 | 2.1203 | 2.1594 | 3.2108 | 3.2622 | 3.4074 |
| (0.375, 0.25, −0.25) | 2.0396 | 2.0991 | 2.1136 | 3.2110 | 3.2755 | 3.4068 |
| (0.5, 0, 0.5) | 2.0496 | 2.1238 | 2.1247 | 3.2110 | 3.2510 | 3.4040 |
| (0.5, 0.25, 0.25) | 2.0059 | 2.1210 | 2.1604 | 3.2110 | 3.2584 | 3.4047 |
| (0, 0.125, 0.5) | 2.1280 | 2.2480 | 2.3548 | 3.2583 | 3.2911 | 3.5490 |
| (0.375, 0.25, 0.25) | 2.0650 | 2.1029 | 2.1308 | 3.2115 | 3.2771 | 3.4081 |
| (0.5, 0.5, 0) | 1.9948 | 2.1230 | 2.1450 | 3.2117 | 3.2632 | 3.4018 |
| (0.375, 0.5, 0.25) | 2.0453 | 2.1094 | 2.1276 | 3.2118 | 3.2776 | 3.4094 |
| (0.5, 0.25, −0.25) | 2.0394 | 2.1102 | 2.1466 | 3.2120 | 3.2568 | 3.4040 |
| (0.375, 0.25, 0) | 2.0617 | 2.0786 | 2.1104 | 3.2123 | 3.2768 | 3.4002 |
| (0.375, 0.5, 0) | 2.0287 | 2.0998 | 2.1068 | 3.2123 | 3.2783 | 3.4025 |
| (0.5, 0, 0.25) | 2.0287 | 2.1177 | 2.1436 | 3.2128 | 3.2519 | 3.3994 |
| (0.5, 0.25, 0) | 2.0035 | 2.1191 | 2.1508 | 3.2128 | 3.2587 | 3.3990 |
| (0, 0.125, −0.125) | 2.0812 | 2.2374 | 2.3527 | 3.2562 | 3.2897 | 3.5362 |
| (0, 0.125, 0.375) | 2.1229 | 2.2473 | 2.3522 | 3.2564 | 3.2919 | 3.5462 |
| (0.5, 0, 0) | 2.0018 | 2.1101 | 2.1568 | 3.2146 | 3.2530 | 3.3950 |
| (0, 0.125, 0) | 2.0865 | 2.2366 | 2.3497 | 3.2546 | 3.2904 | 3.5337 |
| (0, 0.125, 0.25) | 2.1077 | 2.2437 | 2.3495 | 3.2547 | 3.2919 | 3.5406 |
| (0, 0.125, 0.125) | 2.0933 | 2.2393 | 2.3483 | 3.2540 | 3.2913 | 3.5354 |
| (0.375, −0.25, 0.5) | 2.0540 | 2.0915 | 2.1304 | 3.2194 | 3.2584 | 3.4350 |
| (0, 0.25, −0.375) | 2.1146 | 2.2540 | 2.3464 | 3.2537 | 3.2931 | 3.5574 |
| (0.375, −0.25, −0.25) | 2.0623 | 2.0790 | 2.1111 | 3.2200 | 3.2586 | 3.4304 |
| (0.375, 0, 0.5) | 2.0492 | 2.0941 | 2.1294 | 3.2201 | 3.2570 | 3.4325 |
| (0.375, −0.25, 0.25) | 2.0162 | 2.1034 | 2.1215 | 3.2207 | 3.2603 | 3.4306 |
| (0.375, 0, 0.25) | 2.0267 | 2.0979 | 2.1247 | 3.2210 | 3.2590 | 3.4273 |
| (0, 0.25, 0.5) | 2.1216 | 2.2568 | 2.3448 | 3.2524 | 3.2945 | 3.5589 |
| (0, 0.25, −0.25) | 2.0996 | 2.2499 | 2.3445 | 3.2540 | 3.2917 | 3.5527 |
| (0.375, −0.25, 0) | 2.0302 | 2.0906 | 2.1111 | 3.2214 | 3.2605 | 3.4261 |
| (0.375, 0, −0.25) | 2.0694 | 2.0859 | 2.1083 | 3.2215 | 3.2556 | 3.4255 |
| (0.375, 0, 0) | 2.0430 | 2.0722 | 2.1170 | 3.2224 | 3.2577 | 3.4206 |
| (0.25, 0.5, −0.25) | 2.0489 | 2.0948 | 2.1612 | 3.2246 | 3.3103 | 3.4408 |
| (0, 0.25, 0.375) | 2.1200 | 2.2567 | 2.3407 | 3.2510 | 3.2949 | 3.5560 |
| (0.25, 0.5, 0.5) | 2.0489 | 2.0964 | 2.1718 | 3.2253 | 3.3109 | 3.4465 |
| (0, 0.25, −0.125) | 2.0924 | 2.2468 | 2.3395 | 3.2531 | 3.2910 | 3.5476 |
| (0.25, 0.5, 0) | 2.0059 | 2.1138 | 2.1675 | 3.2264 | 3.3092 | 3.4382 |
| (0.25, 0.5, 0.25) | 2.0231 | 2.1067 | 2.1741 | 3.2272 | 3.3098 | 3.4436 |
| (0.25, 0.25, −0.25) | 2.0574 | 2.0903 | 2.1430 | 3.2286 | 3.3095 | 3.4503 |
| (0.25, 0.25, 0) | 2.0486 | 2.0927 | 2.1590 | 3.2293 | 3.3082 | 3.4471 |
| (0.25, 0.25, 0.5) | 2.0336 | 2.1063 | 2.1444 | 3.2294 | 3.3108 | 3.4560 |
| (0, 0.25, 0.25) | 2.1153 | 2.2536 | 2.3359 | 3.2503 | 3.2942 | 3.5508 |
| (0.25, 0.25, 0.25) | 2.0467 | 2.1009 | 2.1556 | 3.2302 | 3.3095 | 3.4526 |
| (0, 0.25, 0) | 2.1003 | 2.2465 | 2.3346 | 3.2517 | 3.2915 | 3.5450 |
| (0, 0.25, 0.125) | 2.1094 | 2.2494 | 2.3332 | 3.2506 | 3.2928 | 3.5462 |
| (0, 0.375, −0.375) | 2.1121 | 2.2697 | 2.3290 | 3.2496 | 3.2949 | 3.5734 |
| (0.25, −0.25, −0.25) | 2.0562 | 2.1041 | 2.1522 | 3.2377 | 3.2844 | 3.4563 |
| (0, 0.375, 0.5) | 2.1153 | 2.2729 | 2.3278 | 3.2485 | 3.2960 | 3.5743 |
| (0.25, −0.25, 0.5) | 2.0696 | 2.0874 | 2.1629 | 3.2393 | 3.2859 | 3.4581 |
| (0.25, −0.25, 0) | 2.0237 | 2.1224 | 2.1571 | 3.2394 | 3.2847 | 3.4550 |
| (0, 0.375, −0.25) | 2.1067 | 2.2650 | 2.3262 | 3.2505 | 3.2931 | 3.5697 |
| (0.25, −0.25, 0.25) | 2.0537 | 2.1020 | 2.1678 | 3.2410 | 3.2862 | 3.4567 |
| (0, 0.375, 0.375) | 2.1156 | 2.2729 | 2.3238 | 3.2480 | 3.2958 | 3.5719 |
| (0.062, 0, −0.125) | 2.0741 | 2.1792 | 2.3208 | 3.2593 | 3.2914 | 3.5308 |
| (0, 0.375, −0.125) | 2.1075 | 2.2612 | 2.3204 | 3.2506 | 3.2917 | 3.5654 |
| (0.25, 0, 0) | 2.0572 | 2.1125 | 2.1449 | 3.2455 | 3.2804 | 3.4684 |
| (0.25, 0, −0.25) | 2.0660 | 2.1036 | 2.1355 | 3.2457 | 3.2797 | 3.4704 |
| (0.062, 0, −0.25) | 2.0767 | 2.1836 | 2.3198 | 3.2612 | 3.2914 | 3.5358 |
| (0.062, 0, 0) | 2.0870 | 2.1784 | 2.3197 | 3.2586 | 3.2914 | 3.5269 |
| (0.25, 0, 0.25) | 2.0548 | 2.1070 | 2.1429 | 3.2466 | 3.2833 | 3.4699 |
| (0.25, 0, 0.5) | 2.0576 | 2.1015 | 2.1342 | 3.2469 | 3.2826 | 3.4717 |
| (0, 0.375, 0.25) | 2.1171 | 2.2691 | 2.3188 | 3.2482 | 3.2945 | 3.5675 |
| (0, 0.5, 0.5) | 2.1125 | 2.2866 | 2.3140 | 3.2474 | 3.2963 | 3.5910 |
| (0, 0.5, 0.375) | 2.1127 | 2.2842 | 2.3132 | 3.2477 | 3.2956 | 3.5898 |
| (0.062, 0, −0.375) | 2.1026 | 2.1894 | 2.3174 | 3.2632 | 3.2915 | 3.5389 |
| (0, 0.5, 0.25) | 2.1137 | 2.2784 | 2.3103 | 3.2485 | 3.2939 | 3.5870 |
| (0.125, 0.5, −0.25) | 2.0583 | 2.1327 | 2.1903 | 3.2485 | 3.3075 | 3.5391 |
| (0.125, 0.5, 0) | 2.1177 | 2.1249 | 2.1876 | 3.2486 | 3.3048 | 3.5385 |
| (0.125, 0.5, 0.5) | 2.0869 | 2.1451 | 2.2103 | 3.2486 | 3.3100 | 3.5421 |
| (0.062, 0, 0.125) | 2.1046 | 2.1827 | 2.3171 | 3.2593 | 3.2915 | 3.5262 |
| (0.125, 0.5, 0.25) | 2.1216 | 2.1368 | 2.2123 | 3.2488 | 3.3073 | 3.5415 |
| (0.062, −0.375, −0.375) | 2.0972 | 2.2213 | 2.2819 | 3.2488 | 3.2990 | 3.5607 |
| (0.062, −0.375, −0.25) | 2.0990 | 2.2203 | 2.2769 | 3.2488 | 3.2974 | 3.5575 |
| (0, 0.375, 0.125) | 2.1177 | 2.2638 | 2.3151 | 3.2490 | 3.2928 | 3.5639 |
| (0.062, 0.5, 0.5) | 2.1097 | 2.2460 | 2.2631 | 3.2490 | 3.3005 | 3.5798 |
| (0, 0.5, 0.125) | 2.1167 | 2.2725 | 2.3061 | 3.2492 | 3.2921 | 3.5845 |
| (0.062, 0.5, 0.375) | 2.1185 | 2.2397 | 2.2650 | 3.2492 | 3.2998 | 3.5790 |
| (0.062, 0.5, −0.375) | 2.0995 | 2.2483 | 2.2591 | 3.2492 | 3.2997 | 3.5791 |
| (0.062, −0.375, 0.5) | 2.1023 | 2.2185 | 2.2868 | 3.2493 | 3.2995 | 3.5611 |
| (0.062, −0.375, −0.125) | 2.1077 | 2.2158 | 2.2739 | 3.2494 | 3.2955 | 3.5534 |
| (0, 0.5, 0) | 2.1188 | 2.2700 | 2.3039 | 3.2495 | 3.2914 | 3.5835 |
| (0.062, 0.5, 0.25) | 2.1243 | 2.2337 | 2.2619 | 3.2497 | 3.2981 | 3.5772 |
| (0.062, 0.5, −0.25) | 2.0952 | 2.2439 | 2.2565 | 3.2497 | 3.2979 | 3.5773 |
| (0.062, 0.125, −0.25) | 2.0784 | 2.1904 | 2.3161 | 3.2606 | 3.2936 | 3.5427 |
| (0.062, −0.125, 0.125) | 2.1009 | 2.1810 | 2.3161 | 3.2579 | 3.2908 | 3.5260 |
| (0.062, −0.125, 0.25) | 2.1176 | 2.1853 | 2.3161 | 3.2597 | 3.2910 | 3.5292 |
| (0, 0.375, 0) | 2.1139 | 2.2606 | 2.3155 | 3.2500 | 3.2916 | 3.5630 |
| (0.062, 0.5, −0.125) | 2.1034 | 2.2382 | 2.2529 | 3.2501 | 3.2961 | 3.5753 |
| (0.062, 0.5, 0.125) | 2.1251 | 2.2314 | 2.2553 | 3.2502 | 3.2962 | 3.5752 |
| (0.062, −0.375, 0) | 2.1168 | 2.2103 | 2.2748 | 3.2502 | 3.2944 | 3.5508 |
| (0.062, −0.375, 0.375) | 2.1106 | 2.2136 | 2.2889 | 3.2502 | 3.2984 | 3.5585 |
| (0.062, 0.5, 0) | 2.1173 | 2.2337 | 2.2510 | 3.2503 | 3.2954 | 3.5744 |
| (0.062, 0.375, 0.25) | 2.1289 | 2.2362 | 2.2618 | 3.2506 | 3.2989 | 3.5653 |
| (0.062, 0.375, 0.375) | 2.1258 | 2.2397 | 2.2675 | 3.2506 | 3.3002 | 3.5681 |
| (0.062, 0.125, −0.125) | 2.0762 | 2.1858 | 2.3152 | 3.2587 | 3.2934 | 3.5382 |
| (0.062, −0.125, 0) | 2.0893 | 2.1799 | 2.3152 | 3.2563 | 3.2912 | 3.5265 |
| (0.062, −0.125, 0.375) | 2.1236 | 2.1894 | 2.3151 | 3.2606 | 3.2919 | 3.5343 |
| (0.062, −0.375, 0.125) | 2.1196 | 2.2075 | 2.2802 | 3.2508 | 3.2948 | 3.5512 |
| (0.062, −0.375, 0.25) | 2.1168 | 2.2090 | 2.2863 | 3.2508 | 3.2965 | 3.5544 |
| (0.062, 0, 0.5) | 2.1227 | 2.1943 | 2.3148 | 3.2641 | 3.2915 | 3.5383 |
| (0.062, 0.375, 0.125) | 2.1240 | 2.2287 | 2.2608 | 3.2511 | 3.2971 | 3.5635 |
| (0.062, −0.25, −0.25) | 2.0990 | 2.1975 | 2.2983 | 3.2511 | 3.2958 | 3.5424 |
| (0.062, 0.375, 0.5) | 2.1157 | 2.2376 | 2.2744 | 3.2512 | 3.3005 | 3.5701 |
| (0.062, 0, 0.25) | 2.1234 | 2.1899 | 2.3146 | 3.2612 | 3.2916 | 3.5293 |
| (0.062, −0.25, −0.125) | 2.1032 | 2.1944 | 2.2970 | 3.2514 | 3.2942 | 3.5376 |
| (0.062, −0.125, −0.125) | 2.0868 | 2.1819 | 2.3141 | 3.2558 | 3.2921 | 3.5302 |
| (0.062, 0.375, 0) | 2.1107 | 2.2222 | 2.2660 | 3.2518 | 3.2961 | 3.5636 |
| (0.062, −0.25, −0.375) | 2.0991 | 2.1989 | 2.3013 | 3.2518 | 3.2970 | 3.5458 |
| (0.062, −0.125, 0.5) | 2.1171 | 2.1904 | 2.3139 | 3.2599 | 3.2930 | 3.5382 |
| (0.062, 0.375, −0.375) | 2.1007 | 2.2315 | 2.2790 | 3.2520 | 3.2995 | 3.5701 |
| (0.062, 0, 0.375) | 2.1302 | 2.1948 | 2.3136 | 3.2632 | 3.2915 | 3.5342 |
| (0.125, −0.25, −0.25) | 2.0900 | 2.1185 | 2.2036 | 3.2523 | 3.2997 | 3.5310 |
| (0.062, 0.125, −0.375) | 2.1025 | 2.1976 | 2.3135 | 3.2617 | 3.2943 | 3.5456 |
| (0.062, 0.375, −0.125) | 2.0944 | 2.2210 | 2.2737 | 3.2524 | 3.2963 | 3.5656 |
| (0.062, −0.25, 0) | 2.1066 | 2.1909 | 2.2987 | 3.2524 | 3.2929 | 3.5342 |
| (0.062, 0.375, −0.25) | 2.0893 | 2.2249 | 2.2789 | 3.2525 | 3.2978 | 3.5682 |
| (0.062, −0.125, −0.375) | 2.1019 | 2.1884 | 2.3133 | 3.2582 | 3.2935 | 3.5387 |
| (0.062, −0.125, −0.25) | 2.0894 | 2.1851 | 2.3133 | 3.2565 | 3.2931 | 3.5353 |
| (0.062, −0.25, 0.5) | 2.1076 | 2.1981 | 2.3047 | 3.2532 | 3.2969 | 3.5458 |
| (0.062, 0.25, 0.125) | 2.1184 | 2.2084 | 2.2860 | 3.2533 | 3.2970 | 3.5470 |
| (0.062, 0.25, 0.25) | 2.1296 | 2.2164 | 2.2850 | 3.2533 | 3.2983 | 3.5494 |
| (0.125, −0.25, 0) | 2.1117 | 2.1225 | 2.2147 | 3.2534 | 3.2967 | 3.5254 |
| (0.062, −0.25, 0.125) | 2.1088 | 2.1895 | 2.3026 | 3.2537 | 3.2927 | 3.5342 |
| (0.125, 0.25, 0) | 2.0991 | 2.1194 | 2.2163 | 3.2539 | 3.3044 | 3.5246 |
| (0.125, 0.25, 0.25) | 2.1056 | 2.1583 | 2.2152 | 3.2542 | 3.3064 | 3.5276 |
| (0.062, 0.25, 0) | 2.1003 | 2.2016 | 2.2918 | 3.2542 | 3.2959 | 3.5475 |
| (0.062, 0.25, 0.375) | 2.1299 | 2.2201 | 2.2893 | 3.2542 | 3.2992 | 3.5533 |
| (0.125, −0.25, 0.5) | 2.0845 | 2.1224 | 2.2248 | 3.2543 | 3.3019 | 3.5313 |
| (0.062, −0.25, 0.375) | 2.1151 | 2.1951 | 2.3068 | 3.2544 | 3.2956 | 3.5423 |
| (0.062, −0.25, 0.25) | 2.1141 | 2.1915 | 2.3061 | 3.2546 | 3.2938 | 3.5375 |
| (0.062, 0.125, 0) | 2.0909 | 2.1862 | 2.3111 | 3.2572 | 3.2939 | 3.5345 |
| (0.125, −0.25, 0.25) | 2.1012 | 2.1262 | 2.2364 | 3.2554 | 3.2988 | 3.5259 |
| (0.062, 0.25, 0.5) | 2.1199 | 2.2179 | 2.2956 | 3.2555 | 3.2990 | 3.5564 |
| (0.062, 0.25, −0.125) | 2.0835 | 2.2003 | 2.2984 | 3.2556 | 3.2957 | 3.5506 |
| (0.125, 0.25, −0.25) | 2.0468 | 2.1130 | 2.2178 | 3.2561 | 3.3062 | 3.5286 |
| (0.125, 0.25, 0.5) | 2.0734 | 2.1503 | 2.2172 | 3.2564 | 3.3082 | 3.5317 |
| (0.062, 0.25, −0.375) | 2.1014 | 2.2114 | 2.3007 | 3.2565 | 3.2979 | 3.5568 |
| (0.062, 0.25, −0.25) | 2.0828 | 2.2044 | 2.3019 | 3.2566 | 3.2965 | 3.5544 |
| (0.062, 0.125, 0.125) | 2.1108 | 2.1926 | 2.3061 | 3.2567 | 3.2947 | 3.5338 |
| (0.062, 0.125, 0.5) | 2.1232 | 2.2040 | 2.3088 | 3.2611 | 3.2952 | 3.5449 |
| (0.062, 0.125, 0.25) | 2.1277 | 2.2011 | 2.3033 | 3.2576 | 3.2955 | 3.5365 |
| (0.062, 0.125, 0.375) | 2.1321 | 2.2058 | 2.3046 | 3.2594 | 3.2957 | 3.5412 |
| (0.125, 0, 0) | 2.0921 | 2.1164 | 2.2385 | 3.2619 | 3.2933 | 3.5152 |
| (0.125, 0, −0.25) | 2.0772 | 2.1058 | 2.2261 | 3.2643 | 3.2941 | 3.5213 |
| (0.125, 0, 0.25) | 2.0886 | 2.1463 | 2.2377 | 3.2645 | 3.2947 | 3.5164 |
| (0.125, 0, 0.5) | 2.0775 | 2.1348 | 2.2257 | 3.2670 | 3.2954 | 3.5226 |

BoltzTraP2 returned 2.3580 eV for the valence band's top and 3.2079 eV for the conduction band's bottom. Their difference is a gap of 0.850 eV, against 0.845 eV in the run that relaxed the cell, which had rVV10 and other settings. A semilocal gap is too narrow, and a hybrid functional widens it by mixing in exact exchange. In separate runs in our DFT code, the dielectric-dependent hybrid of r²SCAN made this state's gap 0.697 eV wider than r²SCAN did, so for transport the two sides were moved that much further apart. That matters only for carriers that heat excites across it, and leaves the masses as they are.

A series can swing between its points, so 40 further k-points beside the edges were calculated and kept out of the fit:

| k | V1 calculated | V1 fitted | C1 calculated | C1 fitted |
| --- | --- | --- | --- | --- |
| (0.004, −0.018, −0.011) | 2.3551 | 2.3551 | 3.2561 | 3.2561 |
| (−0.02, −0.013, 0.028) | 2.3518 | 2.3519 | 3.2565 | 3.2564 |
| (−0.012, 0.048, −0.071) | 2.3536 | 2.3536 | 3.2565 | 3.2564 |
| (−0.051, 0.088, 0.057) | 2.3294 | 2.3297 | 3.2564 | 3.2564 |
| (0.004, −0.018, 0.239) | 2.3566 | 2.3565 | 3.2588 | 3.2588 |
| (−0.02, −0.013, 0.278) | 2.3545 | 2.3548 | 3.2597 | 3.2597 |
| (−0.012, 0.048, 0.179) | 2.3540 | 2.3541 | 3.2566 | 3.2566 |
| (−0.051, 0.088, 0.307) | 2.3290 | 2.3293 | 3.2583 | 3.2584 |
| (0.004, −0.018, 0.489) | 2.3577 | 2.3577 | 3.2617 | 3.2616 |
| (−0.02, −0.013, −0.472) | 2.3528 | 2.3528 | 3.2619 | 3.2618 |
| (−0.012, 0.048, 0.429) | 2.3559 | 2.3560 | 3.2605 | 3.2605 |
| (−0.051, 0.088, −0.443) | 2.3284 | 2.3282 | 3.2615 | 3.2615 |
| (0.004, 0.232, 0.489) | 2.3458 | 2.3458 | 3.2531 | 3.2531 |
| (−0.02, 0.237, −0.472) | 2.3439 | 2.3435 | 3.2532 | 3.2532 |
| (−0.012, 0.298, 0.429) | 2.3367 | 2.3372 | 3.2497 | 3.2497 |
| (−0.051, 0.338, −0.443) | 2.3074 | 2.3074 | 3.2503 | 3.2502 |
| (0.004, 0.232, −0.261) | 2.3466 | 2.3466 | 3.2547 | 3.2547 |
| (−0.02, 0.237, −0.222) | 2.3415 | 2.3409 | 3.2542 | 3.2541 |
| (−0.012, 0.298, −0.321) | 2.3389 | 2.3389 | 3.2521 | 3.2521 |
| (−0.051, 0.338, −0.193) | 2.3030 | 2.3029 | 3.2515 | 3.2514 |
| (0.379, 0.232, 0.489) | 2.1327 | 2.1339 | 3.2105 | 3.2106 |
| (0.355, 0.237, −0.472) | 2.1265 | 2.1291 | 3.2113 | 3.2121 |
| (0.363, 0.298, 0.429) | 2.1363 | 2.1364 | 3.2100 | 3.2099 |
| (0.324, 0.338, −0.443) | 2.1325 | 2.1359 | 3.2118 | 3.2118 |
| (0.379, 0.232, −0.261) | 2.1142 | 2.1141 | 3.2113 | 3.2114 |
| (0.355, 0.237, −0.222) | 2.1039 | 2.1108 | 3.2122 | 3.2129 |
| (0.363, 0.298, −0.321) | 2.1220 | 2.1216 | 3.2100 | 3.2098 |
| (0.324, 0.338, −0.193) | 2.1250 | 2.1226 | 3.2128 | 3.2123 |
| (0.379, 0.482, 0.489) | 2.1443 | 2.1429 | 3.2099 | 3.2097 |
| (0.355, 0.487, −0.472) | 2.1368 | 2.1415 | 3.2106 | 3.2107 |
| (0.363, −0.452, 0.429) | 2.1369 | 2.1404 | 3.2123 | 3.2128 |
| (0.324, −0.412, −0.443) | 2.1321 | 2.1450 | 3.2160 | 3.2172 |
| (−0.496, 0.232, 0.489) | 2.1572 | 2.1564 | 3.2103 | 3.2104 |
| (0.48, 0.237, −0.472) | 2.1554 | 2.1554 | 3.2101 | 3.2097 |
| (0.488, 0.298, 0.429) | 2.1648 | 2.1660 | 3.2099 | 3.2095 |
| (0.449, 0.338, −0.443) | 2.1609 | 2.1570 | 3.2095 | 3.2086 |
| (−0.496, 0.482, 0.489) | 2.1722 | 2.1722 | 3.2101 | 3.2100 |
| (0.48, 0.487, −0.472) | 2.1713 | 2.1705 | 3.2100 | 3.2099 |
| (0.488, −0.452, 0.429) | 2.1698 | 2.1693 | 3.2103 | 3.2102 |
| (0.449, −0.412, −0.443) | 2.1628 | 2.1593 | 3.2105 | 3.2108 |

Over all the bands, weighted by how near each level is to its edge, the root mean square miss is 1.5 meV. The series overshoots the calculated edges by 2 meV at most.

### Valleys and band edges

A valley is a minimum of a band's distance from the gap. Minima with a barrier of under 15 meV between them count as one valley, which is placed at a point of symmetry if it holds one, and its depth is that of its lowest point. These lie within 0.3 eV of their edge. Copies are those that symmetry makes, less any that are joined in that way, and more copies or bands hold more carriers at the same energy.

| Carriers | k | Depth (eV) | Copies | Bands |
| --- | --- | --- | --- | --- |
| holes | (0, 0, 0.5) | 0.000 | 1 | 1 |
| holes | (0, 0.5, 0.5) | 0.071 | 1 | 1 |
| holes | (0.5, 0.5, 0.5) | 0.186 | 1 | 1 |
| holes | (0, 0, 0.5) | 0.223 | 1 | 1 |
| electrons | (0.5, 0.5, 0.5) | 0.000 | 1 | 1 |
| electrons | (0.5, 0, 0.5) | 0.042 | 1 | 1 |
| electrons | (0.5, 0, 0) | 0.186 | 1 | 1 |
| electrons | (0.5, 0, 0) | 0.237 | 1 | 1 |

The highest valence band is 0.25 eV wide among the calculated points, and the lowest conduction band 0.06 eV.

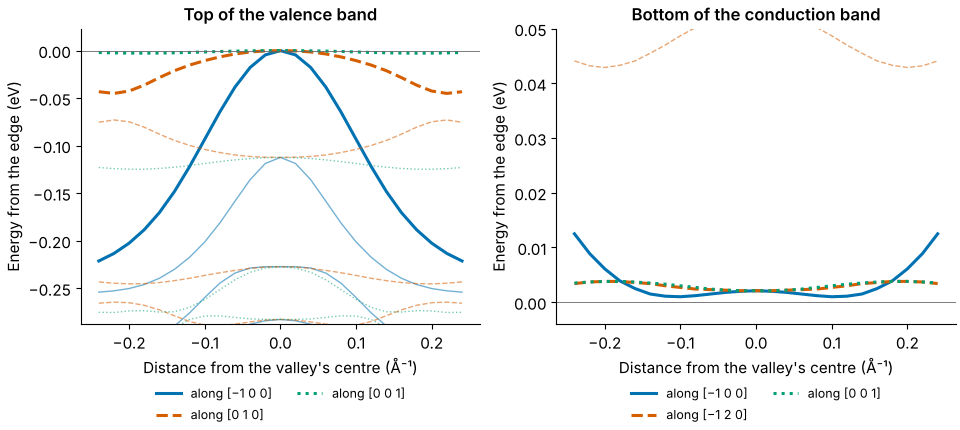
The interpolated bands of TiSi3PbSe9 (F2) near each edge, in r²SCAN, along the three principal axes of that side's conductivity. Thick lines are the band at the edge, and thin ones any of the next three that come into view. The two panels have their own scales.

The band at the holes' edge, in eV from that edge, through k = (0, 0, 0.5):

| Distance (Å⁻¹) | Along [−1 0 0] | Along [0 1 0] | Along [0 0 1] |
| --- | --- | --- | --- |
| −0.24 | −0.2213 | −0.0433 | −0.0021 |
| −0.22 | −0.2134 | −0.0451 | −0.0025 |
| −0.20 | −0.2026 | −0.0426 | −0.0027 |
| −0.18 | −0.1885 | −0.0364 | −0.0028 |
| −0.16 | −0.1705 | −0.0285 | −0.0027 |
| −0.14 | −0.1482 | −0.0212 | −0.0024 |
| −0.12 | −0.1220 | −0.0153 | −0.0020 |
| −0.10 | −0.0933 | −0.0106 | −0.0015 |
| −0.08 | −0.0645 | −0.0067 | −0.0010 |
| −0.06 | −0.0384 | −0.0036 | −0.0006 |
| −0.04 | −0.0178 | −0.0015 | −0.0003 |
| −0.02 | −0.0046 | −0.0004 | −0.0001 |
| 0.00 | −0.0001 | −0.0001 | −0.0001 |
| 0.02 | −0.0046 | −0.0004 | −0.0001 |
| 0.04 | −0.0178 | −0.0015 | −0.0003 |
| 0.06 | −0.0384 | −0.0036 | −0.0006 |
| 0.08 | −0.0645 | −0.0067 | −0.0010 |
| 0.10 | −0.0933 | −0.0106 | −0.0015 |
| 0.12 | −0.1220 | −0.0153 | −0.0020 |
| 0.14 | −0.1482 | −0.0212 | −0.0024 |
| 0.16 | −0.1705 | −0.0285 | −0.0027 |
| 0.18 | −0.1885 | −0.0364 | −0.0028 |
| 0.20 | −0.2026 | −0.0426 | −0.0027 |
| 0.22 | −0.2134 | −0.0451 | −0.0025 |
| 0.24 | −0.2213 | −0.0433 | −0.0021 |

Its rise is its mean move away from the gap at ±0.04 Å⁻¹, and a parabola has m/mₑ = 3.81 eV Å² × k² over that rise. These masses are the fitted series' at this one point, and the next section's average over all the warm carriers. A rise that is smaller than the fit's miss of 1.5 meV gives only a rough one.

| Along | Rise (meV) | Mass (mₑ) |
| --- | --- | --- |
| [−1 0 0] | 17.70 | 0.34 |
| [0 1 0] | 1.40 | 4.4 |
| [0 0 1] | 0.20 | flat |

The band at the electrons' edge, in eV from that edge, through k = (0.5, 0.5, 0.5):

| Distance (Å⁻¹) | Along [−1 0 0] | Along [−1 2 0] | Along [0 0 1] |
| --- | --- | --- | --- |
| −0.24 | 0.0125 | 0.0034 | 0.0035 |
| −0.22 | 0.0089 | 0.0037 | 0.0037 |
| −0.20 | 0.0061 | 0.0038 | 0.0038 |
| −0.18 | 0.0039 | 0.0038 | 0.0038 |
| −0.16 | 0.0025 | 0.0036 | 0.0037 |
| −0.14 | 0.0015 | 0.0034 | 0.0035 |
| −0.12 | 0.0011 | 0.0030 | 0.0033 |
| −0.10 | 0.0010 | 0.0027 | 0.0030 |
| −0.08 | 0.0012 | 0.0024 | 0.0027 |
| −0.06 | 0.0015 | 0.0023 | 0.0024 |
| −0.04 | 0.0018 | 0.0022 | 0.0022 |
| −0.02 | 0.0020 | 0.0021 | 0.0021 |
| 0.00 | 0.0021 | 0.0021 | 0.0021 |
| 0.02 | 0.0020 | 0.0021 | 0.0021 |
| 0.04 | 0.0018 | 0.0022 | 0.0022 |
| 0.06 | 0.0015 | 0.0023 | 0.0024 |
| 0.08 | 0.0012 | 0.0024 | 0.0027 |
| 0.10 | 0.0010 | 0.0027 | 0.0030 |
| 0.12 | 0.0011 | 0.0030 | 0.0033 |
| 0.14 | 0.0015 | 0.0034 | 0.0035 |
| 0.16 | 0.0025 | 0.0036 | 0.0037 |
| 0.18 | 0.0039 | 0.0038 | 0.0038 |
| 0.20 | 0.0061 | 0.0038 | 0.0038 |
| 0.22 | 0.0089 | 0.0037 | 0.0037 |
| 0.24 | 0.0125 | 0.0034 | 0.0035 |

Its rises and masses are found in the same way.

| Along | Rise (meV) | Mass (mₑ) |
| --- | --- | --- |
| [−1 0 0] | −0.30 | bends towards the gap |
| [−1 2 0] | 0.10 | flat |
| [0 0 1] | 0.10 | flat |

### Effective masses

The mass that counts for conduction averages over every valley and band that the carriers occupy. With one time τ between collisions, σ = ne²τ/m, so the calculated σ/τ and n give the tensor 1/m without any knowledge of τ.

For holes at 300 K, BoltzTraP2 returned these densities and conductivities, with σ/τ in 10¹⁶ S/(m s):

| Fermi level into the band (eV) | Holes per cm³ | xx | xy | xz | yy | yz | zz |
| --- | --- | --- | --- | --- | --- | --- | --- |
| −0.220 | 1.32×10¹⁶ | 0.0901 | 0.0026 | −0.0004 | 0.0103 | 0.0002 | 0.0008 |
| −0.200 | 2.86×10¹⁶ | 0.1952 | 0.0057 | −0.0008 | 0.0223 | 0.0005 | 0.0017 |
| −0.180 | 6.20×10¹⁶ | 0.4230 | 0.0123 | −0.0017 | 0.0484 | 0.0011 | 0.0036 |
| −0.160 | 1.34×10¹⁷ | 0.9165 | 0.0266 | −0.0037 | 0.1048 | 0.0024 | 0.0077 |
| −0.140 | 2.91×10¹⁷ | 1.9842 | 0.0576 | −0.0081 | 0.2268 | 0.0051 | 0.0168 |
| −0.120 | 6.29×10¹⁷ | 4.2899 | 0.1244 | −0.0174 | 0.4900 | 0.0111 | 0.0362 |
| −0.100 | 1.36×10¹⁸ | 9.2466 | 0.2675 | −0.0374 | 1.0552 | 0.0239 | 0.0780 |
| −0.080 | 2.91×10¹⁸ | 19.8033 | 0.5698 | −0.0792 | 2.2552 | 0.0513 | 0.1668 |
| −0.060 | 6.16×10¹⁸ | 41.8518 | 1.1911 | −0.1637 | 4.7447 | 0.1089 | 0.3513 |
| −0.040 | 1.28×10¹⁹ | 86.1430 | 2.3970 | −0.3217 | 9.6760 | 0.2258 | 0.7179 |
| −0.020 | 2.53×10¹⁹ | 168.9720 | 4.5000 | −0.5765 | 18.6364 | 0.4486 | 1.3910 |
| 0.000 | 4.67×10¹⁹ | 307.0730 | 7.5657 | −0.8904 | 32.7642 | 0.8285 | 2.4878 |
| +0.020 | 7.93×10¹⁹ | 504.9020 | 11.0400 | −1.1157 | 51.1075 | 1.3852 | 4.0529 |

Between those rows, the 1.0×10¹⁷ holes per cm³ of a net doping of 10¹⁷ have this σ/τ, in the same unit:

```
    0.6818     0.0198    -0.0028
    0.0198     0.0779     0.0018
   -0.0028     0.0018     0.0058
```

Dividing by ne²/mₑ = 0.2818, also in that unit, gives 1/m in 1/mₑ:

```
    2.420     0.070    -0.010
    0.070     0.277     0.006
   -0.010     0.006     0.020
```

Its principal masses are 0.41 along [1 0 0], 3.6 along [0 1 0] and over 30 along [0 0 1]. The conductivity mass of grains side by side is their harmonic mean, 1.10 mₑ. The Fermi level lies 0.168 eV from the edge, inside the gap, where one parabolic band of free electrons would hold 3.83×10¹⁶ per cm³. The density-of-states mass is therefore (1.00×10¹⁷/3.83×10¹⁶)^(2/3) = 1.90 mₑ.

With four different tenths of the k-points left out of the fit, though never the two at the edges, the conductivity mass is 1.106, 1.107, 1.106 and 1.106. Its largest change, 0.0024 mₑ, is taken as the error from the sampling.

For electrons at 300 K, BoltzTraP2 returned these densities and conductivities, with σ/τ in 10¹⁶ S/(m s):

| Fermi level into the band (eV) | Electrons per cm³ | xx | xy | xz | yy | yz | zz |
| --- | --- | --- | --- | --- | --- | --- | --- |
| −0.287 | 1.04×10¹⁶ | 0.0020 | 0.0001 | 0.0000 | 0.0010 | 0.0000 | 0.0000 |
| −0.267 | 2.26×10¹⁶ | 0.0043 | 0.0003 | 0.0000 | 0.0021 | 0.0000 | 0.0001 |
| −0.247 | 4.91×10¹⁶ | 0.0094 | 0.0006 | 0.0000 | 0.0046 | 0.0000 | 0.0002 |
| −0.227 | 1.06×10¹⁷ | 0.0203 | 0.0014 | 0.0001 | 0.0099 | 0.0000 | 0.0004 |
| −0.207 | 2.31×10¹⁷ | 0.0440 | 0.0030 | 0.0002 | 0.0215 | −0.0001 | 0.0008 |
| −0.187 | 5.00×10¹⁷ | 0.0952 | 0.0066 | 0.0004 | 0.0466 | −0.0001 | 0.0017 |
| −0.167 | 1.08×10¹⁸ | 0.2063 | 0.0143 | 0.0008 | 0.1009 | −0.0003 | 0.0036 |
| −0.147 | 2.34×10¹⁸ | 0.4466 | 0.0309 | 0.0017 | 0.2183 | −0.0007 | 0.0078 |
| −0.127 | 5.07×10¹⁸ | 0.9650 | 0.0668 | 0.0037 | 0.4719 | −0.0015 | 0.0169 |
| −0.107 | 1.09×10¹⁹ | 2.0779 | 0.1437 | 0.0080 | 1.0163 | −0.0032 | 0.0363 |
| −0.087 | 2.35×10¹⁹ | 4.4405 | 0.3065 | 0.0170 | 2.1729 | −0.0069 | 0.0773 |
| −0.067 | 4.98×10¹⁹ | 9.3391 | 0.6425 | 0.0355 | 4.5753 | −0.0152 | 0.1612 |

Between those rows, the 1.0×10¹⁷ electrons per cm³ of a net doping of 10¹⁷ have this σ/τ, in the same unit:

```
    0.019059     0.001319     0.000073
    0.001319     0.009318    -0.000029
    0.000073    -0.000029     0.000334
```

Dividing by ne²/mₑ = 0.2818, also in that unit, gives 1/m in 1/mₑ:

```
    0.06763     0.00468     0.00026
    0.00468     0.03307    -0.00010
    0.00026    -0.00010     0.00119
```

Its principal masses are 15 along [1 0 0], over 30 along [−1 2 0] and over 30 along [0 0 1]. The conductivity mass of grains side by side is their harmonic mean, 29.4 mₑ. The Fermi level lies 0.229 eV from the edge, inside the gap, where one parabolic band of free electrons would hold 3.64×10¹⁵ per cm³. The density-of-states mass is therefore (1.00×10¹⁷/3.64×10¹⁵)^(2/3) = 9.11 mₑ.

With four different tenths of the k-points left out of the fit, though never the two at the edges, the conductivity mass is 29.81, 29.60, 29.53 and 29.65. Its largest change, 0.36 mₑ, is taken as the error from the sampling. BoltzTraP2's four fits and sums, for both carriers, took 21 s on 4 CPUs (AMD EPYC).

Hotter carriers reach further from the edge, where a band is no longer a parabola and other valleys begin:

| Carriers | T (K) | Lightest | Middle | Heaviest | Conductivity mass | Density-of-states mass |
| --- | --- | --- | --- | --- | --- | --- |
| holes | 300 | 0.413 | 3.64 | over 30 | 1.10 | 1.90 |
| holes | 600 | 0.642 | 6.79 | over 30 | 1.73 | 1.84 |
| holes | 900 | 1.15 | 12.4 | over 30 | 3.06 | 2.10 |
| electrons | 300 | 14.7 | over 30 | over 30 | 29.4 | 9.11 |
| electrons | 600 | 23.1 | over 30 | over 30 | over 30 | 6.55 |
| electrons | 900 | 27.2 | over 30 | over 30 | over 30 | 5.27 |

### Polarons

A carrier in a polar crystal polarises the ions round it, and drags that cloud along. The coupling comes from the gap between the electronic permittivity ε∞ and the static one ε₀, which were calculated with the infrared response:

```
    9.347     0.268     0.216
    0.268     6.735     0.109
    0.216     0.109     7.242
```

```
   17.793     1.769    -0.537
    1.769    10.746    -0.283
   -0.537    -0.283    11.973
```

For long waves along x, y and z the longitudinal modes are the zeros of ε(ω), and each contributes a part of 1/ε∞ − 1/ε₀, here divided by three for the mean over the directions. The strongest are:

| Wave along | Energy (meV) | Frequency (THz) | Part of 1/ε∞ − 1/ε₀ |
| --- | --- | --- | --- |
| x | 28.9 | 6.99 | 0.0031 |
| y | 7.9 | 1.92 | 0.0030 |
| z | 5.2 | 1.26 | 0.0028 |
| z | 32.1 | 7.76 | 0.0026 |
| y | 7.7 | 1.86 | 0.0025 |
| x | 26.3 | 6.35 | 0.0023 |
| y | 31.7 | 7.66 | 0.0022 |
| z | 48.3 | 11.67 | 0.0016 |
| x | 23.0 | 5.56 | 0.0014 |
| x | 5.2 | 1.25 | 0.0013 |
| x | 31.3 | 7.56 | 0.0013 |
| x | 53.5 | 12.94 | 0.0012 |
| y | 53.4 | 12.91 | 0.0012 |
| z | 51.3 | 12.39 | 0.0012 |
| y | 59.3 | 14.33 | 0.0011 |
| y | 5.1 | 1.23 | 0.0011 |
| z | 60.2 | 14.56 | 0.0010 |
| z | 7.2 | 1.75 | 0.0010 |
| x | 45.0 | 10.89 | 0.0010 |
| x | 44.6 | 10.78 | 0.0009 |
| y | 11.8 | 2.86 | 0.0009 |
| z | 39.8 | 9.62 | 0.0008 |
| x | 51.1 | 12.36 | 0.0007 |
| x | 53.9 | 13.04 | 0.0007 |
| z | 52.0 | 12.58 | 0.0007 |
| z | 4.5 | 1.09 | 0.0007 |
| z | 7.6 | 1.84 | 0.0007 |
| z | 20.1 | 4.85 | 0.0007 |
| y | 15.0 | 3.62 | 0.0006 |
| y | 18.1 | 4.37 | 0.0006 |

All of them add up to 0.0536. They are replaced by the one phonon that a slow carrier would absorb as often, which is 16.8 meV at 300 K.

For holes, with their conductivity mass at 300 K, Fröhlich's coupling is α = (1/ε∞ − 1/ε₀) √(m Ry/ħω) = 0.0536 × √(1.10 × 13.606/0.0168) = 1.60. Feynman's model ties the carrier by a spring to a second particle that stands for the cloud, and chooses its two frequencies v and w, in units of ω, to make the energy least. At 0 K they are 3.19 and 2.79, which binds the polaron by 27.5 meV. At 300 K the free energy is least for 11.00 and 9.58. The length √(ħ/mω) is 20.2 Å, so the radius is 20.2 × √(3v/(2(v² − w²))) = 15 Å. That spans many atoms, so the continuum applies. The mass rises by a factor of about (v/w)² = 1.32, and Hellwarth and Biaggio's formula gives a mobility of 18 cm²/(V s).

For electrons, with their conductivity mass at 300 K, Fröhlich's coupling is α = (1/ε∞ − 1/ε₀) √(m Ry/ħω) = 0.0536 × √(29.4 × 13.606/0.0168) = 8.26. Feynman's model ties the carrier by a spring to a second particle that stands for the cloud, and chooses its two frequencies v and w, in units of ω, to make the energy least. At 0 K they are 8.15 and 1.36, which binds the polaron by 171 meV. At 300 K the free energy is least for 17.74 and 6.52. The length √(ħ/mω) is 3.9 Å, so the radius is 3.9 × √(3v/(2(v² − w²))) = 1.2 Å. That is under 5 Å, no more than a few bonds, so the continuum fails: its binding isn't to be believed, and its mass and mobility aren't given. Such a carrier is likely to trap itself on one site and move by hopping.

| Carriers | T (K) | Phonon (meV) | α | v | w | Radius (Å) | Mobility (cm²/(V s)) |
| --- | --- | --- | --- | --- | --- | --- | --- |
| holes | 300 | 16.8 | 1.60 | 11.00 | 9.58 | 15 | 18 |
| holes | 600 | 17.0 | 1.60 | 21.03 | 19.07 | 13 | 13 |
| holes | 900 | 16.9 | 1.60 | 31.30 | 28.90 | 12 | 11 |
| electrons | 300 | 16.8 | 8.26 | 17.74 | 6.52 | 1.2 | none |
| electrons | 600 | 17.0 | 8.24 | 28.41 | 15.11 | 1.1 | none |
| electrons | 900 | 16.9 | 8.26 | 39.52 | 24.23 | 0.97 | none |

The model takes one round, parabolic band, with its mass at 300 K in every row, and one phonon, and leaves out the short-range pull of the lattice, which can trap a carrier even where the radius is large. Unlike the Boltzmann solver below, it allows for a collision that only deflects a carrier slightly, and doesn't follow hot carriers into other parts of the bands.

### Deformation potentials

A sound wave scatters a carrier by moving its level. So the cell was stretched and sheared by 1% in each of the six ways, which takes 6 distinct runs, and every level was followed on a 4×3×3 mesh, without spin–orbit coupling. The atoms shift with each strain, as they would in a sound wave, by the linear response of the potential PET-MAD, at most 0.051 Å here. Without rVV10 the cell isn't quite at rest, so a strain can lower the energy. A periodic cell has no vacuum to measure from, so levels are measured from the mean electrostatic potential at the atoms' cores. The table has the highest valence and lowest conduction levels on that mesh.

For the unstrained cell VASP printed:

```
       N       E                     dE             d eps       ncg     rms          rms(c)
DAV:   1    -0.946454227444E+03   -0.94645E+03   -0.16276E+01 15264   0.307E+01    0.108E+01
DAV:   2    -0.944262368926E+03    0.21919E+01   -0.93884E+00 14520   0.247E+01    0.142E+01
DAV:   3    -0.942347726127E+03    0.19146E+01   -0.91436E+00 14024   0.300E+01    0.528E+00
DAV:   4    -0.942038770745E+03    0.30896E+00   -0.11182E+00 15952   0.717E+00    0.204E+00
DAV:   5    -0.942065047439E+03   -0.26277E-01   -0.42024E-01 14656   0.445E+00    0.165E+00
DAV:   6    -0.942052091467E+03    0.12956E-01   -0.10325E-01 15704   0.182E+00    0.913E-01
DAV:   7    -0.942041809438E+03    0.10282E-01   -0.45134E-02 14896   0.182E+00    0.411E-01
DAV:   8    -0.942042371385E+03   -0.56195E-03   -0.13476E-02 15688   0.576E-01    0.375E-01
DAV:   9    -0.942039907165E+03    0.24642E-02   -0.58246E-03 14912   0.613E-01    0.815E-02
DAV:  10    -0.942040058710E+03   -0.15154E-03   -0.19662E-03 13792   0.135E-01    0.440E-02
DAV:  11    -0.942040045499E+03    0.13211E-04   -0.85158E-05  7760   0.700E-02    0.295E-02
DAV:  12    -0.942040049010E+03   -0.35108E-05   -0.50867E-05  7272   0.752E-02
   1 F= -.94204005E+03 E0= -.94204005E+03  d E =-.445072E-56
```

Its potentials at the cores, in eV, are Si −90.5708, Si −90.5409, Si −90.4564, Si −90.4226, Si −90.6003, Si −90.6285, Si −90.5409, Si −90.5707, Si −90.4226, Si −90.4564, Si −90.6284, Si −90.6003, Ti −107.6323, Ti −107.5961, Ti −107.5936, Ti −107.6308, Se −59.3816, Se −59.4668, Se −59.5403, Se −59.5634, Se −59.7610, Se −59.5268, Se −59.5784, Se −59.7695, Se −59.5726, Se −59.6557, Se −59.6388, Se −59.6281, Se −58.9581, Se −59.5219, Se −59.5869, Se −59.7343, Se −58.9802, Se −59.4647, Se −59.4671, Se −59.3820, Se −59.5729, Se −59.5784, Se −59.6388, Se −59.4647, Se −59.5634, Se −59.7343, Se −59.5401, Se −59.6281, Se −59.7609, Se −59.6556, Se −58.9802, Se −59.5871, Se −59.5218, Se −59.7695, Se −58.9580, Se −59.5268, Pb −58.8196, Pb −58.8611, Pb −58.8611 and Pb −58.8197. A shift in the table is the change in a level less the change in their mean.

| Strain | Energy change (meV) | Core potential (eV) | Valence top (eV) | Conduction bottom (eV) | Top's shift (meV) | Bottom's shift (meV) |
| --- | --- | --- | --- | --- | --- | --- |
| none | 0.0 | −69.5520 | 2.3574 | 3.2118 | 0.0 | 0.0 |
| +xx | −42.8 | −69.6349 | 2.2398 | 3.1290 | −34.7 | +0.1 |
| +yy | −67.3 | −69.6343 | 2.2610 | 3.1263 | −14.1 | −3.2 |
| +zz | −60.9 | −69.6359 | 2.2572 | 3.1256 | −16.3 | −2.3 |
| +yz | 6.7 | −69.5529 | 2.3586 | 3.2109 | +2.1 | 0.0 |
| +xz | 6.8 | −69.5521 | 2.3620 | 3.2205 | +4.7 | +8.8 |
| +xy | 2.0 | −69.5522 | 2.3505 | 3.2088 | −6.7 | −2.8 |

A deformation potential is the size of a level's shift over the strain. AMSET takes each level's own. To sum them up, each level counts by exp(−ΔE/30 meV), where ΔE is its distance from the edge. These levels have 99% of the weight at the holes' edge, with their potentials in eV:

| Level | k | ΔE (meV) | Weight | xx | yy | zz | yz | xz | xy |
| --- | --- | --- | --- | --- | --- | --- | --- | --- | --- |
| V1 | (0, 0, 0.333) | 0 | 0.179 | 3.60 | 1.41 | 1.63 | 0.21 | 0.47 | 0.67 |
| V1 | (0, 0, −0.333) | 0 | 0.179 | 3.60 | 1.41 | 1.63 | 0.21 | 0.47 | 0.67 |
| V1 | (0, 0, 0) | 2 | 0.167 | 3.26 | 1.37 | 1.66 | 0.04 | 0.34 | 0.71 |
| V1 | (0, 0.333, −0.333) | 22 | 0.085 | 3.58 | 1.38 | 1.55 | 0.06 | 0.43 | 0.42 |
| V1 | (0, −0.333, 0.333) | 22 | 0.085 | 3.58 | 1.38 | 1.55 | 0.06 | 0.43 | 0.42 |
| V1 | (0, 0.333, 0.333) | 29 | 0.067 | 3.83 | 1.40 | 1.33 | 0.07 | 0.55 | 0.30 |
| V1 | (0, −0.333, −0.333) | 29 | 0.067 | 3.83 | 1.40 | 1.33 | 0.07 | 0.55 | 0.30 |
| V1 | (0, 0.333, 0) | 35 | 0.055 | 3.65 | 1.25 | 1.40 | 0.14 | 0.45 | 0.33 |
| V1 | (0, −0.333, 0) | 35 | 0.055 | 3.65 | 1.25 | 1.40 | 0.14 | 0.45 | 0.33 |
| V2 | (0, 0.333, 0.333) | 91 | 0.009 | 3.36 | 0.95 | 1.29 | 0.46 | 0.36 | 0.23 |
| V2 | (0, −0.333, −0.333) | 91 | 0.009 | 3.36 | 0.95 | 1.29 | 0.46 | 0.36 | 0.23 |
| V2 | (0, 0.333, −0.333) | 95 | 0.008 | 3.58 | 1.02 | 1.03 | 0.49 | 0.45 | 0.09 |
| V2 | (0, −0.333, 0.333) | 95 | 0.008 | 3.58 | 1.02 | 1.03 | 0.49 | 0.45 | 0.09 |
| V2 | (0, 0.333, 0) | 102 | 0.006 | 3.56 | 0.99 | 0.98 | 0.45 | 0.44 | 0.24 |
| V2 | (0, −0.333, 0) | 102 | 0.006 | 3.56 | 0.99 | 0.98 | 0.45 | 0.44 | 0.24 |
| V2 | (0, 0, 0.333) | 115 | 0.004 | 3.40 | 0.84 | 0.98 | 0.69 | 0.41 | 0.29 |

The mean over all the levels is:

```
    3.54     0.52     0.44
    0.52     1.35     0.15
    0.44     0.15     1.52
```

These levels have 56% of the weight at the electrons' edge, with their potentials in eV:

| Level | k | ΔE (meV) | Weight | xx | yy | zz | yz | xz | xy |
| --- | --- | --- | --- | --- | --- | --- | --- | --- | --- |
| C1 | (0.5, 0.333, 0.333) | 0 | 0.044 | 0.01 | 0.32 | 0.23 | 0.00 | 0.88 | 0.28 |
| C1 | (0.5, −0.333, −0.333) | 0 | 0.044 | 0.01 | 0.32 | 0.23 | 0.00 | 0.88 | 0.28 |
| C1 | (0.5, 0.333, −0.333) | 1 | 0.044 | 0.00 | 0.30 | 0.24 | 0.01 | 0.87 | 0.27 |
| C1 | (0.5, −0.333, 0.333) | 1 | 0.044 | 0.00 | 0.30 | 0.24 | 0.01 | 0.87 | 0.27 |
| C1 | (0.5, 0, 0.333) | 2 | 0.042 | 0.13 | 0.32 | 0.11 | 0.09 | 0.87 | 0.04 |
| C1 | (0.5, 0, −0.333) | 2 | 0.042 | 0.13 | 0.32 | 0.11 | 0.09 | 0.87 | 0.04 |
| C1 | (0.5, 0.333, 0) | 2 | 0.042 | 0.01 | 0.31 | 0.25 | 0.01 | 0.88 | 0.28 |
| C1 | (0.5, −0.333, 0) | 2 | 0.042 | 0.01 | 0.31 | 0.25 | 0.01 | 0.88 | 0.28 |
| C1 | (0.5, 0, 0) | 4 | 0.038 | 0.12 | 0.31 | 0.14 | 0.09 | 0.88 | 0.05 |
| C1 | (0.25, 0.333, −0.333) | 16 | 0.027 | 0.62 | 0.28 | 0.19 | 0.11 | 0.63 | 0.29 |
| C1 | (−0.25, −0.333, 0.333) | 16 | 0.027 | 0.62 | 0.28 | 0.19 | 0.11 | 0.63 | 0.29 |
| C1 | (0.25, 0.333, 0) | 17 | 0.026 | 0.65 | 0.28 | 0.23 | 0.10 | 0.62 | 0.29 |
| C1 | (−0.25, −0.333, 0) | 17 | 0.026 | 0.65 | 0.28 | 0.23 | 0.10 | 0.62 | 0.29 |
| C1 | (0.25, 0.333, 0.333) | 17 | 0.025 | 0.65 | 0.28 | 0.24 | 0.11 | 0.61 | 0.29 |
| C1 | (−0.25, −0.333, −0.333) | 17 | 0.025 | 0.65 | 0.28 | 0.24 | 0.11 | 0.61 | 0.29 |
| C1 | (0.25, −0.333, −0.333) | 21 | 0.022 | 0.48 | 0.37 | 0.33 | 0.01 | 0.80 | 0.22 |

The mean over all the levels is:

```
    0.36     0.22     0.72
    0.22     0.38     0.06
    0.72     0.06     0.24
```

### Mobility from the Boltzmann equation

AMSET 0.6.0 sums each state's rate of scattering into all the others, weighted by the overlaps of their orbitals (from the strained runs' mesh, without spin–orbit coupling), and then solves the Boltzmann equation with each state's own time. It counts polar optical phonons, from the permittivities and the one effective phonon above; sound waves, from the deformation potentials and the elastic constants; and ionised dopants, screened by the carriers. The carriers aren't allowed to screen the phonons' fields. To shorten its table of energies, AMSET is given a gap of 25 kT at most, which shows in the Fermi levels that it prints and lets heat excite too many carriers. That can spoil the conductivity and the Seebeck coefficient of the lightest doping, of which only the mobility is used. The elastic constants from the calculation of the elasticity, in GPa, were:

```
   67.4     6.4    12.4    -4.0    -2.1     0.8
    6.4    25.1    14.8    -1.9    -2.0    -0.6
   12.4    14.8    35.6     1.9    -6.2     0.4
   -4.0    -1.9     1.9    10.5     0.4    -1.3
   -2.1    -2.0    -6.2     0.4    17.3    -1.0
    0.8    -0.6     0.4    -1.3    -1.0     2.0
```

For holes at 300 K the rates were summed on a 17×9×7 mesh. Its first doping is so light that it stands for the pure crystal, and a negative one means electrons. AMSET printed:

```
DOS parameters:
  ├── emin: -0.64 eV
  ├── emax: 0.71 eV
  ├── dos weight: 2
  └── n points: 311
Generating tetrahedral DOS:
  └── time: 0.1705 s
Intrinsic DOS Fermi level: 0.3231 eV
Calculated Fermi levels:
  conc [cm⁻³]    temp [K]    E_fermi [eV]
-------------  ----------  --------------
     1.00e+15         300          0.2731
     3.00e+17         300          0.1336
     1.00e+18         300          0.1024
     3.00e+18         300          0.0736
     1.00e+19         300          0.0413
     3.00e+19         300          0.0093
     1.00e+20         300         -0.0345
     3.00e+20         300         -0.0963
     1.00e+21         300         -0.1857
Calculated Fermi–Dirac cut-offs:
  ├── min: -0.406 eV
  └── max: 0.012 eV
Scattering mechanisms to be calculated: ADP, IMP, POP
Initializing deformation potential interpolator
Inverse screening length (β) and impurity concentration (Nᵢᵢ):
  conc [cm⁻³]    temp [K]    β² [a₀⁻²]    Nᵢᵢ [cm⁻³]
-------------  ----------  -----------  ------------
     1.00e+15         300     2.51e-07      1.00e+15
     3.00e+17         300     4.35e-05      3.00e+17
     1.00e+18         300     1.44e-04      1.00e+18
     3.00e+18         300     4.27e-04      3.00e+18
     1.00e+19         300     1.36e-03      1.00e+19
     3.00e+19         300     3.61e-03      3.00e+19
     1.00e+20         300     8.51e-03      1.00e+20
     3.00e+20         300     1.64e-02      3.00e+20
     1.00e+21         300     5.04e-02      1.00e+21
Initializing POP scattering
  ├── average N_po: 1.0926
  ├── ω_po: 25.52 2π THz
  └── ħω: 0.0168 eV
Forking 16 processes to calculate scattering
  └── time: 2.0334 s
Scattering information:
  └── # ir k-points: 536
Calculating rates for spin-up band 1
  ├── # k-points within Fermi–Dirac cut-offs: 0
  └── time: 0.0022 s
Calculating rates for spin-up band 2
  ├── # k-points within Fermi–Dirac cut-offs: 0
  └── time: 0.0053 s
Calculating rates for spin-up band 3
  ├── # k-points within Fermi–Dirac cut-offs: 0
  └── time: 0.0005 s
Calculating rates for spin-up band 4
  ├── # k-points within Fermi–Dirac cut-offs: 0
  └── time: 0.0017 s
Calculating rates for spin-up band 5
  ├── # k-points within Fermi–Dirac cut-offs: 0
  └── time: 0.0051 s
Calculating rates for spin-up band 6
  ├── # k-points within Fermi–Dirac cut-offs: 0
  └── time: 0.0006 s
Calculating rates for spin-up band 7
  ├── # k-points within Fermi–Dirac cut-offs: 31
  └── time: 39.3297 s
Calculating rates for spin-up band 8
  ├── # k-points within Fermi–Dirac cut-offs: 467
  └── time: 157.5568 s
Calculating rates for spin-up band 9
  ├── # k-points within Fermi–Dirac cut-offs: 913
  └── time: 274.0716 s
Calculating rates for spin-up band 10
  ├── # k-points within Fermi–Dirac cut-offs: 1071
  └── time: 281.1916 s
Calculating rates for spin-up band 11
  ├── # k-points within Fermi–Dirac cut-offs: 1071
  └── time: 290.0685 s
Calculating rates for spin-up band 12
  ├── # k-points within Fermi–Dirac cut-offs: 1071
  └── time: 279.6959 s
Calculating rates for spin-up band 13
  ├── # k-points within Fermi–Dirac cut-offs: 1071
  └── time: 259.3217 s
Calculating rates for spin-up band 14
  ├── # k-points within Fermi–Dirac cut-offs: 1071
  └── time: 188.5762 s
Calculating rates for spin-up band 15
  ├── # k-points within Fermi–Dirac cut-offs: 0
  └── time: 0.0037 s
Interpolating missing scattering rates
  └── time: 0.0493 s
Filling scattering rates [s⁻¹] outside FD cutoffs with:
  conc [cm⁻³]    temp [K]       ADP       IMP       POP
-------------  ----------  --------  --------  --------
     1.00e+15         300  2.01e+13  7.30e+11  2.36e+14
     3.00e+17         300  2.01e+13  1.51e+13  2.36e+14
     1.00e+18         300  2.01e+13  2.53e+13  2.36e+14
     3.00e+18         300  2.01e+13  3.84e+13  2.36e+14
     1.00e+19         300  2.01e+13  5.56e+13  2.36e+14
     3.00e+19         300  2.01e+13  7.21e+13  2.36e+14
     1.00e+20         300  2.01e+13  1.02e+14  2.36e+14
     3.00e+20         300  2.01e+13  1.45e+14  2.36e+14
     1.00e+21         300  2.01e+13  1.17e+14  2.35e+14
Calculating conductivity, Seebeck, and electronic thermal conductivity
  └── time: 0.1924 s
Calculating overall mobility
  └── time: 0.1811 s
Average conductivity (σ), Seebeck (S) and mobility (μ) results:
  conc [cm⁻³]    temp [K]    σ [S/m]    S [µV/K]    μ [cm²/Vs]
-------------  ----------  ---------  ----------  ------------
     1.00e+15         300   1.89e-01    1.05e+03           8.6
     3.00e+17         300   4.06e+01    6.11e+02           8.5
     1.00e+18         300   1.33e+02    5.08e+02           8.3
     3.00e+18         300   3.89e+02    4.15e+02           8.1
     1.00e+19         300   1.23e+03    3.13e+02           7.7
     3.00e+19         300   3.41e+03    2.23e+02           7.1
     1.00e+20         300   9.35e+03    1.31e+02           5.8
     3.00e+20         300   1.78e+04    7.13e+01           3.7
     1.00e+21         300   2.11e+04    3.15e+01           1.3
```

Without the dopants' scattering, the mobility that it returned for the pure crystal is, in cm²/(V s):

```
   22.86     1.06    -0.10
    1.06     2.75     0.07
   -0.10     0.07     0.21
```

Its mean is 8.60, and a coarser mesh of 15×7×5 gives 8.94. Single entries are less sure, and any that symmetry forbids come from the mesh. By how much the mobility falls as each cause's rates rise, the scattering is 93% by polar optical phonons and 7% by sound waves' deformation of the bands. With a mass of 1.10 mₑ the time between collisions is τ = μm/e = 5.4 fs. The thermal speed √(3kT/m) is 1.1 Å/fs, so the free path is 6.0 Å. That is only a few atomic spacings, so band transport is doubtful here. AMSET's two meshes together took 2377 s on 16 CPUs (AMD EPYC).

| Holes per cm³ | Fermi level into the band (eV) | μ xx | μ yy | μ zz | Mean μ | Mean without the dopants' scattering |
| --- | --- | --- | --- | --- | --- | --- |
| 3×10¹⁷ | −0.134 | 22.5 | 2.63 | 0.203 | 8.45 | 8.60 |
| 10¹⁸ | −0.102 | 22.2 | 2.55 | 0.197 | 8.32 | 8.59 |
| 3×10¹⁸ | −0.074 | 21.7 | 2.45 | 0.189 | 8.10 | 8.57 |
| 10¹⁹ | −0.041 | 20.6 | 2.28 | 0.177 | 7.69 | 8.48 |
| 3×10¹⁹ | −0.009 | 19.1 | 2.03 | 0.161 | 7.10 | 8.22 |
| 10²⁰ | +0.035 | 15.8 | 1.54 | 0.137 | 5.84 | 7.21 |
| 3×10²⁰ | +0.096 | 10.2 | 0.793 | 0.133 | 3.71 | 4.89 |
| 10²¹ | +0.186 | 3.54 | 0.216 | 0.186 | 1.31 | 1.72 |

For holes at 600 K the rates were summed on a 15×7×7 mesh. Its first doping is so light that it stands for the pure crystal, and a negative one means electrons. AMSET printed:

```
Average conductivity (σ), Seebeck (S) and mobility (μ) results:
  conc [cm⁻³]    temp [K]    σ [S/m]    S [µV/K]    μ [cm²/Vs]
-------------  ----------  ---------  ----------  ------------
     1.00e+15         600   7.85e-02    1.11e+03           2.4
     3.00e+17         600   1.15e+01    7.24e+02           2.4
     1.00e+18         600   3.79e+01    6.19e+02           2.4
     3.00e+18         600   1.12e+02    5.24e+02           2.3
     1.00e+19         600   3.59e+02    4.21e+02           2.2
     3.00e+19         600   1.01e+03    3.27e+02           2.1
     1.00e+20         600   2.90e+03    2.29e+02           1.8
     3.00e+20         600   6.35e+03    1.47e+02           1.3
     1.00e+21         600   9.71e+03    7.48e+01           0.6
```

Without the dopants' scattering, the mobility that it returned for the pure crystal is, in cm²/(V s):

```
    6.50     0.19     0.00
    0.19     0.66     0.02
    0.00     0.02     0.10
```

Its mean is 2.42, and a coarser mesh of 11×5×5 gives 2.37. By how much the mobility falls as each cause's rates rise, the scattering is 93% by polar optical phonons and 7% by sound waves' deformation of the bands. With a mass of 1.73 mₑ the time between collisions is τ = μm/e = 2.4 fs. The thermal speed √(3kT/m) is 1.3 Å/fs, so the free path is 3.0 Å. That is no more than an atomic spacing, so the Boltzmann equation has failed here, and the value shows only that the mobility is low. AMSET's two meshes together took 1263 s on 16 CPUs (AMD EPYC).

| Holes per cm³ | Fermi level into the band (eV) | μ xx | μ yy | μ zz | Mean μ | Mean without the dopants' scattering |
| --- | --- | --- | --- | --- | --- | --- |
| 3×10¹⁷ | −0.326 | 6.43 | 0.645 | 0.100 | 2.39 | 2.42 |
| 10¹⁸ | −0.263 | 6.37 | 0.634 | 0.0981 | 2.37 | 2.42 |
| 3×10¹⁸ | −0.206 | 6.27 | 0.618 | 0.0953 | 2.33 | 2.41 |
| 10¹⁹ | −0.143 | 6.04 | 0.589 | 0.0917 | 2.24 | 2.38 |
| 3×10¹⁹ | −0.085 | 5.66 | 0.546 | 0.0882 | 2.10 | 2.31 |
| 10²⁰ | −0.016 | 4.89 | 0.457 | 0.0855 | 1.81 | 2.08 |
| 3×10²⁰ | +0.056 | 3.56 | 0.312 | 0.0865 | 1.32 | 1.56 |
| 10²¹ | +0.153 | 1.59 | 0.136 | 0.0954 | 0.606 | 0.730 |

For holes at 900 K the rates were summed on a 15×7×5 mesh. Its first doping is so light that it stands for the pure crystal, and a negative one means electrons. AMSET printed:

```
Average conductivity (σ), Seebeck (S) and mobility (μ) results:
  conc [cm⁻³]    temp [K]    σ [S/m]    S [µV/K]    μ [cm²/Vs]
-------------  ----------  ---------  ----------  ------------
     1.00e+15         900   4.60e-01    8.63e+02           0.9
     3.00e+17         900   4.10e+00    7.88e+02           0.8
     1.00e+18         900   1.34e+01    6.86e+02           0.8
     3.00e+18         900   3.96e+01    5.90e+02           0.8
     1.00e+19         900   1.28e+02    4.86e+02           0.8
     3.00e+19         900   3.65e+02    3.92e+02           0.8
     1.00e+20         900   1.09e+03    2.91e+02           0.7
     3.00e+20         900   2.66e+03    2.03e+02           0.6
     1.00e+21         900   5.19e+03    1.20e+02           0.3
```

Without the dopants' scattering, the mobility that it returned for the pure crystal is, in cm²/(V s):

```
    2.26     0.05     0.01
    0.05     0.23     0.01
    0.01     0.01     0.07
```

Its mean is 0.854, and a coarser mesh of 11×5×5 gives 0.856. By how much the mobility falls as each cause's rates rise, the scattering is 92% by polar optical phonons and 8% by sound waves' deformation of the bands. With a mass of 3.06 mₑ the time between collisions is τ = μm/e = 1.5 fs. The thermal speed √(3kT/m) is 1.2 Å/fs, so the free path is 1.7 Å. That is no more than an atomic spacing, so the Boltzmann equation has failed here, and the value shows only that the mobility is low. AMSET's two meshes together took 2370 s on 16 CPUs (AMD EPYC).

| Holes per cm³ | Fermi level into the band (eV) | μ xx | μ yy | μ zz | Mean μ | Mean without the dopants' scattering |
| --- | --- | --- | --- | --- | --- | --- |
| 3×10¹⁷ | −0.554 | 2.24 | 0.221 | 0.0697 | 0.844 | 0.854 |
| 10¹⁸ | −0.462 | 2.22 | 0.217 | 0.0678 | 0.836 | 0.853 |
| 3×10¹⁸ | −0.377 | 2.19 | 0.213 | 0.0655 | 0.823 | 0.852 |
| 10¹⁹ | −0.283 | 2.13 | 0.205 | 0.0627 | 0.799 | 0.845 |
| 3×10¹⁹ | −0.197 | 2.02 | 0.193 | 0.0602 | 0.759 | 0.828 |
| 10²⁰ | −0.100 | 1.82 | 0.173 | 0.0586 | 0.682 | 0.773 |
| 3×10²⁰ | −0.006 | 1.46 | 0.139 | 0.0586 | 0.553 | 0.642 |
| 10²¹ | +0.111 | 0.827 | 0.0843 | 0.0597 | 0.324 | 0.381 |

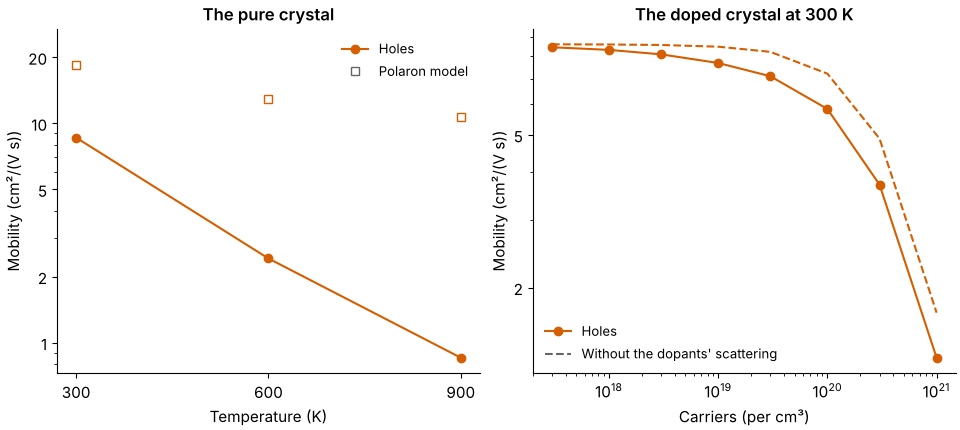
The mobility of holes in TiSi3PbSe9 (F2), from the Boltzmann equation with calculated scattering rates. Lines are means over the three directions. Open squares are the polaron model's values, which count polar phonons alone and keep the mass at 300 K. On the right each carrier comes from one singly charged dopant. The free path is too short for the Boltzmann equation for holes at 600 and 900 K.

### Rates of scattering

A carrier can emit a polar phonon only once it has that much energy, so that rate steps up there. Dopants scatter slow carriers most.

At 300 K AMSET returned these rates for holes, per ps, averaged over the states in each range of energy. The dopants' are for 10¹⁹ per cm³.

| Energy from the edge (eV) | States | Deformation | Dopants | Polar phonons |
| --- | --- | --- | --- | --- |
| 0.004 | 25 | 5.53 | 39.5 | 127 |
| 0.016 | 8 | 9.95 | 42.0 | 125 |
| 0.023 | 8 | 12.4 | 30.9 | 148 |
| 0.036 | 32 | 15.3 | 30.1 | 217 |
| 0.043 | 36 | 15.2 | 21.8 | 211 |
| 0.052 | 22 | 14.8 | 19.7 | 215 |
| 0.064 | 16 | 12.8 | 17.0 | 208 |
| 0.072 | 12 | 11.4 | 19.7 | 208 |
| 0.082 | 18 | 12.5 | 22.9 | 200 |
| 0.091 | 28 | 14.7 | 27.9 | 199 |
| 0.102 | 20 | 17.8 | 26.2 | 195 |
| 0.112 | 46 | 20.3 | 19.8 | 201 |
| 0.121 | 57 | 21.9 | 1.48×10¹⁰ | 205 |
| 0.130 | 38 | 19.8 | 14.1 | 215 |
| 0.141 | 38 | 19.9 | 16.4 | 226 |
| 0.150 | 34 | 20.0 | 15.1 | 225 |
| 0.160 | 48 | 19.6 | 12.8 | 232 |
| 0.170 | 52 | 18.7 | 11.6 | 236 |
| 0.179 | 66 | 12.4 | 15.9 | 221 |
| 0.189 | 86 | 12.7 | 32.6 | 214 |
| 0.199 | 80 | 12.6 | 35.1 | 235 |
| 0.209 | 136 | 18.8 | 53.2 | 256 |
| 0.218 | 160 | 24.3 | 85.0 | 237 |
| 0.228 | 188 | 24.9 | 92.9 | 280 |

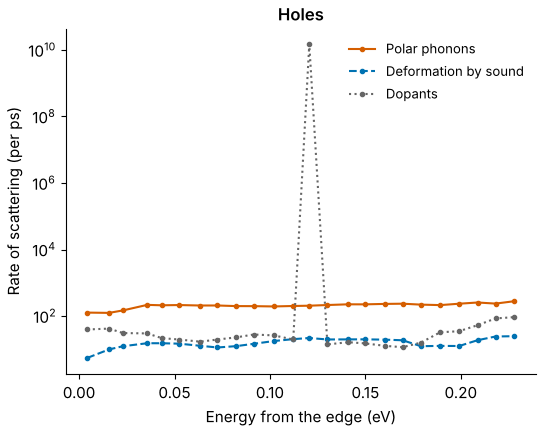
The rates at which holes in TiSi3PbSe9 (F2) are scattered at 300 K, by cause, averaged over the states at each energy. The dopants' rate is for the doping that the table gives.

### The undoped crystal, and its dopants

A band holds carriers as N = 2(m kT/2πħ²)^(3/2) levels at its edge would, with m the density-of-states mass above. Heat then excites nᵢ = √(N_c N_v) exp(−E_g/2kT) of each kind. The gap is 0.850 + 0.697 = 1.547 eV, with the correction from the dielectric-dependent hybrid of r²SCAN, and is kept at its value for atoms at rest. Hybrids differ in how much exact exchange they mix in, and so in the gap. In the calculation of this polymorph's optics, HSE06 widens it by 1.367 − 0.843 = 0.524 eV. That would multiply nᵢ at 300 K by exp((0.697 − 0.524) eV/2kT), which is about 28, and shows how uncertain nᵢ is.

| T (K) | N_c (per cm³) | N_v (per cm³) | E_g/2kT | nᵢ (per cm³) | Fermi level above the valence top (eV) |
| --- | --- | --- | --- | --- | --- |
| 300 | 6.90×10²⁰ | 6.56×10¹⁹ | 29.92 | 2.16×10⁷ | 0.743 |
| 600 | 1.19×10²¹ | 1.78×10²⁰ | 14.96 | 1.46×10¹⁴ | 0.724 |
| 900 | 1.58×10²¹ | 3.95×10²⁰ | 9.97 | 3.69×10¹⁶ | 0.720 |

A singly charged acceptor that kept the band's shape would hold one of its holes as a hydrogen atom does. With the mean static permittivity of 13.50, it is bound by 13.606 eV × 1.10/13.50² = 82.4 meV, at a radius of 0.529 Å × 13.50/1.10 = 6.5 Å. The band is far from round, and a carrier that can't spread along one axis is bound more tightly, so this is rough.

A singly charged donor that kept the band's shape would hold one of its electrons as a hydrogen atom does. With the mean static permittivity of 13.50, it is bound by 13.606 eV × 29.4/13.50² = 2200 meV, at a radius of 0.529 Å × 13.50/29.4 = 0.24 Å. That is under 5 Å, too small for this picture, so the real level depends on the dopant and is likely to be deep.

Doping fills the band, which moves the absorption edge up once the Fermi level is inside it, and the free carriers reflect light below their plasma energy ħ√((σ/τ)/(ε_vac ε∞)), where ε_vac is the vacuum's permittivity. Carriers with a mass over 3 are left out. With a mean ε∞ of 7.77, at 300 K:

| Carriers | Per cm³ | Fermi level into the band (eV) | Mean σ/τ (10¹⁶ S/(m s)) | Plasma energy (eV) |
| --- | --- | --- | --- | --- |
| holes | 10¹⁸ | −0.108 | 2.55 | 0.0127 |
| holes | 10¹⁹ | −0.047 | 25.3 | 0.0399 |
| holes | 10²⁰ | +0.030 | 230 | 0.120 |
| holes | 10²¹ | +0.186 | 649 | 0.202 |

### Limits

A mass's error bar is its largest change when a tenth of the k-points is left out of the fit. An error bar on a value with calculated scattering is its change on a coarser mesh. That covers the sampling alone, and not the functional or the model. The holes' coupling to polar phonons is α = 1.6, and AMSET's rates are only of the first order in it, so their mobility from the Boltzmann equation is rough. Along [0 1 0] and [0 0 1] the holes' mass is over 3, so their motion that way would be by hopping, and band transport's values along it aren't to be believed. At 600 and 900 K the holes' free path is no more than an atomic spacing, so the Boltzmann equation fails there, with all that rests on it. Spin–orbit coupling is left out of F2-1, though heavy elements make up much of a band edge in the run that relaxed the cell, so that side's mass is uncertain. No Boltzmann mobility is given for electrons. The electrons' conductivity mass is over 3 electron masses, so they would go only about an atomic spacing between collisions, and band transport doesn't describe them. Scattering by optical phonons' short-range forces, by other defects and by grain boundaries is left out, which makes a mobility too high. AMSET counts each collision with a polar phonon in full, though most only deflect a carrier slightly, which makes it too low. These mobilities are of carriers that stay in their bands. One that traps itself on a site hops in every direction, and its band's mobility then doesn't apply. AMSET can't tell whether that happens. Whether the crystal can be doped is a question for its defects.

Further known sources of error: the mesh of k-points or wave vectors; a numerical error that none of the above covers.

## The gap against temperature of TiSi3PbSe9 in polymorph F2

Structure: F2-1 (P-1), 56 atoms; these results are for that ordering alone

Atoms move even at 0 K, and that moves the band edges. The shift is found here by freezing the motion. In a supercell every phonon is given its root mean square amplitude at a temperature, with a random sign, and DFT gives the levels of that one arrangement. Each pattern of signs is calculated forward and reversed, which cancels every term that is odd in the displacements, and several patterns show how much is left of the cross terms between modes. The same signs serve at every temperature. Freezing the atoms is sound between levels that lie far more than a phonon's energy apart, and is rough for closer ones.

The levels are from VASP with r²SCAN+rVV10 at a cutoff of 500 eV. The density is summed at the one wave vector (¼, ¼, ¼) of the supercell, which can split degenerate levels a little, and the wave vectors of the band edges are added with no weight. The weighted point alone sets the Fermi level, so the occupations that VASP prints at the others mean nothing, and the edges are found by counting bands. Only differences from the same supercell at rest are used. A single edge's shift is measured from the cell's mean electrostatic potential, and only the gap's is free of that reference.

### The supercells and their phonons

A displaced supercell samples only the phonons whose waves fit it, so it should be wide in every direction. Among the multiples of the cell of its size, the roundest was taken. There is no smaller one to check it against.

| Supercell | Atoms | Rows, in the cell's vectors | Lengths (Å) | Volume (Å³) |
| --- | --- | --- | --- | --- |
| Main | 56 | 1 0 0; 0 1 0; 0 0 1 | 6.14, 14.66, 16.67 | 1489 |

The phonons come from PET-MAD, a potential learned from r²SCAN, which is the one meant here unless another is named, by displacements of 0.02 Å at DFT's lattice. Its atoms were first relaxed, and moved by at most 0.122 Å. The modes are then laid on DFT's own positions. The main supercell has 165 modes besides the translations, all real. Their frequencies in THz are:

```
0.35 0.70 0.71 0.76 0.88 0.95 0.98 0.98 1.06 1.11 1.14 1.16 1.27 1.29 1.29 1.49
1.51 1.59 1.63 1.70 1.71 1.72 1.76 1.81 1.81 1.82 1.83 1.87 1.92 1.95 2.02 2.09
2.11 2.16 2.19 2.26 2.28 2.36 2.36 2.40 2.46 2.56 2.58 2.59 2.63 2.82 2.85 2.87
2.88 2.98 3.01 3.04 3.06 3.18 3.22 3.27 3.28 3.32 3.33 3.37 3.40 3.46 3.49 3.52
3.54 3.60 3.61 3.68 3.73 3.85 3.86 3.90 3.91 3.97 3.97 4.03 4.03 4.11 4.11 4.24
4.25 4.28 4.30 4.34 4.38 4.50 4.50 4.57 4.59 4.71 4.72 4.81 4.82 4.90 4.90 5.02
5.02 5.13 5.14 5.18 5.19 5.31 5.32 5.69 5.71 6.00 6.01 6.04 6.08 6.11 6.12 6.42
6.43 6.52 6.53 6.60 6.62 6.70 6.71 6.75 6.79 7.13 7.15 7.16 7.17 9.28 9.32 9.66
9.67 10.30 10.30 10.46 10.49 10.93 10.94 11.11 11.16 11.41 11.61 11.97 11.97 12.00 12.01 12.10
12.11 12.15 12.19 12.23 12.25 12.48 12.56 12.75 12.87 12.95 12.98 13.02 13.04 14.12 14.20 14.21
14.25 14.32 14.36 14.38 14.43
```

A mode of angular frequency ω has the mean square amplitude σ² = (ħ/2ω) coth(ħω/2kT), in coordinates weighted by the square root of the mass. Summed over the modes, that gives each element's root mean square displacement along one axis, in pm:

| T (K) | Si | Ti | Se | Pb |
| --- | --- | --- | --- | --- |
| 0 | 5.1 | 4.8 | 4.7 | 4.2 |
| 75 | 7.0 | 6.5 | 7.0 | 7.6 |
| 150 | 9.1 | 8.5 | 9.5 | 10.6 |
| 300 | 12.4 | 11.7 | 13.3 | 14.9 |
| 600 | 17.3 | 16.4 | 18.7 | 21.1 |

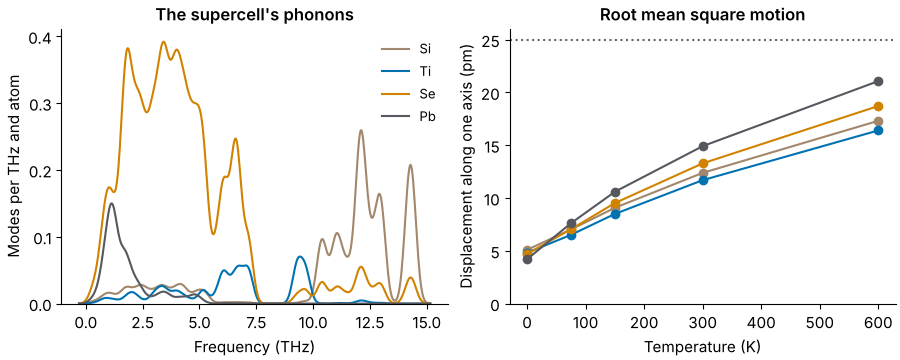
The phonons from which the supercell of 56 atoms is displaced, divided among the elements by their shares of each mode's kinetic energy (left), and each element's harmonic motion (right). Temperatures at which any element passes the dotted line aren't used.

Harmonic motion is taken as a guide only up to 25 pm, and the supercells are displaced as at 0, 300 and 600 K.

### The main supercell, of 56 atoms

At rest its 376 electrons fill 188 bands. VASP's settings, its cycles and its levels round the gap were:

```
ENCUT = 500
EDIFF = 1.68e-05
NBANDS = 239
ISMEAR = 0
SIGMA = 0.02
METAGGA = R2SCAN
LUSE_VDW = True
BPARAM = 11.95
CPARAM = 0.0093
ISYM = -1
```

```
       N       E                     dE             d eps       ncg     rms          rms(c)
DAV:   1    -0.936105482680E+03   -0.93611E+03   -0.17157E+01  2385   0.313E+01    0.103E+01
DAV:   2    -0.933719261023E+03    0.23862E+01   -0.11402E+01  2295   0.260E+01    0.103E+01
DAV:   3    -0.932263128889E+03    0.14561E+01   -0.59428E+00  2175   0.204E+01    0.427E+00
DAV:   4    -0.932215722029E+03    0.47407E-01   -0.12906E+00  2445   0.605E+00    0.293E+00
DAV:   5    -0.932173920724E+03    0.41801E-01   -0.44076E-01  2475   0.388E+00    0.150E+00
DAV:   6    -0.932162700766E+03    0.11220E-01   -0.14405E-01  2370   0.229E+00    0.672E-01
DAV:   7    -0.932164743332E+03   -0.20426E-02   -0.57901E-02  2520   0.126E+00    0.584E-01
DAV:   8    -0.932158311048E+03    0.64323E-02   -0.14035E-02  2490   0.948E-01    0.147E-01
DAV:   9    -0.932158752332E+03   -0.44128E-03   -0.37581E-03  2370   0.394E-01    0.130E-01
DAV:  10    -0.932158518181E+03    0.23415E-03   -0.14157E-03  2370   0.242E-01    0.625E-02
DAV:  11    -0.932158492444E+03    0.25738E-04   -0.34833E-04  2400   0.799E-02    0.313E-02
DAV:  12    -0.932158477177E+03    0.15267E-04   -0.53571E-05  1500   0.470E-02
   1 F= -.93215848E+03 E0= -.93215848E+03  d E =-.219408E-29
```

```
 k-point     2 :       0.0000    0.0000   -0.5000
  band No.  band energies     occupation
    183       1.9663      2.00000
    184       2.0009      2.00000
    185       2.0691      2.00000
    186       2.1205      2.00000
    187       2.2376      2.00000
    188       2.3508      0.00179
    189       3.2511      0.00000
    190       3.2769      0.00000
    191       3.5293      0.00000
    192       3.6561      0.00000
    193       3.6870      0.00000
    194       3.7025      0.00000
 k-point     3 :      -0.5000   -0.5000   -0.5000
  band No.  band energies     occupation
    183       1.8493      2.00000
    184       1.9575      2.00000
    185       1.9618      2.00000
    186       2.0277      2.00000
    187       2.1026      2.00000
    188       2.1575      2.00000
    189       3.1992      0.00000
    190       3.2516      0.00000
    191       3.3999      0.00000
    192       3.4730      0.00000
    193       3.5794      0.00000
    194       3.6598      0.00000
```

In the supercell's zone the valence edge lies at (0, 0, −0.5), and the conduction edge at (−0.5, −0.5, −0.5). The gap at rest is 3.1992 − 2.3508 = 0.8484 eV, the energy is −932.1585 eV, and the root mean square force 0.022 eV/Å.

Vibrations mix levels that are closer than a phonon's energy, which here reaches 60 meV. So each edge is followed as the mean of a group of levels, cut off at the widest spacing that starts within 60 meV of the edge and ends beyond 35 meV. That is one level for the valence edge, at 2.3508 eV, and the mean of 2 levels within 0.052 eV for the conduction edge, at 3.2254 eV. Their separation at rest is 0.8746 eV, and its change is taken as the gap's shift.

#### Main supercell at 0 K

Pattern 1, forward: 12 cycles, energy −931.1691 eV, root mean square force 0.429 eV/Å.

```
 k-point     2 :       0.0000    0.0000   -0.5000
  band No.  band energies     occupation
    183       1.9485      2.00000
    184       2.0360      2.00000
    185       2.1002      2.00000
    186       2.1984      2.00000
    187       2.2617      2.00000
    188       2.4647      2.00000
    189       3.2562      0.00000
    190       3.3094      0.00000
    191       3.5139      0.00000
    192       3.6331      0.00000
    193       3.7015      0.00000
    194       3.7448      0.00000
 k-point     3 :      -0.5000   -0.5000   -0.5000
  band No.  band energies     occupation
    183       1.9013      2.00000
    184       1.9386      2.00000
    185       2.0316      2.00000
    186       2.0550      2.00000
    187       2.0842      2.00000
    188       2.1408      2.00000
    189       3.2182      0.00000
    190       3.2609      0.00000
    191       3.4277      0.00000
    192       3.4682      0.00000
    193       3.5708      0.00000
    194       3.6995      0.00000
```

Pattern 1, reversed: 12 cycles, energy −931.1901 eV, root mean square force 0.419 eV/Å.

```
 k-point     2 :       0.0000    0.0000   -0.5000
  band No.  band energies     occupation
    183       1.9984      2.00000
    184       2.0621      2.00000
    185       2.0788      2.00000
    186       2.1492      2.00000
    187       2.1892      2.00000
    188       2.3285      1.95252
    189       3.2321      0.00000
    190       3.2836      0.00000
    191       3.5293      0.00000
    192       3.6518      0.00000
    193       3.6751      0.00000
    194       3.6800      0.00000
 k-point     3 :      -0.5000   -0.5000   -0.5000
  band No.  band energies     occupation
    183       1.8744      2.00000
    184       1.9419      2.00000
    185       1.9988      2.00000
    186       2.0425      2.00000
    187       2.1413      2.00000
    188       2.3055      1.99969
    189       3.1924      0.00000
    190       3.2594      0.00000
    191       3.3773      0.00000
    192       3.4710      0.00000
    193       3.5922      0.00000
    194       3.6489      0.00000
```

Pattern 2, forward: 12 cycles, energy −931.1764 eV, root mean square force 0.427 eV/Å.

```
 k-point     2 :       0.0000    0.0000   -0.5000
  band No.  band energies     occupation
    183       1.9937      2.00000
    184       2.0191      2.00000
    185       2.0950      2.00000
    186       2.1764      2.00000
    187       2.2689      1.99924
    188       2.3995      0.00000
    189       3.2783      0.00000
    190       3.3325      0.00000
    191       3.5238      0.00000
    192       3.6932      0.00000
    193       3.7240      0.00000
    194       3.7687      0.00000
 k-point     3 :      -0.5000   -0.5000   -0.5000
  band No.  band energies     occupation
    183       1.8327      2.00000
    184       1.9172      2.00000
    185       1.9611      2.00000
    186       2.0709      2.00000
    187       2.0991      2.00000
    188       2.2229      2.00000
    189       3.2174      0.00000
    190       3.2707      0.00000
    191       3.4829      0.00000
    192       3.5891      0.00000
    193       3.6078      0.00000
    194       3.6886      0.00000
```

Pattern 2, reversed: 12 cycles, energy −931.1929 eV, root mean square force 0.445 eV/Å.

```
 k-point     2 :       0.0000    0.0000   -0.5000
  band No.  band energies     occupation
    183       1.9671      2.00000
    184       2.0343      2.00000
    185       2.0794      2.00000
    186       2.1262      2.00000
    187       2.2228      2.00000
    188       2.3324      0.60447
    189       3.1973      0.00000
    190       3.2676      0.00000
    191       3.4905      0.00000
    192       3.5791      0.00000
    193       3.6530      0.00000
    194       3.6712      0.00000
 k-point     3 :      -0.5000   -0.5000   -0.5000
  band No.  band energies     occupation
    183       1.8902      2.00000
    184       1.9766      2.00000
    185       2.0389      2.00000
    186       2.0609      2.00000
    187       2.1252      2.00000
    188       2.1853      2.00000
    189       3.1804      0.00000
    190       3.2319      0.00000
    191       3.2921      0.00000
    192       3.4079      0.00000
    193       3.5525      0.00000
    194       3.6275      0.00000
```

Pattern 3, forward: 12 cycles, energy −931.2281 eV, root mean square force 0.406 eV/Å.

```
 k-point     2 :       0.0000    0.0000   -0.5000
  band No.  band energies     occupation
    183       1.9904      2.00000
    184       2.0262      2.00000
    185       2.0560      2.00000
    186       2.1612      2.00000
    187       2.2028      2.00000
    188       2.3257      1.99979
    189       3.2331      0.00000
    190       3.2754      0.00000
    191       3.4973      0.00000
    192       3.6069      0.00000
    193       3.6461      0.00000
    194       3.6732      0.00000
 k-point     3 :      -0.5000   -0.5000   -0.5000
  band No.  band energies     occupation
    183       1.9071      2.00000
    184       1.9434      2.00000
    185       1.9662      2.00000
    186       2.0279      2.00000
    187       2.1290      2.00000
    188       2.2229      2.00000
    189       3.1674      0.00000
    190       3.1963      0.00000
    191       3.3573      0.00000
    192       3.4691      0.00000
    193       3.5398      0.00000
    194       3.6141      0.00000
```

Pattern 3, reversed: 12 cycles, energy −931.1652 eV, root mean square force 0.450 eV/Å.

```
 k-point     2 :       0.0000    0.0000   -0.5000
  band No.  band energies     occupation
    183       1.9947      2.00000
    184       2.0500      2.00000
    185       2.1113      2.00000
    186       2.1779      2.00000
    187       2.2983      1.99978
    188       2.4260      0.00000
    189       3.2811      0.00000
    190       3.2904      0.00000
    191       3.5473      0.00000
    192       3.6547      0.00000
    193       3.7356      0.00000
    194       3.7544      0.00000
 k-point     3 :      -0.5000   -0.5000   -0.5000
  band No.  band energies     occupation
    183       1.8926      2.00000
    184       1.9483      2.00000
    185       2.0008      2.00000
    186       2.0400      2.00000
    187       2.0973      2.00000
    188       2.2794      2.00000
    189       3.2415      0.00000
    190       3.3294      0.00000
    191       3.4406      0.00000
    192       3.5004      0.00000
    193       3.6170      0.00000
    194       3.7251      0.00000
```

| Pattern | Separation, forward (eV) | Reversed (eV) | Their mean (eV) | Less that at rest (meV) | Valence edge's shift (meV) | Conduction edge's shift (meV) |
| --- | --- | --- | --- | --- | --- | --- |
| 1 | 0.7748 | 0.8974 | 0.8361 | −38.5 | +45.8 | +7.3 |
| 2 | 0.8445 | 0.8738 | 0.8592 | −15.4 | +15.1 | −0.3 |
| 3 | 0.8561 | 0.8594 | 0.8578 | −16.8 | +25.0 | +8.3 |

The mean shift of the gap is −23.6 meV, with a standard error of 7.5 meV over the 3 patterns.

#### Main supercell at 300 K

Pattern 1, forward: 12 cycles, energy −929.7032 eV, root mean square force 0.550 eV/Å.

```
 k-point     2 :       0.0000    0.0000   -0.5000
  band No.  band energies     occupation
    183       1.9826      2.00000
    184       2.0561      2.00000
    185       2.1958      2.00000
    186       2.2566      2.00000
    187       2.3106      2.00000
    188       2.5454      2.00000
    189       3.2326      0.00000
    190       3.3654      0.00000
    191       3.5014      0.00000
    192       3.6567      0.00000
    193       3.7445      0.00000
    194       3.7837      0.00000
 k-point     3 :      -0.5000   -0.5000   -0.5000
  band No.  band energies     occupation
    183       1.9632      2.00000
    184       1.9970      2.00000
    185       2.0425      2.00000
    186       2.1299      2.00000
    187       2.1873      2.00000
    188       2.2119      2.00000
    189       3.2187      0.00000
    190       3.2761      0.00000
    191       3.4485      0.00000
    192       3.5089      0.00000
    193       3.6023      0.00000
    194       3.7309      0.00000
```

Pattern 1, reversed: 12 cycles, energy −929.8816 eV, root mean square force 0.515 eV/Å.

```
 k-point     2 :       0.0000    0.0000   -0.5000
  band No.  band energies     occupation
    183       1.9880      2.00000
    184       2.0894      2.00000
    185       2.1340      2.00000
    186       2.1923      2.00000
    187       2.2492      2.00000
    188       2.3462      2.00000
    189       3.2168      0.00000
    190       3.3256      0.00000
    191       3.4860      0.00000
    192       3.6263      0.00000
    193       3.6531      0.00000
    194       3.6913      0.00000
 k-point     3 :      -0.5000   -0.5000   -0.5000
  band No.  band energies     occupation
    183       1.9127      2.00000
    184       1.9987      2.00000
    185       2.0541      2.00000
    186       2.1070      2.00000
    187       2.1723      2.00000
    188       2.3938      2.00000
    189       3.1801      0.00000
    190       3.2768      0.00000
    191       3.3669      0.00000
    192       3.4531      0.00000
    193       3.5968      0.00000
    194       3.6394      0.00000
```

Pattern 2, forward: 12 cycles, energy −929.7843 eV, root mean square force 0.543 eV/Å.

```
 k-point     2 :       0.0000    0.0000   -0.5000
  band No.  band energies     occupation
    183       2.0508      2.00000
    184       2.0830      2.00000
    185       2.1179      2.00000
    186       2.2503      2.00000
    187       2.2556      2.00000
    188       2.4482      2.00000
    189       3.1835      0.00000
    190       3.3414      0.00000
    191       3.4331      0.00000
    192       3.6358      0.00000
    193       3.6807      0.00000
    194       3.7238      0.00000
 k-point     3 :      -0.5000   -0.5000   -0.5000
  band No.  band energies     occupation
    183       1.9036      2.00000
    184       1.9407      2.00000
    185       2.0189      2.00000
    186       2.1440      2.00000
    187       2.1630      2.00000
    188       2.3564      2.00000
    189       3.1451      0.00000
    190       3.2178      0.00000
    191       3.4406      0.00000
    192       3.5418      0.00000
    193       3.6654      0.00000
    194       3.6805      0.00000
```

Pattern 2, reversed: 13 cycles, energy −929.7882 eV, root mean square force 0.560 eV/Å.

```
 k-point     2 :       0.0000    0.0000   -0.5000
  band No.  band energies     occupation
    183       2.0083      2.00000
    184       2.0704      2.00000
    185       2.1137      2.00000
    186       2.1655      2.00000
    187       2.2358      2.00000
    188       2.4421      2.00000
    189       3.1974      0.00000
    190       3.3740      0.00000
    191       3.4685      0.00000
    192       3.5300      0.00000
    193       3.7271      0.00000
    194       3.7353      0.00000
 k-point     3 :      -0.5000   -0.5000   -0.5000
  band No.  band energies     occupation
    183       1.9465      2.00000
    184       1.9888      2.00000
    185       2.0877      2.00000
    186       2.1166      2.00000
    187       2.1797      2.00000
    188       2.2199      2.00000
    189       3.1894      0.00000
    190       3.2395      0.00000
    191       3.3244      0.00000
    192       3.4813      0.00000
    193       3.5453      0.00000
    194       3.6925      0.00000
```

Pattern 3, forward: 12 cycles, energy −929.9054 eV, root mean square force 0.516 eV/Å.

```
 k-point     2 :       0.0000    0.0000   -0.5000
  band No.  band energies     occupation
    183       1.9804      2.00000
    184       2.0369      2.00000
    185       2.0983      2.00000
    186       2.1926      2.00000
    187       2.2237      2.00000
    188       2.3332      1.99999
    189       3.2391      0.00000
    190       3.3242      0.00000
    191       3.5155      0.00000
    192       3.6069      0.00000
    193       3.6765      0.00000
    194       3.6866      0.00000
 k-point     3 :      -0.5000   -0.5000   -0.5000
  band No.  band energies     occupation
    183       1.9131      2.00000
    184       1.9626      2.00000
    185       1.9930      2.00000
    186       2.0998      2.00000
    187       2.1853      2.00000
    188       2.2574      2.00000
    189       3.1632      0.00000
    190       3.2196      0.00000
    191       3.3591      0.00000
    192       3.5417      0.00000
    193       3.5753      0.00000
    194       3.6478      0.00000
```

Pattern 3, reversed: 12 cycles, energy −929.7698 eV, root mean square force 0.576 eV/Å.

```
 k-point     2 :       0.0000    0.0000   -0.5000
  band No.  band energies     occupation
    183       2.0670      2.00000
    184       2.1311      2.00000
    185       2.1974      2.00000
    186       2.2376      2.00000
    187       2.3588      2.00000
    188       2.4712      2.00000
    189       3.2849      0.00000
    190       3.3226      0.00000
    191       3.5320      0.00000
    192       3.6627      0.00000
    193       3.7529      0.00000
    194       3.7739      0.00000
 k-point     3 :      -0.5000   -0.5000   -0.5000
  band No.  band energies     occupation
    183       1.9380      2.00000
    184       1.9745      2.00000
    185       2.0218      2.00000
    186       2.0866      2.00000
    187       2.1518      2.00000
    188       2.4229      2.00000
    189       3.2789      0.00000
    190       3.3767      0.00000
    191       3.4439      0.00000
    192       3.5191      0.00000
    193       3.6250      0.00000
    194       3.7350      0.00000
```

| Pattern | Separation, forward (eV) | Reversed (eV) | Their mean (eV) | Less that at rest (meV) | Valence edge's shift (meV) | Conduction edge's shift (meV) |
| --- | --- | --- | --- | --- | --- | --- |
| 1 | 0.7020 | 0.8822 | 0.7921 | −82.5 | +95.0 | +12.5 |
| 2 | 0.7332 | 0.7724 | 0.7528 | −121.8 | +94.3 | −27.4 |
| 3 | 0.8582 | 0.8566 | 0.8574 | −17.2 | +51.4 | +34.2 |

The mean shift of the gap is −73.8 meV, with a standard error of 30.5 meV over the 3 patterns.

#### Main supercell at 600 K

Pattern 1, forward: 12 cycles, energy −927.5037 eV, root mean square force 0.736 eV/Å.

```
 k-point     2 :       0.0000    0.0000   -0.5000
  band No.  band energies     occupation
    183       2.0755      2.00000
    184       2.1070      2.00000
    185       2.2785      2.00000
    186       2.3214      2.00000
    187       2.3846      2.00000
    188       2.6483      1.98621
    189       3.2285      0.00000
    190       3.4096      0.00000
    191       3.4854      0.00000
    192       3.6671      0.00000
    193       3.7674      0.00000
    194       3.8264      0.00000
 k-point     3 :      -0.5000   -0.5000   -0.5000
  band No.  band energies     occupation
    183       1.9976      2.00000
    184       2.0917      2.00000
    185       2.1123      2.00000
    186       2.1939      2.00000
    187       2.2614      2.00000
    188       2.3467      2.00000
    189       3.2340      0.00000
    190       3.2945      0.00000
    191       3.4626      0.00000
    192       3.5385      0.00000
    193       3.6281      0.00000
    194       3.7565      0.00000
```

Pattern 1, reversed: 12 cycles, energy −927.9811 eV, root mean square force 0.671 eV/Å.

```
 k-point     2 :       0.0000    0.0000   -0.5000
  band No.  band energies     occupation
    183       2.0392      2.00000
    184       2.1416      2.00000
    185       2.1901      2.00000
    186       2.2110      2.00000
    187       2.3323      2.00000
    188       2.4117      2.00000
    189       3.2206      0.00000
    190       3.3544      0.00000
    191       3.4599      0.00000
    192       3.6030      0.00000
    193       3.6576      0.00000
    194       3.7076      0.00000
 k-point     3 :      -0.5000   -0.5000   -0.5000
  band No.  band energies     occupation
    183       1.9449      2.00000
    184       2.0715      2.00000
    185       2.1218      2.00000
    186       2.1949      2.00000
    187       2.2315      2.00000
    188       2.4868      2.00000
    189       3.1806      0.00000
    190       3.2774      0.00000
    191       3.3709      0.00000
    192       3.4635      0.00000
    193       3.6001      0.00000
    194       3.6523      0.00000
```

Pattern 2, forward: 12 cycles, energy −927.7333 eV, root mean square force 0.719 eV/Å.

```
 k-point     2 :       0.0000    0.0000   -0.5000
  band No.  band energies     occupation
    183       2.1370      2.00000
    184       2.1591      2.00000
    185       2.2006      2.00000
    186       2.2756      2.00000
    187       2.3426      2.00000
    188       2.5203      2.00000
    189       3.1389      0.00000
    190       3.3560      0.00000
    191       3.4070      0.00000
    192       3.5866      0.00000
    193       3.6566      0.00000
    194       3.7287      0.00000
 k-point     3 :      -0.5000   -0.5000   -0.5000
  band No.  band energies     occupation
    183       1.9751      2.00000
    184       2.0093      2.00000
    185       2.1013      2.00000
    186       2.2017      2.00000
    187       2.2246      2.00000
    188       2.4772      2.00000
    189       3.1108      0.00000
    190       3.1950      0.00000
    191       3.4451      0.00000
    192       3.5276      0.00000
    193       3.6370      0.00000
    194       3.7453      0.00000
```

Pattern 2, reversed: 13 cycles, energy −927.7039 eV, root mean square force 0.745 eV/Å.

```
 k-point     2 :       0.0000    0.0000   -0.5000
  band No.  band energies     occupation
    183       2.0932      2.00000
    184       2.1338      2.00000
    185       2.1645      2.00000
    186       2.2110      2.00000
    187       2.2639      2.00000
    188       2.5275      2.00000
    189       3.1933      0.00000
    190       3.4180      0.00000
    191       3.4566      0.00000
    192       3.4934      0.00000
    193       3.7402      0.00000
    194       3.7632      0.00000
 k-point     3 :      -0.5000   -0.5000   -0.5000
  band No.  band energies     occupation
    183       2.0121      2.00000
    184       2.0348      2.00000
    185       2.1094      2.00000
    186       2.1721      2.00000
    187       2.2238      2.00000
    188       2.3607      2.00000
    189       3.1683      0.00000
    190       3.2178      0.00000
    191       3.3684      0.00000
    192       3.4919      0.00000
    193       3.5610      0.00000
    194       3.7140      0.00000
```

Pattern 3, forward: 12 cycles, energy −927.9665 eV, root mean square force 0.682 eV/Å.

```
 k-point     2 :       0.0000    0.0000   -0.5000
  band No.  band energies     occupation
    183       2.0175      2.00000
    184       2.0919      2.00000
    185       2.1715      2.00000
    186       2.2258      2.00000
    187       2.2720      2.00000
    188       2.3651      0.63691
    189       3.2513      0.00000
    190       3.3540      0.00000
    191       3.5236      0.00000
    192       3.6041      0.00000
    193       3.6859      0.00000
    194       3.7095      0.00000
 k-point     3 :      -0.5000   -0.5000   -0.5000
  band No.  band energies     occupation
    183       1.9528      2.00000
    184       2.0068      2.00000
    185       2.0677      2.00000
    186       2.1772      2.00000
    187       2.2154      2.00000
    188       2.3625      0.77421
    189       3.1632      0.00000
    190       3.2554      0.00000
    191       3.3555      0.00000
    192       3.5740      0.00000
    193       3.5991      0.00000
    194       3.6831      0.00000
```

Pattern 3, reversed: 14 cycles, energy −927.6256 eV, root mean square force 0.787 eV/Å.

```
 k-point     2 :       0.0000    0.0000   -0.5000
  band No.  band energies     occupation
    183       2.1112      2.00000
    184       2.1685      2.00000
    185       2.2806      2.00000
    186       2.3449      2.00000
    187       2.4241      2.00000
    188       2.5265      2.00000
    189       3.3156      0.00000
    190       3.3788      0.00000
    191       3.5097      0.00000
    192       3.6790      0.00000
    193       3.7886      0.00000
    194       3.8419      0.00000
 k-point     3 :      -0.5000   -0.5000   -0.5000
  band No.  band energies     occupation
    183       1.9788      2.00000
    184       2.0441      2.00000
    185       2.0535      2.00000
    186       2.1387      2.00000
    187       2.1976      2.00000
    188       2.5484      2.00000
    189       3.3231      0.00000
    190       3.4149      0.00000
    191       3.5312      0.00000
    192       3.5525      0.00000
    193       3.6595      0.00000
    194       3.7542      0.00000
```

| Pattern | Separation, forward (eV) | Reversed (eV) | Their mean (eV) | Less that at rest (meV) | Valence edge's shift (meV) | Conduction edge's shift (meV) |
| --- | --- | --- | --- | --- | --- | --- |
| 1 | 0.6160 | 0.8173 | 0.7166 | −158.0 | +179.2 | +21.2 |
| 2 | 0.6326 | 0.6656 | 0.6491 | −225.5 | +173.1 | −52.4 |
| 3 | 0.8442 | 0.8425 | 0.8433 | −31.2 | +95.0 | +63.8 |

The mean shift of the gap is −138.2 meV, with a standard error of 56.9 meV over the 3 patterns.

### Wider groups of levels

Displacements also make the edge's levels repel those a little further out. That narrows the gap in the real crystal too, but a supercell holds only a few of those levels, and one that happens to lie close can push far too hard. In a flat band the outermost level is also just that of the site which the displacements favour most. The mean of a wider group, cut off at the widest spacing between 0.15 and 0.35 eV from the edge, has none of these effects among its own levels, real or not, though it keeps those with deeper ones, and may take in other bands that move differently. Its difference from the edge's own shift is counted as an error. In the main supercell the wide groups have 2 and 2 of the valence and conduction levels, whose means lie 0.9312 eV apart at rest.

| Supercell | T (K) | Pattern | Separation, forward (eV) | Reversed (eV) | Their mean less that at rest (meV) |
| --- | --- | --- | --- | --- | --- |
| Main | 0 | 1 | 0.8763 | 0.9671 | −9.5 |
| Main | 0 | 2 | 0.9099 | 0.9286 | −12.0 |
| Main | 0 | 3 | 0.9176 | 0.9233 | −10.7 |
| Main | 300 | 1 | 0.8194 | 0.9308 | −56.1 |
| Main | 300 | 2 | 0.8296 | 0.8755 | −78.7 |
| Main | 300 | 3 | 0.9129 | 0.9128 | −18.3 |
| Main | 600 | 1 | 0.7478 | 0.8570 | −128.8 |
| Main | 600 | 2 | 0.7214 | 0.7974 | −171.8 |
| Main | 600 | 3 | 0.8907 | 0.8937 | −39.0 |

### The amplitudes against DFT's forces

The displaced supercells also test the amplitudes. DFT's forces F do the work W = −F·u against the displacements u, which for harmonic motion is twice the energy E above rest. So 2E − W/2 is the quadratic part of DFT's energy, which should equal the potential's harmonic energy, and W/2 − E is the quartic part.

| T (K) | Pattern | Potential's harmonic energy (eV) | E, mean of the pair (eV) | W, mean of the pair (eV) | Quadratic part (eV) | Quartic part (eV) |
| --- | --- | --- | --- | --- | --- | --- |
| 0 | 1 | 0.967 | 0.979 | 1.954 | 0.981 | −0.002 |
| 0 | 2 | 0.967 | 0.974 | 1.950 | 0.973 | 0.001 |
| 0 | 3 | 0.967 | 0.962 | 1.924 | 0.962 | 0.000 |
| 300 | 1 | 2.342 | 2.366 | 4.717 | 2.374 | −0.007 |
| 300 | 2 | 2.342 | 2.372 | 4.748 | 2.370 | 0.002 |
| 300 | 3 | 2.342 | 2.321 | 4.663 | 2.310 | 0.011 |
| 600 | 1 | 4.374 | 4.416 | 8.797 | 4.434 | −0.018 |
| 600 | 2 | 4.374 | 4.440 | 8.883 | 4.438 | 0.002 |
| 600 | 3 | 4.374 | 4.362 | 8.851 | 4.299 | 0.063 |

The mean work over twice the potential's mean harmonic energy is r = 1.005 at 0 K, r = 1.005 at 300 K and r = 1.011 at 600 K. A ratio above 1, from either part, means that DFT's own amplitudes would be smaller. Their squares, and with them the shift, go as 1/√r at 0 K and nearer to 1/r when warm.

### Polar waves longer than the supercell

A periodic supercell holds no wave longer than itself, and so misses the long-range field of those longitudinal optical phonons, which binds a free electron and a free hole. That part is added by Fröhlich's model, to lowest order, over a sphere of wave vectors with the volume of the supercell's zone. Its radius is q = (6π²/1489)^(1/3) = 0.3413 Å⁻¹. A phonon of energy ħω and strength s moves an edge of mass m into the gap by s (e²k/π) [(n + 1) arctan(q/k) + (n/2) ln|(q − k)/(q + k)|], where k = √(2mω/ħ), n is its Bose occupation and e² = 14.400 eV Å. The second term, for absorption, works against the first, so this part need not grow on warming. Its singularity at q = k is rounded off over a tenth of k.

The phonons and strengths are the poles of the inverse of the direction-averaged permittivity, from this structure's Born charges, modes at Γ and electronic permittivity, ε∞ = 7.775. Those three are taken from the calculation of the permittivity and Born charges, by perturbation theory and finite displacements. The strengths add up to 0.0533, which is 1/ε∞ less the inverse of the static permittivity. The bands' curvatures are second differences of VASP's r²SCAN levels in the relaxed structure, at each edge and 0.05 Å⁻¹ to either side of it:

| Inverse mass (1/mₑ) | Along x | Along y | Along z |
| --- | --- | --- | --- |
| Holes | 2.866 | 0.252 | 0.042 |
| Electrons | −0.010 | 0.000 | 0.031 |

The masses are the inverses of these, and are capped at 50 electron masses. An inverse mass under 0.1 means that the level moves by under 1 meV over that step, or the wrong way, so it shows little more than that the band is flat there. The formula is averaged over 400 directions d, along each of which the inverse mass is the sum of d²/m over x, y and z.

| Phonon (meV) | Strength s | Hole at 0 K (meV) | Electron at 0 K (meV) | Hole at 300 K (meV) | Electron at 300 K (meV) | Hole at 600 K (meV) | Electron at 600 K (meV) |
| --- | --- | --- | --- | --- | --- | --- | --- |
| 3.06 | 0.0002 | 0.0 | 0.2 | 0.4 | 0.7 | 0.7 | 1.3 |
| 4.00 | 0.0003 | 0.1 | 0.3 | 0.5 | 0.7 | 0.9 | 1.2 |
| 4.46 | 0.0009 | 0.3 | 0.9 | 1.4 | 1.8 | 2.7 | 2.9 |
| 5.16 | 0.0048 | 1.5 | 5.1 | 7.4 | 7.0 | 14.0 | 9.2 |
| 6.27 | 0.0003 | 0.1 | 0.3 | 0.4 | 0.2 | 0.7 | 0.0 |
| 6.83 | 0.0006 | 0.2 | 0.7 | 0.8 | 0.1 | 1.4 | −0.5 |
| 7.31 | 0.0033 | 1.2 | 3.8 | 4.3 | −0.3 | 7.9 | −5.0 |
| 7.53 | 0.0001 | 0.0 | 0.1 | 0.2 | 0.0 | 0.3 | −0.2 |
| 7.57 | 0.0010 | 0.4 | 1.1 | 1.2 | −0.2 | 2.2 | −1.8 |
| 7.85 | 0.0002 | 0.1 | 0.3 | 0.3 | −0.1 | 0.5 | −0.5 |
| 8.04 | 0.0002 | 0.1 | 0.2 | 0.2 | −0.1 | 0.4 | −0.4 |
| 9.88 | 0.0002 | 0.1 | 0.3 | 0.3 | −0.2 | 0.4 | −0.8 |
| 10.18 | 0.0001 | 0.0 | 0.1 | 0.1 | −0.1 | 0.2 | −0.3 |
| 10.82 | 0.0002 | 0.1 | 0.3 | 0.3 | −0.2 | 0.5 | −0.7 |
| 11.74 | 0.0005 | 0.2 | 0.6 | 0.5 | −0.2 | 0.9 | −1.3 |
| 13.65 | 0.0002 | 0.1 | 0.3 | 0.2 | 0.0 | 0.4 | −0.4 |
| 14.00 | 0.0005 | 0.2 | 0.6 | 0.5 | 0.0 | 0.8 | −0.8 |
| 14.79 | 0.0003 | 0.1 | 0.3 | 0.3 | 0.1 | 0.4 | −0.3 |
| 14.95 | 0.0006 | 0.3 | 0.8 | 0.6 | 0.2 | 0.9 | −0.7 |
| 16.03 | 0.0001 | 0.1 | 0.2 | 0.1 | 0.1 | 0.2 | −0.1 |
| 16.35 | 0.0007 | 0.3 | 0.9 | 0.6 | 0.3 | 1.0 | −0.4 |
| 17.26 | 0.0002 | 0.1 | 0.3 | 0.2 | 0.2 | 0.3 | −0.1 |
| 17.95 | 0.0001 | 0.1 | 0.2 | 0.1 | 0.1 | 0.2 | 0.0 |
| 18.09 | 0.0005 | 0.2 | 0.6 | 0.4 | 0.3 | 0.6 | −0.1 |
| 18.66 | 0.0003 | 0.2 | 0.4 | 0.3 | 0.3 | 0.4 | 0.0 |
| 19.81 | 0.0005 | 0.3 | 0.6 | 0.4 | 0.4 | 0.6 | 0.1 |
| 20.03 | 0.0008 | 0.4 | 1.1 | 0.7 | 0.7 | 1.0 | 0.1 |
| 20.83 | 0.0001 | 0.1 | 0.2 | 0.1 | 0.1 | 0.2 | 0.0 |
| 21.51 | 0.0002 | 0.1 | 0.3 | 0.2 | 0.2 | 0.2 | 0.1 |
| 22.44 | 0.0052 | 3.0 | 7.2 | 4.3 | 5.3 | 6.4 | 2.5 |
| 25.09 | 0.0012 | 0.7 | 1.6 | 0.9 | 1.3 | 1.3 | 0.8 |
| 25.27 | 0.0020 | 1.2 | 2.8 | 1.6 | 2.3 | 2.3 | 1.4 |
| 25.59 | 0.0019 | 1.1 | 2.6 | 1.5 | 2.2 | 2.2 | 1.4 |
| 27.47 | 0.0003 | 0.2 | 0.5 | 0.3 | 0.4 | 0.4 | 0.3 |
| 28.18 | 0.0018 | 1.1 | 2.5 | 1.4 | 2.2 | 2.0 | 1.6 |
| 31.74 | 0.0066 | 4.3 | 9.4 | 5.2 | 8.5 | 6.9 | 6.8 |
| 39.62 | 0.0014 | 1.0 | 2.1 | 1.1 | 2.0 | 1.4 | 1.8 |
| 43.92 | 0.0021 | 1.5 | 3.1 | 1.7 | 2.9 | 2.0 | 2.7 |
| 44.85 | 0.0001 | 0.1 | 0.1 | 0.1 | 0.1 | 0.1 | 0.1 |
| 47.28 | 0.0025 | 1.9 | 3.7 | 2.0 | 3.6 | 2.3 | 3.3 |
| 47.81 | 0.0003 | 0.2 | 0.4 | 0.2 | 0.4 | 0.3 | 0.4 |
| 49.25 | 0.0002 | 0.2 | 0.3 | 0.2 | 0.3 | 0.2 | 0.3 |
| 49.45 | 0.0005 | 0.4 | 0.7 | 0.4 | 0.7 | 0.5 | 0.7 |
| 50.08 | 0.0001 | 0.1 | 0.2 | 0.1 | 0.2 | 0.1 | 0.2 |
| 50.96 | 0.0019 | 1.4 | 2.8 | 1.5 | 2.7 | 1.7 | 2.5 |
| 51.84 | 0.0002 | 0.2 | 0.3 | 0.2 | 0.3 | 0.2 | 0.3 |
| 53.32 | 0.0035 | 2.7 | 5.1 | 2.8 | 5.0 | 3.2 | 4.7 |
| 53.88 | 0.0010 | 0.8 | 1.5 | 0.8 | 1.4 | 0.9 | 1.4 |
| 58.86 | 0.0009 | 0.7 | 1.3 | 0.7 | 1.3 | 0.8 | 1.2 |
| 58.92 | 0.0002 | 0.2 | 0.3 | 0.2 | 0.3 | 0.2 | 0.3 |
| 59.90 | 0.0012 | 1.0 | 1.8 | 1.0 | 1.7 | 1.1 | 1.7 |
| 60.05 | 0.0002 | 0.1 | 0.2 | 0.1 | 0.2 | 0.1 | 0.2 |
| Sum | 0.0533 | 31.0 | 71.4 | 51.2 | 57.4 | 77.6 | 36.9 |

Both edges move into the gap, so its shift is minus their sum. A band isn't parabolic over the whole sphere, so the sum is repeated with every mass halved and doubled, and the larger change is its error bar.

| T (K) | Shift of the gap (meV) | With the masses halved | Doubled | Error bar |
| --- | --- | --- | --- | --- |
| 0 | −102.5 | −88.8 | −115.3 | 13.7 |
| 300 | −108.6 | −110.0 | −90.6 | 18.0 |
| 600 | −114.5 | −129.7 | −63.5 | 51.0 |

Fröhlich's coupling constant, the sum of s e²k/2ħω averaged over directions, is 1.97 for holes and 9.49 for electrons with these masses. The carriers' calculation uses its own bands' thermally averaged masses and one effective phonon, so its constants differ.

### Thermal expansion

The supercells keep the static lattice. In the calculation of compression and biaxial strain, VASP's relaxations under pressure changed this polymorph's gap by dE/d ln V = 1.99 eV. The calculation of thermal expansion and heat capacity works to first order in the phonons' Grüneisen tensors, in the structure search's learned potential, which isn't PET-MAD. It gave the volume's expansion coefficient, in 10⁻⁶/K, as 37.2 at 100 K, 41.8 at 200 K, 43.3 at 300 K, 43.9 at 400 K and 44.3 at 600 K. That is joined by straight lines from zero at 0 K and integrated. This leaves out the expansion by zero-point motion, and takes the cell to swell in the shape in which it shrinks under pressure.

| T (K) | ΔV/V | Shift of the gap (meV) |
| --- | --- | --- |
| 300 | 0.01006 | 1.99 eV × 0.01006 = +20.1 |
| 600 | 0.02324 | 1.99 eV × 0.02324 = +46.3 |

### Error bars and the sum

The sampling error is the standard error over the patterns. The error from the choice of levels is the difference from the wide groups' mean shifts, of −10.7 meV at 0 K, −51.0 meV at 300 K and −113.2 meV at 600 K. The error from the amplitudes is the shift times |1/√r − 1| at 0 K, and times |1/r − 1| above.

| T (K) | Sampling (meV) | Choice of levels (meV) | Supercell's size, by the wider groups (meV) | Amplitudes (meV) | In quadrature (meV) | DFT's restoring work over the harmonic one |
| --- | --- | --- | --- | --- | --- | --- |
| 0 | 7.5 | 12.8 | not tested | 0.1 | 14.8 | 1.00 |
| 300 | 30.5 | 22.8 | not tested | 0.4 | 38.1 | 1.01 |
| 600 | 56.9 | 25.1 | not tested | 1.5 | 62.2 | 1.01 |

The parts add up as follows, and their bars in quadrature.

| T (K) | In the supercell (meV) | By longer polar waves (meV) | By expansion (meV) | In all (meV) |
| --- | --- | --- | --- | --- |
| 0 | −24 ± 15 | −102 ± 14 | 0 | −126 ± 20 |
| 300 | −74 ± 38 | −109 ± 18 | +20 | −163 ± 42 |
| 600 | −138 ± 62 | −114 ± 51 | +46 | −206 ± 80 |

Between 300 and 600 K the slope is (−206 − (−163))/300 = −0.143 meV/K. The patterns' own slopes in the supercell are −0.252, −0.346 and −0.047 meV/K, with a standard error of 0.088. The errors from the levels, the size and the amplitudes change between those temperatures by 0.008, 0.000 and 0.004 meV/K, and all four in quadrature give ±0.089 meV/K.

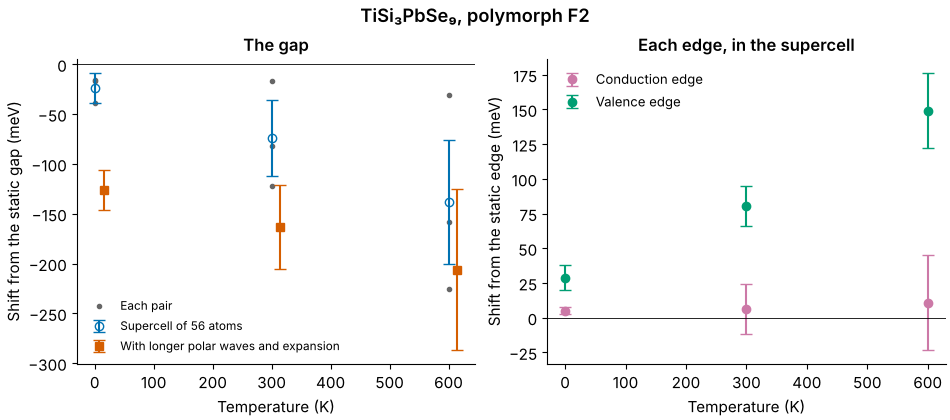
The gap's shift from its value with the atoms at rest, with its error bars (left), and each edge's shift in the main supercell, with its standard error (right). Points of one temperature are set a little apart.

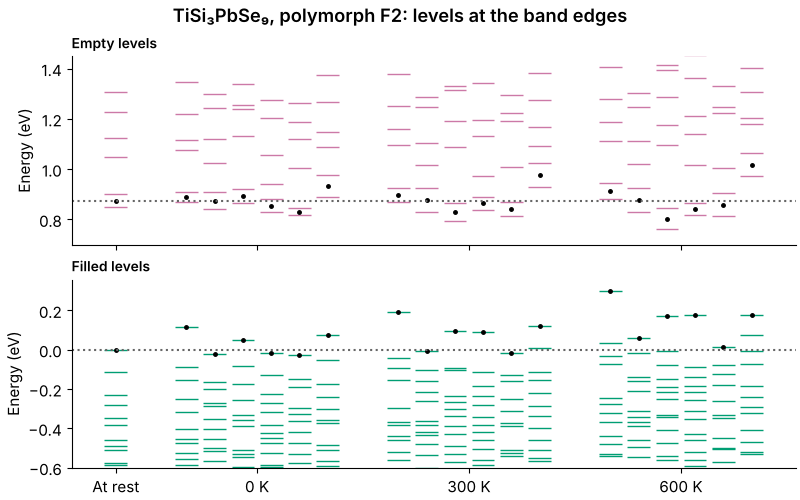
The levels at each band edge's wave vector in the main supercell, at rest and in each displaced arrangement that is used, measured from the highest filled level at rest. Black dots are the means that stand for the edges, and the dotted lines are those at rest.

### Limits

No bar covers the functional's error in the coupling, or the error of the expansion's part. Self-trapping and spin–orbit coupling are left out. Each edge is followed at one wave vector, and another may pass it.

The phonons are those of the potential's own structure, whose atoms lie up to 0.12 Å from DFT's.

Fröhlich's coupling constant is 9.5 for electrons, from the masses at the very edges and summed over all polar phonons (thermally averaged masses and one effective phonon, as used for mobility, give other values). The longer polar waves are taken only to lowest order, which no bar covers.

The longer polar waves' part is for a free electron and a free hole, and would be smaller for a bound pair. Its bar is from halving and doubling the masses.

The expansion by zero-point motion is left out.

### Wall time and hardware

Phonons by finite displacements in PET-MAD, supercells of 56 atoms: 90 s of wall time on 16 virtual x86-64 CPUs (AMD EPYC), loading included
